# Simulated properties of CsRbTlCoCl6, polymorph F1 (part 1 of 5)

The nominal charges in CsRbTlCoCl6 are Cs +1, Rb +1, Tl +1, Co +3 and Cl -1. A structure search gave the polymorphs and their orderings their names. “The learned potential” is the interatomic potential of that search. PET-MAD and PET-OMat are open learned potentials, and are named wherever they're used. Our DFT code, like VASP, is a plane-wave DFT code. These logs supplement a report on the compound, whose other calculations supply the inputs that aren't derived here.

F1-64, an ordering of polymorph F1, as partly relaxed in r²SCAN+rVV10 with no U, in fractional coordinates:
P1; a 10.659, b 11.424, c 12.063, α 115.9, β 103.5, γ 104.6
Cs 0.065 0.762 0.713
Cs 0.388 0.557 0.638
Cs 0.606 0.441 0.360
Cs 0.436 0.240 0.794
Rb 0.942 0.243 0.293
Rb 0.750 0.003 0.753
Rb 0.559 0.759 0.206
Rb 0.891 0.563 0.136
Tl 0.249 0.999 0.246
Tl 0.101 0.439 0.880
Tl 0.997 0.999 0.498
Tl 0.510 0.998 0.003
Co 0.720 0.262 0.588
Co 0.785 0.741 0.915
Co 0.217 0.262 0.085
Co 0.277 0.734 0.405
Cl 0.732 0.693 0.703
Cl 0.621 0.592 0.935
Cl 0.752 0.949 0.000
Cl 0.773 0.315 0.800
Cl 0.923 0.919 0.253
Cl 0.380 0.418 0.071
Cl 0.755 0.052 0.502
Cl 0.993 0.724 0.966
Cl 0.580 0.080 0.247
Cl 0.834 0.739 0.417
Cl 0.010 0.282 0.034
Cl 0.158 0.253 0.574
Cl 0.231 0.688 0.195
Cl 0.113 0.583 0.422
Cl 0.237 0.938 0.494
Cl 0.260 0.304 0.295
Cl 0.426 0.919 0.758
Cl 0.882 0.409 0.567
Cl 0.270 0.063 0.005
Cl 0.486 0.727 0.466
Cl 0.073 0.078 0.745
Cl 0.344 0.746 0.929
Cl 0.508 0.268 0.530
Cl 0.666 0.258 0.079
Cs has 9 Cl at 3.32–3.70 Å; Rb has 8 or 9 Cl at 3.26–3.63 Å; Tl has 6 to 9 Cl at 2.51–3.76 Å; Co has 4 Cl at 2.22–2.33 Å.
By those neighbours, the Cs polyhedra share corners, edges and faces with one another and form a three-dimensional network; the Rb polyhedra share corners, edges and faces with one another and form a three-dimensional network; the Tl polyhedra share corners and edges with one another and form chains; no two Co share an anion. All the bonds between cations and anions together form a three-dimensional network.

F1-1, one ordering of polymorph F1, as relaxed in r²SCAN+rVV10 with no U, in fractional coordinates:
P-1; a 10.430, b 11.644, c 12.156, α 116.0, β 101.6, γ 105.7
Cs 2i 0.560 0.769 0.211
Cs 2i 0.369 0.562 0.635
Rb 2i 0.255 0.995 0.249
Rb 2i 0.937 0.231 0.287
Tl 2i 0.871 0.584 0.111
Tl 1b 0.000 0.000 0.500
Tl 1d 0.500 0.000 0.000
Co 2i 0.754 0.286 0.613
Co 2i 0.764 0.732 0.893
Cl 2i 0.727 0.694 0.689
Cl 2i 0.600 0.581 0.915
Cl 2i 0.740 0.940 0.994
Cl 2i 0.806 0.337 0.824
Cl 2i 0.925 0.922 0.257
Cl 2i 0.766 0.072 0.513
Cl 2i 0.977 0.731 0.964
Cl 2i 0.585 0.088 0.244
Cl 2i 0.837 0.758 0.436
Cl 2i 0.084 0.572 0.418
Cl 2i 0.466 0.726 0.457
Cl 2i 0.332 0.759 0.944
Cs has 9 Cl at 3.37–4.01 Å; Rb has 9 Cl at 3.29–3.93 Å; Tl has 6 Cl at 2.53–3.66 Å (uncounted ones from 3.72); Co has 4 Cl at 2.23–2.30 Å.
By those neighbours, the Cs polyhedra share corners, edges and faces with one another and form sheets; the Rb polyhedra share corners, edges and faces with one another and form sheets; the Tl polyhedra share corners and edges with one another and form sheets; no two Co share an anion. All the bonds between cations and anions together form a three-dimensional network.

F1-258, an ordering of polymorph F1, as relaxed in r²SCAN+rVV10 with no U, in fractional coordinates:
P1; a 10.421, b 11.839, c 12.111, α 115.7, β 101.0, γ 107.8
Cs 0.948 0.229 0.291
Cs 0.550 0.776 0.213
Cs 0.443 0.224 0.786
Cs 0.161 0.430 0.867
Rb 0.243 0.993 0.240
Rb 0.051 0.770 0.714
Rb 0.751 0.005 0.756
Rb 0.839 0.566 0.122
Tl 0.357 0.580 0.604
Tl 0.648 0.425 0.396
Tl 0.999 0.992 0.495
Tl 0.498 0.002 0.999
Co 0.761 0.282 0.619
Co 0.733 0.716 0.879
Co 0.268 0.284 0.120
Co 0.239 0.720 0.384
Cl 0.690 0.673 0.670
Cl 0.563 0.570 0.904
Cl 0.724 0.926 0.987
Cl 0.803 0.326 0.826
Cl 0.915 0.907 0.251
Cl 0.445 0.432 0.102
Cl 0.773 0.073 0.514
Cl 0.953 0.729 0.951
Cl 0.579 0.093 0.246
Cl 0.824 0.751 0.435
Cl 0.048 0.269 0.045
Cl 0.174 0.233 0.552
Cl 0.185 0.669 0.175
Cl 0.077 0.579 0.420
Cl 0.234 0.932 0.484
Cl 0.318 0.330 0.329
Cl 0.411 0.906 0.751
Cl 0.929 0.435 0.598
Cl 0.268 0.071 0.006
Cl 0.457 0.727 0.458
Cl 0.077 0.072 0.738
Cl 0.317 0.767 0.946
Cl 0.544 0.273 0.541
Cl 0.679 0.236 0.052
Cs has 9 Cl at 3.39–3.86 Å; Rb has 9 Cl at 3.27–3.88 Å; Tl has 6 Cl at 2.53–3.66 Å; Co has 4 Cl at 2.22–2.30 Å.
By those neighbours, the Cs polyhedra share corners, edges and faces with one another and form a three-dimensional network; the Rb polyhedra share corners, edges and faces with one another and form a three-dimensional network; the Tl polyhedra share corners and edges with one another and form sheets; no two Co share an anion. All the bonds between cations and anions together form a three-dimensional network.

A calculation below may use another cell or other axes, or relax the structure again.

## Magnetism of CsRbTlCoCl6, polymorph F1

The report has this polymorph's magnetic study, which fixed its Hubbard U as follows.

Our DFT code, linear response in r²SCAN+U, polymorph F1, in a first state, with U in = Co 4.0 eV, cell repeated 1×1×1
Crystal: 40 atoms, lattice volume = 1187.441 Å³
Co (atom 24 and its equivalents): n₀ = 7.2542, χ₀ = -0.0827 eV⁻¹, χ = -0.0612 eV⁻¹, U = 4.238 eV
Co (atom 25 and its equivalents): n₀ = 7.2587, χ₀ = -0.0836 eV⁻¹, χ = -0.0616 eV⁻¹, U = 4.254 eV

Our DFT code, linear response in r²SCAN+U, polymorph F1, in the lowest state of that study, with U in = Co 4.25 eV, cell repeated 1×1×1
Crystal: 40 atoms, lattice volume = 1187.441 Å³
Co (atom 24 and its equivalents): n₀ = 7.2476, χ₀ = -0.0797 eV⁻¹, χ = -0.0596 eV⁻¹, U = 4.227 eV
Co (atom 25 and its equivalents): n₀ = 7.2521, χ₀ = -0.0806 eV⁻¹, χ = -0.0600 eV⁻¹, U = 4.243 eV

U by element, polymorph F1. The U used comes from the state before the last search, as the mean over that element's sites, and the last column is how far it moves when recalculated in that search's lowest state
element  U used (eV)  from             change (eV)
Co       4.25         linear response  -0.01

## The Hubbard U of CsRbTlCoCl6, polymorph F1

Semilocal functionals spread the electrons of a partly filled d or f shell too far, because each electron partly repels itself. DFT+U adds a penalty on fractional occupations of that shell, and its strength U has to come from somewhere. Here it is calculated in two ways, in VASP 6.6.1 with r²SCAN.

The structure is state F1-1 of polymorph F1. These are its lattice vectors in Å, and its atoms with their fractional coordinates:

```
  10.4296    0.0473    0.0160
  -3.2050   11.1944    0.0202
  -2.4266   -6.2513   10.1396
1 Cl 0.7272 0.6939 0.6887
2 Cl 0.5998 0.5813 0.9148
3 Cl 0.7399 0.9395 0.9944
4 Cl 0.8057 0.3366 0.8239
5 Cl 0.9253 0.9218 0.2572
6 Cl 0.4002 0.4187 0.0852
7 Cl 0.7664 0.0719 0.5133
8 Cl 0.9772 0.7312 0.9644
9 Cl 0.5848 0.0883 0.2439
10 Cl 0.8372 0.7579 0.4364
11 Cl 0.0228 0.2688 0.0356
12 Cl 0.1628 0.2421 0.5636
13 Cl 0.1943 0.6634 0.1761
14 Cl 0.0838 0.5720 0.4178
15 Cl 0.2336 0.9281 0.4867
16 Cl 0.2728 0.3061 0.3113
17 Cl 0.4152 0.9117 0.7561
18 Cl 0.9162 0.4280 0.5822
19 Cl 0.2601 0.0605 0.0056
20 Cl 0.4664 0.7257 0.4573
21 Cl 0.0747 0.0782 0.7428
22 Cl 0.3323 0.7590 0.9443
23 Cl 0.5336 0.2743 0.5427
24 Cl 0.6677 0.2410 0.0557
25 Co 0.7545 0.2865 0.6131
26 Co 0.7636 0.7324 0.8927
27 Co 0.2364 0.2676 0.1073
28 Co 0.2455 0.7135 0.3869
29 Rb 0.2553 0.9951 0.2495
30 Rb 0.9368 0.2313 0.2865
31 Rb 0.0632 0.7687 0.7135
32 Rb 0.7447 0.0049 0.7505
33 Cs 0.5598 0.7692 0.2115
34 Cs 0.3685 0.5623 0.6346
35 Cs 0.6315 0.4377 0.3654
36 Cs 0.4402 0.2308 0.7885
37 Tl 0.8705 0.5839 0.1106
38 Tl 0.1295 0.4161 0.8894
39 Tl 0.0000 0.0000 0.5000
40 Tl 0.5000 0.0000 0.0000
```

### The U that matches a hybrid functional

A hybrid functional removes part of the same self-interaction error as a U does, with no parameter for each element. So one way to fix U is to ask at which value r²SCAN+U leaves the same moment on the open shell as HSE06 does. That moment measures how far the shell's electrons are shared with its neighbours. All these runs have the cell of 40 atoms, a 2×2×1 k-mesh and a cutoff of 500 eV, so that they can be compared directly. The U has Dudarev's form, in which it stands for U − J. Every run starts from the orbitals at U = 4 eV, directly or through its neighbours in U, and is restarted if it doesn't settle, sometimes from free atoms. The inputs shown are excerpts, and the cycles shown are the last start's last. HSE06 has PRECFOCK = Fast. In the tables of moments, ion 25 is Co, ion 26 is Co, ion 27 is Co, ion 28 is Co.

#### r²SCAN+U at U = 0 eV

```
DAV:  29    -0.647976952571E+03    0.55422E-05   -0.24837E-05  4530   0.411E-02    0.690E-02
DAV:  30    -0.647976952069E+03    0.50190E-06   -0.64151E-06  3015   0.206E-02
   1 F= -.64797695E+03 E0= -.64797695E+03  d E =-.132036E-28  mag=    12.0000

 magnetization (x)
# of ion       s       p       d       f       tot
   25        0.011   0.026   2.485  -0.000   2.522
   26        0.010   0.026   2.481  -0.000   2.517
   27        0.010   0.026   2.481  -0.000   2.517
   28        0.011   0.026   2.485  -0.000   2.522
```

| Spin | Highest filled level (eV) | Lowest empty level (eV) |
| --- | --- | --- |
| 1 | 0.3906 | 2.5230 |
| 2 | 1.2309 | 2.4586 |

The gap is 2.4586 − (1.2309) = 1.2277 eV.

#### r²SCAN+U at U = 2 eV

```
DAV:  30    -0.644761090144E+03   -0.46197E-05   -0.35324E-05  2955   0.208E-02    0.282E-01
DAV:  31    -0.644761091470E+03   -0.13263E-05   -0.21351E-05  2655   0.178E-02
   1 F= -.64476109E+03 E0= -.64476109E+03  d E =-.131268E-53  mag=    12.0000

 magnetization (x)
# of ion       s       p       d       f       tot
   25        0.012   0.025   2.568  -0.000   2.605
   26        0.011   0.026   2.564  -0.000   2.601
   27        0.011   0.026   2.564  -0.000   2.601
   28        0.012   0.025   2.568  -0.000   2.605
```

| Spin | Highest filled level (eV) | Lowest empty level (eV) |
| --- | --- | --- |
| 1 | 0.1710 | 2.5092 |
| 2 | 0.6560 | 2.4705 |

The gap is 2.4705 − (0.6560) = 1.8145 eV.

#### r²SCAN+U at U = 4 eV

```
ENCUT = 500
LASPH = True
LMAXMIX = 6
EDIFF = 3.9999999999999996e-05
ISMEAR = 0
SIGMA = 0.03
ISPIN = 2
LDAU = True
LDAUTYPE = 2
LDAUL = -1 2 -1 -1 -1
LDAUU = 0 4 0 0 0
LDAUJ = 0 0 0 0 0
METAGGA = R2SCAN
ISTART = 0
ICHARG = 2
```

```
DAV:  39    -0.641904848470E+03   -0.69429E-04   -0.31248E-04  4005   0.125E-01    0.493E-01
DAV:  40    -0.641904873493E+03   -0.25023E-04   -0.62811E-05  3615   0.218E-01
   1 F= -.64190487E+03 E0= -.64190487E+03  d E =-.593540E-41  mag=    11.9981

 magnetization (x)
# of ion       s       p       d       f       tot
   25        0.013   0.025   2.634  -0.000   2.671
   26        0.012   0.025   2.631  -0.000   2.668
   27        0.012   0.025   2.631  -0.000   2.668
   28        0.013   0.025   2.634  -0.000   2.671
```

| Spin | Highest filled level (eV) | Lowest empty level (eV) |
| --- | --- | --- |
| 1 | 0.0442 | 2.5050 |
| 2 | 0.2390 | 2.4785 |

The gap is 2.4785 − (0.2390) = 2.2395 eV.

#### r²SCAN+U at U = 6 eV

```
DAV:  37    -0.639342406106E+03    0.91906E-05   -0.38293E-05  4800   0.677E-02    0.301E-01
DAV:  38    -0.639342404012E+03    0.20940E-05   -0.23765E-05  4035   0.490E-02
   1 F= -.63934240E+03 E0= -.63934240E+03  d E =-.210002-124  mag=    12.0000

 magnetization (x)
# of ion       s       p       d       f       tot
   25        0.013   0.024   2.685  -0.000   2.723
   26        0.013   0.025   2.682  -0.000   2.720
   27        0.013   0.025   2.682  -0.000   2.720
   28        0.013   0.024   2.685  -0.000   2.723
```

| Spin | Highest filled level (eV) | Lowest empty level (eV) |
| --- | --- | --- |
| 1 | -0.0198 | 2.5007 |
| 2 | -0.0003 | 2.4820 |

The gap is 2.4820 − (-0.0003) = 2.4823 eV.

#### r²SCAN+U at U = 8 eV

```
DAV:  34    -0.637016984489E+03    0.12163E-04   -0.50915E-05  5100   0.775E-02    0.130E-01
DAV:  35    -0.637016982270E+03    0.22186E-05   -0.16154E-05  3660   0.336E-02
   1 F= -.63701698E+03 E0= -.63701698E+03  d E =-.158843E-23  mag=    12.0000

 magnetization (x)
# of ion       s       p       d       f       tot
   25        0.014   0.024   2.725  -0.000   2.762
   26        0.013   0.024   2.722  -0.000   2.759
   27        0.013   0.024   2.722  -0.000   2.759
   28        0.014   0.024   2.725  -0.000   2.762
```

| Spin | Highest filled level (eV) | Lowest empty level (eV) |
| --- | --- | --- |
| 1 | -0.0525 | 2.4994 |
| 2 | -0.0974 | 2.4854 |

The gap is 2.4854 − (-0.0525) = 2.5379 eV.

#### r²SCAN+U at U = 10 eV

```
DAV:  31    -0.634884352769E+03   -0.37044E-05   -0.51030E-05  4575   0.393E-02    0.397E-01
DAV:  32    -0.634884348905E+03    0.38640E-05   -0.34972E-05  3675   0.305E-02
   1 F= -.63488435E+03 E0= -.63488435E+03  d E =-.207016E-41  mag=    12.0000

 magnetization (x)
# of ion       s       p       d       f       tot
   25        0.014   0.023   2.755   0.000   2.792
   26        0.014   0.024   2.753   0.000   2.790
   27        0.014   0.024   2.753   0.000   2.790
   28        0.014   0.023   2.755   0.000   2.792
```

| Spin | Highest filled level (eV) | Lowest empty level (eV) |
| --- | --- | --- |
| 1 | -0.0748 | 2.4982 |
| 2 | -0.1396 | 2.4876 |

The gap is 2.4876 − (-0.0748) = 2.5624 eV.

#### HSE06

```
ENCUT = 500
LASPH = True
LMAXMIX = 6
EDIFF = 0.00015999999999999999
ISMEAR = 0
SIGMA = 0.03
ISPIN = 2
GGA = PE
LHFCALC = True
HFSCREEN = 0.20787
PRECFOCK = Fast
ISTART = 1
ICHARG = 0
```

```
DAV:   4    -0.192972802590E+03    0.15045E-04   -0.16228E-04  2920   0.156E-01    0.920E-02
DAV:   5    -0.192972794843E+03    0.77472E-05   -0.13723E-04  2744   0.112E-01
   1 F= -.19297279E+03 E0= -.19297279E+03  d E =-.154447E-22  mag=    12.0000

 magnetization (x)
# of ion       s       p       d       f       tot
   25        0.010   0.024   2.576  -0.000   2.609
   26        0.009   0.024   2.572  -0.000   2.605
   27        0.009   0.024   2.572  -0.000   2.605
   28        0.010   0.024   2.576  -0.000   2.609
```

| Spin | Highest filled level (eV) | Lowest empty level (eV) |
| --- | --- | --- |
| 1 | -0.3578 | 2.7873 |
| 2 | -0.0850 | 2.7506 |

The gap is 2.7506 − (-0.0850) = 2.8356 eV.

#### Matching

HSE06's gap is 2.8356 eV, and the scan's gaps run from 1.2277 to 2.5624 eV. No two neighbouring runs with a gap and HSE06's spin state lie on either side of it, so the gap fixes no U.

The gap reaches half of HSE06's at U = 0 + 2 × (1.4178 − 1.2277) / (1.8145 − 1.2277) = 0.65 eV. No shell that gets a U is given a lower one, so that the crystal stays clearly an insulator, as it is in HSE06.

Co's mean moment is 2.5740 μB in HSE06, and 2.5660 and 2.6325 at U = 2 and 4 eV. So U = 2 + 2 × (2.5740 − 2.5660) / (2.6325 − 2.5660) = 2.24 eV. Atom by atom the same working gives 2.24, 2.24, 2.24, 2.24, and those that match have a standard deviation of 0.00 eV. The moment changes by 0.0333 μB per eV there, so its last printed digit is worth 0.03 eV. In quadrature these give ± 0.03 eV, which is numerical only.

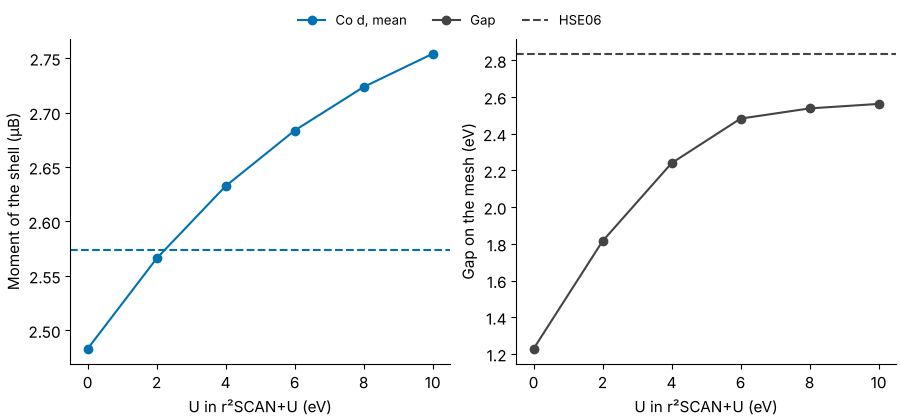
The open shell's moment (left) and the gap (right) in r²SCAN+U against U. The dashed lines are HSE06's values on the same cell and k-mesh.

### Linear response

The exact energy is straight between whole numbers of electrons, and a semilocal functional's is curved. DFT+U assumes that the same should hold for one shell. Linear response measures that curvature. The levels of one atom's shell are lowered by a small amount α, and the shell's electrons N are counted. With the density held the answer is χ₀ = dN/dα, which comes from the orbitals mixing anew, and in a metal also from their refilling. Once the density is self-consistent it is χ, which the electrons' repulsion has made smaller. Then U = 1/χ − 1/χ₀. In VASP the shift is LDAUTYPE = 3, whose LDAUU and LDAUJ lower the two spins' levels. It can't be joined with a U, so the state that answers is plain r²SCAN's. A meta-GGA's potential depends on the kinetic-energy density too, so that is held along with the density. The occupation matrices are held with them, which is why the bare count is read from the table of charges. Only the shifted atom's own answer is inverted, and not the matrix over all sites.

#### Co (atom 25), in a cell of 40 atoms

The cell is the primitive one, which puts the shifted atom's nearest image 10.43 Å away, and the k-mesh is 2×2×2. The shifted atom is made a species of its own, so these outputs number the ions anew, with it as ion 1. Of the other Co, ion 38 lies 4.76 Å from it, ion 39 lies 7.15 Å from it, ion 40 lies 6.26 Å from it.

The main lines of the ground state's input and its cycles, both from its last start if it needed several, the shell's occupation matrix for each spin, and the charges and moments:

```
ENCUT = 500
LASPH = True
LMAXMIX = 6
EDIFF = 8e-07
ISMEAR = 0
SIGMA = 0.03
ISPIN = 2
METAGGA = R2SCAN
LDAU = True
LDAUTYPE = 3
LDAUL = 2 -1 -1 -1 -1 2
LDAUU = 0 0 0 0 0 0
LDAUJ = 0 0 0 0 0 0
ISTART = 0
ICHARG = 2
```

```
       N       E                     dE             d eps       ncg     rms          rms(c)
DAV:   1     0.494182444025E+04    0.49418E+04   -0.15889E+05 12330   0.164E+03
DAV:   2     0.459318183443E+03   -0.44825E+04   -0.42193E+04 11895   0.709E+02
DAV:   3    -0.607307359524E+03   -0.10666E+04   -0.10007E+04 14925   0.372E+02
DAV:   4    -0.769517397336E+03   -0.16221E+03   -0.15867E+03 15360   0.175E+02
DAV:   5    -0.789172474731E+03   -0.19655E+02   -0.19294E+02 15360   0.785E+01
DAV:   6    -0.792855107611E+03   -0.36826E+01   -0.36208E+01 15360   0.299E+01    0.549E+02
DAV:   7    -0.649055479126E+03    0.14380E+03   -0.29065E+02 13785   0.180E+02    0.479E+01
DAV:   8    -0.646369356220E+03    0.26861E+01   -0.61512E+01 14235   0.175E+02    0.327E+01
DAV:   9    -0.647627262508E+03   -0.12579E+01   -0.11254E+01 15345   0.190E+01    0.825E+01
DAV:  10    -0.647791954585E+03   -0.16469E+00   -0.17771E+00 15255   0.857E+00    0.881E+01
DAV:  11    -0.647928559382E+03   -0.13660E+00   -0.99241E-01 15300   0.196E+01    0.626E+01
DAV:  12    -0.648204961597E+03   -0.27640E+00   -0.17490E+00 15150   0.129E+01    0.166E+01
DAV:  13    -0.648034192462E+03    0.17077E+00   -0.95507E-01 15000   0.141E+01    0.265E+01
DAV:  14    -0.648019033660E+03    0.15159E-01   -0.11729E+00 15045   0.107E+01    0.333E+01
DAV:  15    -0.647987050487E+03    0.31983E-01   -0.34690E-01 15315   0.847E+00    0.176E+01
DAV:  16    -0.647976235621E+03    0.10815E-01   -0.12323E-01 15345   0.450E+00    0.592E+00
DAV:  17    -0.647981586273E+03   -0.53507E-02   -0.44249E-02 14925   0.184E+00    0.132E+01
DAV:  18    -0.647971092754E+03    0.10494E-01   -0.39567E-02 14940   0.224E+00    0.528E+00
DAV:  19    -0.647970920524E+03    0.17223E-03   -0.23270E-02 15135   0.793E-01    0.147E+00
DAV:  20    -0.647971511135E+03   -0.59061E-03   -0.74353E-03 15345   0.360E-01    0.338E+00
DAV:  21    -0.647971853086E+03   -0.34195E-03   -0.30157E-03 15360   0.220E-01    0.353E+00
DAV:  22    -0.647971455802E+03    0.39728E-03   -0.38137E-03 14625   0.699E-01    0.484E-01
DAV:  23    -0.647971466053E+03   -0.10251E-04   -0.20449E-03 15225   0.274E-01    0.143E+00
DAV:  24    -0.647971508364E+03   -0.42311E-04   -0.64945E-04 15255   0.205E-01    0.112E+00
DAV:  25    -0.647971479197E+03    0.29166E-04   -0.35573E-04 15150   0.190E-01    0.312E-01
DAV:  26    -0.647971521487E+03   -0.42290E-04   -0.13969E-04 14955   0.957E-02    0.566E-01
DAV:  27    -0.647971522542E+03   -0.10550E-05   -0.45582E-05 13635   0.397E-02    0.213E-01
DAV:  28    -0.647971553382E+03   -0.30840E-04   -0.71406E-05 14055   0.568E-02    0.254E-01
DAV:  29    -0.647971570585E+03   -0.17203E-04   -0.45433E-05 13545   0.331E-02    0.481E-01
DAV:  30    -0.647971576595E+03   -0.60098E-05   -0.14217E-05  9810   0.444E-02    0.333E-01
DAV:  31    -0.647971591075E+03   -0.14480E-04   -0.53936E-05 14115   0.832E-02    0.843E-02
DAV:  32    -0.647971595636E+03   -0.45616E-05   -0.15673E-05 10245   0.235E-02    0.714E-02
DAV:  33    -0.647971597703E+03   -0.20669E-05   -0.86876E-06  9840   0.428E-02    0.502E-02
DAV:  34    -0.647971599548E+03   -0.18447E-05   -0.25609E-06  7665   0.212E-02    0.323E-02
DAV:  35    -0.647971601444E+03   -0.18958E-05   -0.27831E-06  7800   0.219E-02    0.360E-02
DAV:  36    -0.647971602523E+03   -0.10791E-05   -0.62991E-06  8850   0.242E-02    0.490E-02
DAV:  37    -0.647971602182E+03    0.34070E-06   -0.23323E-06  6330   0.191E-02
   1 F= -.64797160E+03 E0= -.64797160E+03  d E =-.992575E-48  mag=    12.0000
```

```
spin component  1
  0.9235 -0.0049 -0.0013  0.0012 -0.0006
 -0.0049  0.9164 -0.0051 -0.0018  0.0004
 -0.0013 -0.0051  0.9230 -0.0006 -0.0006
  0.0012 -0.0018 -0.0006  0.9172  0.0051
 -0.0006  0.0004 -0.0006  0.0051  0.9167
spin component  2
  0.2875  0.2717  0.1367 -0.0114  0.1190
  0.2717  0.5525  0.2317  0.1290  0.1024
  0.1367  0.2317  0.2229  0.0693  0.0369
 -0.0114  0.1290  0.0693  0.5865 -0.3513
  0.1190  0.1024  0.0369 -0.3513  0.4564
```

```
 total charge
# of ion       s       p       d       f       tot
    1        2.148   6.232   6.676   0.007  15.063
   38        2.150   6.236   6.678   0.007  15.071
   39        2.150   6.236   6.678   0.007  15.071
   40        2.148   6.232   6.676   0.007  15.063

 magnetization (x)
# of ion       s       p       d       f       tot
    1        0.011   0.026   2.485  -0.000   2.522
   38        0.010   0.026   2.481  -0.000   2.517
   39        0.010   0.026   2.481  -0.000   2.517
   40        0.011   0.026   2.485  -0.000   2.522
```

The two traces add to 4.5968 + 2.1058 = 6.7026 d electrons. The table of charges is a slightly different projection, and has 6.676. A run with the density held has this input, and a self-consistent one ICHARG = 1 in place of 11:

```
ENCUT = 500
LASPH = True
LMAXMIX = 6
EDIFF = 8e-07
ISMEAR = 0
SIGMA = 0.03
ISPIN = 2
METAGGA = R2SCAN
LDAU = True
LDAUTYPE = 3
LDAUL = 2 -1 -1 -1 -1 2
LDAUU = 0.4 0.0 0.0 0.0 0.0 0.0
LDAUJ = 0.4 0.0 0.0 0.0 0.0 0.0
ISTART = 1
ICHARG = 11
```

With the density held, and LDAUU = 0 and LDAUJ = 0, which should give back the ground state:

```
DAV:   5    -0.647971602305E+03   -0.37762E-07   -0.37670E-07  5280   0.673E-03
DAV:   6    -0.647971602335E+03   -0.30865E-07   -0.31385E-07  5280   0.693E-03
   1 F= -.64797160E+03 E0= -.64797160E+03  d E =-.214614E-43  mag=    12.0000

 total charge
# of ion       s       p       d       f       tot
    1        2.148   6.232   6.676   0.007  15.063
   38        2.150   6.236   6.678   0.007  15.071
   39        2.150   6.236   6.678   0.007  15.071
   40        2.148   6.232   6.676   0.007  15.063

 magnetization (x)
# of ion       s       p       d       f       tot
    1        0.011   0.026   2.485  -0.000   2.522
   38        0.010   0.026   2.481  -0.000   2.517
   39        0.010   0.026   2.481  -0.000   2.517
   40        0.011   0.026   2.485  -0.000   2.522
```

With the density held, and LDAUU = 0.4 and LDAUJ = 0.4:

```
DAV:   5    -0.650665613305E+03   -0.23990E-06   -0.23974E-06  5865   0.137E-02
DAV:   6    -0.650665613397E+03   -0.91553E-07   -0.91656E-07  5310   0.980E-03
   1 F= -.65066561E+03 E0= -.65066561E+03  d E =-.159971E-49  mag=    12.0000

 total charge
# of ion       s       p       d       f       tot
    1        2.148   6.231   6.741   0.007  15.127
   38        2.150   6.236   6.678   0.007  15.071
   39        2.150   6.236   6.678   0.007  15.071
   40        2.148   6.232   6.676   0.007  15.063

 magnetization (x)
# of ion       s       p       d       f       tot
    1        0.011   0.026   2.450  -0.000   2.487
   38        0.010   0.026   2.481  -0.000   2.517
   39        0.010   0.026   2.481  -0.000   2.517
   40        0.011   0.026   2.486  -0.000   2.522
```

With the density held, and LDAUU = -0.4 and LDAUJ = -0.4:

```
DAV:   5    -0.645303188416E+03   -0.31987E-06   -0.31953E-06  6120   0.138E-02
DAV:   6    -0.645303188518E+03   -0.10277E-06   -0.10295E-06  5520   0.101E-02
   1 F= -.64530319E+03 E0= -.64530319E+03  d E =-.217170E-17  mag=    12.0000

 total charge
# of ion       s       p       d       f       tot
    1        2.148   6.233   6.613   0.007  15.001
   38        2.150   6.236   6.678   0.007  15.071
   39        2.150   6.236   6.678   0.007  15.071
   40        2.148   6.232   6.676   0.007  15.063

 magnetization (x)
# of ion       s       p       d       f       tot
    1        0.011   0.025   2.516  -0.000   2.552
   38        0.010   0.026   2.481  -0.000   2.517
   39        0.010   0.026   2.481  -0.000   2.517
   40        0.011   0.026   2.485  -0.000   2.522
```

Self-consistent, with LDAUU = 0.4 and LDAUJ = 0.4:

```
DAV:   9    -0.650657576483E+03   -0.27020E-05   -0.19470E-06  7695   0.259E-02    0.333E-03
DAV:  10    -0.650657576573E+03   -0.89938E-07   -0.79748E-07  7050   0.146E-02
   1 F= -.65065758E+03 E0= -.65065758E+03  d E =-.232802E-46  mag=    12.0000

spin component  1
  0.9243 -0.0048 -0.0014  0.0011 -0.0006
 -0.0048  0.9174 -0.0050 -0.0018  0.0003
 -0.0014 -0.0050  0.9238 -0.0006 -0.0007
  0.0011 -0.0018 -0.0006  0.9179  0.0051
 -0.0006  0.0003 -0.0007  0.0051  0.9177
spin component  2
  0.2920  0.2702  0.1364 -0.0109  0.1171
  0.2702  0.5549  0.2312  0.1287  0.1024
  0.1364  0.2312  0.2286  0.0681  0.0376
 -0.0109  0.1287  0.0681  0.5913 -0.3492
  0.1171  0.1024  0.0376 -0.3492  0.4600
```

The traces are 4.6011 + 2.1268 = 6.7279.

Self-consistent, with LDAUU = -0.4 and LDAUJ = -0.4:

```
DAV:   9    -0.645295584958E+03    0.87138E-06   -0.26797E-06  7890   0.358E-02    0.385E-03
DAV:  10    -0.645295584315E+03    0.64301E-06   -0.10616E-06  7350   0.150E-02
   1 F= -.64529558E+03 E0= -.64529558E+03  d E =-.764951E-27  mag=    12.0000

spin component  1
  0.9226 -0.0049 -0.0013  0.0013 -0.0006
 -0.0049  0.9153 -0.0051 -0.0018  0.0005
 -0.0013 -0.0051  0.9222 -0.0007 -0.0005
  0.0013 -0.0018 -0.0007  0.9164  0.0052
 -0.0006  0.0005 -0.0005  0.0052  0.9156
spin component  2
  0.2833  0.2733  0.1368 -0.0122  0.1207
  0.2733  0.5508  0.2320  0.1290  0.1020
  0.1368  0.2320  0.2173  0.0703  0.0358
 -0.0122  0.1290  0.0703  0.5812 -0.3533
  0.1207  0.1020  0.0358 -0.3533  0.4530
```

The traces are 4.5921 + 2.0856 = 6.6777.

With the density held, and LDAUU = 0.2 and LDAUJ = 0.2:

```
DAV:   5    -0.649315329662E+03   -0.12055E-06   -0.12025E-06  5325   0.115E-02
DAV:   6    -0.649315329733E+03   -0.70715E-07   -0.70971E-07  5280   0.872E-03
   1 F= -.64931533E+03 E0= -.64931533E+03  d E =-.124083E-48  mag=    12.0000

 total charge
# of ion       s       p       d       f       tot
    1        2.148   6.231   6.708   0.007  15.094
   38        2.150   6.236   6.678   0.007  15.071
   39        2.150   6.236   6.678   0.007  15.071
   40        2.148   6.232   6.676   0.007  15.063

 magnetization (x)
# of ion       s       p       d       f       tot
    1        0.011   0.026   2.468  -0.000   2.505
   38        0.010   0.026   2.481  -0.000   2.517
   39        0.010   0.026   2.481  -0.000   2.517
   40        0.011   0.026   2.485  -0.000   2.522
```

With the density held, and LDAUU = -0.2 and LDAUJ = -0.2:

```
DAV:   5    -0.646634257001E+03   -0.13682E-06   -0.13674E-06  5580   0.117E-02
DAV:   6    -0.646634257073E+03   -0.72010E-07   -0.72149E-07  5280   0.873E-03
   1 F= -.64663426E+03 E0= -.64663426E+03  d E =-.203031E-20  mag=    12.0000

 total charge
# of ion       s       p       d       f       tot
    1        2.148   6.233   6.644   0.007  15.032
   38        2.150   6.236   6.678   0.007  15.071
   39        2.150   6.236   6.678   0.007  15.071
   40        2.148   6.232   6.676   0.007  15.063

 magnetization (x)
# of ion       s       p       d       f       tot
    1        0.011   0.026   2.501  -0.000   2.537
   38        0.010   0.026   2.481  -0.000   2.517
   39        0.010   0.026   2.481  -0.000   2.517
   40        0.011   0.026   2.485  -0.000   2.522
```

Self-consistent, with LDAUU = 0.2 and LDAUJ = 0.2:

```
DAV:   9    -0.649313335970E+03   -0.45873E-06   -0.84326E-07  7125   0.224E-02    0.179E-03
DAV:  10    -0.649313336095E+03   -0.12502E-06   -0.41165E-07  5985   0.108E-02
   1 F= -.64931334E+03 E0= -.64931334E+03  d E =-.609854E-45  mag=    12.0000

spin component  1
  0.9239 -0.0049 -0.0014  0.0011 -0.0006
 -0.0049  0.9169 -0.0051 -0.0018  0.0003
 -0.0014 -0.0051  0.9234 -0.0006 -0.0007
  0.0011 -0.0018 -0.0006  0.9176  0.0051
 -0.0006  0.0003 -0.0007  0.0051  0.9172
spin component  2
  0.2897  0.2710  0.1366 -0.0112  0.1180
  0.2710  0.5538  0.2314  0.1289  0.1024
  0.1366  0.2314  0.2257  0.0687  0.0372
 -0.0112  0.1289  0.0687  0.5888 -0.3503
  0.1180  0.1024  0.0372 -0.3503  0.4581
```

The traces are 4.5990 + 2.1161 = 6.7151.

Self-consistent, with LDAUU = -0.2 and LDAUJ = -0.2:

```
DAV:   9    -0.646632358241E+03    0.12294E-06   -0.73716E-07  7020   0.218E-02    0.237E-03
DAV:  10    -0.646632358160E+03    0.81745E-07   -0.17674E-06  7095   0.830E-03
   1 F= -.64663236E+03 E0= -.64663236E+03  d E =-.129057E-35  mag=    12.0000

spin component  1
  0.9231 -0.0049 -0.0013  0.0012 -0.0006
 -0.0049  0.9159 -0.0051 -0.0018  0.0005
 -0.0013 -0.0051  0.9226 -0.0007 -0.0006
  0.0012 -0.0018 -0.0007  0.9168  0.0052
 -0.0006  0.0005 -0.0006  0.0052  0.9162
spin component  2
  0.2854  0.2726  0.1367 -0.0118  0.1198
  0.2726  0.5517  0.2318  0.1290  0.1022
  0.1367  0.2318  0.2201  0.0698  0.0363
 -0.0118  0.1290  0.0698  0.5838 -0.3523
  0.1198  0.1022  0.0363 -0.3523  0.4547
```

The traces are 4.5946 + 2.0957 = 6.6903.

With the density held, and LDAUU = 0.4 and LDAUJ = -0.4:

```
DAV:   5    -0.648980387245E+03   -0.26434E-06   -0.26457E-06  6000   0.135E-02
DAV:   6    -0.648980387344E+03   -0.99659E-07   -0.99390E-07  5520   0.985E-03
   1 F= -.64898039E+03 E0= -.64898039E+03  d E =-.217170E-17  mag=    12.0000

 total charge
# of ion       s       p       d       f       tot
    1        2.148   6.232   6.644   0.007  15.032
   38        2.150   6.236   6.678   0.007  15.071
   39        2.150   6.236   6.678   0.007  15.071
   40        2.148   6.232   6.676   0.007  15.063

 magnetization (x)
# of ion       s       p       d       f       tot
    1        0.011   0.025   2.547  -0.000   2.582
   38        0.010   0.026   2.481  -0.000   2.517
   39        0.010   0.026   2.481  -0.000   2.517
   40        0.011   0.026   2.485  -0.000   2.522
```

With the density held, and LDAUU = -0.4 and LDAUJ = 0.4:

```
DAV:   5    -0.646988414476E+03   -0.29473E-06   -0.29470E-06  5985   0.140E-02
DAV:   6    -0.646988414571E+03   -0.95119E-07   -0.95215E-07  5310   0.101E-02
   1 F= -.64698841E+03 E0= -.64698841E+03  d E =-.159971E-49  mag=    12.0000

 total charge
# of ion       s       p       d       f       tot
    1        2.148   6.231   6.710   0.007  15.097
   38        2.150   6.236   6.678   0.007  15.071
   39        2.150   6.236   6.678   0.007  15.071
   40        2.148   6.232   6.676   0.007  15.063

 magnetization (x)
# of ion       s       p       d       f       tot
    1        0.011   0.027   2.419  -0.000   2.456
   38        0.010   0.026   2.481  -0.000   2.517
   39        0.010   0.026   2.481  -0.000   2.518
   40        0.011   0.026   2.486  -0.000   2.522
```

Self-consistent, with LDAUU = 0.4 and LDAUJ = -0.4:

```
DAV:  10    -0.648980112625E+03    0.13299E-05   -0.18350E-06  7635   0.183E-02    0.359E-03
DAV:  11    -0.648980113098E+03   -0.47266E-06   -0.11339E-06  6480   0.957E-03
   1 F= -.64898011E+03 E0= -.64898011E+03  d E =-.793339E-33  mag=    12.0000

spin component  1
  0.9276 -0.0047 -0.0013  0.0011 -0.0008
 -0.0047  0.9211 -0.0049 -0.0016  0.0001
 -0.0013 -0.0049  0.9272 -0.0007 -0.0007
  0.0011 -0.0016 -0.0007  0.9216  0.0051
 -0.0008  0.0001 -0.0007  0.0051  0.9216
spin component  2
  0.2798  0.2738  0.1366 -0.0129  0.1218
  0.2738  0.5485  0.2319  0.1286  0.1018
  0.1366  0.2319  0.2131  0.0709  0.0352
 -0.0129  0.1286  0.0709  0.5766 -0.3539
  0.1218  0.1018  0.0352 -0.3539  0.4495
```

The traces are 4.6191 + 2.0675 = 6.6866.

Self-consistent, with LDAUU = -0.4 and LDAUJ = 0.4:

```
DAV:   9    -0.646988641998E+03   -0.24528E-05   -0.73235E-07  6570   0.145E-02    0.288E-03
DAV:  10    -0.646988642792E+03   -0.79411E-06   -0.68251E-07  6675   0.110E-02
   1 F= -.64698864E+03 E0= -.64698864E+03  d E =-.486161E-48  mag=    12.0000

spin component  1
  0.9189 -0.0051 -0.0014  0.0013 -0.0004
 -0.0051  0.9110 -0.0054 -0.0019  0.0010
 -0.0014 -0.0054  0.9183 -0.0006 -0.0005
  0.0013 -0.0019 -0.0006  0.9123  0.0053
 -0.0004  0.0010 -0.0005  0.0053  0.9109
spin component  2
  0.2963  0.2692  0.1362 -0.0109  0.1155
  0.2692  0.5582  0.2310  0.1285  0.1019
  0.1362  0.2310  0.2339  0.0670  0.0377
 -0.0109  0.1285  0.0670  0.5950 -0.3481
  0.1155  0.1019  0.0377 -0.3481  0.4644
```

The traces are 4.5714 + 2.1478 = 6.7192.

For shifts of ±0.4 eV, χ₀ = (6.741 − 6.613) / 0.8 = 0.16000 and χ = (6.7279 − 6.6777) / 0.8 = 0.06275 electrons per eV. So U = 1/χ − 1/χ₀ = 15.94 − 6.25 = 9.69 eV, which the rounding of the printed numbers leaves uncertain by 0.05.

The energy falls by Nα + χα²/2, so the last cycles' energies give the same quantities by another road: χ₀ = (2 × (-647.9716023) − (-650.6656134) − (-645.3031885)) / 0.4² = 0.15998, and χ = (2 × (-647.9716022) − (-650.6575766) − (-645.2955843)) / 0.4² = 0.06223. From these U = 9.82 eV.

For shifts of ±0.2 eV, χ₀ = (6.708 − 6.644) / 0.4 = 0.16000 and χ = (6.7151 − 6.6903) / 0.4 = 0.06200 electrons per eV. So U = 1/χ − 1/χ₀ = 16.13 − 6.25 = 9.88 eV, which the rounding of the printed numbers leaves uncertain by 0.09.

The energy falls by Nα + χα²/2, so the last cycles' energies give the same quantities by another road: χ₀ = (2 × (-647.9716023) − (-649.3153297) − (-646.6342571)) / 0.2² = 0.15955, and χ = (2 × (-647.9716022) − (-649.3133361) − (-646.6323582)) / 0.2² = 0.06225. From these U = 9.80 eV.

For Hund's J the two spins are counted apart. With the density held they are half the sum and half the difference of the charge and the moment.

| Run | Lowering of ↑ (eV) | Of ↓ (eV) | ↑ electrons | ↓ electrons |
| --- | --- | --- | --- | --- |
| bare | 0.4 | 0.4 | 4.5955 | 2.1455 |
| bare | -0.4 | -0.4 | 4.5645 | 2.0485 |
| bare | 0.4 | -0.4 | 4.5955 | 2.0485 |
| bare | -0.4 | 0.4 | 4.5645 | 2.1455 |
| screened | 0.4 | 0.4 | 4.6011 | 2.1268 |
| screened | -0.4 | -0.4 | 4.5921 | 2.0856 |
| screened | 0.4 | -0.4 | 4.6191 | 2.0675 |
| screened | -0.4 | 0.4 | 4.5714 | 2.1478 |

Half the sum of the two kinds of shift's slopes is the answer to ↑ alone, and half their difference that to ↓ alone. With a row for each spin that answers and a column for each that is shifted, χ₀ = [[0.0387, 0.0000], [0.0000, 0.1212]] and χ = [[0.0354, -0.0242], [-0.0244, 0.0759]]. Then f = χ⁻¹ − χ₀⁻¹ = [[10.36, 11.52], [11.64, 8.63]] eV, and J = (f↑↓ + f↓↑ − f↑↑ − f↓↓) / 4 = 1.04 eV. With no numerical error f↑↓ and f↓↑ would be equal. That formula weighs the two spins equally. Under opposite shifts they really change by a = 0.0596 and b = -0.1004 per eV, and with those weights J = −((f↑↑ − f↓↑)a + (f↑↓ − f↓↓)b) / (2(a − b)) = 1.15 eV. The latter is the one quoted, and moving the printed numbers at random by their rounding moves it by 0.039 eV.

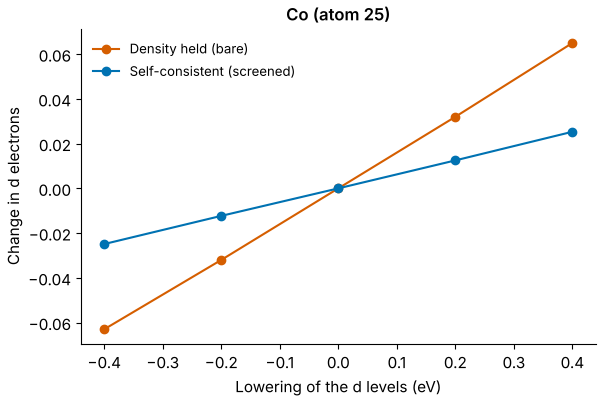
The electrons that one atom's shell gains as its levels are lowered, in the cell of 40 atoms. U is the inverse slope of the screened line less that of the bare one.

#### Results of the linear response

Co (atom 25) has U = 9.69 eV in the cell of 40 atoms, from the counts. Its errors are 0.05 eV from the printed digits, 0.13 eV from the difference between counts and energies, 0.02 eV from halving the shift (by the energies), or 0.14 eV in quadrature. Its J is 1.15 ± 0.11 eV, with 0.04 from the printed digits, 0.10 from the weighting of the spins.

### The U that is adopted

All of this crystal's polymorphs share one U for each element, so that their results can be compared. It was fixed on polymorph F1, and is rounded to 0.1 eV. Co takes the U that matches HSE06's moment, since a d shell's sharing of electrons with its neighbours sets bond lengths and magnetic couplings.

| Element | U (eV) | Fixed by |
| --- | --- | --- |
| Co | 2.2 | HSE06's moment |

```
```

### Limits

The open shells' moments start parallel. That need not be the lowest spin order, so gaps in another order or on another k-mesh will differ. There is no spin–orbit coupling, and the atoms are held where r²SCAN+rVV10 put them. The runs leave out rVV10. A U belongs to the projectors on which it acts, here those of VASP's Co_sv_GW, and doesn't carry over to another code or another PAW file. Only the atoms named were shifted. Any other kind of site may answer differently, which the errors leave out. A matched U is a fit to HSE06, and the linear response's is a curvature of r²SCAN's energy, so the two need not agree, and neither's error covers their difference. The response is from one cell only, whose size is untested, for Co (atom 25).

## Elastic constants of CsRbTlCoCl6, polymorph F1

The elastic tensor says how hard the crystal is to deform in each way, and so whether it is mechanically stable, how stiff a polycrystal or a film of it would be, and how fast sound travels in it. It is found here by straining the cell a little, relaxing the atoms and reading the stress.

This polymorph has several orderings, and the values are for one of them: F1-64, 40 atoms in P1, standing for 39% of the weight at 300 K.

### The set-up

The calculations are in VASP, with the projector augmented-wave method, plane waves up to 600 eV and r²SCAN+rVV10 with a Hubbard U of 2.2 eV on Co's d shell (fitted to HSE06's moment). The cell has 40 atoms, and its k-mesh is 2×2×2, centred on Γ. There is no spin–orbit coupling. Every distorted cell keeps that mesh and the same Fourier grids, of which the finer is 216×240×250, so that the errors of the grids cancel between cells. VASP calculates one fixed geometry at a time, which is called a point, and a quasi-Newton optimiser outside it moves the atoms between points, with a first guess at the curvatures that it corrects as it goes. The U comes from a separate calculation on this compound, and is held fixed as the cell is strained. No error bar here covers its uncertainty. The spins are parallel, since no other order had been established for this structure in a cell of this size. The cell's moment is 12.00 μB, and the moments within the atoms' spheres are 2.60, 2.60, 2.59, 2.59 μB on Co.

The U and these settings move the minimum a little, so the cell was relaxed again, from where an earlier relaxation had ended, and then the atoms alone. The points' volumes were 1175.03, 1198.69, 1198.69, 1174.87, 1191.50, 1191.50, 1191.50, 1191.50, 1215.48, 1190.92, 1190.90, 1190.90, 1190.90, 1190.90, 1190.90, 1190.90, 1190.90, 1190.90, 1190.90, 1190.90, 1190.90, 1190.90, 1190.90, 1190.90, 1190.90, 1190.90, 1190.90, 1190.90, 1190.90, 1190.90, 1190.90, 1190.90, 1190.90, 1190.90, 1190.90, 1190.90, 1190.90, 1190.90, 1190.90 and 1190.90 Å³. The second is a deliberate change, which tests the stress against the energy. A soft crystal's stress depends strongly on where its atoms sit, so the limit on forces is 3 meV/Å, or 6 after eight points. VASP's input for the last of these points was:

```
ENCUT = 600
PREC = Normal
LASPH = True
GGA_COMPAT = False
LMAXMIX = 6
LREAL = False
ISIF = 2
ALGO = Normal
EDIFF = 2e-06
NELM = 100
NELMIN = 14
NBANDS = 226
ISMEAR = 0
SIGMA = 0.03
NGXF = 216
NGYF = 240
NGZF = 250
NGX = 72
NGY = 72
NGZ = 80
AMIX = 0.2
AMIX_MAG = 0.6
BMIX_MAG = 0.3
AMIN = 0.03
ISPIN = 2
MAGMOM = 0.0 0.0 0.0 0.0 0.0 0.0 0.0 0.0 0.0 0.0 0.0 0.0 0.0 0.0 0.0 0.0 0.0 0.0 0.0 0.0 0.0 0.0 0.0 0.0 2.52 2.522 2.528 2.515 0.0 0.0 0.0 0.0 0.0 0.0 0.0 0.0 0.0 0.0 0.0 0.0
LDAU = True
LDAUTYPE = 2
LDAUL = -1 2 -1 -1 -1
LDAUU = 0.0 2.2 0.0 0.0 0.0
LDAUJ = 0 0 0 0 0
METAGGA = R2SCAN
LUSE_VDW = True
IVDW_NL = 2
BPARAM = 11.95
CPARAM = 0.0093
```

The run was last resumed at point 34, which starts the electrons afresh. There they settled in these cycles, whose columns are the step, the energy in eV, its change, the change of the band energy, the number of evaluations, and the residuals of the orbitals and of the density:

```
DAV:   1     0.519003359926E+04    0.51900E+04   -0.17564E+05 13620   0.195E+03
DAV:   2     0.584703429659E+03   -0.46053E+04   -0.43383E+04 11970   0.756E+02
DAV:   3    -0.550585948223E+03   -0.11353E+04   -0.10619E+04 14895   0.406E+02
DAV:   4    -0.738513775965E+03   -0.18793E+03   -0.18363E+03 15360   0.204E+02
DAV:   5    -0.762748485173E+03   -0.24235E+02   -0.23783E+02 15360   0.926E+01
DAV:   6    -0.767268226737E+03   -0.45197E+01   -0.44507E+01 15360   0.363E+01    0.684E+02
DAV:   7    -0.639808740845E+03    0.12746E+03   -0.70558E+01 13800   0.776E+01    0.246E+02
DAV:   8    -0.631066633268E+03    0.87421E+01   -0.35207E+01 15345   0.614E+01    0.118E+02
DAV:   9    -0.628712844228E+03    0.23538E+01   -0.10276E+01 14835   0.335E+01    0.186E+01
DAV:  10    -0.629966666561E+03   -0.12538E+01   -0.44714E+00 15330   0.136E+01    0.258E+01
DAV:  11    -0.631099058550E+03   -0.11324E+01   -0.15889E+00 15360   0.131E+01    0.340E+01
DAV:  12    -0.631781105853E+03   -0.68205E+00   -0.23882E+00 15360   0.232E+01    0.289E+01
DAV:  13    -0.630465854105E+03    0.13153E+01   -0.58340E+00 15315   0.296E+01    0.217E+01
DAV:  14    -0.631666059205E+03   -0.12002E+01   -0.24713E+00 15015   0.259E+01    0.176E+01
DAV:  15    -0.632238042193E+03   -0.57198E+00   -0.85378E-01 15360   0.148E+01    0.169E+01
DAV:  16    -0.632286953886E+03   -0.48912E-01   -0.28167E-01 14505   0.128E+01    0.128E+01
DAV:  17    -0.632285265703E+03    0.16882E-02   -0.41950E-01 14415   0.139E+01    0.131E+01
DAV:  18    -0.632346198475E+03   -0.60933E-01   -0.90707E-02 15360   0.299E+00    0.120E+01
DAV:  19    -0.632410518305E+03   -0.64320E-01   -0.52813E-02 14940   0.697E+00    0.929E+00
DAV:  20    -0.632497819938E+03   -0.87302E-01   -0.26566E-01 14790   0.160E+01    0.146E+01
DAV:  21    -0.632496172411E+03    0.16475E-02   -0.89696E-02 14640   0.157E+00    0.128E+01
DAV:  22    -0.632473253971E+03    0.22918E-01   -0.18440E-02 14535   0.313E+00    0.108E+01
DAV:  23    -0.632446667659E+03    0.26586E-01   -0.20088E-01 14490   0.116E+01    0.343E+00
DAV:  24    -0.632453495299E+03   -0.68276E-02   -0.71207E-02 15285   0.404E+00    0.173E+00
DAV:  25    -0.632455058060E+03   -0.15628E-02   -0.99114E-03 15285   0.484E-01    0.213E+00
DAV:  26    -0.632453994291E+03    0.10638E-02   -0.41766E-03 13530   0.190E+00    0.255E+00
DAV:  27    -0.632453739103E+03    0.25519E-03   -0.14923E-02 14325   0.331E+00    0.142E+00
DAV:  28    -0.632454326912E+03   -0.58781E-03   -0.60010E-03 15105   0.538E-01    0.112E+00
DAV:  29    -0.632454380851E+03   -0.53939E-04   -0.53642E-04 13905   0.934E-02    0.117E+00
DAV:  30    -0.632454487548E+03   -0.10670E-03   -0.61580E-04 12000   0.724E-01    0.122E+00
DAV:  31    -0.632454518810E+03   -0.31261E-04   -0.24969E-04 10845   0.854E-02    0.127E+00
DAV:  32    -0.632454544152E+03   -0.25343E-04   -0.83960E-05  7710   0.730E-02    0.141E+00
DAV:  33    -0.632454591531E+03   -0.47379E-04   -0.82857E-05  6765   0.127E-01    0.157E+00
DAV:  34    -0.632454619623E+03   -0.28092E-04   -0.50970E-05  7560   0.147E-01    0.166E+00
DAV:  35    -0.632455137507E+03   -0.51788E-03   -0.12187E-03 12660   0.431E-01    0.329E+00
DAV:  36    -0.632456255527E+03   -0.11180E-02   -0.27732E-03 14880   0.426E-01    0.601E+00
DAV:  37    -0.632456334272E+03   -0.78745E-04   -0.12460E-03 14460   0.239E-01    0.581E+00
DAV:  38    -0.632456457104E+03   -0.12283E-03   -0.40868E-04 12405   0.421E-01    0.590E+00
DAV:  39    -0.632455581256E+03    0.87585E-03   -0.76342E-04 12960   0.436E-01    0.477E+00
DAV:  40    -0.632455236084E+03    0.34517E-03   -0.15034E-03 14475   0.193E-01    0.313E+00
DAV:  41    -0.632455154512E+03    0.81572E-04   -0.76664E-04 12300   0.271E-01    0.267E+00
DAV:  42    -0.632455030510E+03    0.12400E-03   -0.74467E-04 12210   0.159E-01    0.147E+00
DAV:  43    -0.632455027264E+03    0.32459E-05   -0.52539E-04 11775   0.266E-01    0.951E-01
DAV:  44    -0.632455072769E+03   -0.45506E-04   -0.41517E-04 11700   0.261E-01    0.511E-01
DAV:  45    -0.632455091562E+03   -0.18793E-04   -0.22477E-04  9255   0.119E-01    0.308E-01
DAV:  46    -0.632455106182E+03   -0.14620E-04   -0.11538E-04  7965   0.919E-02    0.286E-01
DAV:  47    -0.632455130708E+03   -0.24526E-04   -0.99357E-05 10020   0.196E-01    0.174E-01
DAV:  48    -0.632455163905E+03   -0.33197E-04   -0.38502E-05  6660   0.112E-01    0.258E-01
DAV:  49    -0.632455224959E+03   -0.61054E-04   -0.58179E-05  7440   0.151E-01    0.304E-01
DAV:  50    -0.632455247805E+03   -0.22847E-04   -0.55832E-05  7005   0.976E-02    0.308E-01
DAV:  51    -0.632455267427E+03   -0.19622E-04   -0.42389E-05  7080   0.863E-02    0.210E-01
DAV:  52    -0.632455270721E+03   -0.32939E-05   -0.50549E-05  7020   0.741E-02
```

For each point the next listing has VASP's last cycle, its energy in eV and its stress, and then the largest force. The stress is in kbar, in the order xx, yy, zz, xy, yz, zx, and is positive in compression. Below, stresses are multiplied by −0.1, to be in GPa and positive in tension, and are put in the order xx, yy, zz, yz, xz, xy.

```
point 1
DAV:  46    -0.632177364286E+03   -0.16451E-05   -0.70312E-06  6064   0.295E-02
   1 F= -.63217736E+03 E0= -.63217736E+03  d E =-.390895E-44  mag=    12.0000
  in kB       1.30599     1.59430     3.79415     0.01620    -0.96862     0.17363
  largest force 481.7 meV/Å
point 2
DAV:  35    -0.632183991184E+03   -0.17066E-06   -0.47105E-06  5624   0.228E-02
   1 F= -.63218399E+03 E0= -.63218399E+03  d E =-.180763E-20  mag=    12.0000
  in kB      -2.50995    -2.17992    -0.04359     0.05548    -0.91487     0.15033
  largest force 474.5 meV/Å
point 3
DAV:  48    -0.632184015810E+03   -0.10491E-05   -0.14352E-05  6392   0.507E-02
   1 F= -.63218402E+03 E0= -.63218402E+03  d E =-.848588E-28  mag=    12.0001
  in kB      -2.44902    -2.11980     0.00852     0.05449    -0.91901     0.15506
  largest force 474.0 meV/Å
point 4
DAV:  19    -0.632178300826E+03   -0.16769E-05   -0.16401E-05  8328   0.619E-02
   1 F= -.63217830E+03 E0= -.63217830E+03  d E =-.122502E-28  mag=    12.0000
  in kB       1.53958     1.74970     3.92931     0.00278    -0.96998     0.17883
  largest force 481.3 meV/Å
point 5
DAV:  31    -0.632417442024E+03   -0.11249E-04   -0.10679E-04  8080   0.122E-01
   1 F= -.63241744E+03 E0= -.63241744E+03  d E =-.574897E-71  mag=    12.0009
  in kB      -2.64839    -1.83628    -0.52455     0.15838    -0.17987     0.13832
  largest force 135.6 meV/Å
point 6
DAV:  41    -0.632418016761E+03   -0.88138E-06   -0.77876E-06  6680   0.273E-02
   1 F= -.63241802E+03 E0= -.63241802E+03  d E =-.550671E-52  mag=    12.0000
  in kB      -2.67992    -1.88735    -0.81719     0.17731    -0.16648     0.17544
  largest force 134.0 meV/Å
point 7
DAV:  41    -0.632418016761E+03   -0.88090E-06   -0.77877E-06  6680   0.273E-02
   1 F= -.63241802E+03 E0= -.63241802E+03  d E =-.550670E-52  mag=    12.0000
  in kB      -2.67992    -1.88735    -0.81719     0.17732    -0.16648     0.17544
  largest force 134.0 meV/Å
point 8
DAV:  41    -0.632418016761E+03   -0.88091E-06   -0.77878E-06  6680   0.273E-02
   1 F= -.63241802E+03 E0= -.63241802E+03  d E =-.550672E-52  mag=    12.0000
  in kB      -2.67992    -1.88735    -0.81719     0.17731    -0.16648     0.17544
  largest force 134.0 meV/Å
point 9
DAV:  21    -0.632389917242E+03   -0.56493E-06   -0.10593E-05  7016   0.289E-02
   1 F= -.63238992E+03 E0= -.63238992E+03  d E =-.762916E-35  mag=    12.0000
  in kB      -6.24150    -5.37173    -4.37976     0.19987    -0.12699     0.15291
  largest force 128.2 meV/Å
point 10
DAV:  42    -0.632453028658E+03   -0.55692E-06   -0.16297E-06  4856   0.179E-02
   1 F= -.63245303E+03 E0= -.63245303E+03  d E =-.216037E-39  mag=    12.0000
  in kB      -2.52966    -2.24019    -2.11560     0.00834     0.12060     0.06732
  largest force 27.3 meV/Å
point 11
DAV:  16    -0.632455261406E+03   -0.14589E-05   -0.10720E-05  6104   0.242E-02
   1 F= -.63245526E+03 E0= -.63245526E+03  d E =-.193631E-35  mag=    12.0000
  in kB      -1.96895    -2.04401    -2.10388     0.01849     0.01977     0.04122
  largest force 7.8 meV/Å
point 12
DAV:   5    -0.632455273550E+03   -0.94637E-06   -0.30230E-06  5392   0.241E-02
   1 F= -.63245527E+03 E0= -.63245527E+03  d E =-.432214E-34  mag=    12.0000
  in kB      -2.06883    -1.99720    -2.07326    -0.00637     0.02136     0.00041
  largest force 8.2 meV/Å
point 13
DAV:  12    -0.632455556120E+03    0.11420E-05   -0.10338E-05  7608   0.277E-02
   1 F= -.63245556E+03 E0= -.63245556E+03  d E =-.359880E-33  mag=    12.0000
  in kB      -2.02747    -1.87343    -1.99942    -0.07141     0.02019     0.02781
  largest force 14.4 meV/Å
point 14
DAV:  16    -0.632454248573E+03   -0.68367E-06   -0.12723E-05  7808   0.260E-02
   1 F= -.63245425E+03 E0= -.63245425E+03  d E =-.114694E-34  mag=    12.0000
  in kB      -2.46854    -1.77753    -2.13055    -0.21772     0.00114     0.00446
  largest force 16.4 meV/Å
point 15
DAV:  14    -0.632455570982E+03    0.28401E-06   -0.12948E-05  7936   0.270E-02
   1 F= -.63245557E+03 E0= -.63245557E+03  d E =-.267269E-32  mag=    12.0000
  in kB      -2.26871    -1.86334    -2.07552    -0.07886     0.02865    -0.01479
  largest force 8.4 meV/Å
point 16
DAV:  40    -0.632455572371E+03   -0.15520E-05   -0.59134E-06  6320   0.325E-02
   1 F= -.63245557E+03 E0= -.63245557E+03  d E =-.219225E-72  mag=    12.0000
  in kB      -2.24208    -1.87269    -2.08039    -0.09028     0.02835    -0.00270
  largest force 4.6 meV/Å
point 17
DAV:  40    -0.632455572366E+03   -0.15468E-05   -0.58694E-06  6304   0.325E-02
   1 F= -.63245557E+03 E0= -.63245557E+03  d E =-.219226E-72  mag=    12.0000
  in kB      -2.24242    -1.87277    -2.08045    -0.09043     0.02842    -0.00290
  largest force 4.6 meV/Å
point 18
DAV:  12    -0.632455628768E+03    0.11716E-05   -0.33798E-06  5800   0.206E-02
   1 F= -.63245563E+03 E0= -.63245563E+03  d E =-.141609E-63  mag=    12.0000
  in kB      -2.22769    -1.85855    -2.05911    -0.07802     0.01571    -0.00217
  largest force 6.1 meV/Å
point 19
DAV:   8    -0.632455598437E+03   -0.44789E-06   -0.34782E-06  6480   0.191E-02
   1 F= -.63245560E+03 E0= -.63245560E+03  d E =-.113783E-59  mag=    12.0000
  in kB      -2.22065    -1.87768    -2.07072    -0.06674     0.01942     0.00112
  largest force 4.2 meV/Å
point 20
DAV:   9    -0.632455591246E+03   -0.15508E-05   -0.15430E-05  7440   0.229E-02
   1 F= -.63245559E+03 E0= -.63245559E+03  d E =-.282540E-56  mag=    12.0000
  in kB      -2.22556    -1.91068    -2.09898    -0.06259     0.01988     0.00114
  largest force 7.2 meV/Å
point 21
DAV:  14    -0.632455231428E+03   -0.18922E-05   -0.52536E-06  5824   0.244E-02
   1 F= -.63245523E+03 E0= -.63245523E+03  d E =-.340660E-51  mag=    12.0000
  in kB      -2.14278    -1.97421    -2.09622    -0.01631     0.01425     0.01976
  largest force 9.7 meV/Å
point 22
DAV:  15    -0.632455598751E+03   -0.47388E-06   -0.74744E-06  6208   0.221E-02
   1 F= -.63245560E+03 E0= -.63245560E+03  d E =-.945315E-49  mag=    12.0000
  in kB      -2.19306    -1.91078    -2.09145    -0.07025     0.02161     0.00737
  largest force 8.1 meV/Å
point 23
DAV:  14    -0.632455532033E+03   -0.34575E-07   -0.20599E-06  5176   0.193E-02
   1 F= -.63245553E+03 E0= -.63245553E+03  d E =-.619001E-46  mag=    12.0000
  in kB      -2.20115    -1.90790    -2.06233    -0.04556     0.01510     0.01382
  largest force 8.5 meV/Å
point 24
DAV:  14    -0.632455592501E+03   -0.92761E-07   -0.80414E-07  4800   0.141E-02
   1 F= -.63245559E+03 E0= -.63245559E+03  d E =-.163464E-43  mag=    12.0000
  in kB      -2.21839    -1.92693    -2.09690    -0.05106     0.01250     0.01438
  largest force 7.3 meV/Å
point 25
DAV:  14    -0.632455617701E+03   -0.88039E-07   -0.11635E-06  4920   0.183E-02
   1 F= -.63245562E+03 E0= -.63245562E+03  d E =-.186542E-41  mag=    12.0000
  in kB      -2.22688    -1.90888    -2.08807    -0.07751     0.02646     0.00029
  largest force 4.8 meV/Å
point 26
DAV:  14    -0.632455608997E+03   -0.10918E-06   -0.12432E-06  4936   0.149E-02
   1 F= -.63245561E+03 E0= -.63245561E+03  d E =-.325356E-39  mag=    12.0000
  in kB      -1.81487    -1.50717    -1.68415    -0.06059     0.02044     0.00096
  largest force 7.8 meV/Å
point 27
DAV:  14    -0.632455616538E+03   -0.22118E-06   -0.63633E-07  4560   0.101E-02
   1 F= -.63245562E+03 E0= -.63245562E+03  d E =-.237494E-37  mag=    12.0000
  in kB      -2.16108    -1.83987    -2.02684    -0.06444     0.02150     0.01444
  largest force 8.4 meV/Å
point 28
DAV:  14    -0.632455622102E+03   -0.18081E-06   -0.50646E-07  4368   0.121E-02
   1 F= -.63245562E+03 E0= -.63245562E+03  d E =-.124595E-35  mag=    12.0000
  in kB      -2.20346    -1.88950    -2.07258    -0.06369     0.02091     0.00135
  largest force 7.0 meV/Å
point 29
DAV:  14    -0.632455600865E+03   -0.91117E-07   -0.93126E-07  4440   0.164E-02
   1 F= -.63245560E+03 E0= -.63245560E+03  d E =-.461653E-38  mag=    12.0000
  in kB      -2.20355    -1.86336    -2.05562    -0.06905     0.01930     0.00179
  largest force 3.3 meV/Å
point 30
DAV:  36    -0.632455066799E+03   -0.70576E-05   -0.24434E-05  6360   0.112E-01
   1 F= -.63245507E+03 E0= -.63245507E+03  d E =-.329760E-70  mag=    11.9991
  in kB      -2.23710    -1.87615    -1.99556    -0.05941    -0.00754    -0.00772
  largest force 8.8 meV/Å
point 31
DAV:  14    -0.632455602313E+03    0.52052E-07   -0.35927E-07  4755   0.755E-03
   1 F= -.63245560E+03 E0= -.63245560E+03  d E =-.343475E-58  mag=   -12.0000
  in kB      -2.20996    -1.87000    -2.06294    -0.06891     0.02006     0.00273
  largest force 3.1 meV/Å
point 32
DAV:  14    -0.632455600566E+03   -0.57604E-07   -0.83632E-07  4965   0.148E-02
   1 F= -.63245560E+03 E0= -.63245560E+03  d E =-.516072E-59  mag=   -12.0000
  in kB      -2.22484    -1.88664    -2.07918    -0.06891     0.01964     0.00378
  largest force 2.8 meV/Å
point 33
DAV:  14    -0.632455599211E+03   -0.23442E-06   -0.17140E-06  5115   0.122E-02
   1 F= -.63245560E+03 E0= -.63245560E+03  d E =-.158036E-59  mag=   -12.0000
  in kB      -2.22184    -1.88283    -2.07550    -0.06891     0.01941     0.00312
  largest force 2.9 meV/Å
point 34
DAV:  52    -0.632455270721E+03   -0.32939E-05   -0.50549E-05  7020   0.741E-02
   1 F= -.63245527E+03 E0= -.63245527E+03  d E =-.770874E-53  mag=    11.9996
  in kB      -2.25330    -1.91077    -2.05103    -0.05926     0.00341     0.00219
  largest force 8.0 meV/Å
point 35
DAV:  17    -0.632455361945E+03   -0.11684E-05   -0.24229E-06  5505   0.174E-02
   1 F= -.63245536E+03 E0= -.63245536E+03  d E =-.146054E-49  mag=    12.0000
  in kB      -2.18443    -1.85348    -2.04410    -0.12848     0.01935    -0.00440
  largest force 7.6 meV/Å
point 36
DAV:  16    -0.632455461958E+03    0.11322E-06   -0.28780E-06  5730   0.138E-02
   1 F= -.63245546E+03 E0= -.63245546E+03  d E =-.120106E-48  mag=    12.0000
  in kB      -2.18456    -1.85190    -2.04357    -0.12857     0.01205     0.00806
  largest force 14.2 meV/Å
point 37
DAV:  14    -0.632455564351E+03   -0.17616E-05   -0.10836E-06  5325   0.191E-02
   1 F= -.63245556E+03 E0= -.63245556E+03  d E =-.722931E-49  mag=    12.0000
  in kB      -2.25952    -1.87298    -2.06780    -0.09223     0.01979    -0.00779
  largest force 7.6 meV/Å
point 38
DAV:  31    -0.632448350792E+03   -0.30115E-06   -0.10805E-06  4875   0.257E-02
   1 F= -.63244835E+03 E0= -.63244835E+03  d E =-.203387E-52  mag=    12.0000
  in kB      -2.66299    -2.14125    -2.20013     0.18484     0.03497    -0.00109
  largest force 46.1 meV/Å
point 39
DAV:  22    -0.632455445560E+03   -0.98087E-07   -0.14868E-06  5835   0.115E-02
   1 F= -.63245545E+03 E0= -.63245545E+03  d E =-.901260E-49  mag=    12.0000
  in kB      -2.29861    -1.91245    -2.08053    -0.06661     0.02507    -0.00552
  largest force 4.7 meV/Å
point 40
DAV:  14    -0.632455476552E+03   -0.15696E-05   -0.34536E-06  5625   0.101E-02
   1 F= -.63245548E+03 E0= -.63245548E+03  d E =-.138290E-48  mag=    12.0000
  in kB      -2.34851    -1.96584    -2.13329    -0.06592     0.02425    -0.00368
  largest force 7.4 meV/Å
```

The last point's cell, and its atoms' positions in Å and forces in eV/Å, follow. The atoms are in the order 24 Cl, 4 Co, 4 Rb, 4 Cs and 4 Tl.

```
  volume of cell :     1190.90
      direct lattice vectors                 reciprocal lattice vectors
    10.535621000 -0.033546800  0.091040600     0.094650355  0.024598935  0.039816778
    -2.887079300 11.092574600  0.009984800    -0.000184242  0.090053383  0.054504304
    -2.673441300 -6.152423200 10.156151400    -0.000848273 -0.000309041  0.098051989

 POSITION                                       TOTAL-FORCE (eV/Angst)
 -----------------------------------------------------------------------------------
      3.80330      3.29621      7.12080        -0.000767      0.003262      0.001285
      2.27040      0.74498      9.60119        -0.001652      0.003393     -0.000180
      2.46849      4.33615     10.19527        -0.002828      0.000580      0.000209
      5.24594     -1.37985      8.35010         0.001726      0.002132      0.000158
      6.38105      8.59558      2.69339         0.000758      0.000538      0.003012
      2.70071      4.22915      0.89866        -0.000787     -0.000278     -0.001945
      6.43941     -2.50118      5.17657         0.003085     -0.001539      0.001041
      5.72502      2.16642      9.95588        -0.001439      0.001136     -0.001337
      5.22862     -0.63093      2.51324        -0.001253      0.001315     -0.002580
      5.51073      5.65909      4.42632         0.001743      0.002291     -0.002238
     -0.68986      2.88674      0.34471         0.001968     -0.001951     -0.000021
     -0.60356     -0.74438      5.71078        -0.001187     -0.002785      0.001380
     -0.13679      6.43677      1.87372         0.000947      0.002108     -0.000806
     -1.75954      3.79635      4.11898        -0.000582      0.000904      0.000265
     -1.55322      7.30581      5.01008        -0.001217     -0.000440      0.000046
      1.07447      1.47480      3.15278        -0.000315     -0.004899     -0.000108
     -0.16347      5.49910      7.78843        -0.000862     -0.001315      0.001924
      6.73618      1.08042      5.82116        -0.001299     -0.002019      0.000578
      2.60988      0.69006      0.10944         0.002150     -0.001175      0.000445
      1.70958      5.20325      4.73278        -0.000373      0.001464     -0.000533
     -1.48567     -3.63413      7.51303         0.000541     -0.000284     -0.001482
     -1.05902      2.55159      9.61205         0.000653      0.003006      0.001137
      3.25176     -0.36439      5.48738         0.002463     -0.001985     -0.000655
      6.10471      2.34441      0.73585        -0.001241     -0.001822     -0.001089
      5.38034     -0.68600      6.17711        -0.002712     -0.000545      0.000130
      3.61712      2.53650      9.25937        -0.001154     -0.001034      0.003989
      1.38143      2.39510      1.09940        -0.000672     -0.002537      0.000450
     -0.37742      5.58122      3.97518         0.000195      0.001249      0.001998
      8.41156      0.76062      2.97745        -0.000645     -0.000169     -0.001143
      5.88170     -4.61740      7.67837        -0.000340     -0.002176     -0.000415
      3.10930      7.19442      2.23183         0.000446     -0.000252     -0.001929
      7.32171      5.45969      1.41338        -0.001115      0.002011      0.002132
     -3.39056      4.11694      7.21591         0.000146      0.000498      0.000675
      0.64880      2.27784      6.49310        -0.000016      0.000855      0.002064
      4.24027      2.56594      3.77996         0.001029     -0.000996     -0.001113
      1.78605     -2.25396      8.06820        -0.000430     -0.000146     -0.000257
     -0.92447      9.52526      2.54674        -0.002464     -0.004933     -0.002365
     -2.36983     -0.66735      9.03407         0.004134      0.006165      0.000320
      6.26901      7.99388      5.14474         0.003376      0.000851     -0.001872
      5.31280     -0.03337      0.07350        -0.000012     -0.000478     -0.001168
 -----------------------------------------------------------------------------------
    total drift:                                0.000494     -0.013318     -0.003894
```

This is the unstrained structure of polymorph F1. Reduced by its symmetry, with the conventional cell in Å and degrees and one atom of each site, it is:

```
P1; a 10.536, b 11.462, c 12.172, α 115.7, β 102.2, γ 104.8
Cs 0.068 0.765 0.709
Cs 0.376 0.559 0.635
Cs 0.615 0.436 0.366
Cs 0.435 0.236 0.790
Rb 0.933 0.229 0.285
Rb 0.749 0.002 0.749
Rb 0.560 0.769 0.214
Rb 0.884 0.567 0.131
Tl 0.248 0.997 0.248
Tl 0.119 0.433 0.888
Tl 0.995 0.999 0.497
Tl 0.505 0.000 0.003
Co 0.738 0.274 0.601
Co 0.773 0.732 0.904
Co 0.233 0.275 0.106
Co 0.260 0.719 0.388
Cl 0.725 0.684 0.694
Cl 0.616 0.590 0.939
Cl 0.746 0.946 0.996
Cl 0.795 0.330 0.815
Cl 0.923 0.920 0.256
Cl 0.395 0.429 0.085
Cl 0.754 0.056 0.503
Cl 0.992 0.737 0.971
Cl 0.579 0.079 0.242
Cl 0.837 0.750 0.428
Cl 0.019 0.279 0.033
Cl 0.152 0.244 0.561
Cl 0.220 0.682 0.182
Cl 0.091 0.567 0.404
Cl 0.232 0.931 0.490
Cl 0.264 0.304 0.308
Cl 0.430 0.920 0.762
Cl 0.896 0.413 0.565
Cl 0.268 0.068 0.008
Cl 0.478 0.726 0.461
Cl 0.069 0.083 0.739
Cl 0.345 0.754 0.943
Cl 0.517 0.266 0.535
Cl 0.665 0.250 0.066
Cs has 9 Cl at 3.36–3.84 Å; Rb has 8 or 9 Cl at 3.27–3.76 Å; Tl has 6 or 8 Cl at 2.51–3.52 Å; Co has 4 Cl at 2.25–2.33 Å.
```

Tensors and directions refer to the Cartesian frame of the conventional cell's vectors. In it the conventional cell's vectors, in Å, are:

```
a = 10.5356 -0.0335 0.0910
b = -2.8871 11.0926 0.0100
c = -2.6734 -6.1524 10.1562
```

### The strained cells

Hooke's law in Voigt's notation is σ = C ε, where the indices 1 to 6 stand for xx, yy, zz, yz, xz and xy, and a shear is the engineering strain, twice the tensor's entry. The symmetry of this cell leaves 21 independent constants. Each strain gives six stresses, and 6 strains fix them all. Each is taken with both signs, and half the difference of the two stresses is used, which cancels the stress at rest and the term of second order. In each run the first point has the atoms carried along by the strain, and the later ones relax them at a fixed cell. The last geometry is calculated again, from its own orbitals, since the stress settles later than the energy. The forces' change between such repeats is their noise, and can take them a little over the limit.

Strain 1 is ε₁ = 1%.

```
point 1
DAV:  41    -0.632434438436E+03   -0.38531E-06   -0.14124E-05  7144   0.375E-02
   1 F= -.63243444E+03 E0= -.63243444E+03  d E =-.183440E-70  mag=    12.0001
  in kB      -7.33841    -3.71568    -3.82957    -0.11727     0.12711    -0.43204
  largest force 147.1 meV/Å
point 2
DAV:  25    -0.632445686029E+03    0.51103E-06   -0.27209E-06  5552   0.213E-02
   1 F= -.63244569E+03 E0= -.63244569E+03  d E =-.209769E-49  mag=    12.0000
  in kB      -4.13345    -3.05246    -3.39899    -0.12916     0.02679     0.07311
  largest force 38.8 meV/Å
point 3
DAV:  12    -0.632446089813E+03    0.10367E-06   -0.18153E-05  8576   0.252E-02
   1 F= -.63244609E+03 E0= -.63244609E+03  d E =-.629055E-49  mag=    12.0000
  in kB      -4.50897    -3.09307    -3.28227    -0.06906     0.01528    -0.05757
  largest force 11.1 meV/Å
point 4
DAV:  11    -0.632446105366E+03   -0.30181E-06   -0.68556E-06  5832   0.197E-02
   1 F= -.63244611E+03 E0= -.63244611E+03  d E =-.147318E-47  mag=    12.0000
  in kB      -4.43977    -3.12167    -3.30367    -0.09711     0.02280    -0.03152
  largest force 8.8 meV/Å
point 5
DAV:  16    -0.632445846765E+03   -0.15523E-05   -0.68125E-06  6680   0.240E-02
   1 F= -.63244585E+03 E0= -.63244585E+03  d E =-.165081E-45  mag=    12.0000
  in kB      -4.36071    -3.19450    -3.38833    -0.13982     0.03474    -0.00256
  largest force 7.1 meV/Å
point 6
DAV:  14    -0.632446155584E+03   -0.89885E-06   -0.68254E-06  6048   0.212E-02
   1 F= -.63244616E+03 E0= -.63244616E+03  d E =-.137312E-44  mag=    12.0000
  in kB      -4.39754    -3.13016    -3.34238    -0.10837     0.02258    -0.02367
  largest force 4.3 meV/Å
point 7
DAV:  14    -0.632446156287E+03    0.47389E-06   -0.14995E-06  4864   0.165E-02
   1 F= -.63244616E+03 E0= -.63244616E+03  d E =-.843019E-43  mag=    12.0000
  in kB      -4.32164    -3.14651    -3.32846    -0.08744     0.02990    -0.01781
  largest force 8.5 meV/Å
point 8
DAV:  14    -0.632446151513E+03    0.36575E-06   -0.99365E-07  5056   0.110E-02
   1 F= -.63244615E+03 E0= -.63244615E+03  d E =-.139624E-41  mag=    12.0000
  in kB      -4.33861    -3.16329    -3.32618    -0.07753     0.02324    -0.02582
  largest force 4.4 meV/Å
point 9
DAV:  19    -0.632445965697E+03    0.93445E-06   -0.29398E-06  5408   0.186E-02
   1 F= -.63244597E+03 E0= -.63244597E+03  d E =-.375075E-40  mag=    12.0000
  in kB      -4.38908    -3.21220    -3.33554    -0.07197     0.01487    -0.03342
  largest force 11.8 meV/Å
point 10
DAV:  38    -0.632446151530E+03   -0.96080E-06   -0.16834E-05  7144   0.457E-02
   1 F= -.63244615E+03 E0= -.63244615E+03  d E =-.777510E-80  mag=    12.0000
  in kB      -4.41103    -3.15760    -3.35834    -0.10969     0.02159    -0.02110
  largest force 4.5 meV/Å
point 11
DAV:  14    -0.632446156518E+03   -0.13060E-06   -0.62105E-07  4992   0.137E-02
   1 F= -.63244616E+03 E0= -.63244616E+03  d E =-.112910E-69  mag=    12.0000
  in kB      -4.40086    -3.14738    -3.34983    -0.10753     0.02045    -0.01879
  largest force 5.0 meV/Å
```

The last point's cell, positions and forces are:

```
  volume of cell :     1202.81
      direct lattice vectors                 reciprocal lattice vectors
    10.640977200 -0.033546800  0.091040600     0.093713223  0.024598935  0.039816778
    -2.915950100 11.092574600  0.009984800    -0.000182418  0.090053383  0.054504304
    -2.700175700 -6.152423200 10.156151400    -0.000839874 -0.000309041  0.098051989

 POSITION                                       TOTAL-FORCE (eV/Angst)
 -----------------------------------------------------------------------------------
      3.84565      3.30747      7.12681         0.000572     -0.000892      0.000417
      2.31084      0.74918      9.61032         0.000575     -0.000069      0.000236
      2.47050      4.33366     10.19718         0.000003      0.000203     -0.000395
      5.30569     -1.37375      8.34839        -0.001551     -0.000164     -0.001085
      6.45491      8.61334      2.70680         0.000055     -0.000030     -0.000119
      2.70300      4.22529      0.88616        -0.001516      0.000564      0.000118
      6.52408     -2.50071      5.17942         0.000373      0.000418     -0.000040
      5.75985      2.18859      9.96699         0.003602      0.000244      0.001459
      5.27754     -0.63340      2.50766         0.000428      0.000402      0.000063
      5.57843      5.65872      4.40861         0.000100     -0.000222      0.000750
     -0.68034      2.86523      0.33811        -0.004431      0.000233     -0.001447
     -0.63017     -0.73994      5.74271        -0.000161     -0.000127     -0.000248
     -0.13946      6.43601      1.87432         0.001696     -0.000569      0.000654
     -1.74974      3.79707      4.13559         0.000191     -0.000403     -0.000263
     -1.58653      7.30731      5.00549         0.000587     -0.000893      0.000084
      1.08279      1.46075      3.14693        -0.001517      0.001068     -0.000720
     -0.16482      5.49880      7.79037         0.000104      0.000426      0.000396
      6.77279      1.08411      5.79349        -0.001452      0.000649     -0.000874
      2.65595      0.69133      0.11137        -0.000053      0.000597      0.000297
      1.71262      5.22576      4.73694         0.002880     -0.001657      0.000718
     -1.50401     -3.65069      7.50841         0.000331     -0.000345     -0.000350
     -1.06357      2.54822      9.60393         0.000008      0.000959      0.000483
      3.30135     -0.38823      5.48101        -0.004380      0.000041     -0.001434
      6.15976      2.34666      0.73796        -0.000427      0.000233      0.001240
      5.43457     -0.69263      6.16923         0.004124      0.000335     -0.000127
      3.64965      2.54899      9.26683        -0.003590      0.002611     -0.001007
      1.39497      2.38102      1.09210         0.004066     -0.002423      0.001587
     -0.38026      5.59156      3.98303        -0.000975      0.000727      0.000813
      8.49865      0.76885      2.97802        -0.001181     -0.000557      0.000383
      5.93494     -4.61330      7.68342        -0.000235     -0.000133     -0.001338
      3.13637      7.19195      2.22909         0.000468     -0.000076     -0.000233
      7.41001      5.47118      1.41816         0.001090      0.001135     -0.000052
     -3.42383      4.10583      7.21679         0.000263     -0.000476      0.000180
      0.68277      2.28003      6.49522         0.000331      0.000092     -0.000075
      4.26005      2.56399      3.77288        -0.000839      0.000580      0.000046
      1.80441     -2.25278      8.06879        -0.000600     -0.000314      0.000032
     -0.93094      9.51785      2.53929         0.001495     -0.000533     -0.000250
     -2.39674     -0.68293      9.03201        -0.000044     -0.001308      0.000077
      6.33042      7.99542      5.14870         0.000051     -0.000380      0.000165
      2.44992     11.05814      0.08239        -0.000439      0.000053     -0.000141
 -----------------------------------------------------------------------------------
    total drift:                                0.003577     -0.002168      0.001089
```

Strain 1 reversed is ε₁ = −1%.

```
point 1
DAV:  40    -0.632437570026E+03   -0.17315E-05   -0.12530E-05  7064   0.333E-02
   1 F= -.63243757E+03 E0= -.63243757E+03  d E =-.101436E-65  mag=    12.0000
  in kB       3.23939     0.02668    -0.22146    -0.01395    -0.07968     0.49907
  largest force 158.0 meV/Å
point 2
DAV:  20    -0.632448214513E+03   -0.10849E-05   -0.22785E-06  5584   0.230E-02
   1 F= -.63244821E+03 E0= -.63244821E+03  d E =-.919791E-45  mag=    12.0000
  in kB      -0.10151    -0.53568    -0.67334    -0.12212     0.02965    -0.00533
  largest force 23.5 meV/Å
point 3
DAV:  14    -0.632448515106E+03   -0.13408E-05   -0.67810E-06  7200   0.212E-02
   1 F= -.63244852E+03 E0= -.63244852E+03  d E =-.205902E-35  mag=    12.0000
  in kB      -0.21705    -0.73335    -1.04258    -0.04163     0.03995     0.04165
  largest force 19.0 meV/Å
point 4
DAV:  45    -0.632448499206E+03   -0.78655E-06   -0.12970E-05  6776   0.561E-02
   1 F= -.63244850E+03 E0= -.63244850E+03  d E =-.637175E-64  mag=    12.0000
  in kB       0.08000    -0.47373    -0.74174    -0.06119     0.03712     0.04683
  largest force 8.7 meV/Å
point 5
DAV:  14    -0.632448599547E+03    0.13189E-05   -0.59728E-06  6480   0.196E-02
   1 F= -.63244860E+03 E0= -.63244860E+03  d E =-.417935E-51  mag=    12.0000
  in kB       0.08527    -0.47251    -0.75171    -0.10659     0.01571     0.05401
  largest force 9.7 meV/Å
point 6
DAV:  14    -0.632448584455E+03    0.11135E-05   -0.26078E-06  5608   0.236E-02
   1 F= -.63244858E+03 E0= -.63244858E+03  d E =-.428983E-47  mag=    12.0000
  in kB       0.07314    -0.49692    -0.73387    -0.06097     0.02698     0.05531
  largest force 5.7 meV/Å
point 7
DAV:  14    -0.632448590061E+03    0.51010E-06   -0.71503E-06  6272   0.212E-02
   1 F= -.63244859E+03 E0= -.63244859E+03  d E =-.115698E-44  mag=    12.0000
  in kB       0.15781    -0.41415    -0.67459    -0.07450     0.03417     0.05448
  largest force 16.4 meV/Å
point 8
DAV:  44    -0.632414222954E+03   -0.77282E-06   -0.10427E-05  6728   0.283E-02
   1 F= -.63241422E+03 E0= -.63241422E+03  d E =-.232517E-42  mag=    12.0000
  in kB      -0.69406    -0.47506    -1.25019    -0.39537    -0.05359    -0.29369
  largest force 91.3 meV/Å
point 9
DAV:  41    -0.632447247000E+03   -0.12145E-05   -0.10451E-05  6016   0.385E-02
   1 F= -.63244725E+03 E0= -.63244725E+03  d E =-.392321E-36  mag=    12.0000
  in kB       0.02149    -0.36396    -0.77435    -0.19749     0.01400    -0.00058
  largest force 35.9 meV/Å
point 10
DAV:  44    -0.632448581980E+03   -0.19567E-05   -0.68545E-06  6368   0.301E-02
   1 F= -.63244858E+03 E0= -.63244858E+03  d E =-.595294E-64  mag=    12.0000
  in kB       0.12943    -0.44777    -0.68597    -0.06648     0.03109     0.05669
  largest force 2.6 meV/Å
point 11
DAV:  14    -0.632448605577E+03   -0.44871E-07   -0.81543E-07  5048   0.140E-02
   1 F= -.63244861E+03 E0= -.63244861E+03  d E =-.846193E-53  mag=    12.0000
  in kB       0.09307    -0.46059    -0.74616    -0.09481     0.02182     0.05281
  largest force 4.0 meV/Å
point 12
DAV:  14    -0.632448605081E+03   -0.29686E-07   -0.27909E-07  4608   0.846E-03
   1 F= -.63244861E+03 E0= -.63244861E+03  d E =-.152846E-44  mag=    12.0000
  in kB       0.10627    -0.44180    -0.72682    -0.09365     0.02114     0.05089
  largest force 4.8 meV/Å
```

The last point's cell, positions and forces are:

```
  volume of cell :     1178.99
      direct lattice vectors                 reciprocal lattice vectors
    10.430264800 -0.033546800  0.091040600     0.095606420  0.024598935  0.039816778
    -2.858208500 11.092574600  0.009984800    -0.000186103  0.090053383  0.054504304
    -2.646706900 -6.152423200 10.156151400    -0.000856841 -0.000309041  0.098051989

 POSITION                                       TOTAL-FORCE (eV/Angst)
 -----------------------------------------------------------------------------------
      3.75250      3.30053      7.11476         0.000753     -0.000333      0.000299
      2.21954      0.74857      9.58388         0.001475     -0.000575     -0.000187
      2.46300      4.34252     10.20034        -0.001550     -0.001156     -0.000407
      5.19593     -1.37680      8.35649         0.000044      0.000931     -0.000391
      6.31288      8.58704      2.68529        -0.001786     -0.001813     -0.000490
      2.69957      4.22906      0.91541        -0.000837      0.000198      0.000272
      6.35871     -2.50426      5.17790        -0.000163     -0.000328      0.000243
      5.67985      2.14628      9.93908        -0.000272      0.000548      0.000823
      5.17737     -0.62786      2.51897        -0.001267     -0.000065     -0.000159
      5.44970      5.66075      4.42947         0.001638     -0.001139      0.001326
     -0.69390      2.90489      0.35182        -0.001197      0.001865      0.000922
     -0.58374     -0.75237      5.69669         0.001420      0.000281     -0.004379
     -0.13539      6.43555      1.86893         0.000877     -0.000050      0.001487
     -1.76523      3.79549      4.10204         0.003957     -0.000636      0.002633
     -1.51745      7.30433      5.01299        -0.000042     -0.000208      0.000322
      1.06913      1.47347      3.15950        -0.000181      0.000652     -0.001133
     -0.16353      5.49603      7.78640        -0.000399     -0.000446     -0.000494
      6.69633      1.07649      5.84784        -0.000052      0.000259     -0.000833
      2.56499      0.68765      0.10553        -0.001011      0.000135     -0.000354
      1.70860      5.18621      4.72784         0.002085      0.001160      0.001040
     -1.46645     -3.62884      7.51631        -0.000574      0.001907     -0.000198
     -1.05793      2.55611      9.62160         0.000358     -0.001218     -0.000891
      3.20453     -0.35133      5.49201         0.000969      0.000457     -0.000474
      6.04962      2.34246      0.73169        -0.002076     -0.000205     -0.002283
      5.32632     -0.68155      6.18591         0.000362     -0.000129     -0.000474
      3.57485      2.53230      9.24904         0.000216     -0.000064     -0.000951
      1.36908      2.40409      1.11154        -0.001574      0.000363      0.002229
     -0.37131      5.57132      3.96554        -0.000337     -0.001335      0.000280
      8.32445      0.75198      2.98128        -0.000740      0.001100     -0.001348
      5.82296     -4.61355      7.68292         0.000206     -0.000427      0.001556
      3.08233      7.20033      2.23361         0.001052      0.000321     -0.000316
      7.22981      5.45651      1.40597         0.000553     -0.001773      0.001614
     -3.35930      4.12545      7.21308        -0.000623     -0.000209     -0.000544
      0.61111      2.27594      6.48916         0.000263      0.000050     -0.000186
      4.22249      2.56425      3.78850         0.000037      0.000221      0.000391
      1.77023     -2.25724      8.06891        -0.000383      0.000375      0.000108
     -0.91756      9.52138      2.54013        -0.000013      0.000141     -0.000223
     -2.32711     -0.64989      9.03429        -0.000442      0.000100      0.000603
      6.21075      7.98961      5.14291        -0.000538      0.000526      0.000159
      5.25813     -0.03151      0.07532        -0.000210      0.000518      0.000410
 -----------------------------------------------------------------------------------
    total drift:                               -0.004557     -0.006307     -0.002933
```

Strain 2 is ε₂ = 1%.

```
point 1
DAV:  45    -0.632435495644E+03   -0.13247E-05   -0.12028E-05  6520   0.232E-02
   1 F= -.63243550E+03 E0= -.63243550E+03  d E =-.270311E-70  mag=    12.0000
  in kB      -4.05957    -7.31212    -4.19805    -0.66010    -0.14599     0.11792
  largest force 108.6 meV/Å
point 2
DAV:  23    -0.632445150763E+03   -0.12364E-05   -0.82865E-06  6736   0.266E-02
   1 F= -.63244515E+03 E0= -.63244515E+03  d E =-.373376E-48  mag=    12.0000
  in kB      -3.40525    -4.54642    -3.30204    -0.43853    -0.01059    -0.13716
  largest force 26.1 meV/Å
point 3
DAV:  16    -0.632445299704E+03   -0.84050E-06   -0.53087E-06  5944   0.207E-02
   1 F= -.63244530E+03 E0= -.63244530E+03  d E =-.712406E-42  mag=    12.0000
  in kB      -3.50665    -4.92579    -3.28121    -0.34881    -0.05566    -0.06752
  largest force 11.7 meV/Å
point 4
DAV:  13    -0.632445496990E+03   -0.11457E-05   -0.10293E-05  5840   0.245E-02
   1 F= -.63244550E+03 E0= -.63244550E+03  d E =-.101679E-39  mag=    12.0000
  in kB      -3.54375    -5.03336    -3.45660    -0.47372    -0.04096    -0.02917
  largest force 11.3 meV/Å
point 5
DAV:  52    -0.632410370407E+03    0.16487E-07   -0.74486E-06  5560   0.310E-02
   1 F= -.63241037E+03 E0= -.63241037E+03  d E =-.777381E-37  mag=    12.0000
  in kB      -3.97415    -4.61388    -4.23358    -2.10105     0.00029    -0.22671
  largest force 103.6 meV/Å
point 6
DAV:  49    -0.632445458420E+03   -0.16093E-05   -0.11700E-05  6608   0.433E-02
   1 F= -.63244546E+03 E0= -.63244546E+03  d E =-.658301E-52  mag=    12.0000
  in kB      -3.49326    -4.89752    -3.32212    -0.46779    -0.04376    -0.06801
  largest force 5.7 meV/Å
point 7
DAV:  14    -0.632445505866E+03   -0.67368E-07   -0.78192E-07  4984   0.152E-02
   1 F= -.63244551E+03 E0= -.63244551E+03  d E =-.518310E-41  mag=    12.0000
  in kB      -3.49881    -4.77984    -3.32009    -0.47489    -0.03796    -0.07794
  largest force 5.8 meV/Å
point 8
DAV:  14    -0.632445489770E+03   -0.99237E-07   -0.71392E-07  4608   0.131E-02
   1 F= -.63244549E+03 E0= -.63244549E+03  d E =-.141690E-37  mag=    12.0000
  in kB      -3.49234    -4.78389    -3.29996    -0.43715    -0.04036    -0.08577
  largest force 7.3 meV/Å
point 9
DAV:  14    -0.632445494600E+03   -0.30240E-06   -0.65940E-07  4632   0.119E-02
   1 F= -.63244549E+03 E0= -.63244549E+03  d E =-.249340E-35  mag=    12.0000
  in kB      -3.47011    -4.81466    -3.29712    -0.46517    -0.04614    -0.07280
  largest force 8.9 meV/Å
point 10
DAV:  14    -0.632445500368E+03   -0.12089E-06   -0.82500E-07  4568   0.132E-02
   1 F= -.63244550E+03 E0= -.63244550E+03  d E =-.244923E-33  mag=    12.0000
  in kB      -3.48859    -4.79771    -3.30625    -0.46373    -0.04194    -0.07835
  largest force 7.2 meV/Å
point 11
DAV:  14    -0.632445456368E+03   -0.48826E-06   -0.86475E-07  4856   0.153E-02
   1 F= -.63244546E+03 E0= -.63244546E+03  d E =-.231239E-32  mag=    12.0000
  in kB      -3.51609    -4.78071    -3.30859    -0.46214    -0.04092    -0.07046
  largest force 6.7 meV/Å
point 12
DAV:  48    -0.632445456789E+03   -0.12122E-05   -0.61815E-06  6120   0.276E-02
   1 F= -.63244546E+03 E0= -.63244546E+03  d E =-.777647E-53  mag=    12.0001
  in kB      -3.47138    -4.87862    -3.30333    -0.46906    -0.04270    -0.06836
  largest force 6.1 meV/Å
point 13
DAV:  14    -0.632445502259E+03    0.52755E-06   -0.10374E-06  4920   0.168E-02
   1 F= -.63244550E+03 E0= -.63244550E+03  d E =-.189839E-41  mag=    12.0000
  in kB      -3.31000    -4.58635    -3.13105    -0.47658    -0.03702    -0.07819
  largest force 4.2 meV/Å
point 14
DAV:  14    -0.632445505084E+03   -0.68445E-07   -0.46452E-07  4752   0.790E-03
   1 F= -.63244551E+03 E0= -.63244551E+03  d E =-.494692E-38  mag=    12.0000
  in kB      -3.47843    -4.75105    -3.29349    -0.47516    -0.03948    -0.07883
  largest force 2.8 meV/Å
point 15
DAV:  14    -0.632445505936E+03   -0.71857E-07   -0.14093E-07  4536   0.612E-03
   1 F= -.63244551E+03 E0= -.63244551E+03  d E =-.210334E-35  mag=    12.0000
  in kB      -3.51838    -4.79032    -3.33242    -0.47504    -0.04056    -0.07920
  largest force 2.6 meV/Å
```

The last point's cell, positions and forces are:

```
  volume of cell :     1202.81
      direct lattice vectors                 reciprocal lattice vectors
    10.535621000 -0.033882300  0.091040600     0.094650355  0.024355381  0.039816778
    -2.887079300 11.203500300  0.009984800    -0.000184242  0.089161765  0.054504304
    -2.673441300 -6.213947400 10.156151400    -0.000848273 -0.000305981  0.098051989

 POSITION                                       TOTAL-FORCE (eV/Angst)
 -----------------------------------------------------------------------------------
      3.77550      3.34392      7.12016         0.000277     -0.000185     -0.000074
      2.25103      0.76784      9.58180         0.000585     -0.001157      0.000596
      2.46425      4.37925     10.20167        -0.000492      0.000489     -0.000725
      5.26841     -1.39677      8.35616        -0.000763     -0.000337      0.000236
      6.38000      8.68866      2.69839        -0.000343     -0.000209      0.000128
      2.71098      4.25661      0.91644         0.000292      0.000936      0.000132
      6.44635     -2.51752      5.18236         0.000531     -0.001580     -0.000793
      5.69870      2.19765      9.95239         0.000189      0.000618      0.000450
      5.23035     -0.62576      2.51564         0.000335     -0.000046     -0.000127
      5.50325      5.73683      4.41660         0.000178     -0.000353     -0.000148
     -0.67078      2.90884      0.34610         0.000102     -0.000055      0.000116
     -0.59032     -0.77570      5.72094        -0.000873      0.000234     -0.000533
     -0.15084      6.49919      1.86196         0.000396     -0.000878      0.000269
     -1.76687      3.84493      4.10482        -0.000192     -0.001208      0.000545
     -1.54889      7.37305      5.00057        -0.000634      0.000476      0.000447
      1.09158      1.47317      3.15602        -0.000271      0.000515     -0.000137
     -0.17039      5.55063      7.79039         0.000186     -0.000207     -0.000138
      6.74798      1.08362      5.83779         0.000245      0.001259     -0.000710
      2.61005      0.70511      0.10724         0.000167     -0.001051     -0.000643
      1.69669      5.25452      4.72572         0.000158      0.000091      0.000528
     -1.47508     -3.68279      7.50549        -0.000587     -0.000141     -0.000375
     -1.07229      2.60632      9.62388         0.000643     -0.000267     -0.000174
      3.27051     -0.36983      5.49254        -0.000554      0.000299     -0.000354
      6.11332      2.35237      0.73273         0.000063     -0.000014      0.000174
      5.39798     -0.69324      6.18286        -0.001103      0.000367      0.000304
      3.59061      2.57148      9.25607         0.001914      0.001706      0.000007
      1.39676      2.41387      1.10978        -0.000331     -0.000418      0.000497
     -0.38817      5.63662      3.96454         0.000447      0.001156     -0.000350
      8.42122      0.76865      2.98353         0.000622      0.001435     -0.000515
      5.87838     -4.66289      7.67779         0.000045     -0.000016      0.001415
      3.09507      7.27288      2.23176        -0.000748     -0.000687     -0.000770
      7.30126      5.53182      1.40258         0.002018     -0.000657     -0.000611
     -3.40714      4.15564      7.21641         0.000594     -0.000021     -0.000118
      0.62039      2.30014      6.48649        -0.000340     -0.000569      0.000158
      4.25923      2.59104      3.79359        -0.000401     -0.000193      0.000034
      1.80375     -2.28039      8.06656        -0.000474     -0.000183     -0.000304
     -0.92104      9.61372      2.52799        -0.000428     -0.000837      0.000258
     -2.34197     -0.71450      9.04369        -0.000432      0.000684      0.000306
      6.27586      8.07183      5.14334        -0.000707      0.001004      0.000913
      5.31127     -0.02753      0.07613        -0.000314      0.000002      0.000088
 -----------------------------------------------------------------------------------
    total drift:                               -0.006268      0.001920     -0.001950
```

Strain 2 reversed is ε₂ = −1%.

```
point 1
DAV:  42    -0.632433542892E+03   -0.13448E-06   -0.33026E-06  5920   0.286E-02
   1 F= -.63243354E+03 E0= -.63243354E+03  d E =-.105610E-54  mag=    12.0001
  in kB      -0.30721     4.03987     0.27177     0.58881     0.27746    -0.14096
  largest force 112.2 meV/Å
point 2
DAV:  18    -0.632443090720E+03   -0.12024E-05   -0.74223E-06  6504   0.258E-02
   1 F= -.63244309E+03 E0= -.63244309E+03  d E =-.111319E-40  mag=    12.0000
  in kB      -0.99150     1.01105    -0.82610     0.30407     0.12193     0.16618
  largest force 23.7 meV/Å
point 3
DAV:  18    -0.632442493274E+03   -0.13801E-05   -0.92984E-06  6144   0.247E-02
   1 F= -.63244249E+03 E0= -.63244249E+03  d E =-.681431E-39  mag=    12.0000
  in kB      -0.94751     1.38987    -0.78826     0.11574     0.13463     0.09120
  largest force 28.8 meV/Å
point 4
DAV:  15    -0.632443281301E+03   -0.66286E-06   -0.17410E-05  6824   0.236E-02
   1 F= -.63244328E+03 E0= -.63244328E+03  d E =-.112816E-35  mag=    12.0000
  in kB      -0.84796     1.44608    -0.66571     0.31108     0.13174     0.07334
  largest force 4.7 meV/Å
point 5
DAV:  45    -0.632443289050E+03   -0.19845E-05   -0.63717E-06  6088   0.377E-02
   1 F= -.63244329E+03 E0= -.63244329E+03  d E =-.407787E-65  mag=    12.0001
  in kB      -0.77973     1.46035    -0.63859     0.29930     0.13403     0.09186
  largest force 6.6 meV/Å
point 6
DAV:  14    -0.632443353745E+03   -0.27516E-06   -0.31088E-06  5560   0.154E-02
   1 F= -.63244335E+03 E0= -.63244335E+03  d E =-.235128E-48  mag=    12.0000
  in kB      -0.82993     1.29227    -0.71644     0.34353     0.11737     0.10640
  largest force 4.5 meV/Å
point 7
DAV:  14    -0.632443120837E+03    0.11644E-05   -0.41609E-06  6096   0.252E-02
   1 F= -.63244312E+03 E0= -.63244312E+03  d E =-.335305E-43  mag=    12.0000
  in kB      -0.82494     1.08073    -0.81248     0.38220     0.09611     0.13133
  largest force 8.7 meV/Å
point 8
DAV:  17    -0.632443351778E+03   -0.30789E-06   -0.15715E-06  5008   0.208E-02
   1 F= -.63244335E+03 E0= -.63244335E+03  d E =-.501326E-39  mag=    12.0000
  in kB      -0.84601     1.20278    -0.77227     0.34149     0.11179     0.11327
  largest force 7.3 meV/Å
point 9
DAV:  14    -0.632443345837E+03    0.12311E-06   -0.10471E-06  4752   0.145E-02
   1 F= -.63244335E+03 E0= -.63244335E+03  d E =-.829209E-37  mag=    12.0000
  in kB      -0.82344     1.25476    -0.75027     0.31274     0.11516     0.10342
  largest force 12.2 meV/Å
point 10
DAV:  16    -0.632443333395E+03    0.13642E-05   -0.18336E-06  5072   0.152E-02
   1 F= -.63244333E+03 E0= -.63244333E+03  d E =-.413022E-34  mag=    12.0000
  in kB      -0.68330     1.35819    -0.63526     0.36011     0.13004     0.12180
  largest force 15.8 meV/Å
point 11
DAV:  14    -0.632443328976E+03   -0.47046E-06   -0.17522E-05  7408   0.243E-02
   1 F= -.63244333E+03 E0= -.63244333E+03  d E =-.850099E-33  mag=    12.0000
  in kB      -0.83905     1.24450    -0.74546     0.33734     0.12355     0.11799
  largest force 5.9 meV/Å
point 12
DAV:  14    -0.632443226379E+03   -0.10540E-06   -0.11657E-06  5224   0.155E-02
   1 F= -.63244323E+03 E0= -.63244323E+03  d E =-.780435E-32  mag=    12.0000
  in kB      -0.79754     1.32847    -0.69533     0.31636     0.09013     0.10098
  largest force 12.8 meV/Å
point 13
DAV:  14    -0.632443334980E+03   -0.12907E-06   -0.85808E-07  4784   0.139E-02
   1 F= -.63244333E+03 E0= -.63244333E+03  d E =-.107406E-30  mag=    12.0000
  in kB      -0.77792     1.33378    -0.67817     0.33790     0.11691     0.10774
  largest force 6.9 meV/Å
point 14
DAV:  43    -0.632443354957E+03   -0.17972E-08   -0.71222E-06  6208   0.333E-02
   1 F= -.63244335E+03 E0= -.63244335E+03  d E =-.137366E-62  mag=    12.0000
  in kB      -0.81509     1.28767    -0.71946     0.33417     0.12650     0.11506
  largest force 3.8 meV/Å
point 15
DAV:  14    -0.632443357571E+03   -0.29144E-06   -0.46999E-07  4944   0.143E-02
   1 F= -.63244336E+03 E0= -.63244336E+03  d E =-.622558E-51  mag=    12.0000
  in kB      -0.80505     1.29540    -0.71164     0.33726     0.12255     0.11617
  largest force 4.7 meV/Å
```

The last point's cell, positions and forces are:

```
  volume of cell :     1178.99
      direct lattice vectors                 reciprocal lattice vectors
    10.535621000 -0.033211300  0.091040600     0.094650355  0.024847409  0.039816778
    -2.887079300 10.981648900  0.009984800    -0.000184242  0.090963012  0.054504304
    -2.673441300 -6.090899000 10.156151400    -0.000848273 -0.000312163  0.098051989

 POSITION                                       TOTAL-FORCE (eV/Angst)
 -----------------------------------------------------------------------------------
      3.82602      3.26120      7.12273        -0.000639      0.001197      0.000119
      2.28073      0.72963      9.61555         0.001669      0.001591      0.000264
      2.46855      4.29727     10.19583         0.000595     -0.000230     -0.000777
      5.22677     -1.35506      8.34573        -0.000446      0.000426     -0.000028
      6.38927      8.51133      2.69415        -0.000572     -0.000048      0.000085
      2.68660      4.19883      0.88187         0.000715      0.000019      0.000860
      6.43949     -2.48609      5.17511         0.000216     -0.000182      0.000627
      5.74308      2.13702      9.95490        -0.002021      0.000043      0.000439
      5.22471     -0.63290      2.51149         0.000263      0.000325      0.000333
      5.52817      5.58120      4.42353         0.000414      0.000054     -0.000712
     -0.70879      2.86018      0.34359        -0.000916      0.000026      0.000113
     -0.62798     -0.71599      5.72106        -0.000072      0.000938     -0.000558
     -0.11730      6.37246      1.88198        -0.000243     -0.000205      0.001295
     -1.74231      3.74966      4.13651        -0.001910     -0.000383     -0.001567
     -1.55321      7.24080      5.01735         0.000233     -0.001488     -0.001198
      1.05453      1.46122      3.14951        -0.000138     -0.000233      0.000280
     -0.15767      5.44479      7.78553         0.000517      0.000567     -0.000172
      6.71533      1.07874      5.79961        -0.000054      0.000706     -0.000452
      2.61098      0.67633      0.11107        -0.001655      0.001691      0.000475
      1.72992      5.15684      4.73933         0.001250      0.000277      0.000657
     -1.49401     -3.59863      7.52014        -0.000508     -0.000271     -0.000112
     -1.04892      2.49994      9.60349         0.000799     -0.000009     -0.000282
      3.23165     -0.37179      5.47782         0.000473      0.000414      0.000287
      6.09188      2.33892      0.73505         0.002462      0.001786      0.002783
      5.36033     -0.68108      6.16973        -0.003023     -0.002850      0.002056
      3.63457      2.50940      9.26168        -0.001735     -0.004385      0.000494
      1.36362      2.37271      1.09423         0.001513     -0.001607     -0.001387
     -0.35846      5.52858      3.98532        -0.001203      0.002372     -0.002252
      8.39665      0.75209      2.97613         0.000211      0.001581     -0.000454
      5.88044     -4.56627      7.68528         0.000119     -0.000392     -0.000698
      3.12864      7.11998      2.23264         0.001064     -0.000881      0.000611
      7.34465      5.39785      1.42376        -0.000073     -0.000281      0.000572
     -3.37305      4.07339      7.21625        -0.000304      0.000192     -0.001102
      0.67726      2.25437      6.49972         0.000830      0.000539      0.000019
      4.21667      2.53841      3.76571        -0.000287      0.000908      0.000097
      1.76814     -2.22892      8.07047         0.000397      0.000370      0.000373
     -0.92459      9.42599      2.54730         0.001950     -0.001683      0.001564
     -2.38638     -0.62823      9.01974        -0.001456     -0.000523      0.000726
      6.26841      7.91209      5.14866        -0.000225     -0.000733     -0.001338
      2.42544     10.94486      0.08135         0.001790      0.000366     -0.002038
 -----------------------------------------------------------------------------------
    total drift:                                0.007047     -0.011486      0.000712
```

Strain 3 is ε₃ = 1%.

```
point 1
DAV:  43    -0.632433370710E+03   -0.89052E-06   -0.44452E-06  6616   0.202E-02
   1 F= -.63243337E+03 E0= -.63243337E+03  d E =-.171785E-56  mag=    12.0000
  in kB      -4.03738    -4.04707    -7.64119    -0.11385     0.45701     0.17954
  largest force 130.4 meV/Å
point 2
DAV:  14    -0.632444032030E+03   -0.13959E-05   -0.17317E-05  7112   0.258E-02
   1 F= -.63244403E+03 E0= -.63244403E+03  d E =-.111655E-40  mag=    12.0000
  in kB      -4.43696    -4.02824    -5.25846     0.06322    -0.08679     0.02894
  largest force 46.6 meV/Å
point 3
DAV:  17    -0.632442554725E+03   -0.65909E-06   -0.98791E-06  6336   0.215E-02
   1 F= -.63244255E+03 E0= -.63244255E+03  d E =-.764007E-36  mag=    12.0000
  in kB      -3.18268    -2.98987    -4.18357     0.10651    -0.00263     0.04261
  largest force 32.6 meV/Å
point 4
DAV:  15    -0.632444191443E+03   -0.14337E-06   -0.12974E-05  6928   0.266E-02
   1 F= -.63244419E+03 E0= -.63244419E+03  d E =-.719926E-33  mag=    12.0000
  in kB      -3.42365    -3.10353    -4.74268     0.02907     0.04145     0.06049
  largest force 15.9 meV/Å
point 5
DAV:  17    -0.632444056993E+03   -0.11715E-05   -0.53717E-06  6224   0.216E-02
   1 F= -.63244406E+03 E0= -.63244406E+03  d E =-.436256E-30  mag=    12.0000
  in kB      -3.46239    -3.27560    -4.91423     0.05517     0.08122     0.06325
  largest force 11.3 meV/Å
point 6
DAV:  14    -0.632444249178E+03   -0.29473E-06   -0.26032E-06  5472   0.140E-02
   1 F= -.63244425E+03 E0= -.63244425E+03  d E =-.644435E-29  mag=    12.0000
  in kB      -3.42397    -3.11361    -4.72415     0.01997     0.05192     0.04441
  largest force 8.6 meV/Å
point 7
DAV:  14    -0.632444274786E+03   -0.12511E-06   -0.81415E-07  4536   0.148E-02
   1 F= -.63244427E+03 E0= -.63244427E+03  d E =-.148937E-27  mag=    12.0000
  in kB      -3.47535    -3.17785    -4.84192     0.01127     0.07244     0.03848
  largest force 9.0 meV/Å
point 8
DAV:  14    -0.632444141706E+03   -0.55997E-06   -0.12001E-06  4968   0.232E-02
   1 F= -.63244414E+03 E0= -.63244414E+03  d E =-.251047E-26  mag=    12.0000
  in kB      -3.44731    -3.20423    -4.97945     0.02264     0.07601     0.06090
  largest force 16.8 meV/Å
point 9
DAV:  14    -0.632444299043E+03    0.11708E-05   -0.58825E-06  6224   0.489E-02
   1 F= -.63244430E+03 E0= -.63244430E+03  d E =-.121485E-25  mag=    12.0000
  in kB      -3.46489    -3.19965    -4.84088     0.03480     0.05254     0.05051
  largest force 5.0 meV/Å
point 10
DAV:  14    -0.632444222110E+03   -0.33760E-06   -0.12212E-06  4984   0.145E-02
   1 F= -.63244422E+03 E0= -.63244422E+03  d E =-.632652E-25  mag=    12.0000
  in kB      -3.49707    -3.25718    -4.90848     0.06411     0.02456     0.07469
  largest force 10.6 meV/Å
point 11
DAV:  14    -0.632444308171E+03   -0.20351E-07   -0.71140E-07  4616   0.120E-02
   1 F= -.63244431E+03 E0= -.63244431E+03  d E =-.135135E-24  mag=    12.0000
  in kB      -3.49342    -3.21690    -4.90045     0.04093     0.03808     0.06509
  largest force 8.1 meV/Å
point 12
DAV:  14    -0.632444254278E+03   -0.28653E-06   -0.96534E-07  4992   0.179E-02
   1 F= -.63244425E+03 E0= -.63244425E+03  d E =-.744676E-25  mag=    12.0000
  in kB      -3.47763    -3.11142    -4.83665    -0.01106     0.08814     0.04014
  largest force 12.3 meV/Å
point 13
DAV:  46    -0.632444295097E+03   -0.19643E-05   -0.15818E-05  6600   0.723E-02
   1 F= -.63244430E+03 E0= -.63244430E+03  d E =-.870541E-49  mag=    12.0000
  in kB      -3.43802    -3.17060    -4.81974     0.03099     0.05748     0.04711
  largest force 3.6 meV/Å
point 14
DAV:  14    -0.632444363558E+03    0.29806E-06   -0.17609E-06  5344   0.147E-02
   1 F= -.63244436E+03 E0= -.63244436E+03  d E =-.100651E-35  mag=    12.0000
  in kB      -3.46698    -3.13459    -4.84499    -0.00838     0.04714     0.05628
  largest force 3.8 meV/Å
point 15
DAV:  14    -0.632444362494E+03   -0.50080E-07   -0.45786E-07  4608   0.992E-03
   1 F= -.63244436E+03 E0= -.63244436E+03  d E =-.585030E-31  mag=    12.0000
  in kB      -3.46240    -3.12456    -4.82159    -0.00711     0.04391     0.05280
  largest force 3.2 meV/Å
```

The last point's cell, positions and forces are:

```
  volume of cell :     1202.81
      direct lattice vectors                 reciprocal lattice vectors
    10.535621000 -0.033546800  0.091951000     0.094650355  0.024598935  0.039422553
    -2.887079300 11.092574600  0.010084600    -0.000184242  0.090053383  0.053964657
    -2.673441300 -6.152423200 10.257712900    -0.000848273 -0.000309041  0.097081177

 POSITION                                       TOTAL-FORCE (eV/Angst)
 -----------------------------------------------------------------------------------
      3.79392      3.29033      7.21100         0.000652     -0.000686      0.000708
      2.26666      0.74814      9.70654         0.001293     -0.001571      0.001314
      2.47101      4.34498     10.30233        -0.001250     -0.000706      0.000323
      5.26285     -1.36877      8.41710         0.000495      0.001501      0.000422
      6.38320      8.59494      2.73643         0.000290     -0.001940      0.000184
      2.70482      4.22273      0.90907         0.000113      0.000484     -0.001058
      6.44178     -2.50229      5.22543         0.000859     -0.000969     -0.000181
      5.71479      2.17419     10.06500         0.001157     -0.000477      0.002210
      5.22075     -0.62978      2.52001        -0.001538     -0.000465     -0.000299
      5.52094      5.65994      4.47305         0.000817     -0.000828      0.001468
     -0.67948      2.88173      0.33806        -0.001392      0.001761     -0.000926
     -0.60578     -0.74535      5.75938         0.000207     -0.000337     -0.001026
     -0.14111      6.43215      1.90830         0.000181     -0.000730      0.000554
     -1.76269      3.79795      4.16184         0.001402     -0.000962      0.001674
     -1.54681      7.31016      5.06474        -0.000541     -0.000493      0.000074
      1.07605      1.47426      3.16952         0.000044     -0.000156     -0.000683
     -0.16292      5.50091      7.88684         0.000009     -0.000269      0.000047
      6.73199      1.08513      5.85852         0.000156      0.001293     -0.001607
      2.60234      0.68147      0.10507        -0.000310     -0.000750     -0.001333
      1.70198      5.20798      4.78505         0.002552      0.000668      0.001792
     -1.48264     -3.63433      7.56811         0.000225      0.001440     -0.000352
     -1.04802      2.55297      9.70722        -0.000041     -0.000306     -0.000663
      3.26101     -0.37496      5.53790        -0.001158     -0.000356     -0.001336
      6.08894      2.34623      0.74375        -0.000028     -0.000430      0.000457
      5.38902     -0.68782      6.23654         0.000903     -0.000079     -0.001200
      3.60857      2.54274      9.35716        -0.000987      0.001735     -0.001174
      1.38717      2.38560      1.11058        -0.001151      0.001251     -0.000889
     -0.38310      5.58531      4.01718        -0.001861     -0.000045      0.000401
      8.40489      0.75872      3.00244         0.000473      0.001051     -0.000772
      5.88342     -4.61601      7.75118         0.000450      0.000492      0.001464
      3.11200      7.19580      2.26062        -0.000188     -0.000452     -0.000489
      7.32059      5.46304      1.41122         0.000494     -0.001096      0.001019
     -3.39027      4.10968      7.29414        -0.000339     -0.000641     -0.000039
      0.64090      2.28253      6.54147         0.000370     -0.000393      0.000376
      4.23741      2.56661      3.83218        -0.000574     -0.000238      0.000326
      1.78599     -2.24653      8.14372         0.000375      0.000293     -0.000225
     -0.93102      9.52004      2.56640         0.000182      0.000618     -0.000920
     -2.35691     -0.67986      9.15676        -0.000507      0.002417     -0.000687
      6.27316      7.99314      5.19472        -0.001187      0.000666      0.001513
      5.31149     -0.03234      0.07542        -0.000646     -0.000292     -0.000464
 -----------------------------------------------------------------------------------
    total drift:                               -0.001436     -0.008799      0.002755
```

Strain 3 reversed is ε₃ = −1%.

```
point 1
DAV:  45    -0.632433497738E+03   -0.77685E-06   -0.29207E-06  6272   0.205E-02
   1 F= -.63243350E+03 E0= -.63243350E+03  d E =-.370402E-57  mag=    12.0000
  in kB      -0.40932     0.43554     4.06465    -0.02002    -0.47163    -0.23441
  largest force 140.9 meV/Å
point 2
DAV:  16    -0.632444748296E+03    0.13239E-06   -0.13683E-05  7080   0.428E-02
   1 F= -.63244475E+03 E0= -.63244475E+03  d E =-.436425E-44  mag=    12.0000
  in kB      -1.36461    -1.07580    -0.11444    -0.22725     0.07371    -0.02938
  largest force 25.6 meV/Å
point 3
DAV:  14    -0.632444153505E+03   -0.14473E-05   -0.37082E-06  6048   0.197E-02
   1 F= -.63244415E+03 E0= -.63244415E+03  d E =-.519235E-42  mag=    12.0000
  in kB      -0.87820    -0.64174     0.61738    -0.13359    -0.06186     0.03617
  largest force 11.4 meV/Å
point 4
DAV:  11    -0.632444748557E+03   -0.50208E-06   -0.12073E-05  7568   0.308E-02
   1 F= -.63244475E+03 E0= -.63244475E+03  d E =-.253297E-40  mag=    12.0000
  in kB      -0.75951    -0.48426     0.91437    -0.19791    -0.07299    -0.00741
  largest force 9.2 meV/Å
point 5
DAV:  48    -0.632444745750E+03   -0.23092E-06   -0.13944E-06  5304   0.202E-02
   1 F= -.63244475E+03 E0= -.63244475E+03  d E =-.411982E-73  mag=    12.0000
  in kB      -0.83670    -0.51177     0.86288    -0.19318    -0.06376    -0.02792
  largest force 8.5 meV/Å
point 6
DAV:  14    -0.632444852541E+03   -0.42772E-06   -0.10490E-06  5280   0.155E-02
   1 F= -.63244485E+03 E0= -.63244485E+03  d E =-.262784E-60  mag=    12.0000
  in kB      -0.78996    -0.45440     1.00382    -0.17127    -0.02842    -0.05071
  largest force 5.1 meV/Å
point 7
DAV:  14    -0.632444797488E+03   -0.30331E-06   -0.83793E-07  4800   0.136E-02
   1 F= -.63244480E+03 E0= -.63244480E+03  d E =-.437213E-54  mag=    12.0000
  in kB      -0.86227    -0.51500     0.94877    -0.18078    -0.03268    -0.04360
  largest force 8.8 meV/Å
point 8
DAV:  14    -0.632444852550E+03   -0.10632E-06   -0.10141E-06  4584   0.140E-02
   1 F= -.63244485E+03 E0= -.63244485E+03  d E =-.123137E-49  mag=    12.0000
  in kB      -0.89640    -0.56667     0.88218    -0.17817    -0.03640    -0.04278
  largest force 7.5 meV/Å
point 9
DAV:  46    -0.632444844989E+03    0.32930E-06   -0.17938E-05  7048   0.472E-02
   1 F= -.63244484E+03 E0= -.63244484E+03  d E =-.744392E-64  mag=    12.0000
  in kB      -0.90241    -0.56746     0.88815    -0.17956    -0.02134    -0.05360
  largest force 1.7 meV/Å
point 10
DAV:  14    -0.632444858822E+03   -0.46108E-07   -0.42922E-07  4944   0.108E-02
   1 F= -.63244486E+03 E0= -.63244486E+03  d E =-.319445E-52  mag=    12.0000
  in kB      -0.84333    -0.51708     0.92097    -0.19018    -0.03267    -0.04966
  largest force 3.4 meV/Å
point 11
DAV:  14    -0.632444863000E+03   -0.13104E-06   -0.12679E-06  4800   0.115E-02
   1 F= -.63244486E+03 E0= -.63244486E+03  d E =-.114615E-44  mag=    12.0000
  in kB      -0.92576    -0.60779     0.84392    -0.17403    -0.03092    -0.04549
  largest force 4.3 meV/Å
point 12
DAV:  15    -0.632444678908E+03    0.14776E-05   -0.20577E-06  5080   0.176E-02
   1 F= -.63244468E+03 E0= -.63244468E+03  d E =-.243793E-39  mag=    12.0000
  in kB      -0.87521    -0.59955     0.92810    -0.12948    -0.02307    -0.04743
  largest force 4.1 meV/Å
point 13
DAV:  14    -0.632444683615E+03    0.28216E-07   -0.42224E-07  4416   0.102E-02
   1 F= -.63244468E+03 E0= -.63244468E+03  d E =-.386280E-36  mag=    12.0000
  in kB      -0.86618    -0.58693     0.93754    -0.13059    -0.02615    -0.04793
  largest force 5.8 meV/Å
```

The last point's cell, positions and forces are:

```
  volume of cell :     1178.99
      direct lattice vectors                 reciprocal lattice vectors
    10.535621000 -0.033546800  0.090130200     0.094650355  0.024598935  0.040218968
    -2.887079300 11.092574600  0.009885000    -0.000184242  0.090053382  0.055054852
    -2.673441300 -6.152423200 10.054589900    -0.000848273 -0.000309041  0.099042412

 POSITION                                       TOTAL-FORCE (eV/Angst)
 -----------------------------------------------------------------------------------
      3.81244      3.31200      7.03563         0.000083      0.000259     -0.001627
      2.27273      0.74395      9.49250        -0.000983      0.000497      0.000721
      2.46113      4.32599     10.09232         0.000671      0.001496      0.000536
      5.23141     -1.38473      8.28331        -0.000398     -0.000697      0.000312
      6.37728      8.59656      2.65182         0.002959      0.003861      0.000233
      2.69096      4.23616      0.88799        -0.000530     -0.000533      0.000658
      6.43965     -2.50277      5.13027         0.000479     -0.000092     -0.000848
      5.73465      2.15576      9.84426        -0.000753      0.000142     -0.000685
      5.23176     -0.63170      2.50408         0.000173     -0.000015      0.000321
      5.50848      5.65562      4.37339        -0.001913      0.001260     -0.002245
     -0.70172      2.89294      0.35248         0.000099     -0.001634     -0.000372
     -0.60480     -0.74455      5.66414        -0.000596     -0.000005      0.003653
     -0.12734      6.44349      1.84359        -0.001130      0.000307     -0.000354
     -1.74176      3.79200      4.08260        -0.004473      0.000052     -0.003024
     -1.56035      7.30056      4.95536         0.000856     -0.000536      0.000278
      1.07083      1.46381      3.13260        -0.001244     -0.002710      0.001137
     -0.16445      5.49377      7.68766        -0.000311      0.001189      0.000458
      6.73340      1.07619      5.78072        -0.000487     -0.000543      0.000422
      2.61842      0.70065      0.11167         0.000180     -0.000544      0.000919
      1.72649      5.20371      4.68180        -0.001960     -0.001340     -0.000891
     -1.48933     -3.63609      7.45773        -0.000118     -0.002273     -0.000143
     -1.07184      2.55005      9.51481        -0.000682      0.000860      0.001225
      3.24136     -0.36285      5.43294        -0.000355     -0.000671      0.000292
      6.11865      2.34230      0.72231         0.001219      0.001657      0.003542
      5.36942     -0.68663      6.11578         0.001333      0.001213      0.000684
      3.62443      2.53302      9.16386        -0.000672     -0.000691      0.001885
      1.37237      2.40304      1.08960         0.000709      0.002024     -0.003920
     -0.36381      5.57908      3.93869         0.002188     -0.000362      0.002117
      8.41342      0.76070      2.95494         0.000882     -0.000858     -0.000469
      5.87723     -4.61504      7.61208        -0.001030      0.001172      0.000960
      3.11086      7.19697      2.20068         0.000878      0.000815     -0.000368
      7.32748      5.46106      1.41657        -0.000485      0.000169     -0.000099
     -3.39010      4.12487      7.13520        -0.000624     -0.000824      0.002086
      0.66143      2.27228      6.44365        -0.000462     -0.000025      0.000243
      4.23895      2.56310      3.72637        -0.000163     -0.000013     -0.000518
      1.78505     -2.26317      7.99363        -0.000387     -0.000402     -0.001479
     -0.92238      9.52125      2.52115         0.000731      0.001394     -0.001839
     -2.38114     -0.64040      8.91560         0.002980     -0.003465     -0.003624
      6.26469      7.99256      5.09620         0.002375     -0.000768     -0.000075
      2.42389     11.05844      0.07970         0.000966      0.000631     -0.000102
 -----------------------------------------------------------------------------------
    total drift:                                0.004307      0.007737      0.002180
```

Strain 4 is ε₄ = 1.5%.

```
point 1
DAV:  45    -0.632442601943E+03    0.56587E-06   -0.15043E-05  8460   0.361E-02
   1 F= -.63244260E+03 E0= -.63244260E+03  d E =-.421344E-62  mag=    11.9997
  in kB      -2.05410    -2.10643    -1.25248     0.20931    -2.32168     0.12699
  largest force 88.1 meV/Å
point 2
DAV:  16    -0.632447557355E+03   -0.97493E-06   -0.84673E-06  8010   0.150E-02
   1 F= -.63244756E+03 E0= -.63244756E+03  d E =-.516468E-59  mag=    12.0000
  in kB      -2.13683    -1.87684    -1.97694    -0.23229    -1.28673     0.17714
  largest force 20.9 meV/Å
point 3
DAV:  13    -0.632447506010E+03   -0.70628E-06   -0.43595E-06  6825   0.107E-02
   1 F= -.63244751E+03 E0= -.63244751E+03  d E =-.214474E-56  mag=    12.0000
  in kB      -2.13703    -1.89472    -1.91293    -0.19307    -1.39279     0.17759
  largest force 53.5 meV/Å
point 4
DAV:  12    -0.632447716166E+03    0.19441E-07   -0.12218E-05  8730   0.152E-02
   1 F= -.63244772E+03 E0= -.63244772E+03  d E =-.411400E-55  mag=    12.0000
  in kB      -2.29305    -2.09527    -2.01516    -0.10521    -1.47924     0.18650
  largest force 11.4 meV/Å
point 5
DAV:  22    -0.632446418323E+03   -0.72501E-06   -0.95542E-07  5520   0.205E-02
   1 F= -.63244642E+03 E0= -.63244642E+03  d E =-.284896E-52  mag=    12.0000
  in kB      -2.18986    -2.05618    -1.95527    -0.03210    -1.48832     0.20913
  largest force 22.5 meV/Å
point 6
DAV:  15    -0.632447643204E+03   -0.18705E-05   -0.13291E-06  5850   0.233E-02
   1 F= -.63244764E+03 E0= -.63244764E+03  d E =-.165876E-52  mag=    12.0000
  in kB      -2.19612    -1.98917    -1.97767    -0.13403    -1.41036     0.18160
  largest force 7.2 meV/Å
point 7
DAV:  14    -0.632447690112E+03   -0.39163E-06   -0.82999E-07  4650   0.151E-02
   1 F= -.63244769E+03 E0= -.63244769E+03  d E =-.619251E-52  mag=    12.0000
  in kB      -2.18132    -1.99507    -1.98325    -0.12813    -1.41412     0.19572
  largest force 4.0 meV/Å
point 8
DAV:  14    -0.632447717252E+03   -0.15207E-07   -0.43583E-07  4815   0.926E-03
   1 F= -.63244772E+03 E0= -.63244772E+03  d E =-.115324E-51  mag=    12.0000
  in kB      -2.17963    -1.99823    -1.95861    -0.11540    -1.41389     0.20168
  largest force 2.9 meV/Å
point 9
DAV:  14    -0.632447738604E+03    0.24241E-06   -0.29799E-07  4860   0.707E-03
   1 F= -.63244774E+03 E0= -.63244774E+03  d E =-.306064E-51  mag=    12.0000
  in kB      -2.19331    -1.99852    -1.97365    -0.12879    -1.40397     0.19982
  largest force 3.0 meV/Å
point 10
DAV:  19    -0.632447529155E+03   -0.18734E-05   -0.16175E-06  5400   0.276E-02
   1 F= -.63244753E+03 E0= -.63244753E+03  d E =-.645354E-51  mag=    12.0000
  in kB      -2.22651    -1.91322    -1.94644    -0.17305    -1.39511     0.18251
  largest force 8.7 meV/Å
point 11
DAV:  14    -0.632447745824E+03   -0.92356E-06   -0.24800E-06  6240   0.107E-02
   1 F= -.63244775E+03 E0= -.63244775E+03  d E =-.281130E-50  mag=    12.0000
  in kB      -2.16494    -1.93692    -1.92537    -0.13680    -1.40743     0.18886
  largest force 4.6 meV/Å
point 12
DAV:  14    -0.632447716888E+03   -0.37762E-08   -0.52155E-07  4875   0.110E-02
   1 F= -.63244772E+03 E0= -.63244772E+03  d E =-.670661E-50  mag=    12.0000
  in kB      -2.21210    -1.94933    -1.96320    -0.16138    -1.40779     0.18237
  largest force 6.4 meV/Å
point 13
DAV:  14    -0.632447726221E+03   -0.45075E-07   -0.39427E-07  4560   0.110E-02
   1 F= -.63244773E+03 E0= -.63244773E+03  d E =-.124548E-49  mag=    12.0000
  in kB      -2.21887    -1.98234    -1.99171    -0.14601    -1.40813     0.19500
  largest force 5.0 meV/Å
point 14
DAV:  14    -0.632447726736E+03   -0.21741E-07   -0.12349E-07  4560   0.554E-03
   1 F= -.63244773E+03 E0= -.63244773E+03  d E =-.243754E-49  mag=    12.0000
  in kB      -2.19331    -1.95678    -1.96554    -0.14644    -1.40728     0.19481
  largest force 5.4 meV/Å
```

The last point's cell, positions and forces are:

```
  volume of cell :     1190.84
      direct lattice vectors                 reciprocal lattice vectors
    10.535621000 -0.032864000  0.090789000     0.094650355  0.024301676  0.039634516
    -2.887079300 11.092649500  0.093179100    -0.000184242  0.089649643  0.053831932
    -2.673441300 -6.076252100 10.110008200    -0.000848273 -0.001044490  0.098059823

 POSITION                                       TOTAL-FORCE (eV/Angst)
 -----------------------------------------------------------------------------------
      3.79279      3.35816      7.14063         0.000762      0.000294      0.000659
      2.26004      0.81125      9.61168         0.001360     -0.001487     -0.000884
      2.46525      4.40443     10.23251        -0.000022     -0.001113      0.000195
      5.24564     -1.31972      8.34410         0.000789      0.001162     -0.000832
      6.39056      8.62453      2.75696        -0.000699      0.000237      0.000447
      2.69503      4.24529      0.92460         0.000934     -0.001017     -0.000921
      6.44815     -2.45176      5.15702        -0.000112     -0.001558      0.000247
      5.71389      2.23887      9.97286         0.000034      0.001090      0.001373
      5.22405     -0.61538      2.51074        -0.001282      0.000121      0.000445
      5.50952      5.69570      4.47963         0.000615     -0.000246     -0.000590
     -0.68635      2.88364      0.36224        -0.000613      0.001220      0.000516
     -0.59746     -0.70520      5.68941        -0.000478     -0.000526      0.000548
     -0.14040      6.45217      1.91554         0.001561     -0.000339      0.001536
     -1.75984      3.82208      4.15166         0.003186      0.000802      0.000400
     -1.54976      7.33263      5.06950        -0.000311      0.000374     -0.001152
      1.08352      1.48714      3.16905         0.000272     -0.000223     -0.001079
     -0.16108      5.56542      7.82660        -0.000657      0.000056     -0.000381
      6.74282      1.12891      5.83196        -0.000557      0.000709     -0.002384
      2.61175      0.70225      0.10746        -0.000620     -0.000058     -0.000273
      1.70802      5.24055      4.77581         0.001992      0.001576      0.001377
     -1.48490     -3.58950      7.48742        -0.000129     -0.000941     -0.000323
     -1.06157      2.62987      9.64702         0.000083      0.000299      0.000238
      3.26048     -0.33257      5.47375        -0.001277      0.001068      0.000293
      6.10735      2.34972      0.74142        -0.000059     -0.000518     -0.000955
      5.38804     -0.64224      6.16845        -0.002110     -0.000984      0.003529
      3.60406      2.60632      9.27982         0.000340      0.001791      0.001128
      1.38749      2.40124      1.11445         0.002267     -0.002292      0.000859
     -0.38062      5.61126      4.02096        -0.004619      0.000501     -0.002798
      8.41296      0.78627      2.97727         0.000203     -0.000833      0.000601
      5.88178     -4.55727      7.64612        -0.000640      0.000848     -0.000941
      3.11095      7.21057      2.29486        -0.000719     -0.000997      0.000114
      7.32040      5.46579      1.45819        -0.000715      0.001012     -0.000551
     -3.39012      4.16612      7.25180         0.000259      0.000972     -0.000132
      0.64030      2.31994      6.51633        -0.000193     -0.000251     -0.000380
      4.24461      2.60056      3.79638         0.000500     -0.000721      0.000309
      1.77984     -2.19078      8.04833         0.000034     -0.000105      0.000180
     -0.92300      9.53903      2.61047         0.000306      0.000320     -0.000197
     -2.37475     -0.58437      9.02791        -0.000484     -0.000415     -0.000209
      6.27481      8.03053      5.20582         0.000748     -0.000232     -0.000230
      5.31272     -0.02925      0.07314         0.000054      0.000403      0.000218
 -----------------------------------------------------------------------------------
    total drift:                               -0.004575     -0.007853     -0.002423
```

Strain 4 reversed is ε₄ = −1.5%.

```
point 1
DAV:  40    -0.632442033911E+03   -0.14623E-05   -0.70335E-06  6784   0.254E-02
   1 F= -.63244203E+03 E0= -.63244203E+03  d E =-.203796E-62  mag=    12.0000
  in kB      -2.33914    -1.44796    -2.59939    -0.34304     2.34365    -0.13727
  largest force 84.5 meV/Å
point 2
DAV:  16    -0.632447156673E+03   -0.15346E-05   -0.72248E-06  6000   0.225E-02
   1 F= -.63244716E+03 E0= -.63244716E+03  d E =-.510237E-48  mag=    12.0000
  in kB      -2.12872    -1.65753    -1.88808     0.05513     1.25914    -0.19113
  largest force 19.4 meV/Å
point 3
DAV:  13    -0.632447154542E+03    0.85191E-06   -0.17634E-05  6120   0.236E-02
   1 F= -.63244715E+03 E0= -.63244715E+03  d E =-.379269E-40  mag=    12.0000
  in kB      -2.20294    -1.73291    -2.07521    -0.00350     1.44572    -0.14728
  largest force 11.2 meV/Å
point 4
DAV:  19    -0.632443558507E+03    0.17775E-06   -0.51040E-06  6152   0.209E-02
   1 F= -.63244356E+03 E0= -.63244356E+03  d E =-.836336E-32  mag=    12.0000
  in kB      -2.23296    -1.77985    -2.21179    -0.01260     1.65901    -0.07936
  largest force 40.9 meV/Å
point 5
DAV:  17    -0.632447025972E+03   -0.12708E-05   -0.11054E-05  7120   0.287E-02
   1 F= -.63244703E+03 E0= -.63244703E+03  d E =-.302156E-29  mag=    12.0000
  in kB      -2.22962    -1.73480    -2.14045    -0.03627     1.50317    -0.15430
  largest force 5.8 meV/Å
point 6
DAV:  45    -0.632447137302E+03   -0.11380E-05   -0.71297E-06  6208   0.273E-02
   1 F= -.63244714E+03 E0= -.63244714E+03  d E =-.330139E-55  mag=    12.0000
  in kB      -2.26194    -1.80296    -2.13197     0.00277     1.43958    -0.14525
  largest force 11.3 meV/Å
point 7
DAV:  17    -0.632447284693E+03   -0.71100E-06   -0.46158E-06  5992   0.220E-02
   1 F= -.63244728E+03 E0= -.63244728E+03  d E =-.976694E-41  mag=    12.0000
  in kB      -2.19000    -1.70125    -2.09607    -0.05860     1.40847    -0.20640
  largest force 6.5 meV/Å
point 8
DAV:  17    -0.632447279234E+03    0.83014E-06   -0.20642E-06  5272   0.150E-02
   1 F= -.63244728E+03 E0= -.63244728E+03  d E =-.461206E-34  mag=    12.0000
  in kB      -2.24675    -1.78651    -2.16438    -0.05351     1.40247    -0.20085
  largest force 63.8 meV/Å
point 9
DAV:  15    -0.632447340958E+03   -0.92086E-06   -0.38253E-06  5640   0.190E-02
   1 F= -.63244734E+03 E0= -.63244734E+03  d E =-.805251E-32  mag=    12.0000
  in kB      -2.17231    -1.69001    -2.05432    -0.02854     1.41939    -0.18712
  largest force 5.0 meV/Å
point 10
DAV:  14    -0.632447340153E+03   -0.77227E-07   -0.10688E-06  4968   0.204E-02
   1 F= -.63244734E+03 E0= -.63244734E+03  d E =-.467755E-30  mag=    12.0000
  in kB      -2.11970    -1.67400    -2.02142    -0.02772     1.41074    -0.18860
  largest force 9.5 meV/Å
point 11
DAV:  14    -0.632447364174E+03   -0.10897E-06   -0.90964E-07  4704   0.132E-02
   1 F= -.63244736E+03 E0= -.63244736E+03  d E =-.508342E-29  mag=    12.0000
  in kB      -2.19030    -1.72484    -2.08699    -0.03701     1.42084    -0.18459
  largest force 6.0 meV/Å
point 12
DAV:  14    -0.632447343503E+03   -0.21719E-06   -0.16743E-06  5024   0.169E-02
   1 F= -.63244734E+03 E0= -.63244734E+03  d E =-.233180E-28  mag=    12.0000
  in kB      -2.21872    -1.73355    -2.10138    -0.02370     1.41391    -0.19566
  largest force 5.0 meV/Å
point 13
DAV:  14    -0.632447363267E+03   -0.89822E-07   -0.84506E-07  4680   0.142E-02
   1 F= -.63244736E+03 E0= -.63244736E+03  d E =-.140564E-27  mag=    12.0000
  in kB      -2.18655    -1.73454    -2.09234    -0.01567     1.41915    -0.18817
  largest force 4.1 meV/Å
point 14
DAV:  22    -0.632445609744E+03   -0.22668E-06   -0.22945E-06  5464   0.190E-02
   1 F= -.63244561E+03 E0= -.63244561E+03  d E =-.708231E-26  mag=    12.0000
  in kB      -2.16768    -1.85921    -2.09979     0.03597     1.43497    -0.16198
  largest force 18.5 meV/Å
point 15
DAV:  43    -0.632447358726E+03    0.31087E-06   -0.24707E-06  5784   0.260E-02
   1 F= -.63244736E+03 E0= -.63244736E+03  d E =-.166325E-68  mag=    12.0000
  in kB      -2.15800    -1.70867    -2.06071    -0.02269     1.42155    -0.18899
  largest force 1.6 meV/Å
point 16
DAV:  14    -0.632447360204E+03   -0.90302E-07   -0.36280E-07  4968   0.107E-02
   1 F= -.63244736E+03 E0= -.63244736E+03  d E =-.356411E-54  mag=    12.0000
  in kB      -2.19762    -1.74912    -2.10128    -0.02041     1.41863    -0.18804
  largest force 3.2 meV/Å
```

The last point's cell, positions and forces are:

```
  volume of cell :     1190.84
      direct lattice vectors                 reciprocal lattice vectors
    10.535621000 -0.034229600  0.091292200     0.094650355  0.024898961  0.040003520
    -2.887079300 11.092499700 -0.073209500    -0.000184242  0.090467254  0.055182808
    -2.673441300 -6.228594300 10.202294600    -0.000848273  0.000426373  0.098055186

 POSITION                                       TOTAL-FORCE (eV/Angst)
 -----------------------------------------------------------------------------------
      3.81174      3.24583      7.10200        -0.000459     -0.000376      0.000357
      2.27485      0.68573      9.58633        -0.000755     -0.000572      0.000438
      2.46928      4.27073     10.16237         0.000409     -0.000583      0.000480
      5.24822     -1.43547      8.35851         0.000337      0.000380     -0.000289
      6.37949      8.57405      2.63453        -0.000266      0.000243     -0.000144
      2.70034      4.21242      0.87513         0.000420     -0.000119     -0.000113
      6.43669     -2.55216      5.19837         0.000154      0.000289     -0.000081
      5.73238      2.09266      9.93327        -0.000568     -0.000222     -0.000077
      5.23119     -0.64718      2.51451         0.000628      0.000223     -0.000082
      5.51751      5.62349      4.35985         0.000226     -0.000432      0.000516
     -0.69230      2.88710      0.32429         0.000497     -0.000415      0.000313
     -0.61694     -0.78536      5.74825        -0.000374     -0.000421      0.000528
     -0.13086      6.42235      1.83194        -0.000232     -0.000566      0.000693
     -1.75464      3.77193      4.08574        -0.001147     -0.000399      0.000031
     -1.55503      7.27916      4.95239        -0.000220      0.000800     -0.000099
      1.06153      1.44836      3.13403         0.000356      0.000052      0.000327
     -0.16423      5.43263      7.75104        -0.000791     -0.000352     -0.000304
      6.72273      1.03193      5.81103         0.000040     -0.000250     -0.000106
      2.61100      0.67882      0.10993         0.000200     -0.000254      0.000249
      1.71465      5.16797      4.68927         0.000134     -0.000133      0.000551
     -1.48523     -3.68813      7.53713        -0.000404     -0.000277      0.000019
     -1.05737      2.47461      9.57517        -0.000731      0.000546      0.001283
      3.24365     -0.41040      5.49621         0.000090      0.000438      0.000275
      6.09967      2.34035      0.73275        -0.000067      0.000659      0.000417
      5.37183     -0.73354      6.18589         0.001214      0.001744     -0.001687
      3.62607      2.47237      9.23773         0.002144      0.001261      0.001475
      1.37308      2.38511      1.08627        -0.000344      0.001215     -0.002035
     -0.37032      5.55349      3.93122        -0.001339      0.001153     -0.002663
      8.40420      0.73421      2.98175        -0.000163     -0.000287      0.000295
      5.87970     -4.67299      7.71603         0.000227     -0.000321     -0.000482
      3.11207      7.18225      2.16653         0.000012      0.000356     -0.000288
      7.32546      5.45707      1.36849         0.000275      0.000367      0.000230
     -3.38880      4.06633      7.17732        -0.000227      0.000169      0.000133
      0.65978      2.23424      6.46892        -0.000019     -0.000018     -0.000068
      4.23064      2.52952      3.76403        -0.000077     -0.000103     -0.000008
      1.79033     -2.31803      8.09209         0.000117     -0.000493      0.000212
     -0.92497      9.50177      2.47206        -0.000154     -0.000947     -0.001123
     -2.35946     -0.74182      9.03986         0.001491     -0.000664     -0.000803
      6.26683      7.95513      5.08557         0.000448     -0.000899      0.000992
      2.42506     11.05653      0.00095        -0.001083     -0.000792      0.000642
 -----------------------------------------------------------------------------------
    total drift:                                0.008815      0.004349      0.003402
```

Strain 5 is ε₅ = 1.5%.

```
point 1
DAV:  54    -0.632444529512E+03   -0.19733E-05   -0.82393E-06  6368   0.483E-02
   1 F= -.63244453E+03 E0= -.63244453E+03  d E =-.340099E-50  mag=    12.0000
  in kB      -2.96275    -1.69801    -1.72640     0.05909     0.14647    -1.99399
  largest force 84.3 meV/Å
point 2
DAV:  17    -0.632448804048E+03   -0.77483E-06   -0.27567E-06  5872   0.220E-02
   1 F= -.63244880E+03 E0= -.63244880E+03  d E =-.740922E-42  mag=    12.0000
  in kB      -1.61954    -1.50700    -1.55362     0.04924     0.23798    -1.14423
  largest force 42.2 meV/Å
point 3
DAV:  28    -0.632396725275E+03   -0.19596E-05   -0.14846E-05  6128   0.550E-02
   1 F= -.63239673E+03 E0= -.63239673E+03  d E =-.122351E-32  mag=    12.0000
  in kB      -0.08729    -2.38689    -2.57983     0.02543     0.56020     1.17803
  largest force 211.6 meV/Å
point 4
DAV:  24    -0.632447084357E+03   -0.17611E-05   -0.63931E-06  6392   0.247E-02
   1 F= -.63244708E+03 E0= -.63244708E+03  d E =-.186474E-33  mag=    12.0000
  in kB      -1.91295    -1.94674    -2.00594     0.09431     0.29719    -0.81636
  largest force 32.6 meV/Å
point 5
DAV:  17    -0.632448692651E+03    0.31271E-06   -0.28144E-06  5648   0.227E-02
   1 F= -.63244869E+03 E0= -.63244869E+03  d E =-.260357E-32  mag=    12.0000
  in kB      -2.46321    -2.25099    -2.22096     0.09785     0.24720    -1.09211
  largest force 33.6 meV/Å
point 6
DAV:  14    -0.632448558297E+03   -0.13365E-06   -0.86511E-07  5040   0.171E-02
   1 F= -.63244856E+03 E0= -.63244856E+03  d E =-.122145E-31  mag=    12.0000
  in kB      -2.10530    -1.79247    -1.79533     0.06257     0.27707    -1.13116
  largest force 17.4 meV/Å
point 7
DAV:  16    -0.632448920215E+03   -0.68675E-06   -0.27941E-06  5176   0.228E-02
   1 F= -.63244892E+03 E0= -.63244892E+03  d E =-.306369E-30  mag=    12.0000
  in kB      -2.17843    -1.88434    -1.82446     0.10462     0.22030    -1.17969
  largest force 17.6 meV/Å
point 8
DAV:  14    -0.632448881973E+03   -0.15591E-06   -0.16318E-06  5176   0.199E-02
   1 F= -.63244888E+03 E0= -.63244888E+03  d E =-.642519E-30  mag=    12.0000
  in kB      -2.26821    -1.92242    -1.83797     0.08831     0.18392    -1.24721
  largest force 23.6 meV/Å
point 9
DAV:  42    -0.632448908357E+03   -0.88884E-06   -0.38436E-06  6096   0.240E-02
   1 F= -.63244891E+03 E0= -.63244891E+03  d E =-.166662E-65  mag=    12.0001
  in kB      -2.25620    -1.99657    -1.95175     0.08914     0.22317    -1.16685
  largest force 10.4 meV/Å
point 10
DAV:  14    -0.632448988321E+03   -0.17319E-06   -0.95776E-07  4968   0.166E-02
   1 F= -.63244899E+03 E0= -.63244899E+03  d E =-.571563E-49  mag=    12.0000
  in kB      -2.25683    -1.92909    -1.93019     0.10374     0.20762    -1.24084
  largest force 7.4 meV/Å
point 11
DAV:  14    -0.632448977531E+03   -0.95133E-07   -0.89317E-07  4728   0.151E-02
   1 F= -.63244898E+03 E0= -.63244898E+03  d E =-.288106E-40  mag=    12.0000
  in kB      -2.19682    -1.86155    -1.87775     0.08375     0.20980    -1.21721
  largest force 8.6 meV/Å
point 12
DAV:  14    -0.632448969390E+03   -0.15109E-06   -0.66216E-07  4608   0.115E-02
   1 F= -.63244897E+03 E0= -.63244897E+03  d E =-.655992E-35  mag=    12.0000
  in kB      -2.24173    -1.94574    -1.93243     0.09462     0.20932    -1.19634
  largest force 11.2 meV/Å
point 13
DAV:  14    -0.632448991647E+03   -0.37355E-07   -0.56527E-07  4584   0.138E-02
   1 F= -.63244899E+03 E0= -.63244899E+03  d E =-.471781E-33  mag=    12.0000
  in kB      -2.27637    -1.95734    -1.97141     0.08181     0.20662    -1.21712
  largest force 3.6 meV/Å
point 14
DAV:  14    -0.632448992219E+03   -0.74098E-07   -0.12352E-07  4224   0.865E-03
   1 F= -.63244899E+03 E0= -.63244899E+03  d E =-.105303E-31  mag=    12.0000
  in kB      -2.25292    -1.93160    -1.94345     0.08141     0.20545    -1.21800
  largest force 3.1 meV/Å
```

The last point's cell, positions and forces are:

```
  volume of cell :     1190.84
      direct lattice vectors                 reciprocal lattice vectors
    10.536303800 -0.033546800  0.170057800     0.094357037  0.024598935  0.039109100
    -2.887004400 11.092574600 -0.011668300    -0.000593058  0.090053383  0.054508752
    -2.597270200 -6.152423200 10.136100600    -0.001583752 -0.000309041  0.098063867

 POSITION                                       TOTAL-FORCE (eV/Angst)
 -----------------------------------------------------------------------------------
      3.85964      3.30841      7.14621         0.000681     -0.000080      0.000624
      2.35076      0.73575      9.61772         0.001418      0.000020      0.000657
      2.53973      4.32510     10.22422         0.000089      0.000072      0.000519
      5.31722     -1.38082      8.39583        -0.000372     -0.000119     -0.000830
      6.42334      8.59832      2.74355         0.001686     -0.000901      0.000646
      2.69744      4.23492      0.92889        -0.002144     -0.000264     -0.000931
      6.48351     -2.49330      5.22146        -0.000381      0.000654     -0.000965
      5.79957      2.16218      9.97846         0.002383     -0.000189      0.000775
      5.22706     -0.62165      2.55490        -0.000159     -0.000058     -0.000150
      5.54980      5.66092      4.47432        -0.000189     -0.000048      0.000584
     -0.68742      2.88164      0.35696        -0.002827      0.000379     -0.001094
     -0.57658     -0.74292      5.71746        -0.000181      0.000611     -0.000009
     -0.12342      6.44011      1.86491         0.000125      0.001460      0.001716
     -1.71564      3.78976      4.10405         0.000493     -0.000414      0.000172
     -1.51790      7.30422      5.00499         0.000339     -0.001368      0.001254
      1.09535      1.45797      3.16753        -0.000640      0.000023     -0.000970
     -0.09000      5.48795      7.78311         0.000596      0.000065     -0.000037
      6.75911      1.09688      5.85924        -0.001591      0.000747     -0.000873
      2.61412      0.70220      0.11593        -0.000078      0.000273     -0.000279
      1.74328      5.21104      4.73188         0.001213     -0.000753      0.000084
     -1.44235     -3.63653      7.50555        -0.000115      0.000564      0.000250
     -0.99045      2.55306      9.61847         0.001127     -0.000998      0.000373
      3.29256     -0.36653      5.52946        -0.002112      0.000016     -0.001093
      6.11140      2.34450      0.76250        -0.000554     -0.000161     -0.000617
      5.42121     -0.67960      6.22381         0.000482      0.000964     -0.002006
      3.69079      2.53219      9.27991         0.000224     -0.002015     -0.000959
      1.38321      2.39762      1.12105         0.000443     -0.000285     -0.000741
     -0.34357      5.58046      3.96680        -0.001215      0.000246      0.002087
      8.43017      0.75530      3.03885         0.000699     -0.001311     -0.000017
      5.93753     -4.61447      7.72909        -0.001010     -0.000211      0.001628
      3.12692      7.20654      2.25638         0.001089      0.001326     -0.001097
      7.33751      5.45867      1.47110         0.000659     -0.001050     -0.000303
     -3.32842      4.12413      7.18601         0.000186     -0.000317      0.000307
      0.71054      2.26821      6.50284         0.000030      0.000015      0.000215
      4.25773      2.57300      3.80741        -0.000034      0.000398     -0.000415
      1.84239     -2.26735      8.08587        -0.000516     -0.000071     -0.000058
     -0.90415      9.51592      2.51431         0.000127      0.000044      0.000894
     -2.29590     -0.67423      9.00811         0.000171      0.001288     -0.000401
      6.30995      7.99482      5.19478        -0.000213      0.000963      0.000606
      5.31170     -0.03302      0.11282         0.000068      0.000488      0.000454
 -----------------------------------------------------------------------------------
    total drift:                                0.000595     -0.004067      0.003966
```

Strain 5 reversed is ε₅ = −1.5%.

```
point 1
DAV:   5    -0.632444347022E+03   -0.79672E-06   -0.11043E-06  5295   0.173E-02
   1 F= -.63244435E+03 E0= -.63244435E+03  d E =-.922169E-54  mag=    12.0000
  in kB      -1.59548    -2.11692    -2.38024    -0.21562    -0.11736     2.00613
  largest force 86.9 meV/Å
point 2
DAV:  47    -0.632448043621E+03   -0.78187E-05   -0.65190E-05  7980   0.331E-02
   1 F= -.63244804E+03 E0= -.63244804E+03  d E =-.113303E-69  mag=    12.0008
  in kB      -2.10526    -1.49486    -1.93674    -0.29271    -0.16872     1.17697
  largest force 28.4 meV/Å
point 3
DAV:   9    -0.632448237581E+03   -0.49977E-06   -0.72672E-06  7950   0.149E-02
   1 F= -.63244824E+03 E0= -.63244824E+03  d E =-.184847E-65  mag=    12.0000
  in kB      -2.10550    -1.74007    -2.10724    -0.28379    -0.19865     1.31228
  largest force 19.4 meV/Å
point 4
DAV:  11    -0.632448375738E+03    0.37217E-07   -0.95904E-06  8460   0.313E-02
   1 F= -.63244838E+03 E0= -.63244838E+03  d E =-.183902E-61  mag=    12.0000
  in kB      -2.14756    -1.78093    -2.15853    -0.27328    -0.19372     1.28892
  largest force 5.1 meV/Å
point 5
DAV:  11    -0.632448424909E+03   -0.81117E-06   -0.14555E-06  5340   0.170E-02
   1 F= -.63244842E+03 E0= -.63244842E+03  d E =-.905663E-59  mag=    12.0000
  in kB      -2.15156    -1.70116    -2.08744    -0.28356    -0.16923     1.25475
  largest force 7.2 meV/Å
point 6
DAV:  16    -0.632448185132E+03   -0.54990E-06   -0.66688E-07  5280   0.122E-02
   1 F= -.63244819E+03 E0= -.63244819E+03  d E =-.256785E-56  mag=    12.0000
  in kB      -2.25186    -1.70412    -2.09597    -0.29893    -0.15021     1.23844
  largest force 9.7 meV/Å
point 7
DAV:  14    -0.632448437775E+03   -0.15688E-05   -0.17261E-06  5925   0.172E-02
   1 F= -.63244844E+03 E0= -.63244844E+03  d E =-.171292E-54  mag=    12.0000
  in kB      -2.11439    -1.65135    -2.04214    -0.29361    -0.17044     1.26753
  largest force 3.0 meV/Å
point 8
DAV:  14    -0.632448440319E+03   -0.19361E-07   -0.19206E-07  4560   0.654E-03
   1 F= -.63244844E+03 E0= -.63244844E+03  d E =-.216323E-53  mag=    12.0000
  in kB      -2.16174    -1.69916    -2.09574    -0.29227    -0.16969     1.26750
  largest force 2.9 meV/Å
```

The last point's cell, positions and forces are:

```
  volume of cell :     1190.84
      direct lattice vectors                 reciprocal lattice vectors
    10.534938200 -0.033546800  0.012023400     0.094954323  0.024598935  0.040528935
    -2.887154200 11.092574600  0.031637900     0.000224553  0.090053383  0.054505988
    -2.749612400 -6.152423200 10.176202200    -0.000112889 -0.000309041  0.098051142

 POSITION                                       TOTAL-FORCE (eV/Angst)
 -----------------------------------------------------------------------------------
      3.74132      3.29967      7.09648         0.000323      0.000096     -0.000498
      2.18224      0.76421      9.57544         0.000385     -0.000090      0.000917
      2.39361      4.35317     10.17340        -0.000238      0.000109      0.000316
      5.18188     -1.37239      8.30914         0.000197      0.000363      0.000540
      6.34263      8.59683      2.64567         0.000392      0.001117      0.001509
      2.70281      4.22074      0.87327        -0.000107     -0.000531      0.000445
      6.40134     -2.51019      5.13485        -0.000137     -0.001189     -0.000457
      5.64398      2.17330      9.92736        -0.000824     -0.000640      0.000204
      5.22837     -0.63702      2.47232        -0.000336     -0.000110      0.000003
      5.47744      5.65650      4.36890         0.000620      0.001458     -0.002415
     -0.68960      2.88943      0.33351         0.000163     -0.001435     -0.000127
     -0.63521     -0.74928      5.71473        -0.000437      0.000606      0.001543
     -0.15019      6.43015      1.87879         0.000834      0.001028      0.000169
     -1.80024      3.80191      4.13233         0.000621      0.001749     -0.000187
     -1.58619      7.30655      5.01405        -0.000208      0.000938     -0.000317
      1.05338      1.47578      3.13834        -0.000726     -0.001577      0.000668
     -0.23736      5.50629      7.79340         0.000331     -0.000115      0.000706
      6.70946      1.06446      5.78423        -0.000756     -0.000402     -0.001185
      2.60718      0.68011      0.10022         0.000625     -0.001121      0.000030
      1.67788      5.19665      4.73119        -0.000965      0.002575      0.000151
     -1.52688     -3.64000      7.51958        -0.000521     -0.000116     -0.000441
     -1.13287      2.55298      9.60973         0.001246     -0.000330      0.000199
      3.21376     -0.37309      5.44474         0.000091     -0.000143      0.000110
      6.09603      2.34697      0.70722         0.000357     -0.001077     -0.000124
      5.34070     -0.69491      6.13322        -0.000846      0.000633     -0.001492
      3.53689      2.55224      9.23797        -0.000237     -0.000031     -0.000209
      1.37869      2.38863      1.08353        -0.001106     -0.000529     -0.000545
     -0.40888      5.58136      3.98188        -0.000131      0.000129      0.000033
      8.38982      0.76390      2.92196        -0.000025     -0.001522      0.000261
      5.82210     -4.61420      7.63314         0.000532     -0.000769     -0.000142
      3.09278      7.18652      2.20537        -0.000047     -0.000379      0.000371
      7.30450      5.46803      1.35324        -0.000846     -0.000032      0.000371
     -3.45317      4.10904      7.24323         0.000161      0.000461      0.000281
      0.58651      2.28545      6.48409        -0.000111      0.000152      0.000268
      4.22076      2.55581      3.75475         0.000399     -0.000167      0.000224
      1.73157     -2.24305      8.05300        -0.000040      0.000307     -0.000188
     -0.94382      9.52285      2.56085         0.000533     -0.000137     -0.000578
     -2.43134     -0.66232      9.05908         0.000552      0.000893     -0.000154
      6.23248      7.98937      5.09564         0.000432     -0.000070     -0.000421
      5.31174     -0.03107      0.03524        -0.000150     -0.000100      0.000161
 -----------------------------------------------------------------------------------
    total drift:                               -0.001662     -0.001406     -0.003998
```

Strain 6 is ε₆ = 1.5%.

```
point 1
DAV:  88    -0.632440901026E+03    0.12405E-05   -0.69250E-06  5576   0.201E-02
   1 F= -.63244090E+03 E0= -.63244090E+03  d E =-.868863E-40  mag=    12.0002
  in kB      -2.35635    -2.80435    -2.16621    -2.52334     0.29714     0.13267
  largest force 134.6 meV/Å
point 2
DAV:  18    -0.632448739248E+03   -0.13534E-05   -0.88523E-06  6272   0.246E-02
   1 F= -.63244874E+03 E0= -.63244874E+03  d E =-.308178E-37  mag=    12.0000
  in kB      -2.22156    -2.31166    -1.84891    -0.76305    -0.11967     0.16401
  largest force 45.3 meV/Å
point 3
DAV:  12    -0.632449186972E+03   -0.21012E-06   -0.91500E-06  6752   0.302E-02
   1 F= -.63244919E+03 E0= -.63244919E+03  d E =-.177838E-36  mag=    12.0000
  in kB      -1.89143    -2.09125    -1.58413    -1.01907    -0.06827     0.18372
  largest force 16.3 meV/Å
point 4
DAV:  57    -0.632449195535E+03   -0.17626E-05   -0.15499E-05  7000   0.230E-02
   1 F= -.63244920E+03 E0= -.63244920E+03  d E =-.491610E-53  mag=    12.0001
  in kB      -2.28260    -2.48231    -1.96933    -1.02341    -0.07157     0.18280
  largest force 6.7 meV/Å
point 5
DAV:   9    -0.632449260207E+03   -0.89210E-06   -0.14483E-05  6600   0.251E-02
   1 F= -.63244926E+03 E0= -.63244926E+03  d E =-.416319E-46  mag=    12.0000
  in kB      -2.22160    -2.37213    -1.90430    -1.03903    -0.05505     0.18285
  largest force 25.3 meV/Å
point 6
DAV:  14    -0.632449242259E+03    0.10204E-05   -0.17147E-06  5000   0.181E-02
   1 F= -.63244924E+03 E0= -.63244924E+03  d E =-.236921E-43  mag=    12.0000
  in kB      -2.28773    -2.52987    -2.03495    -1.04560    -0.05279     0.18079
  largest force 5.3 meV/Å
point 7
DAV:  14    -0.632449241949E+03   -0.25919E-06   -0.21306E-06  4880   0.189E-02
   1 F= -.63244924E+03 E0= -.63244924E+03  d E =-.139219E-41  mag=    12.0000
  in kB      -2.21409    -2.43730    -1.91423    -1.02918    -0.05704     0.18423
  largest force 5.6 meV/Å
point 8
DAV:  14    -0.632449253868E+03   -0.12690E-06   -0.50330E-07  4400   0.116E-02
   1 F= -.63244925E+03 E0= -.63244925E+03  d E =-.747403E-40  mag=    12.0000
  in kB      -2.21811    -2.41163    -1.92712    -1.03358    -0.06086     0.18186
  largest force 4.7 meV/Å
point 9
DAV:  14    -0.632449259857E+03   -0.20821E-06   -0.14753E-06  4760   0.150E-02
   1 F= -.63244926E+03 E0= -.63244926E+03  d E =-.387008E-38  mag=    12.0000
  in kB      -2.21757    -2.45059    -1.94458    -1.02938    -0.04974     0.18428
  largest force 7.8 meV/Å
point 10
DAV:  45    -0.632449251387E+03    0.60805E-07   -0.51114E-06  5808   0.286E-02
   1 F= -.63244925E+03 E0= -.63244925E+03  d E =-.568280E-68  mag=    12.0000
  in kB      -2.20085    -2.39198    -1.90765    -1.03691    -0.05732     0.17891
  largest force 2.9 meV/Å
point 11
DAV:  14    -0.632449279959E+03    0.10120E-05   -0.32400E-06  5504   0.219E-02
   1 F= -.63244928E+03 E0= -.63244928E+03  d E =-.321074E-53  mag=    12.0000
  in kB      -2.27355    -2.44260    -1.95958    -1.05551    -0.04372     0.19306
  largest force 3.2 meV/Å
point 12
DAV:  14    -0.632447566292E+03    0.16691E-05   -0.12107E-05  8376   0.311E-02
   1 F= -.63244757E+03 E0= -.63244757E+03  d E =-.147248E-48  mag=    12.0000
  in kB      -2.24105    -2.21347    -1.77371    -1.16794     0.01614     0.21631
  largest force 20.5 meV/Å
point 13
DAV:  19    -0.632449227365E+03   -0.62388E-06   -0.12425E-05  8144   0.247E-02
   1 F= -.63244923E+03 E0= -.63244923E+03  d E =-.384680E-44  mag=    12.0000
  in kB      -2.43876    -2.55568    -2.08995    -1.06051    -0.03803     0.18532
  largest force 3.5 meV/Å
point 14
DAV:  14    -0.632448757628E+03   -0.11193E-06   -0.14679E-05  7992   0.213E-02
   1 F= -.63244876E+03 E0= -.63244876E+03  d E =-.207097E-42  mag=    12.0000
  in kB      -2.30919    -2.34947    -1.91742    -1.10448    -0.01782     0.19317
  largest force 5.0 meV/Å
point 15
DAV:  14    -0.632449145309E+03    0.10040E-05   -0.12076E-05  7168   0.190E-02
   1 F= -.63244915E+03 E0= -.63244915E+03  d E =-.278751E-40  mag=    12.0000
  in kB      -2.34316    -2.42392    -1.97621    -1.07012    -0.03380     0.18381
  largest force 8.1 meV/Å
point 16
DAV:  14    -0.632449202076E+03    0.17587E-06   -0.60105E-07  4640   0.114E-02
   1 F= -.63244920E+03 E0= -.63244920E+03  d E =-.125611E-38  mag=    12.0000
  in kB      -2.29173    -2.40166    -1.94472    -1.06385    -0.03556     0.18436
  largest force 4.9 meV/Å
point 17
DAV:  14    -0.632449202182E+03   -0.87777E-07   -0.29531E-07  4272   0.652E-03
   1 F= -.63244920E+03 E0= -.63244920E+03  d E =-.427526E-37  mag=    12.0000
  in kB      -2.28091    -2.39365    -1.93488    -1.06437    -0.03592     0.18540
  largest force 3.3 meV/Å
```

The last point's cell, positions and forces are:

```
  volume of cell :     1190.84
      direct lattice vectors                 reciprocal lattice vectors
    10.535369400  0.045470400  0.091040600     0.094471177  0.023890401  0.039816778
    -2.803885000 11.070921500  0.009984800    -0.000859691  0.090059830  0.054504304
    -2.719584500 -6.172474000 10.156151400    -0.000846002 -0.000302696  0.098051989

 POSITION                                       TOTAL-FORCE (eV/Angst)
 -----------------------------------------------------------------------------------
      3.83204      3.31552      7.12710         0.001550      0.002903      0.000038
      2.29127      0.76415      9.61070         0.001485      0.000426     -0.000149
      2.50997      4.35454     10.20110         0.000357      0.002368      0.000444
      5.22223     -1.32745      8.34135        -0.001157     -0.002012      0.000333
      6.44940      8.63948      2.69643         0.000513      0.000690      0.000503
      2.71492      4.24856      0.88570        -0.001437     -0.000815     -0.000099
      6.41396     -2.46006      5.17621        -0.000344     -0.001384     -0.000225
      5.75710      2.18197      9.95175         0.002596      0.001806      0.000726
      5.22729     -0.58559      2.51144        -0.000450     -0.000585     -0.000043
      5.57388      5.69902      4.42420        -0.000529      0.000080     -0.000638
     -0.68123      2.90175      0.34164        -0.000877     -0.001870     -0.000179
     -0.63103     -0.74533      5.71082         0.000362     -0.000218      0.000572
     -0.08274      6.42802      1.88424         0.000627      0.000667      0.000420
     -1.70502      3.78694      4.13602         0.001502     -0.000899      0.000291
     -1.49042      7.30247      5.01494         0.000103      0.000174      0.001091
      1.08496      1.48896      3.14509        -0.000962     -0.000622     -0.000854
     -0.12310      5.48976      7.79016         0.000476      0.000757      0.000275
      6.71872      1.12474      5.81316        -0.001242      0.000918     -0.000479
      2.60933      0.70657      0.10359        -0.000803     -0.000414      0.000028
      1.76570      5.20938      4.74359         0.001323      0.000480      0.000339
     -1.51300     -3.64102      7.51079        -0.000292     -0.000283     -0.000467
     -1.02598      2.54365      9.61824         0.000514     -0.000384     -0.000430
      3.23029     -0.33189      5.47462        -0.001977     -0.001839      0.000265
      6.10915      2.39031      0.73114        -0.000566      0.000087      0.000347
      5.35828     -0.63988      6.16782         0.000135      0.000491      0.000157
      3.64542      2.54969      9.26261         0.000296      0.001182     -0.000460
      1.39187      2.41751      1.09540        -0.001557     -0.001886     -0.000894
     -0.32276      5.57265      3.98498        -0.000329     -0.000425      0.000089
      8.41874      0.83470      2.97708        -0.001458     -0.000418      0.000872
      5.84626     -4.57090      7.68833        -0.001139      0.000430     -0.003028
      3.16457      7.20821      2.23526         0.001594     -0.000573      0.000087
      7.38377      5.49280      1.42033         0.000441      0.000924      0.001434
     -3.35788      4.07688      7.21991        -0.000498      0.000344      0.000496
      0.68869      2.26378      6.49647        -0.001288     -0.000033     -0.000315
      4.24248      2.61493      3.77506         0.000271      0.000186     -0.000086
      1.76263     -2.22887      8.06410         0.000285      0.000070     -0.000340
     -0.85302      9.51337      2.53686         0.000923      0.000702      0.000767
     -2.40499     -0.64948      9.02322         0.001558     -0.000754     -0.001088
      6.32980      8.04109      5.14569        -0.000215     -0.000362      0.000139
      5.31431      0.00625      0.07374         0.000211      0.000090      0.000061
 -----------------------------------------------------------------------------------
    total drift:                                0.001845     -0.006287      0.000652
```

Strain 6 reversed is ε₆ = −1.5%.

```
point 1
DAV:  50    -0.632442517801E+03   -0.14915E-05   -0.27695E-06  5320   0.227E-02
   1 F= -.63244252E+03 E0= -.63244252E+03  d E =-.619911E-57  mag=    12.0000
  in kB      -2.12014    -0.86633    -1.95728     2.41975    -0.23665    -0.14208
  largest force 144.0 meV/Å
point 2
DAV:  22    -0.632451226319E+03   -0.18878E-05   -0.10369E-05  6504   0.254E-02
   1 F= -.63245123E+03 E0= -.63245123E+03  d E =-.219136E-47  mag=    12.0000
  in kB      -2.10938    -1.24696    -2.26340     0.52466     0.13372    -0.21868
  largest force 39.2 meV/Å
point 3
DAV:  12    -0.632451678559E+03    0.65887E-06   -0.10465E-05  8024   0.603E-02
   1 F= -.63245168E+03 E0= -.63245168E+03  d E =-.524692E-47  mag=    12.0000
  in kB      -2.25044    -1.18597    -2.21939     0.59906     0.10051    -0.23412
  largest force 17.7 meV/Å
point 4
DAV:  20    -0.632451729349E+03   -0.25587E-06   -0.24571E-06  5080   0.160E-02
   1 F= -.63245173E+03 E0= -.63245173E+03  d E =-.277201E-44  mag=    12.0000
  in kB      -2.25354    -1.16288    -2.12672     0.77673     0.07555    -0.22801
  largest force 20.7 meV/Å
point 5
DAV:  14    -0.632451851645E+03   -0.71505E-06   -0.14745E-06  5240   0.186E-02
   1 F= -.63245185E+03 E0= -.63245185E+03  d E =-.588674E-44  mag=    12.0000
  in kB      -2.33482    -1.25718    -2.28006     0.71379     0.07719    -0.22920
  largest force 14.2 meV/Å
point 6
DAV:  14    -0.632451077153E+03   -0.12304E-06   -0.74892E-06  6600   0.327E-02
   1 F= -.63245108E+03 E0= -.63245108E+03  d E =-.689703E-45  mag=    12.0000
  in kB      -2.17684    -1.20158    -2.27295     0.65864     0.07708    -0.23174
  largest force 12.4 meV/Å
point 7
DAV:  14    -0.632451826544E+03    0.55409E-06   -0.27518E-06  5392   0.190E-02
   1 F= -.63245183E+03 E0= -.63245183E+03  d E =-.523528E-43  mag=    12.0000
  in kB      -2.22590    -1.18761    -2.19714     0.70507     0.07360    -0.22428
  largest force 9.3 meV/Å
point 8
DAV:  14    -0.632451877035E+03    0.94398E-07   -0.11134E-06  5168   0.146E-02
   1 F= -.63245188E+03 E0= -.63245188E+03  d E =-.824131E-42  mag=    12.0000
  in kB      -2.16935    -1.15186    -2.14659     0.71547     0.09183    -0.22837
  largest force 7.9 meV/Å
point 9
DAV:  42    -0.632451874961E+03   -0.71836E-06   -0.29953E-06  5728   0.288E-02
   1 F= -.63245187E+03 E0= -.63245187E+03  d E =-.364525E-68  mag=    12.0001
  in kB      -2.17395    -1.15892    -2.15723     0.70994     0.09729    -0.22952
  largest force 5.3 meV/Å
point 10
DAV:  14    -0.632451902949E+03   -0.13263E-06   -0.15752E-06  5264   0.192E-02
   1 F= -.63245190E+03 E0= -.63245190E+03  d E =-.133399E-51  mag=    12.0000
  in kB      -2.20361    -1.20173    -2.16306     0.76133     0.07968    -0.22514
  largest force 4.3 meV/Å
point 11
DAV:  33    -0.632429321822E+03   -0.11092E-05   -0.95054E-06  6032   0.222E-02
   1 F= -.63242932E+03 E0= -.63242932E+03  d E =-.210390E-33  mag=    12.0000
  in kB      -2.40963    -1.92820    -1.97917     1.77457    -0.17282    -0.13770
  largest force 105.2 meV/Å
point 12
DAV:  33    -0.632451824769E+03   -0.28311E-06   -0.12859E-05  7448   0.293E-02
   1 F= -.63245182E+03 E0= -.63245182E+03  d E =-.266540E-32  mag=    12.0000
  in kB      -2.18611    -1.22914    -2.14888     0.81184     0.06923    -0.21543
  largest force 9.7 meV/Å
point 13
DAV:  16    -0.632451072982E+03   -0.77579E-06   -0.74967E-06  5784   0.221E-02
   1 F= -.63245107E+03 E0= -.63245107E+03  d E =-.857288E-31  mag=    12.0000
  in kB      -2.17053    -1.31958    -2.14705     0.92089     0.05987    -0.21102
  largest force 14.6 meV/Å
point 14
DAV:  41    -0.632451896513E+03   -0.10565E-05   -0.13177E-05  6888   0.565E-02
   1 F= -.63245190E+03 E0= -.63245190E+03  d E =-.337773E-72  mag=    12.0000
  in kB      -2.20860    -1.21025    -2.17179     0.75516     0.08634    -0.22540
  largest force 2.4 meV/Å
point 15
DAV:  14    -0.632451902345E+03   -0.17031E-06   -0.62471E-07  5024   0.174E-02
   1 F= -.63245190E+03 E0= -.63245190E+03  d E =-.108640E-57  mag=    12.0000
  in kB      -2.20192    -1.20482    -2.16658     0.75881     0.08166    -0.22335
  largest force 4.0 meV/Å
```

The last point's cell, positions and forces are:

```
  volume of cell :     1190.84
      direct lattice vectors                 reciprocal lattice vectors
    10.535872600 -0.112564000  0.091040600     0.094840182  0.025310236  0.039816778
    -2.970273600 11.114227700  0.009984800     0.000491187  0.090057067  0.054504304
    -2.627298100 -6.132372400 10.156151400    -0.000850638 -0.000315421  0.098051989

 POSITION                                       TOTAL-FORCE (eV/Angst)
 -----------------------------------------------------------------------------------
      3.76417      3.28768      7.11217        -0.000153      0.000027      0.000118
      2.23440      0.73481      9.58275        -0.000328      0.000272     -0.000067
      2.42166      4.32094     10.19515         0.000583     -0.000875     -0.001152
      5.27774     -1.42652      8.36346         0.000326      0.000133     -0.000040
      6.31652      8.55621      2.69341        -0.000819      0.000109      0.000010
      2.69212      4.20993      0.91767         0.001028      0.000288     -0.000301
      6.47257     -2.54816      5.18009         0.000687      0.000119      0.000898
      5.68112      2.15261      9.95326        -0.000635     -0.000386     -0.000303
      5.22971     -0.67461      2.51602         0.000906      0.000229     -0.000303
      5.45221      5.61858      4.41862        -0.000083      0.000396     -0.000244
     -0.69188      2.86999      0.34894        -0.000062     -0.000409      0.000192
     -0.57399     -0.74805      5.72043        -0.000492     -0.000190     -0.000273
     -0.19264      6.44358      1.85774         0.000069      0.000245     -0.000900
     -1.81630      3.80681      4.09814        -0.000366     -0.000853      0.000110
     -1.61300      7.30749      5.00315        -0.000151     -0.000122      0.000130
      1.06779      1.45120      3.16375        -0.000457     -0.000646      0.000702
     -0.20615      5.50724      7.78753         0.000995     -0.000260     -0.000389
      6.75658      1.02947      5.83422         0.000805      0.001164     -0.000046
      2.61256      0.67807      0.11521         0.000364      0.000484     -0.000224
      1.65292      5.20188      4.72141        -0.000665      0.000174     -0.000000
     -1.45515     -3.63506      7.51453        -0.000201     -0.000022     -0.000232
     -1.10131      2.56411      9.60979         0.000393     -0.000009     -0.000714
      3.27927     -0.41242      5.49544        -0.000496      0.000240     -0.000339
      6.10243      2.30025      0.73932         0.000898     -0.000452     -0.000115
      5.40552     -0.74028      6.18688         0.000678     -0.000664      0.000495
      3.57696      2.53050      9.25175        -0.002270      0.003259      0.000547
      1.37429      2.37488      1.11178        -0.000384     -0.001276     -0.001614
     -0.43079      5.58789      3.96062         0.000981      0.000117      0.001235
      8.40541      0.68457      2.98160         0.000518      0.000718     -0.000066
      5.91452     -4.65899      7.67714        -0.000167     -0.000181      0.000393
      3.05300      7.18524      2.22818         0.000588     -0.000186     -0.000084
      7.25316      5.43601      1.40314         0.000626     -0.000203     -0.000719
     -3.42671      4.15475      7.21110         0.000058     -0.000407     -0.000521
      0.59927      2.29539      6.48997         0.000158     -0.000062     -0.000247
      4.24440      2.51038      3.78738         0.000066     -0.000173      0.000341
      1.81159     -2.28008      8.07346        -0.000138      0.000023      0.000106
     -0.99664      9.52789      2.54304        -0.000219      0.000220     -0.000270
     -2.32259     -0.68130      9.04266        -0.001963     -0.000939      0.002200
      6.21499      7.94227      5.14507         0.001447      0.000819      0.000502
      5.30825     -0.06959      0.07494        -0.002125     -0.000722      0.001183
 -----------------------------------------------------------------------------------
    total drift:                               -0.007102     -0.003593     -0.001969
```

### From the stresses to their changes

With a finite basis, VASP's normal stresses carry an offset, which its energies don't, and which falls as one over the volume. It can be read from any strain that changes the volume, provided that both its cells settled and stayed in the same state. Between the two signs, Simpson's rule gives the work per volume as (σ₊ + 4σ₀ + σ₋)·ε/3, and the excess of that over the rise in energy per volume, divided by the change in relative volume, is the offset.

| strain | work (MPa) | rise in energy (MPa) | change in relative volume | offset (GPa) |
| --- | --- | --- | --- | --- |
| 1 | 4.56 | 0.33 | 0.020 | 0.212 |
| 2 | 3.79 | -0.29 | 0.020 | 0.204 |
| 3 | 4.14 | 0.04 | 0.020 | 0.205 |

Their median, 0.205 GPa, times the unstrained volume over the cell's own, is taken off every normal stress from here on. The values span 0.008 GPa. That leaves the unstrained cell with a stress of 0.030 -0.008 0.009 -0.002 0.000 0.007 GPa.

Strain 1. Less the offset, the relaxed stress is 0.237 0.112 0.132 -0.002 0.002 0.011 GPa, and the opposite strain's -0.217 -0.163 -0.134 -0.002 -0.005 0.009. Half their difference is 0.227 0.137 0.133 0.000 0.003 0.001 GPa. From the first points, with the atoms clamped, it is 0.531 0.189 0.182 -0.010 0.047 0.005 GPa. The atoms relaxed away from where the strain put them. Taking half the difference between the two signs, the root mean square and the largest shift of each element are, in mÅ: Cl 20.9 and 40.0; Co 12.8 and 15.1; Tl 10.5 and 19.9; Rb 11.2 and 19.4; Cs 20.0 and 29.6.

Strain 2. Less the offset, the relaxed stress is 0.149 0.276 0.130 0.004 0.008 0.048 GPa, and the opposite strain's -0.126 -0.336 -0.136 -0.012 -0.012 -0.034. Half their difference is 0.138 0.306 0.133 0.008 0.010 0.041 GPa. From the first points, with the atoms clamped, it is 0.190 0.570 0.226 0.021 -0.013 0.062 GPa. The atoms relaxed away from where the strain put them. Taking half the difference between the two signs, the root mean square and the largest shift of each element are, in mÅ: Cl 20.2 and 31.7; Co 20.0 and 22.9; Tl 23.0 and 44.3; Rb 17.5 and 27.1; Cs 23.0 and 29.2.

Strain 3. Less the offset, the relaxed stress is 0.143 0.110 0.279 -0.004 -0.005 0.001 GPa, and the opposite strain's -0.120 -0.148 -0.301 0.003 0.005 0.013. Half their difference is 0.132 0.129 0.290 -0.004 -0.005 -0.006 GPa. From the first points, with the atoms clamped, it is 0.183 0.226 0.587 -0.046 -0.021 0.005 GPa. The atoms relaxed away from where the strain put them. Taking half the difference between the two signs, the root mean square and the largest shift of each element are, in mÅ: Cl 15.2 and 24.2; Co 10.4 and 11.4; Tl 19.4 and 38.1; Rb 10.9 and 17.2; Cs 14.4 and 19.7.

Strain 4. Less the offset, the relaxed stress is 0.015 -0.009 -0.008 0.141 -0.019 0.015 GPa, and the opposite strain's 0.015 -0.030 0.005 -0.142 0.019 0.002. Half their difference is 0.000 0.010 -0.007 0.141 -0.019 0.006 GPa. From the first points, with the atoms clamped, it is -0.014 0.033 -0.067 0.233 -0.013 -0.028 GPa. The atoms relaxed away from where the strain put them. Taking half the difference between the two signs, the root mean square and the largest shift of each element are, in mÅ: Cl 12.2 and 25.9; Co 8.9 and 11.5; Tl 7.3 and 13.4; Rb 8.2 and 10.5; Cs 10.0 and 13.1.

Strain 5. Less the offset, the relaxed stress is 0.020 -0.012 -0.010 -0.021 0.122 -0.008 GPa, and the opposite strain's 0.011 -0.035 0.005 0.017 -0.127 0.029. Half their difference is 0.005 0.012 -0.008 -0.019 0.124 -0.019 GPa. From the first points, with the atoms clamped, it is 0.068 -0.021 -0.033 -0.013 0.200 -0.014 GPa. The atoms relaxed away from where the strain put them. Taking half the difference between the two signs, the root mean square and the largest shift of each element are, in mÅ: Cl 15.8 and 28.1; Co 10.9 and 14.0; Tl 9.9 and 16.7; Rb 7.7 and 10.3; Cs 14.1 and 16.5.

Strain 6. Less the offset, the relaxed stress is 0.023 0.035 -0.011 0.004 -0.019 0.106 GPa, and the opposite strain's 0.015 -0.084 0.012 -0.008 0.022 -0.076. Half their difference is 0.004 0.059 -0.012 0.006 -0.020 0.091 GPa. From the first points, with the atoms clamped, it is 0.012 0.097 0.010 -0.027 -0.014 0.247 GPa. The atoms relaxed away from where the strain put them. Taking half the difference between the two signs, the root mean square and the largest shift of each element are, in mÅ: Cl 20.7 and 35.7; Co 20.5 and 23.8; Tl 25.4 and 50.4; Rb 20.7 and 37.0; Cs 25.0 and 34.7.

### Checks

The energies give a second estimate of each strain's stiffness, ε·Cε/|ε|², which owes nothing to the stresses. It can be much noisier, since the number of plane waves changes in steps with the cell, and so is only a check against gross errors. The sag is the work done on a cell, by the trapezoid rule, less its rise in energy, as a mean over the two signs. It is near zero if the response is linear, and large if the atoms or electrons fell into another state.

| strain | stiffness from the stresses (GPa) | from the energies (GPa) | mean sag (meV/atom) | largest shift of an atom (mÅ) | largest stress that the fit misses (GPa) |
| --- | --- | --- | --- | --- | --- |
| 1 | 22.7 | 21.8 | 0.009 | 41.5 | 0.001 |
| 2 | 30.6 | 29.7 | 0.009 | 50.1 | 0.002 |
| 3 | 29.0 | 29.5 | -0.004 | 40.6 | 0.002 |
| 4 | 9.4 | 9.5 | -0.001 | 34.6 | 0.001 |
| 5 | 8.3 | 8.1 | 0.004 | 29.2 | 0.001 |
| 6 | 6.1 | 5.9 | 0.004 | 53.5 | 0.001 |

To test the strain's size, strain 6 was repeated at half of it.

For ε₆ = 0.75%, the points were:

```
point 1
DAV:  34    -0.632451240155E+03   -0.65344E-06   -0.19166E-05  6600   0.363E-02
   1 F= -.63245124E+03 E0= -.63245124E+03  d E =-.720011E-93  mag=    11.9999
  in kB      -2.29775    -2.34456    -2.09275    -1.29389     0.15566     0.06957
  largest force 67.6 meV/Å
point 2
DAV:  21    -0.632453376697E+03   -0.19778E-05   -0.33397E-06  5440   0.260E-02
   1 F= -.63245338E+03 E0= -.63245338E+03  d E =-.290361E-56  mag=    12.0000
  in kB      -2.27174    -2.10003    -1.97205    -0.41616    -0.04901     0.09116
  largest force 19.8 meV/Å
point 3
DAV:  12    -0.632453371896E+03   -0.18566E-05   -0.65795E-06  6608   0.226E-02
   1 F= -.63245337E+03 E0= -.63245337E+03  d E =-.590319E-51  mag=    12.0000
  in kB      -1.99934    -1.90112    -1.70309    -0.43376    -0.05108     0.08594
  largest force 6.8 meV/Å
point 4
DAV:  12    -0.632453455133E+03   -0.89980E-06   -0.56637E-06  5712   0.213E-02
   1 F= -.63245346E+03 E0= -.63245346E+03  d E =-.612775E-47  mag=    12.0000
  in kB      -2.13897    -2.11340    -1.94335    -0.59287    -0.00398     0.11248
  largest force 9.7 meV/Å
point 5
DAV:  14    -0.632453544527E+03   -0.19124E-06   -0.12149E-06  5112   0.106E-02
   1 F= -.63245354E+03 E0= -.63245354E+03  d E =-.360833E-43  mag=    12.0000
  in kB      -2.21062    -2.17643    -1.99614    -0.55521    -0.00012     0.10020
  largest force 7.6 meV/Å
point 6
DAV:  28    -0.632443107884E+03   -0.69908E-06   -0.51595E-06  5528   0.460E-02
   1 F= -.63244311E+03 E0= -.63244311E+03  d E =-.111331E-33  mag=    12.0000
  in kB      -2.31762    -2.30993    -2.04720    -0.36317     0.07503     0.04838
  largest force 43.1 meV/Å
point 7
DAV:  19    -0.632453311030E+03    0.11691E-06   -0.19375E-05  7616   0.338E-02
   1 F= -.63245331E+03 E0= -.63245331E+03  d E =-.620316E-35  mag=    12.0000
  in kB      -2.25760    -2.17350    -1.99654    -0.50931    -0.00134     0.07912
  largest force 11.8 meV/Å
point 8
DAV:  14    -0.632453480332E+03   -0.47456E-06   -0.18294E-06  5184   0.155E-02
   1 F= -.63245348E+03 E0= -.63245348E+03  d E =-.219969E-34  mag=    12.0000
  in kB      -2.21440    -2.15534    -1.98899    -0.53321    -0.00668     0.08839
  largest force 10.1 meV/Å
point 9
DAV:  14    -0.632453426304E+03   -0.28021E-06   -0.23781E-06  4944   0.206E-02
   1 F= -.63245343E+03 E0= -.63245343E+03  d E =-.121967E-33  mag=    12.0000
  in kB      -2.25135    -2.16538    -1.98389    -0.50417    -0.01207     0.07962
  largest force 11.8 meV/Å
point 10
DAV:  60    -0.632453541478E+03   -0.33209E-06   -0.18324E-05  6376   0.383E-02
   1 F= -.63245354E+03 E0= -.63245354E+03  d E =-.218671E-55  mag=    12.0000
  in kB      -2.20097    -2.15968    -1.97991    -0.56070     0.00329     0.09469
  largest force 2.7 meV/Å
point 11
DAV:  14    -0.632453545373E+03   -0.77023E-07   -0.52249E-07  4608   0.913E-03
   1 F= -.63245355E+03 E0= -.63245355E+03  d E =-.199847E-44  mag=    12.0000
  in kB      -2.22934    -2.18914    -2.00962    -0.55640    -0.00012     0.09797
  largest force 7.2 meV/Å
```

For ε₆ = −0.75%, the points were:

```
point 1
DAV:  41    -0.632452505975E+03   -0.16763E-06   -0.44458E-06  6128   0.248E-02
   1 F= -.63245251E+03 E0= -.63245251E+03  d E =-.955457E-58  mag=    12.0000
  in kB      -2.23084    -1.41741    -2.03316     1.17507    -0.11066    -0.07490
  largest force 72.4 meV/Å
point 2
DAV:  17    -0.632454578197E+03    0.20691E-06   -0.76638E-06  6160   0.280E-02
   1 F= -.63245458E+03 E0= -.63245458E+03  d E =-.285627E-44  mag=    12.0000
  in kB      -2.20650    -1.55222    -2.15998     0.18025     0.08535    -0.11177
  largest force 23.4 meV/Å
point 3
DAV:  15    -0.632454642195E+03   -0.16572E-05   -0.49874E-06  5664   0.198E-02
   1 F= -.63245464E+03 E0= -.63245464E+03  d E =-.649493E-38  mag=    12.0000
  in kB      -2.12184    -1.61596    -2.03619     0.41511     0.07553    -0.07776
  largest force 17.9 meV/Å
point 4
DAV:  14    -0.632454825956E+03    0.15329E-05   -0.92175E-06  7080   0.221E-02
   1 F= -.63245483E+03 E0= -.63245483E+03  d E =-.159982E-34  mag=    12.0000
  in kB      -2.28821    -1.67571    -2.22756     0.44521     0.01886    -0.09644
  largest force 13.9 meV/Å
point 5
DAV:  14    -0.632454889211E+03    0.13257E-05   -0.58324E-06  6032   0.203E-02
   1 F= -.63245489E+03 E0= -.63245489E+03  d E =-.155394E-32  mag=    12.0000
  in kB      -2.21536    -1.57950    -2.16030     0.36182     0.05371    -0.09846
  largest force 5.8 meV/Å
point 6
DAV:  14    -0.632454894232E+03   -0.16746E-06   -0.27510E-06  5616   0.154E-02
   1 F= -.63245489E+03 E0= -.63245489E+03  d E =-.171137E-31  mag=    12.0000
  in kB      -2.24218    -1.59962    -2.11888     0.36696     0.04965    -0.11762
  largest force 5.4 meV/Å
point 7
DAV:  14    -0.632454907785E+03   -0.33157E-07   -0.52970E-07  4608   0.115E-02
   1 F= -.63245491E+03 E0= -.63245491E+03  d E =-.134379E-30  mag=    12.0000
  in kB      -2.17370    -1.54609    -2.08814     0.38943     0.04046    -0.09428
  largest force 8.8 meV/Å
point 8
DAV:  45    -0.632454893037E+03   -0.17084E-05   -0.17653E-05  7600   0.228E-02
   1 F= -.63245489E+03 E0= -.63245489E+03  d E =-.166335E-60  mag=    12.0000
  in kB      -2.23241    -1.60703    -2.12890     0.36436     0.05140    -0.11158
  largest force 4.5 meV/Å
point 9
DAV:  14    -0.632454929782E+03    0.70097E-07   -0.26876E-06  5416   0.214E-02
   1 F= -.63245493E+03 E0= -.63245493E+03  d E =-.251767E-51  mag=    12.0000
  in kB      -2.17671    -1.53224    -2.10689     0.37056     0.04702    -0.09072
  largest force 7.8 meV/Å
point 10
DAV:  14    -0.632454912776E+03   -0.58428E-06   -0.11327E-06  4832   0.190E-02
   1 F= -.63245491E+03 E0= -.63245491E+03  d E =-.815796E-46  mag=    12.0000
  in kB      -2.23110    -1.60221    -2.13431     0.38931     0.04330    -0.10039
  largest force 6.7 meV/Å
point 11
DAV:  14    -0.632454921361E+03    0.88156E-07   -0.78409E-07  4608   0.120E-02
   1 F= -.63245492E+03 E0= -.63245492E+03  d E =-.360019E-42  mag=    12.0000
  in kB      -2.24814    -1.60325    -2.15453     0.35690     0.05170    -0.11061
  largest force 6.3 meV/Å
point 12
DAV:  14    -0.632454922963E+03   -0.21254E-06   -0.57598E-07  4656   0.132E-02
   1 F= -.63245492E+03 E0= -.63245492E+03  d E =-.227513E-39  mag=    12.0000
  in kB      -2.20629    -1.57900    -2.11914     0.38720     0.05040    -0.09222
  largest force 4.9 meV/Å
point 13
DAV:  14    -0.632454923847E+03   -0.55144E-07   -0.19577E-07  4224   0.694E-03
   1 F= -.63245492E+03 E0= -.63245492E+03  d E =-.225501E-37  mag=    12.0000
  in kB      -2.21518    -1.59195    -2.13171     0.38659     0.05008    -0.09096
  largest force 3.2 meV/Å
```

Less the offset, the relaxed stress is 0.018 0.014 -0.004 0.000 -0.010 0.056 GPa, and the opposite strain's 0.017 -0.046 0.008 -0.005 0.009 -0.039. Half their difference is 0.001 0.030 -0.006 0.003 -0.009 0.047 GPa. Doubled, that is 0.001 0.060 -0.012 0.005 -0.019 0.094 GPa, against the whole strain's 0.004 0.059 -0.012 0.006 -0.020 0.091. The difference has a part of 0.0010 GPa that is common to the three normal stresses, and at most 0.0031 GPa besides. The first is read as noise in the pressure, which any strain would have, and over a normal strain of 1% it is 0.10 GPa in a constant. The second holds noise as well as any curvature, and over the whole strain's smallest component, 1.5%, it is 0.21 GPa.

### The tensor

A least-squares fit of a tensor with the crystal's symmetry to all these stresses has 15 to spare. It leaves at most 0.21 GPa unexplained in a constant, and a standard deviation of 0.11 GPa. With the atoms relaxed it is, in GPa:

```
    22.7     13.8     13.3      0.0      0.3      0.2
    13.8     30.6     13.1      0.7      0.8      4.0
    13.3     13.1     29.0     -0.4     -0.5     -0.7
     0.0      0.7     -0.4      9.4     -1.3      0.4
     0.3      0.8     -0.5     -1.3      8.3     -1.3
     0.2      4.0     -0.7      0.4     -1.3      6.1
```

With the atoms clamped it is:

```
    53.1     18.9     18.3     -1.0      4.6      0.7
    18.9     57.0     22.6      2.2     -1.4      6.4
    18.3     22.6     58.7     -4.5     -2.1      0.6
    -1.0      2.2     -4.5     15.6     -0.9     -1.8
     4.6     -1.4     -2.1     -0.9     13.3     -0.9
     0.7      6.4      0.6     -1.8     -0.9     16.5
```

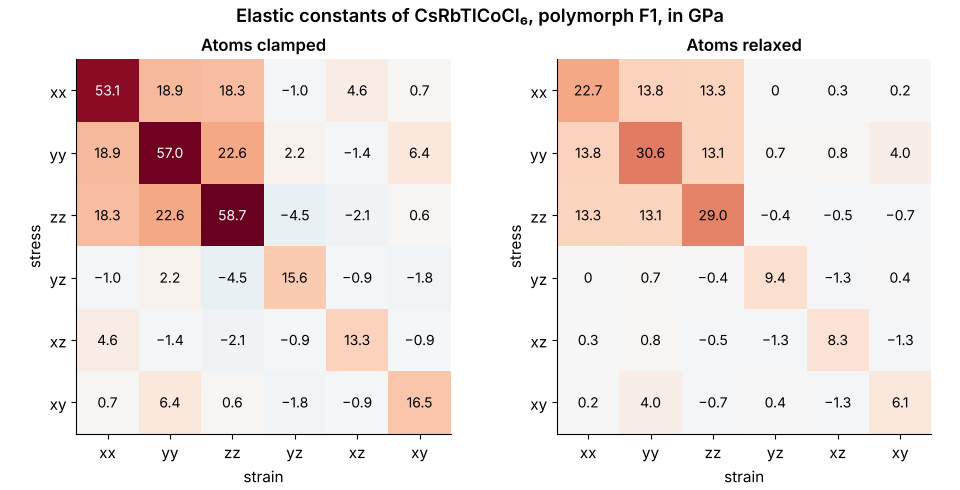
The elastic constants of polymorph F1 in GPa, with the atoms carried along by the strain (left) and after they relax (right). The atoms' own relaxation lowers the six diagonal constants by 38 to 63%.

The error bar of a constant is taken as the root of the summed squares of the fit's scatter and the change with the size of the strain, which is √(0.11² + 0.21²) = 0.24 GPa. A constant with an index of 1, 2 or 3 also has the noise in the pressure, which makes √(0.24² + 0.10²) = 0.26 GPa. It covers those alone, as far as the runs here test them. It leaves out the k-mesh, which wasn't tested, the cutoff, the Fourier grids, the limit on forces, the stress left in the unstrained cell, the functional's error and the effect of temperature.

A crystal is mechanically stable if every strain costs energy, which needs all six eigenvalues to be positive in Kelvin's form, where each shear's row and column is multiplied by √2. They are 7.7, 11.4, 15.7, 18.9, 21.6 and 54.7 GPa. It is mechanically stable, since the tensor's least eigenvalue is 7.7 GPa, for a strain in the proportions ε₁ = 0.2, ε₂ = −0.41, ε₃ = 0.17, ε₄ = 0.09, ε₅ = 0.4, ε₆ = 1. This tests uniform strains only. The atoms relax within each strained cell's own size and symmetry, so an unstable vibration need not show.

### A polycrystal's moduli

The compliance is the tensor's inverse. In 1/TPa it is:

```
   70.84   -24.22   -21.14     0.56     0.26    11.04
  -24.22    55.82   -15.44    -5.02   -12.73   -40.10
  -21.14   -15.44    51.80     3.90     9.08    18.72
    0.56    -5.02     3.90   109.05    17.38     0.19
    0.26   -12.73     9.08    17.38   130.91    36.37
   11.04   -40.10    18.72     0.19    36.37   200.55
```

Voigt's bound gives every grain the same strain. With A = C₁₁ + C₂₂ + C₃₃ = 82.4, B = C₁₂ + C₁₃ + C₂₃ = 40.1 and D = C₄₄ + C₅₅ + C₆₆ = 23.8 GPa, the bulk modulus is (A + 2B)/9 = 18.1 GPa and the shear modulus (A − B + 3D)/15 = 7.6 GPa. Reuss's bound gives every grain the same stress. The same sums of the compliance are A′ = 178.46, B′ = -60.81 and D′ = 440.50 per TPa, so the bulk modulus is 1/(A′ + 2B′) = 17.6 GPa and the shear modulus 15/(4A′ − 4B′ + 3D′) = 6.6 GPa.

Hill's means of the two bounds are K = 17.8 GPa and G = 7.1 GPa. Young's modulus is then 9KG/(3K + G) = 18.8 GPa, and Poisson's ratio (3K − 2G)/(6K + 2G) = 0.325. The universal index of anisotropy comes from the ratios of the bounds, as 5 × 7.574/6.583 + 18.065/17.591 − 6 = 0.78, where an isotropic solid has 0.

Pugh's ratio K/G is 2.52. The larger it is, the more easily the crystal shears for its resistance to compression.

### How it depends on direction

Written with four indices, C_ijkl is the entry of Voigt's matrix, and S_ijkl is that of the compliance above, halved for each of its two pairs of indices that is a shear. Along a unit vector n, Young's modulus is 1/(S_ijkl n_i n_j n_k n_l), and the linear compressibility, by which a pressure shortens that direction, is S_ijkk n_i n_j. The shear modulus and Poisson's ratio also depend on a second direction at right angles, so the table has their ranges. The squares of the three sound speeds are the eigenvalues of C_ijkl n_j n_l over the density. The directions are those of the conventional cell.

| direction | Young's modulus (GPa) | linear compressibility (1/TPa) | shear modulus (GPa) | Poisson's ratio | sound speeds (km/s) |
| --- | --- | --- | --- | --- | --- |
| [1 0 0] | 14.1 | 25.48 | 4.6 to 8.7 | 0.30 to 0.34 | 1.18, 1.52, 2.42 |
| [0 1 0] | 13.1 | 19.27 | 6.6 to 10.0 | 0.20 to 0.55 | 1.33, 1.62, 2.65 |
| [0 0 1] | 21.2 | 15.66 | 8.0 to 8.5 | 0.23 to 0.44 | 1.49, 1.52, 2.78 |
| [1 1 0] | 22.6 | 14.31 | 4.6 to 7.8 | 0.16 to 0.51 | 1.12, 1.43, 2.93 |
| [1 −1 0] | 12.4 | 26.75 | 5.1 to 9.6 | 0.23 to 0.43 | 1.22, 1.59, 2.40 |
| [1 0 1] | 25.5 | 19.78 | 4.6 to 6.5 | 0.15 to 0.34 | 1.17, 1.32, 2.83 |
| [1 0 −1] | 18.4 | 19.92 | 6.2 to 8.2 | 0.17 to 0.47 | 1.29, 1.52, 2.67 |
| [0 1 1] | 21.9 | 20.18 | 5.1 to 7.3 | 0.05 to 0.51 | 1.18, 1.43, 2.77 |
| [0 1 −1] | 19.3 | 16.23 | 5.6 to 10.4 | 0.07 to 0.62 | 1.28, 1.65, 2.80 |
| [1 1 1] | 15.7 | 14.07 | 6.3 to 10.4 | 0.19 to 0.59 | 1.36, 1.65, 2.68 |
| [1 1 −1] | 22.2 | 15.18 | 5.4 to 9.3 | 0.28 to 0.38 | 1.27, 1.56, 2.85 |
| [1 −1 1] | 16.7 | 21.21 | 5.9 to 7.2 | 0.10 to 0.54 | 1.28, 1.45, 2.71 |
| [1 −1 −1] | 17.1 | 25.68 | 5.1 to 6.9 | 0.13 to 0.43 | 1.22, 1.34, 2.58 |

Over all directions, given as Cartesian unit vectors, Young's modulus runs from 11.2 GPa along (-0.56, 0.82, 0.09) to 26.5 GPa along (0.35, 0.93, 0.12), and the linear compressibility runs from 13.34 per TPa along (0.40, 0.78, 0.48) to 27.94 per TPa along (0.91, -0.40, -0.11). The shear modulus runs from 3.9 to 10.7 GPa, and Poisson's ratio from 0.03 to 0.64.

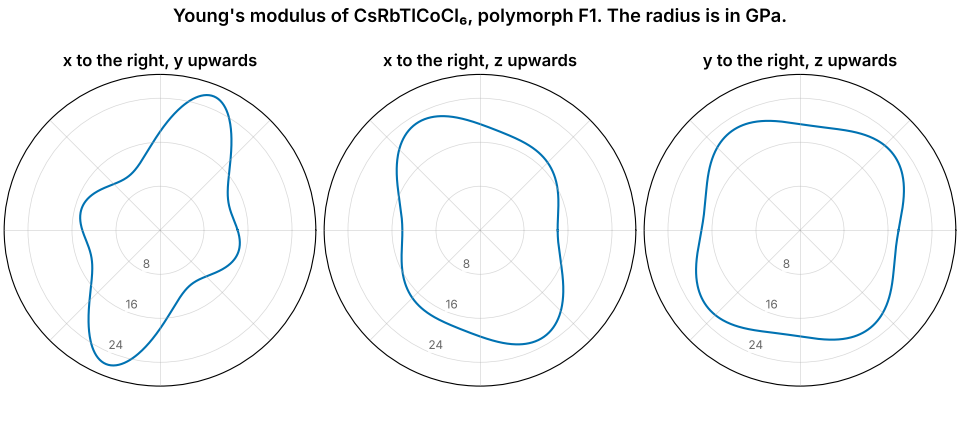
Young's modulus of polymorph F1 along each direction in the three Cartesian planes. An isotropic solid would give three equal circles. Over all directions, in these planes or not, it runs from 11.2 to 26.5 GPa.

### Sound and the Debye temperature

With the standard atomic masses, the cell's 2777.55 u in 1190.90 Å³ make a density ρ of 3.873 g/cm³. In a polycrystal the longitudinal speed is √((K + 4G/3)/ρ) = 2.653 km/s and the transverse √(G/ρ) = 1.352 km/s. With these as v_l and v_t, Debye's mean speed is v = [(2/v_t³ + 1/v_l³)/3]^(−1/3) = 1.515 km/s. Averaging the single crystal's own 1/v³ over directions gives 1.499 km/s instead. With 40 atoms in the cell, Debye's wave number is k_D = (6π² N/V)^(1/3) = 1.2576 per Å, and the Debye temperature is ħ k_D v/k_B = 146 K. It governs the lattice's heat capacity at low temperatures, and ignores the optical branches.

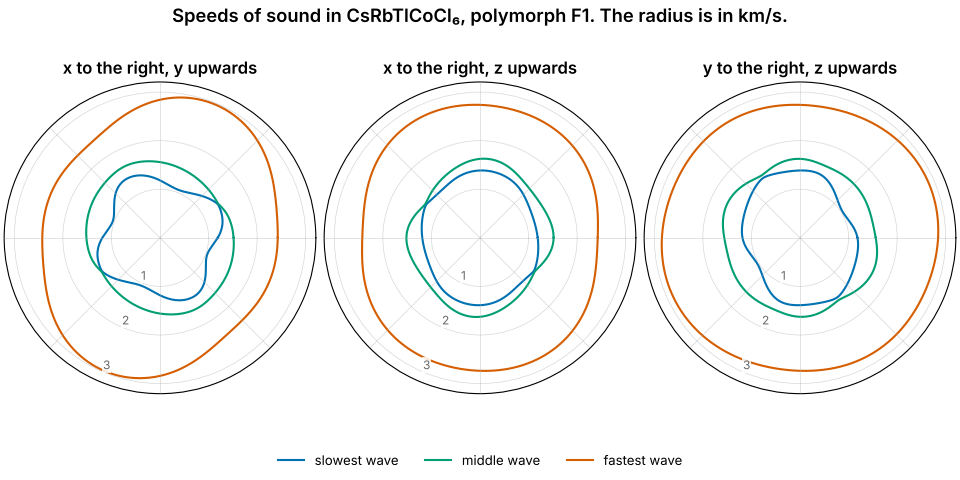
The phase speeds of the three sound waves of polymorph F1 along each direction in the three Cartesian planes. In these planes the slowest falls to 1.03 km/s, and the fastest reaches 2.97 km/s.

For error bars, the working above was repeated on 1,000 tensors. In each, every independent constant was shifted by a Gaussian draw with a standard deviation of 0.24 GPa. The noise in the pressure, 0.10 GPa, was drawn once for all the constants whose indices are both at most 3, and separately for each that has one such index. Half the range that holds the middle 68% of the results gives K = 17.8 ± 0.1 GPa, G = 7.1 ± 0.1 GPa, a Young's modulus of 18.8 ± 0.3 GPa, a Poisson's ratio of 0.325 ± 0.003, a longitudinal speed of 2.65 ± 0.01 km/s, a transverse speed of 1.35 ± 0.01 km/s and a Debye temperature of 146 ± 1 K. These leave out the uncertainty of Hill's mean itself, which the bounds put within ±0.2 GPa for K and ±0.5 GPa for G.

### Films

A film that is held to a substrate has an equal strain e in its plane and no stress on its faces. Its energy per volume is M e², where M is the plane's biaxial modulus, and its strain along the normal is proportional to e. The tensor gives these for the low-index planes:

| plane | biaxial modulus (GPa) | normal strain over e | energy at a misfit of 2% (meV/atom) |
| --- | --- | --- | --- |
| (1 0 0) | 23.4 | -1.15 | 1.7 |
| (0 1 0) | 29.7 | -0.81 | 2.2 |
| (0 0 1) | 28.3 | -0.91 | 2.1 |
| (1 1 0) | 24.6 | -0.99 | 1.8 |
| (1 0 1) | 24.7 | -1.04 | 1.8 |
| (1 0 −1) | 28.8 | -1.00 | 2.1 |
| (1 −1 0) | 25.4 | -1.25 | 1.9 |
| (0 1 1) | 27.7 | -0.89 | 2.1 |
| (0 1 −1) | 27.6 | -0.89 | 2.1 |
| (1 1 1) | 23.7 | -1.03 | 1.8 |
| (1 1 −1) | 28.2 | -0.87 | 2.1 |
| (1 −1 1) | 36.7 | -0.73 | 2.7 |
| (1 −1 −1) | 33.4 | -0.86 | 2.5 |

### How far to trust it

These are the constants of a perfect crystal at 0 K without vibrations. Warming usually softens a crystal, and pores soften a polycrystal much more. No error bar here covers the functional's own error. The cell has no centre of inversion, so a strain may polarise it. These constants are at zero electric field, and the sound speeds leave out the stiffening that such a polarisation would bring.

## Compression and biaxial strain of CsRbTlCoCl6, polymorph F1

The elastic constants hold for small strains. These calculations go further, to see how the crystal stiffens under pressure, which of its bonds give way, and what it would cost to hold it to a substrate. They also follow its gap.

This polymorph has several orderings, and the values are for one of them: F1-64, 40 atoms in P1, standing for 39% of the weight at 300 K.

### The set-up

The settings and the unstrained structure are those of the elastic constants: VASP with plane waves up to 600 eV and r²SCAN+rVV10 with a Hubbard U of 2.2 eV on Co's d shell (fitted to HSE06's moment), in a cell of 40 atoms with a 2×2×2 k-mesh. There is no spin–orbit coupling. The spins are parallel, since no other order had been established for this structure in a cell of this size. Normal stresses first have the finite basis's offset taken off, which the strained cells put at 0.205 GPa, with tension positive, times the unstrained volume over the cell's own. The unstrained cell keeps a stress of 0.030 -0.008 0.009 -0.002 0.000 0.007 GPa, with tension positive and in the order xx, yy, zz, yz, xz, xy. All pressures, stresses and energies here are counted from the unstrained cell's. A gap is the least over the k-mesh and the two k-points at which an earlier k-mesh had its band edges, so an edge that moved elsewhere, or to another k-point that was equivalent before the strain, would be missed. That earlier run had no U, so the true gap may be smaller even at rest. The k-points are in the calculated cell's reciprocal vectors. A relaxation starts from a guess in the open learned potential PET-OMat, as far as that stays near the start, and DFT takes it to forces under 10 meV/Å, or 20 after eight points. One that doesn't get there may end by repeating its best geometry. For each point the listings have VASP's last cycle, its energy in eV and its stress, and then the largest force. The stress is in kbar, in the order xx, yy, zz, xy, yz, zx, and is positive in compression, so a tenth of the mean of the first three is a pressure in GPa. The unstrained cell's last point was:

```
DAV:  14    -0.632455476552E+03   -0.15696E-05   -0.34536E-06  5625   0.101E-02
   1 F= -.63245548E+03 E0= -.63245548E+03  d E =-.138290E-48  mag=    12.0000
  in kB      -2.34851    -1.96584    -2.13329    -0.06592     0.02425    -0.00368
```

The levels, in eV, are:

```
on the mesh  k = 0.5000 0.0000 0.5000  spin 2  highest filled 0.5748  lowest empty 2.4470
on the mesh  k = 0.0000 0.0000 0.0000  spin 2  highest filled 0.5552  lowest empty 2.4002
at an edge   k = 0.3333 0.0000 0.0000  spin 1  highest filled 0.1527  lowest empty 2.5234
at an edge   k = 0.0000 0.0000 0.0000  spin 1  highest filled 0.1627  lowest empty 2.4373
at an edge   k = 0.3333 0.0000 0.0000  spin 2  highest filled 0.5665  lowest empty 2.4652
at an edge   k = 0.0000 0.0000 0.0000  spin 2  highest filled 0.5553  lowest empty 2.4003
```

The gap is 2.4002 − 0.5748 = 1.8254 eV.

### Under pressure

At each pressure the cell and the atoms relax to the least enthalpy, E + PV. The cell keeps its atoms and whatever symmetry it has, so a transition that needs a larger or less symmetric one would not show. Space groups are those found within 0.01 Å.

At a target of 0.50 GPa the points were:

```
point 1
DAV:  40    -0.632414910078E+03   -0.19524E-05   -0.14319E-05  7048   0.396E-02
   1 F= -.63241491E+03 E0= -.63241491E+03  d E =-.361937E-86  mag=    12.0000
  in kB       2.56384     2.83109     2.65771    -0.09667    -0.01024     0.01667
  largest force 15.2 meV/Å
point 2
DAV:  13    -0.632412372235E+03   -0.11278E-05   -0.82394E-06  6480   0.273E-02
   1 F= -.63241237E+03 E0= -.63241237E+03  d E =-.416057E-62  mag=    12.0000
  in kB       2.30317     2.67626     2.55237    -0.06063     0.01287    -0.01237
  largest force 11.8 meV/Å
point 3
DAV:  15    -0.632404261002E+03   -0.17374E-05   -0.81530E-06  6192   0.637E-02
   1 F= -.63240426E+03 E0= -.63240426E+03  d E =-.443706E-57  mag=    12.0000
  in kB       3.02424     3.45756     3.30192    -0.06380     0.03848    -0.00476
  largest force 16.6 meV/Å
point 4
DAV:   9    -0.632409421174E+03    0.35922E-06   -0.17186E-05  7432   0.293E-02
   1 F= -.63240942E+03 E0= -.63240942E+03  d E =-.131243E-52  mag=    12.0000
  in kB       2.30871     2.56620     2.63382     0.01118     0.04359    -0.02694
  largest force 11.6 meV/Å
point 5
DAV:   9    -0.632403364026E+03    0.78704E-07   -0.62870E-06  6872   0.241E-02
   1 F= -.63240336E+03 E0= -.63240336E+03  d E =-.365717E-51  mag=    12.0000
  in kB       3.80372     4.29217     4.13880    -0.04841     0.06914    -0.03713
  largest force 13.6 meV/Å
point 6
DAV:  12    -0.632408680543E+03    0.17768E-05   -0.17754E-05  9064   0.274E-02
   1 F= -.63240868E+03 E0= -.63240868E+03  d E =-.724068E-48  mag=    12.0000
  in kB       3.10725     3.58644     3.27643    -0.10793     0.03912    -0.00577
  largest force 7.6 meV/Å
point 7
DAV:  11    -0.632409448450E+03   -0.19126E-05   -0.13079E-05  6744   0.567E-02
   1 F= -.63240945E+03 E0= -.63240945E+03  d E =-.316856E-45  mag=    12.0000
  in kB       2.77889     3.25377     2.95637    -0.11477     0.01376     0.01101
  largest force 13.0 meV/Å
point 8
DAV:   8    -0.632410470780E+03   -0.14824E-05   -0.17032E-05  7720   0.299E-02
   1 F= -.63241047E+03 E0= -.63241047E+03  d E =-.239057E-43  mag=    12.0000
  in kB       2.62955     3.23408     2.93639    -0.10036    -0.03476     0.00543
  largest force 11.0 meV/Å
point 9
DAV:   8    -0.632410699692E+03   -0.11448E-05   -0.15576E-05  7352   0.295E-02
   1 F= -.63241070E+03 E0= -.63241070E+03  d E =-.917468E-43  mag=    12.0000
  in kB       2.74317     3.08476     2.82907    -0.08410     0.01362     0.02449
  largest force 12.6 meV/Å
```

The last point's cell, positions and forces are:

```
  volume of cell :     1160.36
      direct lattice vectors                 reciprocal lattice vectors
    10.413258151 -0.015956503  0.097620871     0.095693864  0.024609996  0.040030180
    -2.835307897 11.008502697  0.010051382    -0.000375478  0.090692063  0.054876304
    -2.645527985 -6.110885027 10.081135147    -0.000926279 -0.000328736  0.098752831

 POSITION                                       TOTAL-FORCE (eV/Angst)
 -----------------------------------------------------------------------------------
      3.78263      3.28380      7.05615        -0.000943     -0.000548      0.001382
      2.24004      0.74222      9.52095        -0.000284     -0.002786      0.004132
      2.47872      4.31617     10.12609         0.000080      0.001490      0.001069
      5.16152     -1.36037      8.30937         0.002503      0.001938      0.000091
      6.32308      8.53879      2.65903        -0.001483     -0.003292      0.000110
      2.68917      4.21455      0.90193        -0.000143      0.000269     -0.003305
      6.33933     -2.48253      5.14481        -0.001707      0.007185      0.002062
      5.71422      2.12124      9.86115        -0.008389      0.003220      0.001665
      5.17422     -0.61949      2.51625        -0.000747     -0.000147     -0.001427
      5.45978      5.61618      4.40071        -0.001897      0.000708      0.000016
     -0.71453      2.89133      0.35862         0.003991     -0.002525     -0.001010
     -0.59677     -0.73037      5.66173         0.000133     -0.001497     -0.000077
     -0.10619      6.39156      1.85552        -0.001042     -0.001950      0.000991
     -1.74084      3.76020      4.08409         0.000480     -0.005421      0.001383
     -1.50215      7.25668      4.98232        -0.000373     -0.004467     -0.000447
      1.05754      1.46724      3.14529        -0.000472      0.001022     -0.002627
     -0.14686      5.45611      7.71427         0.002525      0.000565      0.000839
      6.68097      1.08276      5.81646        -0.000348      0.003811     -0.004575
      2.56303      0.68340      0.10836         0.000733      0.000603     -0.000007
      1.74066      5.14824      4.69681        -0.001474      0.000978      0.003017
     -1.47771     -3.59955      7.48043         0.001487     -0.000622     -0.000303
     -1.04062      2.51812      9.55080         0.000734      0.001184      0.000493
      3.17800     -0.33845      5.45317        -0.001328      0.003226     -0.001390
      6.04258      2.34676      0.72635         0.000084     -0.001090     -0.000333
      5.29879     -0.66188      6.14612         0.003434     -0.012155     -0.000407
      3.60714      2.51297      9.18574         0.009989      0.000893     -0.001234
      1.35391      2.39796      1.09971        -0.003205     -0.001877      0.002125
     -0.34250      5.52834      3.94683         0.001686      0.005734      0.001482
      8.30661      0.76609      2.96524        -0.000621      0.006249      0.002796
      5.80751     -4.56904      7.63573        -0.006025     -0.003264      0.001568
      3.10287      7.15035      2.21796         0.005772      0.001208     -0.004858
      7.24520      5.41847      1.42200        -0.000210      0.003722     -0.004900
     -3.32914      4.09650      7.15513        -0.001516      0.000735      0.000955
      0.64656      2.25547      6.45971        -0.001172      0.000155      0.000633
      4.20784      2.55459      3.74530         0.002206     -0.001294      0.001628
      1.75239     -2.23717      8.01715        -0.001872     -0.000719      0.000767
     -0.89448      9.45278      2.52981        -0.000739     -0.001058     -0.002036
     -2.34642     -0.60826      8.93695         0.001082     -0.000166     -0.000295
      6.21048      7.94535      5.11508         0.000323      0.000301     -0.000346
      2.41635     10.98191      0.08528        -0.001253     -0.000319      0.000370
 -----------------------------------------------------------------------------------
    total drift:                                0.017193      0.020888      0.005538
```

The levels, in eV, are:

```
on the mesh  k = 0.5000 0.0000 0.5000  spin 2  highest filled 0.7815  lowest empty 2.6374
on the mesh  k = 0.0000 0.0000 0.0000  spin 2  highest filled 0.7599  lowest empty 2.5877
at an edge   k = 0.3333 0.0000 0.0000  spin 1  highest filled 0.3639  lowest empty 2.7164
at an edge   k = 0.0000 0.0000 0.0000  spin 1  highest filled 0.3731  lowest empty 2.6260
at an edge   k = 0.3333 0.0000 0.0000  spin 2  highest filled 0.7734  lowest empty 2.6546
at an edge   k = 0.0000 0.0000 0.0000  spin 2  highest filled 0.7600  lowest empty 2.5877
```

The gap is 2.5877 − 0.7815 = 1.8062 eV.

At a target of 1.50 GPa the points were:

```
point 1
DAV:  56    -0.632142011910E+03   -0.33516E-05   -0.23147E-05  5696   0.417E-02
   1 F= -.63214201E+03 E0= -.63214201E+03  d E =-.324345E-84  mag=    11.9998
  in kB      12.55947    12.60458    12.44730    -0.17449    -0.09980     0.03787
  largest force 33.1 meV/Å
point 2
DAV:  52    -0.632128916303E+03   -0.51223E-07   -0.13856E-05  7050   0.329E-02
   1 F= -.63212892E+03 E0= -.63212892E+03  d E =-.110543E-83  mag=    12.0000
  in kB      12.37381    12.80987    12.62227    -0.06597     0.01073    -0.00243
  largest force 9.0 meV/Å
```

The last point's cell, positions and forces are:

```
  volume of cell :     1113.28
      direct lattice vectors                 reciprocal lattice vectors
    10.218056400 -0.003654200  0.108083100     0.097447542  0.024731504  0.040393885
    -2.769350700 10.891411600  0.012512400    -0.000554259  0.091610776  0.055496355
    -2.591713300 -6.045501100  9.953745000    -0.001057441 -0.000383708  0.099956319

 POSITION                                       TOTAL-FORCE (eV/Angst)
 -----------------------------------------------------------------------------------
      3.72861      3.25032      6.94385        -0.001308     -0.002983      0.008359
      2.17374      0.73247      9.39486         0.005032      0.003442     -0.000729
      2.48525      4.28766     10.00708         0.002330     -0.007094     -0.003961
      5.05018     -1.32566      8.24011         0.001733     -0.002201     -0.003452
      6.21227      8.44065      2.60385        -0.001943     -0.002752     -0.004121
      2.67608      4.19622      0.90320         0.001274     -0.003474      0.001937
      6.19254     -2.45452      5.09386        -0.003053      0.002664      0.000247
      5.66992      2.07058      9.71894        -0.004625      0.003061     -0.000523
      5.08834     -0.61028      2.52143         0.000716     -0.000021      0.003022
      5.35015      5.55165      4.37297        -0.001604     -0.001715      0.002863
     -0.74581      2.88601      0.37246         0.002093      0.003539      0.003287
     -0.55963     -0.71490      5.56769         0.000032      0.001662     -0.002970
     -0.08492      6.31623      1.81568        -0.002174     -0.004478      0.006891
     -1.73903      3.70033      4.02116         0.003582      0.001204      0.001177
     -1.43215      7.17687      4.93038        -0.000136     -0.006350     -0.004916
      1.03806      1.47376      3.13903         0.002218     -0.001066     -0.006969
     -0.12456      5.40308      7.59456         0.001035     -0.000260     -0.002684
      6.60659      1.08662      5.79870         0.002717     -0.000573      0.001233
      2.49178      0.67618      0.11646        -0.004023      0.002860     -0.000802
      1.76281      5.06442      4.63716        -0.004029      0.002640     -0.001170
     -1.44665     -3.54216      7.42577        -0.000428      0.002217      0.002085
     -1.02377      2.48262      9.45408         0.000580     -0.001176      0.000301
      3.07787     -0.29664      5.39581        -0.002517      0.002541      0.002177
      5.94967      2.34468      0.70902         0.001570      0.000151      0.002101
      5.18672     -0.62625      6.08907         0.002748     -0.001071      0.000317
      3.56846      2.47060      9.06123        -0.003121      0.002334     -0.001869
      1.31607      2.40943      1.10242        -0.002167      0.000122      0.003774
     -0.31174      5.43691      3.88955         0.002009     -0.000161     -0.001451
      8.15190      0.75224      2.94132        -0.000401      0.001979      0.001392
      5.70478     -4.50741      7.55600        -0.001983      0.001823      0.000264
      3.06307      7.08463      2.20602         0.000420     -0.000544     -0.000038
      7.09503      5.36146      1.43081        -0.001333     -0.002521      0.002071
     -3.24964      4.07804      7.06638        -0.000647     -0.000718     -0.002281
      0.61356      2.23170      6.40480        -0.000800      0.002161     -0.001923
      4.16963      2.52865      3.68834         0.001007      0.001993     -0.000855
      1.71994     -2.21352      7.92064         0.003305     -0.001058      0.001307
     -0.86519      9.35329      2.50673         0.003153      0.005602     -0.000234
     -2.28130     -0.53771      8.77495        -0.004181     -0.002584      0.000154
      6.11160      7.86590      5.06702        -0.000348      0.000893     -0.002034
      2.38556     10.87315      0.09305         0.003265     -0.000090     -0.001978
 -----------------------------------------------------------------------------------
    total drift:                                0.003836      0.007162      0.004543
```

The levels, in eV, are:

```
on the mesh  k = 0.5000 0.0000 0.5000  spin 2  highest filled 1.1208  lowest empty 2.9719
on the mesh  k = 0.0000 0.0000 0.0000  spin 2  highest filled 1.0961  lowest empty 2.9153
at an edge   k = 0.3333 0.0000 0.0000  spin 1  highest filled 0.7102  lowest empty 3.0559
at an edge   k = 0.0000 0.0000 0.0000  spin 1  highest filled 0.7196  lowest empty 2.9567
at an edge   k = 0.3333 0.0000 0.0000  spin 2  highest filled 1.1128  lowest empty 2.9865
at an edge   k = 0.0000 0.0000 0.0000  spin 2  highest filled 1.0961  lowest empty 2.9155
```

The gap is 2.9153 − 1.1208 = 1.7945 eV.

At a target of 2.00 GPa the points were:

```
point 1
DAV:  44    -0.631937657106E+03   -0.15043E-05   -0.73679E-06  5928   0.436E-02
   1 F= -.63193766E+03 E0= -.63193766E+03  d E =-.683735E-76  mag=    12.0000
  in kB      17.46894    17.46279    17.29654    -0.17712    -0.12573     0.05348
  largest force 45.7 meV/Å
point 2
DAV:  17    -0.631914885141E+03    0.42340E-06   -0.12619E-05  7080   0.275E-02
   1 F= -.63191489E+03 E0= -.63191489E+03  d E =-.860229E-64  mag=    12.0000
  in kB      16.97220    17.31522    17.21329    -0.09173     0.03733    -0.00730
  largest force 22.6 meV/Å
point 3
DAV:  28    -0.631841476815E+03   -0.10085E-05   -0.71126E-06  6168   0.304E-02
   1 F= -.63184148E+03 E0= -.63184148E+03  d E =-.162478E-61  mag=    12.0000
  in kB      17.97244    19.11607    18.81388    -0.11787     0.12180    -0.10918
  largest force 47.6 meV/Å
point 4
DAV:  26    -0.631897054314E+03   -0.12999E-05   -0.18032E-05  7552   0.268E-02
   1 F= -.63189705E+03 E0= -.63189705E+03  d E =-.959713E-50  mag=    12.0000
  in kB      17.55451    18.13016    17.90317    -0.06326     0.01287    -0.01534
  largest force 9.9 meV/Å
point 5
DAV:  14    -0.631903287231E+03    0.16127E-05   -0.16068E-05  6400   0.322E-02
   1 F= -.63190329E+03 E0= -.63190329E+03  d E =-.882773E-50  mag=    12.0000
  in kB      17.65178    18.33016    18.02943    -0.10560     0.02467    -0.01337
  largest force 18.4 meV/Å
point 6
DAV:  42    -0.631897090631E+03   -0.19837E-05   -0.71164E-06  7232   0.236E-02
   1 F= -.63189709E+03 E0= -.63189709E+03  d E =-.690549-102  mag=    12.0000
  in kB      17.61865    18.24422    17.99357    -0.06706     0.01835    -0.02898
  largest force 9.9 meV/Å
point 7
DAV:  13    -0.631915252281E+03   -0.16318E-05   -0.13623E-05  7280   0.287E-02
   1 F= -.63191525E+03 E0= -.63191525E+03  d E =-.717995E-82  mag=    12.0000
  in kB      17.57050    17.88821    17.72570    -0.07508     0.01373     0.00280
  largest force 12.1 meV/Å
point 8
DAV:  13    -0.631927502507E+03   -0.16536E-05   -0.10983E-05  5992   0.247E-02
   1 F= -.63192750E+03 E0= -.63192750E+03  d E =-.171600E-70  mag=    12.0000
  in kB      17.27779    17.57210    17.42301    -0.04929     0.01399    -0.00345
  largest force 9.7 meV/Å
point 9
DAV:  13    -0.631918487080E+03   -0.19884E-05   -0.50142E-06  5872   0.265E-02
   1 F= -.63191849E+03 E0= -.63191849E+03  d E =-.219310E-64  mag=    12.0000
  in kB      17.30643    17.69666    17.54504    -0.06197     0.03071    -0.00648
  largest force 21.7 meV/Å
point 10
DAV:   8    -0.631913885125E+03   -0.15740E-05   -0.14117E-05  9800   0.331E-02
   1 F= -.63191389E+03 E0= -.63191389E+03  d E =-.226821E-61  mag=    12.0000
  in kB      17.35885    17.79989    17.66086    -0.05251     0.05376     0.01431
  largest force 7.0 meV/Å
```

The last point's cell, positions and forces are:

```
  volume of cell :     1093.13
      direct lattice vectors                 reciprocal lattice vectors
    10.122740555 -0.001839878  0.110823899     0.098347688  0.024807062  0.040582514
    -2.741553169 10.852559997  0.009986651    -0.000594276  0.091942678  0.055808008
    -2.565381741 -6.026078152  9.900536496    -0.001100278 -0.000370426  0.100494064

 POSITION                                       TOTAL-FORCE (eV/Angst)
 -----------------------------------------------------------------------------------
      3.68910      3.23683      6.89289         0.000372     -0.003807      0.002255
      2.13699      0.72359      9.33031        -0.000479     -0.000154      0.001879
      2.48334      4.27394      9.95187         0.000975     -0.001718     -0.002316
      5.00280     -1.32125      8.21083         0.000242     -0.000213      0.000802
      6.14895      8.40504      2.57254        -0.001346     -0.002663     -0.002889
      2.68516      4.18647      0.91451        -0.001952     -0.001130     -0.002786
      6.11350     -2.45099      5.07131        -0.000400      0.003055      0.001002
      5.63699      2.05052      9.65553        -0.000125     -0.000742      0.000535
      5.04746     -0.60737      2.52407        -0.000259     -0.000427      0.000780
      5.28894      5.52960      4.35589        -0.001201     -0.001388      0.004747
     -0.74979      2.89171      0.38375         0.000677     -0.000359      0.000156
     -0.53913     -0.71439      5.52180         0.003875      0.001304     -0.005728
     -0.08128      6.28644      1.79446        -0.002982     -0.002436      0.001855
     -1.74464      3.67746      3.98979        -0.001825     -0.002860      0.000138
     -1.40642      7.14627      4.89833         0.000239     -0.003186     -0.000821
      1.03653      1.47368      3.13529         0.000397      0.002837     -0.002281
     -0.12175      5.38159      7.53814         0.001488      0.000308     -0.001124
      6.57596      1.08054      5.79836         0.003110      0.001308      0.000230
      2.45634      0.67424      0.11510        -0.001430      0.001668      0.001450
      1.76456      5.03164      4.60720        -0.001992     -0.001843     -0.001262
     -1.43549     -3.52041      7.40019         0.001915      0.002853      0.002426
     -1.01940      2.47052      9.41279        -0.000247     -0.001562      0.000964
      3.03197     -0.27634      5.37751         0.003134      0.001594      0.001491
      5.90973      2.33941      0.69895         0.001051      0.001015     -0.001024
      5.13522     -0.61479      6.06715        -0.001312     -0.002150     -0.000516
      3.53935      2.44967      9.00248        -0.000239      0.000411     -0.001593
      1.30878      2.41730      1.10673         0.001476     -0.000968      0.000831
     -0.30466      5.39908      3.85937         0.001455      0.003438     -0.001248
      8.07962      0.74499      2.92876         0.001422      0.002244      0.001302
      5.65104     -4.48944      7.52325        -0.003303      0.000664      0.002254
      3.03598      7.06376      2.19478         0.000267      0.004091     -0.000405
      7.01142      5.34274      1.42976        -0.002442      0.002203     -0.001263
     -3.22251      4.07451      7.02434         0.000293     -0.000466     -0.000447
      0.58319      2.22467      6.37432         0.000547     -0.000217     -0.000235
      4.16010      2.51548      3.66799        -0.000937      0.000029     -0.000337
      1.70713     -2.21383      7.87689        -0.000036     -0.000526      0.000712
     -0.85187      9.32245      2.49418        -0.000393     -0.000038      0.000816
     -2.24496     -0.52177      8.71117        -0.000014      0.000346      0.000104
      6.05327      7.83756      5.03827         0.000225     -0.000412     -0.000375
      2.36747     10.83625      0.09116        -0.000246     -0.000102     -0.000080
 -----------------------------------------------------------------------------------
    total drift:                                0.000668      0.008916      0.004448
```

The levels, in eV, are:

```
on the mesh  k = 0.5000 0.0000 0.5000  spin 2  highest filled 1.2740  lowest empty 3.1296
on the mesh  k = 0.0000 0.0000 0.0000  spin 2  highest filled 1.2482  lowest empty 3.0695
at an edge   k = 0.3333 0.0000 0.0000  spin 1  highest filled 0.8664  lowest empty 3.2150
at an edge   k = 0.0000 0.0000 0.0000  spin 1  highest filled 0.8787  lowest empty 3.1114
at an edge   k = 0.3333 0.0000 0.0000  spin 2  highest filled 1.2666  lowest empty 3.1420
at an edge   k = 0.0000 0.0000 0.0000  spin 2  highest filled 1.2482  lowest empty 3.0694
```

The gap is 3.0694 − 1.2740 = 1.7954 eV.

Together, the points are:

| pressure (GPa) | volume (Å³/atom) | energy (meV/atom) | a, b, c (Å) | space group | gap (eV) | cell's moment (μB) | largest atom's moment (μB) | Co–Cl (Å) | Cs–Cl (Å) | Rb–Cl (Å) | Tl–Cl (Å) |
| --- | --- | --- | --- | --- | --- | --- | --- | --- | --- | --- | --- |
| 0.000 | 29.773 | 0.00 | 10.5361, 11.4621, 12.1716 | P1 | 1.825 | 12.00 | 2.60 | 2.2813 | 3.5496 | 3.4204 | 2.9795 |
| 0.509 | 29.009 | 1.12 | 10.4137, 11.3678, 12.0818 | P1 | 1.806 | 12.00 | 2.59 | 2.2762 | 3.5152 | 3.3879 | 2.9689 |
| 1.489 | 27.832 | 8.16 | 10.2186, 11.2380, 11.9307 | P1 | 1.794 | 12.00 | 2.58 | 2.2670 | 3.4626 | 3.3384 | 2.9506 |
| 1.994 | 27.328 | 13.54 | 10.1233, 11.1935, 11.8708 | P1 | 1.795 | 12.00 | 2.58 | 2.2621 | 3.4406 | 3.3175 | 2.9423 |

By 1.99 GPa the crystal's lengths have changed by -2.82% on average, and its mean bond lengths by -0.84% for Co–Cl, -3.07% for Cs–Cl, -3.01% for Rb–Cl and -1.25% for Tl–Cl. The columns of bonds follow the same pairs of atoms at every pressure, those that at rest are within 1.2 times an atom's nearest distance and under 1 Å longer than the sum of the covalent radii, or else under 1.1 times that sum, counting only a cation's distances to anions.

The Birch–Murnaghan equation of third order is P = (3K/2)(x⁷ − x⁵)[1 + (3/4)(K′ − 4)(x² − 1)], with x = (V₀/V)^(1/3). With V₀ held at 29.773 Å³/atom, a fit to 4 points gives K = 18.19 ± 0.03 GPa and K′ = 5.76 ± 0.05, where the error bars are the standard errors of the fit. It returns the pressures 0.000 0.509 1.489 1.994 GPa, and misses none by more than 0.001. A single crystal under pressure has the same stress everywhere, so K should equal Reuss's bound from the elastic tensor, which is 17.6 GPa.

The parabola through the three points nearest to zero pressure gives the gap a slope of -46.5 ± 5.6 meV/GPa. Against the logarithm of the volume the slope, which is the gap's deformation potential, is +0.92 ± 0.03 eV. The error bar is the largest change as further points join the fit.

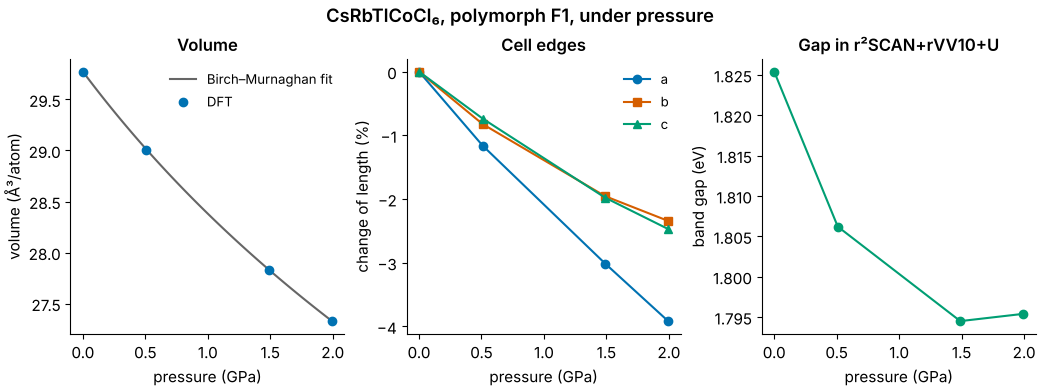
The volume of polymorph F1 against pressure (left), and the change in its cell's edges (middle) and its gap in DFT (right). That is the conventional P1 cell of these runs, whose a, b and c at rest are 10.54, 11.46 and 12.17 Å. At 1.99 GPa the volume is 8.2% smaller than at rest.

### As a strained film

The (0 0 1) planes are the lattice's most widely spaced, with the normal (-0.01, 0.00, 1.00), and are the one orientation tried for a film. That plane is stretched or squeezed equally in all directions, as a substrate would hold it, with a positive misfit for a stretch, while the atoms, the thickness and the tilt of the cell's third axis relax. The cell is bulk crystal, with no surface or interface.

At a misfit of -2.0% the points were:

```
point 1
DAV:  39    -0.632362031496E+03   -0.16509E-05   -0.65446E-06  6640   0.241E-02
   1 F= -.63236203E+03 E0= -.63236203E+03  d E =-.145697E-90  mag=    12.0000
  in kB       2.98014     4.55308    -2.52800     1.09677     0.15927     0.12219
  largest force 27.9 meV/Å
point 2
DAV:  18    -0.632365604455E+03   -0.95263E-06   -0.18836E-05  8376   0.289E-02
   1 F= -.63236560E+03 E0= -.63236560E+03  d E =-.352582E-56  mag=    12.0000
  in kB       3.09953     4.97253    -2.24727     0.95600    -0.00881     0.04516
  largest force 14.6 meV/Å
point 3
DAV:  18    -0.632364173943E+03   -0.63680E-06   -0.60053E-06  6328   0.211E-02
   1 F= -.63236417E+03 E0= -.63236417E+03  d E =-.108973E-42  mag=    12.0000
  in kB       3.42168     5.26786    -2.09286     0.96369     0.03126     0.04099
  largest force 21.2 meV/Å
point 4
DAV:  38    -0.632365616796E+03   -0.19068E-05   -0.16064E-05  8072   0.281E-02
   1 F= -.63236562E+03 E0= -.63236562E+03  d E =-.449758E-89  mag=    12.0000
  in kB       3.19715     5.08470    -2.21112     0.95225     0.01287     0.04606
  largest force 10.9 meV/Å
point 5
DAV:  14    -0.632365935335E+03   -0.15076E-05   -0.18812E-05  8432   0.273E-02
   1 F= -.63236594E+03 E0= -.63236594E+03  d E =-.127977E-68  mag=    12.0000
  in kB       3.16571     5.01520    -2.17561     1.06133     0.06569     0.03545
  largest force 8.2 meV/Å
point 6
DAV:  13    -0.632365798812E+03   -0.12457E-05   -0.51504E-06  5760   0.192E-02
   1 F= -.63236580E+03 E0= -.63236580E+03  d E =-.207138E-60  mag=    12.0000
  in kB       3.06153     4.93862    -2.32493     0.98306     0.04069     0.06049
  largest force 9.1 meV/Å
point 7
DAV:  17    -0.632365862235E+03    0.17829E-05   -0.14350E-05  8360   0.226E-02
   1 F= -.63236586E+03 E0= -.63236586E+03  d E =-.136265E-52  mag=    12.0000
  in kB       2.93529     4.85528    -2.35025     1.02563     0.06846     0.02705
  largest force 9.8 meV/Å
point 8
DAV:  13    -0.632365652503E+03   -0.12199E-05   -0.14875E-05  5976   0.252E-02
   1 F= -.63236565E+03 E0= -.63236565E+03  d E =-.398840E-48  mag=    12.0000
  in kB       3.15105     5.00477    -2.04405     1.05878     0.08084     0.02511
  largest force 14.0 meV/Å
point 9
DAV:  14    -0.632365129252E+03    0.10501E-05   -0.16635E-05  6456   0.380E-02
   1 F= -.63236513E+03 E0= -.63236513E+03  d E =-.249413E-43  mag=    12.0000
  in kB       3.27779     4.90697    -1.83184     1.11686     0.06603     0.05594
  largest force 12.6 meV/Å
point 10
DAV:  40    -0.632365649561E+03   -0.59415E-06   -0.38804E-06  5960   0.260E-02
   1 F= -.63236565E+03 E0= -.63236565E+03  d E =-.586903E-82  mag=    12.0000
  in kB       3.39953     5.23001    -1.80281     1.05723     0.08471     0.04088
  largest force 13.0 meV/Å
point 11
DAV:  14    -0.632365974016E+03   -0.99288E-06   -0.18903E-05  6144   0.363E-02
   1 F= -.63236597E+03 E0= -.63236597E+03  d E =-.257480E-61  mag=    12.0000
  in kB       3.32430     5.12304    -2.10583     1.03905     0.05474     0.06103
  largest force 7.6 meV/Å
```

The last point's cell, positions and forces are:

```
  volume of cell :     1166.45
      direct lattice vectors                 reciprocal lattice vectors
    10.324712658 -0.032948594  0.113272619     0.096509222  0.025017374  0.038794030
    -2.829489719 10.870666676  0.028775463    -0.000291212  0.091773952  0.053238831
    -2.599310929 -6.006466405 10.339825215    -0.001056447 -0.000529469  0.096140283

 POSITION                                       TOTAL-FORCE (eV/Angst)
 -----------------------------------------------------------------------------------
      3.75279      3.20524      7.29873        -0.000389     -0.000845     -0.000040
      2.22765      0.73025      9.83538         0.000542      0.000419     -0.001783
      2.49144      4.30012     10.41872        -0.000404     -0.001142      0.000583
      5.14499     -1.30547      8.49269        -0.000879      0.000418     -0.000035
      6.25838      8.38826      2.78014        -0.000530     -0.000868      0.000194
      2.68517      4.16528      0.92440         0.000049      0.000287      0.000784
      6.28141     -2.45334      5.27110        -0.000981     -0.000476     -0.000762
      5.68783      2.10534     10.16223         0.000297      0.001105      0.001641
      5.10689     -0.62832      2.54409         0.000387     -0.000300      0.001459
      5.42294      5.51841      4.59609        -0.000766      0.000366     -0.000783
     -0.71787      2.86147      0.35015        -0.002614      0.000644     -0.001782
     -0.57275     -0.68735      5.73053         0.001017     -0.001751     -0.000670
     -0.11103      6.30448      1.96529         0.001358      0.000207     -0.000766
     -1.75551      3.70922      4.20256        -0.001739     -0.000520     -0.001727
     -1.46917      7.18039      5.16108        -0.000799     -0.001600     -0.001747
      1.04134      1.48874      3.20182         0.000364      0.001178     -0.000907
     -0.13131      5.41440      7.98553        -0.000783      0.000337     -0.001922
      6.64182      1.09479      5.93095         0.000466     -0.000058      0.001190
      2.50335      0.64183      0.10180        -0.001824      0.000319     -0.001417
      1.72431      5.08747      4.85398         0.001814     -0.000312      0.000998
     -1.44890     -3.50210      7.63826         0.000326      0.001260     -0.001199
     -0.98665      2.47951      9.80901        -0.001151     -0.001726     -0.001542
      3.15335     -0.33075      5.59461        -0.002103      0.000313     -0.001693
      5.94731      2.32690      0.75558         0.000495      0.000271      0.001707
      5.26941     -0.64418      6.31337        -0.002042     -0.000180     -0.000608
      3.58806      2.49163      9.45280         0.001659     -0.001339      0.000216
      1.34020      2.36131      1.13013        -0.000600      0.000208      0.000883
     -0.34928      5.46683      4.06993         0.006727     -0.000585     -0.000276
      8.21319      0.73037      3.03220        -0.004638      0.003735     -0.001124
      5.79118     -4.50587      7.82558         0.000834      0.000735      0.006164
      3.09142      7.04824      2.32611         0.001701      0.000685     -0.000761
      7.17887      5.32421      1.45218         0.006328     -0.001167      0.004065
     -3.27927      4.06117      7.37094        -0.000087     -0.000799      0.000431
      0.62443      2.25305      6.60944        -0.000220     -0.000043     -0.000618
      4.17245      2.51957      3.87708         0.000058      0.000307      0.000359
      1.73480     -2.16877      8.21766        -0.000498      0.000094      0.000139
     -0.92370      9.34060      2.63468         0.000156     -0.000274      0.000153
     -2.30883     -0.56272      9.24833        -0.000229      0.000038      0.000481
      6.15668      7.84006      5.27381        -0.000874      0.000574      0.000412
      2.37374     10.83204      0.11393        -0.000428      0.000483      0.000303
 -----------------------------------------------------------------------------------
    total drift:                                0.010765      0.007310      0.007515
```

The levels, in eV, are:

```
on the mesh  k = 0.5000 0.0000 0.5000  spin 2  highest filled 0.7561  lowest empty 2.6190
on the mesh  k = 0.0000 0.0000 0.0000  spin 2  highest filled 0.7278  lowest empty 2.5732
at an edge   k = 0.3333 0.0000 0.0000  spin 1  highest filled 0.3375  lowest empty 2.6838
at an edge   k = 0.0000 0.0000 0.0000  spin 1  highest filled 0.3285  lowest empty 2.6074
at an edge   k = 0.3333 0.0000 0.0000  spin 2  highest filled 0.7443  lowest empty 2.6285
at an edge   k = 0.0000 0.0000 0.0000  spin 2  highest filled 0.7280  lowest empty 2.5732
```

The gap is 2.5732 − 0.7561 = 1.8171 eV.

The stress that the unstrained cell keeps does work on any strain, which would favour one sign. So the strain energy is the energy less V₀ σ₀:ε, where ε is the whole strain of the relaxed cell. Together, the points are:

| misfit (%) | energy (meV/atom) | strain energy (meV/atom) | from the elastic tensor (meV/atom) | mean tension in the plane (GPa) | strain along the normal (%) | space group | gap (eV) | cell's moment (μB) | largest atom's moment (μB) |
| --- | --- | --- | --- | --- | --- | --- | --- | --- | --- |
| -2.0 | 2.24 | 2.29 | 2.10 | -0.642 | 1.99 | P1 | 1.817 | 12.00 | 2.59 |
| 0.0 | 0.00 | 0.00 | 0.00 | 0.000 | 0.00 | P1 | 1.825 | 12.00 | 2.60 |

The elastic tensor gives this plane a biaxial modulus M of 28.3 GPa, an energy of M e² per volume, and a strain along the normal of -0.91 e. The strain energies depart from that as the response stops being linear.

A strain can split a band edge or change which band it is, so the gap's slope is given for each side that is shown, from the unstrained point and the nearest other. For each 1% by which the misfit rises it is +4 meV when squeezed.

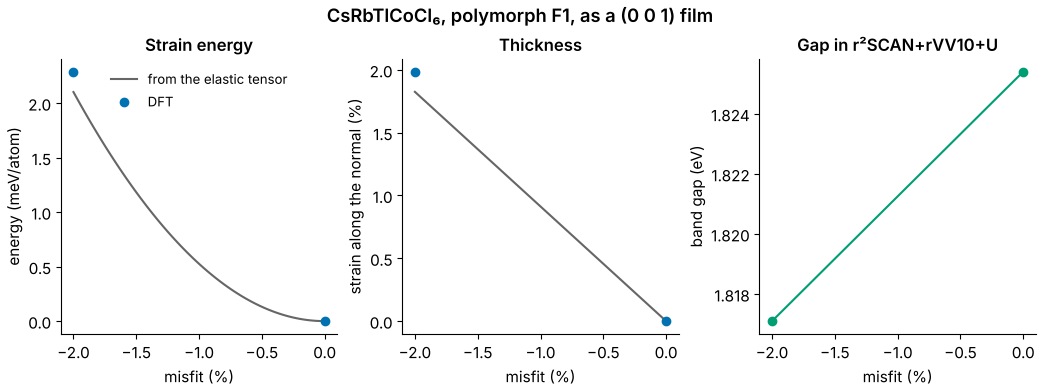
The strain energy of polymorph F1 when its (0 0 1) plane is stretched or squeezed equally in all directions (left), and its strain along the normal (middle) and its gap in DFT (right). The grey lines are what the elastic tensor predicts.

The relaxation at a misfit of +2% did not finish, and is left out.

### How far to trust it

The error bars are those of the fits, and leave out the functional's error and the effect of temperature. These runs follow this polymorph alone, in its own cell and symmetry, so they would miss most transitions. These gaps are those of r²SCAN+rVV10+U, which are usually too small, so their changes mean more than their sizes.

## Ideal strength of CsRbTlCoCl6, polymorph F1

The ideal strength is the highest stress that a perfect crystal bears before it gives way. A real one fails at its flaws far sooner, but the ideal strength sets the limit, and shows which bonds go first and whether shear or tension is the easier way to fail.

This polymorph has several orderings, and the values are for one of them: F1-64, 40 atoms in P1, standing for 39% of the weight at 300 K.

The settings and the unstrained structure are those of the elastic constants: VASP with plane waves up to 600 eV and r²SCAN+rVV10 with a Hubbard U of 2.2 eV on Co's d shell (fitted to HSE06's moment), in a cell of 40 atoms with a 2×2×2 k-mesh. There is no spin–orbit coupling. The spins are parallel, since no other order had been established for this structure in a cell of this size. A load is applied in steps, each to the last one's relaxed cell. One strain is imposed, and the other five and the atoms relax until those stresses match the unstrained cell's, to forces under 10 meV/Å, or 20 after eight points. A relaxation starts from a guess in the open learned potential PET-OMat, where that stays near the start. That guess could break a bond too soon, so where the stress falls by over 3% straight after its highest, the step is done again without it. So only the first peak is found, which may be a slip or a change of structure rather than a fracture. The first pull is across the most widely spaced planes. The shear slides the most widely spaced planes along their shortest repeat, in one sense only. The cell keeps whatever symmetry the load leaves it, so a weaker way of failing that breaks that symmetry, or needs a larger cell, would be missed. The numbers of k-points and of points in the Fourier grids stay as they were, so along a stretch the k-mesh gets finer and the grids coarser.

For each point the listings have VASP's last cycle, its energy in eV and its stress, and then the largest force. The stress is in kbar, in the order xx, yy, zz, xy, yz, zx, and is positive in compression. In the tables it is multiplied by −0.1 and resolved on the load. It is the true stress, and the strain is the engineering one. Normal stresses first have the finite basis's offset taken off, which is 0.205 GPa, with tension positive, times the unstrained volume over the cell's own. The unstrained cell keeps a stress of 0.030 -0.008 0.009 -0.002 0.000 0.007 GPa, with tension positive and in the order xx, yy, zz, yz, xz, xy. Indices are the conventional cell's, and Cartesian directions refer to the Cartesian frame of the conventional cell's vectors. The unstrained cell's last point was:

```
DAV:  14    -0.632455476552E+03   -0.15696E-05   -0.34536E-06  5625   0.101E-02
   1 F= -.63245548E+03 E0= -.63245548E+03  d E =-.138290E-48  mag=    12.0000
  in kB      -2.34851    -1.96584    -2.13329    -0.06592     0.02425    -0.00368
```

Gaps are followed on the k-mesh alone, whose points are in the calculated cell's reciprocal vectors, so the true one may be smaller.

The levels, in eV, are:

```
on the mesh  k = 0.5000 0.0000 0.5000  spin 2  highest filled 0.5748  lowest empty 2.4470
on the mesh  k = 0.0000 0.0000 0.0000  spin 2  highest filled 0.5552  lowest empty 2.4002
```

The gap is 2.4002 − 0.5748 = 1.8254 eV.

### The pull across (0 0 1)

In Cartesian axes the pull is along (-0.01, 0.00, 1.00). Each step adds a strain of 4% to the last cell.

Step 1:

```
point 1
DAV:  54    -0.632335138462E+03   -0.12232E-05   -0.10657E-05  5832   0.214E-02
   1 F= -.63233514E+03 E0= -.63233514E+03  d E =-.168293E-47  mag=    11.9999
  in kB      -2.35944    -1.82147    -8.22003     0.13153     0.25847     0.16487
  largest force 48.6 meV/Å
point 2
DAV:  18    -0.632346119112E+03    0.81556E-07   -0.11721E-05  7040   0.272E-02
   1 F= -.63234612E+03 E0= -.63234612E+03  d E =-.129972E-33  mag=    12.0000
  in kB      -2.11600    -1.87881    -8.76937    -0.12053    -0.04873     0.06626
  largest force 31.2 meV/Å
point 3
DAV:  21    -0.632347204295E+03    0.36479E-06   -0.60997E-06  6552   0.228E-02
   1 F= -.63234720E+03 E0= -.63234720E+03  d E =-.104565E-24  mag=    12.0000
  in kB      -2.24264    -1.93763    -8.88487    -0.09124    -0.00725     0.03102
  largest force 24.9 meV/Å
point 4
DAV:  14    -0.632347616177E+03   -0.15280E-05   -0.11778E-05  5840   0.245E-02
   1 F= -.63234762E+03 E0= -.63234762E+03  d E =-.918267E-23  mag=    12.0000
  in kB      -2.31648    -1.90469    -8.76236    -0.04436     0.04775     0.03518
  largest force 8.5 meV/Å
point 5
DAV:  42    -0.632347625364E+03   -0.14588E-05   -0.16312E-05  7168   0.494E-02
   1 F= -.63234763E+03 E0= -.63234763E+03  d E =-.818361E-52  mag=    12.0000
  in kB      -2.40892    -1.99800    -8.86158    -0.04596     0.05360     0.04296
  largest force 9.5 meV/Å
point 6
DAV:  14    -0.632348154490E+03   -0.11443E-05   -0.13696E-05  6680   0.246E-02
   1 F= -.63234815E+03 E0= -.63234815E+03  d E =-.217378E-37  mag=    12.0000
  in kB      -2.37773    -2.00066    -9.01792    -0.05802     0.01856     0.04089
  largest force 25.6 meV/Å
point 7
DAV:  20    -0.632342665107E+03   -0.60960E-06   -0.11789E-05  6032   0.241E-02
   1 F= -.63234267E+03 E0= -.63234267E+03  d E =-.240392E-25  mag=    12.0000
  in kB      -1.68099    -1.50946    -9.10651    -0.17486    -0.02805     0.07782
  largest force 62.3 meV/Å
point 8
DAV:  21    -0.632348098375E+03    0.15409E-05   -0.10713E-05  6496   0.255E-02
   1 F= -.63234810E+03 E0= -.63234810E+03  d E =-.155846E-21  mag=    12.0000
  in kB      -2.17781    -1.91022    -8.95705    -0.08019     0.01800     0.07589
  largest force 13.6 meV/Å
point 9
DAV:  43    -0.632348102368E+03    0.30775E-06   -0.25746E-06  5976   0.231E-02
   1 F= -.63234810E+03 E0= -.63234810E+03  d E =-.686021E-47  mag=    12.0000
  in kB      -2.20936    -1.90821    -8.99196    -0.07518     0.02525     0.06631
  largest force 6.5 meV/Å
```

The last point's cell, positions and forces are:

```
  volume of cell :     1206.98
      direct lattice vectors                 reciprocal lattice vectors
    10.389559100  0.025967200  0.111241600     0.095781918  0.024288566  0.038091853
    -2.784839300 10.945707900  0.023146800    -0.000787164  0.091049216  0.052264546
    -2.653918400 -6.078348400 10.549020900    -0.001008313 -0.000455909  0.094279161

 POSITION                                       TOTAL-FORCE (eV/Angst)
 -----------------------------------------------------------------------------------
      3.76932      3.22118      7.49124        -0.000435     -0.000977      0.001383
      2.26901      0.74056     10.06475         0.001172      0.001085     -0.000796
      2.52594      4.34347     10.62927         0.000996      0.000171     -0.001124
      5.19857     -1.27946      8.60712        -0.000239     -0.001301     -0.000449
      6.34668      8.47331      2.86357        -0.001756     -0.004993      0.001098
      2.70806      4.20552      0.92252        -0.001494     -0.001493      0.002081
      6.31676     -2.43254      5.36367        -0.001112      0.000363     -0.001176
      5.71097      2.15203     10.38668        -0.000054      0.000121      0.000953
      5.12007     -0.59854      2.55059         0.003856     -0.000511      0.001238
      5.49963      5.60377      4.70890        -0.000664      0.002407      0.001305
     -0.68244      2.88540      0.33198        -0.000421     -0.001218     -0.000420
     -0.58004     -0.70882      5.80401         0.002701     -0.004223     -0.003603
     -0.09627      6.34980      2.04203        -0.000437      0.000133      0.001159
     -1.72991      3.73451      4.29722        -0.000547      0.000491     -0.000635
     -1.43817      7.23018      5.26310         0.000904     -0.001520      0.000011
      1.07010      1.51927      3.21656        -0.000043      0.001946     -0.001322
     -0.10612      5.45295      8.18446         0.000014      0.000675     -0.000894
      6.66522      1.14298      6.00586        -0.001680      0.000001     -0.002212
      2.51791      0.65749      0.09305        -0.001699     -0.000166      0.001013
      1.73544      5.14049      4.95604         0.000341      0.000663     -0.000454
     -1.47071     -3.53063      7.74483         0.001215      0.006295     -0.000958
     -0.95450      2.50766      9.99869         0.000757      0.000060      0.000089
      3.19574     -0.31816      5.69379         0.000414      0.000054     -0.000846
      5.97015      2.36442      0.77024        -0.000235      0.000354      0.001531
      5.31864     -0.61811      6.41927        -0.000482     -0.000281      0.000718
      3.60737      2.52209      9.65843        -0.000716     -0.000587     -0.002342
      1.37640      2.38430      1.13535        -0.001300     -0.000097      0.000225
     -0.34075      5.51135      4.15433         0.001432      0.000823      0.001697
      8.27327      0.77996      3.08170        -0.003323      0.003326     -0.000766
      3.02232      6.42302      7.98522        -0.000677      0.002128      0.004406
      3.14126      7.11636      2.37781        -0.001556      0.001013     -0.000472
      7.26893      5.39344      1.44892         0.001864     -0.000429      0.000545
     -3.29309      4.05192      7.53651         0.001392     -0.004129      0.000391
      0.63893      2.27043      6.69859         0.000208      0.000205      0.001046
      4.19752      2.57777      3.97494        -0.000965      0.000655     -0.001165
      1.74087     -2.15820      8.36343        -0.001153     -0.000804      0.000734
     -0.89201      9.41489      2.68867         0.003503     -0.001330     -0.003417
     -2.34640     -0.59299      9.50604         0.000450      0.001011      0.000354
      6.24365      7.93899      5.36692        -0.000552      0.000885      0.001692
      2.45015     10.93788      0.10921         0.000322     -0.000808     -0.000617
 -----------------------------------------------------------------------------------
    total drift:                               -0.000860      0.001960     -0.007596
```

The levels, in eV, are:

```
on the mesh  k = 0.5000 0.0000 0.5000  spin 2  highest filled 0.4982  lowest empty 2.3865
on the mesh  k = 0.0000 0.0000 0.0000  spin 2  highest filled 0.4717  lowest empty 2.3454
```

The gap is 2.3454 − 0.4982 = 1.8472 eV.

Step 2:

```
point 1
DAV:  66    -0.631858387867E+03    0.58455E-06   -0.33991E-06  5296   0.200E-02
   1 F= -.63185839E+03 E0= -.63185839E+03  d E =-.192286E-26  mag=    12.0000
  in kB      -8.17204    -9.38491   -26.19431    -0.33322     1.21919     0.31477
  largest force 482.9 meV/Å
point 2
DAV:  22    -0.632036888244E+03   -0.11302E-05   -0.99705E-06  6496   0.308E-02
   1 F= -.63203689E+03 E0= -.63203689E+03  d E =-.486194E-42  mag=    12.0000
  in kB      -2.32951    -1.14532   -11.04481     0.24591    -0.81532    -0.14359
  largest force 306.4 meV/Å
point 3
DAV:  21    -0.632061171987E+03    0.32624E-06   -0.99840E-06  6760   0.253E-02
   1 F= -.63206117E+03 E0= -.63206117E+03  d E =-.597545E-17  mag=    12.0000
  in kB      -1.77633    -1.59240   -14.04262    -0.09752     0.47939     0.24134
  largest force 125.2 meV/Å
point 4
DAV:  31    -0.632060818742E+03    0.11174E-04   -0.16846E-05  7170   0.862E-02
   1 F= -.63206082E+03 E0= -.63206082E+03  d E =-.137673E-44  mag=    12.0021
  in kB      -3.64199    -3.26281   -15.70974    -0.10841     0.49369     0.14687
  largest force 125.4 meV/Å
point 5
DAV:  29    -0.632060580350E+03   -0.16559E-05   -0.93651E-06  6180   0.384E-02
   1 F= -.63206058E+03 E0= -.63206058E+03  d E =-.312674E-28  mag=    12.0000
  in kB      -0.47441    -0.36420   -12.59920    -0.04551    -0.02937     0.17060
  largest force 36.7 meV/Å
point 6
DAV:  20    -0.632066020130E+03   -0.13614E-05   -0.24814E-06  6120   0.226E-02
   1 F= -.63206602E+03 E0= -.63206602E+03  d E =-.386255E-25  mag=    12.0000
  in kB      -1.47022    -1.16603   -13.01914    -0.04972    -0.03456     0.11949
  largest force 28.4 meV/Å
point 7
DAV:  21    -0.632067278958E+03   -0.13094E-05   -0.19089E-06  6045   0.190E-02
   1 F= -.63206728E+03 E0= -.63206728E+03  d E =-.136316E-22  mag=    12.0000
  in kB      -2.31624    -1.90575   -13.51756    -0.08260     0.09441     0.09591
  largest force 15.9 meV/Å
point 8
DAV:  13    -0.632067719032E+03   -0.52719E-06   -0.29004E-06  7335   0.137E-02
   1 F= -.63206772E+03 E0= -.63206772E+03  d E =-.823031E-23  mag=    12.0000
  in kB      -2.40937    -2.02736   -13.45425    -0.07984     0.05817     0.09724
  largest force 4.9 meV/Å
point 9
DAV:  15    -0.632068261902E+03   -0.14052E-05   -0.48510E-06  8190   0.140E-02
   1 F= -.63206826E+03 E0= -.63206826E+03  d E =-.159865E-23  mag=    12.0000
  in kB      -2.44724    -2.01380   -13.25990    -0.08607     0.03740     0.09131
  largest force 13.0 meV/Å
point 10
DAV:  12    -0.632068718745E+03   -0.65366E-06   -0.33892E-06  6795   0.136E-02
   1 F= -.63206872E+03 E0= -.63206872E+03  d E =-.433552E-23  mag=    12.0000
  in kB      -2.46553    -2.08922   -13.39246    -0.07444     0.03687     0.10824
  largest force 5.9 meV/Å
point 11
DAV:  24    -0.632068992250E+03   -0.42594E-06   -0.11587E-06  4785   0.135E-02
   1 F= -.63206899E+03 E0= -.63206899E+03  d E =-.733248E-23  mag=    12.0000
  in kB      -1.94899    -1.57550   -13.09791    -0.05109     0.06532     0.07389
  largest force 5.8 meV/Å
point 12
DAV:  13    -0.632069120582E+03   -0.16858E-05   -0.13414E-05 10905   0.196E-02
   1 F= -.63206912E+03 E0= -.63206912E+03  d E =-.114060E-22  mag=    12.0000
  in kB      -2.38141    -1.94860   -13.33085    -0.06921     0.04157     0.06405
  largest force 17.3 meV/Å
```

The last point's cell, positions and forces are:

```
  volume of cell :     1225.24
      direct lattice vectors                 reciprocal lattice vectors
    10.275190034  0.063641430  0.111947253     0.096772917  0.024198126  0.036623335
    -2.714269995 10.792865100  0.040977041    -0.001116989  0.092182611  0.050118584
    -2.650501667 -5.992663117 10.963173932    -0.000983993 -0.000591643  0.090653164

 POSITION                                       TOTAL-FORCE (eV/Angst)
 -----------------------------------------------------------------------------------
      3.69530      3.08965      7.90130         0.001053     -0.000027      0.001240
      2.27336      0.69416     10.60406         0.000138     -0.001178      0.001159
      2.55043      4.32536     11.07156        -0.000035      0.000312      0.000953
      5.15831     -1.19834      8.83190        -0.000670      0.000938     -0.000916
      6.30347      8.19821      3.04534         0.000208      0.001059     -0.000038
      2.68169      4.18866      0.89836         0.000453      0.000581     -0.000660
      6.22704     -2.32236      5.52165        -0.000273     -0.003003     -0.000114
      5.68408      2.12638     10.83995         0.000419     -0.001188      0.001023
      5.03294     -0.59915      2.56527         0.000442      0.000158     -0.000137
      5.37542      5.51228      5.22621         0.001512     -0.000445     -0.002786
     -0.68814      2.85794      0.28724        -0.000580      0.001406     -0.000127
     -0.49569     -0.66881      5.76996        -0.001237      0.000704      0.001363
     -0.06627      6.29901      2.22638         0.000449     -0.001208      0.000063
     -1.77497      3.69126      4.39775        -0.000362     -0.001224      0.001150
     -1.37418      7.09608      5.56159         0.000032      0.002233     -0.000037
      1.05324      1.59724      3.25380        -0.000299     -0.000838     -0.001029
     -0.07355      5.42144      8.59253         0.000003     -0.000613     -0.000321
      6.62807      1.22078      6.20379         0.000235      0.000146     -0.001393
      2.45597      0.61159      0.09991         0.000522     -0.001590     -0.002282
      1.72766      5.05707      5.15946         0.000079      0.000807      0.000068
     -1.45671     -3.30433      8.02407        -0.000529     -0.000755     -0.000539
     -0.87177      2.46268     10.36745         0.000028     -0.000846      0.000076
      3.15618     -0.24816      5.88562         0.000562     -0.000572     -0.000155
      5.86040      2.36313      0.80234         0.000015      0.000302     -0.000352
      5.27682     -0.53076      6.64751        -0.002348     -0.000335     -0.001452
      3.57513      2.47287     10.09808        -0.000925     -0.000062     -0.001253
      1.36207      2.36588      1.13226        -0.003157      0.000782     -0.003886
     -0.33970      5.43315      4.32378         0.008972      0.003912      0.014282
      8.15978      0.74155      3.16445        -0.000386      0.000801      0.000044
      3.05554      6.34032      8.21685         0.000096      0.000433      0.002179
      3.15058      7.00116      2.52801        -0.000507      0.000264     -0.000496
      7.28388      5.28539      1.45505        -0.002661     -0.000056     -0.004174
     -3.26311      4.01102      7.93191        -0.000147     -0.000033     -0.001385
      0.57370      2.28918      6.88864         0.000659     -0.000181      0.000236
      4.18192      2.57065      4.10080        -0.000274      0.000054     -0.000529
      1.72881     -2.03881      8.66671        -0.000767     -0.000607     -0.000031
      1.83071     -1.47038      2.92796        -0.000186      0.000073     -0.000153
     -2.35914     -0.49477      9.98823         0.000567     -0.000443      0.000605
      6.20862      7.85415      5.61043        -0.000789     -0.000185     -0.000124
      2.46945     10.79534      0.11909        -0.000311      0.000424     -0.000072
 -----------------------------------------------------------------------------------
    total drift:                                0.023009     -0.011221     -0.002237
```

The levels, in eV, are:

```
on the mesh  k = 0.5000 0.0000 0.5000  spin 2  highest filled 0.4135  lowest empty 2.3185
on the mesh  k = 0.0000 0.5000 0.0000  spin 2  highest filled 0.3841  lowest empty 2.2740
```

The gap is 2.2740 − 0.4135 = 1.8605 eV.

Step 3:

```
point 1
DAV:  42    -0.631471080482E+03   -0.19646E-05   -0.17279E-05  6720   0.706E-02
   1 F= -.63147108E+03 E0= -.63147108E+03  d E =-.173040E-21  mag=    12.0000
  in kB      -7.87278    -9.04355   -28.59844    -0.45671     1.04328     0.04728
  largest force 512.4 meV/Å
point 2
DAV:  33    -0.631656863549E+03   -0.46290E-06   -0.68759E-06  5968   0.279E-02
   1 F= -.63165686E+03 E0= -.63165686E+03  d E =-.119581E-25  mag=    12.0000
  in kB      -2.63745    -1.63922   -13.91235     0.17992    -0.79479    -0.19521
  largest force 321.2 meV/Å
point 3
DAV:  36    -0.631693106911E+03   -0.60079E-06   -0.49680E-06  5256   0.385E-02
   1 F= -.63169311E+03 E0= -.63169311E+03  d E =-.450901E-23  mag=    12.0000
  in kB      -1.61501    -1.51932   -15.68349    -0.12388     0.46284     0.35614
  largest force 124.9 meV/Å
point 4
DAV:  36    -0.631692798894E+03   -0.33619E-05   -0.38713E-05  7785   0.128E-01
   1 F= -.63169280E+03 E0= -.63169280E+03  d E =-.245470E-24  mag=    11.9996
  in kB      -1.18954    -1.04609   -15.23487    -0.10597     0.46503     0.34459
  largest force 127.6 meV/Å
point 5
DAV:  34    -0.631703687179E+03   -0.15706E-05   -0.17231E-05  8550   0.437E-02
   1 F= -.63170369E+03 E0= -.63170369E+03  d E =-.169795E-37  mag=    12.0000
  in kB      -2.78234    -2.36914   -14.83860    -0.10175    -0.05159     0.10560
  largest force 45.0 meV/Å
point 6
DAV:  25    -0.631706537388E+03   -0.55426E-06   -0.77881E-07  5190   0.197E-02
   1 F= -.63170654E+03 E0= -.63170654E+03  d E =-.713813E-39  mag=    12.0000
  in kB      -2.56549    -2.12770   -14.41087    -0.08019    -0.05467     0.07488
  largest force 52.4 meV/Å
point 7
DAV:  23    -0.631705163325E+03   -0.13395E-05   -0.41337E-06  6615   0.260E-02
   1 F= -.63170516E+03 E0= -.63170516E+03  d E =-.986032E-40  mag=    12.0000
  in kB      -2.18137    -1.75947   -14.34905    -0.03152     0.04668     0.10507
  largest force 43.5 meV/Å
point 8
DAV:  16    -0.631706987052E+03   -0.27346E-06   -0.83868E-06  8970   0.164E-02
   1 F= -.63170699E+03 E0= -.63170699E+03  d E =-.441741E-39  mag=    12.0000
  in kB      -2.08774    -1.66460   -14.44931    -0.06822     0.11492     0.10321
  largest force 25.1 meV/Å
point 9
DAV:  22    -0.631708211990E+03    0.91424E-06   -0.44872E-07  4980   0.937E-03
   1 F= -.63170821E+03 E0= -.63170821E+03  d E =-.582965E-39  mag=    12.0000
  in kB      -2.24399    -1.68187   -14.35508    -0.10477     0.07455     0.05258
  largest force 36.0 meV/Å
point 10
DAV:  29    -0.631702947652E+03   -0.17882E-05   -0.46054E-06  6120   0.469E-02
   1 F= -.63170295E+03 E0= -.63170295E+03  d E =-.384096E-37  mag=    12.0000
  in kB      -3.05391    -2.78671   -14.51193    -0.18068    -0.04845     0.05743
  largest force 52.4 meV/Å
point 11
DAV:  23    -0.631708684523E+03   -0.57607E-06   -0.90309E-06  7335   0.155E-02
   1 F= -.63170868E+03 E0= -.63170868E+03  d E =-.612817E-39  mag=    12.0000
  in kB      -2.52649    -2.14621   -14.56952    -0.07889     0.04478     0.06571
  largest force 12.7 meV/Å
```

The last point's cell, positions and forces are:

```
  volume of cell :     1246.25
      direct lattice vectors                 reciprocal lattice vectors
    10.166763043  0.071806204  0.085735737     0.097887522  0.024432502  0.035531877
    -2.676353005 10.666363047  0.038715441    -0.001066287  0.093309832  0.048293297
    -2.661428060 -5.938633206 11.415559800    -0.000731561 -0.000499955  0.087169089

 POSITION                                       TOTAL-FORCE (eV/Angst)
 -----------------------------------------------------------------------------------
      3.50501      2.96177      8.34655        -0.002057      0.001529     -0.004528
      2.23169      0.59474     11.16058         0.000020      0.000081      0.000055
      5.17329     10.18696      0.15615        -0.001167     -0.001973      0.000408
      5.12729     -1.14591      9.01478         0.001229     -0.004434      0.006114
      6.27724      7.88220      3.26904         0.000511     -0.002720      0.002123
      2.62763      4.16191      0.88022         0.000470     -0.001548      0.001654
      6.17330     -2.23071      5.65575         0.002810      0.001299     -0.001623
      5.59325      2.04581     11.25638        -0.004205     -0.002076     -0.000924
      4.95809     -0.60671      2.58690         0.001898     -0.000500      0.000375
      5.24410      5.37641      5.75998        -0.000211     -0.002150     -0.000266
     -0.68474      2.81312      0.18579         0.005515     -0.000996      0.000830
     -0.44153     -0.67897      5.85792         0.001106     -0.000396     -0.000140
     -0.05630      6.31305      2.37040         0.000849      0.002659     -0.004225
     -1.87266      3.68472      4.32562        -0.000094      0.003923     -0.005092
     -1.33986      6.91879      5.87546         0.001549     -0.004996     -0.002416
      1.01441      1.64850      3.28895        -0.000145     -0.001291      0.002643
     -0.10632      5.37522      9.01453        -0.000517     -0.000986      0.000887
      6.59208      1.31143      6.40432         0.002042      0.000760      0.002871
      2.41073      0.55820      0.14872         0.000399      0.001962      0.003111
      1.68198      4.97269      5.27921        -0.003447     -0.000173     -0.000422
     -1.45730     -3.13320      8.32945         0.000338     -0.001147     -0.001444
     -0.83985      2.40449     10.75908         0.000488     -0.000694     -0.000720
      3.13427     -0.16276      6.06500         0.002617      0.001751      0.001231
      5.76990      2.34872      0.80988        -0.001225      0.002110      0.001954
      5.25594     -0.45794      6.84130         0.001723      0.002863     -0.001745
      3.46609      2.38565     10.55395        -0.001228      0.002089      0.003857
      1.32350      2.33558      1.13571         0.000097      0.000226     -0.000728
     -0.38112      5.37981      4.42398        -0.010983     -0.006436      0.000441
      8.05124      0.62491      3.27836        -0.000328      0.005317     -0.001383
      3.00186      6.25988      8.39549         0.005294     -0.001492      0.000144
      3.13666      6.90268      2.61861        -0.003535      0.001905     -0.003162
      7.30950      5.17834      1.41664        -0.005894      0.004584      0.006260
     -3.33665      3.93222      8.46692        -0.000868      0.001550     -0.000760
      0.42102      2.33477      7.03243        -0.001085      0.000799     -0.002021
      4.19067      2.58021      4.14180         0.000925     -0.001352      0.000002
      1.72238     -1.94332      8.98366        -0.000450      0.000948      0.000365
      1.82803     -1.40497      3.28998         0.001168      0.000876     -0.000763
     -2.35168     -0.48273     10.41304         0.002265     -0.002442     -0.001182
      6.16453      7.70721      5.85772         0.002080      0.001238     -0.001396
      2.46153     10.66802      0.10816         0.002051     -0.000668     -0.000384
 -----------------------------------------------------------------------------------
    total drift:                               -0.019309     -0.005332     -0.000929
```

The levels, in eV, are:

```
on the mesh  k = 0.5000 0.0000 0.5000  spin 2  highest filled 0.3206  lowest empty 2.2379
on the mesh  k = 0.0000 0.5000 0.0000  spin 2  highest filled 0.3018  lowest empty 2.1833
```

The gap is 2.1833 − 0.3206 = 1.8627 eV.

Step 4:

```
point 1
DAV:  38    -0.631074266904E+03   -0.16898E-05   -0.13110E-05  6952   0.387E-02
   1 F= -.63107427E+03 E0= -.63107427E+03  d E =-.539507E-21  mag=    12.0000
  in kB      -8.07144    -9.30327   -29.00430    -0.49261     0.76300    -0.05254
  largest force 525.5 meV/Å
point 2
DAV:  31    -0.631281394867E+03   -0.15973E-05   -0.13078E-05  6472   0.455E-02
   1 F= -.63128139E+03 E0= -.63128139E+03  d E =-.388174E-21  mag=    12.0000
  in kB      -2.61555    -1.63476   -13.86417     0.15259    -0.73333    -0.32477
  largest force 316.6 meV/Å
point 3
DAV:  36    -0.631314126787E+03   -0.35246E-06   -0.47810E-06  5424   0.326E-02
   1 F= -.63131413E+03 E0= -.63131413E+03  d E =-.191530E-16  mag=    12.0000
  in kB      -1.68720    -1.37754   -14.54820    -0.10842     0.57321     0.24523
  largest force 130.3 meV/Å
point 4
DAV:  42    -0.631314118697E+03   -0.86344E-07   -0.70600E-06  6432   0.290E-02
   1 F= -.63131412E+03 E0= -.63131412E+03  d E =-.162893E-39  mag=    11.9999
  in kB      -1.67864    -1.37414   -14.54813    -0.10616     0.57319     0.24552
  largest force 131.5 meV/Å
point 5
DAV:  30    -0.631330128325E+03   -0.17851E-05   -0.10683E-05  6800   0.341E-02
   1 F= -.63133013E+03 E0= -.63133013E+03  d E =-.169373E-22  mag=    12.0000
  in kB      -2.27708    -1.87095   -14.12701    -0.06450    -0.02407     0.03594
  largest force 40.5 meV/Å
point 6
DAV:  19    -0.631331544290E+03   -0.15265E-05   -0.14455E-05  6680   0.311E-02
   1 F= -.63133154E+03 E0= -.63133154E+03  d E =-.222605E-17  mag=    12.0000
  in kB      -2.30248    -1.90441   -14.15913    -0.07049    -0.00716     0.07494
  largest force 22.6 meV/Å
point 7
DAV:  40    -0.631331566215E+03   -0.88714E-06   -0.65566E-06  6632   0.227E-02
   1 F= -.63133157E+03 E0= -.63133157E+03  d E =-.290919E-41  mag=    12.0000
  in kB      -2.25570    -1.85449   -14.11545    -0.06935     0.00077     0.07784
  largest force 22.0 meV/Å
point 8
DAV:  23    -0.631333475210E+03   -0.17432E-05   -0.88882E-06  6560   0.493E-02
   1 F= -.63133348E+03 E0= -.63133348E+03  d E =-.299461E-24  mag=    12.0000
  in kB      -2.25367    -1.88125   -13.97859    -0.08788     0.07001     0.05759
  largest force 18.9 meV/Å
point 9
DAV:  13    -0.631333734888E+03   -0.63551E-06   -0.67782E-06  6096   0.264E-02
   1 F= -.63133373E+03 E0= -.63133373E+03  d E =-.110277E-20  mag=    12.0000
  in kB      -2.18682    -1.78438   -13.87184    -0.07088     0.05443     0.09325
  largest force 9.7 meV/Å
point 10
DAV:  12    -0.631333520805E+03   -0.40986E-06   -0.90355E-06  6616   0.210E-02
   1 F= -.63133352E+03 E0= -.63133352E+03  d E =-.352713E-18  mag=    12.0000
  in kB      -2.23710    -1.82341   -13.90782    -0.07066     0.06632     0.07495
  largest force 12.4 meV/Å
point 11
DAV:   8    -0.631333668681E+03   -0.56290E-06   -0.58857E-06  7384   0.230E-02
   1 F= -.63133367E+03 E0= -.63133367E+03  d E =-.548966E-17  mag=    12.0000
  in kB      -2.15943    -1.75443   -13.82377    -0.06141     0.04099     0.07496
  largest force 18.7 meV/Å
```

The last point's cell, positions and forces are:

```
  volume of cell :     1264.05
      direct lattice vectors                 reciprocal lattice vectors
    10.033300806  0.089753306 -0.010594030     0.099485371  0.024578780  0.035178649
    -2.621972629 10.537857137  0.052311426    -0.000795895  0.094466796  0.046559359
    -2.754166267 -5.890441997 11.904355323     0.000092032 -0.000393243  0.083829579

 POSITION                                       TOTAL-FORCE (eV/Angst)
 -----------------------------------------------------------------------------------
      3.24207      2.93234      8.83539        -0.001728      0.007205     -0.013365
      2.12332      0.48318     11.62592         0.000430      0.001911     -0.005903
      5.13264      9.99091      0.30728         0.000305     -0.006591     -0.000086
      5.00259     -1.11591      9.12604         0.000706      0.001489     -0.005542
      6.21201      7.65847      3.45493        -0.000348     -0.001676      0.001586
      2.54238      4.15098      0.87233        -0.000020      0.000661      0.001059
      6.05431     -2.15036      5.72363         0.000232     -0.002954     -0.003771
      5.44315      1.92521     11.63515        -0.003525      0.001249     -0.002949
      4.82240     -0.53582      2.62547        -0.001167      0.001308      0.000477
      5.15101      5.23646      6.08617         0.000299     -0.002390      0.003064
     -0.69128      2.79930      0.03140        -0.000346      0.000258     -0.004185
     -0.44810     -0.70755      6.07777         0.000223      0.000668      0.001076
     -0.05780      6.30735      2.60027         0.000184     -0.000084      0.002794
     -1.93805      3.64450      4.38912        -0.002656     -0.001981      0.000078
     -1.32004      6.73623      6.21248         0.002819     -0.002320     -0.000118
      0.93242      1.65780      3.26536        -0.002439     -0.000346      0.001586
     -0.18311      5.28557      9.48215         0.000427     -0.000209      0.000826
      6.50329      1.39183      6.59738         0.000966      0.001235     -0.002071
      2.35255      0.54769      0.12026         0.001751     -0.001189     -0.000159
      1.63518      4.84351      5.45535        -0.001317     -0.001654      0.002286
     -1.53785     -3.06505      8.61198        -0.000113      0.000409      0.002600
     -0.91368      2.34373     11.29291        -0.000211     -0.000260      0.000792
      3.05265     -0.01517      6.22230        -0.000478      0.001443     -0.003425
      5.67528      2.36158      0.77945         0.000172     -0.000130      0.001920
      5.17063     -0.39586      6.96767        -0.002547      0.000770      0.006784
      3.29188      2.31973     11.02707        -0.000834     -0.003840      0.018240
      1.25719      2.31272      1.10425        -0.001668      0.001825     -0.002790
     -0.42123      5.31061      4.60638         0.002468      0.005081      0.001113
      7.88985      0.54106      3.42823         0.000186      0.000642      0.001948
      2.82957      6.19857      8.45206         0.000117      0.001530     -0.003246
      3.10374      6.90121      2.52652         0.001087      0.000155     -0.000053
      7.29624      5.11154      1.42057         0.003301     -0.002269     -0.000004
     -3.44778      3.83444      8.99251         0.001138     -0.000427      0.001297
      0.24339      2.35190      7.27074        -0.001565     -0.000435      0.000211
      4.13152      2.62690      4.13603        -0.000678      0.001900     -0.001981
      1.62569     -1.89664      9.30593        -0.000362     -0.001138      0.000432
      1.81016     -1.34403      3.57424         0.000061      0.000311     -0.002279
     -2.42522     -0.53996     10.70722         0.001003      0.000709     -0.001773
     -3.96013      7.47093      6.05712         0.002143     -0.000594      0.001223
      5.07535      0.02406      0.06313         0.001984     -0.000268      0.002307
 -----------------------------------------------------------------------------------
    total drift:                                0.002544      0.001834     -0.007492
```

The levels, in eV, are:

```
on the mesh  k = 0.5000 0.0000 0.5000  spin 2  highest filled 0.2717  lowest empty 2.1657
on the mesh  k = 0.0000 0.5000 0.0000  spin 2  highest filled 0.2296  lowest empty 2.1054
```

The gap is 2.1054 − 0.2717 = 1.8337 eV.

The table follows the longest of each kind of bond that the unstrained crystal has, which are the contacts within 1.2 times an atom's nearest distance and under 1 Å longer than the sum of the covalent radii, or else under 1.1 times that sum, counting only a cation's distances to anions. Together, the steps are:

| strain (%) | stress (GPa) | energy (meV/atom) | volume (Å³/atom) | space group | gap on the mesh (eV) | cell's moment (μB) | largest atom's moment (μB) | longest Co–Cl (Å) | longest Cs–Cl (Å) | longest Rb–Cl (Å) | longest Tl–Cl (Å) |
| --- | --- | --- | --- | --- | --- | --- | --- | --- | --- | --- | --- |
| 0.00 | 0.009 | 0.00 | 29.773 | P1 | 1.825 | 12.00 | 2.60 | 2.331 | 3.843 | 3.758 | 3.449 |
| 4.00 | 0.697 | 2.68 | 30.175 | P1 | 1.847 | 12.00 | 2.60 | 2.330 | 4.041 | 3.715 | 3.535 |
| 8.16 | 1.134 | 9.66 | 30.631 | P1 | 1.861 | 12.00 | 2.60 | 2.330 | 4.386 | 4.233 | 3.604 |
| 12.48 | 1.261 | 18.67 | 31.156 | P1 | 1.863 | 12.00 | 2.60 | 2.327 | 4.832 | 4.813 | 3.965 |
| 16.99 | 1.189 | 28.05 | 31.601 | P1 | 1.834 | 12.00 | 2.60 | 2.328 | 5.098 | 5.137 | 4.278 |

In the relaxed steps the other five stresses stay within 0.027 GPa of the unstrained cell's. The first step's rise in stress over its strain is 17.2 GPa, where the elastic tensor, calculated separately, gives 19.4 for a very small one. The work of a step is the mean of stress times volume at its two ends, times its logarithmic strain, summed over the components. Up to step 3 that comes to 18.3 meV per atom, against a rise in energy of 18.7.

The highest stress is 1.26 GPa, at step 3, so the peak lies at a strain between 8.2 and 17.0%. If the curve bends downwards, no step rises by more than the one before it, so the peak is at most 2 × 1.134 − 0.697 = 1.57 GPa. The strength is then 1.26 to 1.57 GPa. At step 4 the bond that has stretched most in proportion, which need not be the longest, is Rb–Cl, from 3.52 Å at rest to 5.14. By the last relaxed step a new bond has formed, Rb–Cl, from 4.20 Å at rest to 3.45, so the structure is rearranging and not only stretching. A contact that was no bond at rest counts as a new one once it comes from beyond 1.25 to within 1.15 times its atom's nearest distance at rest, or from beyond 1.5 to within 1.2, if it is then under 1 Å longer than the sum of the covalent radii.

### The shear on (0 0 −1) along [1 0 0]

In Cartesian axes the plane's normal is (0.01, 0.00, -1.00), and the side that it faces slides along (1.00, 0.00, 0.01). Each step adds a strain of 5.3% to the last cell. At step 4 the stress fell when the relaxation started from the guess, so that run is set aside, and from that step on the listings are of runs without one.

Step 1:

```
point 1
DAV:  39    -0.632385302784E+03   -0.13045E-05   -0.87121E-06  6328   0.412E-02
   1 F= -.63238530E+03 E0= -.63238530E+03  d E =-.120270E-77  mag=    12.0000
  in kB      -2.21600    -1.92266    -2.02073    -0.26013    -0.00243     3.54500
  largest force 34.6 meV/Å
point 2
DAV:  18    -0.632390067765E+03    0.12428E-05   -0.13089E-05  7760   0.246E-02
   1 F= -.63239007E+03 E0= -.63239007E+03  d E =-.347575E-52  mag=    12.0000
  in kB      -2.31649    -1.77422    -2.01130    -0.16072    -0.04340     3.15294
  largest force 27.5 meV/Å
point 3
DAV:  17    -0.632389771441E+03    0.45149E-06   -0.15619E-05  7632   0.277E-02
   1 F= -.63238977E+03 E0= -.63238977E+03  d E =-.300268E-46  mag=    12.0000
  in kB      -2.44411    -1.96581    -2.06287    -0.05850     0.04048     3.17551
  largest force 25.5 meV/Å
point 4
DAV:  13    -0.632390685167E+03   -0.48564E-06   -0.18591E-05  6040   0.251E-02
   1 F= -.63239069E+03 E0= -.63239069E+03  d E =-.836694E-43  mag=    12.0000
  in kB      -2.46748    -2.07664    -2.20471    -0.11034     0.02231     3.16280
  largest force 13.8 meV/Å
point 5
DAV:  19    -0.632391152466E+03    0.13002E-05   -0.89875E-06  7096   0.276E-02
   1 F= -.63239115E+03 E0= -.63239115E+03  d E =-.302642E-42  mag=    12.0000
  in kB      -2.84051    -2.33993    -2.50084    -0.20913    -0.00343     2.89733
  largest force 53.0 meV/Å
point 6
DAV:  45    -0.632390677976E+03   -0.11670E-05   -0.43742E-06  5768   0.372E-02
   1 F= -.63239068E+03 E0= -.63239068E+03  d E =-.112774E-66  mag=    12.0000
  in kB      -2.46830    -2.03960    -2.15682    -0.11883     0.04262     3.14274
  largest force 11.5 meV/Å
point 7
DAV:  16    -0.632391568214E+03   -0.37744E-06   -0.82453E-06  6656   0.255E-02
   1 F= -.63239157E+03 E0= -.63239157E+03  d E =-.926389E-57  mag=    12.0000
  in kB      -2.38947    -1.93331    -2.09617    -0.11922    -0.00617     3.04005
  largest force 9.1 meV/Å
```

The last point's cell, positions and forces are:

```
  volume of cell :     1195.18
      direct lattice vectors                 reciprocal lattice vectors
    10.497213277 -0.330881217  0.089821192     0.095726711  0.026998770  0.045308774
    -3.188918384 11.348629948 -0.025036609     0.002329650  0.088892764  0.055199857
    -3.032513342 -6.189276451 10.095072858    -0.000845953 -0.000019761  0.098791989

 POSITION                                       TOTAL-FORCE (eV/Angst)
 -----------------------------------------------------------------------------------
      3.14398      3.26139      6.97618         0.000154     -0.001145      0.001499
      1.48482      0.75505      9.39007         0.000948      0.000535      0.000090
      1.75673      4.34974     10.05110         0.000574     -0.001430     -0.001118
      4.96086     -1.59242      8.37513         0.001086      0.001199     -0.000533
      5.87481      8.57735      2.61914         0.000488     -0.005340     -0.000156
      2.76031      4.16570      1.00123         0.000159      0.000525     -0.000080
      6.25842     -2.73437      5.18773         0.000286      0.000995      0.000734
      4.94314      2.12834      9.87498         0.001666      0.001253      0.000740
      5.18974     -0.81646      2.51066        -0.002004      0.001023     -0.000357
      4.95173      5.63199      4.32139        -0.000974     -0.001876      0.005041
     -0.62056      2.85825      0.33567        -0.001136      0.000548     -0.000335
     -0.67815     -0.81299      5.66266         0.002547     -0.000289     -0.006054
     -0.53729      6.53152      1.74832        -0.000421      0.001257      0.000250
     -2.32802      3.94409      3.95004         0.001992      0.000026     -0.000189
     -2.04857      7.44064      4.87072        -0.000403     -0.000332      0.000992
      1.00620      1.44791      3.20791         0.001485      0.000017     -0.002170
     -0.82547      5.62571      7.69744         0.000157     -0.001693     -0.000505
      6.66599      0.81897      5.94407        -0.000790      0.001476      0.000397
      2.60478      0.61603      0.17160         0.000230     -0.000011     -0.000746
      1.15922      5.27763      4.66207         0.001420      0.000133      0.000208
     -1.70121     -3.69169      7.46471         0.000703      0.005670      0.000194
     -1.78278      2.66507      9.50040         0.000092     -0.001739      0.000650
      3.14668     -0.55361      5.44538        -0.000941      0.000073     -0.000096
      6.10378      2.17753      0.76159         0.000352      0.000214     -0.000799
      5.23279     -0.91592      6.20502         0.000053      0.005613      0.001109
      2.87123      2.53250      9.11858         0.000434     -0.001479     -0.003668
      1.40925      2.34350      1.15714        -0.002903      0.000803      0.000585
     -0.88496      5.69620      3.84907        -0.008499      0.002487     -0.001898
      8.30677      0.51796      2.95322        -0.000228     -0.001140     -0.000980
      5.57368     -4.87142      7.61119         0.000880     -0.001005     -0.000270
      2.68246      7.23510      2.17745        -0.000137     -0.000277      0.002109
      6.82201      5.49547      1.31959         0.000468     -0.004422      0.002079
     -4.01584      4.29412      7.14666        -0.000256     -0.000597     -0.000370
     -0.07671      2.41476      6.38536        -0.002308      0.000240      0.000642
      4.23542      2.34601      3.81692         0.001769     -0.000330     -0.000460
      1.52434     -2.36099      8.00724        -0.000174      0.000313     -0.000515
     -1.32248      9.70646      2.52775         0.001297     -0.001048      0.000678
     -2.60966     -0.76718      9.04847         0.001119     -0.002001      0.001965
      5.75995      7.92926      5.06536         0.000821      0.001106      0.000809
      5.28352     -0.16873      0.07523        -0.000006      0.000649      0.000532
 -----------------------------------------------------------------------------------
    total drift:                                0.003573     -0.020313     -0.004031
```

The levels, in eV, are:

```
on the mesh  k = 0.5000 0.0000 0.5000  spin 2  highest filled 0.5142  lowest empty 2.4552
on the mesh  k = 0.0000 0.0000 0.0000  spin 2  highest filled 0.5000  lowest empty 2.4024
```

The gap is 2.4024 − 0.5142 = 1.8882 eV.

Step 2:

```
point 1
DAV:  40    -0.632192758584E+03    0.32101E-06   -0.16469E-05  7200   0.519E-02
   1 F= -.63219276E+03 E0= -.63219276E+03  d E =-.911556E-67  mag=    12.0000
  in kB      -2.35773    -1.79766    -2.11850    -0.38575    -0.07272     7.45982
  largest force 18.0 meV/Å
point 2
DAV:  21    -0.632199416966E+03   -0.15621E-05   -0.15567E-05  7360   0.231E-02
   1 F= -.63219942E+03 E0= -.63219942E+03  d E =-.785756E-61  mag=    12.0000
  in kB      -2.39805    -1.93238    -2.05534    -0.22396    -0.06616     7.19179
  largest force 17.9 meV/Å
point 3
DAV:  25    -0.632200236408E+03   -0.27143E-06   -0.64722E-06  6864   0.531E-02
   1 F= -.63220024E+03 E0= -.63220024E+03  d E =-.194596E-58  mag=    12.0000
  in kB      -2.93031    -2.47395    -2.33587     0.08092    -0.00133     7.01734
  largest force 38.6 meV/Å
point 4
DAV:  39    -0.632199419610E+03   -0.18876E-05   -0.12314E-05  6696   0.352E-02
   1 F= -.63219942E+03 E0= -.63219942E+03  d E =-.380677E-94  mag=    12.0000
  in kB      -2.37776    -1.90244    -2.03200    -0.23125    -0.06086     7.18479
  largest force 16.3 meV/Å
point 5
DAV:  14    -0.632200617575E+03   -0.10985E-06   -0.12672E-05  6352   0.452E-02
   1 F= -.63220062E+03 E0= -.63220062E+03  d E =-.255850E-80  mag=    12.0000
  in kB      -2.62683    -2.12566    -2.17518    -0.07143    -0.02000     7.08919
  largest force 25.8 meV/Å
point 6
DAV:  13    -0.632200640765E+03   -0.92540E-06   -0.71750E-06  6600   0.269E-02
   1 F= -.63220064E+03 E0= -.63220064E+03  d E =-.672108E-71  mag=    12.0000
  in kB      -2.52735    -2.02748    -2.00661    -0.10818     0.03481     7.04790
  largest force 12.1 meV/Å
point 7
DAV:  12    -0.632200732422E+03   -0.11626E-05   -0.34346E-06  5936   0.248E-02
   1 F= -.63220073E+03 E0= -.63220073E+03  d E =-.185622E-61  mag=    12.0000
  in kB      -2.31742    -1.81830    -1.95075    -0.24955     0.03567     7.08647
  largest force 17.4 meV/Å
point 8
DAV:  12    -0.632200729367E+03    0.86208E-06   -0.62559E-06  5992   0.246E-02
   1 F= -.63220073E+03 E0= -.63220073E+03  d E =-.135890E-56  mag=    12.0000
  in kB      -2.59854    -2.11278    -2.20306    -0.13233    -0.03476     7.07467
  largest force 27.2 meV/Å
point 9
DAV:  12    -0.632200685865E+03   -0.11625E-05   -0.18856E-05  7112   0.546E-02
   1 F= -.63220069E+03 E0= -.63220069E+03  d E =-.211615E-56  mag=    12.0000
  in kB      -2.18127    -1.64011    -1.71622    -0.10424    -0.02963     7.07028
  largest force 26.4 meV/Å
point 10
DAV:  10    -0.632200762523E+03   -0.39955E-06   -0.13973E-05  5920   0.233E-02
   1 F= -.63220076E+03 E0= -.63220076E+03  d E =-.341488E-54  mag=    12.0000
  in kB      -2.18145    -1.71560    -1.66270    -0.00209     0.03181     7.06776
  largest force 21.6 meV/Å
point 11
DAV:   8    -0.632200765910E+03   -0.16123E-05   -0.13776E-05  7048   0.334E-02
   1 F= -.63220077E+03 E0= -.63220077E+03  d E =-.491334E-53  mag=    12.0000
  in kB      -2.24454    -1.66221    -1.76986    -0.12859    -0.00455     7.05555
  largest force 33.9 meV/Å
point 12
DAV:   9    -0.632200837473E+03   -0.71801E-06   -0.15122E-05  6192   0.351E-02
   1 F= -.63220084E+03 E0= -.63220084E+03  d E =-.384732E-52  mag=    12.0000
  in kB      -2.29045    -1.75652    -1.91371    -0.21205    -0.03306     7.07624
  largest force 14.5 meV/Å
```

The last point's cell, positions and forces are:

```
  volume of cell :     1196.10
      direct lattice vectors                 reciprocal lattice vectors
    10.518352970 -0.509937647  0.090648725     0.096027346  0.028718818  0.050693386
    -3.384350227 11.433445652 -0.066377096     0.003829747  0.088920464  0.055833794
    -3.473716491 -6.180768563 10.081712588    -0.000838206  0.000327222  0.099101297

 POSITION                                       TOTAL-FORCE (eV/Angst)
 -----------------------------------------------------------------------------------
      2.62386      3.18494      6.89385        -0.000024     -0.000879     -0.000138
      0.80924      0.73948      9.27471         0.002668      0.000486      0.000847
      1.12846      4.31682      9.94900        -0.001253      0.000397      0.001276
      4.64282     -1.71537      8.38088        -0.000425      0.000702     -0.001510
      5.51330      8.49811      2.56827         0.000825     -0.000921      0.002436
      2.80900      4.09683      1.04147        -0.001374     -0.002191      0.001969
      6.06499     -2.87213      5.20898        -0.000506     -0.001596     -0.000855
      4.27754      2.03944      9.84460        -0.000395      0.000221      0.000039
      5.16544     -0.93672      2.50104         0.000488      0.000326     -0.002103
      4.55002      5.55999      4.28551         0.002330     -0.000494     -0.001642
     -0.58369      2.83901      0.32121        -0.001446      0.001341     -0.000906
     -0.86530     -0.81521      5.63814        -0.002497     -0.000419      0.001504
     -0.84288      6.54476      1.68511         0.000573     -0.000221     -0.000016
     -2.75436      4.01384      3.87716         0.002063      0.002270     -0.001462
     -2.46441      7.50591      4.77601         0.000519      0.001970      0.000745
      0.92060      1.43940      3.23254         0.001695      0.001172      0.001099
     -1.40684      5.66082      7.64095        -0.000830     -0.001352      0.001750
      6.49658      0.65990      6.00906        -0.001943     -0.002462     -0.000494
      2.61313      0.55220      0.22551        -0.000683      0.001004      0.000301
      0.72980      5.29679      4.63181         0.004560     -0.000337      0.003540
     -1.97224     -3.68222      7.46323        -0.000069      0.000893     -0.002050
     -2.41386      2.68322      9.41774         0.001027      0.000725     -0.000100
      2.97832     -0.66190      5.40716         0.000473     -0.001374     -0.000605
      6.11578      2.06609      0.77540        -0.002130     -0.001113     -0.000231
      5.03060     -1.05972      6.22114         0.003145      0.002063      0.000497
      2.24019      2.49037      9.03260         0.000691     -0.000113     -0.000614
      1.41747      2.29664      1.18415         0.013092     -0.003445     -0.005188
     -1.28546      5.75486      3.78691        -0.007463     -0.002775     -0.000290
      8.24675      0.38663      2.92330         0.004675      0.000919     -0.002579
      1.88298      6.42486      7.52394         0.000367      0.000690     -0.001432
      2.37321      7.18465      2.14299        -0.009613      0.000366      0.001306
      6.50642      5.45101      1.28214        -0.011002      0.001910      0.006599
     -4.57940      4.34432      7.13174         0.001146      0.000212      0.001402
     -0.60945      2.47530      6.32112         0.001710     -0.001007      0.000153
      4.17736      2.19673      3.82369        -0.003044      0.003200     -0.000017
      1.23280     -2.39285      7.97247        -0.000278     -0.000008     -0.000781
      1.75694     -1.67920      2.56287         0.000644     -0.000049     -0.000181
     -2.98070     -0.78584      9.07655         0.001820      0.000840     -0.002008
      5.36377      7.84870      5.02000         0.000020      0.000348      0.000239
      5.29338     -0.26043      0.06912         0.000441     -0.001301     -0.000504
 -----------------------------------------------------------------------------------
    total drift:                               -0.002423      0.000783      0.009575
```

The levels, in eV, are:

```
on the mesh  k = 0.5000 0.0000 0.5000  spin 2  highest filled 0.5118  lowest empty 2.4555
on the mesh  k = 0.0000 0.0000 0.0000  spin 2  highest filled 0.5024  lowest empty 2.4061
```

The gap is 2.4061 − 0.5118 = 1.8943 eV.

Step 3:

```
point 1
DAV:  51    -0.631839468515E+03   -0.14236E-05   -0.11494E-05  6328   0.291E-02
   1 F= -.63183947E+03 E0= -.63183947E+03  d E =-.497233E-58  mag=    12.0000
  in kB      -2.23880    -1.53271    -1.63060    -0.32835     0.00803    10.72711
  largest force 21.2 meV/Å
point 2
DAV:  18    -0.631842785109E+03    0.81173E-06   -0.19679E-05  7512   0.642E-02
   1 F= -.63184279E+03 E0= -.63184279E+03  d E =-.657479E-52  mag=    12.0000
  in kB      -3.22809    -2.70085    -2.78293    -0.18314    -0.02914    10.54071
  largest force 32.7 meV/Å
point 3
DAV:  22    -0.631841924446E+03   -0.18130E-05   -0.52493E-06  5952   0.340E-02
   1 F= -.63184192E+03 E0= -.63184192E+03  d E =-.888605E-43  mag=    12.0000
  in kB      -2.12660    -1.58246    -1.57151    -0.13519    -0.00993    10.66171
  largest force 18.5 meV/Å
point 4
DAV:  43    -0.631841930105E+03   -0.34989E-06   -0.33061E-06  6080   0.194E-02
   1 F= -.63184193E+03 E0= -.63184193E+03  d E =-.124086E-72  mag=    12.0000
  in kB      -2.21111    -1.66037    -1.65125    -0.12111    -0.01415    10.66094
  largest force 11.0 meV/Å
point 5
DAV:  18    -0.631842953019E+03    0.29732E-06   -0.12532E-05  6792   0.243E-02
   1 F= -.63184295E+03 E0= -.63184295E+03  d E =-.872048E-55  mag=    12.0000
  in kB      -2.45706    -1.91283    -1.90225    -0.09657    -0.01551    10.51409
  largest force 21.7 meV/Å
point 6
DAV:  14    -0.631843012130E+03   -0.19546E-05   -0.15525E-05  6408   0.207E-02
   1 F= -.63184301E+03 E0= -.63184301E+03  d E =-.133345E-48  mag=    12.0000
  in kB      -2.56155    -1.99716    -2.00869    -0.12643     0.00532    10.53563
  largest force 17.1 meV/Å
point 7
DAV:  22    -0.631841177325E+03   -0.14514E-05   -0.40989E-06  5640   0.215E-02
   1 F= -.63184118E+03 E0= -.63184118E+03  d E =-.154278E-43  mag=    12.0000
  in kB      -2.63046    -2.01865    -2.00602    -0.16229     0.00344    10.45919
  largest force 35.6 meV/Å
point 8
DAV:  41    -0.631843007616E+03   -0.53880E-06   -0.43364E-06  6128   0.292E-02
   1 F= -.63184301E+03 E0= -.63184301E+03  d E =-.346631-106  mag=    12.0001
  in kB      -2.58130    -2.02189    -2.01187    -0.13032    -0.00193    10.53296
  largest force 10.9 meV/Å
point 9
DAV:  14    -0.631843192515E+03   -0.72521E-06   -0.17415E-05  6392   0.293E-02
   1 F= -.63184319E+03 E0= -.63184319E+03  d E =-.100358E-80  mag=    12.0000
  in kB      -2.58589    -2.02011    -1.99037    -0.11928    -0.01298    10.48821
  largest force 21.4 meV/Å
point 10
DAV:  34    -0.631833132415E+03   -0.15995E-05   -0.46696E-06  5440   0.252E-02
   1 F= -.63183313E+03 E0= -.63183313E+03  d E =-.116926E-51  mag=    12.0000
  in kB      -1.98447    -1.43268    -1.39692    -0.09280    -0.00953    10.13737
  largest force 87.2 meV/Å
point 11
DAV:  46    -0.631843187490E+03   -0.11375E-05   -0.94013E-06  7176   0.279E-02
   1 F= -.63184319E+03 E0= -.63184319E+03  d E =-.400959E-58  mag=    12.0000
  in kB      -2.51055    -1.94517    -1.92431    -0.10926    -0.00925    10.48550
  largest force 5.0 meV/Å
```

The last point's cell, positions and forces are:

```
  volume of cell :     1207.12
      direct lattice vectors                 reciprocal lattice vectors
    10.551478200 -0.591831800  0.090803500     0.095958635  0.029609336  0.055265533
    -3.480964300 11.413660700 -0.070972400     0.004533635  0.089342051  0.055492477
    -3.976794600 -6.125458700 10.186793000    -0.000823774  0.000358522  0.098060315

 POSITION                                       TOTAL-FORCE (eV/Angst)
 -----------------------------------------------------------------------------------
      2.17110      3.11595      6.99098         0.000070     -0.000223     -0.000047
      0.21188      0.74128      9.34056        -0.000218      0.000377      0.000059
      0.56732      4.31344     10.01354         0.000078     -0.000214     -0.000300
      4.30167     -1.76829      8.41217         0.001028     -0.000720      0.000487
      5.22050      8.41070      2.59990         0.000078      0.000430      0.000252
      2.82720      4.04924      1.06827         0.000436      0.000146      0.000476
      5.83326     -2.93473      5.25948         0.000995     -0.000546     -0.000341
      3.67106      1.97394      9.99923        -0.000946      0.000053      0.000049
      5.15689     -0.97282      2.50322         0.000482     -0.000365      0.000274
      4.24835      5.48900      4.37137        -0.000026      0.000421     -0.000621
     -0.54601      2.81522      0.26573         0.001480     -0.000403      0.000263
     -1.10332     -0.76682      5.63285         0.000376     -0.000160      0.000163
     -1.08265      6.48389      1.72065        -0.000101      0.000209     -0.000421
     -3.07792      4.02555      3.92040         0.000083      0.000637      0.000179
     -2.80012      7.52132      4.78317        -0.000285     -0.000422     -0.000487
      0.82750      1.45021      3.23328         0.000224     -0.000483      0.000601
     -1.93735      5.67286      7.73963         0.000053      0.000281      0.000152
      6.25335      0.58759      6.13090        -0.000450     -0.000274     -0.000068
      2.62049      0.49861      0.26239         0.000149      0.000129      0.000422
      0.38343      5.27446      4.71854        -0.000936      0.000316     -0.000673
     -2.27294     -3.60302      7.52586        -0.001241     -0.000246     -0.000306
     -2.96422      2.68498      9.51152         0.000130     -0.000153     -0.000580
      2.76828     -0.69851      5.40047         0.001313     -0.000138      0.000027
      6.10904      2.03432      0.78254         0.000219     -0.000318      0.000386
      4.78635     -1.13563      6.27038        -0.003572      0.003467     -0.000401
      1.67484      2.47067      9.12309        -0.000476     -0.000400      0.000038
      1.42082      2.25386      1.18841         0.001208     -0.001785     -0.000662
     -1.60223      5.76480      3.82732        -0.001269      0.000677      0.000589
      8.21090      0.36543      2.89138        -0.000110     -0.000683     -0.000117
      1.45658      6.37151      7.58259         0.000699      0.001732      0.000636
      2.11695      7.09935      2.19843         0.000124      0.000253      0.000272
      6.26029      5.41464      1.37255         0.001456     -0.000314     -0.000325
     -5.09821      4.33389      7.26844        -0.000155      0.000188      0.000247
     -1.05436      2.51968      6.40513        -0.000037     -0.000052     -0.000049
      4.07589      2.11207      3.85219         0.000209     -0.000054      0.000026
      0.92418     -2.33050      7.99896        -0.000170     -0.000362     -0.000781
      1.63011     -1.68982      2.59150         0.000068     -0.000616     -0.000086
     -3.41601     -0.75340      9.19227        -0.000700     -0.000356      0.000950
      8.52418     -3.62132      5.13704        -0.000633      0.000191     -0.000529
      5.32281     -0.29322      0.06904         0.000366     -0.000221      0.000243
 -----------------------------------------------------------------------------------
    total drift:                                0.002157     -0.012658      0.000919
```

The levels, in eV, are:

```
on the mesh  k = 0.5000 0.0000 0.5000  spin 2  highest filled 0.4741  lowest empty 2.3885
on the mesh  k = 0.0000 0.0000 0.0000  spin 2  highest filled 0.4652  lowest empty 2.3482
```

The gap is 2.3482 − 0.4741 = 1.8741 eV.

Step 4:

```
point 1
DAV:  41    -0.631269034497E+03   -0.17026E-05   -0.11753E-05  6768   0.534E-02
   1 F= -.63126903E+03 E0= -.63126903E+03  d E =-.241301E-71  mag=    12.0000
  in kB       0.28169    -2.66482    -0.31696    -1.10815    -0.49147    18.14511
  largest force 390.8 meV/Å
point 2
DAV:  24    -0.631370457481E+03   -0.82894E-06   -0.88690E-06  6240   0.335E-02
   1 F= -.63137046E+03 E0= -.63137046E+03  d E =-.151941E-41  mag=    12.0000
  in kB      -2.25653    -1.58430    -0.14810    -0.34303     0.02589    13.19451
  largest force 94.0 meV/Å
point 3
DAV:  26    -0.631400146902E+03    0.99768E-06   -0.89960E-06  6456   0.306E-02
   1 F= -.63140015E+03 E0= -.63140015E+03  d E =-.582708E-30  mag=    12.0000
  in kB      -2.34701    -2.00513    -1.68295    -0.09892     0.11272    11.66903
  largest force 32.9 meV/Å
point 4
DAV:  40    -0.631400155447E+03   -0.17161E-05   -0.84150E-06  6752   0.284E-02
   1 F= -.63140016E+03 E0= -.63140016E+03  d E =-.866316E-58  mag=    12.0000
  in kB      -2.25129    -1.93498    -1.56233    -0.11391     0.12527    11.66222
  largest force 32.5 meV/Å
point 5
DAV:  24    -0.631411807468E+03    0.10071E-05   -0.72190E-06  6144   0.235E-02
   1 F= -.63141181E+03 E0= -.63141181E+03  d E =-.684010E-42  mag=    12.0000
  in kB      -2.32689    -1.90206    -1.75354    -0.21035     0.05696    10.71331
  largest force 21.9 meV/Å
point 6
DAV:  26    -0.631416907841E+03    0.88279E-07   -0.15856E-06  5208   0.205E-02
   1 F= -.63141691E+03 E0= -.63141691E+03  d E =-.154860E-33  mag=    12.0000
  in kB      -1.94198    -1.23690    -1.38902    -0.08363    -0.11008    10.01564
  largest force 35.9 meV/Å
point 7
DAV:  33    -0.631416338489E+03   -0.12663E-05   -0.13728E-05  6192   0.396E-02
   1 F= -.63141634E+03 E0= -.63141634E+03  d E =-.121089E-24  mag=    12.0000
  in kB      -2.56054    -2.42564    -2.24896    -0.11835    -0.01706     8.98383
  largest force 59.3 meV/Å
point 8
DAV:  40    -0.631416350775E+03   -0.17289E-05   -0.14425E-05  8040   0.253E-02
   1 F= -.63141635E+03 E0= -.63141635E+03  d E =-.116647E-37  mag=    12.0000
  in kB      -2.63968    -2.50012    -2.32533    -0.11135    -0.02574     8.98903
  largest force 59.4 meV/Å
point 9
DAV:  23    -0.631419222925E+03    0.74337E-06   -0.99937E-06  5904   0.308E-02
   1 F= -.63141922E+03 E0= -.63141922E+03  d E =-.120052E-19  mag=    12.0000
  in kB      -2.66935    -2.08747    -2.10464    -0.12522    -0.01129     9.27697
  largest force 23.8 meV/Å
point 10
DAV:  17    -0.631418815856E+03   -0.17858E-05   -0.12296E-05  6320   0.247E-02
   1 F= -.63141882E+03 E0= -.63141882E+03  d E =-.292983E-17  mag=    12.0000
  in kB      -2.41078    -1.73393    -1.90097    -0.08881    -0.02540     9.36467
  largest force 29.6 meV/Å
point 11
DAV:  11    -0.631419123113E+03   -0.16179E-06   -0.13107E-05  8152   0.282E-02
   1 F= -.63141912E+03 E0= -.63141912E+03  d E =-.500963E-16  mag=    12.0000
  in kB      -2.07982    -1.63436    -1.55853    -0.13053    -0.02271     9.45575
  largest force 11.2 meV/Å
point 12
DAV:  22    -0.631418805028E+03   -0.16706E-05   -0.14566E-05  7808   0.256E-02
   1 F= -.63141881E+03 E0= -.63141881E+03  d E =-.167539E-39  mag=    12.0000
  in kB      -2.40700    -2.00554    -1.95500    -0.05654     0.00707     9.34931
  largest force 25.2 meV/Å
point 13
DAV:  40    -0.631418814646E+03   -0.15078E-05   -0.14099E-05  7160   0.343E-02
   1 F= -.63141881E+03 E0= -.63141881E+03  d E =-.752611E-38  mag=    12.0000
  in kB      -2.43818    -2.03572    -1.98457    -0.05355     0.00646     9.34547
  largest force 25.8 meV/Å
point 14
DAV:  14    -0.631419744845E+03   -0.12865E-06   -0.96363E-06  6936   0.442E-02
   1 F= -.63141974E+03 E0= -.63141974E+03  d E =-.565930E-29  mag=    12.0000
  in kB      -2.58632    -1.93174    -2.05356    -0.11495    -0.00366     9.27404
  largest force 51.9 meV/Å
point 15
DAV:  29    -0.631401696033E+03   -0.13196E-05   -0.35421E-06  5240   0.301E-02
   1 F= -.63140170E+03 E0= -.63140170E+03  d E =-.393541E-23  mag=    12.0000
  in kB      -1.94071    -1.11835    -1.22661    -0.12923     0.05969     9.20357
  largest force 71.3 meV/Å
point 16
DAV:  18    -0.631419065884E+03   -0.15133E-05   -0.11132E-05  6984   0.303E-02
   1 F= -.63141907E+03 E0= -.63141907E+03  d E =-.964598E-21  mag=    12.0000
  in kB      -2.31776    -1.78672    -1.75551    -0.09722     0.00136     9.28984
  largest force 17.3 meV/Å
```

The last point's cell, positions and forces are:

```
  volume of cell :     1240.43
      direct lattice vectors                 reciprocal lattice vectors
    10.735100101 -0.718389440  0.089504066     0.094747773  0.031141562  0.058600029
    -3.684297952 11.259974112 -0.026862630     0.005626175  0.090779459  0.053823836
    -4.519538439 -5.916852569 10.451807701    -0.000796913 -0.000033365  0.095313743

 POSITION                                       TOTAL-FORCE (eV/Angst)
 -----------------------------------------------------------------------------------
      1.63268      3.04650      7.30095         0.002121     -0.006050     -0.008855
     -0.41407      0.73290      9.57262        -0.001414     -0.001121     -0.004576
     -0.06894      4.31717     10.27862        -0.000289     -0.001531     -0.001064
      4.15603     -1.75532      8.52220         0.004475      0.001674      0.002243
      4.92132      8.19379      2.75809        -0.004831     -0.002113      0.000425
      2.86717      3.98094      1.09080        -0.002083      0.001737      0.011391
      5.75096     -2.97118      5.40085         0.003422     -0.002090     -0.005306
      2.98275      1.93703     10.38948         0.000702     -0.002161     -0.003069
      5.32773     -1.04053      2.51335        -0.001733     -0.002166      0.002178
      3.95196      5.29460      4.62440        -0.002294      0.000909      0.000618
     -0.41630      2.77436      0.14534        -0.009064      0.002131      0.004830
     -1.37730     -0.64219      5.72336        -0.005730      0.001633      0.002103
     -1.49215      6.48796      1.96688        -0.000768      0.005246     -0.000501
     -3.44976      3.98406      4.04004        -0.003003      0.002143     -0.001675
     -3.29483      7.47627      5.00799        -0.005339      0.008020      0.005280
      0.78929      1.50311      3.24149        -0.004147      0.001933      0.016720
     -2.63655      5.66152      8.06061         0.000648     -0.003041     -0.000645
      6.05740      0.56248      6.30730         0.003449     -0.000808      0.003673
      2.69464      0.38544      0.36199        -0.001493     -0.002746      0.004299
     -0.08536      5.26047      5.00162         0.000514      0.004813     -0.001212
     -2.52410     -3.45002      7.69491         0.003877     -0.005568     -0.003953
     -3.59349      2.64689      9.83756        -0.004008     -0.002786      0.002292
      2.66370     -0.76867      5.41704         0.003972      0.000848     -0.003686
      6.18858      1.98201      0.75525         0.002832     -0.001931     -0.000549
      4.64146     -1.19547      6.37803        -0.005480     -0.000291     -0.001081
      1.04093      2.46972      9.42062         0.001151      0.000295      0.004513
      1.47464      2.17521      1.18413        -0.006325      0.006149     -0.004891
     -2.03818      5.76938      4.04536         0.007029      0.010281     -0.002918
      8.37035      0.37816      2.81986         0.007363     -0.001145     -0.002625
      1.02256      6.27715      7.82883        -0.001776     -0.000661     -0.006613
      1.73629      6.84310      2.41567         0.004423     -0.003655     -0.001159
      6.01697      5.28416      1.57643         0.007502     -0.003070     -0.002585
     -5.81967      4.24536      7.66049        -0.000467      0.001231     -0.000962
     -1.60899      2.61314      6.70796         0.001448     -0.002540      0.001818
      4.08724      1.94309      3.81207        -0.000012      0.000160      0.001242
      0.76251     -2.13469      8.09818        -0.002511      0.000641     -0.002500
     -2.31370      9.58208      2.65932        -0.000116     -0.003098     -0.002709
     -3.60399     -0.74399      9.13734         0.004332     -0.000257     -0.000394
      8.43616     -3.64296      5.27158         0.004381     -0.000817     -0.001579
      5.41707     -0.36931      0.07915        -0.000756     -0.000196      0.001481
 -----------------------------------------------------------------------------------
    total drift:                               -0.018338      0.004064     -0.004340
```

The levels, in eV, are:

```
on the mesh  k = 0.5000 0.0000 0.5000  spin 2  highest filled 0.3395  lowest empty 2.2037
on the mesh  k = 0.0000 0.0000 0.0000  spin 2  highest filled 0.3348  lowest empty 2.1705
```

The gap is 2.1705 − 0.3395 = 1.8310 eV.

The table follows the longest of each kind of bond that the unstrained crystal has, which are the contacts within 1.2 times an atom's nearest distance and under 1 Å longer than the sum of the covalent radii, or else under 1.1 times that sum, counting only a cation's distances to anions. Together, the steps are:

| strain (%) | stress (GPa) | energy (meV/atom) | volume (Å³/atom) | space group | gap on the mesh (eV) | cell's moment (μB) | largest atom's moment (μB) | longest Co–Cl (Å) | longest Cs–Cl (Å) | longest Rb–Cl (Å) | longest Tl–Cl (Å) |
| --- | --- | --- | --- | --- | --- | --- | --- | --- | --- | --- | --- |
| 0.00 | 0.000 | 0.00 | 29.773 | P1 | 1.825 | 12.00 | 2.60 | 2.331 | 3.843 | 3.758 | 3.449 |
| 5.31 | 0.304 | 1.60 | 29.879 | P1 | 1.888 | 12.00 | 2.59 | 2.333 | 4.482 | 4.352 | 3.448 |
| 10.62 | 0.708 | 6.37 | 29.903 | P1 | 1.894 | 12.00 | 2.59 | 2.331 | 4.853 | 4.718 | 3.489 |
| 15.94 | 1.049 | 15.31 | 30.178 | P1 | 1.874 | 12.00 | 2.59 | 2.331 | 5.097 | 5.024 | 3.600 |
| 21.63 | 0.929 | 25.91 | 31.011 | P1 | 1.831 | 12.00 | 2.58 | 2.328 | 5.600 | 5.543 | 4.277 |

In the relaxed steps the other five stresses stay within 0.020 GPa of the unstrained cell's. The first step's rise in stress over its strain is 5.7 GPa, where the elastic tensor, calculated separately, gives 7.6 for a very small one. The work of a step is the mean of stress times volume at its two ends, times its logarithmic strain, summed over the components. Up to step 3 that comes to 15.1 meV per atom, against a rise in energy of 15.3.

The highest stress is 1.05 GPa, at step 3, so the peak lies at a strain between 10.6 and 21.6%. The curve doesn't bend steadily downwards before it, so the steps set no upper limit, and the strength is at least that. At step 4 the bond that has stretched most in proportion, which need not be the longest, is Rb–Cl, from 3.76 Å at rest to 5.54. By the last relaxed step a new bond has formed, Cs–Cl, from 4.66 Å at rest to 3.38, so the structure is rearranging and not only stretching. A contact that was no bond at rest counts as a new one once it comes from beyond 1.25 to within 1.15 times its atom's nearest distance at rest, or from beyond 1.5 to within 1.2, if it is then under 1 Å longer than the sum of the covalent radii.

### All the loads

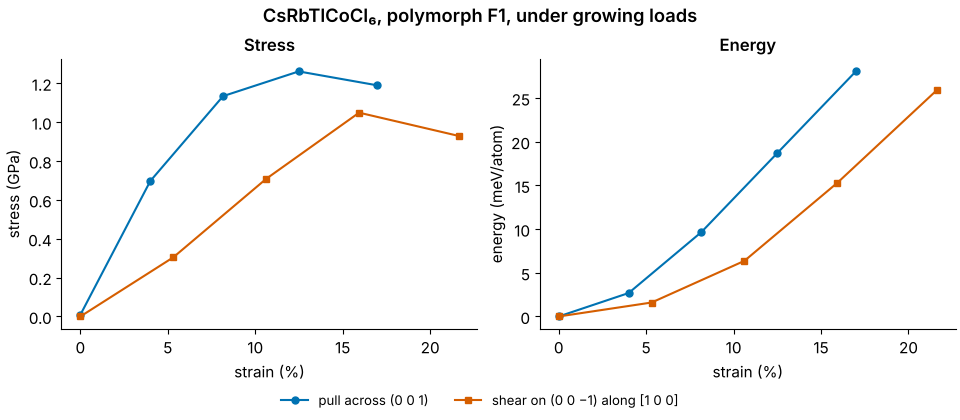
The stress (left) and the energy (right) of polymorph F1 along each load, with the other strains and the atoms relaxed at every step. A curve's peak, which lies near its highest point, is its ideal strength.

These strengths are for a perfect crystal at 0 K, with its symmetry kept, and along these loads alone. The weakest direction may be another, and vibrations and flaws would lower them all. Their ranges come from the steps' size alone, and leave out the k-mesh and the functional's error.

## Vibrations at the zone centre, in DFT: polymorph F1 of CsRbTlCoCl6

Polymorph F1 of CsRbTlCoCl6 has several orderings, and each that is calculated stands for those nearest to it. At 300 K, ordering F1-64 (P1) stands for 39%, ordering F1-1 (P-1) stands for 28% and ordering F1-258 (P1) stands for 26% of the polymorph. Orderings that stand for the other 7% weren't taken further.

### Ordering F1-64 (P1)

#### The relaxed cell

A calculation with spin can converge on a state that isn't the lowest. With a U, here 4.25 eV on Co, several fillings of a partly filled shell can each be self-consistent too. So a single point in r²SCAN+rVV10+U came before the relaxation, on a coarse k-mesh and with scf.lower_state_search set to standard. At that setting our DFT code can try other magnetic orders of the same cell and keep a lower one. It doesn't always try any, and no setting proves that a state is the lowest.

That run ended at an energy of -128232.3039 eV, with a net moment of 0.00 μB in its cell. The relaxed cell has a net moment of 0.00 μB, with opposed moments (2 Co up, 2 Co down).

Frequencies are curvatures of the energy at its minimum, and a low one moves a lot with a small error in the structure. So the cell and the atoms were relaxed again with the settings that give the forces: r²SCAN+rVV10 with a Hubbard U of 4.25 eV on Co in our DFT code, with projector-augmented waves up to 500 eV and a mesh of 3×3×3 k-points through Γ. All the runs here are without spin–orbit coupling. Our DFT code's steps follow, between which the energy can also shift slightly as the basis follows the cell. The aim was forces under 0.004 eV/Å and stresses under 0.01 GPa.

| Step | Energy above the lowest (meV/atom) | Largest force component (eV/Å) | Pressure (GPa) |
| --- | --- | --- | --- |
| 1 | 8.814 | 0.6156 | 0.629 |
| 2 | 2.356 | 0.2171 | 0.278 |
| 3 | 0.789 | 0.0691 | -0.030 |
| 4 | 0.672 | 0.0875 | -0.029 |
| 5 | 0.191 | 0.0403 | -0.024 |
| 6 | 0.130 | 0.0226 | -0.004 |
| 7 | 0.084 | 0.0131 | 0.004 |
| 8 | 0.072 | 0.0084 | 0.006 |
| 9 | 0.069 | 0.0062 | -0.001 |
| 10 | 0.066 | 0.0018 | 0.001 |
| 11 | 0.000 | 0.0018 | 0.002 |

The volume went from 29.376 to 29.824 Å³ per atom. The total energy at rest is -3205.8164 eV per atom, which compares only with runs of the same build and settings and the same U. The space group is P1 and the point group 1. The gap on this mesh is 2.31 eV. The primitive cell that it returned, averaged over that symmetry, has these vectors, as rows in Å. They fix the Cartesian axes x, y and z of every tensor below:

```
10.5290  -0.0476   0.0932
-2.8997  11.1137   0.0064
-2.6613  -6.1612  10.1655
```

| Atom | Fractional coordinates in the primitive cell | Moment (μB) |
| --- | --- | --- |
| Cl1 | 0.72421 0.68507 0.69314 | 0.03 |
| Cl2 | 0.61444 0.58945 0.93924 | 0.03 |
| Cl3 | 0.74693 0.94749 -0.00274 | 0.03 |
| Cl4 | 0.79560 0.33019 0.81560 | 0.03 |
| Cl5 | 0.92362 0.92049 0.25637 | 0.00 |
| Cl6 | 0.39671 0.43029 0.08521 | -0.03 |
| Cl7 | 0.75381 0.05441 0.50250 | 0.03 |
| Cl8 | 0.99269 0.73615 0.97041 | 0.03 |
| Cl9 | 0.57915 0.07942 0.24225 | 0.00 |
| Cl10 | 0.83774 0.74957 0.42639 | 0.00 |
| Cl11 | 0.01824 0.27910 0.03317 | -0.03 |
| Cl12 | 0.15086 0.24464 0.56222 | 0.00 |
| Cl13 | 0.22017 0.68179 0.18091 | -0.03 |
| Cl14 | 0.08993 0.56576 0.40378 | -0.03 |
| Cl15 | 0.23272 0.93264 0.49102 | -0.03 |
| Cl16 | 0.26314 0.30351 0.30864 | -0.03 |
| Cl17 | 0.43020 0.91966 0.76217 | 0.00 |
| Cl18 | 0.89593 0.41394 0.56389 | 0.03 |
| Cl19 | 0.26801 0.06635 0.00731 | -0.03 |
| Cl20 | 0.47999 0.72610 0.46127 | -0.03 |
| Cl21 | 0.06851 0.08132 0.73874 | 0.00 |
| Cl22 | 0.34620 0.75455 0.94271 | 0.00 |
| Cl23 | 0.51547 0.26566 0.53530 | 0.03 |
| Cl24 | 0.66409 0.24985 0.06632 | 0.00 |
| Co1 | 0.73772 0.27379 0.60109 | 2.64 |
| Co2 | 0.77361 0.73282 0.90405 | 2.64 |
| Co3 | 0.23314 0.27526 0.10614 | -2.64 |
| Co4 | 0.26052 0.71954 0.38853 | -2.64 |
| Tl1 | 0.24803 0.99582 0.24669 | 0.00 |
| Tl2 | 0.11975 0.43227 0.88845 | 0.00 |
| Tl3 | 0.99497 0.99892 0.49670 | 0.00 |
| Tl4 | 0.50505 1.00027 0.00280 | 0.00 |
| Rb1 | 0.93317 0.22920 0.28527 | 0.00 |
| Rb2 | 0.74873 0.00197 0.74961 | 0.00 |
| Rb3 | 0.56051 0.76933 0.21358 | 0.00 |
| Rb4 | 0.88348 0.56763 0.13029 | 0.00 |
| Cs1 | 0.06764 0.76440 0.70854 | 0.00 |
| Cs2 | 0.37534 0.55863 0.63516 | 0.00 |
| Cs3 | 0.61505 0.43648 0.36647 | 0.00 |
| Cs4 | 0.43479 0.23628 0.79083 | 0.00 |

The spins are collinear and not all parallel, with 0.0 μB in the cell: opposed moments (2 Co up, 2 Co down); the magnetic calculations found this polymorph's lowest order in another arrangement of its atoms, so it isn't used here.

The U is the same as in the magnetic calculations, where it is calculated by linear response. A U belongs to its program's projectors, so this one is our DFT code's alone.

The tensors are averaged over the crystal's symmetry without its spins, which this order may break slightly.

#### Displaced cells and force constants

Each atom that symmetry doesn't relate to an earlier one was moved by 0.015 Å, in as many directions as its site's symmetry needs, and in both senses unless symmetry turns one into the other. That takes 240 cells, where there would be 240 without symmetry. Our DFT code returned these energies in eV (at zero smearing) and forces along x, y and z in eV/Å, with the shifts in Å:

```
at rest; energy -128232.656537
Cl1 0.00043 0.00036 0.00039
Cl2 -0.00020 0.00024 -0.00024
Cl3 0.00052 -0.00010 -0.00028
Cl4 0.00121 -0.00004 0.00043
Cl5 -0.00015 -0.00030 0.00041
Cl6 0.00063 0.00046 0.00029
Cl7 -0.00035 0.00031 -0.00004
Cl8 -0.00009 0.00007 -0.00008
Cl9 0.00044 -0.00041 0.00053
Cl10 -0.00008 0.00035 -0.00070
Cl11 0.00042 -0.00045 0.00017
Cl12 0.00056 -0.00001 0.00009
Cl13 0.00047 -0.00041 -0.00023
Cl14 -0.00037 0.00049 0.00010
Cl15 0.00043 -0.00017 -0.00084
Cl16 0.00004 -0.00067 -0.00048
Cl17 -0.00004 -0.00026 0.00028
Cl18 0.00070 -0.00004 0.00116
Cl19 -0.00005 -0.00036 0.00036
Cl20 -0.00076 -0.00006 -0.00037
Cl21 -0.00030 0.00041 0.00018
Cl22 -0.00035 -0.00029 -0.00043
Cl23 -0.00011 -0.00038 -0.00064
Cl24 -0.00045 -0.00078 -0.00015
Co1 -0.00064 -0.00072 -0.00008
Co2 -0.00086 -0.00011 -0.00009
Co3 -0.00069 -0.00019 -0.00019
Co4 0.00036 0.00029 -0.00012
Tl1 -0.00007 0.00072 0.00003
Tl2 -0.00117 -0.00024 0.00001
Tl3 -0.00014 0.00048 0.00093
Tl4 0.00001 0.00181 0.00007
Rb1 0.00030 0.00054 -0.00003
Rb2 0.00040 0.00038 -0.00011
Rb3 -0.00020 0.00002 0.00045
Rb4 0.00035 -0.00052 -0.00064
Cs1 0.00018 0.00027 0.00018
Cs2 -0.00060 -0.00068 -0.00057
Cs3 0.00073 -0.00019 0.00016
Cs4 -0.00051 0.00018 0.00011

Cl1 moved by 0.01500 -0.00007 0.00013; energy -128232.656267
Cl1 -0.03650 -0.00279 0.00572
Cl2 -0.00045 0.00271 -0.00246
Cl3 0.00104 -0.00242 -0.00562
Cl4 0.00111 -0.00034 0.00056
Cl5 -0.00015 -0.00009 0.00040
Cl6 0.00076 0.00063 0.00029
Cl7 -0.00048 0.00013 -0.00010
Cl8 0.00174 -0.00216 0.00572
Cl9 0.00069 -0.00046 0.00032
Cl10 0.00019 0.00116 -0.00140
Cl11 0.00038 -0.00051 0.00024
Cl12 0.00103 0.00097 0.00034
Cl13 0.00072 -0.00062 0.00020
Cl14 0.00023 0.00037 0.00001
Cl15 0.00070 -0.00016 -0.00087
Cl16 -0.00017 -0.00056 0.00008
Cl17 0.00099 -0.00029 0.00026
Cl18 0.00226 -0.00201 0.00005
Cl19 0.00018 -0.00017 0.00071
Cl20 0.00072 -0.00146 0.00144
Cl21 -0.00028 0.00105 -0.00009
Cl22 0.00028 -0.00042 -0.00058
Cl23 -0.00073 0.00006 -0.00043
Cl24 -0.00032 -0.00098 -0.00029
Co1 0.00026 0.00056 0.00001
Co2 0.00658 0.00257 -0.00593
Co3 -0.00052 -0.00036 -0.00058
Co4 -0.00057 0.00041 -0.00038
Tl1 -0.00033 0.00034 -0.00060
Tl2 -0.00150 -0.00011 -0.00014
Tl3 -0.00062 -0.00088 0.00114
Tl4 -0.00166 0.00225 0.00056
Rb1 0.00012 0.00063 0.00031
Rb2 0.00183 -0.00167 -0.00068
Rb3 -0.00024 0.00002 0.00070
Rb4 0.00062 -0.00032 -0.00055
Cs1 0.01010 0.00208 0.00087
Cs2 0.01150 0.00330 0.00128
Cs3 0.00113 -0.00029 -0.00054
Cs4 -0.00062 -0.00018 0.00001

Cl1 moved by -0.01500 0.00007 -0.00013; energy -128232.656255
Cl1 0.03717 0.00346 -0.00437
Cl2 0.00004 -0.00218 0.00200
Cl3 0.00008 0.00225 0.00507
Cl4 0.00134 0.00026 0.00029
Cl5 -0.00015 -0.00051 0.00042
Cl6 0.00054 0.00026 0.00028
Cl7 -0.00022 0.00045 0.00000
Cl8 -0.00198 0.00224 -0.00586
Cl9 0.00020 -0.00036 0.00074
Cl10 -0.00036 -0.00045 -0.00001
Cl11 0.00049 -0.00036 0.00009
Cl12 0.00009 -0.00100 -0.00016
Cl13 0.00019 -0.00022 -0.00067
Cl14 -0.00101 0.00065 0.00020
Cl15 0.00018 -0.00013 -0.00081
Cl16 0.00024 -0.00076 -0.00104
Cl17 -0.00107 -0.00022 0.00032
Cl18 -0.00079 0.00186 0.00223
Cl19 -0.00030 -0.00058 0.00002
Cl20 -0.00227 0.00134 -0.00222
Cl21 -0.00031 -0.00022 0.00046
Cl22 -0.00099 -0.00016 -0.00026
Cl23 0.00052 -0.00076 -0.00082
Cl24 -0.00058 -0.00057 -0.00002
Co1 -0.00158 -0.00197 -0.00015
Co2 -0.00807 -0.00267 0.00526
Co3 -0.00090 -0.00002 0.00020
Co4 0.00133 0.00011 0.00012
Tl1 0.00019 0.00110 0.00067
Tl2 -0.00083 -0.00036 0.00016
Tl3 0.00035 0.00183 0.00073
Tl4 0.00165 0.00137 -0.00045
Rb1 0.00048 0.00045 -0.00037
Rb2 -0.00100 0.00244 0.00045
Rb3 -0.00017 0.00002 0.00020
Rb4 0.00008 -0.00075 -0.00072
Cs1 -0.00908 -0.00139 -0.00049
Cs2 -0.01342 -0.00493 -0.00258
Cs3 0.00032 -0.00007 0.00090
Cs4 -0.00041 0.00055 0.00020

Cl1 moved by -0.00379 0.01451 0.00001; energy -128232.656310
Cl1 0.00649 -0.02998 0.02458
Cl2 0.00242 0.00246 -0.00357
Cl3 -0.00146 -0.00041 0.00452
Cl4 0.00097 0.00107 0.00036
Cl5 -0.00003 -0.00010 0.00000
Cl6 0.00089 0.00072 0.00018
Cl7 -0.00057 0.00102 -0.00016
Cl8 -0.00348 -0.00035 -0.00513
Cl9 0.00021 -0.00051 0.00075
Cl10 0.00054 0.00122 -0.00164
Cl11 0.00071 -0.00014 0.00042
Cl12 0.00062 0.00035 0.00006
Cl13 0.00021 -0.00007 -0.00086
Cl14 -0.00056 0.00025 0.00010
Cl15 0.00044 0.00016 -0.00088
Cl16 0.00011 -0.00086 -0.00034
Cl17 -0.00053 -0.00043 0.00079
Cl18 -0.00121 0.00104 0.00225
Cl19 -0.00013 -0.00046 0.00053
Cl20 -0.00336 0.00117 -0.00271
Cl21 0.00016 0.00092 -0.00004
Cl22 -0.00049 -0.00084 -0.00040
Cl23 -0.00007 0.00149 0.00042
Cl24 -0.00053 -0.00049 0.00009
Co1 0.00039 -0.00282 -0.00033
Co2 0.00016 0.01531 -0.02400
Co3 -0.00107 -0.00026 -0.00046
Co4 0.00159 0.00009 0.00034
Tl1 0.00004 0.00089 0.00037
Tl2 -0.00102 -0.00081 0.00009
Tl3 -0.00051 -0.00084 0.00162
Tl4 0.00092 0.00220 -0.00076
Rb1 0.00034 0.00051 -0.00041
Rb2 -0.00199 0.00827 0.00153
Rb3 -0.00042 -0.00002 0.00107
Rb4 0.00055 -0.00107 -0.00007
Cs1 -0.00049 0.00084 -0.00008
Cs2 0.00041 0.00030 -0.00073
Cs3 0.00040 0.00085 0.00250
Cs4 -0.00067 -0.00068 -0.00001

Cl1 moved by 0.00379 -0.01451 -0.00001; energy -128232.656307
Cl1 -0.00536 0.02980 -0.02412
Cl2 -0.00289 -0.00194 0.00310
Cl3 0.00254 0.00021 -0.00503
Cl4 0.00148 -0.00114 0.00050
Cl5 -0.00027 -0.00051 0.00082
Cl6 0.00040 0.00017 0.00039
Cl7 -0.00013 -0.00044 0.00005
Cl8 0.00326 0.00046 0.00495
Cl9 0.00067 -0.00031 0.00031
Cl10 -0.00069 -0.00050 0.00022
Cl11 0.00016 -0.00072 -0.00009
Cl12 0.00051 -0.00036 0.00012
Cl13 0.00070 -0.00076 0.00039
Cl14 -0.00023 0.00076 0.00012
Cl15 0.00044 -0.00046 -0.00080
Cl16 -0.00003 -0.00046 -0.00061
Cl17 0.00043 -0.00009 -0.00022
Cl18 0.00270 -0.00118 0.00003
Cl19 0.00001 -0.00030 0.00020
Cl20 0.00177 -0.00128 0.00191
Cl21 -0.00075 -0.00009 0.00040
Cl22 -0.00022 0.00026 -0.00045
Cl23 -0.00015 -0.00224 -0.00171
Cl24 -0.00038 -0.00107 -0.00039
Co1 -0.00173 0.00141 0.00020
Co2 -0.00189 -0.01528 0.02406
Co3 -0.00035 -0.00011 0.00008
Co4 -0.00081 0.00045 -0.00059
Tl1 -0.00018 0.00054 -0.00030
Tl2 -0.00132 0.00034 -0.00007
Tl3 0.00023 0.00178 0.00024
Tl4 -0.00092 0.00142 0.00090
Rb1 0.00026 0.00057 0.00034
Rb2 0.00263 -0.00691 -0.00163
Rb3 0.00002 0.00006 -0.00017
Rb4 0.00015 0.00001 -0.00121
Cs1 0.00080 -0.00030 0.00041
Cs2 -0.00156 -0.00164 -0.00041
Cs3 0.00105 -0.00120 -0.00216
Cs4 -0.00036 0.00106 0.00022

Cl1 moved by -0.00328 -0.00759 0.01252; energy -128232.655640
Cl1 0.01571 0.04070 -0.11596
Cl2 -0.00398 -0.00604 0.00453
Cl3 -0.00609 0.00617 0.00794
Cl4 0.00151 -0.00060 -0.00033
Cl5 -0.00031 -0.00105 0.00224
Cl6 0.00049 -0.00022 0.00093
Cl7 -0.00027 -0.00002 0.00010
Cl8 0.00722 -0.00206 0.00681
Cl9 -0.00014 -0.00004 0.00161
Cl10 -0.00163 -0.00271 0.00077
Cl11 0.00054 -0.00045 0.00010
Cl12 0.00049 0.00006 0.00024
Cl13 0.00084 -0.00100 0.00106
Cl14 -0.00038 0.00065 0.00037
Cl15 0.00052 -0.00067 -0.00082
Cl16 0.00051 -0.00019 -0.00011
Cl17 -0.00048 0.00001 -0.00094
Cl18 0.00020 0.00124 0.00092
Cl19 -0.00012 -0.00013 0.00026
Cl20 0.00317 -0.00211 0.00221
Cl21 -0.00059 -0.00026 -0.00028
Cl22 -0.00080 0.00013 -0.00073
Cl23 0.00015 -0.00006 -0.00099
Cl24 -0.00108 0.00002 0.00055
Co1 -0.00136 -0.00121 0.00093
Co2 -0.00964 -0.03319 0.08663
Co3 -0.00083 -0.00010 -0.00070
Co4 -0.00134 0.00084 -0.00111
Tl1 -0.00052 0.00004 -0.00143
Tl2 -0.00140 0.00052 0.00032
Tl3 0.00070 0.00318 -0.00003
Tl4 0.00395 -0.00006 0.00039
Rb1 0.00033 -0.00002 -0.00100
Rb2 0.00043 -0.00096 0.00099
Rb3 0.00030 0.00050 -0.00104
Rb4 0.00002 0.00052 -0.00195
Cs1 -0.00139 -0.00041 0.00145
Cs2 -0.00431 -0.00262 -0.00005
Cs3 -0.00013 0.00043 0.00534
Cs4 -0.00028 0.00119 0.00078

Cl1 moved by 0.00328 0.00759 -0.01252; energy -128232.655671
Cl1 -0.01444 -0.03783 0.11028
Cl2 0.00354 0.00646 -0.00494
Cl3 0.00710 -0.00631 -0.00844
Cl4 0.00092 0.00052 0.00118
Cl5 0.00001 0.00046 -0.00142
Cl6 0.00076 0.00112 -0.00036
Cl7 -0.00043 0.00064 -0.00017
Cl8 -0.00737 0.00219 -0.00694
Cl9 0.00102 -0.00079 -0.00055
Cl10 0.00150 0.00349 -0.00222
Cl11 0.00031 -0.00045 0.00023
Cl12 0.00063 -0.00006 -0.00006
Cl13 0.00009 0.00017 -0.00153
Cl14 -0.00037 0.00033 -0.00017
Cl15 0.00035 0.00034 -0.00087
Cl16 -0.00042 -0.00115 -0.00086
Cl17 0.00039 -0.00052 0.00149
Cl18 0.00119 -0.00133 0.00141
Cl19 0.00002 -0.00059 0.00046
Cl20 -0.00478 0.00204 -0.00299
Cl21 0.00000 0.00109 0.00065
Cl22 0.00009 -0.00071 -0.00013
Cl23 -0.00037 -0.00068 -0.00027
Cl24 0.00018 -0.00157 -0.00086
Co1 0.00008 -0.00025 -0.00109
Co2 0.00755 0.03080 -0.08011
Co3 -0.00054 -0.00027 0.00034
Co4 0.00207 -0.00027 0.00087
Tl1 0.00038 0.00139 0.00149
Tl2 -0.00093 -0.00100 -0.00029
Tl3 -0.00098 -0.00226 0.00186
Tl4 -0.00394 0.00369 -0.00024
Rb1 0.00027 0.00110 0.00093
Rb2 0.00037 0.00174 -0.00120
Rb3 -0.00071 -0.00047 0.00194
Rb4 0.00068 -0.00157 0.00067
Cs1 0.00176 0.00095 -0.00110
Cs2 0.00312 0.00127 -0.00112
Cs3 0.00163 -0.00090 -0.00533
Cs4 -0.00075 -0.00082 -0.00056

Cl2 moved by 0.01500 -0.00007 0.00013; energy -128232.656100
Cl1 0.00017 0.00300 -0.00245
Cl2 -0.05853 -0.04893 0.01037
Cl3 -0.00236 0.00112 0.00022
Cl4 0.00351 -0.00164 -0.00079
Cl5 -0.00014 -0.00016 0.00214
Cl6 0.00255 0.00290 -0.00043
Cl7 -0.00040 0.00006 -0.00046
Cl8 0.00853 0.00373 0.00169
Cl9 0.00039 -0.00073 0.00029
Cl10 -0.00028 0.00031 -0.00081
Cl11 0.00107 -0.00036 0.00029
Cl12 0.00095 0.00069 0.00065
Cl13 0.00113 -0.00044 -0.00009
Cl14 -0.00005 0.00040 0.00039
Cl15 0.00058 -0.00011 -0.00050
Cl16 0.00011 -0.00027 -0.00054
Cl17 -0.00036 -0.00022 0.00027
Cl18 0.00091 -0.00013 0.00091
Cl19 0.00031 -0.00015 0.00040
Cl20 -0.00080 -0.00002 -0.00058
Cl21 -0.00008 0.00063 0.00021
Cl22 0.00318 -0.00386 -0.00073
Cl23 -0.00052 -0.00045 -0.00065
Cl24 -0.00079 -0.00054 -0.00028
Co1 -0.00070 -0.00047 0.00105
Co2 0.03837 0.04386 -0.00873
Co3 -0.00173 -0.00131 -0.00024
Co4 0.00011 0.00025 -0.00034
Tl1 -0.00082 0.00013 -0.00095
Tl2 -0.00342 -0.00039 -0.00028
Tl3 -0.00031 0.00024 -0.00022
Tl4 0.00182 0.00368 0.00069
Rb1 0.00026 0.00042 -0.00018
Rb2 0.00060 0.00005 -0.00003
Rb3 0.00221 -0.00011 -0.00201
Rb4 0.00426 -0.00158 0.00150
Cs1 -0.00079 -0.00019 0.00043
Cs2 0.00025 -0.00017 -0.00120
Cs3 0.00096 -0.00018 0.00080
Cs4 -0.00017 0.00095 0.00018

Cl2 moved by -0.01500 0.00007 -0.00013; energy -128232.656111
Cl1 0.00065 -0.00229 0.00326
Cl2 0.05708 0.04730 -0.01074
Cl3 0.00343 -0.00135 -0.00079
Cl4 -0.00103 0.00152 0.00162
Cl5 -0.00016 -0.00045 -0.00132
Cl6 -0.00129 -0.00207 0.00102
Cl7 -0.00030 0.00052 0.00036
Cl8 -0.00863 -0.00356 -0.00185
Cl9 0.00049 -0.00009 0.00078
Cl10 0.00011 0.00040 -0.00060
Cl11 -0.00020 -0.00052 0.00004
Cl12 0.00018 -0.00070 -0.00048
Cl13 -0.00022 -0.00040 -0.00037
Cl14 -0.00073 0.00062 -0.00018
Cl15 0.00029 -0.00018 -0.00118
Cl16 -0.00004 -0.00106 -0.00041
Cl17 0.00028 -0.00029 0.00029
Cl18 0.00052 0.00002 0.00139
Cl19 -0.00043 -0.00060 0.00033
Cl20 -0.00073 -0.00011 -0.00017
Cl21 -0.00052 0.00020 0.00016
Cl22 -0.00400 0.00339 -0.00012
Cl23 0.00031 -0.00026 -0.00060
Cl24 -0.00011 -0.00101 -0.00003
Co1 -0.00063 -0.00094 -0.00118
Co2 -0.03910 -0.04191 0.00811
Co3 0.00032 0.00095 -0.00014
Co4 0.00066 0.00028 0.00007
Tl1 0.00068 0.00131 0.00100
Tl2 0.00111 -0.00007 0.00031
Tl3 0.00003 0.00072 0.00208
Tl4 -0.00184 -0.00009 -0.00056
Rb1 0.00034 0.00066 0.00012
Rb2 0.00020 0.00071 -0.00020
Rb3 -0.00267 0.00015 0.00304
Rb4 -0.00340 0.00041 -0.00261
Cs1 0.00117 0.00072 -0.00008
Cs2 -0.00148 -0.00119 0.00003
Cs3 0.00050 -0.00019 -0.00048
Cs4 -0.00085 -0.00053 0.00007

Cl2 moved by -0.00379 0.01451 0.00001; energy -128232.656038
Cl1 0.00290 0.00250 -0.00380
Cl2 -0.03355 -0.07791 0.00371
Cl3 -0.00107 0.01093 0.00252
Cl4 -0.00148 0.00097 0.00214
Cl5 0.00003 -0.00067 0.00180
Cl6 0.00273 0.00295 -0.00063
Cl7 -0.00059 0.00049 0.00029
Cl8 0.00274 -0.00107 0.00062
Cl9 0.00010 -0.00023 0.00098
Cl10 -0.00004 0.00023 -0.00116
Cl11 0.00075 0.00016 0.00020
Cl12 0.00084 0.00005 0.00059
Cl13 0.00018 -0.00078 -0.00033
Cl14 -0.00057 0.00084 -0.00035
Cl15 0.00054 0.00007 -0.00028
Cl16 0.00020 -0.00033 -0.00090
Cl17 -0.00057 0.00085 -0.00015
Cl18 0.00056 -0.00062 0.00128
Cl19 -0.00034 0.00031 0.00054
Cl20 -0.00104 0.00013 -0.00072
Cl21 0.00011 0.00069 0.00031
Cl22 -0.00332 0.00088 -0.00036
Cl23 -0.00025 -0.00071 0.00017
Cl24 -0.00068 0.00113 -0.00001
Co1 -0.00009 0.00004 -0.00157
Co2 0.03227 0.05072 -0.00952
Co3 -0.00149 -0.00187 -0.00009
Co4 0.00086 -0.00004 0.00018
Tl1 -0.00025 0.00062 -0.00075
Tl2 -0.00132 0.00043 0.00009
Tl3 -0.00023 0.00072 -0.00017
Tl4 0.00343 -0.00124 -0.00033
Rb1 0.00019 0.00011 -0.00071
Rb2 0.00047 -0.00112 0.00028
Rb3 -0.00185 0.00139 0.00301
Rb4 -0.00094 0.00129 -0.00166
Cs1 -0.00035 -0.00021 0.00051
Cs2 -0.00033 0.00061 -0.00040
Cs3 0.00072 -0.00029 0.00098
Cs4 0.00076 0.00796 0.00368

Cl2 moved by 0.00379 -0.01451 -0.00001; energy -128232.656033
Cl1 -0.00204 -0.00181 0.00457
Cl2 0.03113 0.07711 -0.00353
Cl3 0.00216 -0.01087 -0.00303
Cl4 0.00399 -0.00108 -0.00132
Cl5 -0.00033 0.00005 -0.00099
Cl6 -0.00147 -0.00209 0.00121
Cl7 -0.00010 0.00009 -0.00039
Cl8 -0.00302 0.00113 -0.00082
Cl9 0.00078 -0.00060 0.00009
Cl10 -0.00013 0.00047 -0.00025
Cl11 0.00012 -0.00103 0.00013
Cl12 0.00029 -0.00006 -0.00041
Cl13 0.00075 -0.00005 -0.00013
Cl14 -0.00021 0.00018 0.00057
Cl15 0.00033 -0.00037 -0.00141
Cl16 -0.00013 -0.00099 -0.00005
Cl17 0.00048 -0.00138 0.00072
Cl18 0.00088 0.00051 0.00103
Cl19 0.00022 -0.00107 0.00019
Cl20 -0.00050 -0.00027 -0.00003
Cl21 -0.00071 0.00014 0.00005
Cl22 0.00255 -0.00145 -0.00049
Cl23 0.00004 0.00000 -0.00143
Cl24 -0.00023 -0.00269 -0.00030
Co1 -0.00125 -0.00145 0.00144
Co2 -0.03184 -0.04928 0.00885
Co3 0.00007 0.00152 -0.00029
Co4 -0.00010 0.00058 -0.00044
Tl1 0.00011 0.00082 0.00082
Tl2 -0.00102 -0.00091 -0.00006
Tl3 -0.00004 0.00022 0.00205
Tl4 -0.00340 0.00488 0.00046
Rb1 0.00041 0.00098 0.00064
Rb2 0.00033 0.00188 -0.00050
Rb3 0.00145 -0.00139 -0.00210
Rb4 0.00175 -0.00240 0.00047
Cs1 0.00072 0.00075 -0.00017
Cs2 -0.00090 -0.00197 -0.00079
Cs3 0.00074 -0.00008 -0.00066
Cs4 -0.00189 -0.00800 -0.00370

Cl2 moved by -0.00328 -0.00759 0.01252; energy -128232.656068
Cl1 -0.00268 -0.00504 0.00577
Cl2 0.04519 0.06205 -0.02492
Cl3 0.00253 -0.00497 -0.00331
Cl4 0.00080 0.00064 -0.00019
Cl5 0.00057 0.00057 0.00186
Cl6 -0.00212 -0.00304 0.00104
Cl7 -0.00053 0.00069 0.00041
Cl8 -0.00415 -0.00024 -0.00283
Cl9 0.00057 -0.00015 0.00037
Cl10 -0.00006 0.00017 0.00022
Cl11 0.00000 -0.00083 -0.00003
Cl12 0.00067 0.00065 0.00029
Cl13 0.00035 -0.00018 -0.00018
Cl14 -0.00018 0.00006 0.00075
Cl15 0.00059 -0.00024 -0.00098
Cl16 -0.00011 -0.00102 0.00024
Cl17 0.00031 -0.00077 0.00017
Cl18 0.00054 0.00032 0.00131
Cl19 0.00002 -0.00096 0.00014
Cl20 -0.00065 -0.00066 0.00037
Cl21 -0.00048 0.00024 0.00018
Cl22 -0.00008 0.00043 -0.00106
Cl23 -0.00045 0.00039 -0.00011
Cl24 -0.00039 -0.00224 -0.00044
Co1 0.00013 -0.00184 -0.00007
Co2 -0.03660 -0.04916 0.01542
Co3 0.00034 0.00179 -0.00043
Co4 0.00018 0.00066 -0.00070
Tl1 -0.00002 0.00060 0.00060
Tl2 -0.00018 -0.00060 0.00065
Tl3 -0.00021 0.00016 -0.00007
Tl4 -0.00228 0.00280 0.00086
Rb1 0.00036 0.00059 0.00020
Rb2 0.00030 0.00160 -0.00029
Rb3 -0.00287 -0.00007 0.00485
Rb4 0.00096 -0.00183 0.00112
Cs1 0.00107 0.00088 -0.00009
Cs2 -0.00150 -0.00148 -0.00045
Cs3 0.00085 0.00019 -0.00124
Cs4 -0.00082 -0.00012 0.00060

Cl2 moved by 0.00328 0.00759 -0.01252; energy -128232.656070
Cl1 0.00358 0.00586 -0.00505
Cl2 -0.04739 -0.06402 0.02403
Cl3 -0.00148 0.00478 0.00278
Cl4 0.00163 -0.00072 0.00105
Cl5 -0.00086 -0.00117 -0.00104
Cl6 0.00334 0.00384 -0.00045
Cl7 -0.00017 -0.00011 -0.00050
Cl8 0.00387 0.00030 0.00267
Cl9 0.00031 -0.00067 0.00068
Cl10 -0.00011 0.00055 -0.00161
Cl11 0.00086 -0.00004 0.00036
Cl12 0.00046 -0.00066 -0.00010
Cl13 0.00057 -0.00065 -0.00028
Cl14 -0.00061 0.00096 -0.00052
Cl15 0.00029 -0.00004 -0.00069
Cl16 0.00018 -0.00031 -0.00118
Cl17 -0.00040 0.00025 0.00040
Cl18 0.00090 -0.00043 0.00100
Cl19 -0.00013 0.00020 0.00059
Cl20 -0.00090 0.00052 -0.00111
Cl21 -0.00012 0.00059 0.00019
Cl22 -0.00061 -0.00103 0.00020
Cl23 0.00025 -0.00110 -0.00116
Cl24 -0.00051 0.00068 0.00013
Co1 -0.00148 0.00043 -0.00008
Co2 0.03694 0.05133 -0.01550
Co3 -0.00175 -0.00214 0.00006
Co4 0.00060 -0.00013 0.00043
Tl1 -0.00012 0.00084 -0.00054
Tl2 -0.00215 0.00012 -0.00061
Tl3 -0.00007 0.00078 0.00192
Tl4 0.00228 0.00084 -0.00071
Rb1 0.00024 0.00050 -0.00026
Rb2 0.00050 -0.00085 0.00006
Rb3 0.00227 0.00016 -0.00368
Rb4 -0.00017 0.00071 -0.00232
Cs1 -0.00070 -0.00034 0.00043
Cs2 0.00025 0.00016 -0.00080
Cs3 0.00062 -0.00055 0.00157
Cs4 -0.00021 0.00055 -0.00035

Cl3 moved by 0.01500 -0.00007 0.00013; energy -128232.656113
Cl1 0.00089 -0.00153 -0.00848
Cl2 -0.00314 -0.00212 -0.00007
Cl3 -0.05669 0.03159 0.01329
Cl4 0.00127 -0.00031 0.00036
Cl5 0.00018 -0.00179 0.00482
Cl6 0.00101 0.00024 0.00033
Cl7 -0.00108 0.00075 -0.00038
Cl8 0.00696 -0.00453 0.00059
Cl9 0.00570 -0.00016 -0.00574
Cl10 -0.00033 -0.00044 -0.00081
Cl11 0.00123 0.00160 0.00029
Cl12 0.00085 0.00061 0.00055
Cl13 0.00080 -0.00039 0.00003
Cl14 -0.00032 0.00060 0.00022
Cl15 0.00138 -0.00071 -0.00024
Cl16 0.00031 -0.00059 -0.00051
Cl17 0.00429 -0.00288 0.00637
Cl18 0.00068 -0.00033 0.00082
Cl19 0.00271 -0.00118 0.00010
Cl20 -0.00129 0.00008 -0.00018
Cl21 -0.00011 0.00063 0.00003
Cl22 0.00461 0.00401 0.00122
Cl23 0.00027 -0.00064 -0.00143
Cl24 0.00165 -0.00842 -0.00240
Co1 -0.00046 -0.00045 0.00085
Co2 0.01544 -0.01500 -0.00841
Co3 -0.00214 -0.00007 -0.00004
Co4 0.00051 0.00029 -0.00078
Tl1 -0.00246 0.00000 -0.00099
Tl2 -0.00206 -0.00066 0.00015
Tl3 -0.00009 0.00067 -0.00105
Tl4 0.01716 0.00031 0.00069
Rb1 0.00138 0.00043 0.00079
Rb2 0.00193 -0.00008 -0.00048
Rb3 0.00047 -0.00105 0.00074
Rb4 0.00060 0.00095 -0.00099
Cs1 -0.00207 -0.00025 0.00029
Cs2 0.00058 -0.00131 -0.00110
Cs3 0.00025 0.00063 0.00167
Cs4 -0.00088 0.00149 -0.00016

Cl3 moved by -0.01500 0.00007 -0.00013; energy -128232.656087
Cl1 -0.00013 0.00224 0.00928
Cl2 0.00269 0.00277 -0.00037
Cl3 0.05982 -0.03124 -0.01333
Cl4 0.00117 0.00022 0.00048
Cl5 -0.00050 0.00118 -0.00402
Cl6 0.00028 0.00064 0.00024
Cl7 0.00038 -0.00018 0.00029
Cl8 -0.00713 0.00454 -0.00080
Cl9 -0.00492 -0.00067 0.00700
Cl10 0.00015 0.00115 -0.00059
Cl11 -0.00037 -0.00247 0.00004
Cl12 0.00028 -0.00063 -0.00038
Cl13 0.00012 -0.00044 -0.00049
Cl14 -0.00046 0.00041 0.00000
Cl15 -0.00052 0.00042 -0.00144
Cl16 -0.00024 -0.00073 -0.00044
Cl17 -0.00445 0.00243 -0.00599
Cl18 0.00076 0.00022 0.00149
Cl19 -0.00280 0.00042 0.00063
Cl20 -0.00024 -0.00023 -0.00058
Cl21 -0.00049 0.00020 0.00033
Cl22 -0.00544 -0.00471 -0.00212
Cl23 -0.00049 -0.00007 0.00018
Cl24 -0.00257 0.00705 0.00214
Co1 -0.00089 -0.00096 -0.00099
Co2 -0.01662 0.01363 0.00764
Co3 0.00073 -0.00030 -0.00034
Co4 0.00026 0.00024 0.00053
Tl1 0.00234 0.00144 0.00104
Tl2 -0.00027 0.00021 -0.00012
Tl3 -0.00018 0.00028 0.00292
Tl4 -0.01926 0.00381 -0.00052
Rb1 -0.00080 0.00065 -0.00088
Rb2 -0.00114 0.00084 0.00025
Rb3 -0.00089 0.00108 0.00016
Rb4 0.00009 -0.00203 -0.00029
Cs1 0.00245 0.00079 0.00006
Cs2 -0.00180 -0.00006 -0.00005
Cs3 0.00122 -0.00101 -0.00136
Cs4 -0.00015 -0.00113 0.00038

Cl3 moved by -0.00379 0.01451 0.00001; energy -128232.655901
Cl1 -0.00204 -0.00004 0.00872
Cl2 0.00174 0.01197 0.00115
Cl3 0.04459 -0.07523 -0.02787
Cl4 0.00104 0.00064 0.00047
Cl5 -0.00139 0.00152 -0.00544
Cl6 0.00076 0.00123 0.00015
Cl7 0.00029 0.00023 -0.00022
Cl8 -0.00607 0.00245 -0.00066
Cl9 -0.00218 -0.00191 0.00356
Cl10 0.00011 0.00096 -0.00072
Cl11 0.00190 0.00127 0.00024
Cl12 0.00048 -0.00056 -0.00025
Cl13 0.00032 -0.00016 -0.00055
Cl14 -0.00027 0.00082 0.00024
Cl15 -0.00034 0.00040 -0.00127
Cl16 0.00021 -0.00080 -0.00013
Cl17 -0.00359 0.00042 -0.00412
Cl18 0.00047 0.00015 0.00173
Cl19 -0.00145 -0.00025 0.00045
Cl20 -0.00042 -0.00023 -0.00064
Cl21 -0.00015 0.00043 0.00002
Cl22 -0.00056 -0.00234 -0.00095
Cl23 -0.00050 -0.00010 -0.00007
Cl24 -0.00568 0.00904 0.00270
Co1 -0.00044 -0.00104 -0.00062
Co2 -0.02462 0.04199 0.02036
Co3 -0.00126 -0.00036 -0.00066
Co4 0.00021 -0.00011 0.00041
Tl1 0.00132 0.00168 0.00089
Tl2 -0.00098 -0.00111 0.00020
Tl3 -0.00061 0.00020 0.00335
Tl4 -0.00133 0.00585 0.00071
Rb1 0.00004 0.00270 0.00367
Rb2 0.00021 0.00429 -0.00356
Rb3 -0.00127 0.00002 0.00140
Rb4 0.00062 -0.00249 -0.00006
Cs1 0.00168 0.00102 -0.00005
Cs2 -0.00189 -0.00028 -0.00151
Cs3 0.00124 -0.00076 -0.00137
Cs4 -0.00020 -0.00151 0.00028

Cl3 moved by 0.00379 -0.01451 -0.00001; energy -128232.655891
Cl1 0.00287 0.00078 -0.00795
Cl2 -0.00223 -0.01165 -0.00164
Cl3 -0.04541 0.07797 0.02931
Cl4 0.00141 -0.00072 0.00038
Cl5 0.00111 -0.00215 0.00635
Cl6 0.00051 -0.00034 0.00042
Cl7 -0.00099 0.00036 0.00013
Cl8 0.00593 -0.00239 0.00046
Cl9 0.00309 0.00106 -0.00250
Cl10 -0.00028 -0.00026 -0.00069
Cl11 -0.00101 -0.00213 0.00010
Cl12 0.00065 0.00056 0.00043
Cl13 0.00060 -0.00067 0.00009
Cl14 -0.00050 0.00018 -0.00003
Cl15 0.00121 -0.00070 -0.00041
Cl16 -0.00014 -0.00053 -0.00082
Cl17 0.00348 -0.00095 0.00463
Cl18 0.00096 -0.00026 0.00058
Cl19 0.00135 -0.00050 0.00028
Cl20 -0.00112 0.00010 -0.00011
Cl21 -0.00045 0.00040 0.00034
Cl22 -0.00012 0.00178 0.00011
Cl23 0.00029 -0.00062 -0.00120
Cl24 0.00460 -0.01030 -0.00292
Co1 -0.00089 -0.00037 0.00048
Co2 0.02523 -0.04531 -0.02255
Co3 -0.00015 0.00000 0.00028
Co4 0.00055 0.00065 -0.00067
Tl1 -0.00146 -0.00025 -0.00083
Tl2 -0.00135 0.00064 -0.00018
Tl3 0.00034 0.00075 -0.00150
Tl4 0.00098 -0.00221 -0.00056
Rb1 0.00058 -0.00161 -0.00364
Rb2 0.00064 -0.00343 0.00316
Rb3 0.00088 0.00000 -0.00050
Rb4 0.00007 0.00143 -0.00123
Cs1 -0.00132 -0.00049 0.00040
Cs2 0.00068 -0.00110 0.00036
Cs3 0.00023 0.00039 0.00169
Cs4 -0.00083 0.00189 -0.00006

Cl3 moved by -0.00328 -0.00759 0.01252; energy -128232.656299
Cl1 -0.00298 0.00412 0.00794
Cl2 0.00021 -0.00255 -0.00243
Cl3 0.00869 0.00691 -0.03103
Cl4 0.00121 -0.00039 0.00046
Cl5 0.00191 -0.00349 0.00694
Cl6 0.00051 0.00029 0.00028
Cl7 -0.00070 -0.00007 0.00068
Cl8 -0.00030 0.00091 -0.00126
Cl9 -0.00371 0.00037 0.00351
Cl10 -0.00047 -0.00059 -0.00047
Cl11 -0.00032 -0.00157 -0.00021
Cl12 0.00069 0.00045 0.00060
Cl13 0.00040 -0.00058 -0.00025
Cl14 -0.00024 0.00072 0.00025
Cl15 0.00106 -0.00054 -0.00056
Cl16 0.00016 -0.00044 -0.00057
Cl17 0.00297 -0.00103 0.00138
Cl18 0.00048 0.00014 0.00149
Cl19 -0.00043 -0.00019 0.00021
Cl20 -0.00042 -0.00018 0.00004
Cl21 -0.00061 0.00015 0.00040
Cl22 -0.00175 -0.00082 -0.00149
Cl23 -0.00020 -0.00017 -0.00020
Cl24 0.00017 -0.00085 -0.00104
Co1 -0.00070 -0.00072 -0.00064
Co2 -0.00347 -0.00106 0.00446
Co3 -0.00020 -0.00031 0.00011
Co4 -0.00008 0.00050 -0.00028
Tl1 0.00021 0.00082 0.00024
Tl2 -0.00086 0.00017 -0.00006
Tl3 0.00053 0.00117 -0.00155
Tl4 -0.00217 0.00044 0.00262
Rb1 0.00088 0.00298 0.00592
Rb2 -0.00078 -0.00415 0.00627
Rb3 0.00040 0.00125 -0.00014
Rb4 0.00015 -0.00035 -0.00048
Cs1 0.00073 0.00019 0.00012
Cs2 -0.00129 -0.00144 -0.00095
Cs3 0.00092 -0.00060 -0.00043
Cs4 -0.00063 0.00051 0.00013

Cl3 moved by 0.00328 0.00759 -0.01252; energy -128232.656306
Cl1 0.00388 -0.00348 -0.00725
Cl2 -0.00065 0.00310 0.00195
Cl3 -0.00783 -0.00787 0.03060
Cl4 0.00124 0.00031 0.00039
Cl5 -0.00212 0.00279 -0.00596
Cl6 0.00078 0.00060 0.00029
Cl7 0.00000 0.00066 -0.00079
Cl8 0.00006 -0.00080 0.00109
Cl9 0.00451 -0.00117 -0.00239
Cl10 0.00029 0.00128 -0.00093
Cl11 0.00120 0.00071 0.00054
Cl12 0.00043 -0.00045 -0.00042
Cl13 0.00052 -0.00025 -0.00021
Cl14 -0.00054 0.00030 -0.00003
Cl15 -0.00017 0.00025 -0.00112
Cl16 -0.00009 -0.00088 -0.00039
Cl17 -0.00310 0.00052 -0.00083
Cl18 0.00096 -0.00025 0.00082
Cl19 0.00032 -0.00057 0.00052
Cl20 -0.00112 0.00004 -0.00079
Cl21 0.00001 0.00068 -0.00004
Cl22 0.00105 0.00024 0.00063
Cl23 -0.00001 -0.00054 -0.00106
Cl24 -0.00107 -0.00070 0.00073
Co1 -0.00063 -0.00069 0.00050
Co2 0.00168 0.00116 -0.00450
Co3 -0.00122 -0.00006 -0.00048
Co4 0.00085 0.00003 0.00002
Tl1 -0.00035 0.00061 -0.00017
Tl2 -0.00148 -0.00065 0.00008
Tl3 -0.00080 -0.00022 0.00340
Tl4 0.00235 0.00321 -0.00250
Rb1 -0.00025 -0.00179 -0.00587
Rb2 0.00167 0.00530 -0.00696
Rb3 -0.00079 -0.00121 0.00104
Rb4 0.00055 -0.00072 -0.00079
Cs1 -0.00037 0.00035 0.00022
Cs2 0.00008 0.00007 -0.00020
Cs3 0.00055 0.00023 0.00076
Cs4 -0.00039 -0.00014 0.00008

Cl4 moved by 0.01500 -0.00007 0.00013; energy -128232.656326
Cl1 0.00031 0.00006 0.00052
Cl2 0.00203 -0.00194 -0.00147
Cl3 0.00058 -0.00026 -0.00039
Cl4 -0.02939 -0.00029 0.00292
Cl5 -0.00007 -0.00040 0.00017
Cl6 0.00257 -0.00125 0.00202
Cl7 -0.00128 -0.00108 -0.00355
Cl8 -0.00089 0.00041 -0.00001
Cl9 0.00055 -0.00016 0.00096
Cl10 -0.00005 0.00022 -0.00088
Cl11 0.00224 -0.00311 0.00303
Cl12 0.00095 -0.00036 -0.00046
Cl13 -0.00027 -0.00021 0.00150
Cl14 -0.00045 0.00055 0.00015
Cl15 0.00056 0.00015 -0.00039
Cl16 0.00025 -0.00101 0.00016
Cl17 0.00013 0.00052 -0.00027
Cl18 0.00002 0.00168 -0.00075
Cl19 0.00024 -0.00056 0.00028
Cl20 -0.00067 -0.00008 -0.00012
Cl21 0.00034 0.00012 -0.00033
Cl22 0.00042 0.00170 0.00005
Cl23 0.00260 -0.00255 0.00565
Cl24 0.00009 0.00043 -0.00094
Co1 0.00630 0.00195 -0.00665
Co2 -0.00006 0.00140 0.00017
Co3 -0.00110 0.00090 -0.00053
Co4 0.00056 0.00037 -0.00097
Tl1 -0.00028 0.00025 -0.00070
Tl2 0.01072 0.00338 -0.00034
Tl3 -0.00063 0.00081 0.00173
Tl4 -0.00106 -0.00025 -0.00010
Rb1 0.00044 0.00061 0.00011
Rb2 0.00167 -0.00163 -0.00054
Rb3 -0.00068 -0.00025 0.00037
Rb4 0.00101 -0.00058 -0.00082
Cs1 0.00025 0.00009 0.00018
Cs2 -0.00127 -0.00062 -0.00053
Cs3 0.00078 0.00025 -0.00009
Cs4 0.00254 0.00078 0.00085

Cl4 moved by -0.01500 0.00007 -0.00013; energy -128232.656290
Cl1 0.00054 0.00067 0.00026
Cl2 -0.00251 0.00251 0.00104
Cl3 0.00048 0.00011 -0.00016
Cl4 0.03166 0.00022 -0.00273
Cl5 -0.00023 -0.00021 0.00065
Cl6 -0.00126 0.00210 -0.00140
Cl7 0.00051 0.00169 0.00348
Cl8 0.00068 -0.00033 -0.00018
Cl9 0.00033 -0.00066 0.00013
Cl10 -0.00013 0.00049 -0.00052
Cl11 -0.00137 0.00220 -0.00265
Cl12 0.00017 0.00034 0.00062
Cl13 0.00117 -0.00062 -0.00193
Cl14 -0.00033 0.00046 0.00007
Cl15 0.00031 -0.00044 -0.00129
Cl16 -0.00017 -0.00032 -0.00111
Cl17 -0.00022 -0.00103 0.00082
Cl18 0.00138 -0.00183 0.00307
Cl19 -0.00036 -0.00020 0.00045
Cl20 -0.00087 -0.00006 -0.00063
Cl21 -0.00095 0.00070 0.00067
Cl22 -0.00113 -0.00224 -0.00090
Cl23 -0.00277 0.00184 -0.00694
Cl24 -0.00100 -0.00198 0.00064
Co1 -0.00774 -0.00347 0.00691
Co2 -0.00158 -0.00166 -0.00039
Co3 -0.00030 -0.00124 0.00014
Co4 0.00021 0.00017 0.00070
Tl1 0.00015 0.00118 0.00075
Tl2 -0.01227 -0.00363 0.00053
Tl3 0.00041 0.00014 0.00015
Tl4 0.00107 0.00385 0.00022
Rb1 0.00017 0.00048 -0.00018
Rb2 -0.00089 0.00238 0.00033
Rb3 0.00027 0.00027 0.00050
Rb4 -0.00031 -0.00049 -0.00046
Cs1 0.00013 0.00045 0.00017
Cs2 0.00006 -0.00075 -0.00060
Cs3 0.00068 -0.00061 0.00040
Cs4 -0.00397 -0.00050 -0.00066

Cl4 moved by -0.00379 0.01451 0.00001; energy -128232.656313
Cl1 0.00017 0.00146 0.00026
Cl2 -0.00236 0.00146 0.00086
Cl3 0.00026 0.00058 -0.00035
Cl4 0.00824 -0.02813 0.02397
Cl5 -0.00035 -0.00038 0.00065
Cl6 0.00053 0.00010 0.00043
Cl7 -0.00196 0.00022 0.00425
Cl8 0.00004 0.00275 0.00140
Cl9 0.00053 -0.00021 0.00017
Cl10 -0.00014 0.00059 -0.00050
Cl11 -0.00359 0.00177 -0.00338
Cl12 0.00045 -0.00050 0.00009
Cl13 0.00056 -0.00061 -0.00037
Cl14 -0.00015 0.00078 -0.00004
Cl15 0.00040 -0.00025 -0.00071
Cl16 -0.00022 -0.00030 -0.00110
Cl17 0.00032 0.00008 0.00013
Cl18 0.00331 0.00199 -0.00228
Cl19 -0.00008 -0.00007 0.00036
Cl20 -0.00055 0.00011 -0.00010
Cl21 -0.00077 0.00020 0.00053
Cl22 -0.00038 -0.00016 -0.00047
Cl23 -0.00304 -0.00100 -0.00484
Cl24 0.00020 0.00015 -0.00099
Co1 -0.00015 0.01206 -0.02155
Co2 0.00025 -0.00211 -0.00030
Co3 0.00069 -0.00033 0.00014
Co4 0.00003 0.00020 -0.00028
Tl1 -0.00007 0.00077 0.00012
Tl2 -0.00114 0.00143 -0.00017
Tl3 0.00074 0.00081 0.00013
Tl4 -0.00021 0.00072 0.00059
Rb1 0.00009 0.00049 0.00054
Rb2 -0.00110 0.00634 0.00131
Rb3 -0.00012 -0.00001 0.00010
Rb4 -0.00007 0.00036 0.00121
Cs1 0.00001 -0.00053 0.00008
Cs2 -0.00047 -0.00108 -0.00053
Cs3 0.00093 -0.00068 0.00070
Cs4 -0.00083 0.00095 -0.00008

Cl4 moved by 0.00379 -0.01451 -0.00001; energy -128232.656320
Cl1 0.00068 -0.00076 0.00053
Cl2 0.00185 -0.00092 -0.00129
Cl3 0.00078 -0.00074 -0.00020
Cl4 -0.00600 0.02890 -0.02300
Cl5 0.00005 -0.00023 0.00018
Cl6 0.00076 0.00079 0.00013
Cl7 0.00124 0.00039 -0.00437
Cl8 -0.00024 -0.00259 -0.00153
Cl9 0.00035 -0.00061 0.00090
Cl10 -0.00003 0.00012 -0.00090
Cl11 0.00455 -0.00268 0.00380
Cl12 0.00068 0.00050 0.00010
Cl13 0.00036 -0.00023 -0.00011
Cl14 -0.00063 0.00024 0.00026
Cl15 0.00047 -0.00004 -0.00096
Cl16 0.00029 -0.00103 0.00015
Cl17 -0.00041 -0.00060 0.00044
Cl18 -0.00185 -0.00211 0.00457
Cl19 -0.00004 -0.00068 0.00037
Cl20 -0.00099 -0.00025 -0.00066
Cl21 0.00018 0.00063 -0.00016
Cl22 -0.00033 -0.00042 -0.00039
Cl23 0.00283 0.00026 0.00358
Cl24 -0.00112 -0.00171 0.00070
Co1 -0.00110 -0.01377 0.02130
Co2 -0.00186 0.00186 0.00007
Co3 -0.00213 -0.00004 -0.00052
Co4 0.00075 0.00033 0.00002
Tl1 -0.00008 0.00067 -0.00007
Tl2 -0.00127 -0.00193 0.00020
Tl3 -0.00100 0.00013 0.00173
Tl4 0.00024 0.00291 -0.00046
Rb1 0.00051 0.00059 -0.00062
Rb2 0.00201 -0.00610 -0.00165
Rb3 -0.00028 0.00005 0.00079
Rb4 0.00077 -0.00146 -0.00250
Cs1 0.00035 0.00107 0.00027
Cs2 -0.00073 -0.00028 -0.00061
Cs3 0.00053 0.00031 -0.00038
Cs4 -0.00016 -0.00057 0.00030

Cl4 moved by -0.00328 -0.00759 0.01252; energy -128232.655716
Cl1 0.00072 -0.00014 -0.00033
Cl2 -0.00089 0.00164 -0.00050
Cl3 0.00059 -0.00035 -0.00016
Cl4 0.01146 0.03542 -0.10562
Cl5 -0.00067 -0.00007 0.00142
Cl6 0.00059 0.00084 0.00031
Cl7 -0.00568 0.00591 0.00730
Cl8 0.00011 0.00045 -0.00044
Cl9 0.00031 -0.00113 0.00225
Cl10 -0.00059 0.00100 -0.00017
Cl11 0.00655 -0.00384 0.00404
Cl12 0.00028 0.00037 -0.00037
Cl13 0.00093 -0.00010 -0.00014
Cl14 -0.00061 -0.00010 0.00072
Cl15 0.00037 0.00003 -0.00092
Cl16 0.00042 -0.00125 0.00082
Cl17 -0.00030 -0.00070 -0.00022
Cl18 -0.00314 -0.00637 0.00620
Cl19 0.00011 -0.00083 0.00034
Cl20 -0.00060 0.00003 -0.00043
Cl21 -0.00058 0.00055 -0.00100
Cl22 -0.00038 -0.00011 -0.00029
Cl23 0.00674 -0.00206 0.00537
Cl24 -0.00217 -0.00415 0.00121
Co1 -0.00694 -0.02714 0.07728
Co2 -0.00145 -0.00071 0.00085
Co3 -0.00284 0.00023 -0.00109
Co4 0.00034 0.00032 -0.00065
Tl1 -0.00044 0.00024 -0.00123
Tl2 -0.00611 -0.00249 0.00135
Tl3 0.00342 -0.00109 0.00127
Tl4 0.00071 0.00429 -0.00063
Rb1 0.00082 0.00097 -0.00151
Rb2 0.00033 -0.00073 0.00103
Rb3 -0.00021 -0.00044 -0.00048
Rb4 -0.00060 -0.00006 0.00320
Cs1 0.00039 0.00122 0.00087
Cs2 -0.00066 -0.00017 -0.00013
Cs3 0.00039 0.00080 -0.00111
Cs4 -0.00073 -0.00027 0.00161

Cl4 moved by 0.00328 0.00759 -0.01252; energy -128232.655683
Cl1 0.00013 0.00086 0.00111
Cl2 0.00049 -0.00114 0.00002
Cl3 0.00045 0.00016 -0.00040
Cl4 -0.00924 -0.03720 0.11259
Cl5 0.00037 -0.00054 -0.00060
Cl6 0.00066 0.00008 0.00025
Cl7 0.00501 -0.00535 -0.00743
Cl8 -0.00030 -0.00035 0.00026
Cl9 0.00056 0.00030 -0.00117
Cl10 0.00042 -0.00029 -0.00122
Cl11 -0.00556 0.00287 -0.00363
Cl12 0.00084 -0.00037 0.00057
Cl13 0.00001 -0.00072 -0.00033
Cl14 -0.00014 0.00110 -0.00051
Cl15 0.00049 -0.00035 -0.00076
Cl16 -0.00033 -0.00008 -0.00178
Cl17 0.00021 0.00019 0.00078
Cl18 0.00459 0.00635 -0.00397
Cl19 -0.00022 0.00010 0.00038
Cl20 -0.00094 -0.00014 -0.00031
Cl21 -0.00001 0.00029 0.00138
Cl22 -0.00034 -0.00049 -0.00057
Cl23 -0.00700 0.00131 -0.00666
Cl24 0.00121 0.00252 -0.00148
Co1 0.00584 0.02747 -0.08383
Co2 -0.00024 0.00049 -0.00106
Co3 0.00143 -0.00061 0.00072
Co4 0.00039 0.00023 0.00041
Tl1 0.00030 0.00120 0.00129
Tl2 0.00375 0.00199 -0.00126
Tl3 -0.00369 0.00204 0.00056
Tl4 -0.00069 -0.00064 0.00079
Rb1 -0.00022 0.00011 0.00144
Rb2 0.00048 0.00146 -0.00127
Rb3 -0.00019 0.00048 0.00138
Rb4 0.00125 -0.00091 -0.00419
Cs1 -0.00002 -0.00069 -0.00053
Cs2 -0.00055 -0.00120 -0.00101
Cs3 0.00108 -0.00118 0.00144
Cs4 -0.00030 0.00064 -0.00139

Cl5 moved by 0.01500 -0.00007 0.00013; energy -128232.656393
Cl1 0.00043 0.00048 0.00028
Cl2 -0.00018 0.00044 0.00076
Cl3 0.00089 -0.00136 0.00154
Cl4 0.00129 -0.00022 -0.00026
Cl5 -0.01913 -0.00217 0.00274
Cl6 0.00091 0.00092 0.00037
Cl7 0.00456 -0.00100 -0.00416
Cl8 0.00062 0.00003 -0.00298
Cl9 0.00298 0.00003 0.00059
Cl10 -0.00096 0.00502 -0.00284
Cl11 0.00026 -0.00049 0.00006
Cl12 -0.00081 0.00104 0.00188
Cl13 0.00088 -0.00116 -0.00059
Cl14 -0.00078 -0.00006 0.00009
Cl15 0.00378 -0.00236 0.00189
Cl16 -0.00020 -0.00003 -0.00046
Cl17 0.00008 -0.00031 0.00049
Cl18 0.00063 -0.00042 0.00103
Cl19 0.00013 0.00038 -0.00035
Cl20 0.00000 -0.00002 -0.00032
Cl21 -0.00084 0.00019 0.00015
Cl22 -0.00007 -0.00047 -0.00052
Cl23 0.00097 -0.00027 0.00024
Cl24 -0.00035 -0.00067 -0.00007
Co1 -0.00203 0.00120 0.00059
Co2 -0.00012 0.00002 -0.00020
Co3 -0.00062 -0.00084 0.00012
Co4 -0.00057 0.00172 0.00012
Tl1 0.00351 0.00042 0.00043
Tl2 -0.00109 -0.00002 0.00037
Tl3 0.00398 0.00089 0.00033
Tl4 -0.00100 0.00189 0.00005
Rb1 0.00130 -0.00078 -0.00023
Rb2 0.00025 0.00011 0.00029
Rb3 0.00027 0.00034 -0.00008
Rb4 0.00148 -0.00132 -0.00091
Cs1 0.00045 0.00031 0.00052
Cs2 -0.00069 -0.00073 -0.00073
Cs3 0.00039 -0.00066 0.00000
Cs4 -0.00062 -0.00008 -0.00025

Cl5 moved by -0.01500 0.00007 -0.00013; energy -128232.656398
Cl1 0.00043 0.00025 0.00049
Cl2 -0.00021 0.00004 -0.00123
Cl3 0.00016 0.00117 -0.00212
Cl4 0.00113 0.00014 0.00113
Cl5 0.01861 0.00145 -0.00157
Cl6 0.00034 0.00000 0.00021
Cl7 -0.00530 0.00161 0.00415
Cl8 -0.00079 0.00010 0.00278
Cl9 -0.00206 -0.00083 0.00047
Cl10 0.00085 -0.00423 0.00142
Cl11 0.00058 -0.00041 0.00028
Cl12 0.00190 -0.00112 -0.00176
Cl13 0.00005 0.00032 0.00012
Cl14 0.00002 0.00104 0.00011
Cl15 -0.00289 0.00200 -0.00352
Cl16 0.00028 -0.00130 -0.00050
Cl17 -0.00017 -0.00021 0.00007
Cl18 0.00077 0.00034 0.00129
Cl19 -0.00024 -0.00108 0.00105
Cl20 -0.00152 -0.00009 -0.00042
Cl21 0.00024 0.00063 0.00026
Cl22 -0.00064 -0.00011 -0.00034
Cl23 -0.00119 -0.00048 -0.00150
Cl24 -0.00056 -0.00087 -0.00024
Co1 0.00074 -0.00265 -0.00076
Co2 -0.00159 -0.00023 0.00003
Co3 -0.00074 0.00044 -0.00049
Co4 0.00129 -0.00114 -0.00036
Tl1 -0.00330 0.00109 -0.00039
Tl2 -0.00126 -0.00046 -0.00033
Tl3 -0.00422 0.00016 0.00115
Tl4 0.00100 0.00172 0.00012
Rb1 -0.00069 0.00186 0.00015
Rb2 0.00055 0.00064 -0.00051
Rb3 -0.00089 -0.00037 0.00095
Rb4 -0.00078 0.00026 -0.00039
Cs1 -0.00008 0.00023 -0.00016
Cs2 -0.00051 -0.00062 -0.00041
Cs3 0.00106 0.00026 0.00032
Cs4 -0.00040 0.00045 0.00047

Cl5 moved by -0.00379 0.01451 0.00001; energy -128232.656295
Cl1 0.00064 0.00059 -0.00025
Cl2 -0.00007 -0.00013 0.00037
Cl3 -0.00097 0.00169 -0.00388
Cl4 0.00110 -0.00009 0.00079
Cl5 0.00266 -0.03237 0.01972
Cl6 0.00087 0.00072 0.00039
Cl7 -0.00130 -0.00074 0.00105
Cl8 -0.00009 -0.00054 0.00032
Cl9 0.00014 -0.00013 0.00014
Cl10 0.00420 0.01157 -0.00624
Cl11 0.00043 -0.00013 0.00000
Cl12 0.00193 0.00056 0.00472
Cl13 0.00018 -0.00092 0.00019
Cl14 -0.00038 0.00160 0.00016
Cl15 -0.00324 0.00075 -0.00294
Cl16 0.00069 -0.00034 -0.00062
Cl17 -0.00018 -0.00011 -0.00016
Cl18 0.00040 0.00014 0.00149
Cl19 -0.00005 -0.00036 0.00026
Cl20 -0.00072 0.00010 -0.00041
Cl21 -0.00039 -0.00064 0.00105
Cl22 -0.00043 -0.00044 -0.00060
Cl23 -0.00008 -0.00038 -0.00053
Cl24 -0.00052 -0.00010 -0.00019
Co1 -0.00030 -0.00065 -0.00039
Co2 -0.00089 0.00052 0.00113
Co3 -0.00099 -0.00071 0.00020
Co4 0.00093 -0.00069 -0.00066
Tl1 -0.00097 0.00201 -0.00020
Tl2 -0.00104 -0.00020 -0.00040
Tl3 -0.00012 0.00939 -0.01654
Tl4 0.00069 0.00127 0.00103
Rb1 -0.00169 0.00672 0.00060
Rb2 0.00024 0.00046 0.00033
Rb3 -0.00013 0.00134 0.00024
Rb4 -0.00008 0.00232 -0.00065
Cs1 0.00043 -0.00015 0.00091
Cs2 -0.00076 -0.00109 -0.00063
Cs3 0.00049 -0.00126 -0.00003
Cs4 -0.00061 0.00040 0.00022

Cl5 moved by 0.00379 -0.01451 -0.00001; energy -128232.656305
Cl1 0.00022 0.00014 0.00102
Cl2 -0.00033 0.00061 -0.00083
Cl3 0.00199 -0.00185 0.00324
Cl4 0.00133 0.00001 0.00006
Cl5 -0.00274 0.03143 -0.01893
Cl6 0.00039 0.00020 0.00018
Cl7 0.00065 0.00133 -0.00115
Cl8 -0.00010 0.00066 -0.00047
Cl9 0.00073 -0.00069 0.00093
Cl10 -0.00446 -0.01102 0.00499
Cl11 0.00042 -0.00077 0.00034
Cl12 -0.00081 -0.00065 -0.00454
Cl13 0.00076 0.00009 -0.00066
Cl14 -0.00036 -0.00061 0.00005
Cl15 0.00412 -0.00107 0.00129
Cl16 -0.00059 -0.00099 -0.00034
Cl17 0.00009 -0.00040 0.00071
Cl18 0.00100 -0.00023 0.00083
Cl19 -0.00006 -0.00036 0.00046
Cl20 -0.00080 -0.00021 -0.00032
Cl21 -0.00020 0.00147 -0.00066
Cl22 -0.00027 -0.00014 -0.00025
Cl23 -0.00015 -0.00038 -0.00075
Cl24 -0.00039 -0.00146 -0.00012
Co1 -0.00098 -0.00078 0.00023
Co2 -0.00082 -0.00072 -0.00129
Co3 -0.00039 0.00032 -0.00057
Co4 -0.00022 0.00126 0.00042
Tl1 0.00079 -0.00058 0.00024
Tl2 -0.00131 -0.00029 0.00044
Tl3 -0.00019 -0.00819 0.01833
Tl4 -0.00066 0.00236 -0.00088
Rb1 0.00215 -0.00513 -0.00063
Rb2 0.00056 0.00029 -0.00055
Rb3 -0.00028 -0.00129 0.00065
Rb4 0.00086 -0.00363 -0.00074
Cs1 -0.00007 0.00068 -0.00055
Cs2 -0.00044 -0.00027 -0.00051
Cs3 0.00097 0.00087 0.00036
Cs4 -0.00041 -0.00004 -0.00001

Cl5 moved by -0.00328 -0.00759 0.01252; energy -128232.655769
Cl1 0.00030 -0.00017 0.00236
Cl2 0.00115 0.00193 0.00190
Cl3 0.00475 -0.00467 0.00576
Cl4 0.00103 0.00020 0.00153
Cl5 0.00783 0.03515 -0.10091
Cl6 0.00043 0.00026 0.00016
Cl7 -0.00660 0.00251 0.00309
Cl8 -0.00459 0.00073 0.00645
Cl9 -0.00024 -0.00110 0.00033
Cl10 -0.00535 -0.01860 0.00298
Cl11 0.00031 -0.00092 0.00041
Cl12 0.00394 0.00943 0.00685
Cl13 0.00038 0.00061 -0.00094
Cl14 -0.00022 -0.00023 -0.00025
Cl15 0.00593 -0.00212 -0.00017
Cl16 -0.00035 -0.00145 -0.00105
Cl17 0.00026 -0.00058 0.00145
Cl18 0.00065 0.00035 0.00106
Cl19 -0.00014 -0.00081 0.00070
Cl20 -0.00100 -0.00032 -0.00057
Cl21 0.00004 0.00173 -0.00439
Cl22 -0.00024 -0.00014 0.00006
Cl23 -0.00081 -0.00028 -0.00132
Cl24 -0.00021 -0.00147 -0.00021
Co1 0.00033 -0.00273 -0.00133
Co2 -0.00132 -0.00005 -0.00541
Co3 -0.00048 0.00058 -0.00015
Co4 0.00004 0.00107 0.00190
Tl1 0.00229 0.00114 0.00198
Tl2 -0.00070 -0.00057 -0.00112
Tl3 -0.00458 -0.01997 0.08067
Tl4 -0.00206 0.00294 -0.00099
Rb1 0.00058 0.00043 0.00153
Rb2 0.00075 0.00101 -0.00154
Rb3 -0.00176 -0.00175 0.00202
Rb4 0.00047 -0.00314 0.00019
Cs1 -0.00001 0.00091 -0.00155
Cs2 -0.00105 -0.00121 -0.00113
Cs3 0.00119 0.00117 0.00068
Cs4 -0.00094 0.00014 -0.00104

Cl5 moved by 0.00328 0.00759 -0.01252; energy -128232.655778
Cl1 0.00056 0.00090 -0.00158
Cl2 -0.00157 -0.00148 -0.00237
Cl3 -0.00385 0.00462 -0.00649
Cl4 0.00140 -0.00028 -0.00066
Cl5 -0.00790 -0.03455 0.09665
Cl6 0.00082 0.00066 0.00041
Cl7 0.00578 -0.00186 -0.00312
Cl8 0.00455 -0.00064 -0.00678
Cl9 0.00113 0.00028 0.00074
Cl10 0.00503 0.01876 -0.00434
Cl11 0.00054 0.00002 -0.00008
Cl12 -0.00275 -0.00925 -0.00660
Cl13 0.00055 -0.00144 0.00047
Cl14 -0.00053 0.00122 0.00044
Cl15 -0.00497 0.00176 -0.00151
Cl16 0.00044 0.00012 0.00008
Cl17 -0.00036 0.00007 -0.00090
Cl18 0.00075 -0.00044 0.00125
Cl19 0.00003 0.00009 0.00002
Cl20 -0.00053 0.00021 -0.00017
Cl21 -0.00062 -0.00084 0.00455
Cl22 -0.00047 -0.00044 -0.00091
Cl23 0.00058 -0.00047 0.00005
Cl24 -0.00070 -0.00007 -0.00009
Co1 -0.00161 0.00128 0.00115
Co2 -0.00037 -0.00015 0.00526
Co3 -0.00089 -0.00097 -0.00021
Co4 0.00069 -0.00050 -0.00212
Tl1 -0.00243 0.00031 -0.00194
Tl2 -0.00164 0.00009 0.00115
Tl3 0.00424 0.01989 -0.07337
Tl4 0.00210 0.00068 0.00111
Rb1 0.00001 0.00069 -0.00159
Rb2 0.00005 -0.00026 0.00131
Rb3 0.00130 0.00177 -0.00113
Rb4 0.00024 0.00208 -0.00148
Cs1 0.00037 -0.00038 0.00190
Cs2 -0.00015 -0.00016 -0.00001
Cs3 0.00027 -0.00154 -0.00035
Cs4 -0.00008 0.00024 0.00125

Cl6 moved by 0.01500 -0.00007 0.00013; energy -128232.656135
Cl1 0.00053 0.00064 0.00043
Cl2 0.00172 0.00294 -0.00137
Cl3 0.00090 0.00014 -0.00021
Cl4 0.00315 0.00034 0.00112
Cl5 0.00013 0.00002 0.00045
Cl6 -0.05435 -0.04565 0.00794
Cl7 -0.00033 0.00050 0.00032
Cl8 0.00081 -0.00013 0.00007
Cl9 0.00012 -0.00051 0.00041
Cl10 0.00043 0.00130 0.00009
Cl11 0.00893 0.00252 0.00256
Cl12 0.00030 0.00016 0.00020
Cl13 0.00300 -0.00298 -0.00181
Cl14 -0.00016 0.00038 -0.00017
Cl15 0.00051 -0.00037 -0.00137
Cl16 -0.00016 0.00216 -0.00291
Cl17 -0.00017 -0.00065 0.00020
Cl18 0.00119 -0.00032 0.00172
Cl19 -0.00300 0.00058 0.00078
Cl20 -0.00144 -0.00019 -0.00070
Cl21 -0.00047 0.00052 0.00128
Cl22 -0.00076 -0.00026 -0.00061
Cl23 0.00000 -0.00037 -0.00081
Cl24 0.00225 -0.00389 -0.00072
Co1 -0.00105 -0.00066 -0.00087
Co2 -0.00215 -0.00130 -0.00022
Co3 0.03645 0.04229 -0.00489
Co4 0.00036 0.00051 0.00124
Tl1 0.00011 0.00038 0.00013
Tl2 0.00047 -0.00028 0.00053
Tl3 -0.00042 -0.00039 -0.00021
Tl4 0.00170 0.00359 0.00063
Rb1 -0.00060 0.00014 0.00012
Rb2 -0.00006 -0.00005 -0.00067
Rb3 0.00032 -0.00022 0.00016
Rb4 -0.00188 -0.00065 -0.00061
Cs1 0.00009 0.00030 -0.00003
Cs2 -0.00026 -0.00059 0.00000
Cs3 0.00196 0.00006 0.00040
Cs4 0.00181 0.00000 -0.00263

Cl6 moved by -0.01500 0.00007 -0.00013; energy -128232.656111
Cl1 0.00031 0.00009 0.00035
Cl2 -0.00213 -0.00237 0.00089
Cl3 0.00015 -0.00030 -0.00035
Cl4 -0.00071 -0.00043 -0.00027
Cl5 -0.00043 -0.00063 0.00037
Cl6 0.05663 0.04861 -0.00734
Cl7 -0.00037 0.00008 -0.00043
Cl8 -0.00101 0.00022 -0.00024
Cl9 0.00076 -0.00031 0.00065
Cl10 -0.00060 -0.00058 -0.00149
Cl11 -0.00820 -0.00345 -0.00225
Cl12 0.00082 -0.00017 -0.00002
Cl13 -0.00214 0.00222 0.00137
Cl14 -0.00062 0.00064 0.00039
Cl15 0.00037 0.00008 -0.00032
Cl16 0.00026 -0.00348 0.00194
Cl17 0.00007 0.00014 0.00036
Cl18 0.00025 0.00021 0.00058
Cl19 0.00284 -0.00126 -0.00002
Cl20 -0.00010 0.00005 -0.00006
Cl21 -0.00012 0.00031 -0.00091
Cl22 0.00004 -0.00031 -0.00024
Cl23 -0.00021 -0.00035 -0.00045
Cl24 -0.00309 0.00225 0.00040
Co1 -0.00028 -0.00075 0.00073
Co2 0.00051 0.00105 0.00001
Co3 -0.03867 -0.04480 0.00472
Co4 0.00039 0.00004 -0.00149
Tl1 -0.00025 0.00104 -0.00007
Tl2 -0.00293 -0.00012 -0.00063
Tl3 0.00014 0.00134 0.00205
Tl4 -0.00164 0.00004 -0.00048
Rb1 0.00119 0.00094 -0.00019
Rb2 0.00086 0.00081 0.00045
Rb3 -0.00071 0.00023 0.00072
Rb4 0.00255 -0.00041 -0.00067
Cs1 0.00028 0.00023 0.00037
Cs2 -0.00094 -0.00078 -0.00113
Cs3 -0.00047 -0.00046 -0.00004
Cs4 -0.00280 0.00037 0.00274

Cl6 moved by -0.00379 0.01451 0.00001; energy -128232.656025
Cl1 0.00058 0.00062 -0.00015
Cl2 0.00174 0.00275 -0.00139
Cl3 0.00024 0.00060 -0.00008
Cl4 -0.00088 -0.00091 -0.00020
Cl5 0.00023 -0.00001 0.00052
Cl6 -0.03027 -0.07859 -0.00040
Cl7 -0.00017 0.00047 0.00020
Cl8 0.00009 0.00086 0.00006
Cl9 0.00002 0.00055 0.00018
Cl10 0.00018 0.00037 -0.00023
Cl11 0.00350 -0.00230 0.00130
Cl12 0.00080 0.00004 -0.00032
Cl13 -0.00347 0.00210 0.00186
Cl14 -0.00059 -0.00015 0.00016
Cl15 0.00021 0.00017 -0.00062
Cl16 0.00260 0.00241 -0.00421
Cl17 -0.00038 -0.00012 0.00077
Cl18 0.00046 0.00045 0.00047
Cl19 -0.00222 0.01119 0.00370
Cl20 -0.00108 -0.00043 0.00067
Cl21 -0.00015 -0.00001 0.00100
Cl22 -0.00058 0.00128 -0.00029
Cl23 -0.00052 -0.00011 -0.00102
Cl24 -0.00252 0.00007 0.00007
Co1 -0.00012 -0.00119 0.00087
Co2 -0.00148 -0.00181 0.00009
Co3 0.02985 0.05029 -0.00574
Co4 0.00129 0.00110 -0.00164
Tl1 -0.00008 -0.00191 0.00034
Tl2 0.00069 0.00240 0.00019
Tl3 -0.00040 0.00050 0.00013
Tl4 0.00334 -0.00102 -0.00037
Rb1 -0.00023 0.00012 0.00026
Rb2 0.00031 0.00047 -0.00061
Rb3 0.00089 0.00743 0.00357
Rb4 0.00005 0.00011 -0.00086
Cs1 0.00005 -0.00022 -0.00044
Cs2 -0.00063 -0.00072 0.00020
Cs3 0.00046 0.00172 -0.00076
Cs4 -0.00177 0.00145 0.00273

Cl6 moved by 0.00379 -0.01451 -0.00001; energy -128232.656012
Cl1 0.00026 0.00011 0.00093
Cl2 -0.00214 -0.00220 0.00092
Cl3 0.00081 -0.00075 -0.00047
Cl4 0.00331 0.00081 0.00104
Cl5 -0.00052 -0.00060 0.00031
Cl6 0.03363 0.08100 0.00044
Cl7 -0.00053 0.00012 -0.00029
Cl8 -0.00030 -0.00076 -0.00024
Cl9 0.00087 -0.00135 0.00088
Cl10 -0.00035 0.00033 -0.00117
Cl11 -0.00256 0.00147 -0.00093
Cl12 0.00033 -0.00005 0.00050
Cl13 0.00429 -0.00288 -0.00228
Cl14 -0.00019 0.00115 0.00006
Cl15 0.00067 -0.00046 -0.00105
Cl16 -0.00254 -0.00371 0.00326
Cl17 0.00029 -0.00039 -0.00020
Cl18 0.00097 -0.00056 0.00183
Cl19 0.00206 -0.01217 -0.00304
Cl20 -0.00045 0.00029 -0.00142
Cl21 -0.00044 0.00084 -0.00063
Cl22 -0.00013 -0.00185 -0.00056
Cl23 0.00031 -0.00061 -0.00024
Cl24 0.00166 -0.00161 -0.00037
Co1 -0.00120 -0.00023 -0.00101
Co2 -0.00015 0.00155 -0.00029
Co3 -0.03341 -0.05259 0.00563
Co4 -0.00053 -0.00055 0.00137
Tl1 -0.00006 0.00334 -0.00030
Tl2 -0.00305 -0.00282 -0.00020
Tl3 0.00012 0.00045 0.00171
Tl4 -0.00333 0.00461 0.00051
Rb1 0.00082 0.00095 -0.00032
Rb2 0.00050 0.00028 0.00039
Rb3 -0.00119 -0.00694 -0.00245
Rb4 0.00066 -0.00116 -0.00042
Cs1 0.00032 0.00075 0.00079
Cs2 -0.00057 -0.00065 -0.00134
Cs3 0.00104 -0.00213 0.00117
Cs4 0.00074 -0.00104 -0.00252

Cl6 moved by -0.00328 -0.00759 0.01252; energy -128232.656104
Cl1 0.00030 0.00004 0.00125
Cl2 -0.00250 -0.00289 0.00077
Cl3 0.00058 -0.00061 -0.00046
Cl4 0.00307 0.00077 0.00121
Cl5 -0.00037 -0.00046 0.00030
Cl6 0.04408 0.06125 -0.02044
Cl7 -0.00042 0.00033 0.00003
Cl8 -0.00032 -0.00062 -0.00040
Cl9 0.00079 -0.00087 0.00038
Cl10 -0.00001 0.00097 -0.00061
Cl11 -0.00313 0.00032 -0.00298
Cl12 0.00045 -0.00032 0.00080
Cl13 0.00045 0.00001 -0.00141
Cl14 -0.00061 0.00089 0.00025
Cl15 0.00029 0.00022 -0.00028
Cl16 -0.00296 -0.00658 0.00380
Cl17 0.00009 0.00003 0.00016
Cl18 0.00103 -0.00074 0.00206
Cl19 0.00203 -0.00488 -0.00279
Cl20 -0.00145 0.00096 0.00100
Cl21 -0.00007 0.00083 0.00085
Cl22 -0.00031 -0.00145 -0.00066
Cl23 0.00004 -0.00112 0.00031
Cl24 -0.00023 -0.00013 -0.00069
Co1 -0.00084 -0.00014 -0.00136
Co2 0.00005 0.00170 -0.00054
Co3 -0.03395 -0.04781 0.01051
Co4 0.00138 -0.00104 -0.00001
Tl1 -0.00019 0.00264 0.00005
Tl2 -0.00359 -0.00235 0.00131
Tl3 -0.00007 0.00013 0.00022
Tl4 -0.00208 0.00288 0.00074
Rb1 0.00111 0.00103 -0.00018
Rb2 0.00051 0.00006 0.00006
Rb3 -0.00061 -0.00085 0.00070
Rb4 0.00101 -0.00090 0.00003
Cs1 0.00022 0.00043 0.00027
Cs2 -0.00046 -0.00033 -0.00187
Cs3 0.00081 -0.00185 0.00205
Cs4 -0.00413 0.00044 0.00555

Cl6 moved by 0.00328 0.00759 -0.01252; energy -128232.656113
Cl1 0.00054 0.00069 -0.00047
Cl2 0.00211 0.00348 -0.00125
Cl3 0.00047 0.00047 -0.00009
Cl4 -0.00064 -0.00086 -0.00036
Cl5 0.00007 -0.00015 0.00052
Cl6 -0.04152 -0.05822 0.02157
Cl7 -0.00028 0.00024 -0.00014
Cl8 0.00011 0.00071 0.00022
Cl9 0.00009 0.00005 0.00068
Cl10 -0.00017 -0.00027 -0.00080
Cl11 0.00407 -0.00117 0.00331
Cl12 0.00067 0.00031 -0.00062
Cl13 0.00049 -0.00087 0.00093
Cl14 -0.00018 0.00012 -0.00003
Cl15 0.00058 -0.00052 -0.00140
Cl16 0.00298 0.00517 -0.00471
Cl17 -0.00018 -0.00055 0.00041
Cl18 0.00041 0.00062 0.00024
Cl19 -0.00216 0.00418 0.00351
Cl20 -0.00009 -0.00110 -0.00173
Cl21 -0.00053 0.00000 -0.00049
Cl22 -0.00040 0.00088 -0.00019
Cl23 -0.00025 0.00042 -0.00158
Cl24 -0.00069 -0.00140 0.00038
Co1 -0.00051 -0.00126 0.00124
Co2 -0.00166 -0.00197 0.00033
Co3 0.03094 0.04538 -0.01126
Co4 -0.00062 0.00157 -0.00024
Tl1 0.00005 -0.00120 0.00001
Tl2 0.00122 0.00193 -0.00134
Tl3 -0.00020 0.00084 0.00164
Tl4 0.00212 0.00071 -0.00062
Rb1 -0.00051 0.00005 0.00012
Rb2 0.00030 0.00070 -0.00029
Rb3 0.00022 0.00086 0.00019
Rb4 -0.00032 -0.00015 -0.00132
Cs1 0.00015 0.00009 0.00007
Cs2 -0.00075 -0.00104 0.00073
Cs3 0.00075 0.00137 -0.00155
Cs4 0.00331 -0.00013 -0.00563

Cl7 moved by 0.01500 -0.00007 0.00013; energy -128232.656104
Cl1 0.00029 0.00010 0.00029
Cl2 -0.00028 -0.00001 -0.00062
Cl3 -0.00021 0.00040 -0.00060
Cl4 0.00039 -0.00188 -0.00729
Cl5 0.00486 0.00001 -0.00560
Cl6 0.00067 0.00064 0.00033
Cl7 -0.05762 0.02927 0.01119
Cl8 0.00032 -0.00022 -0.00091
Cl9 0.00075 -0.00177 0.00467
Cl10 0.00197 -0.00707 -0.00311
Cl11 -0.00016 -0.00021 0.00032
Cl12 0.00622 0.00479 0.00217
Cl13 0.00072 -0.00040 -0.00015
Cl14 0.00002 0.00030 0.00015
Cl15 0.00315 -0.00095 -0.00111
Cl16 0.00032 -0.00057 -0.00034
Cl17 0.00014 -0.00007 0.00010
Cl18 -0.00222 -0.00224 0.00131
Cl19 0.00091 -0.00092 0.00090
Cl20 0.00016 0.00194 0.00007
Cl21 0.00380 -0.00208 0.00670
Cl22 -0.00009 0.00031 -0.00001
Cl23 0.00735 -0.00527 -0.00031
Cl24 -0.00067 -0.00151 -0.00025
Co1 0.01417 -0.01366 -0.00741
Co2 -0.00059 0.00004 0.00089
Co3 -0.00059 -0.00024 -0.00077
Co4 -0.00115 0.00050 -0.00007
Tl1 -0.00237 0.00004 -0.00081
Tl2 0.00066 -0.00088 -0.00040
Tl3 0.01840 -0.00159 0.00134
Tl4 0.00000 0.00193 -0.00176
Rb1 0.00100 -0.00049 0.00025
Rb2 0.00186 0.00007 -0.00061
Rb3 0.00095 -0.00004 0.00129
Rb4 -0.00014 0.00023 0.00079
Cs1 -0.00013 0.00153 -0.00007
Cs2 -0.00124 -0.00099 -0.00058
Cs3 0.00099 0.00125 -0.00026
Cs4 -0.00260 -0.00028 0.00027

Cl7 moved by -0.01500 0.00007 -0.00013; energy -128232.656126
Cl1 0.00055 0.00063 0.00049
Cl2 -0.00017 0.00052 0.00016
Cl3 0.00125 -0.00054 0.00004
Cl4 0.00212 0.00179 0.00809
Cl5 -0.00506 -0.00061 0.00625
Cl6 0.00062 0.00025 0.00024
Cl7 0.05478 -0.02904 -0.01173
Cl8 -0.00053 0.00031 0.00072
Cl9 0.00016 0.00095 -0.00358
Cl10 -0.00212 0.00760 0.00166
Cl11 0.00102 -0.00065 0.00001
Cl12 -0.00496 -0.00467 -0.00194
Cl13 0.00020 -0.00044 -0.00031
Cl14 -0.00080 0.00071 0.00007
Cl15 -0.00229 0.00067 -0.00057
Cl16 -0.00024 -0.00075 -0.00061
Cl17 -0.00022 -0.00044 0.00046
Cl18 0.00365 0.00200 0.00098
Cl19 -0.00102 0.00016 -0.00016
Cl20 -0.00169 -0.00209 -0.00083
Cl21 -0.00433 0.00285 -0.00616
Cl22 -0.00062 -0.00088 -0.00084
Cl23 -0.00762 0.00466 -0.00092
Cl24 -0.00023 -0.00004 -0.00006
Co1 -0.01582 0.01322 0.00779
Co2 -0.00102 -0.00029 -0.00109
Co3 -0.00083 -0.00013 0.00038
Co4 0.00191 0.00004 -0.00019
Tl1 0.00222 0.00139 0.00087
Tl2 -0.00298 0.00040 0.00043
Tl3 -0.01661 0.00203 0.00047
Tl4 0.00002 0.00169 0.00188
Rb1 -0.00038 0.00158 -0.00032
Rb2 -0.00104 0.00067 0.00039
Rb3 -0.00132 0.00008 -0.00038
Rb4 0.00083 -0.00128 -0.00205
Cs1 0.00050 -0.00099 0.00041
Cs2 0.00003 -0.00039 -0.00057
Cs3 0.00047 -0.00161 0.00058
Cs4 0.00156 0.00065 -0.00006

Cl7 moved by -0.00379 0.01451 0.00001; energy -128232.655891
Cl1 0.00030 0.00111 0.00042
Cl2 -0.00042 0.00046 0.00036
Cl3 0.00115 -0.00015 -0.00046
Cl4 0.00004 0.00000 0.00830
Cl5 -0.00270 -0.00174 0.00327
Cl6 0.00084 0.00063 0.00052
Cl7 0.04280 -0.07880 -0.03004
Cl8 -0.00051 0.00031 0.00048
Cl9 -0.00075 0.00139 -0.00516
Cl10 -0.00494 0.00934 0.00225
Cl11 0.00081 -0.00080 0.00001
Cl12 0.00020 -0.00230 -0.00053
Cl13 0.00060 -0.00049 0.00025
Cl14 -0.00027 0.00135 -0.00003
Cl15 -0.00097 -0.00004 -0.00075
Cl16 -0.00003 -0.00049 -0.00075
Cl17 0.00013 -0.00022 0.00011
Cl18 0.00304 0.01155 0.00269
Cl19 -0.00084 0.00015 -0.00003
Cl20 0.00092 0.00166 -0.00003
Cl21 -0.00373 0.00103 -0.00441
Cl22 -0.00044 -0.00085 -0.00068
Cl23 -0.00668 0.00242 -0.00092
Cl24 -0.00026 -0.00022 -0.00019
Co1 -0.02526 0.04546 0.02365
Co2 -0.00063 -0.00045 -0.00068
Co3 -0.00088 -0.00049 0.00031
Co4 -0.00029 0.00016 -0.00070
Tl1 0.00127 0.00162 0.00072
Tl2 -0.00292 0.00041 -0.00097
Tl3 -0.00092 0.00457 0.00167
Tl4 -0.00045 0.00157 0.00238
Rb1 -0.00077 0.00055 0.00095
Rb2 0.00036 0.00431 -0.00365
Rb3 -0.00049 0.00200 0.00338
Rb4 0.00086 -0.00106 -0.00213
Cs1 0.00048 -0.00142 0.00030
Cs2 -0.00051 -0.00129 -0.00056
Cs3 0.00101 -0.00223 0.00078
Cs4 0.00085 0.00096 -0.00014

Cl7 moved by 0.00379 -0.01451 -0.00001; energy -128232.655896
Cl1 0.00054 -0.00039 0.00037
Cl2 -0.00001 0.00004 -0.00082
Cl3 -0.00012 -0.00002 -0.00009
Cl4 0.00241 -0.00011 -0.00746
Cl5 0.00238 0.00115 -0.00245
Cl6 0.00044 0.00027 0.00006
Cl7 -0.04175 0.07643 0.02781
Cl8 0.00030 -0.00020 -0.00065
Cl9 0.00161 -0.00219 0.00615
Cl10 0.00494 -0.00890 -0.00374
Cl11 0.00006 -0.00008 0.00033
Cl12 0.00091 0.00227 0.00070
Cl13 0.00033 -0.00034 -0.00071
Cl14 -0.00048 -0.00034 0.00024
Cl15 0.00182 -0.00026 -0.00092
Cl16 0.00011 -0.00084 -0.00021
Cl17 -0.00021 -0.00030 0.00045
Cl18 -0.00157 -0.01146 -0.00033
Cl19 0.00072 -0.00089 0.00076
Cl20 -0.00249 -0.00181 -0.00072
Cl21 0.00316 -0.00019 0.00483
Cl22 -0.00027 0.00027 -0.00018
Cl23 0.00640 -0.00313 -0.00033
Cl24 -0.00064 -0.00132 -0.00011
Co1 0.02184 -0.04373 -0.02167
Co2 -0.00101 0.00021 0.00046
Co3 -0.00053 0.00012 -0.00069
Co4 0.00104 0.00036 0.00044
Tl1 -0.00141 -0.00018 -0.00066
Tl2 0.00058 -0.00088 0.00100
Tl3 0.00100 -0.00365 0.00018
Tl4 0.00047 0.00205 -0.00224
Rb1 0.00137 0.00054 -0.00102
Rb2 0.00040 -0.00366 0.00360
Rb3 0.00007 -0.00198 -0.00256
Rb4 -0.00017 -0.00001 0.00085
Cs1 -0.00012 0.00195 0.00003
Cs2 -0.00070 -0.00009 -0.00058
Cs3 0.00046 0.00186 -0.00045
Cs4 -0.00188 -0.00058 0.00036

Cl7 moved by -0.00328 -0.00759 0.01252; energy -128232.656303
Cl1 0.00049 -0.00005 0.00047
Cl2 -0.00044 0.00044 0.00008
Cl3 0.00016 -0.00044 0.00046
Cl4 -0.00088 0.00355 0.00746
Cl5 -0.00403 0.00038 0.00319
Cl6 0.00085 0.00058 0.00049
Cl7 0.00715 0.00869 -0.03020
Cl8 -0.00023 0.00027 0.00039
Cl9 0.00231 -0.00348 0.00702
Cl10 0.00040 0.00052 -0.00156
Cl11 0.00082 -0.00051 0.00054
Cl12 -0.00101 -0.00060 -0.00107
Cl13 0.00053 -0.00019 -0.00020
Cl14 -0.00055 0.00033 0.00011
Cl15 0.00001 0.00007 -0.00098
Cl16 -0.00003 -0.00085 -0.00043
Cl17 -0.00037 -0.00050 0.00049
Cl18 0.00108 -0.00283 -0.00109
Cl19 0.00060 -0.00079 0.00065
Cl20 -0.00161 -0.00121 -0.00097
Cl21 0.00284 -0.00032 0.00138
Cl22 -0.00021 0.00022 0.00007
Cl23 -0.00034 0.00057 -0.00180
Cl24 -0.00085 -0.00175 0.00009
Co1 -0.00333 -0.00159 0.00472
Co2 -0.00082 -0.00012 -0.00075
Co3 -0.00116 0.00013 -0.00039
Co4 0.00098 0.00013 0.00011
Tl1 0.00026 0.00081 0.00017
Tl2 -0.00219 -0.00099 -0.00060
Tl3 -0.00194 -0.00106 0.00375
Tl4 0.00068 0.00247 -0.00245
Rb1 0.00091 0.00183 -0.00066
Rb2 -0.00110 -0.00494 0.00727
Rb3 0.00029 0.00191 0.00542
Rb4 0.00056 -0.00091 -0.00123
Cs1 0.00005 0.00058 0.00021
Cs2 -0.00037 -0.00041 -0.00059
Cs3 0.00051 0.00001 0.00034
Cs4 -0.00002 0.00008 0.00005

Cl7 moved by 0.00328 0.00759 -0.01252; energy -128232.656309
Cl1 0.00036 0.00077 0.00031
Cl2 0.00000 0.00007 -0.00054
Cl3 0.00088 0.00028 -0.00101
Cl4 0.00329 -0.00357 -0.00653
Cl5 0.00380 -0.00100 -0.00241
Cl6 0.00045 0.00031 0.00008
Cl7 -0.00766 -0.00732 0.02998
Cl8 0.00002 -0.00017 -0.00057
Cl9 -0.00152 0.00277 -0.00611
Cl10 -0.00057 0.00019 0.00016
Cl11 0.00005 -0.00036 -0.00021
Cl12 0.00212 0.00058 0.00125
Cl13 0.00038 -0.00064 -0.00027
Cl14 -0.00023 0.00068 0.00011
Cl15 0.00085 -0.00036 -0.00070
Cl16 0.00011 -0.00047 -0.00052
Cl17 0.00028 -0.00002 0.00007
Cl18 0.00035 0.00268 0.00342
Cl19 -0.00072 0.00005 0.00008
Cl20 0.00006 0.00106 0.00021
Cl21 -0.00340 0.00115 -0.00101
Cl22 -0.00051 -0.00080 -0.00093
Cl23 0.00016 -0.00130 0.00054
Cl24 -0.00006 0.00021 -0.00039
Co1 0.00214 -0.00015 -0.00505
Co2 -0.00080 -0.00013 0.00053
Co3 -0.00026 -0.00050 0.00001
Co4 -0.00021 0.00040 -0.00038
Tl1 -0.00040 0.00062 -0.00012
Tl2 -0.00014 0.00052 0.00064
Tl3 0.00152 0.00198 -0.00188
Tl4 -0.00067 0.00115 0.00259
Rb1 -0.00031 -0.00076 0.00059
Rb2 0.00180 0.00527 -0.00700
Rb3 -0.00072 -0.00197 -0.00463
Rb4 0.00014 -0.00015 -0.00006
Cs1 0.00031 -0.00004 0.00014
Cs2 -0.00084 -0.00095 -0.00055
Cs3 0.00095 -0.00038 -0.00002
Cs4 -0.00101 0.00029 0.00018

Cl8 moved by 0.01500 -0.00007 0.00013; energy -128232.655652
Cl1 0.00233 -0.00268 0.00787
Cl2 0.00831 0.00547 0.00031
Cl3 0.00756 -0.00444 -0.00133
Cl4 0.00043 -0.00009 0.00043
Cl5 0.00057 -0.00010 -0.00467
Cl6 0.00155 0.00088 0.00053
Cl7 0.00008 0.00000 -0.00026
Cl8 -0.11636 0.01487 -0.03343
Cl9 0.00159 -0.00003 0.00015
Cl10 -0.00028 0.00070 -0.00093
Cl11 -0.00007 -0.00108 0.00025
Cl12 0.00036 -0.00048 -0.00046
Cl13 0.00279 -0.00371 0.00461
Cl14 -0.00055 0.00013 0.00003
Cl15 -0.00035 -0.00031 -0.00014
Cl16 -0.00022 0.00031 -0.00030
Cl17 0.00072 -0.00011 0.00049
Cl18 0.00036 -0.00026 0.00064
Cl19 0.00077 0.00114 0.00061
Cl20 0.00019 -0.00044 0.00044
Cl21 -0.00041 0.00016 -0.00018
Cl22 0.00452 0.00146 -0.00025
Cl23 0.00048 0.00029 0.00060
Cl24 0.00004 -0.00125 -0.00032
Co1 -0.00049 -0.00036 -0.00008
Co2 0.09079 -0.01496 0.02825
Co3 -0.00038 -0.00077 -0.00027
Co4 0.00051 0.00091 -0.00197
Tl1 0.00028 -0.00069 -0.00181
Tl2 -0.00239 0.00263 0.00056
Tl3 0.00075 -0.00005 0.00308
Tl4 -0.00556 0.00079 -0.00002
Rb1 0.00052 0.00101 0.00061
Rb2 0.00044 0.00149 -0.00040
Rb3 -0.00149 -0.00003 0.00106
Rb4 0.00289 0.00073 -0.00106
Cs1 0.00185 0.00092 -0.00029
Cs2 -0.00195 -0.00073 -0.00141
Cs3 0.00068 -0.00059 -0.00047
Cs4 -0.00087 -0.00071 -0.00045

Cl8 moved by -0.01500 0.00007 -0.00013; energy -128232.655622
Cl1 -0.00145 0.00341 -0.00708
Cl2 -0.00884 -0.00502 -0.00079
Cl3 -0.00655 0.00430 0.00076
Cl4 0.00201 0.00003 0.00043
Cl5 -0.00088 -0.00051 0.00552
Cl6 -0.00027 0.00001 0.00005
Cl7 -0.00077 0.00060 0.00017
Cl8 0.12279 -0.01617 0.03577
Cl9 -0.00072 -0.00079 0.00093
Cl10 0.00011 0.00001 -0.00048
Cl11 0.00093 0.00018 0.00009
Cl12 0.00077 0.00047 0.00063
Cl13 -0.00185 0.00281 -0.00497
Cl14 -0.00022 0.00087 0.00018
Cl15 0.00121 0.00000 -0.00154
Cl16 0.00031 -0.00164 -0.00066
Cl17 -0.00081 -0.00040 0.00006
Cl18 0.00105 0.00016 0.00168
Cl19 -0.00089 -0.00185 0.00012
Cl20 -0.00172 0.00031 -0.00118
Cl21 -0.00019 0.00067 0.00054
Cl22 -0.00507 -0.00199 -0.00061
Cl23 -0.00069 -0.00103 -0.00187
Cl24 -0.00095 -0.00029 0.00002
Co1 -0.00083 -0.00106 -0.00008
Co2 -0.09919 0.01617 -0.03109
Co3 -0.00102 0.00040 -0.00011
Co4 0.00025 -0.00036 0.00171
Tl1 -0.00039 0.00213 0.00189
Tl2 0.00007 -0.00307 -0.00053
Tl3 -0.00102 0.00101 -0.00120
Tl4 0.00559 0.00278 0.00015
Rb1 0.00008 0.00007 -0.00067
Rb2 0.00036 -0.00074 0.00017
Rb3 0.00108 0.00007 -0.00017
Rb4 -0.00219 -0.00184 -0.00019
Cs1 -0.00146 -0.00035 0.00060
Cs2 0.00074 -0.00064 0.00028
Cs3 0.00079 0.00021 0.00079
Cs4 -0.00016 0.00109 0.00067

Cl8 moved by -0.00379 0.01451 0.00001; energy -128232.656282
Cl1 -0.00213 0.00013 -0.00505
Cl2 0.00122 -0.00127 0.00012
Cl3 -0.00570 0.00224 0.00055
Cl4 0.00176 0.00269 0.00262
Cl5 -0.00038 -0.00097 0.00211
Cl6 0.00026 0.00110 -0.00012
Cl7 -0.00072 0.00055 0.00030
Cl8 0.04517 -0.02331 0.01871
Cl9 0.00031 -0.00048 0.00075
Cl10 -0.00007 0.00015 -0.00102
Cl11 0.00032 0.00054 -0.00011
Cl12 0.00053 0.00024 0.00050
Cl13 -0.00261 0.00195 -0.00508
Cl14 -0.00024 0.00084 -0.00046
Cl15 0.00067 -0.00054 -0.00095
Cl16 0.00001 -0.00067 -0.00049
Cl17 -0.00025 -0.00015 0.00008
Cl18 0.00070 -0.00039 0.00184
Cl19 0.00133 0.00105 0.00079
Cl20 -0.00130 0.00025 -0.00102
Cl21 -0.00035 0.00103 0.00030
Cl22 -0.00169 -0.00180 -0.00064
Cl23 0.00040 -0.00048 -0.00008
Cl24 -0.00031 0.00061 0.00016
Co1 -0.00105 -0.00053 -0.00198
Co2 -0.04077 0.01313 -0.01254
Co3 -0.00028 -0.00141 -0.00031
Co4 0.00000 -0.00016 0.00163
Tl1 0.00018 0.00294 0.00175
Tl2 0.00085 -0.00235 -0.00021
Tl3 -0.00012 0.00043 0.00029
Tl4 0.00231 0.00207 0.00013
Rb1 0.00036 0.00018 -0.00061
Rb2 0.00058 -0.00081 0.00021
Rb3 0.00014 0.00036 0.00049
Rb4 0.00041 0.00110 -0.00109
Cs1 0.00061 0.00246 -0.00164
Cs2 -0.00009 -0.00037 -0.00043
Cs3 0.00061 -0.00022 0.00048
Cs4 -0.00068 -0.00013 0.00005

Cl8 moved by 0.00379 -0.01451 -0.00001; energy -128232.656278
Cl1 0.00298 0.00055 0.00583
Cl2 -0.00161 0.00184 -0.00057
Cl3 0.00671 -0.00239 -0.00111
Cl4 0.00066 -0.00285 -0.00183
Cl5 0.00009 0.00036 -0.00132
Cl6 0.00104 -0.00022 0.00070
Cl7 0.00001 0.00003 -0.00041
Cl8 -0.04465 0.02405 -0.01867
Cl9 0.00057 -0.00034 0.00033
Cl10 -0.00010 0.00056 -0.00038
Cl11 0.00056 -0.00141 0.00045
Cl12 0.00060 -0.00025 -0.00033
Cl13 0.00361 -0.00284 0.00473
Cl14 -0.00055 0.00018 0.00069
Cl15 0.00021 0.00025 -0.00072
Cl16 0.00006 -0.00066 -0.00046
Cl17 0.00016 -0.00037 0.00048
Cl18 0.00074 0.00028 0.00047
Cl19 -0.00142 -0.00179 -0.00005
Cl20 -0.00023 -0.00041 0.00027
Cl21 -0.00024 -0.00021 0.00006
Cl22 0.00098 0.00124 -0.00022
Cl23 -0.00062 -0.00022 -0.00119
Cl24 -0.00060 -0.00217 -0.00047
Co1 -0.00029 -0.00090 0.00186
Co2 0.03831 -0.01376 0.01202
Co3 -0.00114 0.00105 -0.00008
Co4 0.00077 0.00071 -0.00191
Tl1 -0.00029 -0.00152 -0.00167
Tl2 -0.00320 0.00188 0.00023
Tl3 -0.00015 0.00051 0.00159
Tl4 -0.00229 0.00155 0.00001
Rb1 0.00024 0.00090 0.00055
Rb2 0.00023 0.00158 -0.00043
Rb3 -0.00055 -0.00032 0.00041
Rb4 0.00023 -0.00231 -0.00010
Cs1 -0.00020 -0.00191 0.00193
Cs2 -0.00113 -0.00100 -0.00071
Cs3 0.00085 -0.00016 -0.00016
Cs4 -0.00035 0.00050 0.00017

Cl8 moved by -0.00328 -0.00759 0.01252; energy -128232.656308
Cl1 0.00584 -0.00158 0.00680
Cl2 -0.00242 0.00025 -0.00233
Cl3 0.00190 -0.00013 -0.00160
Cl4 0.00128 -0.00018 -0.00029
Cl5 -0.00279 -0.00032 0.00719
Cl6 0.00066 0.00011 0.00024
Cl7 -0.00100 0.00057 0.00033
Cl8 -0.01065 0.01584 -0.02964
Cl9 0.00101 -0.00011 0.00005
Cl10 -0.00033 -0.00081 -0.00015
Cl11 0.00059 -0.00069 0.00004
Cl12 0.00081 0.00084 0.00082
Cl13 0.00371 -0.00303 0.00311
Cl14 -0.00068 0.00013 0.00097
Cl15 0.00047 -0.00059 -0.00034
Cl16 -0.00002 0.00000 -0.00062
Cl17 -0.00025 -0.00048 0.00011
Cl18 0.00081 0.00084 0.00183
Cl19 -0.00080 -0.00139 -0.00036
Cl20 -0.00020 -0.00047 0.00024
Cl21 -0.00028 -0.00014 0.00043
Cl22 -0.00117 -0.00018 -0.00084
Cl23 0.00046 0.00021 0.00009
Cl24 -0.00067 -0.00144 -0.00039
Co1 -0.00127 -0.00204 -0.00011
Co2 0.00960 -0.00558 0.00939
Co3 -0.00110 0.00036 0.00031
Co4 0.00046 0.00110 -0.00131
Tl1 -0.00012 0.00006 0.00210
Tl2 -0.00149 -0.00033 0.00083
Tl3 -0.00016 0.00176 -0.00204
Tl4 0.00002 0.00217 0.00099
Rb1 0.00050 0.00025 0.00000
Rb2 0.00016 0.00128 -0.00023
Rb3 -0.00011 0.00000 0.00054
Rb4 -0.00086 -0.00277 0.00129
Cs1 -0.00115 -0.00252 0.00392
Cs2 -0.00099 -0.00121 -0.00085
Cs3 0.00068 -0.00028 -0.00058
Cs4 -0.00046 0.00048 0.00005

Cl8 moved by 0.00328 0.00759 -0.01252; energy -128232.656311
Cl1 -0.00510 0.00232 -0.00607
Cl2 0.00202 0.00030 0.00187
Cl3 -0.00080 -0.00005 0.00105
Cl4 0.00116 0.00011 0.00114
Cl5 0.00240 -0.00027 -0.00622
Cl6 0.00063 0.00078 0.00033
Cl7 0.00029 0.00001 -0.00043
Cl8 0.00996 -0.01561 0.02921
Cl9 -0.00012 -0.00071 0.00101
Cl10 0.00015 0.00151 -0.00126
Cl11 0.00029 -0.00018 0.00029
Cl12 0.00032 -0.00084 -0.00063
Cl13 -0.00270 0.00214 -0.00352
Cl14 -0.00009 0.00088 -0.00076
Cl15 0.00041 0.00030 -0.00133
Cl16 0.00010 -0.00132 -0.00033
Cl17 0.00016 -0.00004 0.00046
Cl18 0.00063 -0.00096 0.00047
Cl19 0.00069 0.00064 0.00110
Cl20 -0.00134 0.00033 -0.00099
Cl21 -0.00032 0.00097 -0.00006
Cl22 0.00046 -0.00039 -0.00001
Cl23 -0.00067 -0.00093 -0.00135
Cl24 -0.00023 -0.00012 0.00008
Co1 -0.00006 0.00064 -0.00003
Co2 -0.01083 0.00516 -0.00935
Co3 -0.00032 -0.00073 -0.00069
Co4 0.00031 -0.00057 0.00104
Tl1 0.00002 0.00140 -0.00199
Tl2 -0.00084 -0.00014 -0.00080
Tl3 -0.00012 -0.00081 0.00388
Tl4 -0.00004 0.00146 -0.00085
Rb1 0.00010 0.00083 -0.00006
Rb2 0.00064 -0.00052 0.00000
Rb3 -0.00029 0.00003 0.00036
Rb4 0.00146 0.00145 -0.00242
Cs1 0.00170 0.00330 -0.00391
Cs2 -0.00023 -0.00016 -0.00030
Cs3 0.00078 -0.00009 0.00090
Cs4 -0.00057 -0.00011 0.00017

Cl9 moved by 0.01500 -0.00007 0.00013; energy -128232.656394
Cl1 0.00067 0.00020 -0.00034
Cl2 -0.00025 -0.00013 -0.00033
Cl3 0.00583 -0.00141 -0.00462
Cl4 0.00132 0.00007 0.00040
Cl5 0.00235 0.00003 0.00046
Cl6 0.00031 -0.00007 0.00030
Cl7 -0.00003 -0.00089 0.00170
Cl8 0.00105 0.00023 0.00098
Cl9 -0.01943 -0.00179 0.00156
Cl10 -0.00003 0.00036 -0.00065
Cl11 0.00110 -0.00040 0.00020
Cl12 0.00076 -0.00021 0.00007
Cl13 0.00024 0.00013 -0.00014
Cl14 -0.00009 0.00098 0.00020
Cl15 0.00059 0.00051 -0.00150
Cl16 0.00055 -0.00135 -0.00075
Cl17 -0.00066 -0.00046 0.00021
Cl18 0.00071 0.00013 0.00196
Cl19 0.00344 -0.00251 0.00286
Cl20 -0.00090 -0.00009 -0.00045
Cl21 -0.00019 0.00036 0.00042
Cl22 -0.00158 0.00117 0.00184
Cl23 0.00035 -0.00040 -0.00275
Cl24 -0.00130 0.00319 -0.00200
Co1 -0.00015 -0.00056 -0.00026
Co2 -0.00241 0.00188 0.00046
Co3 -0.00165 0.00120 0.00016
Co4 0.00038 -0.00030 0.00014
Tl1 0.00261 0.00033 0.00013
Tl2 -0.00135 -0.00038 -0.00019
Tl3 -0.00095 0.00067 0.00087
Tl4 0.00391 0.00211 0.00027
Rb1 0.00270 0.00166 -0.00035
Rb2 0.00026 0.00009 0.00030
Rb3 0.00063 -0.00126 0.00029
Rb4 0.00004 -0.00092 -0.00079
Cs1 0.00006 0.00002 -0.00021
Cs2 -0.00053 -0.00056 -0.00039
Cs3 0.00189 -0.00189 -0.00043
Cs4 -0.00024 0.00024 0.00039

Cl9 moved by -0.01500 0.00007 -0.00013; energy -128232.656381
Cl1 0.00019 0.00053 0.00111
Cl2 -0.00015 0.00061 -0.00014
Cl3 -0.00473 0.00121 0.00398
Cl4 0.00110 -0.00016 0.00046
Cl5 -0.00269 -0.00066 0.00037
Cl6 0.00094 0.00099 0.00028
Cl7 -0.00066 0.00150 -0.00177
Cl8 -0.00124 -0.00011 -0.00116
Cl9 0.02037 0.00102 -0.00086
Cl10 -0.00015 0.00033 -0.00076
Cl11 -0.00026 -0.00050 0.00013
Cl12 0.00036 0.00020 0.00013
Cl13 0.00071 -0.00097 -0.00033
Cl14 -0.00066 0.00000 0.00000
Cl15 0.00028 -0.00086 -0.00017
Cl16 -0.00045 0.00003 -0.00022
Cl17 0.00057 -0.00005 0.00030
Cl18 0.00069 -0.00021 0.00036
Cl19 -0.00356 0.00182 -0.00220
Cl20 -0.00062 -0.00002 -0.00028
Cl21 -0.00041 0.00047 -0.00004
Cl22 0.00092 -0.00168 -0.00263
Cl23 -0.00058 -0.00035 0.00151
Cl24 0.00035 -0.00482 0.00171
Co1 -0.00112 -0.00090 0.00007
Co2 0.00071 -0.00209 -0.00065
Co3 0.00027 -0.00159 -0.00052
Co4 0.00033 0.00089 -0.00037
Tl1 -0.00304 0.00103 -0.00007
Tl2 -0.00100 -0.00011 0.00021
Tl3 0.00069 0.00029 0.00096
Tl4 -0.00392 0.00140 0.00029
Rb1 -0.00182 -0.00047 0.00032
Rb2 0.00055 0.00067 -0.00052
Rb3 -0.00105 0.00131 0.00063
Rb4 0.00066 -0.00010 -0.00048
Cs1 0.00030 0.00052 0.00056
Cs2 -0.00067 -0.00080 -0.00076
Cs3 -0.00042 0.00152 0.00077
Cs4 -0.00079 0.00013 -0.00019

Cl9 moved by -0.00379 0.01451 0.00001; energy -128232.656277
Cl1 0.00032 0.00029 0.00093
Cl2 -0.00049 0.00044 0.00007
Cl3 -0.00061 -0.00117 0.00092
Cl4 0.00144 0.00019 -0.00016
Cl5 -0.00036 0.00000 -0.00006
Cl6 0.00061 0.00151 0.00028
Cl7 -0.00168 0.00204 -0.00349
Cl8 -0.00002 0.00006 0.00011
Cl9 0.00372 -0.03426 0.01866
Cl10 -0.00006 0.00119 -0.00069
Cl11 0.00051 -0.00019 0.00006
Cl12 0.00049 -0.00014 -0.00010
Cl13 0.00091 -0.00020 -0.00030
Cl14 -0.00013 0.00075 0.00021
Cl15 0.00043 -0.00012 -0.00094
Cl16 -0.00016 -0.00131 -0.00020
Cl17 -0.00014 -0.00143 0.00134
Cl18 0.00076 -0.00040 0.00152
Cl19 -0.00371 0.00051 -0.00166
Cl20 -0.00084 0.00038 -0.00057
Cl21 -0.00041 0.00057 -0.00020
Cl22 0.00126 0.00076 0.00453
Cl23 0.00004 -0.00083 -0.00059
Cl24 0.00326 0.00927 -0.00493
Co1 -0.00057 -0.00021 0.00106
Co2 -0.00052 -0.00001 -0.00048
Co3 -0.00009 -0.00114 -0.00068
Co4 0.00011 -0.00019 0.00019
Tl1 -0.00085 0.00183 -0.00024
Tl2 -0.00136 -0.00086 0.00000
Tl3 0.00041 -0.00017 0.00189
Tl4 -0.00001 0.01058 -0.01848
Rb1 0.00075 0.00191 -0.00016
Rb2 0.00025 0.00047 0.00029
Rb3 -0.00202 0.00605 0.00119
Rb4 0.00010 -0.00158 -0.00084
Cs1 0.00005 0.00051 0.00024
Cs2 -0.00044 -0.00061 -0.00095
Cs3 -0.00069 0.00574 0.00141
Cs4 -0.00027 -0.00023 0.00084

Cl9 moved by 0.00379 -0.01451 -0.00001; energy -128232.656290
Cl1 0.00054 0.00044 -0.00014
Cl2 0.00010 0.00005 -0.00054
Cl3 0.00161 0.00100 -0.00146
Cl4 0.00099 -0.00027 0.00103
Cl5 0.00007 -0.00060 0.00087
Cl6 0.00063 -0.00061 0.00029
Cl7 0.00102 -0.00146 0.00349
Cl8 -0.00016 0.00008 -0.00027
Cl9 -0.00298 0.03373 -0.01763
Cl10 -0.00010 -0.00047 -0.00071
Cl11 0.00033 -0.00071 0.00028
Cl12 0.00064 0.00013 0.00028
Cl13 0.00002 -0.00063 -0.00017
Cl14 -0.00062 0.00023 -0.00001
Cl15 0.00044 -0.00021 -0.00075
Cl16 0.00024 -0.00003 -0.00077
Cl17 0.00005 0.00092 -0.00082
Cl18 0.00064 0.00032 0.00079
Cl19 0.00358 -0.00124 0.00234
Cl20 -0.00070 -0.00050 -0.00017
Cl21 -0.00018 0.00026 0.00057
Cl22 -0.00196 -0.00127 -0.00540
Cl23 -0.00027 0.00009 -0.00069
Cl24 -0.00410 -0.01070 0.00451
Co1 -0.00071 -0.00125 -0.00125
Co2 -0.00119 -0.00022 0.00029
Co3 -0.00128 0.00077 0.00032
Co4 0.00061 0.00077 -0.00043
Tl1 0.00075 -0.00041 0.00030
Tl2 -0.00099 0.00037 0.00003
Tl3 -0.00070 0.00112 -0.00004
Tl4 0.00006 -0.00723 0.01870
Rb1 -0.00015 -0.00085 0.00010
Rb2 0.00055 0.00028 -0.00052
Rb3 0.00175 -0.00655 -0.00034
Rb4 0.00060 0.00053 -0.00044
Cs1 0.00031 0.00003 0.00011
Cs2 -0.00076 -0.00075 -0.00020
Cs3 0.00204 -0.00576 -0.00093
Cs4 -0.00076 0.00060 -0.00063

Cl9 moved by -0.00328 -0.00759 0.01252; energy -128232.655784
Cl1 0.00022 0.00060 0.00148
Cl2 -0.00023 0.00061 -0.00037
Cl3 -0.00601 0.00214 0.00288
Cl4 0.00139 -0.00044 0.00241
Cl5 -0.00087 -0.00091 0.00024
Cl6 0.00065 -0.00025 -0.00008
Cl7 0.00371 -0.00428 0.00631
Cl8 -0.00085 0.00010 -0.00107
Cl9 0.00746 0.03361 -0.09765
Cl10 0.00016 -0.00022 -0.00070
Cl11 0.00018 -0.00055 -0.00009
Cl12 0.00074 0.00017 0.00059
Cl13 0.00023 -0.00103 -0.00094
Cl14 -0.00058 0.00030 -0.00007
Cl15 0.00036 -0.00056 -0.00051
Cl16 -0.00002 0.00038 -0.00137
Cl17 0.00035 0.00129 -0.00507
Cl18 0.00188 0.00146 0.00305
Cl19 0.00517 -0.00223 0.00099
Cl20 -0.00093 -0.00044 -0.00019
Cl21 -0.00004 0.00020 0.00146
Cl22 0.00278 0.00853 0.00563
Cl23 -0.00390 0.00022 0.00533
Cl24 -0.00490 -0.01730 0.00300
Co1 -0.00109 -0.00079 -0.00508
Co2 0.00027 -0.00220 -0.00114
Co3 -0.00094 0.00056 0.00180
Co4 0.00062 0.00097 0.00008
Tl1 0.00216 0.00120 0.00212
Tl2 -0.00180 -0.00074 -0.00027
Tl3 -0.00214 0.00148 -0.00028
Tl4 -0.00376 -0.01880 0.07923
Rb1 -0.00196 -0.00145 0.00137
Rb2 0.00072 0.00094 -0.00155
Rb3 0.00022 -0.00031 0.00193
Rb4 0.00083 0.00094 -0.00002
Cs1 -0.00018 0.00022 -0.00089
Cs2 -0.00020 -0.00106 -0.00165
Cs3 0.00103 -0.00311 0.00066
Cs4 -0.00075 0.00076 -0.00158

Cl9 moved by 0.00328 0.00759 -0.01252; energy -128232.655742
Cl1 0.00065 0.00013 -0.00071
Cl2 -0.00017 -0.00012 -0.00011
Cl3 0.00721 -0.00238 -0.00350
Cl4 0.00103 0.00036 -0.00155
Cl5 0.00057 0.00030 0.00057
Cl6 0.00060 0.00116 0.00066
Cl7 -0.00427 0.00475 -0.00621
Cl8 0.00067 0.00003 0.00090
Cl9 -0.00676 -0.03557 0.10398
Cl10 -0.00033 0.00092 -0.00071
Cl11 0.00067 -0.00036 0.00043
Cl12 0.00039 -0.00018 -0.00041
Cl13 0.00070 0.00020 0.00048
Cl14 -0.00017 0.00068 0.00027
Cl15 0.00051 0.00023 -0.00118
Cl16 0.00010 -0.00172 0.00041
Cl17 -0.00045 -0.00186 0.00584
Cl18 -0.00047 -0.00152 -0.00074
Cl19 -0.00537 0.00154 -0.00028
Cl20 -0.00059 0.00032 -0.00055
Cl21 -0.00055 0.00063 -0.00109
Cl22 -0.00356 -0.00929 -0.00654
Cl23 0.00355 -0.00093 -0.00645
Cl24 0.00413 0.01624 -0.00335
Co1 -0.00020 -0.00067 0.00487
Co2 -0.00198 0.00199 0.00096
Co3 -0.00044 -0.00094 -0.00219
Co4 0.00009 -0.00039 -0.00033
Tl1 -0.00230 0.00022 -0.00206
Tl2 -0.00055 0.00027 0.00030
Tl3 0.00185 -0.00053 0.00215
Tl4 0.00376 0.02346 -0.08474
Rb1 0.00262 0.00254 -0.00143
Rb2 0.00009 -0.00018 0.00134
Rb3 -0.00062 0.00031 -0.00104
Rb4 -0.00014 -0.00199 -0.00127
Cs1 0.00054 0.00031 0.00125
Cs2 -0.00101 -0.00031 0.00052
Cs3 0.00043 0.00273 -0.00032
Cs4 -0.00026 -0.00038 0.00180

Cl10 moved by 0.01500 -0.00007 0.00013; energy -128232.656354
Cl1 0.00071 0.00106 -0.00096
Cl2 -0.00039 0.00023 -0.00025
Cl3 0.00029 0.00004 -0.00070
Cl4 0.00126 -0.00009 -0.00018
Cl5 -0.00107 0.00381 -0.00338
Cl6 0.00113 0.00087 0.00077
Cl7 0.00170 -0.00425 -0.00171
Cl8 -0.00028 0.00003 -0.00043
Cl9 0.00050 -0.00037 0.00087
Cl10 -0.02418 -0.02139 -0.00661
Cl11 0.00041 -0.00042 0.00042
Cl12 -0.00005 -0.00112 -0.00024
Cl13 0.00106 -0.00040 -0.00050
Cl14 0.00301 -0.00166 -0.00002
Cl15 0.00660 0.00105 -0.00051
Cl16 0.00047 -0.00044 -0.00035
Cl17 0.00009 -0.00026 0.00044
Cl18 0.00031 -0.00039 0.00096
Cl19 0.00018 -0.00025 0.00052
Cl20 0.00376 -0.00010 -0.00011
Cl21 -0.00140 0.00132 0.00368
Cl22 -0.00014 -0.00040 -0.00014
Cl23 0.00041 -0.00006 -0.00068
Cl24 -0.00054 -0.00068 0.00010
Co1 -0.00134 0.00023 0.00084
Co2 -0.00053 -0.00011 0.00112
Co3 -0.00120 -0.00061 -0.00059
Co4 -0.00290 0.00159 0.00018
Tl1 -0.00077 0.00001 0.00033
Tl2 -0.00117 -0.00052 -0.00007
Tl3 0.00910 0.01885 0.00703
Tl4 -0.00005 0.00179 -0.00052
Rb1 0.00061 0.00042 -0.00013
Rb2 0.00005 0.00076 0.00130
Rb3 0.00030 0.00020 0.00011
Rb4 0.00237 -0.00020 -0.00235
Cs1 0.00186 -0.00015 0.00188
Cs2 -0.00104 -0.00080 -0.00057
Cs3 0.00166 0.00263 0.00085
Cs4 -0.00080 -0.00020 -0.00040

Cl10 moved by -0.01500 0.00007 -0.00013; energy -128232.656356
Cl1 0.00016 -0.00033 0.00175
Cl2 0.00000 0.00024 -0.00022
Cl3 0.00076 -0.00024 0.00015
Cl4 0.00117 0.00000 0.00105
Cl5 0.00072 -0.00446 0.00423
Cl6 0.00011 0.00004 -0.00019
Cl7 -0.00239 0.00492 0.00164
Cl8 0.00010 0.00010 0.00027
Cl9 0.00039 -0.00045 0.00020
Cl10 0.02425 0.02202 0.00523
Cl11 0.00044 -0.00049 -0.00008
Cl12 0.00117 0.00111 0.00042
Cl13 -0.00013 -0.00043 0.00002
Cl14 -0.00369 0.00257 0.00021
Cl15 -0.00562 -0.00133 -0.00115
Cl16 -0.00039 -0.00090 -0.00061
Cl17 -0.00018 -0.00025 0.00012
Cl18 0.00110 0.00031 0.00136
Cl19 -0.00029 -0.00047 0.00019
Cl20 -0.00541 -0.00002 -0.00063
Cl21 0.00078 -0.00051 -0.00336
Cl22 -0.00057 -0.00017 -0.00072
Cl23 -0.00063 -0.00069 -0.00060
Cl24 -0.00036 -0.00088 -0.00041
Co1 0.00006 -0.00167 -0.00101
Co2 -0.00118 -0.00010 -0.00132
Co3 -0.00017 0.00023 0.00023
Co4 0.00362 -0.00101 -0.00040
Tl1 0.00064 0.00142 -0.00027
Tl2 -0.00117 0.00004 0.00010
Tl3 -0.00959 -0.01774 -0.00513
Tl4 0.00006 0.00182 0.00066
Rb1 -0.00001 0.00065 0.00006
Rb2 0.00074 0.00000 -0.00153
Rb3 -0.00078 -0.00011 0.00074
Rb4 -0.00165 -0.00085 0.00098
Cs1 -0.00148 0.00066 -0.00147
Cs2 -0.00016 -0.00055 -0.00058
Cs3 -0.00019 -0.00307 -0.00054
Cs4 -0.00022 0.00057 0.00061

Cl10 moved by -0.00379 0.01451 0.00001; energy -128232.655970
Cl1 0.00116 0.00126 -0.00199
Cl2 -0.00019 0.00011 -0.00054
Cl3 -0.00018 0.00028 -0.00120
Cl4 0.00105 0.00017 0.00142
Cl5 0.00477 0.01123 -0.01162
Cl6 0.00140 0.00061 0.00128
Cl7 -0.00804 0.00885 0.00317
Cl8 0.00030 -0.00005 -0.00132
Cl9 0.00045 0.00041 0.00030
Cl10 -0.01582 -0.08309 -0.01457
Cl11 0.00015 -0.00028 0.00110
Cl12 -0.00039 -0.00330 -0.00068
Cl13 0.00024 -0.00103 0.00014
Cl14 -0.00495 0.00134 0.00019
Cl15 0.00362 -0.00187 -0.00113
Cl16 0.00075 0.00006 0.00002
Cl17 -0.00027 -0.00038 0.00024
Cl18 0.00100 0.00178 0.00079
Cl19 0.00038 -0.00055 0.00055
Cl20 0.00003 -0.00106 -0.00041
Cl21 0.00106 0.00120 0.00964
Cl22 -0.00057 -0.00026 -0.00086
Cl23 -0.00077 0.00096 -0.00093
Cl24 -0.00038 0.00035 0.00064
Co1 0.00020 -0.00446 -0.00158
Co2 -0.00069 -0.00027 0.00265
Co3 -0.00136 -0.00050 -0.00151
Co4 0.00078 0.00337 -0.00021
Tl1 -0.00169 -0.00006 0.00012
Tl2 -0.00117 -0.00109 -0.00077
Tl3 0.01618 0.05647 0.01773
Tl4 0.00020 0.00075 0.00029
Rb1 0.00073 -0.00142 -0.00049
Rb2 0.00087 0.00162 -0.00004
Rb3 -0.00119 0.00270 -0.00038
Rb4 0.00101 0.00112 -0.00202
Cs1 -0.00008 0.00140 0.00094
Cs2 -0.00068 -0.00118 -0.00014
Cs3 0.00312 0.00484 0.00161
Cs4 -0.00101 -0.00006 -0.00042

Cl10 moved by 0.00379 -0.01451 -0.00001; energy -128232.655972
Cl1 -0.00031 -0.00053 0.00278
Cl2 -0.00021 0.00037 0.00007
Cl3 0.00122 -0.00048 0.00064
Cl4 0.00137 -0.00026 -0.00055
Cl5 -0.00496 -0.01164 0.01214
Cl6 -0.00014 0.00031 -0.00070
Cl7 0.00714 -0.00802 -0.00317
Cl8 -0.00048 0.00017 0.00115
Cl9 0.00044 -0.00124 0.00076
Cl10 0.01450 0.08082 0.01218
Cl11 0.00069 -0.00062 -0.00077
Cl12 0.00147 0.00314 0.00083
Cl13 0.00070 0.00020 -0.00059
Cl14 0.00430 -0.00036 0.00001
Cl15 -0.00277 0.00152 -0.00056
Cl16 -0.00067 -0.00141 -0.00100
Cl17 0.00018 -0.00013 0.00031
Cl18 0.00040 -0.00186 0.00153
Cl19 -0.00048 -0.00017 0.00016
Cl20 -0.00152 0.00095 -0.00033
Cl21 -0.00164 -0.00041 -0.00915
Cl22 -0.00014 -0.00032 0.00000
Cl23 0.00053 -0.00171 -0.00033
Cl24 -0.00052 -0.00191 -0.00095
Co1 -0.00148 0.00300 0.00139
Co2 -0.00101 0.00007 -0.00283
Co3 -0.00001 0.00010 0.00115
Co4 -0.00007 -0.00282 -0.00004
Tl1 0.00155 0.00150 -0.00007
Tl2 -0.00118 0.00061 0.00079
Tl3 -0.01503 -0.05238 -0.01464
Tl4 -0.00018 0.00287 -0.00013
Rb1 -0.00013 0.00249 0.00042
Rb2 -0.00008 -0.00086 -0.00016
Rb3 0.00070 -0.00260 0.00120
Rb4 -0.00030 -0.00217 0.00073
Cs1 0.00048 -0.00090 -0.00053
Cs2 -0.00052 -0.00018 -0.00100
Cs3 -0.00184 -0.00559 -0.00137
Cs4 -0.00001 0.00044 0.00063

Cl10 moved by -0.00328 -0.00759 0.01252; energy -128232.656296
Cl1 -0.00066 -0.00133 0.00290
Cl2 -0.00023 -0.00012 0.00056
Cl3 0.00088 -0.00038 0.00054
Cl4 0.00112 -0.00001 0.00069
Cl5 -0.00415 -0.01293 0.00789
Cl6 0.00070 0.00081 0.00022
Cl7 0.00096 -0.00046 -0.00124
Cl8 -0.00042 -0.00020 0.00100
Cl9 0.00046 -0.00084 0.00057
Cl10 0.01140 0.03799 -0.01145
Cl11 0.00027 -0.00038 0.00029
Cl12 0.00093 0.00113 -0.00041
Cl13 0.00026 -0.00015 -0.00035
Cl14 0.00015 0.00089 -0.00060
Cl15 -0.00154 0.00016 -0.00164
Cl16 -0.00030 -0.00105 -0.00062
Cl17 0.00016 -0.00021 0.00060
Cl18 0.00060 -0.00072 0.00114
Cl19 -0.00005 -0.00035 0.00069
Cl20 -0.00249 0.00032 -0.00083
Cl21 0.00087 0.00362 0.00266
Cl22 -0.00004 -0.00048 0.00010
Cl23 -0.00013 -0.00083 -0.00066
Cl24 -0.00027 -0.00068 -0.00020
Co1 -0.00053 0.00031 -0.00014
Co2 -0.00074 0.00053 -0.00266
Co3 -0.00052 -0.00031 -0.00023
Co4 0.00118 -0.00101 0.00040
Tl1 0.00127 0.00143 -0.00001
Tl2 -0.00092 -0.00053 -0.00037
Tl3 -0.00696 -0.02076 -0.00113
Tl4 -0.00060 0.00202 -0.00059
Rb1 0.00001 0.00159 0.00031
Rb2 0.00163 -0.00042 -0.00136
Rb3 -0.00033 -0.00111 0.00141
Rb4 -0.00102 -0.00150 0.00190
Cs1 0.00080 -0.00048 0.00167
Cs2 -0.00047 -0.00036 -0.00067
Cs3 -0.00055 -0.00321 -0.00049
Cs4 -0.00071 -0.00001 0.00013

Cl10 moved by 0.00328 0.00759 -0.01252; energy -128232.656318
Cl1 0.00149 0.00201 -0.00207
Cl2 -0.00016 0.00059 -0.00103
Cl3 0.00016 0.00019 -0.00110
Cl4 0.00131 -0.00008 0.00016
Cl5 0.00394 0.01263 -0.00719
Cl6 0.00055 0.00011 0.00035
Cl7 -0.00160 0.00102 0.00115
Cl8 0.00024 0.00033 -0.00115
Cl9 0.00042 0.00001 0.00050
Cl10 -0.01178 -0.03751 0.01002
Cl11 0.00058 -0.00053 0.00004
Cl12 0.00021 -0.00113 0.00060
Cl13 0.00068 -0.00068 -0.00011
Cl14 -0.00091 0.00011 0.00080
Cl15 0.00237 -0.00049 -0.00003
Cl16 0.00039 -0.00029 -0.00035
Cl17 -0.00025 -0.00029 -0.00004
Cl18 0.00080 0.00063 0.00118
Cl19 -0.00006 -0.00037 0.00002
Cl20 0.00096 -0.00042 0.00008
Cl21 -0.00145 -0.00275 -0.00236
Cl22 -0.00067 -0.00009 -0.00095
Cl23 -0.00009 0.00007 -0.00062
Cl24 -0.00063 -0.00087 -0.00011
Co1 -0.00076 -0.00173 -0.00001
Co2 -0.00097 -0.00073 0.00246
Co3 -0.00085 -0.00008 -0.00013
Co4 -0.00045 0.00158 -0.00064
Tl1 -0.00142 0.00001 0.00006
Tl2 -0.00142 0.00006 0.00040
Tl3 0.00669 0.02176 0.00328
Tl4 0.00062 0.00159 0.00073
Rb1 0.00059 -0.00052 -0.00039
Rb2 -0.00083 0.00116 0.00114
Rb3 -0.00014 0.00119 -0.00056
Rb4 0.00185 0.00043 -0.00337
Cs1 -0.00035 0.00094 -0.00119
Cs2 -0.00073 -0.00100 -0.00047
Cs3 0.00200 0.00278 0.00078
Cs4 -0.00031 0.00038 0.00009

Cl11 moved by 0.01500 -0.00007 0.00013; energy -128232.655667
Cl1 0.00037 0.00063 0.00068
Cl2 0.00042 0.00074 -0.00029
Cl3 0.00132 0.00161 0.00005
Cl4 0.00299 -0.00380 0.00585
Cl5 -0.00031 -0.00035 0.00021
Cl6 0.00927 0.00588 0.00142
Cl7 -0.00093 0.00053 0.00041
Cl8 -0.00060 -0.00021 -0.00020
Cl9 0.00112 -0.00014 0.00058
Cl10 -0.00010 0.00008 -0.00105
Cl11 -0.11700 0.01868 -0.03723
Cl12 0.00047 0.00010 -0.00011
Cl13 -0.00030 -0.00089 -0.00038
Cl14 -0.00091 -0.00005 -0.00137
Cl15 0.00071 -0.00057 -0.00095
Cl16 0.00112 -0.00412 0.00553
Cl17 0.00073 0.00002 0.00020
Cl18 0.00052 -0.00038 0.00109
Cl19 0.00611 -0.00443 -0.00029
Cl20 -0.00092 0.00024 0.00005
Cl21 0.00031 0.00052 -0.00379
Cl22 0.00013 -0.00043 -0.00046
Cl23 0.00079 -0.00063 0.00010
Cl24 0.00444 0.00146 0.00013
Co1 -0.00039 -0.00025 -0.00219
Co2 -0.00032 -0.00083 -0.00035
Co3 0.09212 -0.02093 0.03191
Co4 0.00125 0.00096 0.00006
Tl1 -0.00010 0.00220 -0.00019
Tl2 0.00398 0.00405 -0.00195
Tl3 0.00043 0.00021 0.00233
Tl4 -0.00498 0.00041 -0.00030
Rb1 0.00099 -0.00032 0.00109
Rb2 0.00087 0.00004 -0.00045
Rb3 -0.00037 -0.00084 0.00005
Rb4 -0.00087 0.00117 -0.00005
Cs1 0.00033 0.00056 0.00074
Cs2 -0.00060 -0.00101 -0.00098
Cs3 -0.00046 -0.00002 -0.00055
Cs4 -0.00165 0.00012 0.00062

Cl11 moved by -0.01500 0.00007 -0.00013; energy -128232.655684
Cl1 0.00048 0.00009 0.00010
Cl2 -0.00085 -0.00024 -0.00018
Cl3 -0.00028 -0.00180 -0.00062
Cl4 -0.00056 0.00378 -0.00509
Cl5 0.00001 -0.00026 0.00061
Cl6 -0.00786 -0.00492 -0.00081
Cl7 0.00025 0.00006 -0.00050
Cl8 0.00040 0.00032 0.00002
Cl9 -0.00024 -0.00068 0.00049
Cl10 -0.00007 0.00063 -0.00034
Cl11 0.11195 -0.01793 0.03506
Cl12 0.00065 -0.00011 0.00030
Cl13 0.00122 0.00004 -0.00010
Cl14 0.00016 0.00106 0.00158
Cl15 0.00015 0.00026 -0.00073
Cl16 -0.00107 0.00280 -0.00651
Cl17 -0.00082 -0.00054 0.00035
Cl18 0.00091 0.00028 0.00122
Cl19 -0.00620 0.00367 0.00103
Cl20 -0.00062 -0.00037 -0.00080
Cl21 -0.00090 0.00031 0.00413
Cl22 -0.00084 -0.00017 -0.00040
Cl23 -0.00102 -0.00010 -0.00137
Cl24 -0.00550 -0.00306 -0.00043
Co1 -0.00094 -0.00117 0.00206
Co2 -0.00133 0.00059 0.00014
Co3 -0.08749 0.01881 -0.02963
Co4 -0.00050 -0.00041 -0.00030
Tl1 -0.00004 -0.00076 0.00025
Tl2 -0.00633 -0.00441 0.00192
Tl3 -0.00072 0.00074 -0.00050
Tl4 0.00500 0.00326 0.00045
Rb1 -0.00042 0.00139 -0.00114
Rb2 -0.00009 0.00070 0.00019
Rb3 -0.00003 0.00087 0.00085
Rb4 0.00153 -0.00222 -0.00123
Cs1 0.00004 -0.00003 -0.00040
Cs2 -0.00060 -0.00036 -0.00016
Cs3 0.00193 -0.00035 0.00087
Cs4 0.00063 0.00025 -0.00039

Cl11 moved by -0.00379 0.01451 0.00001; energy -128232.656236
Cl1 0.00037 0.00057 0.00046
Cl2 -0.00031 0.00076 -0.00028
Cl3 0.00229 0.00169 0.00017
Cl4 -0.00178 0.00250 -0.00461
Cl5 -0.00014 0.00001 0.00009
Cl6 0.00137 -0.00212 0.00091
Cl7 0.00001 -0.00007 -0.00037
Cl8 -0.00059 0.00092 -0.00002
Cl9 0.00031 -0.00020 0.00057
Cl10 -0.00005 0.00061 -0.00040
Cl11 0.04619 -0.02895 0.02027
Cl12 0.00079 -0.00078 -0.00116
Cl13 0.00114 0.00281 0.00218
Cl14 -0.00045 0.00013 0.00116
Cl15 0.00005 0.00018 -0.00061
Cl16 -0.00319 0.00083 -0.00725
Cl17 -0.00021 -0.00017 0.00040
Cl18 0.00061 0.00038 0.00021
Cl19 -0.00663 0.00265 0.00127
Cl20 -0.00037 -0.00036 -0.00008
Cl21 -0.00060 -0.00054 0.00228
Cl22 0.00028 0.00241 0.00027
Cl23 -0.00086 -0.00003 -0.00134
Cl24 -0.00150 -0.00223 -0.00030
Co1 -0.00060 -0.00088 0.00191
Co2 -0.00021 -0.00136 -0.00023
Co3 -0.03840 0.01546 -0.01354
Co4 0.00009 0.00047 -0.00195
Tl1 0.00025 -0.00154 0.00025
Tl2 -0.00063 0.00313 -0.00141
Tl3 -0.00019 0.00109 0.00048
Tl4 0.00181 0.00075 -0.00015
Rb1 -0.00056 0.00131 0.00036
Rb2 0.00053 0.00188 0.00088
Rb3 -0.00054 -0.00011 0.00036
Rb4 0.00126 -0.00067 -0.00095
Cs1 0.00036 -0.00038 -0.00038
Cs2 -0.00101 -0.00089 0.00005
Cs3 0.00141 0.00003 0.00051
Cs4 -0.00028 0.00070 -0.00002

Cl11 moved by 0.00379 -0.01451 -0.00001; energy -128232.656253
Cl1 0.00048 0.00016 0.00032
Cl2 -0.00015 -0.00024 -0.00018
Cl3 -0.00126 -0.00187 -0.00073
Cl4 0.00416 -0.00253 0.00534
Cl5 -0.00015 -0.00062 0.00073
Cl6 -0.00015 0.00295 -0.00034
Cl7 -0.00072 0.00064 0.00027
Cl8 0.00038 -0.00084 -0.00016
Cl9 0.00057 -0.00062 0.00050
Cl10 -0.00012 0.00010 -0.00100
Cl11 -0.04640 0.02743 -0.02026
Cl12 0.00034 0.00076 0.00132
Cl13 -0.00020 -0.00356 -0.00259
Cl14 -0.00033 0.00088 -0.00094
Cl15 0.00083 -0.00047 -0.00106
Cl16 0.00327 -0.00211 0.00632
Cl17 0.00012 -0.00034 0.00016
Cl18 0.00083 -0.00049 0.00209
Cl19 0.00655 -0.00340 -0.00053
Cl20 -0.00116 0.00021 -0.00067
Cl21 -0.00001 0.00137 -0.00188
Cl22 -0.00098 -0.00297 -0.00112
Cl23 0.00064 -0.00067 0.00008
Cl24 0.00061 0.00068 0.00000
Co1 -0.00073 -0.00053 -0.00204
Co2 -0.00142 0.00111 0.00002
Co3 0.03817 -0.01559 0.01364
Co4 0.00066 0.00009 0.00168
Tl1 -0.00038 0.00296 -0.00020
Tl2 -0.00160 -0.00334 0.00127
Tl3 -0.00008 -0.00012 0.00135
Tl4 -0.00181 0.00284 0.00028
Rb1 0.00113 -0.00028 -0.00038
Rb2 0.00025 -0.00111 -0.00113
Rb3 0.00013 0.00016 0.00053
Rb4 -0.00060 -0.00033 -0.00031
Cs1 0.00001 0.00091 0.00074
Cs2 -0.00020 -0.00048 -0.00118
Cs3 0.00006 -0.00041 -0.00017
Cs4 -0.00074 -0.00032 0.00023

Cl11 moved by -0.00328 -0.00759 0.01252; energy -128232.656309
Cl1 0.00054 0.00040 0.00035
Cl2 -0.00029 -0.00011 -0.00031
Cl3 -0.00057 -0.00152 -0.00093
Cl4 0.00446 -0.00250 0.00404
Cl5 -0.00019 -0.00063 0.00076
Cl6 -0.00073 0.00134 -0.00214
Cl7 -0.00021 0.00029 0.00031
Cl8 0.00039 -0.00054 -0.00033
Cl9 0.00029 -0.00070 0.00017
Cl10 0.00011 0.00118 -0.00003
Cl11 -0.01364 0.01746 -0.02955
Cl12 0.00003 -0.00055 0.00147
Cl13 0.00063 -0.00071 -0.00163
Cl14 -0.00058 0.00180 0.00211
Cl15 -0.00027 0.00027 -0.00039
Cl16 0.00573 -0.00429 0.00695
Cl17 0.00000 -0.00040 0.00026
Cl18 0.00075 -0.00057 0.00233
Cl19 0.00193 -0.00096 -0.00094
Cl20 -0.00057 0.00033 -0.00020
Cl21 -0.00261 0.00073 0.00636
Cl22 -0.00113 -0.00266 -0.00113
Cl23 0.00064 -0.00073 0.00004
Cl24 -0.00159 -0.00084 -0.00059
Co1 -0.00096 -0.00029 -0.00148
Co2 -0.00143 0.00074 0.00010
Co3 0.01128 -0.00687 0.00994
Co4 -0.00016 -0.00159 -0.00009
Tl1 -0.00036 0.00240 0.00010
Tl2 -0.00365 -0.00435 0.00405
Tl3 -0.00018 0.00082 -0.00193
Tl4 0.00035 0.00362 0.00080
Rb1 0.00096 0.00052 0.00005
Rb2 0.00087 0.00054 0.00237
Rb3 -0.00011 0.00014 0.00056
Rb4 0.00040 -0.00113 0.00001
Cs1 0.00030 0.00036 0.00008
Cs2 -0.00032 -0.00038 -0.00162
Cs3 0.00014 -0.00051 -0.00020
Cs4 -0.00026 -0.00009 0.00028

Cl11 moved by 0.00328 0.00759 -0.01252; energy -128232.656298
Cl1 0.00031 0.00032 0.00043
Cl2 -0.00015 0.00063 -0.00014
Cl3 0.00163 0.00136 0.00037
Cl4 -0.00209 0.00247 -0.00325
Cl5 -0.00011 0.00002 0.00006
Cl6 0.00196 -0.00049 0.00271
Cl7 -0.00050 0.00029 -0.00041
Cl8 -0.00060 0.00064 0.00015
Cl9 0.00058 -0.00012 0.00090
Cl10 -0.00028 -0.00048 -0.00138
Cl11 0.01457 -0.01880 0.03039
Cl12 0.00110 0.00053 -0.00131
Cl13 0.00029 -0.00015 0.00116
Cl14 -0.00020 -0.00078 -0.00187
Cl15 0.00116 -0.00056 -0.00129
Cl16 -0.00553 0.00294 -0.00783
Cl17 -0.00009 -0.00011 0.00030
Cl18 0.00068 0.00046 -0.00003
Cl19 -0.00211 0.00025 0.00167
Cl20 -0.00097 -0.00048 -0.00055
Cl21 0.00210 0.00007 -0.00612
Cl22 0.00043 0.00212 0.00029
Cl23 -0.00085 0.00002 -0.00130
Cl24 0.00068 -0.00070 0.00028
Co1 -0.00037 -0.00111 0.00134
Co2 -0.00020 -0.00098 -0.00030
Co3 -0.01284 0.00666 -0.01056
Co4 0.00090 0.00214 -0.00015
Tl1 0.00021 -0.00097 -0.00004
Tl2 0.00150 0.00436 -0.00427
Tl3 -0.00009 0.00014 0.00379
Tl4 -0.00031 -0.00005 -0.00067
Rb1 -0.00045 0.00042 0.00005
Rb2 -0.00011 0.00018 -0.00265
Rb3 -0.00029 -0.00009 0.00033
Rb4 0.00029 0.00009 -0.00129
Cs1 0.00007 0.00016 0.00026
Cs2 -0.00090 -0.00100 0.00048
Cs3 0.00133 0.00012 0.00054
Cs4 -0.00077 0.00047 -0.00008

Cl12 moved by 0.01500 -0.00007 0.00013; energy -128232.656371
Cl1 0.00090 0.00054 0.00054
Cl2 0.00019 0.00063 0.00023
Cl3 0.00081 -0.00011 -0.00005
Cl4 0.00161 -0.00006 0.00018
Cl5 -0.00152 0.00080 0.00477
Cl6 0.00037 0.00062 0.00021
Cl7 0.00519 0.00138 0.00019
Cl8 -0.00030 -0.00002 0.00011
Cl9 0.00064 -0.00044 0.00078
Cl10 -0.00070 -0.00076 -0.00112
Cl11 0.00034 -0.00024 -0.00035
Cl12 -0.02274 -0.02498 -0.00893
Cl13 0.00063 -0.00063 -0.00116
Cl14 -0.00071 0.00022 -0.00015
Cl15 0.00211 -0.00374 -0.00226
Cl16 0.00061 0.00034 -0.00230
Cl17 -0.00004 -0.00030 0.00062
Cl18 0.00476 -0.00274 0.00111
Cl19 -0.00021 -0.00022 -0.00006
Cl20 -0.00033 0.00032 -0.00047
Cl21 -0.00121 0.00439 -0.00407
Cl22 -0.00043 -0.00023 -0.00016
Cl23 0.00393 -0.00054 -0.00042
Cl24 -0.00024 -0.00103 0.00021
Co1 -0.00375 0.00051 0.00033
Co2 -0.00126 -0.00041 -0.00067
Co3 -0.00037 -0.00040 0.00104
Co4 -0.00035 0.00086 0.00079
Tl1 -0.00029 0.00138 0.00177
Tl2 -0.00042 0.00011 0.00044
Tl3 0.00965 0.02102 0.00773
Tl4 -0.00016 0.00197 -0.00061
Rb1 0.00157 0.00056 0.00101
Rb2 -0.00019 -0.00008 0.00014
Rb3 -0.00049 -0.00034 -0.00005
Rb4 0.00034 -0.00080 -0.00067
Cs1 0.00054 0.00016 0.00012
Cs2 0.00031 0.00285 0.00039
Cs3 0.00028 -0.00031 0.00014
Cs4 0.00092 -0.00028 0.00064

Cl12 moved by -0.01500 0.00007 -0.00013; energy -128232.656355
Cl1 -0.00004 0.00019 0.00024
Cl2 -0.00058 -0.00015 -0.00070
Cl3 0.00024 -0.00009 -0.00051
Cl4 0.00082 -0.00003 0.00068
Cl5 0.00124 -0.00139 -0.00390
Cl6 0.00088 0.00029 0.00037
Cl7 -0.00598 -0.00081 -0.00029
Cl8 0.00012 0.00016 -0.00027
Cl9 0.00025 -0.00038 0.00029
Cl10 0.00053 0.00146 -0.00029
Cl11 0.00051 -0.00066 0.00069
Cl12 0.02361 0.02504 0.00910
Cl13 0.00031 -0.00020 0.00069
Cl14 -0.00004 0.00076 0.00035
Cl15 -0.00124 0.00337 0.00057
Cl16 -0.00052 -0.00167 0.00131
Cl17 -0.00005 -0.00021 -0.00006
Cl18 -0.00346 0.00276 0.00121
Cl19 0.00010 -0.00050 0.00077
Cl20 -0.00120 -0.00043 -0.00027
Cl21 0.00066 -0.00352 0.00441
Cl22 -0.00028 -0.00034 -0.00069
Cl23 -0.00405 -0.00020 -0.00086
Cl24 -0.00067 -0.00052 -0.00051
Co1 0.00246 -0.00197 -0.00052
Co2 -0.00045 0.00019 0.00047
Co3 -0.00100 0.00002 -0.00140
Co4 0.00106 -0.00029 -0.00102
Tl1 0.00016 0.00006 -0.00170
Tl2 -0.00193 -0.00059 -0.00039
Tl3 -0.00967 -0.02025 -0.00593
Tl4 0.00017 0.00165 0.00075
Rb1 -0.00098 0.00053 -0.00112
Rb2 0.00099 0.00084 -0.00036
Rb3 0.00007 0.00038 0.00095
Rb4 0.00036 -0.00025 -0.00062
Cs1 -0.00018 0.00037 0.00023
Cs2 -0.00153 -0.00415 -0.00151
Cs3 0.00118 -0.00008 0.00019
Cs4 -0.00188 0.00060 -0.00035

Cl12 moved by -0.00379 0.01451 0.00001; energy -128232.655937
Cl1 0.00127 0.00092 0.00104
Cl2 0.00037 0.00036 0.00072
Cl3 0.00105 -0.00050 0.00009
Cl4 0.00077 -0.00063 0.00047
Cl5 0.00114 0.00030 0.01085
Cl6 0.00086 0.00050 0.00004
Cl7 0.00281 -0.00106 -0.00026
Cl8 -0.00050 0.00021 0.00080
Cl9 0.00020 -0.00059 0.00051
Cl10 -0.00099 -0.00280 -0.00168
Cl11 0.00055 -0.00124 -0.00075
Cl12 -0.01742 -0.08649 -0.01345
Cl13 0.00019 -0.00021 0.00117
Cl14 -0.00009 0.00219 -0.00015
Cl15 -0.00641 0.00708 0.00206
Cl16 0.00131 0.00040 -0.00346
Cl17 -0.00014 0.00048 0.00028
Cl18 -0.00472 0.00126 0.00126
Cl19 -0.00051 -0.00023 -0.00041
Cl20 -0.00132 0.00120 -0.00069
Cl21 0.00401 0.01107 -0.01226
Cl22 -0.00040 0.00033 0.00021
Cl23 0.00050 -0.00135 -0.00078
Cl24 -0.00062 -0.00080 -0.00053
Co1 -0.00018 0.00232 -0.00023
Co2 -0.00137 -0.00020 -0.00179
Co3 -0.00072 -0.00051 0.00243
Co4 0.00146 -0.00297 -0.00183
Tl1 0.00087 0.00250 0.00010
Tl2 -0.00032 0.00199 -0.00176
Tl3 0.01704 0.05884 0.01744
Tl4 -0.00003 0.00115 -0.00001
Rb1 0.00052 0.00152 0.00139
Rb2 -0.00075 -0.00015 0.00001
Rb3 -0.00077 -0.00030 0.00003
Rb4 0.00050 -0.00129 -0.00102
Cs1 0.00064 -0.00174 -0.00033
Cs2 0.00248 0.00605 0.00128
Cs3 0.00062 -0.00065 0.00061
Cs4 -0.00189 0.00301 -0.00141

Cl12 moved by 0.00379 -0.01451 -0.00001; energy -128232.655928
Cl1 -0.00039 -0.00019 -0.00026
Cl2 -0.00076 0.00010 -0.00119
Cl3 0.00000 0.00030 -0.00066
Cl4 0.00165 0.00055 0.00039
Cl5 -0.00145 -0.00086 -0.01017
Cl6 0.00040 0.00042 0.00053
Cl7 -0.00350 0.00169 0.00018
Cl8 0.00033 -0.00008 -0.00096
Cl9 0.00069 -0.00023 0.00056
Cl10 0.00086 0.00365 0.00031
Cl11 0.00029 0.00035 0.00109
Cl12 0.01987 0.08961 0.01461
Cl13 0.00074 -0.00061 -0.00165
Cl14 -0.00066 -0.00120 0.00034
Cl15 0.00746 -0.00760 -0.00381
Cl16 -0.00121 -0.00174 0.00248
Cl17 0.00004 -0.00098 0.00028
Cl18 0.00600 -0.00133 0.00105
Cl19 0.00040 -0.00049 0.00113
Cl20 -0.00019 -0.00130 -0.00005
Cl21 -0.00470 -0.01043 0.01295
Cl22 -0.00031 -0.00091 -0.00105
Cl23 -0.00076 0.00059 -0.00050
Cl24 -0.00029 -0.00075 0.00022
Co1 -0.00109 -0.00374 0.00007
Co2 -0.00035 0.00000 0.00159
Co3 -0.00065 0.00012 -0.00281
Co4 -0.00075 0.00356 0.00162
Tl1 -0.00099 -0.00108 -0.00007
Tl2 -0.00203 -0.00247 0.00180
Tl3 -0.01888 -0.06129 -0.01685
Tl4 0.00004 0.00246 0.00013
Rb1 0.00006 -0.00041 -0.00152
Rb2 0.00155 0.00089 -0.00023
Rb3 0.00036 0.00034 0.00087
Rb4 0.00020 0.00025 -0.00026
Cs1 -0.00027 0.00227 0.00069
Cs2 -0.00348 -0.00701 -0.00231
Cs3 0.00083 0.00026 -0.00028
Cs4 0.00094 -0.00269 0.00171

Cl12 moved by -0.00328 -0.00759 0.01252; energy -128232.656310
Cl1 0.00004 0.00004 0.00022
Cl2 -0.00016 0.00059 -0.00024
Cl3 0.00053 -0.00008 -0.00006
Cl4 0.00086 0.00015 -0.00017
Cl5 0.00110 0.00336 0.00320
Cl6 0.00068 0.00005 0.00097
Cl7 -0.00222 0.00057 -0.00077
Cl8 -0.00027 0.00026 0.00014
Cl9 0.00047 -0.00048 0.00085
Cl10 0.00035 0.00170 -0.00106
Cl11 0.00020 -0.00123 0.00150
Cl12 0.01105 0.04101 -0.00833
Cl13 0.00032 0.00006 0.00098
Cl14 -0.00052 -0.00023 0.00017
Cl15 0.00168 -0.00098 -0.00191
Cl16 -0.00171 -0.00299 0.00301
Cl17 0.00006 -0.00068 0.00022
Cl18 0.00182 0.00021 0.00037
Cl19 0.00018 -0.00066 0.00116
Cl20 -0.00068 -0.00055 -0.00027
Cl21 -0.00401 -0.01177 0.00875
Cl22 -0.00018 -0.00018 -0.00048
Cl23 -0.00158 0.00006 -0.00105
Cl24 -0.00024 -0.00107 0.00031
Co1 -0.00007 -0.00224 0.00065
Co2 -0.00067 -0.00016 -0.00010
Co3 -0.00089 0.00067 -0.00284
Co4 0.00042 0.00147 -0.00025
Tl1 0.00128 -0.00050 -0.00145
Tl2 -0.00078 -0.00104 -0.00068
Tl3 -0.00781 -0.02416 -0.00306
Tl4 -0.00042 0.00213 -0.00048
Rb1 0.00015 0.00044 0.00027
Rb2 0.00130 0.00091 -0.00010
Rb3 -0.00045 -0.00015 0.00051
Rb4 0.00060 -0.00072 -0.00092
Cs1 -0.00009 0.00136 0.00054
Cs2 -0.00177 -0.00362 -0.00154
Cs3 0.00090 0.00011 0.00002
Cs4 0.00050 -0.00166 0.00189

Cl12 moved by 0.00328 0.00759 -0.01252; energy -128232.656312
Cl1 0.00082 0.00069 0.00056
Cl2 -0.00023 -0.00011 -0.00023
Cl3 0.00052 -0.00013 -0.00050
Cl4 0.00156 -0.00024 0.00102
Cl5 -0.00142 -0.00402 -0.00232
Cl6 0.00057 0.00088 -0.00040
Cl7 0.00155 0.00005 0.00069
Cl8 0.00008 -0.00012 -0.00030
Cl9 0.00041 -0.00035 0.00022
Cl10 -0.00052 -0.00101 -0.00036
Cl11 0.00064 0.00033 -0.00117
Cl12 -0.00985 -0.04070 0.00869
Cl13 0.00062 -0.00088 -0.00143
Cl14 -0.00023 0.00123 0.00003
Cl15 -0.00085 0.00070 0.00024
Cl16 0.00186 0.00172 -0.00407
Cl17 -0.00015 0.00018 0.00033
Cl18 -0.00040 -0.00031 0.00195
Cl19 -0.00028 -0.00006 -0.00045
Cl20 -0.00085 0.00045 -0.00047
Cl21 0.00332 0.01228 -0.00824
Cl22 -0.00052 -0.00039 -0.00037
Cl23 0.00136 -0.00082 -0.00023
Cl24 -0.00067 -0.00049 -0.00061
Co1 -0.00122 0.00080 -0.00081
Co2 -0.00105 -0.00005 -0.00010
Co3 -0.00048 -0.00106 0.00249
Co4 0.00030 -0.00091 0.00000
Tl1 -0.00142 0.00195 0.00150
Tl2 -0.00160 0.00055 0.00077
Tl3 0.00752 0.02501 0.00455
Tl4 0.00042 0.00149 0.00062
Rb1 0.00039 0.00070 -0.00046
Rb2 -0.00050 -0.00016 -0.00012
Rb3 0.00004 0.00019 0.00038
Rb4 0.00010 -0.00034 -0.00037
Cs1 0.00045 -0.00083 -0.00019
Cs2 0.00058 0.00229 0.00044
Cs3 0.00056 -0.00050 0.00031
Cs4 -0.00144 0.00198 -0.00161

Cl13 moved by 0.01500 -0.00007 0.00013; energy -128232.656290
Cl1 0.00069 0.00017 0.00082
Cl2 0.00045 0.00014 -0.00026
Cl3 0.00086 -0.00014 -0.00029
Cl4 0.00052 -0.00013 0.00074
Cl5 0.00027 -0.00048 0.00029
Cl6 0.00324 -0.00294 -0.00112
Cl7 -0.00009 0.00050 0.00023
Cl8 0.00223 -0.00259 0.00278
Cl9 0.00020 -0.00001 0.00043
Cl10 0.00050 0.00027 -0.00084
Cl11 -0.00032 0.00007 0.00046
Cl12 0.00072 -0.00023 -0.00018
Cl13 -0.03353 -0.00207 0.00712
Cl14 -0.00034 0.00345 -0.00229
Cl15 0.00117 -0.00228 -0.00574
Cl16 -0.00001 -0.00139 -0.00036
Cl17 -0.00002 -0.00003 0.00016
Cl18 0.00083 0.00018 0.00108
Cl19 -0.00029 -0.00074 0.00050
Cl20 0.00053 -0.00250 0.00483
Cl21 -0.00004 0.00018 -0.00009
Cl22 0.00030 0.00128 -0.00160
Cl23 -0.00030 -0.00042 -0.00077
Cl24 -0.00008 -0.00017 0.00001
Co1 -0.00044 -0.00098 -0.00029
Co2 -0.00180 -0.00005 -0.00030
Co3 0.00044 0.00127 -0.00029
Co4 0.00772 0.00408 -0.00733
Tl1 0.00162 -0.00049 -0.00048
Tl2 0.00023 -0.00002 -0.00061
Tl3 -0.00169 0.00096 0.00146
Tl4 -0.00045 0.00057 0.00002
Rb1 0.00017 0.00022 -0.00014
Rb2 0.00024 0.00026 -0.00044
Rb3 0.00669 0.00123 0.00142
Rb4 0.01035 0.00273 0.00050
Cs1 0.00020 0.00024 0.00046
Cs2 -0.00041 -0.00047 -0.00041
Cs3 0.00036 0.00003 0.00001
Cs4 -0.00068 0.00026 0.00050

Cl13 moved by -0.01500 0.00007 -0.00013; energy -128232.656276
Cl1 0.00016 0.00055 -0.00004
Cl2 -0.00090 0.00038 -0.00021
Cl3 0.00018 -0.00001 -0.00026
Cl4 0.00193 0.00004 0.00011
Cl5 -0.00056 -0.00012 0.00054
Cl6 -0.00188 0.00374 0.00166
Cl7 -0.00061 0.00008 -0.00033
Cl8 -0.00246 0.00273 -0.00301
Cl9 0.00068 -0.00081 0.00064
Cl10 -0.00067 0.00043 -0.00055
Cl11 0.00120 -0.00093 -0.00012
Cl12 0.00041 0.00022 0.00036
Cl13 0.03431 0.00116 -0.00707
Cl14 -0.00041 -0.00242 0.00251
Cl15 -0.00024 0.00198 0.00408
Cl16 0.00009 0.00005 -0.00059
Cl17 -0.00007 -0.00049 0.00039
Cl18 0.00061 -0.00029 0.00123
Cl19 0.00017 -0.00001 0.00024
Cl20 -0.00210 0.00235 -0.00555
Cl21 -0.00055 0.00065 0.00046
Cl22 -0.00100 -0.00184 0.00073
Cl23 0.00009 -0.00029 -0.00049
Cl24 -0.00082 -0.00139 -0.00032
Co1 -0.00090 -0.00043 0.00016
Co2 0.00018 -0.00021 0.00008
Co3 -0.00184 -0.00163 -0.00010
Co4 -0.00679 -0.00337 0.00664
Tl1 -0.00173 0.00193 0.00053
Tl2 -0.00259 -0.00042 0.00068
Tl3 0.00139 -0.00001 0.00037
Tl4 0.00048 0.00304 0.00013
Rb1 0.00043 0.00086 0.00007
Rb2 0.00056 0.00050 0.00021
Rb3 -0.00654 -0.00106 -0.00046
Rb4 -0.01034 -0.00403 -0.00192
Cs1 0.00017 0.00029 -0.00011
Cs2 -0.00079 -0.00091 -0.00073
Cs3 0.00111 -0.00040 0.00031
Cs4 -0.00034 0.00012 -0.00028

Cl13 moved by -0.00379 0.01451 0.00001; energy -128232.656256
Cl1 0.00016 0.00071 -0.00026
Cl2 -0.00042 -0.00008 -0.00017
Cl3 0.00046 0.00020 -0.00030
Cl4 0.00161 -0.00016 0.00067
Cl5 -0.00098 -0.00096 0.00103
Cl6 -0.00247 0.00310 0.00157
Cl7 -0.00040 0.00016 0.00010
Cl8 -0.00385 0.00231 -0.00371
Cl9 0.00104 -0.00016 0.00020
Cl10 -0.00022 -0.00023 -0.00072
Cl11 0.00017 0.00248 0.00148
Cl12 0.00031 0.00020 0.00075
Cl13 0.00721 -0.03637 0.02704
Cl14 0.00269 0.00348 -0.00329
Cl15 -0.00079 -0.00097 0.00263
Cl16 -0.00080 0.00368 -0.00048
Cl17 0.00007 -0.00003 -0.00014
Cl18 0.00112 0.00025 0.00117
Cl19 0.00016 0.00078 -0.00049
Cl20 -0.00400 0.00006 -0.00536
Cl21 -0.00049 0.00052 0.00043
Cl22 0.00060 0.00080 -0.00184
Cl23 0.00075 -0.00017 0.00032
Cl24 -0.00032 -0.00022 -0.00010
Co1 -0.00153 -0.00070 -0.00048
Co2 0.00049 -0.00014 0.00023
Co3 0.00022 -0.00313 0.00078
Co4 0.00230 0.01701 -0.02481
Tl1 -0.00201 0.00478 0.00121
Tl2 -0.00176 0.00156 0.00220
Tl3 0.00042 0.00112 -0.00016
Tl4 -0.00059 0.00072 0.00080
Rb1 0.00049 -0.00034 -0.00019
Rb2 0.00042 0.00039 0.00005
Rb3 -0.00048 0.00079 0.00022
Rb4 0.00055 0.00031 -0.00095
Cs1 -0.00002 0.00027 0.00091
Cs2 -0.00036 -0.00126 -0.00027
Cs3 0.00061 -0.00092 0.00018
Cs4 -0.00039 0.00017 -0.00028

Cl13 moved by 0.00379 -0.01451 -0.00001; energy -128232.656276
Cl1 0.00067 0.00002 0.00104
Cl2 -0.00003 0.00059 -0.00028
Cl3 0.00058 -0.00035 -0.00025
Cl4 0.00085 0.00008 0.00018
Cl5 0.00067 0.00034 -0.00020
Cl6 0.00386 -0.00225 -0.00104
Cl7 -0.00030 0.00041 -0.00020
Cl8 0.00355 -0.00217 0.00344
Cl9 -0.00015 -0.00066 0.00087
Cl10 0.00005 0.00093 -0.00069
Cl11 0.00068 -0.00341 -0.00120
Cl12 0.00081 -0.00021 -0.00056
Cl13 -0.00599 0.03481 -0.02788
Cl14 -0.00349 -0.00245 0.00352
Cl15 0.00169 0.00063 -0.00430
Cl16 0.00086 -0.00491 -0.00047
Cl17 -0.00016 -0.00048 0.00069
Cl18 0.00033 -0.00037 0.00114
Cl19 -0.00027 -0.00152 0.00120
Cl20 0.00245 -0.00016 0.00460
Cl21 -0.00011 0.00032 -0.00007
Cl22 -0.00129 -0.00137 0.00096
Cl23 -0.00094 -0.00054 -0.00156
Cl24 -0.00058 -0.00132 -0.00021
Co1 0.00017 -0.00070 0.00034
Co2 -0.00210 -0.00011 -0.00046
Co3 -0.00165 0.00274 -0.00113
Co4 -0.00170 -0.01625 0.02504
Tl1 0.00174 -0.00292 -0.00104
Tl2 -0.00059 -0.00202 -0.00223
Tl3 -0.00071 -0.00015 0.00200
Tl4 0.00060 0.00289 -0.00065
Rb1 0.00012 0.00142 0.00012
Rb2 0.00038 0.00037 -0.00027
Rb3 0.00005 -0.00075 0.00067
Rb4 0.00018 -0.00135 -0.00033
Cs1 0.00039 0.00026 -0.00055
Cs2 -0.00085 -0.00011 -0.00088
Cs3 0.00084 0.00053 0.00014
Cs4 -0.00064 0.00020 0.00050

Cl13 moved by -0.00328 -0.00759 0.01252; energy -128232.655646
Cl1 0.00081 -0.00020 0.00170
Cl2 -0.00021 0.00040 -0.00020
Cl3 0.00065 -0.00044 -0.00035
Cl4 0.00269 0.00031 0.00082
Cl5 -0.00015 0.00039 -0.00048
Cl6 0.00006 0.00167 -0.00054
Cl7 -0.00034 0.00073 0.00009
Cl8 0.00494 -0.00335 0.00316
Cl9 0.00029 -0.00072 0.00004
Cl10 -0.00044 0.00094 -0.00067
Cl11 0.00072 -0.00013 -0.00082
Cl12 -0.00014 0.00098 0.00145
Cl13 0.01616 0.04564 -0.11169
Cl14 -0.00494 -0.00680 0.00458
Cl15 -0.00674 0.00618 0.00750
Cl16 0.00051 -0.00229 -0.00110
Cl17 -0.00020 -0.00100 0.00202
Cl18 0.00046 -0.00089 0.00195
Cl19 -0.00009 -0.00050 0.00052
Cl20 0.00633 -0.00299 0.00669
Cl21 -0.00120 0.00194 0.00218
Cl22 -0.00261 -0.00444 0.00172
Cl23 -0.00015 -0.00039 -0.00086
Cl24 -0.00053 -0.00086 -0.00020
Co1 -0.00070 -0.00059 -0.00110
Co2 -0.00248 0.00021 -0.00089
Co3 -0.00122 -0.00035 0.00058
Co4 -0.00981 -0.03466 0.08156
Tl1 -0.00036 0.00044 0.00181
Tl2 -0.00296 -0.00164 0.00256
Tl3 0.00372 -0.00216 0.00015
Tl4 0.00075 0.00439 -0.00044
Rb1 0.00035 0.00163 0.00052
Rb2 0.00000 -0.00018 -0.00108
Rb3 -0.00126 -0.00071 0.00176
Rb4 -0.00231 -0.00206 0.00060
Cs1 0.00069 0.00076 -0.00142
Cs2 -0.00069 0.00060 -0.00190
Cs3 0.00068 0.00061 0.00054
Cs4 -0.00030 -0.00048 -0.00078

Cl13 moved by 0.00328 0.00759 -0.01252; energy -128232.655682
Cl1 0.00004 0.00093 -0.00092
Cl2 -0.00019 0.00008 -0.00027
Cl3 0.00039 0.00024 -0.00021
Cl4 -0.00028 -0.00040 0.00004
Cl5 -0.00015 -0.00100 0.00129
Cl6 0.00118 -0.00075 0.00114
Cl7 -0.00035 -0.00011 -0.00018
Cl8 -0.00525 0.00355 -0.00338
Cl9 0.00058 -0.00011 0.00104
Cl10 0.00027 -0.00024 -0.00075
Cl11 0.00013 -0.00076 0.00118
Cl12 0.00127 -0.00099 -0.00129
Cl13 -0.01458 -0.04408 0.10486
Cl14 0.00415 0.00771 -0.00432
Cl15 0.00756 -0.00647 -0.00912
Cl16 -0.00042 0.00094 0.00012
Cl17 0.00011 0.00050 -0.00147
Cl18 0.00093 0.00080 0.00036
Cl19 -0.00002 -0.00022 0.00021
Cl20 -0.00781 0.00287 -0.00740
Cl21 0.00061 -0.00114 -0.00182
Cl22 0.00198 0.00398 -0.00266
Cl23 -0.00007 -0.00036 -0.00042
Cl24 -0.00037 -0.00068 -0.00010
Co1 -0.00058 -0.00085 0.00095
Co2 0.00079 -0.00042 0.00068
Co3 -0.00016 -0.00004 -0.00095
Co4 0.00992 0.03275 -0.07523
Tl1 0.00022 0.00102 -0.00175
Tl2 0.00067 0.00111 -0.00275
Tl3 -0.00399 0.00312 0.00174
Tl4 -0.00073 -0.00080 0.00056
Rb1 0.00025 -0.00055 -0.00059
Rb2 0.00080 0.00093 0.00086
Rb3 0.00087 0.00076 -0.00086
Rb4 0.00300 0.00102 -0.00191
Cs1 -0.00032 -0.00023 0.00177
Cs2 -0.00053 -0.00196 0.00076
Cs3 0.00078 -0.00099 -0.00021
Cs4 -0.00073 0.00085 0.00099

Cl14 moved by 0.01500 -0.00007 0.00013; energy -128232.656100
Cl1 0.00104 0.00035 0.00054
Cl2 0.00011 0.00015 0.00006
Cl3 0.00059 0.00006 0.00001
Cl4 0.00117 0.00019 0.00027
Cl5 -0.00055 -0.00042 0.00041
Cl6 0.00087 0.00030 0.00000
Cl7 0.00006 0.00050 -0.00001
Cl8 -0.00027 0.00016 -0.00041
Cl9 0.00072 -0.00009 0.00056
Cl10 0.00322 -0.00352 -0.00157
Cl11 -0.00011 -0.00063 -0.00030
Cl12 0.00023 0.00020 -0.00004
Cl13 0.00049 0.00274 -0.00364
Cl14 -0.05834 -0.05107 0.00764
Cl15 -0.00267 0.00145 -0.00023
Cl16 0.00212 -0.00291 -0.00172
Cl17 -0.00014 -0.00025 0.00136
Cl18 0.00258 0.00268 -0.00011
Cl19 0.00006 -0.00059 -0.00012
Cl20 0.00726 0.00310 0.00165
Cl21 -0.00042 0.00002 -0.00006
Cl22 -0.00046 -0.00015 -0.00047
Cl23 0.00058 -0.00030 -0.00048
Cl24 0.00013 0.00027 0.00069
Co1 -0.00182 -0.00189 -0.00006
Co2 -0.00091 -0.00018 -0.00030
Co3 -0.00090 0.00012 0.00108
Co4 0.04240 0.04654 -0.00347
Tl1 0.00011 0.00024 0.00018
Tl2 -0.00088 0.00006 0.00102
Tl3 0.00190 0.00230 0.00163
Tl4 -0.00039 0.00099 -0.00103
Rb1 0.00089 0.00049 -0.00020
Rb2 -0.00004 0.00008 -0.00068
Rb3 -0.00117 -0.00045 0.00069
Rb4 0.00133 0.00018 -0.00116
Cs1 0.00213 0.00025 -0.00194
Cs2 0.00138 -0.00077 0.00024
Cs3 -0.00171 -0.00035 0.00010
Cs4 -0.00062 0.00013 -0.00013

Cl14 moved by -0.01500 0.00007 -0.00013; energy -128232.656117
Cl1 -0.00020 0.00037 0.00025
Cl2 -0.00056 0.00036 -0.00052
Cl3 0.00045 -0.00021 -0.00056
Cl4 0.00128 -0.00027 0.00058
Cl5 0.00025 -0.00019 0.00041
Cl6 0.00041 0.00058 0.00057
Cl7 -0.00077 0.00008 -0.00009
Cl8 0.00006 -0.00006 0.00023
Cl9 0.00016 -0.00073 0.00051
Cl10 -0.00348 0.00433 0.00018
Cl11 0.00097 -0.00024 0.00064
Cl12 0.00090 -0.00021 0.00022
Cl13 0.00040 -0.00358 0.00319
Cl14 0.05646 0.04968 -0.00744
Cl15 0.00356 -0.00182 -0.00147
Cl16 -0.00200 0.00153 0.00075
Cl17 0.00005 -0.00027 -0.00081
Cl18 -0.00116 -0.00284 0.00245
Cl19 -0.00018 -0.00016 0.00086
Cl20 -0.00870 -0.00317 -0.00238
Cl21 -0.00017 0.00082 0.00044
Cl22 -0.00025 -0.00043 -0.00039
Cl23 -0.00080 -0.00042 -0.00078
Cl24 -0.00104 -0.00183 -0.00101
Co1 0.00049 0.00049 -0.00008
Co2 -0.00071 -0.00007 0.00008
Co3 -0.00051 -0.00049 -0.00146
Co4 -0.04057 -0.04359 0.00304
Tl1 -0.00025 0.00120 -0.00012
Tl2 -0.00146 -0.00053 -0.00100
Tl3 -0.00221 -0.00137 0.00021
Tl4 0.00042 0.00263 0.00118
Rb1 -0.00029 0.00064 0.00015
Rb2 0.00085 0.00068 0.00045
Rb3 0.00078 0.00048 0.00021
Rb4 -0.00066 -0.00123 -0.00015
Cs1 -0.00179 0.00028 0.00236
Cs2 -0.00251 -0.00065 -0.00129
Cs3 0.00319 -0.00002 0.00023
Cs4 -0.00041 0.00025 0.00035

Cl14 moved by -0.00379 0.01451 0.00001; energy -128232.656033
Cl1 0.00013 0.00007 0.00033
Cl2 -0.00041 0.00059 -0.00066
Cl3 0.00059 0.00023 0.00012
Cl4 0.00129 0.00018 -0.00005
Cl5 -0.00057 0.00068 0.00003
Cl6 0.00046 -0.00020 0.00036
Cl7 -0.00064 0.00102 0.00016
Cl8 -0.00041 0.00026 -0.00038
Cl9 0.00085 -0.00011 0.00066
Cl10 -0.00301 0.00166 -0.00038
Cl11 0.00002 -0.00089 0.00133
Cl12 0.00039 0.00156 0.00019
Cl13 0.00335 0.00249 -0.00479
Cl14 -0.03599 -0.07958 -0.00156
Cl15 -0.00107 0.01111 0.00272
Cl16 -0.00332 0.00161 0.00140
Cl17 -0.00002 -0.00054 0.00096
Cl18 0.00303 0.00279 -0.00027
Cl19 -0.00031 -0.00006 0.00060
Cl20 0.00173 -0.00125 0.00023
Cl21 -0.00058 0.00050 0.00065
Cl22 -0.00020 -0.00015 -0.00076
Cl23 0.00028 0.00023 -0.00054
Cl24 -0.00010 -0.00062 0.00041
Co1 -0.00157 -0.00246 0.00010
Co2 -0.00033 -0.00051 0.00022
Co3 0.00025 0.00065 -0.00172
Co4 0.03546 0.05181 -0.00412
Tl1 -0.00005 -0.00176 0.00041
Tl2 -0.00106 0.00024 0.00104
Tl3 0.00295 -0.00237 0.00044
Tl4 -0.00022 0.00156 -0.00080
Rb1 0.00119 0.00793 0.00267
Rb2 0.00033 0.00034 -0.00065
Rb3 -0.00067 -0.00041 0.00075
Rb4 0.00049 0.00109 -0.00081
Cs1 -0.00104 0.00152 0.00274
Cs2 -0.00073 0.00048 -0.00060
Cs3 0.00018 0.00051 0.00009
Cs4 -0.00065 -0.00019 -0.00052

Cl14 moved by 0.00379 -0.01451 -0.00001; energy -128232.656018
Cl1 0.00072 0.00066 0.00046
Cl2 -0.00004 -0.00007 0.00021
Cl3 0.00046 -0.00039 -0.00068
Cl4 0.00116 -0.00027 0.00090
Cl5 0.00027 -0.00131 0.00080
Cl6 0.00083 0.00109 0.00021
Cl7 -0.00005 -0.00045 -0.00027
Cl8 0.00020 -0.00016 0.00020
Cl9 0.00003 -0.00071 0.00040
Cl10 0.00277 -0.00096 -0.00102
Cl11 0.00085 0.00003 -0.00100
Cl12 0.00074 -0.00157 -0.00001
Cl13 -0.00241 -0.00335 0.00431
Cl14 0.03322 0.07937 0.00218
Cl15 0.00199 -0.01119 -0.00433
Cl16 0.00348 -0.00298 -0.00239
Cl17 -0.00007 0.00003 -0.00040
Cl18 -0.00163 -0.00295 0.00261
Cl19 0.00019 -0.00070 0.00012
Cl20 -0.00334 0.00108 -0.00101
Cl21 -0.00002 0.00033 -0.00029
Cl22 -0.00051 -0.00043 -0.00010
Cl23 -0.00049 -0.00094 -0.00072
Cl24 -0.00080 -0.00093 -0.00072
Co1 0.00024 0.00107 -0.00023
Co2 -0.00129 0.00026 -0.00044
Co3 -0.00168 -0.00103 0.00136
Co4 -0.03259 -0.04961 0.00368
Tl1 -0.00010 0.00321 -0.00034
Tl2 -0.00127 -0.00071 -0.00102
Tl3 -0.00322 0.00335 0.00141
Tl4 0.00025 0.00205 0.00095
Rb1 -0.00068 -0.00734 -0.00295
Rb2 0.00048 0.00042 0.00043
Rb3 0.00027 0.00045 0.00015
Rb4 0.00017 -0.00212 -0.00055
Cs1 0.00142 -0.00102 -0.00239
Cs2 -0.00042 -0.00189 -0.00049
Cs3 0.00128 -0.00090 0.00023
Cs4 -0.00038 0.00057 0.00073

Cl14 moved by -0.00328 -0.00759 0.01252; energy -128232.656122
Cl1 0.00027 0.00049 0.00060
Cl2 -0.00001 -0.00021 0.00039
Cl3 0.00055 -0.00014 -0.00034
Cl4 0.00124 -0.00036 0.00128
Cl5 0.00021 -0.00074 0.00029
Cl6 0.00043 0.00081 0.00042
Cl7 -0.00030 -0.00028 -0.00024
Cl8 0.00003 -0.00063 0.00071
Cl9 0.00021 -0.00056 0.00038
Cl10 0.00018 0.00108 -0.00126
Cl11 -0.00040 0.00045 0.00173
Cl12 0.00056 -0.00117 -0.00007
Cl13 -0.00310 -0.00650 0.00515
Cl14 0.04371 0.05899 -0.01888
Cl15 0.00219 -0.00411 -0.00397
Cl16 0.00023 -0.00035 -0.00136
Cl17 0.00022 0.00007 0.00095
Cl18 -0.00211 -0.00386 0.00254
Cl19 -0.00018 -0.00001 0.00092
Cl20 -0.00371 0.00001 -0.00291
Cl21 -0.00026 0.00081 0.00022
Cl22 -0.00044 -0.00073 0.00030
Cl23 -0.00052 -0.00080 -0.00083
Cl24 -0.00038 -0.00020 -0.00013
Co1 0.00044 0.00125 -0.00054
Co2 -0.00096 0.00031 -0.00082
Co3 0.00028 -0.00146 -0.00002
Co4 -0.03363 -0.04498 0.00952
Tl1 -0.00022 0.00252 -0.00001
Tl2 -0.00104 -0.00020 -0.00189
Tl3 -0.00202 0.00140 0.00148
Tl4 0.00000 0.00163 -0.00050
Rb1 -0.00008 -0.00042 0.00026
Rb2 0.00048 0.00019 0.00007
Rb3 0.00061 0.00052 0.00031
Rb4 -0.00044 -0.00142 -0.00010
Cs1 -0.00253 0.00036 0.00505
Cs2 -0.00072 -0.00147 0.00035
Cs3 0.00169 -0.00056 0.00074
Cs4 -0.00047 0.00028 0.00021

Cl14 moved by 0.00328 0.00759 -0.01252; energy -128232.656121
Cl1 0.00057 0.00023 0.00018
Cl2 -0.00044 0.00073 -0.00085
Cl3 0.00049 0.00000 -0.00021
Cl4 0.00121 0.00027 -0.00043
Cl5 -0.00050 0.00013 0.00054
Cl6 0.00086 0.00007 0.00016
Cl7 -0.00039 0.00085 0.00013
Cl8 -0.00025 0.00071 -0.00089
Cl9 0.00067 -0.00026 0.00069
Cl10 -0.00033 -0.00040 -0.00015
Cl11 0.00128 -0.00134 -0.00143
Cl12 0.00057 0.00116 0.00024
Cl13 0.00408 0.00577 -0.00567
Cl14 -0.04580 -0.05986 0.01843
Cl15 -0.00131 0.00375 0.00231
Cl16 -0.00018 -0.00095 0.00042
Cl17 -0.00030 -0.00058 -0.00038
Cl18 0.00347 0.00365 -0.00019
Cl19 0.00007 -0.00074 -0.00018
Cl20 0.00211 -0.00018 0.00217
Cl21 -0.00034 0.00003 0.00014
Cl22 -0.00027 0.00016 -0.00115
Cl23 0.00031 0.00009 -0.00043
Cl24 -0.00052 -0.00134 -0.00017
Co1 -0.00177 -0.00263 0.00041
Co2 -0.00064 -0.00057 0.00059
Co3 -0.00170 0.00109 -0.00037
Co4 0.03592 0.04733 -0.00933
Tl1 0.00009 -0.00109 0.00006
Tl2 -0.00129 -0.00026 0.00191
Tl3 0.00173 -0.00042 0.00039
Tl4 0.00002 0.00197 0.00063
Rb1 0.00068 0.00152 -0.00031
Rb2 0.00033 0.00056 -0.00029
Rb3 -0.00100 -0.00048 0.00058
Rb4 0.00106 0.00045 -0.00132
Cs1 0.00273 0.00022 -0.00442
Cs2 -0.00042 0.00005 -0.00143
Cs3 -0.00022 0.00019 -0.00041
Cs4 -0.00056 0.00010 0.00002

Cl15 moved by 0.01500 -0.00007 0.00013; energy -128232.656138
Cl1 0.00068 0.00042 0.00061
Cl2 -0.00008 0.00040 0.00008
Cl3 0.00147 -0.00063 0.00037
Cl4 0.00135 -0.00005 0.00038
Cl5 0.00313 -0.00324 0.00596
Cl6 0.00071 0.00023 0.00000
Cl7 0.00238 -0.00044 -0.00028
Cl8 -0.00087 0.00009 -0.00022
Cl9 0.00058 -0.00038 0.00051
Cl10 0.00595 0.00519 0.00149
Cl11 0.00072 -0.00076 -0.00080
Cl12 0.00222 -0.00668 -0.00203
Cl13 0.00117 -0.00147 -0.00920
Cl14 -0.00352 -0.00184 -0.00008
Cl15 -0.05336 0.03037 0.01294
Cl16 -0.00020 -0.00047 -0.00038
Cl17 0.00013 -0.00126 0.00368
Cl18 0.00109 -0.00026 0.00120
Cl19 -0.00050 0.00024 -0.00015
Cl20 0.00643 -0.00487 -0.00015
Cl21 0.00408 -0.00005 -0.00585
Cl22 -0.00050 -0.00084 -0.00052
Cl23 0.00067 0.00120 -0.00030
Cl24 -0.00024 -0.00028 0.00017
Co1 -0.00195 -0.00040 0.00011
Co2 -0.00049 -0.00013 -0.00086
Co3 -0.00044 -0.00007 0.00071
Co4 0.01766 -0.01539 -0.00918
Tl1 0.00199 -0.00066 0.00036
Tl2 -0.00161 0.00113 0.00239
Tl3 0.01235 -0.00110 0.00150
Tl4 -0.00029 0.00201 -0.00172
Rb1 0.00004 0.00184 -0.00027
Rb2 -0.00126 0.00000 -0.00065
Rb3 -0.00225 -0.00044 0.00053
Rb4 0.00156 -0.00120 -0.00118
Cs1 0.00095 -0.00075 0.00052
Cs2 -0.00029 0.00072 -0.00100
Cs3 0.00004 -0.00047 0.00016
Cs4 0.00046 0.00026 0.00115

Cl15 moved by -0.01500 0.00007 -0.00013; energy -128232.656117
Cl1 0.00016 0.00030 0.00018
Cl2 -0.00037 0.00010 -0.00054
Cl3 -0.00043 0.00049 -0.00093
Cl4 0.00109 -0.00004 0.00046
Cl5 -0.00349 0.00270 -0.00530
Cl6 0.00058 0.00066 0.00057
Cl7 -0.00307 0.00102 0.00018
Cl8 0.00067 0.00001 0.00005
Cl9 0.00029 -0.00044 0.00056
Cl10 -0.00628 -0.00463 -0.00296
Cl11 0.00015 -0.00011 0.00115
Cl12 -0.00111 0.00683 0.00225
Cl13 -0.00032 0.00062 0.00876
Cl14 0.00275 0.00299 0.00033
Cl15 0.05586 -0.03016 -0.01398
Cl16 0.00028 -0.00086 -0.00057
Cl17 -0.00023 0.00075 -0.00312
Cl18 0.00034 0.00015 0.00110
Cl19 0.00039 -0.00101 0.00089
Cl20 -0.00792 0.00464 -0.00063
Cl21 -0.00477 0.00087 0.00640
Cl22 -0.00021 0.00027 -0.00033
Cl23 -0.00089 -0.00190 -0.00096
Cl24 -0.00067 -0.00127 -0.00048
Co1 0.00061 -0.00102 -0.00024
Co2 -0.00113 -0.00012 0.00065
Co3 -0.00099 -0.00030 -0.00110
Co4 -0.01639 0.01479 0.00824
Tl1 -0.00214 0.00211 -0.00031
Tl2 -0.00072 -0.00161 -0.00238
Tl3 -0.01437 0.00259 0.00039
Tl4 0.00032 0.00160 0.00188
Rb1 0.00056 -0.00078 0.00020
Rb2 0.00208 0.00076 0.00042
Rb3 0.00187 0.00047 0.00037
Rb4 -0.00088 0.00014 -0.00011
Cs1 -0.00061 0.00127 -0.00016
Cs2 -0.00091 -0.00210 -0.00014
Cs3 0.00142 0.00011 0.00017
Cs4 -0.00152 0.00011 -0.00095

Cl15 moved by -0.00379 0.01451 0.00001; energy -128232.655957
Cl1 0.00035 0.00065 -0.00006
Cl2 -0.00022 0.00045 -0.00028
Cl3 -0.00026 0.00047 -0.00079
Cl4 0.00147 -0.00007 0.00071
Cl5 -0.00307 0.00080 -0.00360
Cl6 0.00041 0.00076 0.00088
Cl7 -0.00181 0.00038 0.00000
Cl8 -0.00005 -0.00039 -0.00087
Cl9 0.00107 -0.00020 0.00038
Cl10 -0.00046 -0.00227 -0.00142
Cl11 -0.00004 -0.00013 0.00092
Cl12 -0.00336 0.00825 0.00269
Cl13 -0.00187 -0.00145 0.00804
Cl14 0.00203 0.01254 0.00294
Cl15 0.04258 -0.06797 -0.03225
Cl16 -0.00025 0.00037 -0.00026
Cl17 -0.00079 0.00094 -0.00417
Cl18 0.00084 0.00079 0.00096
Cl19 0.00067 0.00019 -0.00036
Cl20 -0.00716 0.00270 -0.00058
Cl21 -0.00273 -0.00047 0.00338
Cl22 -0.00017 0.00004 -0.00061
Cl23 0.00120 0.00086 -0.00039
Cl24 -0.00039 -0.00111 -0.00024
Co1 -0.00125 -0.00091 -0.00047
Co2 -0.00084 -0.00050 0.00070
Co3 -0.00035 -0.00087 -0.00075
Co4 -0.02293 0.03898 0.02012
Tl1 -0.00087 0.00297 -0.00065
Tl2 -0.00078 -0.00113 -0.00222
Tl3 -0.00123 0.00434 0.00158
Tl4 -0.00060 0.00140 0.00258
Rb1 0.00057 -0.00127 0.00000
Rb2 0.00133 0.00094 0.00042
Rb3 0.00120 0.00082 0.00013
Rb4 -0.00099 0.00008 -0.00175
Cs1 -0.00104 0.00011 0.00147
Cs2 -0.00043 -0.00264 0.00006
Cs3 0.00084 -0.00087 0.00009
Cs4 -0.00060 0.00242 0.00365

Cl15 moved by 0.00379 -0.01451 -0.00001; energy -128232.655950
Cl1 0.00050 0.00007 0.00085
Cl2 -0.00021 0.00006 -0.00018
Cl3 0.00130 -0.00063 0.00024
Cl4 0.00097 -0.00001 0.00014
Cl5 0.00275 -0.00142 0.00437
Cl6 0.00088 0.00014 -0.00031
Cl7 0.00113 0.00020 -0.00009
Cl8 -0.00016 0.00049 0.00069
Cl9 -0.00018 -0.00062 0.00068
Cl10 0.00032 0.00299 0.00003
Cl11 0.00091 -0.00075 -0.00060
Cl12 0.00435 -0.00803 -0.00243
Cl13 0.00277 0.00065 -0.00848
Cl14 -0.00284 -0.01173 -0.00280
Cl15 -0.04347 0.07024 0.03259
Cl16 0.00033 -0.00170 -0.00070
Cl17 0.00072 -0.00146 0.00479
Cl18 0.00058 -0.00090 0.00135
Cl19 -0.00078 -0.00093 0.00108
Cl20 0.00569 -0.00285 -0.00019
Cl21 0.00216 0.00127 -0.00301
Cl22 -0.00054 -0.00062 -0.00025
Cl23 -0.00139 -0.00157 -0.00087
Cl24 -0.00052 -0.00044 -0.00007
Co1 -0.00007 -0.00049 0.00033
Co2 -0.00079 0.00026 -0.00092
Co3 -0.00107 0.00050 0.00038
Co4 0.02585 -0.04118 -0.02241
Tl1 0.00075 -0.00145 0.00061
Tl2 -0.00155 0.00067 0.00224
Tl3 0.00054 -0.00332 0.00028
Tl4 0.00062 0.00221 -0.00243
Rb1 0.00003 0.00235 -0.00006
Rb2 -0.00053 -0.00019 -0.00065
Rb3 -0.00160 -0.00078 0.00076
Rb4 0.00169 -0.00115 0.00047
Cs1 0.00141 0.00040 -0.00112
Cs2 -0.00079 0.00127 -0.00121
Cs3 0.00063 0.00050 0.00024
Cs4 -0.00041 -0.00203 -0.00335

Cl15 moved by -0.00328 -0.00759 0.01252; energy -128232.656354
Cl1 0.00034 0.00014 0.00054
Cl2 0.00001 0.00066 -0.00004
Cl3 0.00111 -0.00041 0.00003
Cl4 0.00142 0.00018 0.00042
Cl5 0.00246 -0.00109 0.00105
Cl6 0.00031 0.00043 0.00056
Cl7 -0.00075 0.00051 -0.00018
Cl8 0.00071 0.00031 0.00104
Cl9 -0.00049 -0.00076 0.00067
Cl10 -0.00174 -0.00016 -0.00194
Cl11 0.00049 -0.00031 0.00064
Cl12 0.00082 0.00033 -0.00054
Cl13 -0.00273 0.00236 0.00699
Cl14 0.00000 -0.00180 -0.00241
Cl15 0.00846 0.00014 -0.02607
Cl16 0.00041 -0.00201 -0.00075
Cl17 0.00129 -0.00233 0.00536
Cl18 0.00056 -0.00025 0.00113
Cl19 -0.00076 -0.00163 0.00197
Cl20 -0.00073 0.00070 -0.00141
Cl21 -0.00392 0.00150 0.00310
Cl22 -0.00078 -0.00102 0.00000
Cl23 -0.00074 -0.00111 -0.00122
Cl24 -0.00042 -0.00060 0.00028
Co1 -0.00019 -0.00087 0.00007
Co2 -0.00156 0.00011 -0.00041
Co3 -0.00093 0.00035 -0.00085
Co4 -0.00462 0.00292 0.00671
Tl1 -0.00081 0.00005 0.00250
Tl2 -0.00097 -0.00112 -0.00126
Tl3 0.00071 -0.00138 0.00348
Tl4 0.00115 0.00265 -0.00259
Rb1 0.00014 0.00086 0.00008
Rb2 0.00057 0.00045 -0.00011
Rb3 0.00031 -0.00016 0.00053
Rb4 -0.00032 -0.00123 -0.00095
Cs1 0.00097 0.00181 -0.00079
Cs2 -0.00082 -0.00050 -0.00038
Cs3 0.00105 0.00022 0.00025
Cs4 0.00000 0.00206 0.00448

Cl15 moved by 0.00328 0.00759 -0.01252; energy -128232.656374
Cl1 0.00050 0.00058 0.00024
Cl2 -0.00046 -0.00015 -0.00042
Cl3 -0.00005 0.00025 -0.00058
Cl4 0.00102 -0.00026 0.00042
Cl5 -0.00279 0.00048 -0.00022
Cl6 0.00099 0.00046 0.00001
Cl7 0.00007 0.00007 0.00008
Cl8 -0.00093 -0.00023 -0.00123
Cl9 0.00139 -0.00006 0.00040
Cl10 0.00158 0.00087 0.00054
Cl11 0.00038 -0.00056 -0.00031
Cl12 0.00031 -0.00034 0.00071
Cl13 0.00371 -0.00327 -0.00755
Cl14 -0.00076 0.00287 0.00262
Cl15 -0.00772 -0.00096 0.02432
Cl16 -0.00034 0.00071 -0.00019
Cl17 -0.00132 0.00176 -0.00470
Cl18 0.00088 0.00014 0.00118
Cl19 0.00066 0.00091 -0.00127
Cl20 -0.00084 -0.00083 0.00066
Cl21 0.00326 -0.00065 -0.00270
Cl22 0.00007 0.00044 -0.00086
Cl23 0.00054 0.00040 -0.00004
Cl24 -0.00049 -0.00094 -0.00058
Co1 -0.00115 -0.00053 -0.00020
Co2 -0.00005 -0.00037 0.00019
Co3 -0.00048 -0.00074 0.00048
Co4 0.00526 -0.00215 -0.00676
Tl1 0.00074 0.00160 -0.00270
Tl2 -0.00136 0.00066 0.00129
Tl3 -0.00087 0.00236 -0.00161
Tl4 -0.00114 0.00096 0.00273
Rb1 0.00046 0.00021 -0.00016
Rb2 0.00024 0.00031 -0.00011
Rb3 -0.00071 0.00020 0.00036
Rb4 0.00101 0.00017 -0.00035
Cs1 -0.00061 -0.00129 0.00116
Cs2 -0.00039 -0.00087 -0.00075
Cs3 0.00041 -0.00061 0.00007
Cs4 -0.00100 -0.00160 -0.00417

Cl16 moved by 0.01500 -0.00007 0.00013; energy -128232.656256
Cl1 0.00022 0.00038 0.00091
Cl2 -0.00015 0.00044 -0.00026
Cl3 0.00080 0.00018 0.00010
Cl4 0.00144 -0.00026 0.00083
Cl5 -0.00039 0.00029 0.00024
Cl6 0.00042 0.00298 -0.00170
Cl7 -0.00008 0.00028 -0.00007
Cl8 -0.00037 -0.00005 -0.00029
Cl9 0.00093 -0.00048 0.00051
Cl10 0.00035 0.00121 -0.00048
Cl11 0.00149 -0.00356 0.00540
Cl12 0.00112 0.00140 -0.00099
Cl13 0.00041 -0.00131 -0.00023
Cl14 0.00164 -0.00243 -0.00091
Cl15 0.00020 -0.00051 -0.00067
Cl16 -0.03748 -0.00478 0.01082
Cl17 0.00021 -0.00035 0.00011
Cl18 0.00145 -0.00028 0.00108
Cl19 0.00133 -0.00272 -0.00562
Cl20 -0.00138 0.00021 -0.00027
Cl21 -0.00029 0.00068 0.00009
Cl22 -0.00021 -0.00055 -0.00060
Cl23 0.00142 -0.00179 0.00112
Cl24 0.00019 -0.00087 -0.00029
Co1 -0.00148 -0.00064 -0.00026
Co2 -0.00053 -0.00039 -0.00051
Co3 0.00729 0.00513 -0.01048
Co4 0.00149 0.00171 -0.00021
Tl1 0.00206 -0.00121 -0.00062
Tl2 -0.00066 0.00036 0.00013
Tl3 -0.00060 -0.00099 0.00096
Tl4 -0.00175 0.00231 0.00032
Rb1 0.00970 0.00214 0.00096
Rb2 0.00025 0.00021 -0.00043
Rb3 -0.00033 -0.00028 0.00035
Rb4 0.00002 -0.00035 -0.00077
Cs1 0.00000 0.00036 0.00054
Cs2 -0.00024 -0.00064 -0.00105
Cs3 0.01202 0.00402 0.00183
Cs4 -0.00051 0.00011 0.00039

Cl16 moved by -0.01500 0.00007 -0.00013; energy -128232.656253
Cl1 0.00063 0.00034 -0.00012
Cl2 -0.00030 0.00007 -0.00020
Cl3 0.00026 -0.00033 -0.00065
Cl4 0.00101 0.00017 0.00003
Cl5 0.00009 -0.00090 0.00059
Cl6 0.00085 -0.00211 0.00227
Cl7 -0.00063 0.00030 -0.00003
Cl8 0.00017 0.00014 0.00012
Cl9 -0.00006 -0.00035 0.00054
Cl10 -0.00051 -0.00049 -0.00091
Cl11 -0.00059 0.00270 -0.00509
Cl12 0.00000 -0.00143 0.00119
Cl13 0.00051 0.00048 -0.00024
Cl14 -0.00247 0.00351 0.00115
Cl15 0.00069 0.00022 -0.00101
Cl16 0.03799 0.00354 -0.01221
Cl17 -0.00030 -0.00016 0.00046
Cl18 -0.00001 0.00015 0.00124
Cl19 -0.00152 0.00198 0.00631
Cl20 -0.00015 -0.00036 -0.00049
Cl21 -0.00030 0.00015 0.00028
Cl22 -0.00050 -0.00003 -0.00025
Cl23 -0.00163 0.00105 -0.00235
Cl24 -0.00110 -0.00069 -0.00003
Co1 0.00017 -0.00077 0.00011
Co2 -0.00112 0.00015 0.00030
Co3 -0.00892 -0.00567 0.01047
Co4 -0.00076 -0.00117 -0.00003
Tl1 -0.00223 0.00262 0.00068
Tl2 -0.00168 -0.00083 -0.00011
Tl3 0.00032 0.00195 0.00088
Tl4 0.00180 0.00130 -0.00017
Rb1 -0.00982 -0.00123 -0.00108
Rb2 0.00056 0.00054 0.00021
Rb3 -0.00006 0.00033 0.00055
Rb4 0.00067 -0.00070 -0.00051
Cs1 0.00037 0.00016 -0.00021
Cs2 -0.00096 -0.00074 -0.00013
Cs3 -0.00993 -0.00415 -0.00136
Cs4 -0.00051 0.00026 -0.00018

Cl16 moved by -0.00379 0.01451 0.00001; energy -128232.656267
Cl1 0.00056 0.00018 0.00073
Cl2 0.00014 0.00064 -0.00027
Cl3 0.00052 -0.00026 -0.00017
Cl4 0.00084 0.00029 -0.00026
Cl5 0.00053 0.00003 0.00001
Cl6 0.00347 0.00355 -0.00300
Cl7 -0.00034 0.00049 -0.00013
Cl8 0.00089 0.00031 0.00110
Cl9 -0.00034 -0.00120 0.00108
Cl10 0.00003 0.00093 -0.00066
Cl11 -0.00312 0.00094 -0.00582
Cl12 0.00140 0.00095 -0.00128
Cl13 -0.00020 0.00388 0.00020
Cl14 -0.00310 0.00301 0.00122
Cl15 0.00070 0.00103 -0.00174
Cl16 0.00495 -0.03513 0.02930
Cl17 -0.00018 -0.00034 0.00038
Cl18 0.00059 -0.00037 0.00124
Cl19 -0.00135 -0.00160 0.00389
Cl20 -0.00093 0.00184 0.00037
Cl21 -0.00015 0.00064 -0.00034
Cl22 -0.00056 -0.00015 0.00007
Cl23 -0.00251 0.00064 -0.00279
Cl24 -0.00061 -0.00143 -0.00024
Co1 0.00039 -0.00069 0.00038
Co2 -0.00169 -0.00007 -0.00047
Co3 0.00237 0.01832 -0.02728
Co4 0.00121 -0.00277 0.00062
Tl1 -0.00276 0.00490 0.00073
Tl2 -0.00086 -0.00152 0.00054
Tl3 -0.00083 -0.00066 0.00186
Tl4 0.00041 0.00270 -0.00073
Rb1 -0.00023 0.00121 -0.00026
Rb2 0.00048 0.00051 0.00013
Rb3 0.00001 -0.00091 0.00030
Rb4 0.00028 -0.00129 -0.00063
Cs1 0.00027 0.00027 -0.00022
Cs2 -0.00085 0.00023 0.00152
Cs3 0.00127 0.00073 -0.00022
Cs4 -0.00070 0.00019 0.00085

Cl16 moved by 0.00379 -0.01451 -0.00001; energy -128232.656282
Cl1 0.00028 0.00054 0.00004
Cl2 -0.00059 -0.00012 -0.00019
Cl3 0.00054 0.00011 -0.00038
Cl4 0.00160 -0.00038 0.00112
Cl5 -0.00084 -0.00064 0.00082
Cl6 -0.00217 -0.00268 0.00357
Cl7 -0.00038 0.00009 0.00003
Cl8 -0.00111 -0.00022 -0.00130
Cl9 0.00124 0.00040 -0.00003
Cl10 -0.00020 -0.00023 -0.00075
Cl11 0.00398 -0.00185 0.00614
Cl12 -0.00029 -0.00097 0.00149
Cl13 0.00113 -0.00480 -0.00068
Cl14 0.00224 -0.00197 -0.00097
Cl15 0.00017 -0.00133 0.00008
Cl16 -0.00523 0.03452 -0.02958
Cl17 0.00009 -0.00018 0.00019
Cl18 0.00085 0.00026 0.00106
Cl19 0.00119 0.00092 -0.00315
Cl20 -0.00059 -0.00196 -0.00110
Cl21 -0.00045 0.00019 0.00071
Cl22 -0.00014 -0.00042 -0.00093
Cl23 0.00234 -0.00137 0.00158
Cl24 -0.00030 -0.00011 -0.00007
Co1 -0.00172 -0.00073 -0.00052
Co2 0.00006 -0.00019 0.00027
Co3 -0.00356 -0.01885 0.02624
Co4 -0.00046 0.00333 -0.00090
Tl1 0.00280 -0.00394 -0.00078
Tl2 -0.00148 0.00106 -0.00051
Tl3 0.00057 0.00161 -0.00002
Tl4 -0.00038 0.00089 0.00088
Rb1 0.00087 -0.00015 0.00020
Rb2 0.00033 0.00025 -0.00036
Rb3 -0.00042 0.00096 0.00060
Rb4 0.00043 0.00025 -0.00064
Cs1 0.00010 0.00026 0.00057
Cs2 -0.00035 -0.00163 -0.00266
Cs3 0.00016 -0.00113 0.00055
Cs4 -0.00033 0.00019 -0.00064

Cl16 moved by -0.00328 -0.00759 0.01252; energy -128232.655619
Cl1 0.00090 0.00069 0.00068
Cl2 -0.00047 -0.00040 0.00026
Cl3 0.00040 0.00020 -0.00039
Cl4 0.00185 -0.00055 0.00184
Cl5 -0.00040 -0.00081 0.00006
Cl6 -0.00284 -0.00579 0.00414
Cl7 -0.00034 0.00000 -0.00004
Cl8 -0.00037 -0.00001 -0.00072
Cl9 0.00047 0.00022 -0.00058
Cl10 -0.00019 0.00022 -0.00062
Cl11 0.00684 -0.00467 0.00742
Cl12 -0.00165 -0.00403 0.00259
Cl13 0.00094 -0.00234 -0.00102
Cl14 -0.00071 0.00160 -0.00045
Cl15 0.00046 -0.00045 -0.00057
Cl16 0.02083 0.04590 -0.11189
Cl17 -0.00067 0.00014 0.00142
Cl18 0.00059 0.00015 0.00137
Cl19 -0.00789 0.00591 0.00890
Cl20 -0.00052 0.00004 -0.00080
Cl21 -0.00051 -0.00035 0.00202
Cl22 -0.00082 0.00042 0.00009
Cl23 0.00370 -0.00237 0.00172
Cl24 -0.00083 -0.00037 -0.00038
Co1 -0.00215 -0.00038 -0.00107
Co2 -0.00065 -0.00011 -0.00056
Co3 -0.01368 -0.03851 0.08063
Co4 -0.00033 0.00026 0.00039
Tl1 -0.00043 0.00146 0.00227
Tl2 -0.00157 0.00160 -0.00167
Tl3 0.00073 0.00328 0.00013
Tl4 0.00387 -0.00040 0.00048
Rb1 -0.00099 -0.00016 0.00103
Rb2 0.00017 0.00000 -0.00097
Rb3 -0.00015 0.00100 0.00104
Rb4 0.00030 0.00018 -0.00022
Cs1 0.00019 -0.00031 -0.00069
Cs2 -0.00152 0.00012 0.00463
Cs3 -0.00242 -0.00212 0.00096
Cs4 -0.00012 0.00075 -0.00143

Cl16 moved by 0.00328 0.00759 -0.01252; energy -128232.655585
Cl1 -0.00003 0.00004 0.00010
Cl2 0.00008 0.00089 -0.00073
Cl3 0.00064 -0.00039 -0.00017
Cl4 0.00058 0.00047 -0.00099
Cl5 0.00010 0.00020 0.00076
Cl6 0.00413 0.00676 -0.00361
Cl7 -0.00035 0.00061 -0.00004
Cl8 0.00019 0.00015 0.00057
Cl9 0.00041 -0.00104 0.00166
Cl10 0.00002 0.00048 -0.00078
Cl11 -0.00605 0.00379 -0.00713
Cl12 0.00270 0.00391 -0.00232
Cl13 -0.00001 0.00153 0.00057
Cl14 -0.00001 -0.00062 0.00064
Cl15 0.00041 0.00012 -0.00113
Cl16 -0.02165 -0.05016 0.11754
Cl17 0.00058 -0.00065 -0.00086
Cl18 0.00081 -0.00023 0.00094
Cl19 0.00784 -0.00669 -0.00827
Cl20 -0.00101 -0.00017 0.00005
Cl21 -0.00009 0.00117 -0.00164
Cl22 0.00011 -0.00099 -0.00094
Cl23 -0.00385 0.00158 -0.00296
Cl24 -0.00008 -0.00118 0.00009
Co1 0.00086 -0.00106 0.00091
Co2 -0.00106 -0.00012 0.00035
Co3 0.01323 0.04108 -0.08786
Co4 0.00105 0.00032 -0.00063
Tl1 0.00029 -0.00003 -0.00221
Tl2 -0.00076 -0.00208 0.00169
Tl3 -0.00100 -0.00229 0.00175
Tl4 -0.00387 0.00401 -0.00036
Rb1 0.00159 0.00123 -0.00111
Rb2 0.00063 0.00075 0.00075
Rb3 -0.00025 -0.00095 -0.00015
Rb4 0.00040 -0.00123 -0.00107
Cs1 0.00018 0.00084 0.00104
Cs2 0.00028 -0.00139 -0.00548
Cs3 0.00388 0.00172 -0.00061
Cs4 -0.00091 -0.00037 0.00165

Cl17 moved by 0.01500 -0.00007 0.00013; energy -128232.656312
Cl1 0.00146 0.00013 -0.00001
Cl2 -0.00052 -0.00040 -0.00028
Cl3 0.00493 -0.00266 0.00301
Cl4 0.00138 0.00038 0.00042
Cl5 -0.00003 -0.00042 0.00076
Cl6 0.00051 0.00008 0.00018
Cl7 -0.00017 0.00053 -0.00024
Cl8 0.00068 0.00007 -0.00013
Cl9 -0.00018 -0.00066 0.00066
Cl10 0.00005 0.00015 -0.00054
Cl11 0.00119 -0.00042 0.00044
Cl12 0.00057 -0.00010 0.00017
Cl13 0.00049 -0.00029 -0.00033
Cl14 -0.00046 0.00050 0.00039
Cl15 0.00063 -0.00094 0.00036
Cl16 0.00030 -0.00073 -0.00119
Cl17 -0.02995 -0.00456 0.00258
Cl18 0.00092 0.00046 0.00131
Cl19 0.00463 -0.00174 -0.00371
Cl20 -0.00042 -0.00010 -0.00244
Cl21 0.00043 0.00037 0.00042
Cl22 -0.00127 0.00328 -0.00221
Cl23 -0.00025 -0.00041 -0.00065
Cl24 -0.00146 0.00078 0.00213
Co1 -0.00073 -0.00118 0.00017
Co2 -0.00204 0.00161 0.00046
Co3 -0.00184 0.00152 0.00040
Co4 0.00089 0.00036 -0.00005
Tl1 -0.00022 0.00032 0.00043
Tl2 -0.00157 -0.00053 -0.00007
Tl3 -0.00056 0.00080 0.00037
Tl4 0.00444 0.00285 -0.00209
Rb1 0.00015 0.00030 -0.00055
Rb2 0.01028 0.00295 0.00012
Rb3 0.00000 0.00009 0.00065
Rb4 0.00021 -0.00064 -0.00076
Cs1 0.00575 0.00259 0.00063
Cs2 0.00027 -0.00182 -0.00099
Cs3 0.00079 -0.00012 0.00023
Cs4 0.00069 -0.00240 -0.00006

Cl17 moved by -0.01500 0.00007 -0.00013; energy -128232.656315
Cl1 -0.00061 0.00059 0.00079
Cl2 0.00012 0.00088 -0.00019
Cl3 -0.00385 0.00244 -0.00350
Cl4 0.00104 -0.00046 0.00045
Cl5 -0.00027 -0.00019 0.00006
Cl6 0.00074 0.00084 0.00040
Cl7 -0.00053 0.00009 0.00016
Cl8 -0.00085 0.00006 -0.00003
Cl9 0.00106 -0.00017 0.00046
Cl10 -0.00022 0.00055 -0.00087
Cl11 -0.00034 -0.00048 -0.00010
Cl12 0.00056 0.00009 0.00001
Cl13 0.00045 -0.00054 -0.00015
Cl14 -0.00028 0.00048 -0.00020
Cl15 0.00023 0.00061 -0.00206
Cl16 -0.00021 -0.00061 0.00022
Cl17 0.02954 0.00389 -0.00161
Cl18 0.00048 -0.00055 0.00101
Cl19 -0.00480 0.00102 0.00451
Cl20 -0.00109 -0.00001 0.00168
Cl21 -0.00102 0.00047 -0.00005
Cl22 0.00061 -0.00378 0.00134
Cl23 0.00002 -0.00034 -0.00063
Cl24 0.00051 -0.00239 -0.00248
Co1 -0.00055 -0.00027 -0.00034
Co2 0.00033 -0.00181 -0.00066
Co3 0.00047 -0.00191 -0.00077
Co4 -0.00018 0.00023 -0.00016
Tl1 0.00008 0.00112 -0.00037
Tl2 -0.00078 0.00003 0.00009
Tl3 0.00028 0.00014 0.00150
Tl4 -0.00438 0.00087 0.00179
Rb1 0.00046 0.00077 0.00048
Rb2 -0.00885 -0.00198 -0.00037
Rb3 -0.00040 -0.00005 0.00026
Rb4 0.00049 -0.00039 -0.00051
Cs1 -0.00576 -0.00222 -0.00035
Cs2 -0.00149 0.00047 -0.00016
Cs3 0.00067 -0.00027 0.00011
Cs4 -0.00170 0.00277 0.00026

Cl17 moved by -0.00379 0.01451 0.00001; energy -128232.656269
Cl1 0.00013 0.00025 0.00068
Cl2 -0.00008 0.00153 -0.00013
Cl3 -0.00311 0.00057 -0.00264
Cl4 0.00192 0.00039 0.00044
Cl5 -0.00023 -0.00014 0.00001
Cl6 0.00027 0.00058 0.00058
Cl7 -0.00021 0.00034 -0.00017
Cl8 -0.00014 0.00021 -0.00020
Cl9 0.00039 -0.00158 0.00153
Cl10 -0.00012 0.00028 -0.00077
Cl11 0.00050 -0.00030 0.00010
Cl12 0.00052 0.00074 0.00000
Cl13 0.00069 -0.00016 -0.00085
Cl14 -0.00035 0.00021 0.00023
Cl15 -0.00057 0.00098 -0.00320
Cl16 -0.00011 -0.00076 0.00006
Cl17 0.00318 -0.03584 0.01698
Cl18 0.00088 0.00019 0.00120
Cl19 -0.00150 -0.00119 0.00175
Cl20 -0.00063 -0.00054 -0.00037
Cl21 -0.00053 0.00056 -0.00009
Cl22 0.00342 0.00943 -0.00517
Cl23 -0.00010 0.00007 -0.00096
Cl24 0.00081 0.00003 0.00422
Co1 -0.00092 -0.00117 0.00021
Co2 -0.00035 -0.00127 -0.00026
Co3 -0.00018 -0.00018 -0.00050
Co4 0.00041 0.00070 0.00093
Tl1 -0.00019 0.00089 0.00054
Tl2 -0.00160 -0.00145 -0.00015
Tl3 0.00031 -0.00001 0.00169
Tl4 -0.00014 0.01075 -0.01759
Rb1 0.00013 0.00080 0.00010
Rb2 0.00031 0.00090 -0.00032
Rb3 0.00004 -0.00037 0.00115
Rb4 0.00018 -0.00092 -0.00068
Cs1 0.00134 0.00154 0.00014
Cs2 -0.00180 0.00514 0.00070
Cs3 0.00089 -0.00014 -0.00027
Cs4 -0.00346 0.00896 0.00104

Cl17 moved by 0.00379 -0.01451 -0.00001; energy -128232.656278
Cl1 0.00073 0.00048 0.00010
Cl2 -0.00031 -0.00103 -0.00034
Cl3 0.00417 -0.00075 0.00210
Cl4 0.00051 -0.00047 0.00043
Cl5 -0.00008 -0.00047 0.00080
Cl6 0.00098 0.00033 0.00001
Cl7 -0.00048 0.00028 0.00009
Cl8 -0.00004 -0.00008 0.00004
Cl9 0.00050 0.00076 -0.00043
Cl10 -0.00004 0.00043 -0.00063
Cl11 0.00034 -0.00061 0.00024
Cl12 0.00060 -0.00076 0.00018
Cl13 0.00025 -0.00067 0.00038
Cl14 -0.00040 0.00077 -0.00004
Cl15 0.00141 -0.00129 0.00146
Cl16 0.00020 -0.00058 -0.00104
Cl17 -0.00305 0.03502 -0.01640
Cl18 0.00052 -0.00026 0.00111
Cl19 0.00144 0.00044 -0.00106
Cl20 -0.00089 0.00041 -0.00036
Cl21 -0.00007 0.00026 0.00046
Cl22 -0.00420 -0.01010 0.00443
Cl23 -0.00012 -0.00082 -0.00032
Cl24 -0.00172 -0.00166 -0.00453
Co1 -0.00037 -0.00028 -0.00038
Co2 -0.00136 0.00104 0.00007
Co3 -0.00119 -0.00018 0.00014
Co4 0.00031 -0.00011 -0.00114
Tl1 0.00006 0.00054 -0.00048
Tl2 -0.00074 0.00097 0.00017
Tl3 -0.00057 0.00097 0.00017
Tl4 0.00010 -0.00689 0.01767
Rb1 0.00048 0.00027 -0.00016
Rb2 0.00044 -0.00016 0.00009
Rb3 -0.00045 0.00042 -0.00025
Rb4 0.00052 -0.00012 -0.00060
Cs1 -0.00096 -0.00099 0.00021
Cs2 0.00069 -0.00688 -0.00201
Cs3 0.00056 -0.00025 0.00061
Cs4 0.00225 -0.00800 -0.00078

Cl17 moved by -0.00328 -0.00759 0.01252; energy -128232.655788
Cl1 0.00022 0.00093 -0.00059
Cl2 -0.00014 -0.00059 -0.00063
Cl3 0.00609 -0.00202 0.00079
Cl4 0.00033 -0.00066 -0.00034
Cl5 0.00001 -0.00068 0.00151
Cl6 0.00078 0.00093 0.00029
Cl7 -0.00063 0.00003 0.00016
Cl8 -0.00016 -0.00011 -0.00019
Cl9 0.00070 0.00126 -0.00503
Cl10 0.00002 0.00047 -0.00036
Cl11 0.00005 -0.00046 0.00012
Cl12 0.00087 -0.00029 0.00018
Cl13 0.00023 -0.00098 0.00160
Cl14 0.00054 0.00145 0.00133
Cl15 0.00363 -0.00359 0.00376
Cl16 -0.00012 -0.00057 0.00060
Cl17 0.01136 0.03554 -0.09648
Cl18 0.00060 -0.00015 0.00114
Cl19 -0.00626 0.00199 0.00345
Cl20 -0.00379 0.00063 0.00567
Cl21 -0.00019 -0.00001 -0.00032
Cl22 -0.00514 -0.01716 0.00315
Cl23 -0.00026 -0.00071 -0.00034
Cl24 0.00233 0.00759 0.00510
Co1 -0.00036 -0.00012 0.00024
Co2 -0.00120 0.00090 0.00170
Co3 -0.00010 -0.00206 -0.00144
Co4 -0.00050 0.00031 -0.00467
Tl1 0.00033 0.00156 -0.00174
Tl2 -0.00035 0.00119 0.00043
Tl3 -0.00183 0.00123 0.00024
Tl4 -0.00337 -0.01888 0.08166
Rb1 0.00002 0.00057 -0.00108
Rb2 -0.00110 -0.00013 0.00108
Rb3 -0.00044 0.00063 -0.00118
Rb4 0.00001 -0.00118 -0.00110
Cs1 -0.00313 -0.00190 0.00100
Cs2 -0.00043 -0.00376 -0.00028
Cs3 0.00118 -0.00054 -0.00083
Cs4 0.00016 -0.00065 0.00138

Cl17 moved by 0.00328 0.00759 -0.01252; energy -128232.655801
Cl1 0.00064 -0.00020 0.00136
Cl2 -0.00025 0.00108 0.00015
Cl3 -0.00495 0.00179 -0.00134
Cl4 0.00209 0.00058 0.00120
Cl5 -0.00032 0.00008 -0.00070
Cl6 0.00047 -0.00002 0.00029
Cl7 -0.00006 0.00059 -0.00024
Cl8 -0.00003 0.00025 0.00002
Cl9 0.00020 -0.00201 0.00588
Cl10 -0.00019 0.00024 -0.00104
Cl11 0.00079 -0.00045 0.00022
Cl12 0.00026 0.00028 0.00001
Cl13 0.00070 0.00016 -0.00207
Cl14 -0.00130 -0.00049 -0.00113
Cl15 -0.00287 0.00336 -0.00557
Cl16 0.00021 -0.00078 -0.00156
Cl17 -0.01138 -0.03494 0.09191
Cl18 0.00080 0.00007 0.00117
Cl19 0.00602 -0.00266 -0.00268
Cl20 0.00237 -0.00078 -0.00655
Cl21 -0.00040 0.00083 0.00069
Cl22 0.00428 0.01608 -0.00396
Cl23 0.00003 -0.00004 -0.00094
Cl24 -0.00318 -0.00898 -0.00536
Co1 -0.00092 -0.00133 -0.00040
Co2 -0.00051 -0.00112 -0.00187
Co3 -0.00128 0.00167 0.00106
Co4 0.00122 0.00028 0.00446
Tl1 -0.00048 -0.00014 0.00179
Tl2 -0.00199 -0.00165 -0.00040
Tl3 0.00158 -0.00028 0.00160
Tl4 0.00338 0.02152 -0.07609
Rb1 0.00059 0.00051 0.00101
Rb2 0.00197 0.00091 -0.00128
Rb3 0.00002 -0.00059 0.00207
Rb4 0.00069 0.00013 -0.00018
Cs1 0.00346 0.00242 -0.00067
Cs2 -0.00077 0.00240 -0.00087
Cs3 0.00028 0.00016 0.00115
Cs4 -0.00120 0.00105 -0.00115

Cl18 moved by 0.01500 -0.00007 0.00013; energy -128232.656102
Cl1 0.00193 -0.00124 -0.00078
Cl2 -0.00003 0.00015 -0.00046
Cl3 0.00048 -0.00034 -0.00073
Cl4 0.00057 0.00242 -0.00279
Cl5 -0.00022 -0.00063 0.00013
Cl6 0.00112 0.00030 0.00070
Cl7 -0.00327 0.00187 0.00057
Cl8 -0.00045 -0.00006 -0.00014
Cl9 0.00044 -0.00034 0.00199
Cl10 -0.00048 0.00056 -0.00080
Cl11 0.00024 -0.00061 0.00006
Cl12 0.00473 -0.00455 -0.00023
Cl13 0.00057 0.00002 -0.00021
Cl14 0.00149 0.00340 -0.00098
Cl15 0.00082 0.00008 -0.00079
Cl16 0.00077 -0.00060 -0.00039
Cl17 0.00017 -0.00002 0.00036
Cl18 -0.05883 -0.04965 0.01411
Cl19 0.00011 -0.00032 0.00069
Cl20 -0.00004 -0.00006 -0.00022
Cl21 -0.00069 0.00043 0.00024
Cl22 -0.00003 0.00027 0.00014
Cl23 0.00806 0.00300 0.00082
Cl24 -0.00066 -0.00073 -0.00020
Co1 0.04027 0.04431 -0.00931
Co2 -0.00093 0.00013 0.00100
Co3 -0.00105 -0.00025 -0.00035
Co4 -0.00087 -0.00092 -0.00028
Tl1 -0.00074 0.00020 -0.00075
Tl2 -0.00015 0.00093 -0.00125
Tl3 0.00203 0.00249 0.00160
Tl4 -0.00017 0.00153 -0.00107
Rb1 0.00287 0.00047 -0.00319
Rb2 0.00055 0.00004 0.00001
Rb3 -0.00026 -0.00008 0.00027
Rb4 0.00058 -0.00053 0.00001
Cs1 0.00052 0.00099 0.00012
Cs2 -0.00299 -0.00092 -0.00084
Cs3 0.00496 -0.00143 0.00257
Cs4 -0.00144 -0.00028 0.00035

Cl18 moved by -0.01500 0.00007 -0.00013; energy -128232.656075
Cl1 -0.00112 0.00200 0.00158
Cl2 -0.00042 0.00037 0.00001
Cl3 0.00056 0.00018 0.00017
Cl4 0.00190 -0.00249 0.00361
Cl5 -0.00008 0.00002 0.00069
Cl6 0.00017 0.00059 -0.00014
Cl7 0.00256 -0.00122 -0.00064
Cl8 0.00024 0.00015 -0.00005
Cl9 0.00044 -0.00047 -0.00092
Cl10 0.00030 0.00015 -0.00060
Cl11 0.00063 -0.00026 0.00026
Cl12 -0.00348 0.00441 0.00040
Cl13 0.00035 -0.00085 -0.00026
Cl14 -0.00225 -0.00234 0.00117
Cl15 0.00006 -0.00037 -0.00088
Cl16 -0.00069 -0.00073 -0.00057
Cl17 -0.00026 -0.00049 0.00020
Cl18 0.06133 0.05185 -0.01192
Cl19 -0.00022 -0.00044 0.00004
Cl20 -0.00150 -0.00008 -0.00053
Cl21 0.00009 0.00040 0.00013
Cl22 -0.00068 -0.00084 -0.00099
Cl23 -0.00837 -0.00378 -0.00209
Cl24 -0.00025 -0.00082 -0.00011
Co1 -0.04258 -0.04806 0.00965
Co2 -0.00070 -0.00038 -0.00122
Co3 -0.00037 -0.00012 -0.00002
Co4 0.00163 0.00144 0.00002
Tl1 0.00060 0.00123 0.00082
Tl2 -0.00217 -0.00139 0.00128
Tl3 -0.00227 -0.00151 0.00026
Tl4 0.00019 0.00208 0.00120
Rb1 -0.00222 0.00060 0.00299
Rb2 0.00025 0.00071 -0.00024
Rb3 -0.00014 0.00011 0.00062
Rb4 0.00011 -0.00053 -0.00129
Cs1 -0.00016 -0.00051 0.00019
Cs2 0.00176 -0.00046 -0.00031
Cs3 -0.00366 0.00118 -0.00242
Cs4 0.00040 0.00066 -0.00013

Cl18 moved by -0.00379 0.01451 0.00001; energy -128232.656012
Cl1 -0.00187 0.00140 0.00208
Cl2 -0.00035 -0.00030 -0.00011
Cl3 0.00026 0.00013 0.00008
Cl4 0.00313 0.00185 -0.00416
Cl5 -0.00050 -0.00013 0.00089
Cl6 0.00028 0.00092 -0.00041
Cl7 -0.00167 0.01080 0.00271
Cl8 -0.00023 -0.00032 0.00068
Cl9 0.00060 -0.00075 0.00175
Cl10 -0.00032 0.00202 -0.00050
Cl11 0.00017 -0.00004 -0.00027
Cl12 -0.00308 0.00172 0.00014
Cl13 0.00067 -0.00015 -0.00092
Cl14 0.00186 0.00337 -0.00111
Cl15 0.00014 0.00059 -0.00065
Cl16 -0.00036 -0.00105 -0.00055
Cl17 0.00039 0.00003 0.00048
Cl18 -0.03260 -0.08040 0.00459
Cl19 0.00004 -0.00013 0.00095
Cl20 -0.00044 0.00059 -0.00029
Cl21 -0.00081 0.00153 -0.00030
Cl22 -0.00008 -0.00024 0.00010
Cl23 0.00279 -0.00139 -0.00007
Cl24 -0.00035 -0.00081 -0.00056
Co1 0.03315 0.05060 -0.00949
Co2 -0.00021 0.00067 -0.00162
Co3 -0.00011 -0.00056 0.00020
Co4 -0.00052 -0.00147 -0.00007
Tl1 -0.00022 0.00067 -0.00072
Tl2 -0.00008 0.00012 0.00161
Tl3 0.00318 -0.00266 0.00054
Tl4 -0.00015 0.00201 -0.00108
Rb1 -0.00131 0.00188 0.00293
Rb2 0.00044 -0.00109 0.00029
Rb3 -0.00032 -0.00041 -0.00021
Rb4 0.00034 -0.00061 0.00013
Cs1 0.00166 0.00987 0.00467
Cs2 -0.00109 0.00006 -0.00068
Cs3 -0.00145 0.00195 -0.00152
Cs4 -0.00097 -0.00031 0.00048

Cl18 moved by 0.00379 -0.01451 -0.00001; energy -128232.656016
Cl1 0.00266 -0.00066 -0.00126
Cl2 -0.00010 0.00081 -0.00035
Cl3 0.00078 -0.00027 -0.00062
Cl4 -0.00070 -0.00191 0.00501
Cl5 0.00020 -0.00048 -0.00007
Cl6 0.00101 -0.00003 0.00097
Cl7 0.00093 -0.01043 -0.00286
Cl8 0.00001 0.00040 -0.00086
Cl9 0.00029 -0.00007 -0.00067
Cl10 0.00015 -0.00131 -0.00090
Cl11 0.00070 -0.00083 0.00060
Cl12 0.00430 -0.00174 0.00005
Cl13 0.00025 -0.00068 0.00045
Cl14 -0.00259 -0.00232 0.00130
Cl15 0.00073 -0.00087 -0.00102
Cl16 0.00043 -0.00028 -0.00040
Cl17 -0.00048 -0.00055 0.00009
Cl18 0.03607 0.08150 -0.00295
Cl19 -0.00016 -0.00062 -0.00020
Cl20 -0.00110 -0.00073 -0.00046
Cl21 0.00021 -0.00068 0.00066
Cl22 -0.00063 -0.00034 -0.00095
Cl23 -0.00294 0.00071 -0.00117
Cl24 -0.00055 -0.00074 0.00025
Co1 -0.03662 -0.05368 0.00984
Co2 -0.00141 -0.00091 0.00139
Co3 -0.00130 0.00019 -0.00058
Co4 0.00129 0.00198 -0.00019
Tl1 0.00008 0.00076 0.00077
Tl2 -0.00225 -0.00060 -0.00157
Tl3 -0.00347 0.00358 0.00132
Tl4 0.00017 0.00161 0.00120
Rb1 0.00191 -0.00077 -0.00301
Rb2 0.00037 0.00184 -0.00052
Rb3 -0.00008 0.00044 0.00111
Rb4 0.00036 -0.00045 -0.00140
Cs1 -0.00118 -0.00886 -0.00406
Cs2 -0.00012 -0.00142 -0.00046
Cs3 0.00280 -0.00227 0.00175
Cs4 -0.00006 0.00068 -0.00026

Cl18 moved by -0.00328 -0.00759 0.01252; energy -128232.656051
Cl1 0.00017 0.00111 -0.00012
Cl2 -0.00043 0.00065 -0.00007
Cl3 0.00039 0.00033 0.00021
Cl4 -0.00123 -0.00535 0.00663
Cl5 -0.00005 -0.00003 0.00029
Cl6 0.00114 -0.00022 0.00125
Cl7 0.00151 -0.00441 -0.00314
Cl8 -0.00037 0.00075 0.00038
Cl9 0.00100 0.00022 0.00174
Cl10 0.00001 -0.00096 -0.00105
Cl11 0.00058 -0.00142 0.00108
Cl12 0.00101 0.00075 -0.00057
Cl13 0.00024 -0.00071 0.00090
Cl14 -0.00325 -0.00347 0.00126
Cl15 0.00050 -0.00076 -0.00106
Cl16 -0.00008 -0.00042 -0.00024
Cl17 -0.00023 -0.00042 0.00021
Cl18 0.05190 0.06768 -0.02434
Cl19 0.00007 -0.00050 0.00022
Cl20 -0.00116 -0.00058 -0.00057
Cl21 0.00007 -0.00007 0.00002
Cl22 -0.00029 0.00029 -0.00032
Cl23 -0.00411 -0.00069 -0.00313
Cl24 -0.00046 -0.00107 0.00068
Co1 -0.04217 -0.05564 0.01579
Co2 -0.00007 -0.00126 -0.00017
Co3 -0.00108 0.00040 -0.00097
Co4 0.00160 0.00235 -0.00039
Tl1 0.00001 0.00051 0.00045
Tl2 -0.00320 0.00035 -0.00227
Tl3 -0.00243 0.00137 0.00169
Tl4 -0.00007 0.00156 -0.00075
Rb1 -0.00278 0.00060 0.00533
Rb2 0.00037 0.00157 -0.00025
Rb3 -0.00015 0.00007 0.00065
Rb4 0.00045 -0.00026 -0.00196
Cs1 -0.00021 -0.00027 0.00036
Cs2 0.00037 -0.00109 0.00005
Cs3 0.00214 -0.00178 0.00232
Cs4 0.00028 0.00080 -0.00014

Cl18 moved by 0.00328 0.00759 -0.01252; energy -128232.656032
Cl1 0.00069 -0.00040 0.00089
Cl2 -0.00002 -0.00013 -0.00039
Cl3 0.00066 -0.00049 -0.00077
Cl4 0.00361 0.00516 -0.00571
Cl5 -0.00025 -0.00059 0.00054
Cl6 0.00016 0.00110 -0.00068
Cl7 -0.00222 0.00504 0.00301
Cl8 0.00015 -0.00066 -0.00055
Cl9 -0.00013 -0.00105 -0.00068
Cl10 -0.00018 0.00167 -0.00034
Cl11 0.00030 0.00055 -0.00076
Cl12 0.00009 -0.00073 0.00075
Cl13 0.00068 -0.00012 -0.00137
Cl14 0.00255 0.00459 -0.00108
Cl15 0.00037 0.00048 -0.00061
Cl16 0.00016 -0.00090 -0.00071
Cl17 0.00013 -0.00009 0.00035
Cl18 -0.04850 -0.06519 0.02720
Cl19 -0.00019 -0.00026 0.00051
Cl20 -0.00037 0.00044 -0.00018
Cl21 -0.00066 0.00090 0.00034
Cl22 -0.00043 -0.00086 -0.00054
Cl23 0.00396 0.00000 0.00185
Cl24 -0.00045 -0.00048 -0.00099
Co1 0.03871 0.05166 -0.01604
Co2 -0.00155 0.00101 -0.00004
Co3 -0.00035 -0.00076 0.00059
Co4 -0.00084 -0.00184 0.00012
Tl1 -0.00015 0.00093 -0.00039
Tl2 0.00086 -0.00083 0.00231
Tl3 0.00218 -0.00044 0.00016
Tl4 0.00010 0.00207 0.00090
Rb1 0.00360 0.00041 -0.00573
Rb2 0.00043 -0.00081 0.00004
Rb3 -0.00025 -0.00004 0.00024
Rb4 0.00024 -0.00081 0.00069
Cs1 0.00058 0.00075 -0.00004
Cs2 -0.00157 -0.00028 -0.00119
Cs3 -0.00078 0.00146 -0.00207
Cs4 -0.00131 -0.00042 0.00037

Cl19 moved by 0.01500 -0.00007 0.00013; energy -128232.656100
Cl1 0.00067 0.00036 0.00036
Cl2 0.00014 0.00006 -0.00016
Cl3 0.00327 -0.00080 -0.00045
Cl4 0.00153 0.00001 0.00074
Cl5 0.00003 -0.00025 0.00040
Cl6 -0.00231 -0.00260 0.00021
Cl7 0.00061 -0.00027 0.00066
Cl8 0.00073 0.00167 0.00022
Cl9 0.00395 -0.00333 0.00612
Cl10 0.00015 0.00086 -0.00033
Cl11 0.00656 -0.00561 0.00103
Cl12 0.00040 -0.00053 0.00002
Cl13 0.00023 -0.00026 -0.00024
Cl14 -0.00027 0.00028 -0.00014
Cl15 0.00000 0.00048 -0.00141
Cl16 0.00154 -0.00154 -0.01003
Cl17 0.00475 -0.00051 -0.00609
Cl18 0.00089 0.00010 0.00145
Cl19 -0.05837 0.03220 0.01586
Cl20 -0.00056 -0.00035 -0.00143
Cl21 -0.00003 -0.00072 0.00382
Cl22 0.00132 -0.00724 -0.00234
Cl23 -0.00075 -0.00028 -0.00067
Cl24 0.00528 0.00416 0.00183
Co1 -0.00043 -0.00076 -0.00084
Co2 -0.00226 0.00018 -0.00001
Co3 0.01751 -0.01597 -0.00972
Co4 0.00072 0.00039 0.00086
Tl1 0.00195 -0.00097 0.00032
Tl2 -0.00083 0.00191 -0.00095
Tl3 -0.00044 0.00061 -0.00096
Tl4 0.01534 -0.00064 0.00060
Rb1 -0.00188 0.00009 -0.00013
Rb2 -0.00132 -0.00004 -0.00057
Rb3 -0.00043 0.00136 0.00020
Rb4 -0.00035 -0.00096 -0.00068
Cs1 0.00119 0.00039 0.00131
Cs2 -0.00094 0.00025 0.00099
Cs3 0.00210 -0.00083 -0.00034
Cs4 0.00033 -0.00089 0.00047

Cl19 moved by -0.01500 0.00007 -0.00013; energy -128232.656110
Cl1 0.00018 0.00037 0.00042
Cl2 -0.00059 0.00045 -0.00030
Cl3 -0.00223 0.00065 -0.00011
Cl4 0.00092 -0.00010 0.00011
Cl5 -0.00032 -0.00035 0.00043
Cl6 0.00359 0.00335 0.00035
Cl7 -0.00131 0.00085 -0.00075
Cl8 -0.00093 -0.00160 -0.00041
Cl9 -0.00300 0.00245 -0.00489
Cl10 -0.00032 -0.00015 -0.00107
Cl11 -0.00572 0.00480 -0.00069
Cl12 0.00073 0.00051 0.00016
Cl13 0.00069 -0.00057 -0.00023
Cl14 -0.00051 0.00073 0.00036
Cl15 0.00088 -0.00076 -0.00028
Cl16 -0.00140 0.00024 0.00908
Cl17 -0.00474 0.00000 0.00645
Cl18 0.00055 -0.00020 0.00086
Cl19 0.05668 -0.03355 -0.01585
Cl20 -0.00098 0.00020 0.00066
Cl21 -0.00055 0.00155 -0.00345
Cl22 -0.00202 0.00650 0.00145
Cl23 0.00053 -0.00042 -0.00059
Cl24 -0.00605 -0.00557 -0.00209
Co1 -0.00090 -0.00066 0.00069
Co2 0.00062 -0.00041 -0.00019
Co3 -0.01954 0.01687 0.01009
Co4 0.00005 0.00016 -0.00111
Tl1 -0.00208 0.00237 -0.00025
Tl2 -0.00152 -0.00237 0.00097
Tl3 0.00016 0.00035 0.00280
Tl4 -0.01353 0.00369 -0.00048
Rb1 0.00246 0.00099 0.00005
Rb2 0.00211 0.00079 0.00035
Rb3 0.00002 -0.00130 0.00069
Rb4 0.00105 -0.00010 -0.00060
Cs1 -0.00079 0.00015 -0.00094
Cs2 -0.00027 -0.00160 -0.00211
Cs3 -0.00062 0.00045 0.00067
Cs4 -0.00134 0.00127 -0.00026

Cl19 moved by -0.00379 0.01451 0.00001; energy -128232.655927
Cl1 0.00056 0.00034 0.00070
Cl2 -0.00009 0.00106 -0.00041
Cl3 -0.00095 0.00003 -0.00026
Cl4 0.00097 0.00020 -0.00009
Cl5 0.00051 -0.00013 0.00020
Cl6 0.00233 0.01322 0.00253
Cl7 -0.00111 0.00082 -0.00061
Cl8 0.00112 0.00142 0.00012
Cl9 -0.00248 0.00066 -0.00333
Cl10 -0.00004 0.00006 -0.00086
Cl11 -0.00505 0.00293 -0.00054
Cl12 0.00074 0.00029 -0.00010
Cl13 0.00016 0.00060 0.00016
Cl14 -0.00063 0.00083 0.00070
Cl15 0.00117 0.00041 -0.00156
Cl16 -0.00266 -0.00231 0.00748
Cl17 -0.00262 -0.00135 0.00349
Cl18 0.00073 0.00017 0.00111
Cl19 0.04720 -0.07182 -0.03379
Cl20 -0.00119 0.00026 0.00042
Cl21 -0.00118 0.00171 -0.00450
Cl22 -0.00413 0.00798 0.00183
Cl23 0.00000 -0.00069 -0.00127
Cl24 -0.00081 -0.00343 -0.00084
Co1 -0.00070 -0.00099 0.00074
Co2 -0.00131 -0.00033 -0.00045
Co3 -0.02850 0.04181 0.02266
Co4 0.00071 -0.00038 -0.00078
Tl1 -0.00116 0.00292 -0.00062
Tl2 -0.00068 -0.00295 0.00124
Tl3 -0.00075 0.00017 0.00352
Tl4 -0.00129 0.00544 0.00077
Rb1 0.00177 0.00129 -0.00020
Rb2 0.00137 0.00097 0.00037
Rb3 0.00004 -0.00176 0.00049
Rb4 0.00051 -0.00105 -0.00069
Cs1 0.00004 0.00252 0.00402
Cs2 -0.00020 -0.00135 -0.00202
Cs3 -0.00070 0.00034 -0.00103
Cs4 -0.00175 0.00009 0.00137

Cl19 moved by 0.00379 -0.01451 -0.00001; energy -128232.655952
Cl1 0.00029 0.00039 0.00008
Cl2 -0.00035 -0.00054 -0.00005
Cl3 0.00198 -0.00018 -0.00029
Cl4 0.00147 -0.00029 0.00093
Cl5 -0.00082 -0.00048 0.00063
Cl6 -0.00103 -0.01211 -0.00189
Cl7 0.00041 -0.00023 0.00052
Cl8 -0.00136 -0.00134 -0.00030
Cl9 0.00339 -0.00147 0.00446
Cl10 -0.00013 0.00064 -0.00055
Cl11 0.00586 -0.00379 0.00088
Cl12 0.00038 -0.00030 0.00028
Cl13 0.00075 -0.00143 -0.00062
Cl14 -0.00015 0.00018 -0.00048
Cl15 -0.00029 -0.00072 -0.00011
Cl16 0.00276 0.00094 -0.00848
Cl17 0.00250 0.00086 -0.00293
Cl18 0.00070 -0.00027 0.00120
Cl19 -0.04540 0.06851 0.03251
Cl20 -0.00035 -0.00040 -0.00116
Cl21 0.00057 -0.00087 0.00481
Cl22 0.00355 -0.00881 -0.00275
Cl23 -0.00021 -0.00002 0.00001
Cl24 -0.00013 0.00186 0.00053
Co1 -0.00064 -0.00042 -0.00088
Co2 -0.00033 0.00007 0.00023
Co3 0.02475 -0.03943 -0.02102
Co4 0.00005 0.00093 0.00052
Tl1 0.00100 -0.00157 0.00078
Tl2 -0.00164 0.00249 -0.00121
Tl3 0.00048 0.00079 -0.00167
Tl4 0.00174 -0.00190 -0.00063
Rb1 -0.00117 -0.00021 0.00013
Rb2 -0.00056 -0.00021 -0.00059
Rb3 -0.00044 0.00180 0.00039
Rb4 0.00019 -0.00001 -0.00059
Cs1 0.00031 -0.00200 -0.00377
Cs2 -0.00101 -0.00003 0.00089
Cs3 0.00216 -0.00071 0.00137
Cs4 0.00072 0.00031 -0.00116

Cl19 moved by -0.00328 -0.00759 0.01252; energy -128232.656364
Cl1 0.00056 0.00059 0.00035
Cl2 -0.00039 0.00007 -0.00028
Cl3 0.00010 0.00014 -0.00044
Cl4 0.00118 -0.00022 0.00053
Cl5 -0.00115 -0.00066 0.00057
Cl6 0.00114 -0.00216 -0.00206
Cl7 0.00015 -0.00001 0.00026
Cl8 -0.00084 -0.00083 -0.00074
Cl9 0.00289 -0.00114 0.00113
Cl10 -0.00006 0.00052 -0.00026
Cl11 0.00063 0.00029 -0.00081
Cl12 0.00018 -0.00074 0.00047
Cl13 0.00080 -0.00172 -0.00069
Cl14 -0.00072 0.00051 0.00039
Cl15 -0.00024 -0.00142 0.00081
Cl16 -0.00414 0.00222 0.00711
Cl17 -0.00380 0.00072 0.00314
Cl18 0.00092 0.00035 0.00135
Cl19 0.00945 0.00002 -0.02582
Cl20 -0.00070 0.00001 0.00009
Cl21 0.00116 -0.00170 0.00515
Cl22 0.00000 -0.00013 -0.00113
Cl23 0.00054 -0.00021 0.00028
Cl24 -0.00203 -0.00130 -0.00129
Co1 -0.00131 -0.00052 -0.00031
Co2 -0.00026 -0.00033 0.00014
Co3 -0.00579 0.00233 0.00628
Co4 0.00012 0.00077 -0.00072
Tl1 -0.00056 0.00006 0.00293
Tl2 -0.00151 0.00005 0.00035
Tl3 0.00098 0.00129 -0.00171
Tl4 0.00044 0.00018 0.00234
Rb1 0.00086 0.00039 0.00008
Rb2 0.00060 0.00046 -0.00012
Rb3 -0.00034 0.00035 0.00058
Rb4 0.00064 -0.00012 -0.00054
Cs1 0.00068 0.00227 0.00484
Cs2 -0.00042 -0.00117 -0.00124
Cs3 0.00004 -0.00092 -0.00016
Cs4 0.00022 0.00172 -0.00087

Cl19 moved by 0.00328 0.00759 -0.01252; energy -128232.656350
Cl1 0.00029 0.00013 0.00044
Cl2 -0.00005 0.00045 -0.00018
Cl3 0.00094 -0.00029 -0.00012
Cl4 0.00127 0.00013 0.00033
Cl5 0.00084 0.00004 0.00025
Cl6 0.00013 0.00300 0.00264
Cl7 -0.00086 0.00060 -0.00036
Cl8 0.00062 0.00092 0.00055
Cl9 -0.00198 0.00032 -0.00006
Cl10 -0.00011 0.00017 -0.00115
Cl11 0.00027 -0.00117 0.00114
Cl12 0.00095 0.00074 -0.00029
Cl13 0.00012 0.00086 0.00021
Cl14 -0.00006 0.00050 -0.00017
Cl15 0.00110 0.00109 -0.00246
Cl16 0.00414 -0.00346 -0.00794
Cl17 0.00378 -0.00125 -0.00261
Cl18 0.00051 -0.00046 0.00096
Cl19 -0.00941 -0.00021 0.02661
Cl20 -0.00084 -0.00015 -0.00084
Cl21 -0.00181 0.00259 -0.00488
Cl22 -0.00072 -0.00045 0.00028
Cl23 -0.00074 -0.00050 -0.00153
Cl24 0.00111 -0.00025 0.00099
Co1 -0.00004 -0.00089 0.00017
Co2 -0.00136 0.00007 -0.00036
Co3 0.00452 -0.00296 -0.00688
Co4 0.00063 -0.00022 0.00046
Tl1 0.00036 0.00115 -0.00262
Tl2 -0.00082 -0.00051 -0.00033
Tl3 -0.00124 -0.00033 0.00356
Tl4 -0.00057 0.00341 -0.00222
Rb1 -0.00025 0.00069 -0.00014
Rb2 0.00021 0.00029 -0.00011
Rb3 -0.00005 -0.00031 0.00032
Rb4 0.00006 -0.00093 -0.00073
Cs1 -0.00033 -0.00183 -0.00460
Cs2 -0.00079 -0.00020 0.00010
Cs3 0.00143 0.00055 0.00050
Cs4 -0.00125 -0.00134 0.00107

Cl20 moved by 0.01500 -0.00007 0.00013; energy -128232.655664
Cl1 0.00190 -0.00195 0.00422
Cl2 -0.00025 -0.00005 -0.00026
Cl3 -0.00001 0.00013 0.00014
Cl4 0.00132 0.00021 0.00081
Cl5 0.00061 -0.00006 0.00047
Cl6 -0.00003 -0.00004 -0.00098
Cl7 0.00057 0.00230 0.00041
Cl8 0.00086 -0.00026 0.00066
Cl9 0.00030 -0.00052 0.00023
Cl10 0.00458 0.00238 -0.00036
Cl11 0.00028 -0.00007 0.00059
Cl12 0.00099 -0.00048 0.00001
Cl13 0.00182 -0.00346 0.00684
Cl14 0.00755 0.00521 0.00149
Cl15 0.00759 -0.00492 -0.00182
Cl16 -0.00057 -0.00100 -0.00055
Cl17 0.00030 -0.00003 -0.00311
Cl18 0.00145 0.00047 0.00120
Cl19 0.00015 -0.00074 0.00028
Cl20 -0.11424 0.01539 -0.03612
Cl21 0.00049 0.00074 0.00020
Cl22 -0.00057 -0.00014 -0.00056
Cl23 -0.00052 -0.00075 -0.00068
Cl24 -0.00042 -0.00103 -0.00057
Co1 -0.00020 -0.00147 -0.00055
Co2 -0.00081 0.00032 -0.00204
Co3 0.00020 0.00038 -0.00012
Co4 0.09086 -0.01432 0.03035
Tl1 -0.00007 0.00226 -0.00030
Tl2 -0.00102 -0.00085 -0.00102
Tl3 -0.00569 -0.00066 0.00046
Tl4 0.00059 0.00145 0.00157
Rb1 0.00002 -0.00040 -0.00040
Rb2 0.00087 -0.00006 -0.00070
Rb3 0.00094 -0.00037 0.00111
Rb4 -0.00092 -0.00034 -0.00135
Cs1 -0.00101 0.00013 0.00072
Cs2 0.00191 0.00130 -0.00147
Cs3 0.00049 0.00075 0.00049
Cs4 -0.00034 0.00055 0.00072

Cl20 moved by -0.01500 0.00007 -0.00013; energy -128232.655655
Cl1 -0.00104 0.00264 -0.00337
Cl2 -0.00018 0.00054 -0.00021
Cl3 0.00104 -0.00030 -0.00070
Cl4 0.00112 -0.00030 0.00004
Cl5 -0.00091 -0.00054 0.00035
Cl6 0.00130 0.00094 0.00156
Cl7 -0.00127 -0.00168 -0.00049
Cl8 -0.00105 0.00037 -0.00083
Cl9 0.00058 -0.00030 0.00083
Cl10 -0.00462 -0.00163 -0.00105
Cl11 0.00058 -0.00081 -0.00026
Cl12 0.00014 0.00048 0.00017
Cl13 -0.00087 0.00263 -0.00729
Cl14 -0.00840 -0.00425 -0.00131
Cl15 -0.00676 0.00464 0.00013
Cl16 0.00066 -0.00031 -0.00040
Cl17 -0.00039 -0.00049 0.00369
Cl18 -0.00002 -0.00057 0.00112
Cl19 -0.00026 0.00000 0.00045
Cl20 0.11903 -0.01689 0.03811
Cl21 -0.00109 0.00009 0.00018
Cl22 -0.00014 -0.00043 -0.00030
Cl23 0.00030 0.00002 -0.00058
Cl24 -0.00049 -0.00052 0.00026
Co1 -0.00111 0.00006 0.00040
Co2 -0.00084 -0.00056 0.00182
Co3 -0.00161 -0.00076 -0.00027
Co4 -0.09660 0.01630 -0.03341
Tl1 -0.00008 -0.00083 0.00036
Tl2 -0.00132 0.00038 0.00104
Tl3 0.00542 0.00157 0.00139
Tl4 -0.00057 0.00217 -0.00141
Rb1 0.00058 0.00148 0.00034
Rb2 -0.00004 0.00083 0.00052
Rb3 -0.00131 0.00044 -0.00024
Rb4 0.00161 -0.00072 0.00007
Cs1 0.00137 0.00040 -0.00038
Cs2 -0.00311 -0.00271 0.00035
Cs3 0.00103 -0.00117 -0.00018
Cs4 -0.00069 -0.00017 -0.00050

Cl20 moved by -0.00379 0.01451 0.00001; energy -128232.656279
Cl1 -0.00126 0.00180 -0.00275
Cl2 -0.00017 0.00054 -0.00076
Cl3 0.00080 -0.00025 -0.00054
Cl4 0.00119 0.00007 0.00053
Cl5 -0.00031 -0.00019 0.00018
Cl6 0.00069 0.00018 0.00153
Cl7 0.00139 0.00204 0.00040
Cl8 -0.00070 0.00036 -0.00069
Cl9 0.00044 0.00005 0.00042
Cl10 -0.00129 -0.00118 -0.00099
Cl11 0.00076 -0.00073 0.00048
Cl12 0.00082 0.00147 0.00045
Cl13 -0.00217 -0.00018 -0.00626
Cl14 0.00068 -0.00106 0.00042
Cl15 -0.00602 0.00259 0.00001
Cl16 0.00046 0.00138 0.00092
Cl17 -0.00018 -0.00080 0.00165
Cl18 0.00055 0.00047 0.00095
Cl19 -0.00037 -0.00002 0.00057
Cl20 0.04432 -0.02400 0.01836
Cl21 -0.00051 0.00025 0.00047
Cl22 -0.00029 -0.00051 -0.00086
Cl23 -0.00037 0.00042 -0.00068
Cl24 -0.00049 -0.00052 0.00023
Co1 -0.00024 -0.00182 -0.00022
Co2 -0.00084 -0.00053 0.00149
Co3 -0.00106 -0.00032 -0.00189
Co4 -0.03827 0.01328 -0.01354
Tl1 0.00019 -0.00113 0.00040
Tl2 -0.00146 0.00010 0.00060
Tl3 0.00190 0.00052 0.00100
Tl4 -0.00011 0.00170 -0.00031
Rb1 0.00011 0.00029 -0.00003
Rb2 0.00066 0.00195 0.00116
Rb3 -0.00036 0.00178 -0.00037
Rb4 0.00089 -0.00027 -0.00049
Cs1 0.00048 0.00062 0.00017
Cs2 -0.00026 0.00165 -0.00167
Cs3 0.00081 0.00025 0.00021
Cs4 -0.00041 -0.00022 -0.00052

Cl20 moved by 0.00379 -0.01451 -0.00001; energy -128232.656273
Cl1 0.00214 -0.00111 0.00360
Cl2 -0.00029 -0.00003 0.00031
Cl3 0.00024 0.00011 -0.00001
Cl4 0.00126 -0.00015 0.00032
Cl5 0.00001 -0.00042 0.00064
Cl6 0.00061 0.00071 -0.00097
Cl7 -0.00205 -0.00144 -0.00049
Cl8 0.00050 -0.00028 0.00052
Cl9 0.00044 -0.00087 0.00064
Cl10 0.00111 0.00190 -0.00041
Cl11 0.00011 -0.00013 -0.00015
Cl12 0.00030 -0.00149 -0.00027
Cl13 0.00309 -0.00068 0.00580
Cl14 -0.00144 0.00215 -0.00021
Cl15 0.00687 -0.00286 -0.00167
Cl16 -0.00040 -0.00274 -0.00190
Cl17 0.00010 0.00029 -0.00111
Cl18 0.00090 -0.00059 0.00136
Cl19 0.00026 -0.00074 0.00016
Cl20 -0.04520 0.02446 -0.01884
Cl21 -0.00009 0.00058 -0.00010
Cl22 -0.00043 -0.00006 0.00001
Cl23 0.00016 -0.00113 -0.00057
Cl24 -0.00042 -0.00103 -0.00054
Co1 -0.00111 0.00042 0.00009
Co2 -0.00077 0.00027 -0.00172
Co3 -0.00036 -0.00006 0.00152
Co4 0.03824 -0.01313 0.01293
Tl1 -0.00033 0.00258 -0.00033
Tl2 -0.00087 -0.00057 -0.00058
Tl3 -0.00218 0.00044 0.00086
Tl4 0.00013 0.00191 0.00047
Rb1 0.00049 0.00078 -0.00004
Rb2 0.00016 -0.00120 -0.00136
Rb3 0.00000 -0.00172 0.00120
Rb4 -0.00020 -0.00079 -0.00080
Cs1 -0.00012 -0.00009 0.00018
Cs2 -0.00101 -0.00318 0.00064
Cs3 0.00074 -0.00071 0.00009
Cs4 -0.00062 0.00060 0.00073

Cl20 moved by -0.00328 -0.00759 0.01252; energy -128232.656325
Cl1 0.00232 -0.00122 0.00278
Cl2 -0.00042 -0.00013 0.00055
Cl3 0.00072 -0.00024 0.00006
Cl4 0.00142 0.00011 0.00041
Cl5 -0.00029 -0.00047 0.00029
Cl6 0.00058 0.00158 0.00187
Cl7 -0.00119 -0.00093 -0.00069
Cl8 0.00055 -0.00039 0.00053
Cl9 0.00041 -0.00080 0.00074
Cl10 -0.00085 0.00047 -0.00106
Cl11 0.00067 -0.00006 0.00033
Cl12 0.00020 -0.00090 -0.00017
Cl13 0.00561 -0.00268 0.00662
Cl14 -0.00200 0.00067 -0.00204
Cl15 0.00151 -0.00005 -0.00201
Cl16 0.00013 -0.00095 -0.00118
Cl17 -0.00190 -0.00052 0.00620
Cl18 0.00068 -0.00041 0.00115
Cl19 -0.00085 0.00002 0.00081
Cl20 -0.01431 0.01519 -0.02834
Cl21 -0.00021 0.00057 0.00005
Cl22 -0.00067 -0.00136 0.00019
Cl23 0.00014 -0.00071 -0.00074
Cl24 -0.00022 0.00007 0.00046
Co1 -0.00109 -0.00006 0.00013
Co2 -0.00096 0.00058 -0.00132
Co3 -0.00117 -0.00175 -0.00014
Co4 0.01373 -0.00595 0.01089
Tl1 -0.00034 0.00204 0.00001
Tl2 -0.00122 -0.00046 -0.00122
Tl3 0.00016 0.00105 0.00140
Tl4 0.00005 0.00283 -0.00284
Rb1 0.00033 0.00075 -0.00004
Rb2 0.00047 0.00023 0.00167
Rb3 -0.00051 -0.00131 0.00227
Rb4 -0.00012 -0.00090 -0.00081
Cs1 0.00040 0.00018 0.00022
Cs2 -0.00204 -0.00366 0.00207
Cs3 0.00055 -0.00044 0.00087
Cs4 -0.00030 -0.00001 0.00002

Cl20 moved by 0.00328 0.00759 -0.01252; energy -128232.656330
Cl1 -0.00143 0.00191 -0.00196
Cl2 -0.00002 0.00065 -0.00101
Cl3 0.00032 0.00009 -0.00062
Cl4 0.00103 -0.00020 0.00044
Cl5 0.00000 -0.00014 0.00054
Cl6 0.00072 -0.00070 -0.00132
Cl7 0.00050 0.00151 0.00060
Cl8 -0.00077 0.00048 -0.00071
Cl9 0.00046 -0.00001 0.00032
Cl10 0.00069 0.00023 -0.00034
Cl11 0.00020 -0.00081 0.00000
Cl12 0.00093 0.00088 0.00034
Cl13 -0.00480 0.00186 -0.00715
Cl14 0.00127 0.00038 0.00226
Cl15 -0.00059 -0.00028 0.00034
Cl16 -0.00005 -0.00036 0.00024
Cl17 0.00175 0.00001 -0.00551
Cl18 0.00076 0.00030 0.00116
Cl19 0.00072 -0.00077 -0.00007
Cl20 0.01245 -0.01513 0.02727
Cl21 -0.00038 0.00026 0.00031
Cl22 -0.00004 0.00077 -0.00104
Cl23 -0.00035 0.00000 -0.00052
Cl24 -0.00068 -0.00161 -0.00076
Co1 -0.00025 -0.00134 -0.00026
Co2 -0.00066 -0.00084 0.00109
Co3 -0.00025 0.00138 -0.00025
Co4 -0.01266 0.00631 -0.01087
Tl1 0.00020 -0.00060 0.00004
Tl2 -0.00111 0.00000 0.00124
Tl3 -0.00046 -0.00008 0.00046
Tl4 -0.00004 0.00078 0.00296
Rb1 0.00027 0.00032 -0.00003
Rb2 0.00037 0.00055 -0.00185
Rb3 0.00025 0.00155 -0.00162
Rb4 0.00080 -0.00016 -0.00048
Cs1 -0.00004 0.00035 0.00013
Cs2 0.00073 0.00200 -0.00304
Cs3 0.00091 0.00008 -0.00054
Cs4 -0.00072 0.00039 0.00021

Cl21 moved by 0.01500 -0.00007 0.00013; energy -128232.656321
Cl1 0.00044 0.00083 0.00031
Cl2 0.00002 0.00072 -0.00010
Cl3 0.00071 0.00010 -0.00048
Cl4 0.00186 -0.00035 0.00005
Cl5 -0.00069 -0.00053 0.00045
Cl6 0.00046 0.00057 0.00060
Cl7 0.00372 -0.00222 0.00321
Cl8 -0.00020 -0.00002 -0.00014
Cl9 0.00055 -0.00051 0.00083
Cl10 -0.00115 0.00158 0.00117
Cl11 0.00101 -0.00058 -0.00249
Cl12 -0.00042 0.00404 -0.00191
Cl13 0.00073 -0.00053 -0.00131
Cl14 -0.00050 0.00017 -0.00009
Cl15 0.00486 -0.00151 -0.00481
Cl16 0.00005 -0.00052 -0.00061
Cl17 0.00067 -0.00031 0.00056
Cl18 0.00032 -0.00068 0.00111
Cl19 0.00022 -0.00124 0.00175
Cl20 0.00002 -0.00007 -0.00007
Cl21 -0.02839 -0.00405 0.00271
Cl22 -0.00037 -0.00050 -0.00035
Cl23 0.00067 -0.00036 -0.00073
Cl24 -0.00029 -0.00097 0.00002
Co1 -0.00169 0.00098 0.00038
Co2 -0.00096 -0.00056 0.00022
Co3 -0.00001 -0.00023 -0.00013
Co4 -0.00078 0.00187 0.00065
Tl1 -0.00020 0.00042 0.00046
Tl2 -0.00013 -0.00011 0.00061
Tl3 0.00431 0.00134 -0.00086
Tl4 -0.00046 0.00220 -0.00048
Rb1 0.00049 0.00058 0.00020
Rb2 0.00952 0.00250 0.00015
Rb3 -0.00031 -0.00019 0.00000
Rb4 0.00036 -0.00045 -0.00055
Cs1 0.00149 -0.00223 -0.00002
Cs2 -0.00085 -0.00096 -0.00066
Cs3 0.00063 -0.00031 0.00003
Cs4 0.00427 0.00211 0.00033

Cl21 moved by -0.01500 0.00007 -0.00013; energy -128232.656328
Cl1 0.00042 -0.00010 0.00046
Cl2 -0.00042 -0.00024 -0.00037
Cl3 0.00034 -0.00030 -0.00008
Cl4 0.00057 0.00028 0.00081
Cl5 0.00039 -0.00007 0.00033
Cl6 0.00079 0.00035 -0.00001
Cl7 -0.00445 0.00287 -0.00336
Cl8 0.00002 0.00015 -0.00003
Cl9 0.00033 -0.00031 0.00024
Cl10 0.00101 -0.00082 -0.00252
Cl11 -0.00018 -0.00032 0.00287
Cl12 0.00149 -0.00413 0.00210
Cl13 0.00021 -0.00030 0.00084
Cl14 -0.00025 0.00081 0.00029
Cl15 -0.00394 0.00117 0.00304
Cl16 0.00004 -0.00082 -0.00035
Cl17 -0.00078 -0.00021 0.00001
Cl18 0.00109 0.00060 0.00121
Cl19 -0.00033 0.00052 -0.00102
Cl20 -0.00155 -0.00005 -0.00067
Cl21 0.02820 0.00504 -0.00275
Cl22 -0.00034 -0.00008 -0.00050
Cl23 -0.00090 -0.00039 -0.00055
Cl24 -0.00062 -0.00058 -0.00032
Co1 0.00041 -0.00243 -0.00054
Co2 -0.00076 0.00035 -0.00040
Co3 -0.00136 -0.00016 -0.00026
Co4 0.00150 -0.00128 -0.00088
Tl1 0.00006 0.00101 -0.00041
Tl2 -0.00222 -0.00038 -0.00058
Tl3 -0.00463 -0.00048 0.00312
Tl4 0.00048 0.00142 0.00061
Rb1 0.00011 0.00049 -0.00028
Rb2 -0.00935 -0.00195 -0.00035
Rb3 -0.00010 0.00024 0.00089
Rb4 0.00034 -0.00060 -0.00074
Cs1 -0.00115 0.00276 0.00038
Cs2 -0.00035 -0.00039 -0.00048
Cs3 0.00083 -0.00009 0.00030
Cs4 -0.00497 -0.00159 -0.00006

Cl21 moved by -0.00379 0.01451 0.00001; energy -128232.656309
Cl1 0.00104 0.00091 0.00018
Cl2 -0.00005 0.00045 -0.00022
Cl3 0.00068 -0.00008 -0.00044
Cl4 0.00076 -0.00025 0.00042
Cl5 -0.00024 -0.00136 0.00112
Cl6 0.00077 0.00003 0.00048
Cl7 -0.00373 0.00092 -0.00235
Cl8 -0.00031 0.00065 -0.00043
Cl9 0.00036 -0.00024 0.00030
Cl10 0.00105 0.00114 0.00340
Cl11 0.00036 -0.00134 0.00071
Cl12 0.00476 0.01075 -0.00524
Cl13 0.00016 -0.00036 0.00180
Cl14 -0.00073 0.00056 0.00049
Cl15 -0.00117 -0.00079 0.00070
Cl16 0.00030 -0.00041 -0.00108
Cl17 -0.00027 -0.00010 -0.00021
Cl18 0.00081 0.00122 0.00128
Cl19 -0.00118 0.00085 -0.00211
Cl20 -0.00065 -0.00013 -0.00023
Cl21 0.00200 -0.03121 0.01894
Cl22 -0.00029 0.00081 -0.00047
Cl23 -0.00016 -0.00021 -0.00073
Cl24 -0.00052 -0.00090 -0.00024
Co1 -0.00023 -0.00184 -0.00008
Co2 -0.00102 -0.00062 0.00047
Co3 -0.00084 0.00031 0.00091
Co4 0.00088 0.00049 -0.00092
Tl1 -0.00014 0.00071 0.00041
Tl2 -0.00120 0.00235 -0.00142
Tl3 -0.00008 0.00873 -0.01641
Tl4 0.00045 0.00107 0.00084
Rb1 0.00056 0.00020 0.00057
Rb2 0.00006 0.00090 -0.00022
Rb3 -0.00047 0.00024 0.00049
Rb4 0.00068 -0.00044 -0.00112
Cs1 -0.00264 0.00784 0.00107
Cs2 -0.00081 -0.00168 -0.00078
Cs3 0.00052 -0.00064 0.00005
Cs4 0.00053 0.00148 0.00007

Cl21 moved by 0.00379 -0.01451 -0.00001; energy -128232.656293
Cl1 -0.00018 -0.00018 0.00059
Cl2 -0.00035 0.00002 -0.00025
Cl3 0.00036 -0.00012 -0.00012
Cl4 0.00166 0.00016 0.00044
Cl5 -0.00006 0.00075 -0.00033
Cl6 0.00049 0.00088 0.00010
Cl7 0.00304 -0.00033 0.00225
Cl8 0.00012 -0.00051 0.00027
Cl9 0.00052 -0.00058 0.00079
Cl10 -0.00121 -0.00036 -0.00479
Cl11 0.00048 0.00044 -0.00038
Cl12 -0.00355 -0.01064 0.00528
Cl13 0.00077 -0.00047 -0.00223
Cl14 -0.00001 0.00043 -0.00030
Cl15 0.00199 0.00049 -0.00236
Cl16 -0.00021 -0.00093 0.00012
Cl17 0.00019 -0.00040 0.00077
Cl18 0.00058 -0.00132 0.00102
Cl19 0.00109 -0.00160 0.00287
Cl20 -0.00087 0.00002 -0.00051
Cl21 -0.00288 0.03246 -0.01850
Cl22 -0.00041 -0.00137 -0.00037
Cl23 -0.00006 -0.00054 -0.00055
Cl24 -0.00038 -0.00065 -0.00006
Co1 -0.00104 0.00041 -0.00008
Co2 -0.00068 0.00041 -0.00066
Co3 -0.00054 -0.00070 -0.00131
Co4 -0.00016 0.00008 0.00066
Tl1 0.00001 0.00073 -0.00037
Tl2 -0.00119 -0.00264 0.00153
Tl3 -0.00015 -0.00800 0.01829
Tl4 -0.00045 0.00252 -0.00071
Rb1 0.00004 0.00087 -0.00064
Rb2 0.00080 -0.00014 0.00001
Rb3 0.00006 -0.00020 0.00040
Rb4 0.00003 -0.00060 -0.00017
Cs1 0.00319 -0.00788 -0.00076
Cs2 -0.00040 0.00032 -0.00035
Cs3 0.00094 0.00025 0.00028
Cs4 -0.00157 -0.00113 0.00015

Cl21 moved by -0.00328 -0.00759 0.01252; energy -128232.655819
Cl1 -0.00012 -0.00034 -0.00016
Cl2 -0.00034 0.00008 -0.00022
Cl3 0.00025 -0.00035 -0.00004
Cl4 0.00083 0.00036 -0.00062
Cl5 0.00007 0.00104 -0.00393
Cl6 0.00153 0.00160 0.00157
Cl7 0.00530 -0.00172 0.00103
Cl8 -0.00025 -0.00019 0.00031
Cl9 0.00063 -0.00075 0.00172
Cl10 0.00258 0.00835 0.00514
Cl11 -0.00318 0.00101 0.00684
Cl12 -0.00481 -0.01862 0.00391
Cl13 0.00029 -0.00026 0.00110
Cl14 -0.00036 0.00093 0.00016
Cl15 -0.00536 0.00205 0.00213
Cl16 -0.00019 -0.00134 0.00139
Cl17 0.00002 -0.00050 -0.00013
Cl18 0.00082 -0.00089 0.00072
Cl19 0.00350 -0.00399 0.00508
Cl20 -0.00109 0.00023 -0.00054
Cl21 0.01138 0.03521 -0.08945
Cl22 -0.00002 -0.00047 -0.00032
Cl23 -0.00018 -0.00056 -0.00083
Cl24 -0.00039 -0.00065 0.00020
Co1 -0.00095 0.00033 0.00186
Co2 -0.00053 0.00058 -0.00007
Co3 -0.00149 -0.00009 -0.00492
Co4 0.00105 -0.00148 -0.00155
Tl1 0.00038 0.00156 -0.00175
Tl2 -0.00069 -0.00429 0.00010
Tl3 -0.00389 -0.01705 0.07226
Tl4 -0.00179 0.00252 -0.00068
Rb1 0.00008 0.00118 -0.00163
Rb2 -0.00111 -0.00014 0.00108
Rb3 -0.00063 0.00002 -0.00065
Rb4 0.00090 -0.00086 -0.00166
Cs1 0.00084 -0.00050 0.00147
Cs2 -0.00020 0.00053 0.00007
Cs3 0.00040 -0.00071 -0.00025
Cs4 -0.00330 -0.00183 0.00123

Cl21 moved by 0.00328 0.00759 -0.01252; energy -128232.655795
Cl1 0.00098 0.00106 0.00094
Cl2 -0.00006 0.00040 -0.00025
Cl3 0.00080 0.00015 -0.00052
Cl4 0.00160 -0.00045 0.00149
Cl5 -0.00039 -0.00171 0.00495
Cl6 -0.00027 -0.00066 -0.00099
Cl7 -0.00609 0.00236 -0.00112
Cl8 0.00007 0.00031 -0.00047
Cl9 0.00026 -0.00007 -0.00064
Cl10 -0.00281 -0.00781 -0.00661
Cl11 0.00390 -0.00186 -0.00634
Cl12 0.00610 0.01918 -0.00381
Cl13 0.00065 -0.00057 -0.00160
Cl14 -0.00039 0.00005 0.00003
Cl15 0.00635 -0.00242 -0.00387
Cl16 0.00028 0.00000 -0.00236
Cl17 -0.00011 0.00000 0.00068
Cl18 0.00057 0.00081 0.00160
Cl19 -0.00349 0.00317 -0.00425
Cl20 -0.00044 -0.00034 -0.00020
Cl21 -0.01208 -0.03550 0.09472
Cl22 -0.00069 -0.00012 -0.00053
Cl23 -0.00005 -0.00020 -0.00044
Cl24 -0.00052 -0.00090 -0.00051
Co1 -0.00033 -0.00177 -0.00205
Co2 -0.00118 -0.00079 -0.00013
Co3 0.00010 -0.00030 0.00451
Co4 -0.00034 0.00206 0.00132
Tl1 -0.00051 -0.00012 0.00180
Tl2 -0.00167 0.00381 -0.00003
Tl3 0.00367 0.01888 -0.07559
Tl4 0.00178 0.00110 0.00084
Rb1 0.00054 -0.00010 0.00157
Rb2 0.00185 0.00088 -0.00132
Rb3 0.00022 0.00002 0.00155
Rb4 -0.00020 -0.00020 0.00038
Cs1 -0.00046 0.00101 -0.00113
Cs2 -0.00101 -0.00190 -0.00122
Cs3 0.00106 0.00033 0.00058
Cs4 0.00230 0.00221 -0.00100

Cl22 moved by 0.01500 -0.00007 0.00013; energy -128232.656346
Cl1 0.00107 0.00039 0.00003
Cl2 0.00343 -0.00190 -0.00026
Cl3 0.00559 0.00101 0.00001
Cl4 0.00198 0.00013 0.00071
Cl5 0.00013 -0.00031 0.00062
Cl6 0.00022 0.00012 0.00004
Cl7 -0.00008 0.00029 0.00020
Cl8 0.00462 -0.00006 0.00012
Cl9 -0.00084 0.00095 0.00482
Cl10 0.00012 0.00019 -0.00036
Cl11 0.00091 0.00031 -0.00017
Cl12 0.00049 -0.00007 0.00024
Cl13 0.00112 0.00071 -0.00207
Cl14 -0.00048 0.00062 0.00007
Cl15 0.00030 -0.00002 -0.00129
Cl16 0.00019 -0.00084 -0.00111
Cl17 -0.00099 0.00333 -0.00327
Cl18 0.00103 0.00033 0.00155
Cl19 0.00163 -0.00388 -0.00092
Cl20 -0.00097 -0.00004 -0.00078
Cl21 -0.00031 0.00047 0.00062
Cl22 -0.02501 -0.01925 -0.00487
Cl23 -0.00026 -0.00046 -0.00046
Cl24 -0.00094 -0.00160 -0.00042
Co1 -0.00099 -0.00098 -0.00069
Co2 -0.00404 0.00104 0.00019
Co3 -0.00127 0.00037 0.00063
Co4 0.00072 0.00017 0.00108
Tl1 -0.00046 0.00130 0.00180
Tl2 -0.00165 -0.00142 0.00014
Tl3 -0.00032 0.00069 0.00027
Tl4 0.01031 0.02024 0.00537
Rb1 -0.00004 0.00013 -0.00050
Rb2 -0.00017 -0.00012 0.00010
Rb3 0.00141 -0.00026 0.00205
Rb4 -0.00012 -0.00058 -0.00069
Cs1 0.00134 -0.00016 0.00058
Cs2 0.00177 -0.00053 -0.00363
Cs3 0.00075 -0.00046 0.00017
Cs4 -0.00020 0.00013 0.00006

Cl22 moved by -0.01500 0.00007 -0.00013; energy -128232.656356
Cl1 -0.00022 0.00034 0.00074
Cl2 -0.00375 0.00230 -0.00021
Cl3 -0.00445 -0.00117 -0.00056
Cl4 0.00044 -0.00022 0.00014
Cl5 -0.00043 -0.00030 0.00020
Cl6 0.00103 0.00080 0.00054
Cl7 -0.00061 0.00032 -0.00028
Cl8 -0.00495 0.00018 -0.00029
Cl9 0.00170 -0.00179 -0.00380
Cl10 -0.00030 0.00052 -0.00104
Cl11 -0.00007 -0.00123 0.00051
Cl12 0.00063 0.00006 -0.00005
Cl13 -0.00019 -0.00155 0.00162
Cl14 -0.00027 0.00036 0.00013
Cl15 0.00057 -0.00032 -0.00039
Cl16 -0.00010 -0.00049 0.00014
Cl17 0.00086 -0.00388 0.00386
Cl18 0.00037 -0.00041 0.00076
Cl19 -0.00173 0.00320 0.00165
Cl20 -0.00055 -0.00007 0.00005
Cl21 -0.00028 0.00036 -0.00026
Cl22 0.02456 0.01850 0.00404
Cl23 0.00004 -0.00029 -0.00082
Cl24 0.00003 0.00005 0.00012
Co1 -0.00028 -0.00047 0.00053
Co2 0.00234 -0.00125 -0.00036
Co3 -0.00010 -0.00075 -0.00100
Co4 -0.00001 0.00041 -0.00133
Tl1 0.00031 0.00012 -0.00176
Tl2 -0.00068 0.00094 -0.00012
Tl3 0.00005 0.00026 0.00159
Tl4 -0.01048 -0.01637 -0.00517
Rb1 0.00065 0.00094 0.00043
Rb2 0.00098 0.00087 -0.00032
Rb3 -0.00180 0.00028 -0.00110
Rb4 0.00082 -0.00047 -0.00059
Cs1 -0.00104 0.00074 -0.00030
Cs2 -0.00296 -0.00085 0.00239
Cs3 0.00071 0.00008 0.00016
Cs4 -0.00083 0.00024 0.00015

Cl22 moved by -0.00379 0.01451 0.00001; energy -128232.656037
Cl1 0.00014 -0.00023 0.00058
Cl2 -0.00455 0.00101 -0.00015
Cl3 0.00346 -0.00135 -0.00046
Cl4 0.00290 0.00053 0.00145
Cl5 -0.00040 -0.00050 0.00036
Cl6 0.00076 0.00213 -0.00003
Cl7 0.00016 -0.00010 0.00039
Cl8 0.00038 -0.00096 -0.00022
Cl9 0.00206 0.00058 0.01101
Cl10 -0.00025 0.00040 -0.00104
Cl11 0.00019 0.00199 -0.00093
Cl12 0.00063 0.00065 0.00057
Cl13 0.00183 0.00078 -0.00331
Cl14 -0.00021 0.00063 -0.00025
Cl15 -0.00006 -0.00001 -0.00160
Cl16 -0.00026 -0.00056 0.00048
Cl17 0.00379 0.00959 -0.01079
Cl18 0.00115 0.00006 0.00198
Cl19 -0.00720 0.00729 0.00319
Cl20 -0.00055 -0.00024 -0.00157
Cl21 -0.00049 0.00143 0.00044
Cl22 -0.01329 -0.07258 -0.01024
Cl23 -0.00045 -0.00024 0.00026
Cl24 -0.00113 -0.00316 -0.00075
Co1 -0.00101 -0.00074 -0.00190
Co2 -0.00047 0.00282 -0.00029
Co3 0.00099 -0.00370 -0.00165
Co4 0.00049 0.00002 0.00251
Tl1 0.00075 0.00259 0.00022
Tl2 -0.00340 -0.00370 0.00024
Tl3 -0.00015 -0.00012 0.00075
Tl4 0.01622 0.05457 0.01299
Rb1 -0.00037 0.00015 -0.00039
Rb2 -0.00077 -0.00024 -0.00009
Rb3 -0.00037 0.00120 0.00135
Rb4 0.00025 -0.00086 -0.00019
Cs1 -0.00100 0.00301 -0.00127
Cs2 -0.00054 0.00065 -0.00103
Cs3 0.00091 -0.00101 -0.00024
Cs4 -0.00012 -0.00178 -0.00037

Cl22 moved by 0.00379 -0.01451 -0.00001; energy -128232.656056
Cl1 0.00072 0.00096 0.00021
Cl2 0.00425 -0.00053 -0.00033
Cl3 -0.00242 0.00113 -0.00011
Cl4 -0.00051 -0.00062 -0.00060
Cl5 0.00010 -0.00011 0.00045
Cl6 0.00050 -0.00121 0.00062
Cl7 -0.00085 0.00072 -0.00047
Cl8 -0.00052 0.00110 0.00006
Cl9 -0.00116 -0.00145 -0.00981
Cl10 0.00008 0.00030 -0.00037
Cl11 0.00064 -0.00292 0.00129
Cl12 0.00049 -0.00066 -0.00040
Cl13 -0.00091 -0.00161 0.00288
Cl14 -0.00054 0.00035 0.00046
Cl15 0.00093 -0.00032 -0.00009
Cl16 0.00034 -0.00079 -0.00143
Cl17 -0.00379 -0.00994 0.01108
Cl18 0.00026 -0.00013 0.00033
Cl19 0.00691 -0.00782 -0.00242
Cl20 -0.00097 0.00013 0.00083
Cl21 -0.00010 -0.00061 -0.00009
Cl22 0.01122 0.06881 0.00846
Cl23 0.00022 -0.00051 -0.00154
Cl24 0.00019 0.00147 0.00042
Co1 -0.00026 -0.00072 0.00174
Co2 -0.00124 -0.00305 0.00009
Co3 -0.00236 0.00332 0.00125
Co4 0.00023 0.00057 -0.00275
Tl1 -0.00090 -0.00115 -0.00013
Tl2 0.00108 0.00320 -0.00022
Tl3 -0.00012 0.00107 0.00112
Tl4 -0.01476 -0.04784 -0.01183
Rb1 0.00097 0.00092 0.00032
Rb2 0.00157 0.00100 -0.00014
Rb3 0.00000 -0.00120 -0.00037
Rb4 0.00046 -0.00018 -0.00109
Cs1 0.00129 -0.00243 0.00153
Cs2 -0.00067 -0.00202 -0.00012
Cs3 0.00055 0.00062 0.00057
Cs4 -0.00091 0.00215 0.00058

Cl22 moved by -0.00328 -0.00759 0.01252; energy -128232.656277
Cl1 0.00023 0.00065 0.00008
Cl2 0.00059 0.00057 -0.00098
Cl3 -0.00139 0.00008 -0.00104
Cl4 0.00043 -0.00034 0.00007
Cl5 -0.00020 -0.00037 0.00072
Cl6 0.00054 -0.00023 0.00031
Cl7 -0.00036 0.00040 0.00016
Cl8 -0.00186 0.00052 -0.00054
Cl9 0.00186 0.00336 0.00300
Cl10 0.00016 0.00008 -0.00025
Cl11 0.00035 -0.00142 0.00052
Cl12 0.00077 0.00028 0.00015
Cl13 -0.00150 -0.00295 0.00313
Cl14 -0.00047 0.00007 0.00083
Cl15 0.00065 -0.00048 0.00001
Cl16 0.00000 -0.00028 -0.00005
Cl17 -0.00318 -0.01106 0.00762
Cl18 0.00082 0.00036 0.00117
Cl19 0.00150 -0.00153 -0.00084
Cl20 -0.00091 -0.00038 0.00075
Cl21 -0.00013 -0.00017 0.00000
Cl22 0.01107 0.03422 -0.01764
Cl23 -0.00027 -0.00020 -0.00048
Cl24 -0.00012 0.00028 -0.00058
Co1 -0.00051 -0.00093 0.00011
Co2 -0.00007 -0.00159 0.00060
Co3 -0.00090 0.00105 -0.00010
Co4 0.00028 0.00095 -0.00262
Tl1 0.00137 -0.00049 -0.00140
Tl2 -0.00039 0.00096 0.00053
Tl3 -0.00057 0.00064 0.00037
Tl4 -0.00765 -0.02065 -0.00101
Rb1 0.00015 0.00042 0.00002
Rb2 0.00133 0.00099 -0.00013
Rb3 0.00031 -0.00065 0.00184
Rb4 0.00055 -0.00028 -0.00076
Cs1 0.00074 -0.00143 0.00179
Cs2 -0.00336 -0.00139 0.00431
Cs3 0.00089 -0.00030 -0.00014
Cs4 -0.00076 0.00122 0.00046

Cl22 moved by 0.00328 0.00759 -0.01252; energy -128232.656280
Cl1 0.00063 0.00008 0.00070
Cl2 -0.00100 -0.00007 0.00051
Cl3 0.00241 -0.00028 0.00049
Cl4 0.00198 0.00026 0.00078
Cl5 -0.00010 -0.00024 0.00010
Cl6 0.00071 0.00113 0.00027
Cl7 -0.00034 0.00022 -0.00025
Cl8 0.00166 -0.00038 0.00037
Cl9 -0.00096 -0.00414 -0.00200
Cl10 -0.00033 0.00063 -0.00115
Cl11 0.00049 0.00050 -0.00017
Cl12 0.00035 -0.00029 0.00003
Cl13 0.00237 0.00204 -0.00351
Cl14 -0.00029 0.00090 -0.00063
Cl15 0.00021 0.00015 -0.00169
Cl16 0.00009 -0.00106 -0.00092
Cl17 0.00317 0.01081 -0.00718
Cl18 0.00058 -0.00043 0.00114
Cl19 -0.00156 0.00076 0.00154
Cl20 -0.00061 0.00026 -0.00148
Cl21 -0.00047 0.00099 0.00037
Cl22 -0.01203 -0.03513 0.01672
Cl23 0.00005 -0.00055 -0.00080
Cl24 -0.00079 -0.00183 0.00028
Co1 -0.00076 -0.00053 -0.00026
Co2 -0.00163 0.00136 -0.00079
Co3 -0.00049 -0.00140 -0.00026
Co4 0.00044 -0.00036 0.00237
Tl1 -0.00151 0.00190 0.00145
Tl2 -0.00194 -0.00143 -0.00050
Tl3 0.00030 0.00031 0.00149
Tl4 0.00772 0.02449 0.00151
Rb1 0.00046 0.00066 -0.00008
Rb2 -0.00052 -0.00023 -0.00010
Rb3 -0.00062 0.00060 -0.00079
Rb4 0.00016 -0.00077 -0.00052
Cs1 -0.00046 0.00201 -0.00151
Cs2 0.00231 -0.00002 -0.00572
Cs3 0.00057 -0.00008 0.00046
Cs4 -0.00026 -0.00085 -0.00025

Cl23 moved by 0.01500 -0.00007 0.00013; energy -128232.655651
Cl1 -0.00020 0.00023 0.00046
Cl2 -0.00061 0.00000 -0.00091
Cl3 0.00089 -0.00040 -0.00048
Cl4 0.00393 -0.00242 0.00801
Cl5 0.00094 0.00002 0.00004
Cl6 0.00074 0.00004 0.00026
Cl7 0.00717 -0.00454 -0.00133
Cl8 0.00048 0.00074 0.00117
Cl9 0.00093 -0.00012 -0.00358
Cl10 0.00043 -0.00021 -0.00092
Cl11 0.00133 -0.00099 0.00096
Cl12 0.00450 0.00168 0.00040
Cl13 0.00027 0.00042 0.00017
Cl14 0.00031 0.00108 0.00014
Cl15 0.00122 0.00137 -0.00048
Cl16 0.00153 -0.00278 0.00313
Cl17 -0.00018 -0.00028 0.00006
Cl18 0.00897 0.00510 0.00152
Cl19 -0.00069 -0.00043 0.00093
Cl20 -0.00118 -0.00045 -0.00042
Cl21 0.00048 0.00056 0.00041
Cl22 -0.00050 -0.00066 -0.00088
Cl23 -0.11879 0.01189 -0.03211
Cl24 -0.00069 -0.00048 -0.00039
Co1 0.09426 -0.01367 0.02898
Co2 -0.00055 0.00035 -0.00011
Co3 -0.00066 0.00057 -0.00184
Co4 0.00076 -0.00043 -0.00035
Tl1 -0.00027 -0.00093 -0.00258
Tl2 -0.00295 -0.00029 -0.00113
Tl3 -0.00578 -0.00046 0.00076
Tl4 0.00073 0.00135 0.00189
Rb1 -0.00088 0.00051 0.00061
Rb2 0.00051 0.00145 -0.00044
Rb3 -0.00001 0.00040 0.00111
Rb4 0.00041 -0.00089 -0.00118
Cs1 -0.00013 -0.00063 -0.00038
Cs2 -0.00118 0.00046 -0.00011
Cs3 0.00327 0.00180 -0.00072
Cs4 0.00116 0.00103 -0.00069

Cl23 moved by -0.01500 0.00007 -0.00013; energy -128232.655687
Cl1 0.00105 0.00048 0.00032
Cl2 0.00020 0.00050 0.00044
Cl3 0.00014 0.00022 -0.00008
Cl4 -0.00152 0.00233 -0.00716
Cl5 -0.00123 -0.00063 0.00077
Cl6 0.00053 0.00086 0.00032
Cl7 -0.00781 0.00510 0.00125
Cl8 -0.00069 -0.00063 -0.00134
Cl9 -0.00004 -0.00070 0.00462
Cl10 -0.00060 0.00090 -0.00048
Cl11 -0.00048 0.00011 -0.00063
Cl12 -0.00350 -0.00172 -0.00022
Cl13 0.00066 -0.00125 -0.00064
Cl14 -0.00108 -0.00008 0.00007
Cl15 -0.00034 -0.00170 -0.00121
Cl16 -0.00147 0.00150 -0.00416
Cl17 0.00009 -0.00023 0.00050
Cl18 -0.00746 -0.00515 0.00080
Cl19 0.00059 -0.00030 -0.00020
Cl20 -0.00035 0.00032 -0.00033
Cl21 -0.00108 0.00026 -0.00003
Cl22 -0.00021 0.00009 0.00003
Cl23 0.11204 -0.01146 0.02836
Cl24 -0.00021 -0.00107 0.00009
Co1 -0.08893 0.01105 -0.02660
Co2 -0.00110 -0.00058 -0.00008
Co3 -0.00075 -0.00094 0.00148
Co4 -0.00002 0.00098 0.00010
Tl1 0.00010 0.00236 0.00263
Tl2 0.00062 -0.00018 0.00115
Tl3 0.00550 0.00145 0.00111
Tl4 -0.00072 0.00226 -0.00177
Rb1 0.00148 0.00057 -0.00067
Rb2 0.00030 -0.00070 0.00022
Rb3 -0.00038 -0.00037 -0.00022
Rb4 0.00029 -0.00017 -0.00009
Cs1 0.00051 0.00116 0.00072
Cs2 -0.00009 -0.00179 -0.00102
Cs3 -0.00182 -0.00214 0.00103
Cs4 -0.00221 -0.00069 0.00095

Cl23 moved by -0.00379 0.01451 0.00001; energy -128232.656286
Cl1 0.00098 0.00238 0.00205
Cl2 -0.00022 -0.00006 0.00055
Cl3 0.00015 0.00019 0.00003
Cl4 -0.00154 -0.00061 -0.00467
Cl5 -0.00032 -0.00036 0.00066
Cl6 0.00062 0.00079 -0.00045
Cl7 -0.00704 0.00296 0.00098
Cl8 0.00038 -0.00010 0.00044
Cl9 0.00028 -0.00095 0.00197
Cl10 0.00009 0.00193 -0.00022
Cl11 -0.00004 -0.00004 -0.00039
Cl12 -0.00062 -0.00147 -0.00014
Cl13 0.00044 -0.00045 -0.00026
Cl14 -0.00051 0.00097 -0.00004
Cl15 0.00173 0.00107 -0.00043
Cl16 -0.00171 0.00054 -0.00368
Cl17 -0.00005 0.00019 0.00020
Cl18 0.00193 -0.00160 0.00139
Cl19 0.00017 -0.00068 0.00022
Cl20 -0.00104 0.00070 -0.00046
Cl21 -0.00049 0.00054 0.00001
Cl22 -0.00040 -0.00008 -0.00006
Cl23 0.03977 -0.02401 0.01721
Cl24 -0.00040 -0.00103 -0.00062
Co1 -0.03573 0.01131 -0.01075
Co2 -0.00119 -0.00007 -0.00194
Co3 -0.00089 -0.00067 0.00130
Co4 0.00074 -0.00073 -0.00028
Tl1 -0.00011 0.00250 0.00094
Tl2 -0.00026 -0.00001 0.00041
Tl3 0.00227 0.00052 0.00091
Tl4 0.00005 0.00180 -0.00035
Rb1 0.00057 0.00084 -0.00002
Rb2 0.00062 -0.00080 0.00027
Rb3 -0.00010 -0.00034 -0.00015
Rb4 0.00014 -0.00055 -0.00035
Cs1 -0.00004 -0.00005 0.00012
Cs2 -0.00010 -0.00060 -0.00075
Cs3 0.00154 0.00325 -0.00147
Cs4 0.00033 0.00276 -0.00219

Cl23 moved by 0.00379 -0.01451 -0.00001; energy -128232.656298
Cl1 -0.00012 -0.00161 -0.00123
Cl2 -0.00023 0.00057 -0.00101
Cl3 0.00089 -0.00034 -0.00058
Cl4 0.00398 0.00056 0.00550
Cl5 0.00003 -0.00025 0.00016
Cl6 0.00068 0.00010 0.00101
Cl7 0.00639 -0.00240 -0.00109
Cl8 -0.00059 0.00018 -0.00062
Cl9 0.00059 0.00013 -0.00088
Cl10 -0.00026 -0.00122 -0.00118
Cl11 0.00091 -0.00082 0.00071
Cl12 0.00174 0.00145 0.00032
Cl13 0.00047 -0.00038 -0.00021
Cl14 -0.00028 0.00005 0.00026
Cl15 -0.00088 -0.00137 -0.00124
Cl16 0.00174 -0.00183 0.00266
Cl17 -0.00004 -0.00069 0.00037
Cl18 -0.00053 0.00143 0.00092
Cl19 -0.00029 -0.00008 0.00052
Cl20 -0.00051 -0.00084 -0.00029
Cl21 -0.00011 0.00029 0.00037
Cl22 -0.00031 -0.00050 -0.00079
Cl23 -0.04051 0.02263 -0.01863
Cl24 -0.00050 -0.00053 0.00031
Co1 0.03503 -0.01234 0.01086
Co2 -0.00042 -0.00018 0.00170
Co3 -0.00054 0.00030 -0.00166
Co4 0.00004 0.00125 0.00002
Tl1 -0.00004 -0.00106 -0.00090
Tl2 -0.00206 -0.00046 -0.00038
Tl3 -0.00254 0.00042 0.00095
Tl4 -0.00003 0.00182 0.00048
Rb1 0.00003 0.00024 -0.00005
Rb2 0.00018 0.00155 -0.00050
Rb3 -0.00030 0.00037 0.00104
Rb4 0.00055 -0.00051 -0.00092
Cs1 0.00041 0.00059 0.00022
Cs2 -0.00117 -0.00071 -0.00037
Cs3 0.00001 -0.00342 0.00166
Cs4 -0.00140 -0.00240 0.00247

Cl23 moved by -0.00328 -0.00759 0.01252; energy -128232.656301
Cl1 0.00052 0.00031 -0.00023
Cl2 -0.00011 0.00120 0.00054
Cl3 -0.00009 0.00021 0.00008
Cl4 0.00699 -0.00119 0.00640
Cl5 0.00029 -0.00010 0.00010
Cl6 0.00046 0.00003 0.00136
Cl7 0.00076 0.00039 -0.00138
Cl8 0.00046 0.00063 0.00063
Cl9 -0.00144 -0.00067 0.00633
Cl10 -0.00040 -0.00053 -0.00106
Cl11 0.00098 -0.00090 0.00073
Cl12 -0.00004 0.00008 -0.00031
Cl13 0.00042 0.00009 -0.00014
Cl14 -0.00045 0.00018 0.00007
Cl15 -0.00024 -0.00104 -0.00153
Cl16 0.00182 -0.00204 0.00170
Cl17 -0.00001 -0.00076 0.00053
Cl18 -0.00158 -0.00029 -0.00078
Cl19 0.00000 -0.00076 0.00080
Cl20 -0.00053 -0.00040 -0.00047
Cl21 -0.00055 0.00020 -0.00009
Cl22 -0.00013 0.00055 0.00023
Cl23 -0.00549 0.01672 -0.02862
Cl24 -0.00065 -0.00182 0.00054
Co1 0.00753 -0.00559 0.00876
Co2 -0.00144 -0.00147 -0.00007
Co3 -0.00074 0.00067 -0.00126
Co4 0.00003 0.00082 0.00021
Tl1 -0.00066 -0.00032 0.00078
Tl2 -0.00215 -0.00071 -0.00057
Tl3 0.00008 0.00103 0.00184
Tl4 -0.00009 0.00290 -0.00278
Rb1 0.00048 0.00052 -0.00001
Rb2 0.00013 0.00120 -0.00020
Rb3 -0.00004 -0.00024 0.00038
Rb4 0.00036 -0.00055 -0.00134
Cs1 0.00030 0.00058 0.00020
Cs2 -0.00072 -0.00107 0.00009
Cs3 -0.00107 -0.00405 0.00306
Cs4 -0.00300 -0.00380 0.00547

Cl23 moved by 0.00328 0.00759 -0.01252; energy -128232.656310
Cl1 0.00032 0.00039 0.00101
Cl2 -0.00034 -0.00067 -0.00099
Cl3 0.00114 -0.00036 -0.00064
Cl4 -0.00445 0.00110 -0.00552
Cl5 -0.00060 -0.00051 0.00073
Cl6 0.00082 0.00086 -0.00079
Cl7 -0.00152 0.00023 0.00128
Cl8 -0.00067 -0.00054 -0.00082
Cl9 0.00239 -0.00016 -0.00539
Cl10 0.00022 0.00125 -0.00034
Cl11 -0.00011 0.00003 -0.00040
Cl12 0.00116 -0.00009 0.00049
Cl13 0.00050 -0.00093 -0.00033
Cl14 -0.00033 0.00084 0.00015
Cl15 0.00111 0.00075 -0.00015
Cl16 -0.00179 0.00074 -0.00269
Cl17 -0.00008 0.00024 0.00003
Cl18 0.00298 0.00014 0.00310
Cl19 -0.00013 0.00000 -0.00007
Cl20 -0.00101 0.00026 -0.00028
Cl21 -0.00005 0.00063 0.00045
Cl22 -0.00058 -0.00113 -0.00110
Cl23 0.00578 -0.01758 0.02753
Cl24 -0.00025 0.00027 -0.00085
Co1 -0.00926 0.00432 -0.00913
Co2 -0.00018 0.00121 -0.00013
Co3 -0.00068 -0.00104 0.00088
Co4 0.00074 -0.00030 -0.00047
Tl1 0.00050 0.00174 -0.00075
Tl2 -0.00018 0.00024 0.00061
Tl3 -0.00033 -0.00009 0.00002
Tl4 0.00012 0.00072 0.00293
Rb1 0.00012 0.00057 -0.00007
Rb2 0.00067 -0.00045 -0.00002
Rb3 -0.00036 0.00027 0.00051
Rb4 0.00033 -0.00052 0.00006
Cs1 0.00008 -0.00004 0.00015
Cs2 -0.00048 -0.00031 -0.00123
Cs3 0.00265 0.00401 -0.00292
Cs4 0.00174 0.00389 -0.00487

Cl24 moved by 0.01500 -0.00007 0.00013; energy -128232.656347
Cl1 0.00056 0.00033 -0.00035
Cl2 -0.00054 -0.00009 -0.00045
Cl3 0.00264 -0.00491 -0.00190
Cl4 0.00176 0.00078 -0.00093
Cl5 -0.00005 -0.00035 0.00070
Cl6 0.00327 -0.00098 0.00036
Cl7 -0.00056 0.00045 -0.00048
Cl8 0.00041 0.00034 -0.00005
Cl9 -0.00035 0.00311 -0.00285
Cl10 -0.00018 0.00040 -0.00048
Cl11 0.00545 -0.00023 0.00024
Cl12 0.00078 -0.00012 0.00034
Cl13 0.00084 -0.00018 -0.00009
Cl14 0.00022 0.00101 0.00066
Cl15 0.00065 -0.00004 -0.00067
Cl16 0.00070 -0.00066 -0.00076
Cl17 -0.00103 0.00084 0.00400
Cl18 0.00050 0.00001 0.00113
Cl19 0.00555 0.00074 0.00062
Cl20 -0.00073 -0.00008 -0.00009
Cl21 -0.00013 0.00039 0.00029
Cl22 -0.00084 -0.00109 -0.00065
Cl23 -0.00035 -0.00039 -0.00095
Cl24 -0.02485 -0.01792 -0.00427
Co1 -0.00026 -0.00072 0.00112
Co2 -0.00173 0.00079 0.00080
Co3 -0.00384 0.00124 0.00005
Co4 -0.00021 -0.00023 -0.00054
Tl1 -0.00072 0.00004 0.00026
Tl2 -0.00193 -0.00061 0.00001
Tl3 -0.00021 0.00049 0.00043
Tl4 0.00946 0.01772 0.00484
Rb1 0.00086 0.00072 -0.00032
Rb2 0.00006 0.00080 0.00140
Rb3 0.00005 -0.00011 0.00035
Rb4 0.00066 0.00004 -0.00039
Cs1 -0.00013 -0.00012 -0.00032
Cs2 -0.00064 -0.00088 -0.00058
Cs3 0.00341 -0.00001 -0.00282
Cs4 0.00146 -0.00049 0.00232

Cl24 moved by -0.01500 0.00007 -0.00013; energy -128232.656362
Cl1 0.00030 0.00041 0.00113
Cl2 0.00014 0.00056 -0.00003
Cl3 -0.00159 0.00465 0.00132
Cl4 0.00067 -0.00085 0.00178
Cl5 -0.00025 -0.00026 0.00012
Cl6 -0.00207 0.00195 0.00022
Cl7 -0.00013 0.00017 0.00040
Cl8 -0.00059 -0.00021 -0.00012
Cl9 0.00127 -0.00389 0.00390
Cl10 0.00000 0.00030 -0.00092
Cl11 -0.00447 -0.00065 0.00009
Cl12 0.00035 0.00011 -0.00016
Cl13 0.00010 -0.00064 -0.00037
Cl14 -0.00096 -0.00003 -0.00045
Cl15 0.00022 -0.00029 -0.00102
Cl16 -0.00061 -0.00068 -0.00020
Cl17 0.00097 -0.00133 -0.00341
Cl18 0.00090 -0.00009 0.00118
Cl19 -0.00577 -0.00152 0.00008
Cl20 -0.00079 -0.00003 -0.00064
Cl21 -0.00046 0.00044 0.00008
Cl22 0.00014 0.00052 -0.00020
Cl23 0.00013 -0.00036 -0.00034
Cl24 0.02372 0.01651 0.00394
Co1 -0.00102 -0.00072 -0.00127
Co2 0.00002 -0.00101 -0.00099
Co3 0.00246 -0.00162 -0.00044
Co4 0.00092 0.00081 0.00030
Tl1 0.00057 0.00139 -0.00022
Tl2 -0.00041 0.00012 0.00002
Tl3 -0.00006 0.00047 0.00142
Tl4 -0.00928 -0.01429 -0.00475
Rb1 -0.00020 0.00031 0.00031
Rb2 0.00075 -0.00004 -0.00162
Rb3 -0.00046 0.00014 0.00055
Rb4 0.00004 -0.00106 -0.00088
Cs1 0.00049 0.00066 0.00068
Cs2 -0.00057 -0.00048 -0.00057
Cs3 -0.00198 -0.00037 0.00326
Cs4 -0.00251 0.00090 -0.00217

Cl24 moved by -0.00379 0.01451 0.00001; energy -128232.656052
Cl1 0.00019 0.00062 0.00158
Cl2 0.00011 0.00230 -0.00062
Cl3 -0.00736 0.00872 0.00273
Cl4 0.00227 0.00099 -0.00203
Cl5 -0.00008 0.00042 -0.00002
Cl6 -0.00304 0.00088 0.00027
Cl7 -0.00099 0.00064 -0.00102
Cl8 -0.00066 0.00125 -0.00022
Cl9 0.00462 0.00963 -0.01016
Cl10 0.00003 0.00150 0.00008
Cl11 0.00133 -0.00138 0.00011
Cl12 0.00026 -0.00006 -0.00042
Cl13 0.00097 0.00024 0.00021
Cl14 0.00048 0.00078 0.00114
Cl15 0.00086 -0.00041 -0.00069
Cl16 -0.00020 -0.00136 -0.00039
Cl17 0.00165 0.00072 0.01002
Cl18 0.00080 -0.00008 0.00082
Cl19 0.00322 -0.00206 0.00004
Cl20 -0.00102 0.00013 0.00058
Cl21 -0.00053 0.00025 0.00015
Cl22 -0.00102 -0.00254 -0.00087
Cl23 0.00025 -0.00054 -0.00180
Cl24 -0.01069 -0.06852 -0.00939
Co1 -0.00055 -0.00080 0.00259
Co2 0.00012 -0.00396 -0.00164
Co3 -0.00054 0.00282 -0.00023
Co4 -0.00036 -0.00015 -0.00132
Tl1 -0.00148 0.00003 0.00017
Tl2 -0.00128 -0.00086 0.00043
Tl3 0.00002 -0.00051 0.00132
Tl4 0.01247 0.04650 0.01124
Rb1 -0.00046 0.00326 -0.00074
Rb2 0.00087 0.00176 -0.00002
Rb3 0.00021 -0.00190 0.00002
Rb4 0.00050 0.00021 -0.00024
Cs1 -0.00039 -0.00001 -0.00041
Cs2 -0.00053 -0.00153 -0.00105
Cs3 0.00096 0.00132 -0.00068
Cs4 -0.00101 0.00169 0.00045

Cl24 moved by 0.00379 -0.01451 -0.00001; energy -128232.656058
Cl1 0.00067 0.00011 -0.00082
Cl2 -0.00051 -0.00182 0.00014
Cl3 0.00862 -0.00915 -0.00336
Cl4 0.00017 -0.00107 0.00288
Cl5 -0.00023 -0.00102 0.00084
Cl6 0.00422 0.00003 0.00031
Cl7 0.00030 -0.00002 0.00095
Cl8 0.00049 -0.00111 0.00005
Cl9 -0.00383 -0.01063 0.01150
Cl10 -0.00020 -0.00079 -0.00147
Cl11 -0.00053 0.00047 0.00022
Cl12 0.00086 0.00005 0.00060
Cl13 -0.00002 -0.00106 -0.00068
Cl14 -0.00123 0.00019 -0.00094
Cl15 0.00001 0.00007 -0.00100
Cl16 0.00029 0.00002 -0.00058
Cl17 -0.00175 -0.00119 -0.00959
Cl18 0.00060 0.00000 0.00149
Cl19 -0.00331 0.00136 0.00068
Cl20 -0.00050 -0.00025 -0.00132
Cl21 -0.00007 0.00058 0.00023
Cl22 0.00035 0.00210 0.00005
Cl23 -0.00048 -0.00021 0.00052
Cl24 0.01084 0.06981 0.00993
Co1 -0.00073 -0.00066 -0.00276
Co2 -0.00184 0.00376 0.00147
Co3 -0.00082 -0.00318 -0.00014
Co4 0.00107 0.00074 0.00108
Tl1 0.00135 0.00139 -0.00011
Tl2 -0.00107 0.00038 -0.00040
Tl3 -0.00030 0.00145 0.00052
Tl4 -0.01375 -0.04574 -0.01208
Rb1 0.00114 -0.00224 0.00075
Rb2 -0.00005 -0.00101 -0.00023
Rb3 -0.00062 0.00194 0.00088
Rb4 0.00029 -0.00104 -0.00099
Cs1 0.00075 0.00055 0.00076
Cs2 -0.00067 0.00017 -0.00009
Cs3 0.00050 -0.00171 0.00101
Cs4 -0.00005 -0.00128 -0.00031

Cl24 moved by -0.00328 -0.00759 0.01252; energy -128232.656304
Cl1 0.00039 0.00043 0.00081
Cl2 -0.00034 -0.00062 -0.00022
Cl3 0.00206 -0.00114 -0.00151
Cl4 -0.00018 -0.00175 0.00280
Cl5 -0.00015 -0.00068 0.00048
Cl6 0.00114 0.00081 -0.00034
Cl7 -0.00001 0.00003 0.00082
Cl8 -0.00010 -0.00042 -0.00016
Cl9 -0.00310 -0.01158 0.00750
Cl10 0.00010 0.00048 -0.00072
Cl11 -0.00156 -0.00011 -0.00024
Cl12 0.00094 -0.00018 0.00066
Cl13 0.00022 -0.00075 -0.00047
Cl14 -0.00032 0.00083 -0.00002
Cl15 0.00041 -0.00009 -0.00048
Cl16 -0.00016 -0.00041 -0.00076
Cl17 0.00129 0.00312 0.00220
Cl18 0.00068 -0.00040 0.00194
Cl19 -0.00209 -0.00002 -0.00039
Cl20 -0.00099 0.00009 -0.00029
Cl21 -0.00010 0.00047 0.00053
Cl22 -0.00005 0.00064 -0.00094
Cl23 -0.00043 -0.00074 0.00044
Cl24 0.01057 0.03246 -0.01517
Co1 -0.00057 -0.00017 -0.00254
Co2 -0.00072 0.00113 -0.00017
Co3 0.00017 -0.00169 0.00044
Co4 0.00057 0.00015 -0.00006
Tl1 0.00111 0.00144 0.00003
Tl2 -0.00078 0.00017 0.00005
Tl3 -0.00073 0.00061 0.00014
Tl4 -0.00657 -0.01816 -0.00065
Rb1 0.00027 -0.00076 0.00103
Rb2 0.00169 -0.00054 -0.00146
Rb3 -0.00045 0.00106 0.00082
Rb4 0.00013 -0.00125 -0.00047
Cs1 -0.00003 0.00008 0.00021
Cs2 -0.00043 -0.00071 -0.00087
Cs3 -0.00228 -0.00092 0.00499
Cs4 0.00043 -0.00092 0.00204

Cl24 moved by 0.00328 0.00759 -0.01252; energy -128232.656294
Cl1 0.00047 0.00031 -0.00002
Cl2 -0.00005 0.00111 -0.00026
Cl3 -0.00106 0.00099 0.00096
Cl4 0.00265 0.00171 -0.00199
Cl5 -0.00015 0.00007 0.00034
Cl6 0.00013 0.00009 0.00092
Cl7 -0.00068 0.00059 -0.00090
Cl8 -0.00008 0.00056 0.00000
Cl9 0.00391 0.01050 -0.00632
Cl10 -0.00027 0.00023 -0.00068
Cl11 0.00242 -0.00080 0.00059
Cl12 0.00018 0.00017 -0.00048
Cl13 0.00072 -0.00008 0.00001
Cl14 -0.00043 0.00015 0.00022
Cl15 0.00046 -0.00025 -0.00120
Cl16 0.00025 -0.00093 -0.00021
Cl17 -0.00139 -0.00367 -0.00158
Cl18 0.00073 0.00032 0.00037
Cl19 0.00201 -0.00069 0.00109
Cl20 -0.00054 -0.00020 -0.00044
Cl21 -0.00050 0.00036 -0.00016
Cl22 -0.00066 -0.00122 0.00008
Cl23 0.00020 -0.00001 -0.00172
Cl24 -0.01118 -0.03373 0.01489
Co1 -0.00071 -0.00128 0.00238
Co2 -0.00098 -0.00137 -0.00003
Co3 -0.00155 0.00131 -0.00081
Co4 0.00014 0.00044 -0.00018
Tl1 -0.00124 -0.00001 0.00002
Tl2 -0.00157 -0.00065 -0.00003
Tl3 0.00045 0.00035 0.00172
Tl4 0.00654 0.02160 0.00048
Rb1 0.00041 0.00178 -0.00104
Rb2 -0.00088 0.00131 0.00123
Rb3 0.00005 -0.00102 0.00008
Rb4 0.00057 0.00022 -0.00080
Cs1 0.00039 0.00045 0.00014
Cs2 -0.00078 -0.00066 -0.00028
Cs3 0.00357 0.00057 -0.00442
Cs4 -0.00156 0.00138 -0.00199

Co1 moved by 0.01500 -0.00007 0.00013; energy -128232.655331
Cl1 0.00134 0.00170 0.00059
Cl2 -0.00025 0.00082 0.00107
Cl3 0.00074 0.00021 -0.00009
Cl4 0.00830 0.00207 -0.00347
Cl5 -0.00155 -0.00031 0.00120
Cl6 0.00025 0.00092 0.00025
Cl7 0.01473 -0.02047 -0.01196
Cl8 0.00007 -0.00031 -0.00098
Cl9 0.00093 -0.00020 0.00021
Cl10 -0.00078 0.00103 -0.00033
Cl11 0.00069 -0.00029 -0.00004
Cl12 -0.00255 -0.00035 -0.00023
Cl13 0.00069 -0.00124 -0.00076
Cl14 -0.00154 -0.00072 0.00037
Cl15 -0.00085 -0.00110 -0.00117
Cl16 -0.00076 0.00021 -0.00197
Cl17 -0.00013 -0.00056 0.00041
Cl18 0.04261 0.04761 -0.00800
Cl19 0.00018 -0.00033 -0.00032
Cl20 -0.00031 0.00051 -0.00041
Cl21 -0.00134 0.00057 -0.00035
Cl22 -0.00071 -0.00079 -0.00067
Cl23 0.08816 -0.01261 0.02456
Cl24 -0.00007 -0.00056 0.00013
Co1 -0.15927 -0.01656 -0.00167
Co2 -0.00139 -0.00130 -0.00104
Co3 -0.00080 -0.00082 0.00105
Co4 0.00038 0.00163 0.00003
Tl1 0.00211 0.00310 0.00451
Tl2 -0.00051 -0.00116 0.00378
Tl3 0.00751 -0.00155 0.00018
Tl4 0.00010 0.00193 0.00036
Rb1 0.00209 0.00092 -0.00257
Rb2 -0.00055 -0.00047 0.00107
Rb3 -0.00064 -0.00041 -0.00116
Rb4 0.00036 -0.00047 -0.00123
Cs1 0.00045 0.00211 0.00156
Cs2 0.00197 -0.00238 -0.00097
Cs3 -0.00194 -0.00295 0.00096
Cs4 0.00228 0.00255 -0.00289

Co1 moved by -0.01500 0.00007 -0.00013; energy -128232.655323
Cl1 -0.00050 -0.00098 0.00019
Cl2 -0.00018 -0.00032 -0.00154
Cl3 0.00030 -0.00038 -0.00047
Cl4 -0.00575 -0.00197 0.00366
Cl5 0.00125 -0.00029 -0.00038
Cl6 0.00103 -0.00002 0.00032
Cl7 -0.01525 0.02033 0.01145
Cl8 -0.00027 0.00042 0.00081
Cl9 -0.00005 -0.00061 0.00086
Cl10 0.00062 -0.00035 -0.00107
Cl11 0.00018 -0.00059 0.00038
Cl12 0.00366 0.00035 0.00042
Cl13 0.00023 0.00041 0.00029
Cl14 0.00077 0.00173 -0.00015
Cl15 0.00172 0.00080 -0.00050
Cl16 0.00085 -0.00154 0.00102
Cl17 0.00004 0.00004 0.00015
Cl18 -0.04024 -0.04546 0.00986
Cl19 -0.00029 -0.00041 0.00105
Cl20 -0.00123 -0.00064 -0.00034
Cl21 0.00076 0.00027 0.00073
Cl22 0.00000 0.00020 -0.00019
Cl23 -0.09506 0.01308 -0.02832
Cl24 -0.00084 -0.00099 -0.00044
Co1 0.16350 0.01227 0.00555
Co2 -0.00024 0.00106 0.00083
Co3 -0.00062 0.00044 -0.00143
Co4 0.00038 -0.00109 -0.00029
Tl1 -0.00226 -0.00166 -0.00446
Tl2 -0.00184 0.00069 -0.00373
Tl3 -0.00784 0.00246 0.00165
Tl4 -0.00008 0.00169 -0.00021
Rb1 -0.00149 0.00016 0.00250
Rb2 0.00136 0.00124 -0.00129
Rb3 0.00024 0.00044 0.00206
Rb4 0.00034 -0.00059 -0.00006
Cs1 -0.00008 -0.00159 -0.00122
Cs2 -0.00319 0.00101 -0.00017
Cs3 0.00342 0.00258 -0.00064
Cs4 -0.00333 -0.00219 0.00314

Co1 moved by -0.00379 0.01451 0.00001; energy -128232.655551
Cl1 0.00142 -0.00178 -0.00099
Cl2 0.00003 0.00092 -0.00132
Cl3 0.00072 -0.00043 -0.00045
Cl4 0.00227 0.01319 -0.02103
Cl5 0.00208 0.00026 -0.00129
Cl6 0.00078 -0.00014 0.00067
Cl7 -0.01612 0.04503 0.02259
Cl8 0.00020 0.00041 -0.00116
Cl9 0.00048 0.00010 0.00091
Cl10 0.00100 -0.00332 -0.00149
Cl11 0.00080 -0.00053 0.00077
Cl12 0.00256 0.00343 0.00076
Cl13 0.00014 -0.00028 -0.00006
Cl14 -0.00126 -0.00125 0.00073
Cl15 0.00106 -0.00004 -0.00096
Cl16 0.00030 -0.00084 0.00032
Cl17 -0.00046 -0.00074 0.00050
Cl18 0.03629 0.05281 -0.00844
Cl19 -0.00017 -0.00068 0.00056
Cl20 -0.00163 -0.00153 -0.00062
Cl21 0.00160 -0.00032 0.00155
Cl22 -0.00051 -0.00024 -0.00071
Cl23 -0.03527 0.01140 -0.01090
Cl24 -0.00055 -0.00089 0.00037
Co1 0.02355 -0.12870 0.02389
Co2 -0.00177 -0.00006 0.00259
Co3 -0.00104 0.00044 -0.00138
Co4 0.00181 0.00144 0.00008
Tl1 -0.00106 -0.00078 -0.00161
Tl2 -0.00280 -0.00234 -0.00053
Tl3 -0.01571 0.00224 0.00093
Tl4 -0.00004 0.00233 -0.00026
Rb1 0.00122 -0.00087 -0.00186
Rb2 0.00058 0.00453 -0.00263
Rb3 0.00044 0.00095 0.00313
Rb4 0.00023 -0.00046 -0.00116
Cs1 0.00064 0.00363 0.00126
Cs2 -0.00083 0.00008 -0.00025
Cs3 -0.00093 0.00372 -0.00324
Cs4 -0.00006 -0.00070 0.00074

Co1 moved by 0.00379 -0.01451 -0.00001; energy -128232.655554
Cl1 -0.00056 0.00248 0.00175
Cl2 -0.00046 -0.00041 0.00086
Cl3 0.00034 0.00026 -0.00012
Cl4 0.00013 -0.01299 0.02189
Cl5 -0.00238 -0.00086 0.00209
Cl6 0.00051 0.00104 -0.00009
Cl7 0.01748 -0.04767 -0.02482
Cl8 -0.00041 -0.00031 0.00097
Cl9 0.00040 -0.00092 0.00015
Cl10 -0.00117 0.00400 0.00008
Cl11 0.00007 -0.00035 -0.00044
Cl12 -0.00144 -0.00343 -0.00058
Cl13 0.00079 -0.00056 -0.00040
Cl14 0.00049 0.00226 -0.00052
Cl15 -0.00019 -0.00026 -0.00072
Cl16 -0.00022 -0.00048 -0.00128
Cl17 0.00038 0.00023 0.00006
Cl18 -0.03279 -0.05133 0.01026
Cl19 0.00005 -0.00006 0.00017
Cl20 0.00010 0.00140 -0.00013
Cl21 -0.00220 0.00114 -0.00117
Cl22 -0.00020 -0.00034 -0.00015
Cl23 0.03453 -0.01245 0.00951
Cl24 -0.00035 -0.00066 -0.00067
Co1 -0.02843 0.12900 -0.02123
Co2 0.00012 -0.00018 -0.00276
Co3 -0.00038 -0.00082 0.00100
Co4 -0.00107 -0.00089 -0.00034
Tl1 0.00093 0.00222 0.00168
Tl2 0.00045 0.00188 0.00054
Tl3 0.01546 -0.00130 0.00091
Tl4 0.00005 0.00128 0.00042
Rb1 -0.00062 0.00195 0.00180
Rb2 0.00023 -0.00381 0.00243
Rb3 -0.00084 -0.00092 -0.00224
Rb4 0.00047 -0.00060 -0.00012
Cs1 -0.00026 -0.00310 -0.00091
Cs2 -0.00039 -0.00146 -0.00089
Cs3 0.00238 -0.00407 0.00353
Cs4 -0.00096 0.00109 -0.00053

Co1 moved by -0.00328 -0.00759 0.01252; energy -128232.655401
Cl1 -0.00036 0.00080 0.00194
Cl2 0.00060 -0.00136 -0.00051
Cl3 0.00111 -0.00028 -0.00079
Cl4 -0.00827 -0.02876 0.08311
Cl5 -0.00025 -0.00071 -0.00015
Cl6 0.00005 0.00124 -0.00099
Cl7 -0.00335 0.00126 0.00590
Cl8 -0.00032 -0.00168 -0.00026
Cl9 0.00016 0.00023 -0.00393
Cl10 0.00037 0.00094 -0.00094
Cl11 -0.00161 0.00080 -0.00119
Cl12 0.00095 -0.00172 0.00066
Cl13 0.00037 -0.00060 -0.00146
Cl14 0.00049 0.00200 -0.00070
Cl15 0.00070 -0.00018 -0.00067
Cl16 0.00004 -0.00053 -0.00120
Cl17 0.00042 0.00042 0.00069
Cl18 -0.03895 -0.05293 0.01671
Cl19 -0.00071 0.00031 0.00042
Cl20 -0.00088 0.00026 -0.00029
Cl21 -0.00056 0.00084 0.00178
Cl22 -0.00066 -0.00185 -0.00118
Cl23 0.00949 -0.00554 0.00865
Cl24 0.00048 0.00178 -0.00117
Co1 0.03922 0.09058 -0.11791
Co2 -0.00093 0.00235 -0.00108
Co3 0.00076 -0.00146 0.00079
Co4 -0.00025 -0.00085 0.00064
Tl1 0.00064 0.00131 0.00081
Tl2 0.00612 0.00219 0.00179
Tl3 -0.00097 0.00167 0.00057
Tl4 -0.00058 -0.00029 0.00390
Rb1 -0.00181 0.00021 0.00295
Rb2 0.00140 -0.00398 -0.00085
Rb3 -0.00033 0.00073 0.00116
Rb4 -0.00021 0.00006 0.00306
Cs1 0.00001 -0.00214 -0.00144
Cs2 -0.00132 -0.00102 -0.00117
Cs3 0.00317 -0.00327 0.00279
Cs4 -0.00426 -0.00084 -0.00045

Co1 moved by 0.00328 0.00759 -0.01252; energy -128232.655412
Cl1 0.00121 -0.00007 -0.00116
Cl2 -0.00103 0.00185 0.00004
Cl3 -0.00008 0.00012 0.00024
Cl4 0.01050 0.02686 -0.07580
Cl5 -0.00004 0.00011 0.00097
Cl6 0.00123 -0.00034 0.00156
Cl7 0.00245 -0.00030 -0.00573
Cl8 0.00012 0.00178 0.00008
Cl9 0.00073 -0.00105 0.00509
Cl10 -0.00053 -0.00025 -0.00047
Cl11 0.00247 -0.00168 0.00152
Cl12 0.00017 0.00171 -0.00048
Cl13 0.00055 -0.00023 0.00099
Cl14 -0.00126 -0.00099 0.00091
Cl15 0.00017 -0.00012 -0.00101
Cl16 0.00004 -0.00080 0.00023
Cl17 -0.00051 -0.00093 -0.00012
Cl18 0.04246 0.05534 -0.01431
Cl19 0.00061 -0.00106 0.00030
Cl20 -0.00066 -0.00039 -0.00046
Cl21 -0.00003 -0.00001 -0.00140
Cl22 -0.00005 0.00128 0.00034
Cl23 -0.00914 0.00463 -0.00960
Cl24 -0.00139 -0.00335 0.00086
Co1 -0.04276 -0.09290 0.11061
Co2 -0.00071 -0.00259 0.00087
Co3 -0.00217 0.00108 -0.00117
Co4 0.00100 0.00140 -0.00089
Tl1 -0.00078 0.00012 -0.00073
Tl2 -0.00845 -0.00265 -0.00177
Tl3 0.00064 -0.00071 0.00128
Tl4 0.00060 0.00392 -0.00381
Rb1 0.00243 0.00088 -0.00302
Rb2 -0.00059 0.00471 0.00062
Rb3 -0.00007 -0.00070 -0.00026
Rb4 0.00090 -0.00112 -0.00433
Cs1 0.00036 0.00266 0.00177
Cs2 0.00011 -0.00036 0.00002
Cs3 -0.00172 0.00293 -0.00247
Cs4 0.00321 0.00122 0.00066

Co2 moved by 0.01500 -0.00007 0.00013; energy -128232.655273
Cl1 0.00769 0.00292 -0.00493
Cl2 0.03808 0.04212 -0.00750
Cl3 0.01642 -0.02119 -0.01193
Cl4 0.00198 0.00126 0.00070
Cl5 0.00059 -0.00014 0.00008
Cl6 -0.00069 -0.00058 0.00033
Cl7 -0.00014 0.00055 0.00014
Cl8 0.09831 -0.01694 0.02863
Cl9 -0.00114 -0.00048 0.00143
Cl10 0.00025 0.00062 -0.00034
Cl11 0.00095 0.00032 0.00002
Cl12 0.00015 -0.00065 -0.00018
Cl13 -0.00052 0.00067 -0.00180
Cl14 -0.00049 0.00098 0.00018
Cl15 0.00076 -0.00009 -0.00162
Cl16 0.00032 -0.00149 -0.00066
Cl17 -0.00123 -0.00004 -0.00029
Cl18 0.00061 0.00052 0.00237
Cl19 -0.00150 -0.00126 0.00012
Cl20 -0.00078 -0.00010 -0.00059
Cl21 -0.00039 0.00022 0.00042
Cl22 -0.00354 -0.00074 -0.00059
Cl23 0.00017 -0.00070 -0.00151
Cl24 -0.00133 0.00002 0.00025
Co1 -0.00124 -0.00182 -0.00105
Co2 -0.16865 -0.00673 -0.00747
Co3 -0.00076 0.00110 -0.00018
Co4 0.00023 -0.00030 0.00129
Tl1 0.00233 0.00341 0.00522
Tl2 0.00117 -0.00254 -0.00022
Tl3 -0.00011 0.00068 0.00114
Tl4 0.00873 0.00004 -0.00058
Rb1 -0.00021 0.00002 -0.00175
Rb2 -0.00055 -0.00050 0.00123
Rb3 0.00174 0.00047 -0.00198
Rb4 -0.00262 -0.00308 -0.00008
Cs1 0.00308 0.00257 -0.00281
Cs2 0.00161 -0.00090 0.00357
Cs3 0.00083 -0.00019 -0.00054
Cs4 -0.00012 0.00198 0.00151

Co2 moved by -0.01500 0.00007 -0.00013; energy -128232.655325
Cl1 -0.00699 -0.00240 0.00637
Cl2 -0.03938 -0.04371 0.00743
Cl3 -0.01566 0.02192 0.01187
Cl4 0.00047 -0.00133 0.00016
Cl5 -0.00088 -0.00047 0.00074
Cl6 0.00197 0.00147 0.00024
Cl7 -0.00057 0.00004 -0.00024
Cl8 -0.09173 0.01559 -0.02622
Cl9 0.00202 -0.00034 -0.00036
Cl10 -0.00042 0.00008 -0.00107
Cl11 -0.00007 -0.00120 0.00031
Cl12 0.00098 0.00065 0.00037
Cl13 0.00143 -0.00150 0.00133
Cl14 -0.00029 0.00003 0.00005
Cl15 0.00012 -0.00022 -0.00006
Cl16 -0.00025 0.00017 -0.00029
Cl17 0.00113 -0.00048 0.00085
Cl18 0.00083 -0.00062 -0.00005
Cl19 0.00138 0.00050 0.00061
Cl20 -0.00077 -0.00004 -0.00017
Cl21 -0.00020 0.00061 -0.00006
Cl22 0.00285 0.00015 -0.00027
Cl23 -0.00038 -0.00002 0.00025
Cl24 0.00042 -0.00155 -0.00055
Co1 -0.00010 0.00040 0.00090
Co2 0.16149 0.00931 0.00318
Co3 -0.00066 -0.00147 -0.00020
Co4 0.00054 0.00085 -0.00154
Tl1 -0.00246 -0.00198 -0.00516
Tl2 -0.00350 0.00207 0.00025
Tl3 -0.00017 0.00027 0.00070
Tl4 -0.00866 0.00362 0.00074
Rb1 0.00081 0.00106 0.00168
Rb2 0.00136 0.00124 -0.00145
Rb3 -0.00214 -0.00045 0.00289
Rb4 0.00330 0.00201 -0.00119
Cs1 -0.00269 -0.00202 0.00313
Cs2 -0.00283 -0.00048 -0.00476
Cs3 0.00063 -0.00018 0.00087
Cs4 -0.00091 -0.00160 -0.00129

Co2 moved by -0.00379 0.01451 0.00001; energy -128232.655535
Cl1 0.00142 0.01552 -0.02461
Cl2 0.03080 0.04944 -0.00844
Cl3 -0.01850 0.04697 0.02309
Cl4 0.00250 -0.00195 -0.00090
Cl5 -0.00022 0.00030 0.00097
Cl6 -0.00018 -0.00128 0.00090
Cl7 -0.00025 -0.00005 -0.00022
Cl8 -0.03859 0.01381 -0.01125
Cl9 0.00278 0.00022 -0.00123
Cl10 -0.00018 0.00012 -0.00017
Cl11 -0.00039 -0.00205 0.00016
Cl12 0.00038 -0.00002 -0.00009
Cl13 0.00078 -0.00069 0.00055
Cl14 -0.00042 -0.00002 0.00034
Cl15 0.00035 -0.00055 -0.00059
Cl16 -0.00029 -0.00046 -0.00050
Cl17 0.00190 -0.00103 0.00158
Cl18 0.00100 0.00066 0.00013
Cl19 0.00059 -0.00027 0.00019
Cl20 -0.00036 -0.00035 0.00043
Cl21 -0.00072 -0.00017 0.00042
Cl22 0.00157 0.00304 0.00015
Cl23 0.00029 -0.00010 -0.00173
Cl24 0.00063 -0.00459 -0.00078
Co1 -0.00169 -0.00067 0.00256
Co2 0.03397 -0.12975 0.02606
Co3 0.00053 0.00107 0.00003
Co4 0.00001 0.00091 -0.00135
Tl1 -0.00118 -0.00105 -0.00210
Tl2 -0.00175 0.00086 -0.00009
Tl3 -0.00009 0.00117 0.00040
Tl4 -0.01586 0.00330 0.00010
Rb1 0.00096 0.00148 0.00269
Rb2 0.00052 0.00452 -0.00255
Rb3 0.00080 -0.00129 -0.00138
Rb4 -0.00124 0.00335 -0.00395
Cs1 0.00091 -0.00060 0.00080
Cs2 -0.00122 -0.00311 -0.00040
Cs3 0.00052 -0.00014 -0.00036
Cs4 -0.00012 0.00347 0.00114

Co2 moved by 0.00379 -0.01451 -0.00001; energy -128232.655544
Cl1 -0.00050 -0.01507 0.02524
Cl2 -0.03324 -0.05055 0.00843
Cl3 0.01733 -0.04396 -0.02165
Cl4 -0.00008 0.00189 0.00177
Cl5 -0.00008 -0.00092 -0.00014
Cl6 0.00146 0.00216 -0.00033
Cl7 -0.00046 0.00064 0.00013
Cl8 0.03909 -0.01337 0.01126
Cl9 -0.00189 -0.00104 0.00231
Cl10 0.00001 0.00058 -0.00123
Cl11 0.00125 0.00117 0.00017
Cl12 0.00075 0.00001 0.00027
Cl13 0.00013 -0.00015 -0.00102
Cl14 -0.00036 0.00102 -0.00013
Cl15 0.00053 0.00025 -0.00108
Cl16 0.00037 -0.00086 -0.00046
Cl17 -0.00198 0.00052 -0.00103
Cl18 0.00043 -0.00077 0.00219
Cl19 -0.00071 -0.00047 0.00054
Cl20 -0.00118 0.00021 -0.00118
Cl21 0.00012 0.00099 -0.00005
Cl22 -0.00228 -0.00362 -0.00101
Cl23 -0.00049 -0.00061 0.00048
Cl24 -0.00154 0.00307 0.00048
Co1 0.00036 -0.00075 -0.00274
Co2 -0.03215 0.12786 -0.02882
Co3 -0.00194 -0.00144 -0.00041
Co4 0.00075 -0.00036 0.00109
Tl1 0.00103 0.00247 0.00215
Tl2 -0.00057 -0.00131 0.00012
Tl3 -0.00018 -0.00022 0.00143
Tl4 0.01586 0.00033 0.00005
Rb1 -0.00037 -0.00039 -0.00274
Rb2 0.00028 -0.00374 0.00230
Rb3 -0.00120 0.00133 0.00227
Rb4 0.00195 -0.00444 0.00271
Cs1 -0.00056 0.00113 -0.00045
Cs2 0.00003 0.00173 -0.00073
Cs3 0.00094 -0.00022 0.00070
Cs4 -0.00092 -0.00309 -0.00092

Co2 moved by -0.00328 -0.00759 0.01252; energy -128232.655408
Cl1 -0.00785 -0.02976 0.08084
Cl2 -0.03873 -0.05204 0.01444
Cl3 -0.00237 0.00027 0.00495
Cl4 0.00050 0.00041 0.00199
Cl5 -0.00042 0.00035 -0.00456
Cl6 0.00144 0.00185 -0.00042
Cl7 0.00035 0.00011 -0.00061
Cl8 0.01139 -0.00548 0.00936
Cl9 0.00025 -0.00092 0.00009
Cl10 0.00088 0.00303 -0.00180
Cl11 0.00048 -0.00002 0.00027
Cl12 0.00033 -0.00136 -0.00081
Cl13 0.00048 -0.00040 -0.00076
Cl14 -0.00049 0.00085 -0.00064
Cl15 -0.00026 0.00057 -0.00083
Cl16 -0.00023 -0.00089 -0.00119
Cl17 -0.00020 0.00005 0.00169
Cl18 0.00153 -0.00168 0.00081
Cl19 0.00018 -0.00039 0.00065
Cl20 -0.00258 0.00106 -0.00176
Cl21 0.00021 0.00135 0.00041
Cl22 -0.00002 -0.00199 0.00002
Cl23 -0.00042 -0.00195 -0.00067
Cl24 0.00003 -0.00018 -0.00053
Co1 -0.00071 0.00177 -0.00102
Co2 0.03724 0.09338 -0.11307
Co3 -0.00119 -0.00122 0.00029
Co4 0.00185 -0.00072 0.00072
Tl1 0.00084 0.00131 0.00079
Tl2 -0.00157 -0.00082 -0.00029
Tl3 -0.00098 -0.00210 0.00533
Tl4 -0.00053 0.00303 -0.00018
Rb1 0.00001 0.00128 0.00056
Rb2 0.00163 -0.00418 -0.00084
Rb3 -0.00228 -0.00035 0.00323
Rb4 0.00272 -0.00366 0.00189
Cs1 -0.00437 -0.00087 -0.00021
Cs2 0.00319 0.00190 -0.00088
Cs3 0.00036 0.00054 0.00412
Cs4 -0.00071 -0.00211 -0.00140

Co2 moved by 0.00328 0.00759 -0.01252; energy -128232.655375
Cl1 0.00912 0.03271 -0.08683
Cl2 0.03637 0.05018 -0.01501
Cl3 0.00364 -0.00080 -0.00576
Cl4 0.00194 -0.00050 -0.00114
Cl5 0.00012 -0.00097 0.00528
Cl6 -0.00016 -0.00096 0.00100
Cl7 -0.00104 0.00047 0.00051
Cl8 -0.01214 0.00579 -0.00988
Cl9 0.00063 0.00010 0.00098
Cl10 -0.00105 -0.00231 0.00040
Cl11 0.00039 -0.00085 0.00006
Cl12 0.00079 0.00134 0.00097
Cl13 0.00044 -0.00044 0.00030
Cl14 -0.00029 0.00016 0.00086
Cl15 0.00113 -0.00087 -0.00084
Cl16 0.00030 -0.00044 0.00024
Cl17 0.00010 -0.00057 -0.00114
Cl18 -0.00010 0.00158 0.00150
Cl19 -0.00030 -0.00036 0.00009
Cl20 0.00105 -0.00120 0.00101
Cl21 -0.00081 -0.00052 -0.00004
Cl22 -0.00069 0.00141 -0.00088
Cl23 0.00021 0.00124 -0.00059
Cl24 -0.00095 -0.00135 0.00023
Co1 -0.00063 -0.00318 0.00088
Co2 -0.03708 -0.09329 0.12036
Co3 -0.00023 0.00084 -0.00068
Co4 -0.00108 0.00127 -0.00098
Tl1 -0.00098 0.00012 -0.00076
Tl2 -0.00077 0.00036 0.00032
Tl3 0.00070 0.00304 -0.00342
Tl4 0.00060 0.00058 0.00032
Rb1 0.00058 -0.00019 -0.00063
Rb2 -0.00083 0.00495 0.00062
Rb3 0.00187 0.00038 -0.00233
Rb4 -0.00201 0.00256 -0.00316
Cs1 0.00476 0.00141 0.00055
Cs2 -0.00440 -0.00328 -0.00025
Cs3 0.00110 -0.00091 -0.00381
Cs4 -0.00032 0.00250 0.00162

Co3 moved by 0.01500 -0.00007 0.00013; energy -128232.655339
Cl1 0.00061 0.00003 0.00006
Cl2 -0.00125 -0.00080 0.00009
Cl3 -0.00090 -0.00102 -0.00061
Cl4 0.00084 0.00132 -0.00143
Cl5 -0.00009 -0.00060 0.00049
Cl6 0.03855 0.04365 -0.00294
Cl7 -0.00024 0.00015 -0.00065
Cl8 0.00022 0.00058 -0.00015
Cl9 -0.00051 -0.00005 0.00024
Cl10 -0.00060 -0.00049 -0.00115
Cl11 0.08726 -0.01590 0.02709
Cl12 0.00089 0.00006 -0.00005
Cl13 0.00159 0.00087 0.00022
Cl14 -0.00059 0.00143 0.00180
Cl15 0.00073 0.00030 -0.00077
Cl16 0.00825 0.00429 -0.01064
Cl17 -0.00121 -0.00004 0.00081
Cl18 0.00038 0.00047 0.00094
Cl19 0.01871 -0.02356 -0.01491
Cl20 0.00013 -0.00020 -0.00076
Cl21 0.00038 0.00045 -0.00061
Cl22 -0.00093 0.00127 0.00012
Cl23 -0.00008 -0.00052 -0.00077
Cl24 -0.00361 -0.00145 -0.00035
Co1 -0.00076 -0.00109 0.00145
Co2 -0.00087 0.00113 0.00008
Co3 -0.15821 -0.00597 -0.00211
Co4 -0.00077 -0.00131 -0.00129
Tl1 -0.00131 -0.00034 0.00209
Tl2 -0.00647 -0.00633 0.00189
Tl3 0.00006 0.00098 0.00174
Tl4 0.00863 -0.00044 -0.00029
Rb1 0.00316 0.00278 -0.00249
Rb2 0.00187 0.00179 0.00260
Rb3 -0.00002 0.00177 0.00157
Rb4 0.00266 -0.00214 -0.00103
Cs1 -0.00025 -0.00035 -0.00146
Cs2 -0.00070 -0.00096 -0.00141
Cs3 0.00337 -0.00068 0.00500
Cs4 0.00107 0.00093 -0.00242

Co3 moved by -0.01500 0.00007 -0.00013; energy -128232.655337
Cl1 0.00024 0.00069 0.00072
Cl2 0.00081 0.00133 -0.00055
Cl3 0.00197 0.00088 0.00006
Cl4 0.00161 -0.00140 0.00227
Cl5 -0.00021 -0.00001 0.00033
Cl6 -0.03650 -0.04075 0.00330
Cl7 -0.00048 0.00044 0.00055
Cl8 -0.00044 -0.00049 -0.00004
Cl9 0.00140 -0.00076 0.00084
Cl10 0.00043 0.00119 -0.00026
Cl11 -0.09247 0.01681 -0.02937
Cl12 0.00023 -0.00008 0.00024
Cl13 -0.00068 -0.00171 -0.00068
Cl14 -0.00019 -0.00042 -0.00160
Cl15 0.00016 -0.00060 -0.00091
Cl16 -0.00793 -0.00540 0.00912
Cl17 0.00113 -0.00047 -0.00025
Cl18 0.00106 -0.00059 0.00136
Cl19 -0.01837 0.02172 0.01500
Cl20 -0.00168 0.00006 0.00001
Cl21 -0.00098 0.00038 0.00098
Cl22 0.00023 -0.00187 -0.00098
Cl23 -0.00012 -0.00019 -0.00048
Cl24 0.00269 -0.00008 0.00005
Co1 -0.00058 -0.00033 -0.00160
Co2 -0.00076 -0.00138 -0.00028
Co3 0.16143 0.00271 0.00573
Co4 0.00154 0.00186 0.00104
Tl1 0.00116 0.00180 -0.00203
Tl2 0.00416 0.00587 -0.00186
Tl3 -0.00033 -0.00002 0.00012
Tl4 -0.00868 0.00402 0.00041
Rb1 -0.00258 -0.00172 0.00246
Rb2 -0.00107 -0.00104 -0.00284
Rb3 -0.00037 -0.00173 -0.00068
Rb4 -0.00197 0.00109 -0.00025
Cs1 0.00062 0.00088 0.00181
Cs2 -0.00050 -0.00041 0.00026
Cs3 -0.00189 0.00030 -0.00462
Cs4 -0.00210 -0.00055 0.00263

Co3 moved by -0.00379 0.01451 0.00001; energy -128232.655490
Cl1 0.00021 0.00033 0.00046
Cl2 -0.00108 -0.00145 0.00047
Cl3 0.00100 0.00001 -0.00040
Cl4 0.00235 -0.00026 0.00172
Cl5 -0.00079 -0.00090 0.00072
Cl6 0.03464 0.05314 -0.00407
Cl7 -0.00044 0.00001 0.00026
Cl8 -0.00076 -0.00147 -0.00042
Cl9 0.00202 -0.00111 0.00146
Cl10 -0.00036 0.00016 -0.00107
Cl11 -0.04178 0.01406 -0.01353
Cl12 0.00027 -0.00039 0.00085
Cl13 0.00157 -0.00332 -0.00172
Cl14 -0.00003 0.00119 -0.00117
Cl15 0.00048 -0.00092 -0.00061
Cl16 0.00348 0.01817 -0.02995
Cl17 0.00193 0.00012 -0.00132
Cl18 0.00074 -0.00059 0.00162
Cl19 -0.01951 0.04039 0.02416
Cl20 -0.00044 -0.00002 -0.00194
Cl21 -0.00050 0.00091 0.00079
Cl22 0.00033 -0.00406 -0.00105
Cl23 0.00061 -0.00061 0.00040
Cl24 0.00173 0.00275 0.00056
Co1 -0.00124 -0.00014 -0.00179
Co2 0.00045 0.00114 -0.00005
Co3 0.03293 -0.13538 0.03089
Co4 -0.00094 0.00096 0.00247
Tl1 0.00013 0.00733 -0.00260
Tl2 -0.00392 0.00559 -0.00539
Tl3 0.00013 0.00139 0.00017
Tl4 -0.01463 0.00425 -0.00014
Rb1 0.00122 -0.00039 0.00055
Rb2 -0.00018 -0.00076 -0.00115
Rb3 0.00006 0.00323 0.00136
Rb4 0.00002 0.00032 -0.00029
Cs1 0.00083 0.00130 0.00261
Cs2 -0.00070 -0.00072 -0.00130
Cs3 -0.00003 -0.00299 0.00016
Cs4 0.00021 -0.00127 -0.00170

Co3 moved by 0.00379 -0.01451 -0.00001; energy -128232.655481
Cl1 0.00064 0.00040 0.00033
Cl2 0.00063 0.00198 -0.00093
Cl3 0.00006 -0.00017 -0.00015
Cl4 0.00010 0.00018 -0.00088
Cl5 0.00050 0.00030 0.00010
Cl6 -0.03126 -0.05039 0.00438
Cl7 -0.00028 0.00057 -0.00036
Cl8 0.00055 0.00155 0.00024
Cl9 -0.00114 0.00028 -0.00037
Cl10 0.00019 0.00055 -0.00033
Cl11 0.04162 -0.01520 0.01346
Cl12 0.00085 0.00037 -0.00066
Cl13 -0.00065 0.00246 0.00124
Cl14 -0.00075 -0.00017 0.00138
Cl15 0.00042 0.00062 -0.00108
Cl16 -0.00361 -0.01929 0.02947
Cl17 -0.00202 -0.00063 0.00186
Cl18 0.00071 0.00047 0.00069
Cl19 0.02173 -0.04394 -0.02543
Cl20 -0.00111 -0.00012 0.00117
Cl21 -0.00009 -0.00008 -0.00042
Cl22 -0.00104 0.00346 0.00019
Cl23 -0.00082 -0.00010 -0.00166
Cl24 -0.00264 -0.00430 -0.00087
Co1 -0.00010 -0.00128 0.00164
Co2 -0.00208 -0.00139 -0.00014
Co3 -0.03754 0.13605 -0.02902
Co4 0.00170 -0.00041 -0.00269
Tl1 -0.00027 -0.00593 0.00268
Tl2 0.00157 -0.00603 0.00537
Tl3 -0.00041 -0.00044 0.00170
Tl4 0.01463 -0.00064 0.00027
Rb1 -0.00061 0.00148 -0.00062
Rb2 0.00098 0.00152 0.00093
Rb3 -0.00045 -0.00319 -0.00047
Rb4 0.00067 -0.00139 -0.00099
Cs1 -0.00046 -0.00078 -0.00227
Cs2 -0.00050 -0.00065 0.00015
Cs3 0.00148 0.00263 0.00015
Cs4 -0.00124 0.00165 0.00193

Co3 moved by -0.00328 -0.00759 0.01252; energy -128232.655355
Cl1 0.00014 0.00018 -0.00033
Cl2 0.00054 0.00161 -0.00092
Cl3 0.00090 -0.00017 0.00001
Cl4 0.00050 -0.00019 -0.00046
Cl5 0.00042 0.00052 0.00056
Cl6 -0.03313 -0.04652 0.00998
Cl7 -0.00083 0.00080 -0.00014
Cl8 0.00005 0.00053 0.00052
Cl9 0.00021 -0.00054 0.00202
Cl10 -0.00010 -0.00049 -0.00124
Cl11 0.01658 -0.00759 0.01144
Cl12 0.00164 0.00270 -0.00111
Cl13 -0.00061 0.00146 0.00162
Cl14 0.00055 -0.00124 -0.00001
Cl15 0.00108 -0.00019 -0.00163
Cl16 -0.01460 -0.03940 0.08855
Cl17 -0.00016 -0.00067 -0.00029
Cl18 0.00070 0.00033 0.00035
Cl19 -0.00423 0.00233 0.00729
Cl20 -0.00121 -0.00151 -0.00024
Cl21 -0.00033 0.00114 -0.00393
Cl22 0.00017 0.00005 -0.00069
Cl23 -0.00187 0.00075 -0.00200
Cl24 -0.00029 -0.00237 0.00023
Co1 0.00069 -0.00164 0.00109
Co2 -0.00145 -0.00104 0.00041
Co3 0.03432 0.09844 -0.12163
Co4 0.00067 0.00247 -0.00091
Tl1 0.00183 -0.00680 -0.00193
Tl2 0.00263 -0.00434 0.00347
Tl3 -0.00116 -0.00207 0.00464
Tl4 -0.00161 0.00305 -0.00003
Rb1 -0.00416 -0.00028 -0.00057
Rb2 0.00096 0.00089 0.00063
Rb3 -0.00022 -0.00223 -0.00081
Rb4 -0.00009 -0.00110 -0.00126
Cs1 -0.00002 0.00092 0.00095
Cs2 -0.00096 0.00013 0.00330
Cs3 0.00475 0.00236 0.00004
Cs4 -0.00236 -0.00030 0.00302

Co3 moved by 0.00328 0.00759 -0.01252; energy -128232.655387
Cl1 0.00070 0.00054 0.00111
Cl2 -0.00098 -0.00108 0.00046
Cl3 0.00016 0.00001 -0.00056
Cl4 0.00195 0.00011 0.00130
Cl5 -0.00072 -0.00112 0.00026
Cl6 0.03597 0.04938 -0.00908
Cl7 0.00012 -0.00022 0.00004
Cl8 -0.00026 -0.00045 -0.00070
Cl9 0.00067 -0.00029 -0.00094
Cl10 -0.00007 0.00120 -0.00015
Cl11 -0.01539 0.00650 -0.01076
Cl12 -0.00052 -0.00273 0.00129
Cl13 0.00153 -0.00228 -0.00209
Cl14 -0.00133 0.00224 0.00023
Cl15 -0.00020 -0.00011 -0.00005
Cl16 0.01375 0.03508 -0.08258
Cl17 0.00007 0.00016 0.00084
Cl18 0.00074 -0.00045 0.00196
Cl19 0.00389 -0.00278 -0.00628
Cl20 -0.00034 0.00136 -0.00052
Cl21 -0.00026 -0.00030 0.00437
Cl22 -0.00088 -0.00064 -0.00016
Cl23 0.00165 -0.00146 0.00074
Cl24 -0.00062 0.00082 -0.00053
Co1 -0.00203 0.00022 -0.00122
Co2 -0.00018 0.00079 -0.00061
Co3 -0.03642 -0.09790 0.11336
Co4 0.00009 -0.00192 0.00065
Tl1 -0.00196 0.00821 0.00198
Tl2 -0.00500 0.00391 -0.00345
Tl3 0.00088 0.00304 -0.00283
Tl4 0.00156 0.00057 0.00016
Rb1 0.00474 0.00135 0.00050
Rb2 -0.00016 -0.00014 -0.00084
Rb3 -0.00018 0.00226 0.00170
Rb4 0.00078 0.00004 -0.00003
Cs1 0.00039 -0.00039 -0.00060
Cs2 -0.00025 -0.00150 -0.00443
Cs3 -0.00328 -0.00272 0.00027
Cs4 0.00135 0.00069 -0.00281

Co4 moved by 0.01500 -0.00007 0.00013; energy -128232.655273
Cl1 -0.00051 0.00137 -0.00131
Cl2 -0.00049 0.00068 -0.00030
Cl3 0.00064 -0.00022 -0.00089
Cl4 0.00138 -0.00037 0.00023
Cl5 -0.00108 0.00004 0.00001
Cl6 0.00063 0.00137 0.00206
Cl7 -0.00188 -0.00080 -0.00040
Cl8 0.00000 -0.00030 -0.00020
Cl9 0.00047 -0.00066 0.00070
Cl10 -0.00334 -0.00008 -0.00083
Cl11 0.00131 -0.00052 -0.00028
Cl12 -0.00014 0.00096 0.00055
Cl13 0.00766 0.00309 -0.00659
Cl14 0.04058 0.04507 -0.00256
Cl15 0.01732 -0.02041 -0.01455
Cl16 0.00116 0.00052 -0.00029
Cl17 0.00051 -0.00006 -0.00053
Cl18 -0.00054 -0.00131 0.00151
Cl19 0.00028 0.00006 0.00040
Cl20 0.09624 -0.01608 0.03230
Cl21 -0.00145 0.00064 0.00085
Cl22 0.00002 -0.00004 -0.00030
Cl23 0.00029 0.00011 -0.00067
Cl24 -0.00102 -0.00167 -0.00058
Co1 -0.00066 0.00078 0.00010
Co2 -0.00097 -0.00055 0.00136
Co3 -0.00187 -0.00183 -0.00117
Co4 -0.16963 -0.01021 -0.01208
Tl1 -0.00121 -0.00040 0.00200
Tl2 -0.00123 -0.00066 -0.00113
Tl3 0.00814 -0.00150 0.00046
Tl4 0.00013 0.00215 0.00082
Rb1 0.00056 0.00256 0.00116
Rb2 0.00192 0.00186 0.00289
Rb3 0.00280 0.00257 -0.00250
Rb4 0.00280 -0.00118 0.00396
Cs1 0.00188 0.00091 -0.00247
Cs2 -0.00321 -0.00341 0.00005
Cs3 0.00345 -0.00212 -0.00032
Cs4 -0.00095 -0.00033 -0.00148

Co4 moved by -0.01500 0.00007 -0.00013; energy -128232.655288
Cl1 0.00136 -0.00064 0.00208
Cl2 0.00005 -0.00018 -0.00016
Cl3 0.00040 0.00006 0.00034
Cl4 0.00106 0.00028 0.00062
Cl5 0.00078 -0.00066 0.00081
Cl6 0.00065 -0.00046 -0.00147
Cl7 0.00118 0.00138 0.00030
Cl8 -0.00021 0.00041 0.00002
Cl9 0.00041 -0.00016 0.00036
Cl10 0.00318 0.00077 -0.00058
Cl11 -0.00044 -0.00036 0.00061
Cl12 0.00126 -0.00095 -0.00036
Cl13 -0.00692 -0.00414 0.00671
Cl14 -0.04238 -0.04637 0.00294
Cl15 -0.01679 0.02104 0.01345
Cl16 -0.00108 -0.00183 -0.00065
Cl17 -0.00059 -0.00046 0.00109
Cl18 0.00197 0.00120 0.00080
Cl19 -0.00040 -0.00080 0.00033
Cl20 -0.09126 0.01452 -0.03029
Cl21 0.00085 0.00018 -0.00048
Cl22 -0.00073 -0.00054 -0.00056
Cl23 -0.00050 -0.00083 -0.00059
Cl24 0.00012 0.00012 0.00028
Co1 -0.00066 -0.00219 -0.00024
Co2 -0.00067 0.00031 -0.00157
Co3 0.00045 0.00146 0.00079
Co4 0.16537 0.01375 0.00777
Tl1 0.00108 0.00180 -0.00194
Tl2 -0.00111 0.00020 0.00117
Tl3 -0.00835 0.00249 0.00141
Tl4 -0.00011 0.00146 -0.00069
Rb1 0.00004 -0.00147 -0.00123
Rb2 -0.00111 -0.00110 -0.00310
Rb3 -0.00317 -0.00250 0.00337
Rb4 -0.00213 0.00012 -0.00530
Cs1 -0.00151 -0.00038 0.00282
Cs2 0.00199 0.00204 -0.00119
Cs3 -0.00198 0.00174 0.00065
Cs4 -0.00008 0.00070 0.00169

Co4 moved by -0.00379 0.01451 0.00001; energy -128232.655554
Cl1 0.00080 -0.00004 0.00141
Cl2 -0.00016 -0.00017 0.00005
Cl3 0.00052 -0.00042 -0.00008
Cl4 0.00127 0.00000 0.00052
Cl5 0.00146 -0.00101 0.00140
Cl6 0.00088 0.00110 -0.00107
Cl7 0.00026 0.00053 -0.00008
Cl8 0.00047 -0.00013 0.00089
Cl9 -0.00015 -0.00098 0.00075
Cl10 0.00200 0.00388 0.00024
Cl11 0.00089 -0.00005 -0.00148
Cl12 0.00129 -0.00335 -0.00039
Cl13 0.00258 0.01612 -0.02579
Cl14 0.03198 0.05026 -0.00341
Cl15 -0.01958 0.04273 0.02483
Cl16 0.00115 -0.00363 -0.00181
Cl17 -0.00012 0.00011 0.00076
Cl18 -0.00013 -0.00176 0.00196
Cl19 -0.00004 -0.00111 0.00058
Cl20 -0.03868 0.01328 -0.01339
Cl21 0.00153 0.00096 -0.00126
Cl22 -0.00057 -0.00064 0.00008
Cl23 -0.00090 -0.00164 -0.00086
Cl24 -0.00081 -0.00113 -0.00069
Co1 0.00067 0.00043 -0.00015
Co2 -0.00133 0.00048 -0.00147
Co3 -0.00196 0.00051 0.00234
Co4 0.03194 -0.12772 0.02247
Tl1 0.00012 0.00683 -0.00289
Tl2 -0.00140 -0.00146 -0.00147
Tl3 -0.01450 0.00241 0.00053
Tl4 0.00027 0.00286 -0.00045
Rb1 0.00053 0.00386 0.00087
Rb2 -0.00019 -0.00065 -0.00119
Rb3 0.00046 -0.00101 0.00119
Rb4 -0.00033 -0.00320 -0.00047
Cs1 0.00093 -0.00114 -0.00170
Cs2 -0.00175 0.00293 -0.00376
Cs3 0.00048 0.00088 0.00046
Cs4 0.00013 0.00110 0.00254

Co4 moved by 0.00379 -0.01451 -0.00001; energy -128232.655559
Cl1 0.00004 0.00076 -0.00063
Cl2 -0.00028 0.00068 -0.00051
Cl3 0.00053 0.00027 -0.00048
Cl4 0.00118 -0.00008 0.00033
Cl5 -0.00175 0.00040 -0.00059
Cl6 0.00040 -0.00021 0.00164
Cl7 -0.00096 0.00005 -0.00002
Cl8 -0.00068 0.00023 -0.00107
Cl9 0.00103 0.00016 0.00032
Cl10 -0.00217 -0.00317 -0.00164
Cl11 -0.00002 -0.00082 0.00182
Cl12 -0.00016 0.00336 0.00058
Cl13 -0.00155 -0.01720 0.02500
Cl14 -0.03481 -0.05085 0.00381
Cl15 0.01831 -0.04024 -0.02444
Cl16 -0.00108 0.00233 0.00087
Cl17 0.00003 -0.00063 -0.00019
Cl18 0.00156 0.00165 0.00035
Cl19 -0.00009 0.00036 0.00017
Cl20 0.03785 -0.01308 0.01286
Cl21 -0.00213 -0.00013 0.00164
Cl22 -0.00014 0.00007 -0.00094
Cl23 0.00068 0.00092 -0.00041
Cl24 -0.00010 -0.00042 0.00039
Co1 -0.00199 -0.00184 0.00002
Co2 -0.00030 -0.00072 0.00127
Co3 0.00055 -0.00088 -0.00276
Co4 -0.02779 0.12691 -0.02492
Tl1 -0.00026 -0.00535 0.00292
Tl2 -0.00094 0.00100 0.00150
Tl3 0.01422 -0.00145 0.00134
Tl4 -0.00025 0.00075 0.00058
Rb1 0.00006 -0.00278 -0.00093
Rb2 0.00099 0.00140 0.00096
Rb3 -0.00087 0.00103 -0.00029
Rb4 0.00104 0.00214 -0.00079
Cs1 -0.00056 0.00167 0.00204
Cs2 0.00055 -0.00432 0.00265
Cs3 0.00099 -0.00124 -0.00013
Cs4 -0.00116 -0.00072 -0.00232

Co4 moved by -0.00328 -0.00759 0.01252; energy -128232.655455
Cl1 0.00036 0.00057 -0.00038
Cl2 -0.00032 0.00055 -0.00083
Cl3 -0.00006 0.00047 -0.00027
Cl4 0.00045 -0.00026 -0.00045
Cl5 -0.00048 -0.00047 0.00183
Cl6 0.00166 -0.00121 0.00018
Cl7 -0.00008 0.00008 0.00006
Cl8 -0.00196 0.00140 -0.00145
Cl9 0.00095 0.00030 0.00082
Cl10 0.00020 -0.00136 -0.00057
Cl11 0.00004 -0.00214 0.00033
Cl12 0.00119 0.00013 -0.00053
Cl13 -0.00937 -0.03248 0.07499
Cl14 -0.03599 -0.04706 0.00894
Cl15 -0.00292 0.00168 0.00587
Cl16 -0.00102 0.00111 0.00104
Cl17 -0.00012 0.00040 -0.00372
Cl18 0.00147 0.00131 0.00034
Cl19 0.00065 -0.00048 -0.00034
Cl20 0.01273 -0.00606 0.01051
Cl21 -0.00020 -0.00047 -0.00087
Cl22 0.00065 0.00236 -0.00143
Cl23 -0.00003 -0.00003 -0.00032
Cl24 -0.00042 -0.00141 -0.00044
Co1 -0.00122 -0.00161 0.00084
Co2 0.00067 -0.00103 0.00081
Co3 -0.00061 0.00200 -0.00102
Co4 0.03673 0.08963 -0.10718
Tl1 0.00162 -0.00607 -0.00167
Tl2 -0.00150 0.00255 0.00655
Tl3 -0.00189 0.00214 0.00133
Tl4 -0.00095 -0.00083 0.00332
Rb1 0.00030 -0.00182 -0.00122
Rb2 0.00101 0.00088 0.00063
Rb3 -0.00430 -0.00078 -0.00021
Rb4 0.00411 0.00186 -0.00108
Cs1 -0.00181 -0.00028 0.00316
Cs2 0.00116 -0.00363 0.00188
Cs3 0.00008 -0.00081 -0.00035
Cs4 -0.00078 0.00089 0.00090

Co4 moved by 0.00328 0.00759 -0.01252; energy -128232.655433
Cl1 0.00049 0.00015 0.00116
Cl2 -0.00011 -0.00005 0.00036
Cl3 0.00110 -0.00064 -0.00029
Cl4 0.00199 0.00017 0.00131
Cl5 0.00018 -0.00013 -0.00102
Cl6 -0.00038 0.00212 0.00039
Cl7 -0.00061 0.00052 -0.00015
Cl8 0.00177 -0.00130 0.00128
Cl9 -0.00007 -0.00112 0.00025
Cl10 -0.00037 0.00207 -0.00083
Cl11 0.00082 0.00127 0.00001
Cl12 -0.00006 -0.00013 0.00071
Cl13 0.01092 0.03416 -0.08208
Cl14 0.03374 0.04631 -0.00914
Cl15 0.00398 -0.00227 -0.00782
Cl16 0.00110 -0.00246 -0.00200
Cl17 0.00002 -0.00091 0.00421
Cl18 -0.00005 -0.00141 0.00198
Cl19 -0.00075 -0.00026 0.00107
Cl20 -0.01472 0.00614 -0.01161
Cl21 -0.00040 0.00129 0.00125
Cl22 -0.00136 -0.00293 0.00058
Cl23 -0.00019 -0.00069 -0.00095
Cl24 -0.00049 -0.00015 0.00013
Co1 -0.00009 0.00019 -0.00099
Co2 -0.00232 0.00079 -0.00101
Co3 -0.00080 -0.00237 0.00064
Co4 -0.03488 -0.08976 0.11460
Tl1 -0.00176 0.00753 0.00173
Tl2 -0.00084 -0.00301 -0.00653
Tl3 0.00167 -0.00120 0.00053
Tl4 0.00097 0.00443 -0.00314
Rb1 0.00029 0.00291 0.00117
Rb2 -0.00020 -0.00012 -0.00087
Rb3 0.00393 0.00082 0.00111
Rb4 -0.00343 -0.00293 -0.00018
Cs1 0.00215 0.00080 -0.00282
Cs2 -0.00235 0.00222 -0.00301
Cs3 0.00138 0.00045 0.00069
Cs4 -0.00025 -0.00051 -0.00070

Tl1 moved by 0.01500 -0.00007 0.00013; energy -128232.656407
Cl1 0.00017 0.00042 -0.00020
Cl2 -0.00096 -0.00015 -0.00060
Cl3 -0.00188 0.00072 -0.00007
Cl4 0.00100 -0.00009 -0.00011
Cl5 0.00303 -0.00040 0.00409
Cl6 0.00082 0.00051 0.00022
Cl7 -0.00264 0.00109 0.00022
Cl8 0.00021 0.00038 0.00012
Cl9 0.00341 -0.00047 0.00392
Cl10 -0.00079 -0.00149 -0.00041
Cl11 0.00038 -0.00011 0.00001
Cl12 0.00033 0.00088 0.00217
Cl13 0.00214 -0.00194 -0.00104
Cl14 -0.00019 0.00057 0.00001
Cl15 0.00250 -0.00048 -0.00138
Cl16 0.00219 -0.00297 -0.00174
Cl17 -0.00019 -0.00042 0.00060
Cl18 0.00002 -0.00038 0.00087
Cl19 0.00198 -0.00096 0.00000
Cl20 -0.00076 0.00024 -0.00053
Cl21 -0.00043 0.00031 0.00059
Cl22 -0.00073 0.00046 0.00165
Cl23 -0.00029 -0.00046 -0.00141
Cl24 -0.00111 -0.00242 0.00009
Co1 0.00155 -0.00118 0.00107
Co2 0.00158 -0.00064 0.00131
Co3 -0.00191 -0.00037 0.00169
Co4 -0.00078 0.00015 0.00152
Tl1 -0.01714 0.00165 0.00061
Tl2 -0.00137 -0.00054 -0.00070
Tl3 0.00243 0.00315 -0.00595
Tl4 0.00288 0.00457 -0.00635
Rb1 0.00270 -0.00070 0.00005
Rb2 0.00074 0.00031 -0.00019
Rb3 0.00231 -0.00127 0.00057
Rb4 0.00023 0.00114 -0.00015
Cs1 -0.00035 0.00023 -0.00004
Cs2 -0.00073 -0.00096 -0.00110
Cs3 0.00061 0.00141 0.00065
Cs4 -0.00098 0.00021 -0.00010

Tl1 moved by -0.01500 0.00007 -0.00013; energy -128232.656409
Cl1 0.00069 0.00032 0.00097
Cl2 0.00056 0.00063 0.00013
Cl3 0.00292 -0.00091 -0.00048
Cl4 0.00143 0.00001 0.00097
Cl5 -0.00373 -0.00031 -0.00332
Cl6 0.00044 0.00041 0.00035
Cl7 0.00196 -0.00048 -0.00032
Cl8 -0.00044 -0.00027 -0.00033
Cl9 -0.00219 -0.00026 -0.00279
Cl10 0.00063 0.00222 -0.00100
Cl11 0.00045 -0.00079 0.00032
Cl12 0.00078 -0.00091 -0.00201
Cl13 -0.00121 0.00108 0.00057
Cl14 -0.00057 0.00040 0.00019
Cl15 -0.00165 0.00014 -0.00029
Cl16 -0.00210 0.00169 0.00078
Cl17 0.00011 -0.00009 -0.00004
Cl18 0.00138 0.00029 0.00144
Cl19 -0.00206 0.00025 0.00071
Cl20 -0.00075 -0.00035 -0.00020
Cl21 -0.00017 0.00052 -0.00022
Cl22 0.00004 -0.00103 -0.00249
Cl23 0.00010 -0.00028 0.00016
Cl24 0.00020 0.00084 -0.00039
Co1 -0.00285 -0.00025 -0.00122
Co2 -0.00326 0.00041 -0.00151
Co3 0.00055 -0.00004 -0.00204
Co4 0.00149 0.00045 -0.00178
Tl1 0.01706 -0.00022 -0.00053
Tl2 -0.00098 0.00006 0.00074
Tl3 -0.00268 -0.00224 0.00791
Tl4 -0.00289 -0.00090 0.00638
Rb1 -0.00210 0.00180 -0.00012
Rb2 0.00007 0.00045 -0.00003
Rb3 -0.00272 0.00128 0.00033
Rb4 0.00049 -0.00219 -0.00114
Cs1 0.00072 0.00031 0.00040
Cs2 -0.00047 -0.00041 -0.00005
Cs3 0.00083 -0.00179 -0.00032
Cs4 -0.00005 0.00015 0.00031

Tl1 moved by -0.00379 0.01451 0.00001; energy -128232.656363
Cl1 0.00014 0.00044 -0.00030
Cl2 -0.00058 0.00009 -0.00058
Cl3 0.00043 0.00048 0.00007
Cl4 0.00083 -0.00010 -0.00015
Cl5 -0.00134 0.00090 0.00062
Cl6 0.00023 -0.00226 0.00081
Cl7 -0.00042 0.00084 0.00027
Cl8 -0.00155 0.00185 -0.00013
Cl9 -0.00060 0.00066 0.00078
Cl10 -0.00059 -0.00015 -0.00071
Cl11 0.00185 -0.00243 0.00139
Cl12 0.00127 0.00173 -0.00049
Cl13 -0.00106 0.00326 0.00141
Cl14 -0.00089 -0.00213 0.00050
Cl15 -0.00141 0.00172 -0.00077
Cl16 -0.00245 0.00413 0.00267
Cl17 -0.00040 -0.00014 0.00112
Cl18 0.00038 -0.00013 0.00074
Cl19 -0.00216 0.00168 0.00048
Cl20 0.00071 -0.00160 0.00067
Cl21 -0.00056 0.00035 0.00092
Cl22 0.00033 0.00154 -0.00097
Cl23 -0.00164 0.00102 -0.00119
Cl24 -0.00094 -0.00120 -0.00006
Co1 0.00109 -0.00151 0.00037
Co2 0.00115 -0.00106 0.00028
Co3 -0.00132 0.00624 -0.00579
Co4 -0.00035 0.00612 -0.00511
Tl1 0.00506 -0.02331 0.00157
Tl2 -0.00150 0.00150 0.00233
Tl3 0.00329 -0.00185 -0.00055
Tl4 0.00361 -0.00076 -0.00157
Rb1 -0.00190 0.00063 0.00018
Rb2 0.00032 0.00031 -0.00061
Rb3 -0.00231 0.00019 0.00064
Rb4 0.00206 0.00116 0.00011
Cs1 0.00016 0.00002 -0.00044
Cs2 -0.00090 0.00014 0.00097
Cs3 0.00249 0.00161 0.00103
Cs4 -0.00052 0.00002 -0.00054

Tl1 moved by 0.00379 -0.01451 -0.00001; energy -128232.656342
Cl1 0.00072 0.00030 0.00107
Cl2 0.00018 0.00038 0.00011
Cl3 0.00061 -0.00067 -0.00064
Cl4 0.00160 0.00001 0.00102
Cl5 0.00102 -0.00153 0.00023
Cl6 0.00100 0.00317 -0.00022
Cl7 -0.00027 -0.00023 -0.00034
Cl8 0.00134 -0.00173 -0.00007
Cl9 0.00150 -0.00145 0.00026
Cl10 0.00042 0.00084 -0.00069
Cl11 -0.00099 0.00152 -0.00103
Cl12 -0.00015 -0.00173 0.00069
Cl13 0.00212 -0.00459 -0.00201
Cl14 0.00016 0.00312 -0.00031
Cl15 0.00228 -0.00216 -0.00084
Cl16 0.00237 -0.00491 -0.00349
Cl17 0.00031 -0.00037 -0.00056
Cl18 0.00103 0.00005 0.00157
Cl19 0.00205 -0.00229 0.00016
Cl20 -0.00225 0.00149 -0.00143
Cl21 -0.00003 0.00048 -0.00055
Cl22 -0.00104 -0.00213 0.00009
Cl23 0.00143 -0.00176 -0.00006
Cl24 0.00004 -0.00033 -0.00025
Co1 -0.00240 0.00006 -0.00055
Co2 -0.00283 0.00084 -0.00045
Co3 -0.00003 -0.00656 0.00532
Co4 0.00105 -0.00559 0.00496
Tl1 -0.00515 0.02469 -0.00152
Tl2 -0.00085 -0.00198 -0.00235
Tl3 -0.00357 0.00284 0.00234
Tl4 -0.00359 0.00434 0.00177
Rb1 0.00247 0.00042 -0.00025
Rb2 0.00048 0.00045 0.00039
Rb3 0.00194 -0.00012 0.00026
Rb4 -0.00138 -0.00220 -0.00141
Cs1 0.00020 0.00051 0.00080
Cs2 -0.00030 -0.00151 -0.00208
Cs3 -0.00100 -0.00200 -0.00069
Cs4 -0.00050 0.00036 0.00074

Tl1 moved by -0.00328 -0.00759 0.01252; energy -128232.656402
Cl1 0.00016 0.00047 -0.00056
Cl2 -0.00055 -0.00044 -0.00011
Cl3 0.00056 -0.00017 -0.00025
Cl4 0.00090 -0.00008 -0.00054
Cl5 -0.00042 -0.00105 0.00101
Cl6 0.00085 0.00215 0.00025
Cl7 -0.00020 0.00017 -0.00009
Cl8 -0.00105 0.00006 0.00210
Cl9 0.00010 -0.00113 0.00120
Cl10 0.00068 0.00141 -0.00068
Cl11 -0.00049 0.00061 -0.00030
Cl12 0.00174 -0.00078 -0.00115
Cl13 0.00028 -0.00110 0.00135
Cl14 -0.00003 0.00220 0.00013
Cl15 0.00090 -0.00168 0.00185
Cl16 -0.00001 -0.00169 0.00074
Cl17 0.00054 0.00028 -0.00163
Cl18 0.00045 -0.00069 0.00123
Cl19 0.00058 -0.00163 0.00277
Cl20 -0.00182 0.00091 -0.00080
Cl21 0.00027 0.00092 -0.00176
Cl22 0.00092 -0.00096 -0.00159
Cl23 -0.00141 -0.00084 0.00030
Cl24 0.00023 0.00020 -0.00013
Co1 0.00141 -0.00059 0.00076
Co2 0.00159 -0.00014 0.00071
Co3 0.00180 -0.00529 -0.00051
Co4 0.00281 -0.00483 -0.00062
Tl1 0.00385 0.01447 -0.01141
Tl2 -0.00116 -0.00002 0.00001
Tl3 -0.00659 -0.00043 0.00410
Tl4 -0.00631 0.00081 0.00283
Rb1 0.00031 0.00095 -0.00094
Rb2 0.00034 -0.00004 0.00063
Rb3 -0.00021 0.00042 -0.00055
Rb4 -0.00012 -0.00117 -0.00189
Cs1 0.00007 -0.00010 0.00241
Cs2 -0.00065 -0.00014 -0.00020
Cs3 0.00024 -0.00091 -0.00099
Cs4 -0.00057 -0.00013 0.00230

Tl1 moved by 0.00328 0.00759 -0.01252; energy -128232.656411
Cl1 0.00071 0.00027 0.00133
Cl2 0.00015 0.00092 -0.00037
Cl3 0.00048 -0.00003 -0.00032
Cl4 0.00153 -0.00001 0.00140
Cl5 0.00006 0.00041 -0.00016
Cl6 0.00040 -0.00125 0.00032
Cl7 -0.00049 0.00045 0.00001
Cl8 0.00081 0.00003 -0.00236
Cl9 0.00083 0.00034 -0.00015
Cl10 -0.00084 -0.00070 -0.00072
Cl11 0.00134 -0.00152 0.00063
Cl12 -0.00060 0.00076 0.00134
Cl13 0.00066 0.00024 -0.00181
Cl14 -0.00072 -0.00120 0.00008
Cl15 -0.00008 0.00112 -0.00326
Cl16 0.00010 0.00039 -0.00173
Cl17 -0.00064 -0.00079 0.00219
Cl18 0.00095 0.00062 0.00109
Cl19 -0.00064 0.00114 -0.00233
Cl20 0.00029 -0.00101 0.00007
Cl21 -0.00086 -0.00010 0.00213
Cl22 -0.00164 0.00040 0.00072
Cl23 0.00122 0.00011 -0.00151
Cl24 -0.00115 -0.00175 -0.00018
Co1 -0.00270 -0.00086 -0.00092
Co2 -0.00328 -0.00008 -0.00090
Co3 -0.00322 0.00496 0.00020
Co4 -0.00205 0.00535 0.00032
Tl1 -0.00395 -0.01303 0.01149
Tl2 -0.00119 -0.00045 0.00003
Tl3 0.00621 0.00141 -0.00227
Tl4 0.00642 0.00279 -0.00266
Rb1 0.00031 0.00011 0.00087
Rb2 0.00046 0.00079 -0.00085
Rb3 -0.00021 -0.00037 0.00145
Rb4 0.00083 0.00014 0.00060
Cs1 0.00029 0.00062 -0.00207
Cs2 -0.00055 -0.00122 -0.00095
Cs3 0.00121 0.00051 0.00132
Cs4 -0.00045 0.00051 -0.00207

Tl2 moved by 0.01500 -0.00007 0.00013; energy -128232.656356
Cl1 0.00009 0.00044 0.00007
Cl2 -0.00247 -0.00052 -0.00009
Cl3 -0.00037 -0.00014 -0.00017
Cl4 0.01231 0.00290 -0.00068
Cl5 -0.00007 -0.00015 0.00108
Cl6 0.00241 0.00281 -0.00063
Cl7 0.00146 -0.00103 -0.00161
Cl8 -0.00134 0.00184 0.00029
Cl9 0.00028 -0.00064 -0.00039
Cl10 -0.00009 0.00035 -0.00041
Cl11 0.00555 0.00132 -0.00039
Cl12 0.00132 0.00104 0.00140
Cl13 0.00188 -0.00064 -0.00211
Cl14 -0.00008 0.00068 0.00042
Cl15 0.00000 0.00011 -0.00056
Cl16 0.00056 -0.00020 -0.00057
Cl17 -0.00045 -0.00080 0.00082
Cl18 0.00170 0.00135 -0.00020
Cl19 0.00028 0.00026 0.00041
Cl20 -0.00061 -0.00033 -0.00057
Cl21 0.00074 0.00065 0.00120
Cl22 -0.00083 -0.00269 -0.00109
Cl23 -0.00189 0.00010 -0.00197
Cl24 -0.00122 -0.00107 -0.00007
Co1 -0.00001 -0.00222 0.00784
Co2 0.00148 -0.00011 0.00004
Co3 -0.00600 -0.00450 0.00044
Co4 0.00030 0.00004 -0.00066
Tl1 -0.00027 0.00033 -0.00024
Tl2 -0.02282 -0.00514 0.00105
Tl3 -0.00203 -0.00056 -0.00137
Tl4 0.00177 0.00434 0.00103
Rb1 0.00014 0.00087 -0.00023
Rb2 0.00035 0.00233 0.00049
Rb3 0.00044 0.00127 0.00210
Rb4 0.00294 -0.00076 -0.00362
Cs1 -0.00035 -0.00048 0.00005
Cs2 0.00014 0.00002 -0.00126
Cs3 0.00129 -0.00084 0.00117
Cs4 0.00346 -0.00025 -0.00103

Tl2 moved by -0.01500 0.00007 -0.00013; energy -128232.656387
Cl1 0.00077 0.00029 0.00071
Cl2 0.00207 0.00097 -0.00039
Cl3 0.00142 -0.00007 -0.00039
Cl4 -0.01072 -0.00321 0.00136
Cl5 -0.00023 -0.00046 -0.00026
Cl6 -0.00103 -0.00194 0.00130
Cl7 -0.00217 0.00166 0.00155
Cl8 0.00113 -0.00171 -0.00046
Cl9 0.00061 -0.00017 0.00147
Cl10 -0.00008 0.00035 -0.00100
Cl11 -0.00472 -0.00229 0.00077
Cl12 -0.00018 -0.00105 -0.00124
Cl13 -0.00094 -0.00020 0.00169
Cl14 -0.00068 0.00029 -0.00022
Cl15 0.00086 -0.00043 -0.00112
Cl16 -0.00046 -0.00114 -0.00039
Cl17 0.00036 0.00030 -0.00027
Cl18 -0.00033 -0.00145 0.00251
Cl19 -0.00039 -0.00097 0.00031
Cl20 -0.00090 0.00021 -0.00016
Cl21 -0.00133 0.00017 -0.00085
Cl22 0.00014 0.00216 0.00024
Cl23 0.00168 -0.00086 0.00071
Cl24 0.00031 -0.00047 -0.00024
Co1 -0.00126 0.00080 -0.00812
Co2 -0.00319 -0.00008 -0.00022
Co3 0.00458 0.00411 -0.00083
Co4 0.00041 0.00057 0.00037
Tl1 0.00013 0.00108 0.00029
Tl2 0.02126 0.00500 -0.00093
Tl3 0.00177 0.00151 0.00325
Tl4 -0.00177 -0.00076 -0.00090
Rb1 0.00047 0.00021 0.00016
Rb2 0.00046 -0.00159 -0.00071
Rb3 -0.00086 -0.00122 -0.00119
Rb4 -0.00225 -0.00028 0.00239
Cs1 0.00072 0.00101 0.00030
Cs2 -0.00135 -0.00137 0.00011
Cs3 0.00017 0.00045 -0.00084
Cs4 -0.00448 0.00060 0.00123

Tl2 moved by -0.00379 0.01451 0.00001; energy -128232.656441
Cl1 0.00064 -0.00020 0.00106
Cl2 0.00023 0.00106 -0.00035
Cl3 0.00033 -0.00108 -0.00055
Cl4 0.00171 0.00176 0.00054
Cl5 0.00004 -0.00024 -0.00004
Cl6 0.00017 0.00242 -0.00034
Cl7 -0.00141 0.00112 -0.00039
Cl8 0.00298 -0.00176 -0.00040
Cl9 0.00036 -0.00100 -0.00024
Cl10 -0.00035 -0.00056 -0.00174
Cl11 0.00317 0.00322 -0.00094
Cl12 0.00072 0.00203 0.00031
Cl13 0.00032 0.00149 -0.00012
Cl14 -0.00016 0.00099 0.00045
Cl15 0.00187 -0.00079 -0.00193
Cl16 0.00046 -0.00193 0.00111
Cl17 -0.00023 -0.00140 0.00094
Cl18 0.00155 0.00028 0.00285
Cl19 0.00192 -0.00268 -0.00010
Cl20 -0.00139 0.00019 -0.00063
Cl21 -0.00037 0.00278 -0.00321
Cl22 -0.00137 -0.00338 -0.00144
Cl23 0.00028 -0.00029 -0.00074
Cl24 -0.00062 -0.00141 -0.00023
Co1 -0.00169 -0.00270 -0.00092
Co2 -0.00368 0.00040 -0.00109
Co3 -0.00516 0.00514 -0.00402
Co4 -0.00007 -0.00099 0.00230
Tl1 -0.00031 0.00248 0.00129
Tl2 -0.00062 -0.01338 0.00130
Tl3 -0.00078 -0.00113 0.00694
Tl4 0.00032 0.00745 0.00123
Rb1 0.00115 0.00121 -0.00097
Rb2 0.00202 0.00172 0.00092
Rb3 0.00065 -0.00081 0.00111
Rb4 -0.00052 -0.00213 0.00010
Cs1 -0.00016 0.00255 -0.00048
Cs2 0.00000 -0.00062 -0.00165
Cs3 0.00024 0.00033 -0.00068
Cs4 -0.00225 -0.00013 0.00076

Tl2 moved by 0.00379 -0.01451 -0.00001; energy -128232.656436
Cl1 0.00023 0.00093 -0.00027
Cl2 -0.00062 -0.00057 -0.00012
Cl3 0.00072 0.00088 -0.00002
Cl4 0.00071 -0.00184 0.00030
Cl5 -0.00034 -0.00037 0.00084
Cl6 0.00115 -0.00157 0.00101
Cl7 0.00073 -0.00052 0.00031
Cl8 -0.00314 0.00191 0.00024
Cl9 0.00053 0.00018 0.00131
Cl10 0.00018 0.00128 0.00035
Cl11 -0.00247 -0.00446 0.00148
Cl12 0.00041 -0.00208 -0.00016
Cl13 0.00062 -0.00233 -0.00027
Cl14 -0.00059 -0.00001 -0.00025
Cl15 -0.00101 0.00046 0.00025
Cl16 -0.00037 0.00060 -0.00209
Cl17 0.00014 0.00088 -0.00038
Cl18 -0.00015 -0.00033 -0.00055
Cl19 -0.00204 0.00197 0.00081
Cl20 -0.00013 -0.00031 -0.00010
Cl21 -0.00018 -0.00217 0.00354
Cl22 0.00068 0.00288 0.00060
Cl23 -0.00051 -0.00046 -0.00055
Cl24 -0.00029 -0.00015 -0.00008
Co1 0.00043 0.00122 0.00082
Co2 0.00194 -0.00062 0.00089
Co3 0.00383 -0.00556 0.00372
Co4 0.00078 0.00158 -0.00255
Tl1 0.00017 -0.00105 -0.00122
Tl2 -0.00179 0.01342 -0.00156
Tl3 0.00051 0.00214 -0.00514
Tl4 -0.00029 -0.00380 -0.00108
Rb1 -0.00055 -0.00015 0.00091
Rb2 -0.00123 -0.00096 -0.00115
Rb3 -0.00106 0.00085 -0.00022
Rb4 0.00124 0.00107 -0.00140
Cs1 0.00052 -0.00201 0.00082
Cs2 -0.00121 -0.00075 0.00051
Cs3 0.00122 -0.00072 0.00101
Cs4 0.00124 0.00051 -0.00056

Tl2 moved by -0.00328 -0.00759 0.01252; energy -128232.656386
Cl1 0.00031 0.00067 0.00044
Cl2 0.00012 0.00007 0.00034
Cl3 0.00105 0.00062 -0.00010
Cl4 -0.00348 -0.00232 0.00175
Cl5 0.00002 -0.00067 -0.00082
Cl6 0.00079 -0.00116 0.00266
Cl7 -0.00076 -0.00059 -0.00059
Cl8 -0.00082 0.00034 0.00084
Cl9 0.00038 -0.00007 0.00091
Cl10 -0.00001 0.00014 -0.00109
Cl11 -0.00463 -0.00496 0.00393
Cl12 0.00058 -0.00288 -0.00203
Cl13 -0.00054 0.00049 0.00416
Cl14 0.00027 0.00127 -0.00121
Cl15 0.00182 -0.00134 -0.00197
Cl16 -0.00024 0.00032 -0.00266
Cl17 0.00012 0.00038 0.00004
Cl18 -0.00112 0.00042 -0.00115
Cl19 -0.00202 0.00150 0.00123
Cl20 -0.00134 0.00020 -0.00144
Cl21 -0.00011 -0.00211 0.00107
Cl22 0.00046 0.00244 0.00102
Cl23 -0.00064 -0.00048 -0.00091
Cl24 -0.00010 0.00002 0.00012
Co1 0.00281 0.00116 0.00042
Co2 -0.00039 -0.00052 -0.00006
Co3 0.00511 -0.00577 0.00293
Co4 -0.00041 -0.00048 0.00415
Tl1 -0.00047 0.00179 0.00042
Tl2 0.00731 0.01030 -0.01660
Tl3 -0.00047 0.00539 0.00298
Tl4 -0.00029 -0.00228 -0.00084
Rb1 -0.00056 -0.00070 0.00182
Rb2 0.00005 0.00010 -0.00141
Rb3 0.00082 0.00130 0.00058
Rb4 -0.00243 0.00049 -0.00014
Cs1 0.00034 -0.00110 0.00029
Cs2 -0.00183 -0.00215 0.00059
Cs3 0.00150 -0.00081 0.00122
Cs4 -0.00120 0.00099 -0.00088

Tl2 moved by 0.00328 0.00759 -0.01252; energy -128232.656378
Cl1 0.00055 0.00006 0.00032
Cl2 -0.00052 0.00041 -0.00081
Cl3 -0.00001 -0.00081 -0.00046
Cl4 0.00588 0.00224 -0.00095
Cl5 -0.00032 0.00007 0.00165
Cl6 0.00053 0.00201 -0.00199
Cl7 0.00008 0.00121 0.00050
Cl8 0.00062 -0.00018 -0.00100
Cl9 0.00050 -0.00075 0.00017
Cl10 -0.00016 0.00056 -0.00033
Cl11 0.00524 0.00353 -0.00330
Cl12 0.00057 0.00291 0.00218
Cl13 0.00143 -0.00121 -0.00429
Cl14 -0.00102 -0.00029 0.00140
Cl15 -0.00096 0.00101 0.00029
Cl16 0.00032 -0.00165 0.00168
Cl17 -0.00021 -0.00089 0.00051
Cl18 0.00255 -0.00049 0.00347
Cl19 0.00190 -0.00221 -0.00051
Cl20 -0.00019 -0.00032 0.00070
Cl21 -0.00047 0.00294 -0.00075
Cl22 -0.00116 -0.00299 -0.00188
Cl23 0.00041 -0.00026 -0.00038
Cl24 -0.00080 -0.00157 -0.00042
Co1 -0.00412 -0.00266 -0.00052
Co2 -0.00130 0.00030 -0.00012
Co3 -0.00640 0.00533 -0.00327
Co4 0.00113 0.00109 -0.00437
Tl1 0.00034 -0.00036 -0.00037
Tl2 -0.00949 -0.01031 0.01596
Tl3 0.00018 -0.00451 -0.00110
Tl4 0.00031 0.00588 0.00097
Rb1 0.00116 0.00176 -0.00189
Rb2 0.00075 0.00067 0.00118
Rb3 -0.00122 -0.00125 0.00031
Rb4 0.00311 -0.00152 -0.00115
Cs1 0.00002 0.00164 0.00007
Cs2 0.00064 0.00080 -0.00173
Cs3 -0.00004 0.00043 -0.00089
Cs4 0.00018 -0.00062 0.00110

Tl3 moved by 0.01500 -0.00007 0.00013; energy -128232.656019
Cl1 -0.00006 -0.00013 0.00094
Cl2 -0.00038 0.00008 -0.00048
Cl3 0.00052 -0.00055 0.00020
Cl4 0.00065 0.00071 0.00497
Cl5 0.00395 0.00055 -0.00209
Cl6 0.00035 0.00011 0.00007
Cl7 0.01614 0.00408 0.00466
Cl8 0.00081 0.00031 0.00024
Cl9 -0.00036 -0.00004 -0.00183
Cl10 0.00937 0.01872 0.00481
Cl11 0.00101 -0.00035 0.00030
Cl12 0.01011 0.02102 0.00625
Cl13 -0.00113 -0.00025 0.00411
Cl14 0.00168 0.00428 0.00067
Cl15 0.01468 0.00216 0.00520
Cl16 -0.00042 -0.00150 -0.00010
Cl17 -0.00045 0.00011 -0.00169
Cl18 0.00284 0.00395 0.00139
Cl19 -0.00037 -0.00107 0.00115
Cl20 -0.00632 0.00059 -0.00109
Cl21 0.00419 0.00148 -0.00190
Cl22 -0.00054 -0.00035 -0.00104
Cl23 -0.00572 0.00058 -0.00127
Cl24 -0.00053 -0.00062 -0.00080
Co1 0.00699 -0.01475 -0.00755
Co2 -0.00080 -0.00006 -0.00099
Co3 -0.00049 0.00014 -0.00111
Co4 0.00867 -0.01250 -0.00784
Tl1 0.00246 0.00495 -0.00442
Tl2 -0.00306 -0.00135 -0.00156
Tl3 -0.06893 -0.03629 -0.00835
Tl4 0.00007 0.00141 0.00403
Rb1 -0.00155 -0.00057 0.00006
Rb2 0.00276 0.00346 -0.00391
Rb3 0.00242 0.00171 0.00517
Rb4 -0.00130 -0.00134 -0.00170
Cs1 -0.00171 -0.00096 0.00029
Cs2 0.00051 -0.00001 -0.00003
Cs3 0.00189 0.00043 0.00067
Cs4 0.00204 0.00188 0.00455

Tl3 moved by -0.01500 0.00007 -0.00013; energy -128232.656021
Cl1 0.00091 0.00086 -0.00016
Cl2 -0.00003 0.00040 0.00000
Cl3 0.00049 0.00038 -0.00078
Cl4 0.00179 -0.00080 -0.00418
Cl5 -0.00429 -0.00127 0.00337
Cl6 0.00092 0.00081 0.00051
Cl7 -0.01891 -0.00303 -0.00476
Cl8 -0.00099 -0.00018 -0.00041
Cl9 0.00124 -0.00080 0.00295
Cl10 -0.00933 -0.01817 -0.00627
Cl11 -0.00017 -0.00053 0.00006
Cl12 -0.00923 -0.02086 -0.00601
Cl13 0.00205 -0.00058 -0.00451
Cl14 -0.00241 -0.00323 -0.00046
Cl15 -0.01204 -0.00294 -0.00685
Cl16 0.00051 0.00016 -0.00087
Cl17 0.00036 -0.00061 0.00220
Cl18 -0.00145 -0.00411 0.00092
Cl19 0.00029 0.00032 -0.00042
Cl20 0.00476 -0.00066 0.00034
Cl21 -0.00474 -0.00054 0.00185
Cl22 -0.00016 -0.00022 0.00020
Cl23 0.00553 -0.00137 0.00001
Cl24 -0.00038 -0.00094 0.00049
Co1 -0.00837 0.01348 0.00748
Co2 -0.00088 -0.00017 0.00081
Co3 -0.00091 -0.00051 0.00072
Co4 -0.00785 0.01291 0.00749
Tl1 -0.00263 -0.00347 0.00441
Tl2 0.00076 0.00085 0.00156
Tl3 0.06901 0.03727 0.01016
Tl4 -0.00005 0.00220 -0.00389
Rb1 0.00217 0.00162 -0.00012
Rb2 -0.00193 -0.00274 0.00374
Rb3 -0.00280 -0.00170 -0.00433
Rb4 0.00197 0.00031 0.00044
Cs1 0.00205 0.00152 0.00006
Cs2 -0.00172 -0.00138 -0.00110
Cs3 -0.00042 -0.00079 -0.00035
Cs4 -0.00309 -0.00149 -0.00429

Tl3 moved by -0.00379 0.01451 0.00001; energy -128232.655540
Cl1 -0.00077 -0.00116 0.00203
Cl2 -0.00038 0.00046 -0.00049
Cl3 0.00068 -0.00020 0.00030
Cl4 0.00170 0.00019 -0.00219
Cl5 -0.00062 0.00821 -0.01614
Cl6 -0.00014 0.00035 -0.00040
Cl7 -0.00664 0.00307 -0.00121
Cl8 -0.00083 -0.00017 0.00107
Cl9 0.00082 -0.00110 0.00199
Cl10 0.01472 0.05325 0.01313
Cl11 0.00001 0.00007 0.00080
Cl12 0.01900 0.06162 0.01550
Cl13 0.00137 0.00030 -0.00379
Cl14 0.00086 -0.00285 0.00002
Cl15 -0.00453 0.00255 -0.00295
Cl16 -0.00129 -0.00198 0.00136
Cl17 0.00037 -0.00076 0.00147
Cl18 0.00209 -0.00368 0.00106
Cl19 0.00015 -0.00046 0.00096
Cl20 -0.00044 -0.00046 0.00005
Cl21 -0.00039 0.00887 -0.01447
Cl22 -0.00010 -0.00081 -0.00036
Cl23 0.00038 -0.00081 -0.00018
Cl24 -0.00043 -0.00179 -0.00043
Co1 -0.00455 0.00408 0.00344
Co2 -0.00064 0.00064 -0.00229
Co3 -0.00023 0.00078 -0.00215
Co4 -0.00365 0.00493 0.00410
Tl1 0.00186 -0.00202 -0.00025
Tl2 -0.00174 -0.00187 0.00473
Tl3 -0.01912 -0.14280 0.00041
Tl4 -0.00040 0.00347 -0.00251
Rb1 -0.00085 0.00527 -0.00393
Rb2 0.00216 -0.00151 -0.00071
Rb3 0.00057 -0.00342 0.00090
Rb4 -0.00088 -0.00105 0.00401
Cs1 -0.00108 0.00513 -0.00372
Cs2 0.00090 0.00412 -0.00016
Cs3 0.00208 0.00467 0.00025
Cs4 -0.00003 -0.00313 0.00078

Tl3 moved by 0.00379 -0.01451 -0.00001; energy -128232.655526
Cl1 0.00164 0.00190 -0.00127
Cl2 -0.00001 0.00001 0.00001
Cl3 0.00035 0.00001 -0.00087
Cl4 0.00073 -0.00027 0.00305
Cl5 0.00037 -0.00909 0.01705
Cl6 0.00139 0.00057 0.00099
Cl7 0.00566 -0.00246 0.00115
Cl8 0.00066 0.00030 -0.00125
Cl9 0.00007 0.00028 -0.00091
Cl10 -0.01624 -0.05554 -0.01572
Cl11 0.00082 -0.00097 -0.00044
Cl12 -0.01637 -0.05837 -0.01410
Cl13 -0.00043 -0.00113 0.00333
Cl14 -0.00164 0.00385 0.00019
Cl15 0.00574 -0.00290 0.00124
Cl16 0.00137 0.00063 -0.00230
Cl17 -0.00046 0.00024 -0.00092
Cl18 -0.00066 0.00359 0.00124
Cl19 -0.00024 -0.00027 -0.00024
Cl20 -0.00107 0.00034 -0.00079
Cl21 -0.00024 -0.00779 0.01471
Cl22 -0.00061 0.00024 -0.00050
Cl23 -0.00061 0.00006 -0.00110
Cl24 -0.00048 0.00024 0.00013
Co1 0.00323 -0.00556 -0.00360
Co2 -0.00107 -0.00085 0.00214
Co3 -0.00114 -0.00116 0.00174
Co4 0.00440 -0.00433 -0.00434
Tl1 -0.00203 0.00344 0.00030
Tl2 -0.00060 0.00136 -0.00470
Tl3 0.01863 0.14354 0.00147
Tl4 0.00041 0.00014 0.00266
Rb1 0.00145 -0.00418 0.00381
Rb2 -0.00133 0.00227 0.00050
Rb3 -0.00096 0.00348 -0.00001
Rb4 0.00158 0.00002 -0.00531
Cs1 0.00144 -0.00461 0.00412
Cs2 -0.00209 -0.00547 -0.00097
Cs3 -0.00063 -0.00507 0.00007
Cs4 -0.00102 0.00349 -0.00056

Tl3 moved by -0.00328 -0.00759 0.01252; energy -128232.655207
Cl1 0.00142 0.00200 -0.00117
Cl2 -0.00099 -0.00103 -0.00201
Cl3 -0.00121 0.00179 -0.00265
Cl4 0.00182 -0.00096 0.00042
Cl5 -0.00232 -0.02007 0.07514
Cl6 0.00019 -0.00030 -0.00080
Cl7 -0.00286 -0.00166 0.00226
Cl8 0.00180 0.00002 -0.00334
Cl9 0.00050 0.00064 -0.00012
Cl10 -0.00637 -0.01929 -0.00195
Cl11 0.00163 -0.00082 -0.00279
Cl12 -0.00637 -0.02246 -0.00206
Cl13 0.00103 -0.00167 -0.00107
Cl14 -0.00115 0.00065 0.00049
Cl15 -0.00120 -0.00182 0.00121
Cl16 0.00094 0.00113 -0.00188
Cl17 -0.00059 0.00042 -0.00014
Cl18 -0.00022 0.00026 0.00192
Cl19 -0.00160 0.00177 -0.00217
Cl20 0.00062 -0.00010 0.00002
Cl21 -0.00415 -0.02041 0.07516
Cl22 -0.00097 -0.00029 -0.00114
Cl23 0.00144 -0.00053 0.00019
Cl24 -0.00085 -0.00006 -0.00054
Co1 -0.00190 0.00154 0.00008
Co2 -0.00084 -0.00093 0.00555
Co3 -0.00035 -0.00131 0.00478
Co4 -0.00085 0.00189 0.00041
Tl1 -0.00778 -0.00209 0.00172
Tl2 -0.00216 0.00571 0.00248
Tl3 0.02755 0.08635 -0.15353
Tl4 0.00351 -0.00034 0.00222
Rb1 0.00179 -0.00548 0.00097
Rb2 -0.00544 -0.00182 0.00167
Rb3 0.00267 0.00262 -0.00007
Rb4 -0.00019 0.00377 0.00027
Cs1 0.00174 -0.00563 0.00125
Cs2 -0.00104 -0.00240 -0.00071
Cs3 0.00022 -0.00195 0.00012
Cs4 0.00250 0.00285 -0.00021

Tl3 moved by 0.00328 0.00759 -0.01252; energy -128232.655189
Cl1 -0.00055 -0.00126 0.00196
Cl2 0.00060 0.00152 0.00155
Cl3 0.00226 -0.00199 0.00210
Cl4 0.00060 0.00087 0.00047
Cl5 0.00208 0.02046 -0.07965
Cl6 0.00106 0.00121 0.00138
Cl7 0.00232 0.00229 -0.00235
Cl8 -0.00198 0.00012 0.00319
Cl9 0.00038 -0.00147 0.00118
Cl10 0.00622 0.02002 0.00024
Cl11 -0.00079 -0.00009 0.00312
Cl12 0.00749 0.02248 0.00260
Cl13 -0.00009 0.00085 0.00057
Cl14 0.00041 0.00031 -0.00030
Cl15 0.00192 0.00149 -0.00290
Cl16 -0.00086 -0.00248 0.00090
Cl17 0.00049 -0.00093 0.00071
Cl18 0.00162 -0.00032 0.00039
Cl19 0.00148 -0.00249 0.00287
Cl20 -0.00214 -0.00002 -0.00076
Cl21 0.00351 0.02038 -0.06971
Cl22 0.00026 -0.00028 0.00028
Cl23 -0.00168 -0.00022 -0.00147
Cl24 -0.00006 -0.00150 0.00023
Co1 0.00064 -0.00302 -0.00028
Co2 -0.00088 0.00071 -0.00575
Co3 -0.00102 0.00093 -0.00513
Co4 0.00154 -0.00128 -0.00060
Tl1 0.00769 0.00353 -0.00166
Tl2 -0.00018 -0.00618 -0.00246
Tl3 -0.02785 -0.08558 0.15557
Tl4 -0.00350 0.00396 -0.00208
Rb1 -0.00119 0.00660 -0.00103
Rb2 0.00619 0.00257 -0.00189
Rb3 -0.00309 -0.00260 0.00099
Rb4 0.00089 -0.00484 -0.00154
Cs1 -0.00136 0.00613 -0.00091
Cs2 -0.00017 0.00102 -0.00044
Cs3 0.00124 0.00158 0.00021
Cs4 -0.00352 -0.00246 0.00040

Tl4 moved by 0.01500 -0.00007 0.00013; energy -128232.656001
Cl1 -0.00129 0.00088 0.00503
Cl2 0.00163 0.00431 -0.00004
Cl3 0.01984 0.00323 0.00397
Cl4 0.00015 -0.00054 0.00067
Cl5 -0.00113 0.00016 -0.00211
Cl6 0.00228 0.00434 0.00058
Cl7 -0.00036 -0.00016 0.00046
Cl8 -0.00566 0.00096 -0.00098
Cl9 0.00439 0.00043 -0.00172
Cl10 -0.00014 0.00054 -0.00134
Cl11 -0.00453 0.00005 -0.00043
Cl12 0.00040 -0.00008 -0.00051
Cl13 0.00000 -0.00113 0.00008
Cl14 -0.00079 0.00013 -0.00024
Cl15 0.00009 -0.00085 -0.00002
Cl16 -0.00178 -0.00073 0.00362
Cl17 0.00434 0.00051 -0.00095
Cl18 0.00052 -0.00027 0.00087
Cl19 0.01347 0.00208 0.00608
Cl20 -0.00017 -0.00004 -0.00019
Cl21 -0.00075 0.00076 -0.00185
Cl22 0.01014 0.01818 0.00442
Cl23 0.00063 -0.00014 -0.00046
Cl24 0.00883 0.01518 0.00419
Co1 -0.00055 -0.00074 -0.00074
Co2 0.00789 -0.01432 -0.00710
Co3 0.00795 -0.01301 -0.00757
Co4 0.00050 0.00058 -0.00100
Tl1 0.00282 0.00516 -0.00407
Tl2 0.00060 0.00054 0.00058
Tl3 -0.00008 0.00004 0.00491
Tl4 -0.07160 -0.02934 -0.00753
Rb1 0.00295 0.00232 0.00503
Rb2 0.00265 0.00361 -0.00397
Rb3 -0.00210 -0.00099 0.00042
Rb4 0.00161 0.00007 -0.00014
Cs1 0.00294 0.00202 0.00461
Cs2 -0.00235 -0.00159 -0.00160
Cs3 -0.00095 -0.00110 -0.00108
Cs4 -0.00239 -0.00104 0.00012

Tl4 moved by -0.01500 0.00007 -0.00013; energy -128232.656002
Cl1 0.00213 -0.00014 -0.00418
Cl2 -0.00202 -0.00376 -0.00042
Cl3 -0.01663 -0.00385 -0.00451
Cl4 0.00228 0.00046 0.00019
Cl5 0.00082 -0.00075 0.00288
Cl6 -0.00104 -0.00349 -0.00001
Cl7 -0.00030 0.00076 -0.00052
Cl8 0.00544 -0.00080 0.00080
Cl9 -0.00348 -0.00114 0.00232
Cl10 -0.00003 0.00017 -0.00006
Cl11 0.00541 -0.00101 0.00077
Cl12 0.00072 0.00006 0.00068
Cl13 0.00093 0.00031 -0.00054
Cl14 0.00003 0.00085 0.00044
Cl15 0.00076 0.00054 -0.00168
Cl16 0.00188 -0.00060 -0.00465
Cl17 -0.00447 -0.00113 0.00195
Cl18 0.00089 0.00018 0.00145
Cl19 -0.01541 -0.00231 -0.00540
Cl20 -0.00135 -0.00009 -0.00057
Cl21 0.00016 0.00005 0.00226
Cl22 -0.01066 -0.01897 -0.00534
Cl23 -0.00086 -0.00060 -0.00081
Cl24 -0.00991 -0.01655 -0.00444
Co1 -0.00075 -0.00070 0.00055
Co2 -0.00949 0.01394 0.00682
Co3 -0.00943 0.01278 0.00730
Co4 0.00024 -0.00002 0.00078
Tl1 -0.00293 -0.00378 0.00418
Tl2 -0.00293 -0.00097 -0.00057
Tl3 -0.00020 0.00091 -0.00305
Tl4 0.07127 0.03292 0.00772
Rb1 -0.00237 -0.00122 -0.00504
Rb2 -0.00187 -0.00282 0.00370
Rb3 0.00167 0.00106 0.00047
Rb4 -0.00092 -0.00115 -0.00114
Cs1 -0.00255 -0.00150 -0.00431
Cs2 0.00112 0.00025 0.00048
Cs3 0.00244 0.00069 0.00139
Cs4 0.00139 0.00139 0.00009

Tl4 moved by -0.00379 0.01451 0.00001; energy -128232.655661
Cl1 0.00131 0.00074 -0.00252
Cl2 0.00114 -0.00336 -0.00023
Cl3 -0.00561 0.00260 -0.00122
Cl4 -0.00052 -0.00153 0.00173
Cl5 0.00016 -0.00094 0.00204
Cl6 0.00193 -0.00291 0.00048
Cl7 -0.00023 0.00021 0.00049
Cl8 0.00035 -0.00015 0.00031
Cl9 -0.00003 0.00852 -0.01760
Cl10 -0.00009 -0.00076 -0.00094
Cl11 0.00028 -0.00199 0.00123
Cl12 0.00076 -0.00060 0.00028
Cl13 -0.00062 -0.00163 0.00151
Cl14 -0.00107 0.00013 -0.00051
Cl15 0.00070 -0.00034 -0.00025
Cl16 0.00102 0.00039 -0.00331
Cl17 0.00001 0.00847 -0.01663
Cl18 0.00049 0.00015 0.00094
Cl19 -0.00595 0.00222 -0.00159
Cl20 -0.00126 -0.00026 0.00055
Cl21 0.00019 -0.00030 0.00125
Cl22 0.01419 0.04938 0.01022
Cl23 -0.00075 -0.00056 0.00039
Cl24 0.01342 0.04674 0.01069
Co1 -0.00053 -0.00016 -0.00199
Co2 -0.00478 0.00451 0.00324
Co3 -0.00505 0.00493 0.00370
Co4 0.00068 0.00137 -0.00212
Tl1 0.00185 -0.00227 -0.00050
Tl2 0.00088 0.00584 -0.00041
Tl3 -0.00050 0.00215 -0.00170
Tl4 -0.01269 -0.12576 0.01103
Rb1 0.00101 -0.00298 0.00031
Rb2 0.00233 -0.00147 -0.00078
Rb3 -0.00127 0.00475 -0.00358
Rb4 0.00165 0.00422 -0.00051
Cs1 0.00056 -0.00303 0.00077
Cs2 -0.00162 -0.00087 0.00414
Cs3 -0.00047 -0.00054 0.00504
Cs4 -0.00187 0.00508 -0.00396

Tl4 moved by 0.00379 -0.01451 -0.00001; energy -128232.655608
Cl1 -0.00045 -0.00001 0.00330
Cl2 -0.00156 0.00385 -0.00023
Cl3 0.00693 -0.00279 0.00064
Cl4 0.00294 0.00145 -0.00085
Cl5 -0.00047 0.00033 -0.00123
Cl6 -0.00065 0.00381 0.00009
Cl7 -0.00045 0.00039 -0.00056
Cl8 -0.00052 0.00028 -0.00048
Cl9 0.00086 -0.00906 0.01857
Cl10 -0.00008 0.00146 -0.00047
Cl11 0.00056 0.00109 -0.00089
Cl12 0.00037 0.00059 -0.00009
Cl13 0.00157 0.00081 -0.00200
Cl14 0.00031 0.00085 0.00070
Cl15 0.00016 0.00002 -0.00144
Cl16 -0.00093 -0.00172 0.00234
Cl17 -0.00006 -0.00924 0.01729
Cl18 0.00092 -0.00022 0.00138
Cl19 0.00548 -0.00293 0.00232
Cl20 -0.00026 0.00014 -0.00130
Cl21 -0.00078 0.00113 -0.00087
Cl22 -0.01628 -0.05290 -0.01205
Cl23 0.00051 -0.00019 -0.00165
Cl24 -0.01310 -0.04558 -0.01006
Co1 -0.00075 -0.00129 0.00179
Co2 0.00310 -0.00468 -0.00343
Co3 0.00365 -0.00534 -0.00406
Co4 0.00003 -0.00078 0.00192
Tl1 -0.00196 0.00372 0.00057
Tl2 -0.00323 -0.00632 0.00043
Tl3 0.00022 -0.00120 0.00355
Tl4 0.01294 0.12954 -0.01086
Rb1 -0.00043 0.00403 -0.00038
Rb2 -0.00155 0.00221 0.00054
Rb3 0.00086 -0.00473 0.00453
Rb4 -0.00094 -0.00525 -0.00076
Cs1 -0.00017 0.00358 -0.00042
Cs2 0.00041 -0.00048 -0.00530
Cs3 0.00193 0.00014 -0.00469
Cs4 0.00084 -0.00469 0.00412

Tl4 moved by -0.00328 -0.00759 0.01252; energy -128232.655103
Cl1 0.00100 -0.00063 0.00034
Cl2 -0.00103 0.00050 0.00050
Cl3 -0.00218 -0.00210 0.00181
Cl4 0.00236 0.00134 -0.00083
Cl5 0.00001 0.00070 -0.00013
Cl6 -0.00017 0.00059 0.00073
Cl7 -0.00190 0.00213 -0.00244
Cl8 0.00155 -0.00009 0.00096
Cl9 -0.00142 -0.02213 0.08573
Cl10 -0.00055 0.00092 -0.00111
Cl11 0.00192 -0.00008 0.00033
Cl12 -0.00004 0.00012 -0.00063
Cl13 0.00117 0.00110 -0.00139
Cl14 -0.00078 -0.00018 -0.00088
Cl15 -0.00107 0.00195 -0.00342
Cl16 0.00039 -0.00187 -0.00037
Cl17 -0.00392 -0.02063 0.07596
Cl18 -0.00007 -0.00130 -0.00046
Cl19 -0.00161 -0.00177 0.00219
Cl20 0.00056 0.00003 -0.00349
Cl21 -0.00084 0.00121 -0.00020
Cl22 -0.00759 -0.02179 -0.00105
Cl23 0.00152 -0.00032 -0.00366
Cl24 -0.00667 -0.01935 0.00028
Co1 -0.00053 -0.00125 0.00492
Co2 -0.00241 0.00234 0.00015
Co3 -0.00175 0.00138 0.00006
Co4 0.00074 -0.00067 0.00447
Tl1 -0.00744 -0.00213 0.00139
Tl2 -0.00204 -0.00247 0.00007
Tl3 0.00333 -0.00163 0.00309
Tl4 0.02686 0.08803 -0.16777
Rb1 0.00335 0.00328 -0.00059
Rb2 -0.00551 -0.00195 0.00176
Rb3 0.00112 -0.00609 0.00160
Rb4 -0.00022 -0.00238 -0.00068
Cs1 0.00339 0.00299 -0.00005
Cs2 -0.00084 0.00377 0.00044
Cs3 0.00022 0.00417 0.00103
Cs4 0.00113 -0.00575 0.00133

Tl4 moved by 0.00328 0.00759 -0.01252; energy -128232.655129
Cl1 -0.00014 0.00137 0.00042
Cl2 0.00063 -0.00003 -0.00097
Cl3 0.00307 0.00188 -0.00236
Cl4 0.00005 -0.00143 0.00167
Cl5 -0.00031 -0.00130 0.00096
Cl6 0.00142 0.00034 -0.00015
Cl7 0.00120 -0.00151 0.00235
Cl8 -0.00172 0.00021 -0.00112
Cl9 0.00232 0.02031 -0.07911
Cl10 0.00038 -0.00022 -0.00029
Cl11 -0.00108 -0.00082 0.00001
Cl12 0.00117 -0.00014 0.00080
Cl13 -0.00023 -0.00193 0.00094
Cl14 0.00004 0.00118 0.00109
Cl15 0.00195 -0.00228 0.00174
Cl16 -0.00030 0.00052 -0.00058
Cl17 0.00382 0.02107 -0.08074
Cl18 0.00146 0.00121 0.00276
Cl19 0.00166 0.00104 -0.00147
Cl20 -0.00209 -0.00014 0.00277
Cl21 0.00025 -0.00039 0.00056
Cl22 0.00686 0.02108 -0.00016
Cl23 -0.00174 -0.00044 0.00238
Cl24 0.00579 0.01790 -0.00028
Co1 -0.00075 -0.00019 -0.00506
Co2 0.00069 -0.00251 -0.00030
Co3 0.00039 -0.00180 -0.00047
Co4 -0.00003 0.00124 -0.00472
Tl1 0.00726 0.00355 -0.00135
Tl2 -0.00028 0.00201 -0.00004
Tl3 -0.00360 0.00258 -0.00123
Tl4 -0.02685 -0.08431 0.16774
Rb1 -0.00273 -0.00219 0.00049
Rb2 0.00637 0.00272 -0.00198
Rb3 -0.00151 0.00608 -0.00071
Rb4 0.00091 0.00132 -0.00061
Cs1 -0.00303 -0.00247 0.00042
Cs2 -0.00037 -0.00515 -0.00157
Cs3 0.00124 -0.00454 -0.00071
Cs4 -0.00217 0.00616 -0.00110

Rb1 moved by 0.01500 -0.00007 0.00013; energy -128232.656343
Cl1 0.00025 0.00036 0.00036
Cl2 -0.00024 0.00010 -0.00025
Cl3 0.00162 -0.00006 0.00077
Cl4 0.00134 -0.00022 0.00097
Cl5 0.00084 -0.00206 -0.00002
Cl6 -0.00027 -0.00032 0.00056
Cl7 0.00034 -0.00060 0.00030
Cl8 0.00013 0.00018 0.00029
Cl9 0.00258 0.00058 -0.00096
Cl10 0.00023 0.00088 -0.00065
Cl11 0.00115 -0.00113 0.00078
Cl12 0.00186 0.00057 0.00066
Cl13 0.00034 -0.00025 -0.00012
Cl14 0.00022 0.00158 0.00047
Cl15 0.00018 0.00005 -0.00097
Cl16 0.01017 0.00139 0.00176
Cl17 -0.00020 -0.00048 -0.00024
Cl18 0.00322 -0.00101 -0.00245
Cl19 -0.00223 0.00059 0.00103
Cl20 -0.00104 -0.00033 -0.00058
Cl21 -0.00010 0.00074 0.00014
Cl22 -0.00070 -0.00107 -0.00118
Cl23 -0.00129 -0.00040 -0.00075
Cl24 0.00004 -0.00147 -0.00054
Co1 0.00115 0.00069 -0.00127
Co2 -0.00138 0.00047 -0.00022
Co3 0.00219 0.00153 -0.00375
Co4 0.00061 0.00058 0.00014
Tl1 0.00234 -0.00093 -0.00035
Tl2 -0.00133 0.00058 -0.00053
Tl3 -0.00200 -0.00125 0.00120
Tl4 0.00267 0.00326 0.00524
Rb1 -0.02612 -0.00117 -0.00078
Rb2 0.00003 0.00031 -0.00018
Rb3 -0.00018 0.00089 0.00054
Rb4 -0.00007 -0.00109 -0.00076
Cs1 0.00010 -0.00025 0.00001
Cs2 -0.00008 0.00003 0.00103
Cs3 0.00367 -0.00127 -0.00021
Cs4 -0.00002 -0.00003 0.00049

Rb1 moved by -0.01500 0.00007 -0.00013; energy -128232.656336
Cl1 0.00061 0.00037 0.00041
Cl2 -0.00016 0.00037 -0.00022
Cl3 -0.00056 -0.00012 -0.00129
Cl4 0.00108 0.00013 -0.00010
Cl5 -0.00115 0.00143 0.00085
Cl6 0.00152 0.00123 0.00003
Cl7 -0.00104 0.00122 -0.00038
Cl8 -0.00031 -0.00005 -0.00045
Cl9 -0.00197 -0.00153 0.00201
Cl10 -0.00040 -0.00018 -0.00075
Cl11 -0.00028 0.00024 -0.00045
Cl12 -0.00071 -0.00060 -0.00044
Cl13 0.00060 -0.00057 -0.00036
Cl14 -0.00096 -0.00064 -0.00029
Cl15 0.00070 -0.00038 -0.00071
Cl16 -0.00934 -0.00255 -0.00266
Cl17 0.00011 -0.00004 0.00080
Cl18 -0.00188 0.00094 0.00492
Cl19 0.00212 -0.00131 -0.00031
Cl20 -0.00048 0.00021 -0.00016
Cl21 -0.00050 0.00009 0.00023
Cl22 -0.00001 0.00050 0.00033
Cl23 0.00106 -0.00035 -0.00054
Cl24 -0.00102 -0.00005 0.00017
Co1 -0.00242 -0.00213 0.00111
Co2 -0.00034 -0.00067 0.00004
Co3 -0.00355 -0.00188 0.00334
Co4 0.00009 -0.00001 -0.00037
Tl1 -0.00247 0.00233 0.00040
Tl2 -0.00101 -0.00107 0.00056
Tl3 0.00173 0.00222 0.00063
Tl4 -0.00265 0.00035 -0.00516
Rb1 0.02634 0.00216 0.00058
Rb2 0.00078 0.00044 -0.00004
Rb3 -0.00022 -0.00084 0.00036
Rb4 0.00078 0.00004 -0.00052
Cs1 0.00027 0.00078 0.00034
Cs2 -0.00113 -0.00139 -0.00216
Cs3 -0.00223 0.00090 0.00054
Cs4 -0.00100 0.00040 -0.00028

Rb1 moved by -0.00379 0.01451 0.00001; energy -128232.656353
Cl1 0.00057 0.00036 -0.00024
Cl2 -0.00030 -0.00019 -0.00049
Cl3 0.00011 0.00202 0.00347
Cl4 0.00124 -0.00003 0.00078
Cl5 -0.00161 0.00546 0.00338
Cl6 0.00046 0.00014 0.00038
Cl7 -0.00152 0.00028 0.00095
Cl8 0.00031 -0.00020 -0.00053
Cl9 0.00091 0.00098 -0.00013
Cl10 -0.00028 -0.00177 -0.00073
Cl11 -0.00057 0.00032 0.00019
Cl12 0.00027 0.00080 0.00042
Cl13 0.00018 -0.00142 0.00033
Cl14 -0.00053 0.00809 0.00359
Cl15 0.00175 -0.00170 -0.00100
Cl16 -0.00081 -0.00007 -0.00076
Cl17 -0.00023 0.00001 0.00051
Cl18 -0.00002 0.00151 0.00300
Cl19 0.00007 0.00003 0.00028
Cl20 -0.00160 -0.00046 -0.00059
Cl21 -0.00031 0.00001 0.00074
Cl22 -0.00066 -0.00058 -0.00078
Cl23 0.00015 -0.00008 -0.00047
Cl24 -0.00041 0.00223 0.00019
Co1 -0.00072 -0.00239 -0.00087
Co2 -0.00124 0.00056 0.00114
Co3 0.00075 -0.00099 0.00013
Co4 0.00226 0.00406 -0.00008
Tl1 -0.00187 0.00093 0.00016
Tl2 -0.00080 0.00031 -0.00072
Tl3 -0.00066 0.00535 -0.00367
Tl4 0.00104 -0.00162 0.00052
Rb1 0.00519 -0.02436 -0.00955
Rb2 0.00054 0.00022 -0.00040
Rb3 0.00064 0.00097 0.00065
Rb4 -0.00030 0.00158 -0.00119
Cs1 -0.00027 0.00057 0.00104
Cs2 -0.00005 -0.00139 0.00013
Cs3 -0.00088 -0.00004 0.00060
Cs4 -0.00082 0.00050 -0.00038

Rb1 moved by 0.00379 -0.01451 -0.00001; energy -128232.656340
Cl1 0.00030 0.00037 0.00101
Cl2 -0.00009 0.00067 0.00002
Cl3 0.00092 -0.00222 -0.00410
Cl4 0.00119 -0.00005 0.00008
Cl5 0.00145 -0.00660 -0.00264
Cl6 0.00079 0.00078 0.00019
Cl7 0.00084 0.00033 -0.00103
Cl8 -0.00049 0.00034 0.00038
Cl9 -0.00003 -0.00179 0.00119
Cl10 0.00012 0.00248 -0.00068
Cl11 0.00143 -0.00119 0.00011
Cl12 0.00088 -0.00085 -0.00019
Cl13 0.00075 0.00059 -0.00079
Cl14 -0.00011 -0.00658 -0.00316
Cl15 -0.00089 0.00137 -0.00069
Cl16 0.00084 -0.00127 -0.00022
Cl17 0.00014 -0.00052 0.00005
Cl18 0.00142 -0.00161 -0.00068
Cl19 -0.00017 -0.00076 0.00043
Cl20 0.00007 0.00035 -0.00014
Cl21 -0.00028 0.00082 -0.00037
Cl22 -0.00005 0.00000 -0.00008
Cl23 -0.00038 -0.00067 -0.00080
Cl24 -0.00056 -0.00373 -0.00056
Co1 -0.00055 0.00096 0.00070
Co2 -0.00048 -0.00076 -0.00133
Co3 -0.00213 0.00060 -0.00048
Co4 -0.00154 -0.00346 -0.00015
Tl1 0.00175 0.00051 -0.00011
Tl2 -0.00154 -0.00080 0.00074
Tl3 0.00039 -0.00442 0.00558
Tl4 -0.00101 0.00523 -0.00036
Rb1 -0.00477 0.02542 0.00938
Rb2 0.00026 0.00053 0.00018
Rb3 -0.00106 -0.00093 0.00025
Rb4 0.00099 -0.00261 -0.00011
Cs1 0.00064 -0.00004 -0.00068
Cs2 -0.00116 0.00002 -0.00127
Cs3 0.00233 -0.00036 -0.00028
Cs4 -0.00021 -0.00013 0.00060

Rb1 moved by -0.00328 -0.00759 0.01252; energy -128232.656389
Cl1 0.00072 0.00012 -0.00032
Cl2 -0.00026 -0.00011 -0.00027
Cl3 0.00098 0.00205 0.00541
Cl4 0.00129 0.00055 -0.00106
Cl5 0.00014 -0.00238 0.00081
Cl6 0.00115 0.00118 0.00020
Cl7 0.00028 0.00157 -0.00069
Cl8 0.00016 -0.00020 -0.00003
Cl9 -0.00091 -0.00170 0.00261
Cl10 -0.00017 0.00086 -0.00063
Cl11 0.00166 0.00001 0.00044
Cl12 0.00120 0.00082 0.00131
Cl13 0.00057 -0.00010 -0.00014
Cl14 -0.00062 -0.00136 -0.00011
Cl15 -0.00036 0.00054 -0.00066
Cl16 -0.00210 -0.00165 0.00019
Cl17 -0.00031 -0.00031 -0.00081
Cl18 -0.00257 0.00140 0.00766
Cl19 0.00057 -0.00106 0.00015
Cl20 -0.00054 0.00018 -0.00031
Cl21 -0.00015 0.00109 -0.00130
Cl22 -0.00046 -0.00027 -0.00028
Cl23 0.00070 -0.00038 -0.00043
Cl24 -0.00098 -0.00278 0.00029
Co1 -0.00337 -0.00249 0.00189
Co2 -0.00192 0.00132 0.00072
Co3 -0.00449 -0.00041 -0.00018
Co4 0.00027 -0.00075 -0.00052
Tl1 0.00011 0.00139 -0.00068
Tl2 -0.00149 -0.00168 0.00188
Tl3 0.00087 -0.00483 0.00224
Tl4 0.00275 0.00449 -0.00057
Rb1 0.00656 0.00589 -0.01794
Rb2 0.00026 0.00004 0.00128
Rb3 -0.00057 -0.00055 -0.00016
Rb4 0.00076 -0.00191 -0.00069
Cs1 0.00036 0.00096 0.00072
Cs2 0.00015 0.00033 -0.00021
Cs3 -0.00001 0.00035 -0.00080
Cs4 -0.00022 -0.00024 0.00098

Rb1 moved by 0.00328 0.00759 -0.01252; energy -128232.656400
Cl1 0.00015 0.00061 0.00109
Cl2 -0.00014 0.00058 -0.00020
Cl3 0.00003 -0.00237 -0.00612
Cl4 0.00114 -0.00064 0.00192
Cl5 -0.00042 0.00173 0.00001
Cl6 0.00010 -0.00027 0.00038
Cl7 -0.00097 -0.00093 0.00061
Cl8 -0.00034 0.00033 -0.00014
Cl9 0.00177 0.00088 -0.00155
Cl10 0.00000 -0.00016 -0.00077
Cl11 -0.00075 -0.00079 -0.00026
Cl12 0.00000 -0.00089 -0.00099
Cl13 0.00037 -0.00073 -0.00034
Cl14 -0.00013 0.00232 0.00031
Cl15 0.00123 -0.00087 -0.00102
Cl16 0.00219 0.00031 -0.00116
Cl17 0.00022 -0.00020 0.00137
Cl18 0.00374 -0.00141 -0.00499
Cl19 -0.00068 0.00034 0.00056
Cl20 -0.00098 -0.00029 -0.00043
Cl21 -0.00045 -0.00026 0.00166
Cl22 -0.00025 -0.00031 -0.00058
Cl23 -0.00092 -0.00038 -0.00085
Cl24 0.00001 0.00128 -0.00065
Co1 0.00207 0.00104 -0.00204
Co2 0.00020 -0.00153 -0.00090
Co3 0.00316 0.00002 -0.00016
Co4 0.00043 0.00132 0.00029
Tl1 -0.00026 0.00005 0.00073
Tl2 -0.00085 0.00120 -0.00185
Tl3 -0.00112 0.00574 -0.00041
Tl4 -0.00273 -0.00088 0.00072
Rb1 -0.00582 -0.00480 0.01774
Rb2 0.00055 0.00071 -0.00151
Rb3 0.00017 0.00059 0.00105
Rb4 -0.00006 0.00087 -0.00059
Cs1 0.00001 -0.00043 -0.00037
Cs2 -0.00136 -0.00168 -0.00094
Cs3 0.00148 -0.00074 0.00112
Cs4 -0.00080 0.00061 -0.00076

Rb2 moved by 0.01500 -0.00007 0.00013; energy -128232.656327
Cl1 0.00184 -0.00168 -0.00042
Cl2 0.00001 0.00037 -0.00022
Cl3 0.00206 0.00004 -0.00118
Cl4 0.00251 -0.00133 -0.00009
Cl5 -0.00029 -0.00051 0.00066
Cl6 0.00016 0.00024 0.00016
Cl7 0.00111 0.00061 -0.00109
Cl8 -0.00005 0.00028 -0.00024
Cl9 0.00030 -0.00060 0.00074
Cl10 -0.00043 0.00075 0.00091
Cl11 0.00090 -0.00018 0.00108
Cl12 -0.00003 -0.00135 0.00020
Cl13 0.00031 -0.00043 -0.00077
Cl14 -0.00083 0.00030 -0.00005
Cl15 -0.00124 0.00036 -0.00076
Cl16 -0.00011 -0.00063 -0.00078
Cl17 0.00918 0.00204 0.00242
Cl18 0.00086 0.00004 0.00120
Cl19 -0.00177 0.00019 0.00047
Cl20 -0.00032 0.00032 0.00004
Cl21 0.00945 0.00259 0.00215
Cl22 -0.00093 -0.00164 -0.00030
Cl23 -0.00001 -0.00011 -0.00078
Cl24 -0.00081 -0.00040 0.00151
Co1 -0.00158 -0.00084 0.00081
Co2 -0.00181 -0.00027 0.00104
Co3 0.00079 -0.00041 0.00075
Co4 0.00189 0.00007 0.00087
Tl1 0.00027 0.00071 0.00005
Tl2 -0.00124 0.00143 0.00058
Tl3 0.00221 0.00291 -0.00395
Tl4 0.00228 0.00439 -0.00483
Rb1 -0.00007 0.00058 -0.00026
Rb2 -0.02832 -0.00532 0.00088
Rb3 -0.00057 0.00004 0.00027
Rb4 0.00024 -0.00079 -0.00100
Cs1 0.00231 -0.00086 0.00020
Cs2 -0.00048 0.00057 -0.00015
Cs3 0.00062 -0.00046 -0.00025
Cs4 0.00161 -0.00103 0.00012

Rb2 moved by -0.01500 0.00007 -0.00013; energy -128232.656315
Cl1 -0.00100 0.00240 0.00120
Cl2 -0.00041 0.00010 -0.00025
Cl3 -0.00102 -0.00022 0.00060
Cl4 -0.00006 0.00125 0.00095
Cl5 0.00000 -0.00011 0.00016
Cl6 0.00109 0.00068 0.00042
Cl7 -0.00180 -0.00001 0.00104
Cl8 -0.00012 -0.00014 0.00008
Cl9 0.00058 -0.00022 0.00033
Cl10 0.00027 -0.00004 -0.00231
Cl11 -0.00004 -0.00071 -0.00071
Cl12 0.00115 0.00133 -0.00002
Cl13 0.00062 -0.00040 0.00030
Cl14 0.00008 0.00069 0.00025
Cl15 0.00210 -0.00070 -0.00092
Cl16 0.00020 -0.00071 -0.00018
Cl17 -0.00992 -0.00279 -0.00186
Cl18 0.00055 -0.00012 0.00111
Cl19 0.00166 -0.00091 0.00024
Cl20 -0.00122 -0.00044 -0.00081
Cl21 -0.00939 -0.00154 -0.00178
Cl22 0.00022 0.00107 -0.00056
Cl23 -0.00022 -0.00065 -0.00050
Cl24 -0.00011 -0.00115 -0.00183
Co1 0.00031 -0.00062 -0.00097
Co2 0.00009 0.00007 -0.00124
Co3 -0.00217 0.00003 -0.00111
Co4 -0.00117 0.00050 -0.00112
Tl1 -0.00041 0.00072 0.00000
Tl2 -0.00112 -0.00191 -0.00055
Tl3 -0.00249 -0.00193 0.00576
Tl4 -0.00226 -0.00081 0.00501
Rb1 0.00068 0.00049 0.00019
Rb2 0.02913 0.00610 -0.00112
Rb3 0.00017 0.00000 0.00063
Rb4 0.00046 -0.00025 -0.00029
Cs1 -0.00193 0.00138 0.00015
Cs2 -0.00072 -0.00193 -0.00099
Cs3 0.00084 0.00007 0.00059
Cs4 -0.00265 0.00142 0.00009

Rb2 moved by -0.00379 0.01451 0.00001; energy -128232.656320
Cl1 -0.00183 0.00764 0.00274
Cl2 -0.00058 -0.00137 0.00013
Cl3 -0.00028 0.00356 -0.00327
Cl4 -0.00109 0.00627 0.00231
Cl5 -0.00037 -0.00024 0.00102
Cl6 0.00033 0.00050 -0.00017
Cl7 -0.00093 0.00419 -0.00343
Cl8 0.00096 -0.00091 0.00071
Cl9 0.00019 -0.00034 0.00106
Cl10 0.00038 0.00158 -0.00112
Cl11 -0.00002 0.00089 0.00094
Cl12 0.00027 -0.00030 0.00018
Cl13 0.00040 -0.00043 -0.00078
Cl14 -0.00055 0.00042 -0.00023
Cl15 0.00048 0.00016 -0.00060
Cl16 -0.00007 -0.00059 -0.00083
Cl17 -0.00005 0.00029 0.00047
Cl18 0.00032 -0.00161 0.00150
Cl19 -0.00002 -0.00002 0.00061
Cl20 -0.00131 0.00131 0.00012
Cl21 -0.00055 0.00097 0.00031
Cl22 -0.00069 -0.00069 -0.00034
Cl23 0.00089 -0.00136 0.00007
Cl24 0.00005 0.00062 -0.00063
Co1 -0.00118 0.00327 -0.00317
Co2 -0.00141 0.00382 -0.00349
Co3 0.00030 -0.00092 0.00006
Co4 0.00141 -0.00031 0.00019
Tl1 -0.00022 0.00063 -0.00053
Tl2 0.00074 0.00117 0.00115
Tl3 0.00227 -0.00125 -0.00026
Tl4 0.00255 0.00014 -0.00120
Rb1 0.00034 0.00035 -0.00048
Rb2 0.00192 -0.02961 0.00483
Rb3 -0.00015 -0.00013 0.00005
Rb4 0.00011 0.00001 0.00017
Cs1 -0.00156 0.00056 0.00041
Cs2 0.00059 0.00076 0.00004
Cs3 0.00053 0.00042 0.00110
Cs4 -0.00219 0.00052 0.00035

Rb2 moved by 0.00379 -0.01451 -0.00001; energy -128232.656312
Cl1 0.00285 -0.00754 -0.00209
Cl2 0.00019 0.00185 -0.00061
Cl3 0.00130 -0.00387 0.00285
Cl4 0.00342 -0.00581 -0.00133
Cl5 0.00007 -0.00037 -0.00020
Cl6 0.00092 0.00042 0.00074
Cl7 0.00027 -0.00347 0.00320
Cl8 -0.00115 0.00104 -0.00088
Cl9 0.00069 -0.00048 0.00000
Cl10 -0.00055 -0.00089 -0.00029
Cl11 0.00087 -0.00179 -0.00059
Cl12 0.00086 0.00030 0.00000
Cl13 0.00053 -0.00040 0.00031
Cl14 -0.00020 0.00056 0.00043
Cl15 0.00039 -0.00050 -0.00109
Cl16 0.00016 -0.00075 -0.00013
Cl17 0.00000 -0.00079 0.00010
Cl18 0.00108 0.00152 0.00082
Cl19 -0.00009 -0.00070 0.00010
Cl20 -0.00022 -0.00142 -0.00087
Cl21 -0.00010 -0.00015 0.00004
Cl22 -0.00002 0.00011 -0.00052
Cl23 -0.00111 0.00060 -0.00134
Cl24 -0.00096 -0.00217 0.00033
Co1 -0.00009 -0.00469 0.00297
Co2 -0.00030 -0.00407 0.00334
Co3 -0.00168 0.00054 -0.00043
Co4 -0.00068 0.00089 -0.00042
Tl1 0.00008 0.00080 0.00058
Tl2 -0.00307 -0.00165 -0.00111
Tl3 -0.00254 0.00219 0.00214
Tl4 -0.00253 0.00350 0.00131
Rb1 0.00027 0.00072 0.00041
Rb2 -0.00118 0.03046 -0.00504
Rb3 -0.00026 0.00018 0.00085
Rb4 0.00060 -0.00105 -0.00145
Cs1 0.00194 -0.00002 -0.00005
Cs2 -0.00181 -0.00213 -0.00119
Cs3 0.00093 -0.00081 -0.00078
Cs4 0.00114 -0.00015 -0.00013

Rb2 moved by -0.00328 -0.00759 0.01252; energy -128232.656307
Cl1 0.00068 -0.00166 0.00113
Cl2 0.00001 0.00139 -0.00037
Cl3 -0.00001 -0.00532 0.00660
Cl4 0.00157 -0.00156 0.00143
Cl5 0.00036 0.00020 -0.00105
Cl6 0.00048 -0.00004 0.00029
Cl7 -0.00097 -0.00486 0.00688
Cl8 -0.00090 0.00072 -0.00048
Cl9 0.00098 0.00006 -0.00091
Cl10 0.00098 -0.00007 -0.00178
Cl11 0.00022 -0.00044 0.00241
Cl12 0.00113 0.00078 0.00016
Cl13 0.00029 -0.00033 -0.00076
Cl14 -0.00060 0.00000 0.00003
Cl15 0.00055 -0.00018 -0.00090
Cl16 -0.00010 -0.00058 -0.00104
Cl17 -0.00321 -0.00152 0.00059
Cl18 0.00096 0.00112 0.00107
Cl19 0.00015 -0.00042 0.00027
Cl20 -0.00118 0.00004 0.00140
Cl21 -0.00325 -0.00065 0.00066
Cl22 0.00020 0.00047 -0.00045
Cl23 -0.00095 0.00031 -0.00097
Cl24 0.00068 -0.00121 -0.00124
Co1 0.00096 -0.00469 -0.00043
Co2 0.00090 -0.00393 -0.00025
Co3 0.00054 -0.00004 0.00051
Co4 0.00178 0.00040 0.00061
Tl1 -0.00018 0.00031 0.00076
Tl2 -0.00164 -0.00054 -0.00132
Tl3 -0.00541 -0.00083 0.00338
Tl4 -0.00537 0.00036 0.00263
Rb1 0.00035 0.00035 0.00151
Rb2 0.01067 0.02266 -0.01968
Rb3 -0.00018 -0.00021 0.00200
Rb4 0.00034 -0.00012 -0.00031
Cs1 0.00013 0.00061 -0.00063
Cs2 -0.00101 -0.00139 -0.00149
Cs3 0.00066 0.00026 0.00050
Cs4 -0.00060 0.00054 -0.00077

Rb2 moved by 0.00328 0.00759 -0.01252; energy -128232.656318
Cl1 0.00019 0.00237 -0.00036
Cl2 -0.00040 -0.00091 -0.00010
Cl3 0.00097 0.00470 -0.00668
Cl4 0.00085 0.00149 -0.00057
Cl5 -0.00066 -0.00081 0.00187
Cl6 0.00077 0.00096 0.00029
Cl7 0.00038 0.00592 -0.00747
Cl8 0.00071 -0.00059 0.00032
Cl9 -0.00009 -0.00088 0.00197
Cl10 -0.00116 0.00078 0.00037
Cl11 0.00066 -0.00044 -0.00202
Cl12 -0.00001 -0.00079 0.00002
Cl13 0.00064 -0.00049 0.00029
Cl14 -0.00016 0.00098 0.00017
Cl15 0.00032 -0.00015 -0.00079
Cl16 0.00019 -0.00076 0.00008
Cl17 0.00306 0.00099 -0.00004
Cl18 0.00044 -0.00121 0.00125
Cl19 -0.00026 -0.00030 0.00045
Cl20 -0.00038 -0.00018 -0.00219
Cl21 0.00271 0.00149 -0.00029
Cl22 -0.00091 -0.00104 -0.00040
Cl23 0.00072 -0.00107 -0.00031
Cl24 -0.00159 -0.00034 0.00094
Co1 -0.00226 0.00327 0.00028
Co2 -0.00260 0.00369 0.00003
Co3 -0.00192 -0.00034 -0.00088
Co4 -0.00105 0.00018 -0.00085
Tl1 0.00004 0.00112 -0.00070
Tl2 -0.00071 0.00005 0.00135
Tl3 0.00519 0.00179 -0.00152
Tl4 0.00533 0.00325 -0.00250
Rb1 0.00026 0.00073 -0.00157
Rb2 -0.00987 -0.02193 0.01949
Rb3 -0.00022 0.00025 -0.00111
Rb4 0.00037 -0.00092 -0.00098
Cs1 0.00023 -0.00007 0.00099
Cs2 -0.00020 0.00003 0.00035
Cs3 0.00080 -0.00065 -0.00017
Cs4 -0.00041 -0.00018 0.00098

Rb3 moved by 0.01500 -0.00007 0.00013; energy -128232.656372
Cl1 0.00040 0.00014 0.00083
Cl2 0.00228 -0.00081 -0.00334
Cl3 0.00120 -0.00103 0.00004
Cl4 0.00074 -0.00009 0.00026
Cl5 0.00054 -0.00004 -0.00110
Cl6 0.00114 0.00168 0.00067
Cl7 0.00078 0.00033 0.00091
Cl8 -0.00137 0.00009 -0.00029
Cl9 0.00129 -0.00215 0.00021
Cl10 0.00049 -0.00052 -0.00114
Cl11 0.00025 -0.00085 -0.00001
Cl12 0.00028 -0.00066 -0.00067
Cl13 0.00680 0.00096 0.00108
Cl14 -0.00134 -0.00024 0.00035
Cl15 -0.00163 0.00073 -0.00022
Cl16 -0.00009 -0.00048 -0.00034
Cl17 0.00016 0.00006 0.00023
Cl18 0.00064 -0.00019 0.00111
Cl19 -0.00029 -0.00016 0.00024
Cl20 0.00035 0.00002 -0.00043
Cl21 -0.00040 0.00011 -0.00055
Cl22 0.00125 -0.00004 0.00068
Cl23 0.00007 -0.00023 -0.00031
Cl24 -0.00019 -0.00027 -0.00008
Co1 -0.00109 -0.00016 -0.00002
Co2 0.00107 0.00142 -0.00113
Co3 -0.00050 0.00011 0.00002
Co4 0.00333 0.00175 -0.00335
Tl1 0.00244 -0.00081 -0.00026
Tl2 -0.00053 0.00081 0.00203
Tl3 0.00246 0.00196 0.00597
Tl4 -0.00188 0.00015 0.00020
Rb1 0.00032 0.00142 0.00006
Rb2 0.00003 0.00034 -0.00019
Rb3 -0.02172 -0.00053 -0.00011
Rb4 0.00322 -0.00153 -0.00100
Cs1 0.00067 0.00008 0.00055
Cs2 -0.00084 -0.00018 -0.00089
Cs3 0.00026 -0.00083 0.00008
Cs4 -0.00060 -0.00035 -0.00008

Rb3 moved by -0.01500 0.00007 -0.00013; energy -128232.656377
Cl1 0.00047 0.00059 -0.00005
Cl2 -0.00260 0.00128 0.00271
Cl3 -0.00015 0.00083 -0.00060
Cl4 0.00169 0.00000 0.00061
Cl5 -0.00064 -0.00049 0.00193
Cl6 0.00011 -0.00073 -0.00008
Cl7 -0.00148 0.00028 -0.00101
Cl8 0.00119 0.00004 0.00014
Cl9 -0.00039 0.00134 0.00085
Cl10 -0.00058 0.00119 -0.00020
Cl11 0.00059 -0.00005 0.00035
Cl12 0.00084 0.00064 0.00085
Cl13 -0.00642 -0.00194 -0.00162
Cl14 0.00060 0.00123 -0.00016
Cl15 0.00250 -0.00107 -0.00147
Cl16 0.00018 -0.00087 -0.00062
Cl17 -0.00025 -0.00057 0.00033
Cl18 0.00077 0.00011 0.00120
Cl19 0.00017 -0.00056 0.00047
Cl20 -0.00191 -0.00015 -0.00028
Cl21 -0.00020 0.00072 0.00092
Cl22 -0.00198 -0.00050 -0.00159
Cl23 -0.00030 -0.00053 -0.00097
Cl24 -0.00071 -0.00127 -0.00022
Co1 -0.00018 -0.00130 -0.00016
Co2 -0.00279 -0.00163 0.00093
Co3 -0.00086 -0.00048 -0.00039
Co4 -0.00263 -0.00120 0.00315
Tl1 -0.00259 0.00227 0.00031
Tl2 -0.00181 -0.00131 -0.00202
Tl3 -0.00275 -0.00100 -0.00406
Tl4 0.00190 0.00345 -0.00004
Rb1 0.00028 -0.00034 -0.00012
Rb2 0.00077 0.00042 -0.00003
Rb3 0.02157 0.00069 0.00115
Rb4 -0.00250 0.00047 -0.00029
Cs1 -0.00030 0.00046 -0.00019
Cs2 -0.00036 -0.00118 -0.00025
Cs3 0.00120 0.00044 0.00024
Cs4 -0.00042 0.00072 0.00030

Rb3 moved by -0.00379 0.01451 0.00001; energy -128232.656341
Cl1 0.00044 0.00038 0.00081
Cl2 -0.00095 0.00187 0.00119
Cl3 -0.00069 -0.00012 0.00064
Cl4 0.00108 -0.00012 -0.00018
Cl5 0.00006 0.00104 -0.00029
Cl6 0.00023 0.00704 0.00335
Cl7 -0.00070 0.00228 0.00320
Cl8 0.00019 0.00039 0.00014
Cl9 -0.00108 0.00628 0.00360
Cl10 -0.00003 0.00324 -0.00021
Cl11 -0.00036 -0.00069 -0.00008
Cl12 0.00029 -0.00025 -0.00025
Cl13 -0.00008 0.00028 -0.00049
Cl14 -0.00058 0.00012 0.00017
Cl15 0.00052 0.00029 -0.00091
Cl16 -0.00022 -0.00173 -0.00008
Cl17 -0.00003 -0.00071 0.00079
Cl18 0.00062 -0.00045 0.00094
Cl19 0.00128 -0.00186 0.00023
Cl20 -0.00144 0.00155 -0.00107
Cl21 -0.00048 0.00066 0.00041
Cl22 -0.00103 0.00081 -0.00085
Cl23 0.00021 -0.00067 -0.00108
Cl24 -0.00065 -0.00286 -0.00018
Co1 -0.00094 -0.00004 0.00112
Co2 -0.00091 -0.00170 -0.00086
Co3 0.00098 0.00339 -0.00018
Co4 0.00205 -0.00046 0.00018
Tl1 -0.00195 0.00093 0.00013
Tl2 -0.00014 -0.00102 0.00098
Tl3 0.00083 -0.00291 0.00127
Tl4 -0.00045 0.00672 -0.00456
Rb1 0.00114 0.00148 0.00021
Rb2 0.00052 0.00024 -0.00044
Rb3 0.00472 -0.02574 -0.00653
Rb4 -0.00111 -0.00038 -0.00022
Cs1 -0.00014 0.00057 -0.00033
Cs2 -0.00032 -0.00051 -0.00104
Cs3 0.00006 0.00217 -0.00041
Cs4 -0.00094 0.00049 0.00092

Rb3 moved by 0.00379 -0.01451 -0.00001; energy -128232.656340
Cl1 0.00043 0.00035 -0.00003
Cl2 0.00056 -0.00138 -0.00168
Cl3 0.00172 -0.00008 -0.00119
Cl4 0.00134 0.00004 0.00105
Cl5 -0.00035 -0.00165 0.00112
Cl6 0.00091 -0.00660 -0.00300
Cl7 0.00003 -0.00166 -0.00321
Cl8 -0.00036 -0.00025 -0.00031
Cl9 0.00183 -0.00654 -0.00244
Cl10 -0.00008 -0.00257 -0.00114
Cl11 0.00121 -0.00021 0.00042
Cl12 0.00084 0.00024 0.00044
Cl13 0.00105 -0.00110 0.00003
Cl14 -0.00017 0.00085 0.00003
Cl15 0.00035 -0.00062 -0.00078
Cl16 0.00031 0.00040 -0.00088
Cl17 -0.00006 0.00020 -0.00023
Cl18 0.00077 0.00037 0.00137
Cl19 -0.00138 0.00114 0.00049
Cl20 -0.00012 -0.00171 0.00039
Cl21 -0.00011 0.00017 -0.00004
Cl22 0.00029 -0.00134 -0.00007
Cl23 -0.00044 -0.00008 -0.00020
Cl24 -0.00026 0.00130 -0.00012
Co1 -0.00033 -0.00142 -0.00128
Co2 -0.00081 0.00147 0.00067
Co3 -0.00235 -0.00378 -0.00020
Co4 -0.00133 0.00105 -0.00043
Tl1 0.00179 0.00049 -0.00008
Tl2 -0.00220 0.00055 -0.00095
Tl3 -0.00112 0.00387 0.00056
Tl4 0.00046 -0.00308 0.00464
Rb1 -0.00053 -0.00041 -0.00027
Rb2 0.00029 0.00052 0.00021
Rb3 -0.00493 0.02571 0.00754
Rb4 0.00182 -0.00065 -0.00107
Cs1 0.00050 -0.00004 0.00069
Cs2 -0.00089 -0.00085 -0.00010
Cs3 0.00140 -0.00257 0.00076
Cs4 -0.00008 -0.00012 -0.00071

Rb3 moved by -0.00328 -0.00759 0.01252; energy -128232.656393
Cl1 0.00066 0.00104 -0.00106
Cl2 -0.00271 0.00138 0.00464
Cl3 0.00116 0.00112 -0.00086
Cl4 0.00140 -0.00030 -0.00032
Cl5 -0.00090 -0.00138 0.00261
Cl6 0.00038 -0.00099 0.00023
Cl7 0.00012 0.00206 0.00488
Cl8 0.00072 0.00005 0.00020
Cl9 0.00074 -0.00251 0.00089
Cl10 -0.00053 -0.00164 -0.00029
Cl11 0.00055 -0.00035 0.00029
Cl12 0.00039 -0.00012 0.00021
Cl13 -0.00078 -0.00127 0.00096
Cl14 0.00028 0.00126 0.00008
Cl15 0.00119 -0.00098 -0.00108
Cl16 0.00014 -0.00033 -0.00025
Cl17 0.00006 0.00053 -0.00116
Cl18 0.00061 -0.00038 0.00109
Cl19 -0.00088 0.00034 0.00053
Cl20 -0.00033 -0.00159 0.00194
Cl21 -0.00053 0.00034 -0.00091
Cl22 0.00068 0.00019 0.00161
Cl23 0.00020 -0.00064 -0.00067
Cl24 -0.00053 -0.00026 -0.00005
Co1 -0.00167 0.00068 0.00081
Co2 -0.00355 -0.00193 0.00163
Co3 -0.00067 -0.00113 -0.00065
Co4 -0.00405 0.00017 -0.00046
Tl1 0.00014 0.00133 -0.00079
Tl2 -0.00056 0.00073 -0.00014
Tl3 0.00241 0.00317 0.00036
Tl4 0.00087 -0.00367 0.00147
Rb1 -0.00006 -0.00008 -0.00066
Rb2 0.00031 0.00008 0.00137
Rb3 0.00448 0.00755 -0.01766
Rb4 -0.00042 0.00000 -0.00158
Cs1 0.00047 -0.00015 0.00107
Cs2 -0.00072 -0.00133 0.00090
Cs3 0.00124 -0.00187 0.00011
Cs4 -0.00033 0.00088 0.00070

Rb3 moved by 0.00328 0.00759 -0.01252; energy -128232.656381
Cl1 0.00020 -0.00030 0.00184
Cl2 0.00252 -0.00095 -0.00541
Cl3 -0.00012 -0.00133 0.00030
Cl4 0.00103 0.00021 0.00118
Cl5 0.00062 0.00077 -0.00178
Cl6 0.00086 0.00193 0.00035
Cl7 -0.00078 -0.00134 -0.00483
Cl8 -0.00091 0.00008 -0.00037
Cl9 0.00012 0.00174 0.00018
Cl10 0.00041 0.00231 -0.00106
Cl11 0.00029 -0.00056 0.00004
Cl12 0.00074 0.00011 -0.00003
Cl13 0.00172 0.00044 -0.00142
Cl14 -0.00102 -0.00027 0.00012
Cl15 -0.00031 0.00064 -0.00061
Cl16 -0.00006 -0.00101 -0.00071
Cl17 -0.00014 -0.00104 0.00171
Cl18 0.00079 0.00030 0.00122
Cl19 0.00077 -0.00107 0.00018
Cl20 -0.00132 0.00128 -0.00243
Cl21 -0.00007 0.00049 0.00128
Cl22 -0.00149 -0.00069 -0.00264
Cl23 -0.00043 -0.00011 -0.00061
Cl24 -0.00038 -0.00130 -0.00026
Co1 0.00039 -0.00214 -0.00098
Co2 0.00186 0.00172 -0.00183
Co3 -0.00069 0.00076 0.00027
Co4 0.00471 0.00042 0.00020
Tl1 -0.00027 0.00009 0.00084
Tl2 -0.00178 -0.00122 0.00018
Tl3 -0.00269 -0.00221 0.00148
Tl4 -0.00088 0.00734 -0.00131
Rb1 0.00067 0.00114 0.00059
Rb2 0.00050 0.00069 -0.00159
Rb3 -0.00492 -0.00750 0.01860
Rb4 0.00112 -0.00104 0.00030
Cs1 -0.00010 0.00069 -0.00071
Cs2 -0.00049 -0.00004 -0.00205
Cs3 0.00023 0.00147 0.00021
Cs4 -0.00070 -0.00051 -0.00048

Rb4 moved by 0.01500 -0.00007 0.00013; energy -128232.656356
Cl1 0.00070 0.00065 0.00022
Cl2 0.00356 -0.00011 0.00115
Cl3 0.00077 0.00026 -0.00024
Cl4 0.00187 -0.00029 -0.00061
Cl5 0.00098 -0.00050 0.00075
Cl6 -0.00158 -0.00043 -0.00002
Cl7 -0.00082 0.00070 0.00032
Cl8 0.00245 0.00082 -0.00033
Cl9 0.00013 -0.00075 0.00083
Cl10 0.00190 0.00154 -0.00111
Cl11 -0.00076 0.00018 0.00031
Cl12 0.00055 0.00014 0.00048
Cl13 0.01118 0.00258 0.00113
Cl14 0.00064 0.00090 -0.00026
Cl15 0.00165 -0.00125 -0.00199
Cl16 -0.00028 -0.00083 -0.00073
Cl17 -0.00018 -0.00047 -0.00030
Cl18 0.00094 0.00002 0.00137
Cl19 -0.00076 -0.00037 0.00051
Cl20 -0.00203 0.00019 -0.00109
Cl21 -0.00029 0.00074 0.00104
Cl22 -0.00082 -0.00051 -0.00046
Cl23 -0.00006 -0.00057 -0.00073
Cl24 -0.00015 -0.00062 -0.00022
Co1 -0.00063 -0.00085 -0.00078
Co2 -0.00381 -0.00258 0.00052
Co3 0.00163 0.00006 0.00006
Co4 0.00282 0.00024 0.00503
Tl1 -0.00020 0.00247 0.00047
Tl2 0.00143 -0.00046 -0.00278
Tl3 -0.00177 -0.00117 -0.00116
Tl4 0.00128 0.00347 0.00073
Rb1 -0.00013 -0.00026 -0.00013
Rb2 0.00029 0.00010 -0.00033
Rb3 0.00265 -0.00073 -0.00020
Rb4 -0.02455 -0.00365 -0.00265
Cs1 -0.00007 0.00048 0.00014
Cs2 -0.00015 -0.00095 0.00007
Cs3 0.00149 0.00079 -0.00061
Cs4 0.00012 0.00101 0.00162

Rb4 moved by -0.01500 0.00007 -0.00013; energy -128232.656348
Cl1 0.00016 0.00008 0.00056
Cl2 -0.00412 0.00071 -0.00178
Cl3 0.00028 -0.00046 -0.00032
Cl4 0.00054 0.00021 0.00148
Cl5 -0.00128 -0.00010 0.00008
Cl6 0.00285 0.00136 0.00060
Cl7 0.00013 -0.00009 -0.00040
Cl8 -0.00263 -0.00066 0.00016
Cl9 0.00075 -0.00008 0.00024
Cl10 -0.00210 -0.00082 -0.00022
Cl11 0.00164 -0.00111 0.00002
Cl12 0.00058 -0.00015 -0.00029
Cl13 -0.00955 -0.00316 -0.00146
Cl14 -0.00136 0.00007 0.00049
Cl15 -0.00077 0.00091 0.00030
Cl16 0.00037 -0.00051 -0.00024
Cl17 0.00009 -0.00005 0.00085
Cl18 0.00046 -0.00010 0.00095
Cl19 0.00064 -0.00034 0.00021
Cl20 0.00050 -0.00030 0.00034
Cl21 -0.00030 0.00009 -0.00067
Cl22 0.00011 -0.00006 -0.00040
Cl23 -0.00017 -0.00018 -0.00055
Cl24 -0.00077 -0.00100 -0.00010
Co1 -0.00065 -0.00060 0.00062
Co2 0.00211 0.00236 -0.00070
Co3 -0.00300 -0.00046 -0.00043
Co4 -0.00209 0.00033 -0.00520
Tl1 0.00006 -0.00103 -0.00042
Tl2 -0.00376 -0.00002 0.00277
Tl3 0.00149 0.00212 0.00300
Tl4 -0.00126 0.00017 -0.00059
Rb1 0.00073 0.00133 0.00006
Rb2 0.00051 0.00066 0.00010
Rb3 -0.00308 0.00080 0.00111
Rb4 0.02465 0.00228 0.00126
Cs1 0.00043 0.00006 0.00022
Cs2 -0.00106 -0.00041 -0.00121
Cs3 -0.00002 -0.00119 0.00095
Cs4 -0.00114 -0.00064 -0.00142

Rb4 moved by -0.00379 0.01451 0.00001; energy -128232.656407
Cl1 0.00055 -0.00019 0.00140
Cl2 -0.00216 0.00197 -0.00140
Cl3 0.00190 -0.00177 -0.00066
Cl4 0.00100 0.00093 0.00173
Cl5 -0.00121 0.00266 -0.00116
Cl6 0.00107 0.00128 0.00027
Cl7 0.00051 -0.00013 -0.00058
Cl8 0.00056 0.00199 -0.00095
Cl9 0.00011 -0.00149 0.00135
Cl10 -0.00027 0.00179 -0.00057
Cl11 0.00238 -0.00039 0.00001
Cl12 0.00030 -0.00089 -0.00081
Cl13 0.00111 0.00054 -0.00047
Cl14 0.00007 0.00215 0.00040
Cl15 -0.00051 0.00055 -0.00126
Cl16 0.00029 -0.00135 0.00000
Cl17 -0.00012 -0.00063 -0.00062
Cl18 0.00064 -0.00013 0.00137
Cl19 -0.00030 -0.00099 0.00029
Cl20 -0.00026 0.00018 -0.00037
Cl21 -0.00022 0.00043 -0.00034
Cl22 -0.00029 -0.00058 -0.00037
Cl23 -0.00048 -0.00043 -0.00079
Cl24 -0.00004 -0.00017 -0.00041
Co1 -0.00059 -0.00062 0.00086
Co2 -0.00253 0.00378 -0.00252
Co3 -0.00282 0.00019 -0.00104
Co4 -0.00091 -0.00252 -0.00054
Tl1 0.00158 0.00237 0.00085
Tl2 -0.00208 -0.00184 0.00081
Tl3 -0.00057 0.00014 0.00579
Tl4 0.00028 0.00627 0.00088
Rb1 -0.00012 0.00268 -0.00057
Rb2 0.00016 0.00091 0.00061
Rb3 -0.00190 0.00010 0.00090
Rb4 0.00373 -0.01630 -0.00039
Cs1 0.00078 0.00050 -0.00037
Cs2 -0.00104 -0.00028 -0.00119
Cs3 0.00146 -0.00014 -0.00078
Cs4 -0.00005 -0.00058 0.00065

Rb4 moved by 0.00379 -0.01451 -0.00001; energy -128232.656426
Cl1 0.00031 0.00092 -0.00061
Cl2 0.00166 -0.00143 0.00083
Cl3 -0.00085 0.00157 0.00010
Cl4 0.00143 -0.00099 -0.00088
Cl5 0.00083 -0.00301 0.00206
Cl6 0.00017 -0.00038 0.00030
Cl7 -0.00120 0.00074 0.00050
Cl8 -0.00068 -0.00169 0.00069
Cl9 0.00077 0.00067 -0.00028
Cl10 0.00011 -0.00106 -0.00083
Cl11 -0.00151 -0.00058 0.00031
Cl12 0.00082 0.00087 0.00098
Cl13 -0.00022 -0.00138 -0.00001
Cl14 -0.00079 -0.00121 -0.00013
Cl15 0.00137 -0.00088 -0.00042
Cl16 -0.00020 0.00002 -0.00097
Cl17 0.00004 0.00012 0.00118
Cl18 0.00076 0.00006 0.00094
Cl19 0.00019 0.00027 0.00042
Cl20 -0.00126 -0.00030 -0.00036
Cl21 -0.00037 0.00040 0.00071
Cl22 -0.00042 0.00001 -0.00049
Cl23 0.00025 -0.00032 -0.00049
Cl24 -0.00097 -0.00161 0.00005
Co1 -0.00068 -0.00084 -0.00101
Co2 0.00081 -0.00397 0.00229
Co3 0.00146 -0.00058 0.00067
Co4 0.00161 0.00312 0.00027
Tl1 -0.00170 -0.00094 -0.00079
Tl2 -0.00028 0.00137 -0.00077
Tl3 0.00029 0.00079 -0.00390
Tl4 -0.00028 -0.00267 -0.00075
Rb1 0.00073 -0.00163 0.00051
Rb2 0.00064 -0.00016 -0.00084
Rb3 0.00148 -0.00006 0.00000
Rb4 -0.00280 0.01508 -0.00075
Cs1 -0.00041 0.00004 0.00072
Cs2 -0.00017 -0.00108 0.00005
Cs3 0.00000 -0.00024 0.00111
Cs4 -0.00097 0.00096 -0.00044

Rb4 moved by -0.00328 -0.00759 0.01252; energy -128232.656380
Cl1 0.00036 0.00107 -0.00106
Cl2 0.00112 -0.00095 0.00168
Cl3 -0.00057 0.00108 0.00024
Cl4 0.00093 0.00106 0.00457
Cl5 -0.00024 -0.00174 0.00191
Cl6 0.00119 0.00015 0.00098
Cl7 0.00056 -0.00058 -0.00075
Cl8 -0.00164 -0.00155 0.00181
Cl9 0.00059 0.00006 0.00047
Cl10 -0.00216 -0.00237 0.00081
Cl11 0.00031 -0.00088 0.00089
Cl12 0.00068 0.00007 -0.00006
Cl13 -0.00251 -0.00194 0.00096
Cl14 -0.00134 -0.00081 0.00052
Cl15 0.00005 -0.00124 -0.00129
Cl16 -0.00008 -0.00028 -0.00026
Cl17 -0.00006 -0.00004 0.00043
Cl18 0.00120 0.00080 0.00028
Cl19 0.00028 -0.00008 0.00039
Cl20 -0.00117 -0.00028 -0.00043
Cl21 -0.00025 -0.00009 -0.00108
Cl22 -0.00027 0.00033 -0.00035
Cl23 -0.00039 -0.00014 -0.00126
Cl24 -0.00061 -0.00087 0.00043
Co1 -0.00119 -0.00133 0.00288
Co2 0.00148 -0.00402 0.00192
Co3 -0.00070 -0.00026 -0.00039
Co4 0.00403 0.00295 -0.00045
Tl1 -0.00046 0.00000 -0.00123
Tl2 -0.00411 0.00066 0.00042
Tl3 -0.00024 0.00503 0.00208
Tl4 -0.00017 -0.00089 -0.00038
Rb1 0.00058 -0.00081 -0.00009
Rb2 0.00027 0.00082 0.00022
Rb3 -0.00061 0.00054 -0.00040
Rb4 0.00579 0.00846 -0.01788
Cs1 -0.00029 -0.00042 0.00160
Cs2 -0.00008 -0.00118 0.00027
Cs3 -0.00060 -0.00162 0.00108
Cs4 0.00029 0.00131 0.00052

Rb4 moved by 0.00328 0.00759 -0.01252; energy -128232.656389
Cl1 0.00051 -0.00034 0.00184
Cl2 -0.00160 0.00150 -0.00223
Cl3 0.00163 -0.00128 -0.00080
Cl4 0.00154 -0.00122 -0.00401
Cl5 -0.00006 0.00112 -0.00108
Cl6 0.00006 0.00076 -0.00040
Cl7 -0.00125 0.00120 0.00067
Cl8 0.00156 0.00195 -0.00212
Cl9 0.00029 -0.00088 0.00061
Cl10 0.00187 0.00308 -0.00203
Cl11 0.00054 -0.00002 -0.00055
Cl12 0.00044 -0.00007 0.00024
Cl13 0.00344 0.00111 -0.00140
Cl14 0.00065 0.00170 -0.00020
Cl15 0.00081 0.00091 -0.00039
Cl16 0.00017 -0.00106 -0.00069
Cl17 -0.00003 -0.00047 0.00012
Cl18 0.00020 -0.00087 0.00204
Cl19 -0.00039 -0.00064 0.00032
Cl20 -0.00035 0.00016 -0.00030
Cl21 -0.00034 0.00092 0.00144
Cl22 -0.00044 -0.00090 -0.00051
Cl23 0.00017 -0.00061 -0.00001
Cl24 -0.00031 -0.00074 -0.00076
Co1 -0.00009 -0.00013 -0.00306
Co2 -0.00323 0.00384 -0.00212
Co3 -0.00068 -0.00012 0.00001
Co4 -0.00330 -0.00234 0.00019
Tl1 0.00032 0.00142 0.00128
Tl2 0.00179 -0.00116 -0.00039
Tl3 -0.00002 -0.00406 -0.00024
Tl4 0.00018 0.00452 0.00052
Rb1 0.00003 0.00187 0.00002
Rb2 0.00053 -0.00006 -0.00044
Rb3 0.00020 -0.00050 0.00130
Rb4 -0.00508 -0.00963 0.01682
Cs1 0.00065 0.00095 -0.00124
Cs2 -0.00112 -0.00018 -0.00141
Cs3 0.00204 0.00122 -0.00076
Cs4 -0.00131 -0.00094 -0.00030

Cs1 moved by 0.01500 -0.00007 0.00013; energy -128232.656309
Cl1 0.00967 0.00210 0.00211
Cl2 -0.00118 -0.00056 0.00007
Cl3 -0.00173 0.00085 0.00036
Cl4 0.00127 -0.00020 0.00060
Cl5 0.00012 0.00003 0.00044
Cl6 0.00053 0.00029 0.00021
Cl7 -0.00067 0.00054 -0.00014
Cl8 0.00155 0.00088 -0.00078
Cl9 0.00032 -0.00058 -0.00005
Cl10 0.00158 0.00052 0.00051
Cl11 0.00056 -0.00024 0.00047
Cl12 0.00093 0.00057 0.00021
Cl13 0.00048 -0.00062 0.00023
Cl14 0.00161 -0.00025 -0.00299
Cl15 0.00122 -0.00122 -0.00035
Cl16 -0.00014 -0.00063 -0.00051
Cl17 0.00592 0.00253 -0.00048
Cl18 0.00104 0.00153 0.00173
Cl19 0.00093 -0.00022 0.00133
Cl20 -0.00194 -0.00005 -0.00040
Cl21 0.00103 -0.00226 -0.00031
Cl22 0.00087 -0.00120 0.00012
Cl23 -0.00044 -0.00069 -0.00079
Cl24 -0.00076 -0.00145 -0.00089
Co1 -0.00036 -0.00019 0.00009
Co2 0.00202 0.00140 -0.00386
Co3 -0.00112 0.00037 -0.00020
Co4 0.00204 0.00149 -0.00130
Tl1 -0.00061 0.00055 -0.00032
Tl2 -0.00170 -0.00075 -0.00023
Tl3 -0.00202 -0.00138 0.00122
Tl4 0.00274 0.00292 0.00531
Rb1 0.00022 0.00005 -0.00013
Rb2 0.00252 -0.00086 -0.00039
Rb3 0.00028 -0.00019 0.00081
Rb4 0.00010 0.00002 -0.00092
Cs1 -0.03047 -0.00277 -0.00184
Cs2 0.00269 -0.00197 -0.00106
Cs3 0.00137 0.00051 0.00190
Cs4 -0.00048 0.00114 0.00022

Cs1 moved by -0.01500 0.00007 -0.00013; energy -128232.656303
Cl1 -0.00949 -0.00155 -0.00138
Cl2 0.00079 0.00105 -0.00055
Cl3 0.00278 -0.00105 -0.00093
Cl4 0.00115 0.00011 0.00027
Cl5 -0.00042 -0.00064 0.00038
Cl6 0.00072 0.00063 0.00038
Cl7 -0.00003 0.00007 0.00006
Cl8 -0.00176 -0.00076 0.00065
Cl9 0.00056 -0.00024 0.00112
Cl10 -0.00178 0.00022 -0.00197
Cl11 0.00028 -0.00067 -0.00014
Cl12 0.00020 -0.00057 -0.00002
Cl13 0.00045 -0.00021 -0.00070
Cl14 -0.00232 0.00123 0.00308
Cl15 -0.00034 0.00088 -0.00133
Cl16 0.00023 -0.00071 -0.00045
Cl17 -0.00562 -0.00285 0.00110
Cl18 0.00037 -0.00157 0.00061
Cl19 -0.00105 -0.00051 -0.00065
Cl20 0.00042 -0.00006 -0.00033
Cl21 -0.00161 0.00313 0.00067
Cl22 -0.00150 0.00059 -0.00090
Cl23 0.00020 -0.00005 -0.00049
Cl24 -0.00015 -0.00011 0.00058
Co1 -0.00090 -0.00125 -0.00027
Co2 -0.00375 -0.00165 0.00372
Co3 -0.00024 -0.00076 -0.00018
Co4 -0.00133 -0.00091 0.00104
Tl1 0.00047 0.00089 0.00037
Tl2 -0.00064 0.00026 0.00025
Tl3 0.00175 0.00232 0.00065
Tl4 -0.00274 0.00071 -0.00512
Rb1 0.00039 0.00102 0.00007
Rb2 -0.00172 0.00164 0.00017
Rb3 -0.00069 0.00023 0.00009
Rb4 0.00060 -0.00107 -0.00036
Cs1 0.03104 0.00332 0.00219
Cs2 -0.00388 0.00058 -0.00009
Cs3 0.00010 -0.00091 -0.00158
Cs4 -0.00055 -0.00077 -0.00001

Cs1 moved by -0.00379 0.01451 0.00001; energy -128232.656311
Cl1 -0.00028 0.00091 0.00021
Cl2 -0.00039 -0.00015 -0.00008
Cl3 0.00059 0.00029 -0.00029
Cl4 0.00101 -0.00085 0.00093
Cl5 -0.00019 -0.00079 0.00091
Cl6 0.00068 0.00003 0.00022
Cl7 0.00095 -0.00113 -0.00016
Cl8 0.00011 0.00220 -0.00163
Cl9 0.00023 -0.00019 0.00067
Cl10 -0.00091 0.00139 -0.00133
Cl11 0.00067 -0.00108 -0.00007
Cl12 0.00036 -0.00219 0.00007
Cl13 0.00044 -0.00037 0.00021
Cl14 -0.00090 0.00196 0.00173
Cl15 -0.00075 -0.00029 0.00033
Cl16 0.00019 -0.00065 -0.00109
Cl17 0.00083 0.00093 -0.00027
Cl18 0.00128 0.00886 0.00626
Cl19 -0.00020 0.00190 0.00395
Cl20 -0.00059 0.00026 -0.00030
Cl21 -0.00313 0.00862 0.00323
Cl22 -0.00104 0.00252 -0.00104
Cl23 -0.00090 -0.00083 -0.00079
Cl24 -0.00075 -0.00098 -0.00051
Co1 0.00110 0.00297 -0.00012
Co2 0.00064 -0.00077 -0.00005
Co3 -0.00117 0.00055 0.00096
Co4 0.00055 -0.00127 -0.00103
Tl1 0.00003 0.00051 -0.00047
Tl2 -0.00174 0.00197 -0.00043
Tl3 -0.00081 0.00551 -0.00352
Tl4 0.00099 -0.00133 0.00061
Rb1 -0.00018 0.00084 0.00077
Rb2 -0.00123 0.00070 0.00008
Rb3 -0.00051 0.00033 -0.00002
Rb4 0.00062 -0.00037 -0.00113
Cs1 0.00507 -0.02995 -0.00807
Cs2 -0.00246 -0.00048 -0.00009
Cs3 0.00137 -0.00095 0.00096
Cs4 0.00038 0.00137 0.00039

Cs1 moved by 0.00379 -0.01451 -0.00001; energy -128232.656306
Cl1 0.00119 -0.00018 0.00057
Cl2 -0.00001 0.00063 -0.00039
Cl3 0.00045 -0.00048 -0.00027
Cl4 0.00141 0.00077 -0.00007
Cl5 -0.00012 0.00019 -0.00008
Cl6 0.00057 0.00089 0.00035
Cl7 -0.00163 0.00174 0.00009
Cl8 -0.00033 -0.00209 0.00153
Cl9 0.00065 -0.00063 0.00040
Cl10 0.00070 -0.00064 -0.00013
Cl11 0.00017 0.00018 0.00040
Cl12 0.00076 0.00217 0.00012
Cl13 0.00050 -0.00046 -0.00068
Cl14 0.00015 -0.00096 -0.00153
Cl15 0.00161 -0.00003 -0.00201
Cl16 -0.00011 -0.00069 0.00013
Cl17 -0.00093 -0.00146 0.00083
Cl18 -0.00001 -0.00945 -0.00424
Cl19 0.00010 -0.00261 -0.00316
Cl20 -0.00093 -0.00037 -0.00044
Cl21 0.00235 -0.00719 -0.00277
Cl22 0.00040 -0.00313 0.00026
Cl23 0.00067 0.00008 -0.00048
Cl24 -0.00016 -0.00057 0.00020
Co1 -0.00238 -0.00444 -0.00006
Co2 -0.00233 0.00057 -0.00015
Co3 -0.00019 -0.00094 -0.00133
Co4 0.00016 0.00182 0.00079
Tl1 -0.00017 0.00093 0.00051
Tl2 -0.00060 -0.00246 0.00047
Tl3 0.00052 -0.00453 0.00531
Tl4 -0.00099 0.00494 -0.00050
Rb1 0.00078 0.00024 -0.00085
Rb2 0.00201 0.00005 -0.00030
Rb3 0.00010 -0.00029 0.00091
Rb4 0.00008 -0.00067 -0.00015
Cs1 -0.00444 0.03039 0.00856
Cs2 0.00127 -0.00087 -0.00105
Cs3 0.00009 0.00057 -0.00063
Cs4 -0.00140 -0.00100 -0.00017

Cs1 moved by -0.00328 -0.00759 0.01252; energy -128232.656361
Cl1 -0.00199 -0.00063 0.00126
Cl2 0.00046 0.00109 -0.00042
Cl3 0.00139 -0.00081 -0.00063
Cl4 0.00129 0.00036 0.00077
Cl5 0.00007 0.00054 -0.00109
Cl6 0.00046 0.00018 0.00006
Cl7 -0.00111 0.00104 0.00008
Cl8 -0.00129 -0.00313 0.00399
Cl9 0.00028 -0.00049 -0.00051
Cl10 0.00109 0.00080 0.00150
Cl11 0.00072 -0.00056 0.00000
Cl12 0.00050 0.00048 0.00014
Cl13 0.00073 0.00033 -0.00174
Cl14 -0.00255 0.00170 0.00549
Cl15 0.00108 0.00147 -0.00181
Cl16 0.00035 -0.00096 -0.00109
Cl17 -0.00213 -0.00176 0.00185
Cl18 0.00021 -0.00160 0.00069
Cl19 0.00059 0.00206 0.00536
Cl20 0.00002 -0.00011 -0.00016
Cl21 0.00049 -0.00202 0.00049
Cl22 0.00000 -0.00260 0.00084
Cl23 -0.00005 -0.00019 -0.00070
Cl24 -0.00061 -0.00105 -0.00016
Co1 -0.00047 -0.00160 -0.00069
Co2 -0.00515 -0.00039 0.00011
Co3 -0.00165 0.00096 0.00069
Co4 -0.00256 -0.00152 0.00184
Tl1 -0.00013 0.00030 0.00225
Tl2 -0.00079 -0.00183 0.00005
Tl3 0.00095 -0.00486 0.00221
Tl4 0.00225 0.00456 -0.00042
Rb1 0.00044 0.00125 0.00051
Rb2 0.00054 0.00085 -0.00080
Rb3 0.00008 -0.00043 0.00132
Rb4 0.00025 -0.00128 0.00083
Cs1 0.00701 0.00962 -0.02035
Cs2 -0.00138 -0.00011 -0.00162
Cs3 0.00151 0.00082 0.00041
Cs4 -0.00090 -0.00050 -0.00058

Cs1 moved by 0.00328 0.00759 -0.01252; energy -128232.656363
Cl1 0.00283 0.00135 -0.00048
Cl2 -0.00085 -0.00060 -0.00005
Cl3 -0.00033 0.00060 0.00007
Cl4 0.00113 -0.00044 0.00010
Cl5 -0.00037 -0.00116 0.00190
Cl6 0.00079 0.00074 0.00052
Cl7 0.00042 -0.00043 -0.00017
Cl8 0.00093 0.00302 -0.00381
Cl9 0.00060 -0.00033 0.00157
Cl10 -0.00135 -0.00002 -0.00306
Cl11 0.00012 -0.00034 0.00033
Cl12 0.00063 -0.00050 0.00004
Cl13 0.00021 -0.00116 0.00128
Cl14 0.00197 -0.00077 -0.00560
Cl15 -0.00020 -0.00181 0.00011
Cl16 -0.00027 -0.00039 0.00013
Cl17 0.00204 0.00124 -0.00126
Cl18 0.00119 0.00156 0.00164
Cl19 -0.00067 -0.00268 -0.00453
Cl20 -0.00155 0.00000 -0.00058
Cl21 -0.00110 0.00288 -0.00012
Cl22 -0.00063 0.00198 -0.00162
Cl23 -0.00018 -0.00057 -0.00058
Cl24 -0.00030 -0.00050 -0.00014
Co1 -0.00080 0.00017 0.00051
Co2 0.00339 0.00018 -0.00032
Co3 0.00028 -0.00135 -0.00107
Co4 0.00330 0.00210 -0.00210
Tl1 0.00000 0.00114 -0.00218
Tl2 -0.00155 0.00133 -0.00003
Tl3 -0.00125 0.00585 -0.00034
Tl4 -0.00224 -0.00093 0.00054
Rb1 0.00016 -0.00018 -0.00058
Rb2 0.00027 -0.00010 0.00057
Rb3 -0.00049 0.00048 -0.00042
Rb4 0.00045 0.00023 -0.00212
Cs1 -0.00659 -0.00900 0.02062
Cs2 0.00017 -0.00125 0.00049
Cs3 -0.00005 -0.00121 -0.00008
Cs4 -0.00013 0.00086 0.00079

Cs2 moved by 0.01500 -0.00007 0.00013; energy -128232.656335
Cl1 0.01328 0.00476 0.00188
Cl2 0.00069 0.00075 -0.00073
Cl3 0.00171 -0.00114 -0.00143
Cl4 0.00055 -0.00008 0.00016
Cl5 -0.00024 -0.00050 -0.00028
Cl6 0.00097 0.00053 0.00057
Cl7 -0.00099 0.00025 0.00004
Cl8 -0.00144 0.00027 -0.00076
Cl9 0.00051 -0.00023 0.00114
Cl10 -0.00052 0.00016 -0.00078
Cl11 0.00042 -0.00087 0.00024
Cl12 0.00149 0.00325 0.00092
Cl13 0.00066 -0.00011 -0.00012
Cl14 0.00154 0.00086 0.00061
Cl15 0.00073 0.00011 -0.00085
Cl16 0.00040 -0.00081 -0.00149
Cl17 0.00084 -0.00133 0.00009
Cl18 -0.00167 -0.00116 0.00103
Cl19 -0.00038 -0.00004 0.00068
Cl20 0.00174 0.00097 -0.00072
Cl21 -0.00056 0.00013 0.00044
Cl22 0.00199 0.00039 -0.00269
Cl23 -0.00063 0.00002 -0.00068
Cl24 -0.00049 -0.00072 0.00008
Co1 0.00194 -0.00030 0.00000
Co2 0.00136 -0.00016 0.00501
Co3 -0.00079 -0.00033 -0.00068
Co4 -0.00223 -0.00162 0.00020
Tl1 -0.00020 0.00039 -0.00027
Tl2 -0.00042 0.00057 -0.00075
Tl3 0.00099 0.00230 0.00181
Tl4 -0.00173 0.00035 -0.00157
Rb1 0.00083 0.00125 0.00144
Rb2 0.00052 0.00165 0.00020
Rb3 -0.00045 0.00025 0.00040
Rb4 0.00080 -0.00086 -0.00009
Cs1 0.00346 -0.00078 -0.00054
Cs2 -0.02637 -0.00740 -0.00061
Cs3 0.00273 -0.00011 -0.00200
Cs4 -0.00103 -0.00067 0.00009

Cs2 moved by -0.01500 0.00007 -0.00013; energy -128232.656357
Cl1 -0.01169 -0.00375 -0.00094
Cl2 -0.00106 -0.00027 0.00028
Cl3 -0.00065 0.00093 0.00085
Cl4 0.00188 0.00000 0.00069
Cl5 -0.00006 -0.00012 0.00109
Cl6 0.00028 0.00039 0.00000
Cl7 0.00029 0.00038 -0.00011
Cl8 0.00125 -0.00014 0.00058
Cl9 0.00038 -0.00059 -0.00006
Cl10 0.00035 0.00054 -0.00062
Cl11 0.00042 -0.00003 0.00009
Cl12 -0.00036 -0.00335 -0.00076
Cl13 0.00028 -0.00072 -0.00035
Cl14 -0.00237 0.00018 -0.00050
Cl15 0.00013 -0.00045 -0.00084
Cl16 -0.00032 -0.00052 0.00054
Cl17 -0.00092 0.00082 0.00048
Cl18 0.00309 0.00110 0.00129
Cl19 0.00028 -0.00068 0.00003
Cl20 -0.00326 -0.00106 -0.00003
Cl21 -0.00004 0.00069 -0.00006
Cl22 -0.00272 -0.00095 0.00193
Cl23 0.00046 -0.00081 -0.00062
Cl24 -0.00042 -0.00083 -0.00038
Co1 -0.00322 -0.00118 -0.00017
Co2 -0.00305 -0.00006 -0.00513
Co3 -0.00059 -0.00006 0.00032
Co4 0.00296 0.00220 -0.00042
Tl1 0.00006 0.00105 0.00032
Tl2 -0.00192 -0.00106 0.00079
Tl3 -0.00125 -0.00133 0.00005
Tl4 0.00173 0.00326 0.00169
Rb1 -0.00022 -0.00019 -0.00151
Rb2 0.00028 -0.00089 -0.00042
Rb3 0.00004 -0.00020 0.00049
Rb4 -0.00010 -0.00018 -0.00119
Cs1 -0.00312 0.00135 0.00091
Cs2 0.02441 0.00577 -0.00074
Cs3 -0.00126 -0.00027 0.00229
Cs4 0.00000 0.00104 0.00012

Cs2 moved by -0.00379 0.01451 0.00001; energy -128232.656345
Cl1 0.00126 0.00129 0.00004
Cl2 0.00008 0.00152 -0.00005
Cl3 -0.00038 0.00042 -0.00087
Cl4 0.00144 -0.00042 0.00088
Cl5 -0.00017 -0.00068 -0.00030
Cl6 0.00063 0.00044 0.00064
Cl7 -0.00048 -0.00035 -0.00023
Cl8 0.00021 0.00031 -0.00033
Cl9 0.00055 -0.00035 0.00004
Cl10 -0.00010 -0.00012 -0.00066
Cl11 0.00011 -0.00063 0.00025
Cl12 0.00363 0.00637 0.00177
Cl13 0.00061 -0.00101 0.00095
Cl14 -0.00094 0.00159 -0.00025
Cl15 0.00172 -0.00184 -0.00123
Cl16 -0.00001 0.00032 0.00124
Cl17 -0.00139 0.00594 0.00002
Cl18 0.00108 0.00092 0.00108
Cl19 0.00094 -0.00087 -0.00032
Cl20 0.00060 0.00270 -0.00133
Cl21 -0.00052 -0.00059 0.00081
Cl22 -0.00079 0.00092 0.00025
Cl23 0.00115 -0.00018 -0.00059
Cl24 -0.00064 -0.00169 -0.00084
Co1 -0.00291 -0.00049 -0.00071
Co2 -0.00164 -0.00256 0.00005
Co3 -0.00094 -0.00027 0.00077
Co4 -0.00159 0.00372 -0.00249
Tl1 -0.00031 0.00156 0.00111
Tl2 -0.00068 -0.00021 -0.00117
Tl3 0.00025 0.00498 0.00191
Tl4 -0.00049 0.00173 0.00516
Rb1 0.00085 -0.00017 0.00062
Rb2 0.00159 0.00182 0.00037
Rb3 0.00035 0.00026 0.00002
Rb4 -0.00001 -0.00010 -0.00122
Cs1 -0.00190 0.00040 0.00062
Cs2 -0.00050 -0.02608 -0.00578
Cs3 0.00035 -0.00137 0.00056
Cs4 -0.00099 0.00275 -0.00078

Cs2 moved by 0.00379 -0.01451 -0.00001; energy -128232.656361
Cl1 -0.00044 -0.00058 0.00073
Cl2 -0.00045 -0.00107 -0.00038
Cl3 0.00141 -0.00061 0.00031
Cl4 0.00098 0.00033 -0.00002
Cl5 -0.00013 0.00007 0.00111
Cl6 0.00063 0.00048 -0.00006
Cl7 -0.00022 0.00097 0.00016
Cl8 -0.00038 -0.00018 0.00017
Cl9 0.00034 -0.00047 0.00104
Cl10 -0.00007 0.00083 -0.00074
Cl11 0.00074 -0.00027 0.00008
Cl12 -0.00272 -0.00679 -0.00172
Cl13 0.00032 0.00018 -0.00142
Cl14 0.00014 -0.00057 0.00039
Cl15 -0.00085 0.00150 -0.00045
Cl16 0.00009 -0.00164 -0.00221
Cl17 0.00121 -0.00606 0.00068
Cl18 0.00031 -0.00101 0.00123
Cl19 -0.00103 0.00015 0.00103
Cl20 -0.00206 -0.00263 0.00049
Cl21 -0.00008 0.00142 -0.00043
Cl22 0.00010 -0.00148 -0.00111
Cl23 -0.00131 -0.00065 -0.00072
Cl24 -0.00027 0.00013 0.00053
Co1 0.00165 -0.00096 0.00054
Co2 -0.00009 0.00235 -0.00027
Co3 -0.00044 -0.00012 -0.00113
Co4 0.00229 -0.00311 0.00222
Tl1 0.00017 -0.00012 -0.00107
Tl2 -0.00167 -0.00027 0.00120
Tl3 -0.00054 -0.00403 -0.00006
Tl4 0.00050 0.00186 -0.00498
Rb1 -0.00024 0.00124 -0.00069
Rb2 -0.00077 -0.00106 -0.00059
Rb3 -0.00075 -0.00022 0.00087
Rb4 0.00071 -0.00094 -0.00006
Cs1 0.00224 0.00012 -0.00026
Cs2 -0.00043 0.02463 0.00479
Cs3 0.00110 0.00098 -0.00022
Cs4 -0.00003 -0.00240 0.00101

Cs2 moved by -0.00328 -0.00759 0.01252; energy -128232.656365
Cl1 -0.00279 -0.00135 0.00121
Cl2 -0.00113 -0.00061 -0.00003
Cl3 0.00013 -0.00093 -0.00062
Cl4 0.00136 0.00021 0.00077
Cl5 -0.00023 -0.00013 0.00037
Cl6 0.00099 0.00124 -0.00070
Cl7 -0.00006 0.00068 0.00002
Cl8 -0.00048 -0.00019 -0.00020
Cl9 0.00053 -0.00078 -0.00063
Cl10 0.00008 0.00105 -0.00056
Cl11 0.00025 0.00024 -0.00077
Cl12 -0.00063 -0.00288 -0.00086
Cl13 0.00047 0.00009 -0.00201
Cl14 -0.00017 -0.00006 0.00116
Cl15 -0.00070 0.00106 -0.00027
Cl16 -0.00047 0.00051 0.00480
Cl17 -0.00002 -0.00195 0.00139
Cl18 0.00111 -0.00031 0.00171
Cl19 0.00085 -0.00113 -0.00029
Cl20 -0.00306 -0.00287 0.00178
Cl21 -0.00017 0.00083 0.00027
Cl22 -0.00358 -0.00220 0.00388
Cl23 -0.00018 -0.00071 0.00006
Cl24 -0.00035 -0.00073 -0.00042
Co1 -0.00068 -0.00081 -0.00036
Co2 0.00226 0.00227 -0.00074
Co3 -0.00126 -0.00093 0.00268
Co4 0.00276 -0.00346 0.00198
Tl1 -0.00034 0.00160 0.00055
Tl2 -0.00228 -0.00164 0.00126
Tl3 -0.00029 -0.00205 0.00037
Tl4 0.00000 0.00622 0.00109
Rb1 0.00116 0.00160 0.00040
Rb2 0.00010 -0.00020 -0.00092
Rb3 -0.00068 -0.00066 0.00181
Rb4 0.00091 -0.00102 0.00021
Cs1 -0.00028 0.00088 -0.00078
Cs2 0.00857 0.01032 -0.01893
Cs3 -0.00153 0.00030 0.00120
Cs4 -0.00016 -0.00149 0.00013

Cs2 moved by 0.00328 0.00759 -0.01252; energy -128232.656363
Cl1 0.00363 0.00207 -0.00041
Cl2 0.00078 0.00104 -0.00034
Cl3 0.00091 0.00073 0.00007
Cl4 0.00108 -0.00029 0.00010
Cl5 -0.00007 -0.00049 0.00044
Cl6 0.00026 -0.00032 0.00128
Cl7 -0.00063 -0.00007 -0.00010
Cl8 0.00030 0.00031 0.00004
Cl9 0.00036 -0.00004 0.00170
Cl10 -0.00025 -0.00034 -0.00084
Cl11 0.00059 -0.00114 0.00111
Cl12 0.00174 0.00281 0.00099
Cl13 0.00046 -0.00092 0.00155
Cl14 -0.00063 0.00109 -0.00103
Cl15 0.00158 -0.00141 -0.00142
Cl16 0.00059 -0.00194 -0.00608
Cl17 -0.00007 0.00142 -0.00082
Cl18 0.00029 0.00023 0.00061
Cl19 -0.00095 0.00041 0.00101
Cl20 0.00164 0.00305 -0.00268
Cl21 -0.00042 0.00000 0.00010
Cl22 0.00272 0.00166 -0.00447
Cl23 -0.00003 -0.00004 -0.00134
Cl24 -0.00056 -0.00082 0.00012
Co1 -0.00061 -0.00064 0.00018
Co2 -0.00396 -0.00245 0.00052
Co3 -0.00012 0.00053 -0.00306
Co4 -0.00209 0.00408 -0.00224
Tl1 0.00021 -0.00016 -0.00050
Tl2 -0.00008 0.00114 -0.00124
Tl3 0.00001 0.00303 0.00149
Tl4 0.00002 -0.00258 -0.00096
Rb1 -0.00056 -0.00054 -0.00046
Rb2 0.00071 0.00095 0.00070
Rb3 0.00028 0.00071 -0.00090
Rb4 -0.00021 -0.00002 -0.00149
Cs1 0.00065 -0.00034 0.00113
Cs2 -0.00973 -0.01187 0.01804
Cs3 0.00301 -0.00070 -0.00087
Cs4 -0.00086 0.00185 0.00008

Cs3 moved by 0.01500 -0.00007 0.00013; energy -128232.656339
Cl1 0.00084 0.00015 -0.00064
Cl2 0.00003 0.00029 -0.00002
Cl3 0.00005 0.00029 0.00005
Cl4 0.00127 0.00018 0.00015
Cl5 -0.00049 -0.00063 0.00067
Cl6 0.00183 0.00045 0.00064
Cl7 -0.00010 0.00068 -0.00002
Cl8 -0.00015 -0.00007 -0.00025
Cl9 0.00159 -0.00154 0.00053
Cl10 0.00085 0.00319 -0.00027
Cl11 -0.00077 -0.00004 -0.00058
Cl12 0.00011 -0.00022 0.00004
Cl13 0.00009 -0.00063 -0.00052
Cl14 -0.00283 -0.00073 -0.00013
Cl15 -0.00025 -0.00024 -0.00069
Cl16 0.01072 0.00262 0.00064
Cl17 0.00001 -0.00008 0.00093
Cl18 0.00510 -0.00120 0.00348
Cl19 0.00129 -0.00150 -0.00082
Cl20 -0.00107 -0.00006 -0.00066
Cl21 -0.00039 0.00017 -0.00038
Cl22 -0.00033 -0.00010 -0.00011
Cl23 0.00243 0.00104 -0.00128
Cl24 0.00226 0.00015 -0.00239
Co1 -0.00333 -0.00318 0.00069
Co2 -0.00076 -0.00030 -0.00060
Co3 0.00191 -0.00025 0.00521
Co4 0.00307 0.00075 0.00009
Tl1 -0.00018 0.00249 0.00048
Tl2 -0.00061 -0.00062 0.00087
Tl3 0.00101 0.00214 0.00164
Tl4 -0.00168 0.00017 -0.00198
Rb1 0.00326 -0.00036 -0.00071
Rb2 0.00029 0.00015 -0.00036
Rb3 -0.00067 -0.00081 0.00043
Rb4 0.00110 0.00042 -0.00144
Cs1 0.00081 0.00111 0.00179
Cs2 0.00139 -0.00054 -0.00265
Cs3 -0.02698 -0.00374 -0.00188
Cs4 -0.00076 0.00040 0.00005

Cs3 moved by -0.01500 0.00007 -0.00013; energy -128232.656314
Cl1 0.00003 0.00057 0.00140
Cl2 -0.00043 0.00018 -0.00045
Cl3 0.00100 -0.00049 -0.00061
Cl4 0.00116 -0.00027 0.00072
Cl5 0.00019 0.00003 0.00015
Cl6 -0.00062 0.00048 -0.00011
Cl7 -0.00060 -0.00006 -0.00006
Cl8 -0.00003 0.00020 0.00009
Cl9 -0.00072 0.00071 0.00052
Cl10 -0.00101 -0.00239 -0.00111
Cl11 0.00162 -0.00087 0.00093
Cl12 0.00101 0.00022 0.00014
Cl13 0.00084 -0.00020 0.00006
Cl14 0.00207 0.00169 0.00032
Cl15 0.00113 -0.00010 -0.00101
Cl16 -0.01128 -0.00421 -0.00174
Cl17 -0.00010 -0.00044 -0.00038
Cl18 -0.00353 0.00100 -0.00100
Cl19 -0.00141 0.00079 0.00154
Cl20 -0.00053 0.00001 -0.00006
Cl21 -0.00020 0.00066 0.00076
Cl22 -0.00038 -0.00048 -0.00075
Cl23 -0.00266 -0.00181 0.00001
Cl24 -0.00313 -0.00171 0.00197
Co1 0.00203 0.00174 -0.00087
Co2 -0.00096 0.00010 0.00040
Co3 -0.00330 -0.00012 -0.00566
Co4 -0.00236 -0.00014 -0.00032
Tl1 0.00004 -0.00107 -0.00043
Tl2 -0.00173 0.00013 -0.00085
Tl3 -0.00130 -0.00122 0.00020
Tl4 0.00170 0.00345 0.00214
Rb1 -0.00265 0.00141 0.00063
Rb2 0.00052 0.00060 0.00014
Rb3 0.00027 0.00085 0.00047
Rb4 -0.00041 -0.00146 0.00016
Cs1 -0.00046 -0.00057 -0.00142
Cs2 -0.00261 -0.00083 0.00154
Cs3 0.02903 0.00364 0.00238
Cs4 -0.00027 -0.00003 0.00016

Cs3 moved by -0.00379 0.01451 0.00001; energy -128232.656331
Cl1 0.00021 0.00140 0.00201
Cl2 -0.00025 0.00012 0.00008
Cl3 0.00144 -0.00057 -0.00086
Cl4 0.00160 -0.00048 0.00152
Cl5 -0.00052 -0.00140 0.00107
Cl6 0.00056 0.00247 -0.00043
Cl7 0.00097 -0.00147 -0.00047
Cl8 -0.00046 -0.00003 -0.00032
Cl9 -0.00141 0.00501 -0.00010
Cl10 0.00255 0.00577 0.00009
Cl11 0.00088 -0.00030 0.00020
Cl12 0.00056 -0.00043 0.00014
Cl13 0.00077 -0.00104 0.00041
Cl14 0.00010 0.00147 0.00009
Cl15 0.00033 -0.00091 -0.00094
Cl16 0.00125 0.00044 -0.00078
Cl17 0.00002 -0.00023 -0.00023
Cl18 -0.00158 0.00199 -0.00047
Cl19 -0.00100 0.00028 -0.00015
Cl20 0.00019 0.00073 0.00011
Cl21 -0.00038 0.00000 -0.00059
Cl22 -0.00061 -0.00121 -0.00123
Cl23 0.00114 0.00299 -0.00224
Cl24 -0.00097 0.00054 0.00054
Co1 -0.00258 0.00307 -0.00260
Co2 -0.00089 -0.00002 0.00089
Co3 -0.00182 -0.00311 -0.00051
Co4 -0.00220 0.00075 -0.00104
Tl1 0.00150 0.00248 0.00082
Tl2 -0.00193 0.00021 -0.00086
Tl3 0.00018 0.00508 0.00190
Tl4 -0.00047 0.00167 0.00504
Rb1 -0.00149 0.00065 0.00042
Rb2 0.00017 0.00098 0.00075
Rb3 -0.00068 0.00245 -0.00031
Rb4 0.00113 -0.00046 -0.00164
Cs1 0.00070 -0.00052 0.00078
Cs2 -0.00103 -0.00187 -0.00014
Cs3 0.00398 -0.02694 -0.00051
Cs4 0.00005 0.00043 -0.00043

Cs3 moved by 0.00379 -0.01451 -0.00001; energy -128232.656341
Cl1 0.00065 -0.00070 -0.00123
Cl2 -0.00014 0.00036 -0.00054
Cl3 -0.00040 0.00037 0.00030
Cl4 0.00083 0.00040 -0.00066
Cl5 0.00022 0.00080 -0.00027
Cl6 0.00065 -0.00151 0.00093
Cl7 -0.00166 0.00208 0.00039
Cl8 0.00028 0.00016 0.00016
Cl9 0.00241 -0.00621 0.00105
Cl10 -0.00253 -0.00469 -0.00140
Cl11 -0.00004 -0.00060 0.00014
Cl12 0.00056 0.00041 0.00004
Cl13 0.00017 0.00021 -0.00087
Cl14 -0.00084 -0.00047 0.00011
Cl15 0.00055 0.00058 -0.00075
Cl16 -0.00113 -0.00176 -0.00018
Cl17 -0.00010 -0.00029 0.00078
Cl18 0.00308 -0.00213 0.00289
Cl19 0.00090 -0.00102 0.00086
Cl20 -0.00181 -0.00073 -0.00081
Cl21 -0.00022 0.00083 0.00096
Cl22 -0.00009 0.00065 0.00039
Cl23 -0.00144 -0.00395 0.00110
Cl24 0.00005 -0.00211 -0.00085
Co1 0.00132 -0.00455 0.00247
Co2 -0.00082 -0.00019 -0.00109
Co3 0.00046 0.00272 0.00017
Co4 0.00289 -0.00017 0.00080
Tl1 -0.00165 -0.00105 -0.00078
Tl2 -0.00041 -0.00070 0.00089
Tl3 -0.00045 -0.00412 -0.00004
Tl4 0.00049 0.00197 -0.00494
Rb1 0.00211 0.00043 -0.00050
Rb2 0.00063 -0.00023 -0.00096
Rb3 0.00027 -0.00239 0.00119
Rb4 -0.00042 -0.00059 0.00036
Cs1 -0.00034 0.00105 -0.00042
Cs2 -0.00016 0.00051 -0.00101
Cs3 -0.00279 0.02669 0.00067
Cs4 -0.00108 -0.00007 0.00065

Cs3 moved by -0.00328 -0.00759 0.01252; energy -128232.656326
Cl1 -0.00026 0.00177 0.00637
Cl2 0.00029 0.00113 -0.00123
Cl3 0.00148 -0.00098 -0.00096
Cl4 0.00079 0.00053 -0.00112
Cl5 0.00002 0.00018 0.00032
Cl6 0.00036 -0.00133 0.00181
Cl7 -0.00148 0.00156 0.00054
Cl8 -0.00040 0.00031 -0.00069
Cl9 0.00053 -0.00207 0.00172
Cl10 -0.00115 -0.00189 -0.00083
Cl11 0.00001 -0.00051 -0.00001
Cl12 0.00070 0.00067 0.00016
Cl13 0.00032 -0.00003 -0.00014
Cl14 0.00018 0.00033 0.00070
Cl15 0.00073 0.00018 -0.00080
Cl16 -0.00310 -0.00244 0.00038
Cl17 -0.00004 -0.00070 -0.00088
Cl18 0.00252 -0.00164 0.00350
Cl19 -0.00046 -0.00145 -0.00011
Cl20 -0.00092 -0.00030 0.00035
Cl21 -0.00033 0.00059 0.00027
Cl22 -0.00021 -0.00022 -0.00063
Cl23 -0.00250 -0.00442 0.00242
Cl24 -0.00363 -0.00321 0.00332
Co1 0.00199 -0.00464 0.00212
Co2 -0.00150 -0.00069 0.00300
Co3 0.00300 0.00241 -0.00032
Co4 0.00034 0.00004 -0.00023
Tl1 -0.00044 0.00003 -0.00109
Tl2 -0.00014 -0.00087 0.00114
Tl3 -0.00028 -0.00235 0.00034
Tl4 -0.00019 0.00639 0.00117
Rb1 -0.00010 0.00109 -0.00090
Rb2 0.00021 0.00086 0.00021
Rb3 0.00015 -0.00147 0.00047
Rb4 -0.00097 -0.00187 0.00032
Cs1 0.00114 0.00145 0.00057
Cs2 -0.00289 -0.00023 0.00042
Cs3 0.00719 0.01434 -0.02328
Cs4 -0.00096 -0.00056 0.00158

Cs3 moved by 0.00328 0.00759 -0.01252; energy -128232.656325
Cl1 0.00109 -0.00095 -0.00525
Cl2 -0.00069 -0.00066 0.00075
Cl3 -0.00043 0.00079 0.00040
Cl4 0.00163 -0.00061 0.00198
Cl5 -0.00032 -0.00079 0.00049
Cl6 0.00080 0.00235 -0.00140
Cl7 0.00078 -0.00093 -0.00061
Cl8 0.00022 -0.00018 0.00052
Cl9 0.00035 0.00127 -0.00066
Cl10 0.00100 0.00266 -0.00053
Cl11 0.00083 -0.00039 0.00034
Cl12 0.00043 -0.00069 0.00002
Cl13 0.00062 -0.00080 -0.00034
Cl14 -0.00093 0.00065 -0.00050
Cl15 0.00014 -0.00051 -0.00089
Cl16 0.00319 0.00111 -0.00138
Cl17 -0.00005 0.00018 0.00145
Cl18 -0.00103 0.00150 -0.00111
Cl19 0.00035 0.00073 0.00082
Cl20 -0.00061 0.00019 -0.00109
Cl21 -0.00026 0.00024 0.00011
Cl22 -0.00049 -0.00036 -0.00023
Cl23 0.00216 0.00332 -0.00351
Cl24 0.00289 0.00164 -0.00387
Co1 -0.00323 0.00316 -0.00227
Co2 -0.00021 0.00050 -0.00318
Co3 -0.00439 -0.00282 -0.00002
Co4 0.00038 0.00053 0.00001
Tl1 0.00030 0.00141 0.00113
Tl2 -0.00220 0.00038 -0.00111
Tl3 0.00001 0.00328 0.00151
Tl4 0.00020 -0.00280 -0.00102
Rb1 0.00070 -0.00002 0.00083
Rb2 0.00060 -0.00011 -0.00043
Rb3 -0.00056 0.00153 0.00044
Rb4 0.00169 0.00084 -0.00160
Cs1 -0.00077 -0.00092 -0.00022
Cs2 0.00166 -0.00112 -0.00157
Cs3 -0.00577 -0.01455 0.02337
Cs4 -0.00007 0.00092 -0.00138

Cs4 moved by 0.01500 -0.00007 0.00013; energy -128232.656344
Cl1 0.00032 0.00018 0.00053
Cl2 0.00014 0.00168 0.00037
Cl3 0.00016 0.00014 -0.00038
Cl4 0.00467 0.00052 0.00137
Cl5 -0.00026 -0.00043 -0.00022
Cl6 0.00292 -0.00021 -0.00385
Cl7 -0.00242 0.00117 0.00054
Cl8 -0.00044 -0.00020 -0.00027
Cl9 0.00072 -0.00008 0.00050
Cl10 -0.00037 -0.00024 -0.00138
Cl11 -0.00072 -0.00051 0.00015
Cl12 0.00191 -0.00111 0.00092
Cl13 0.00030 -0.00033 0.00001
Cl14 -0.00048 0.00031 0.00002
Cl15 0.00143 0.00002 0.00017
Cl16 0.00005 -0.00086 -0.00014
Cl17 0.00114 -0.00294 -0.00018
Cl18 -0.00022 -0.00075 0.00143
Cl19 0.00077 -0.00140 0.00080
Cl20 -0.00058 0.00010 0.00002
Cl21 0.00416 0.00262 -0.00058
Cl22 -0.00004 0.00021 -0.00034
Cl23 0.00160 0.00095 -0.00219
Cl24 0.00155 -0.00078 0.00164
Co1 0.00217 0.00050 -0.00311
Co2 -0.00047 0.00040 0.00008
Co3 0.00089 0.00096 -0.00125
Co4 -0.00009 0.00086 -0.00020
Tl1 -0.00053 0.00058 -0.00022
Tl2 0.00278 -0.00100 -0.00025
Tl3 0.00243 0.00167 0.00588
Tl4 -0.00189 -0.00014 0.00040
Rb1 0.00079 0.00034 0.00033
Rb2 0.00254 -0.00080 -0.00038
Rb3 -0.00029 -0.00044 0.00036
Rb4 0.00098 0.00013 0.00088
Cs1 0.00022 0.00119 0.00028
Cs2 -0.00112 -0.00133 -0.00067
Cs3 0.00049 0.00032 -0.00010
Cs4 -0.02519 -0.00130 -0.00096

Cs4 moved by -0.01500 0.00007 -0.00013; energy -128232.656359
Cl1 0.00054 0.00055 0.00025
Cl2 -0.00054 -0.00123 -0.00086
Cl3 0.00089 -0.00034 -0.00018
Cl4 -0.00183 -0.00048 -0.00046
Cl5 -0.00004 -0.00018 0.00104
Cl6 -0.00171 0.00113 0.00456
Cl7 0.00173 -0.00055 -0.00060
Cl8 0.00027 0.00033 0.00010
Cl9 0.00016 -0.00074 0.00057
Cl10 0.00021 0.00095 -0.00002
Cl11 0.00155 -0.00039 0.00018
Cl12 -0.00087 0.00114 -0.00083
Cl13 0.00064 -0.00050 -0.00050
Cl14 -0.00027 0.00066 0.00018
Cl15 -0.00055 -0.00033 -0.00183
Cl16 0.00004 -0.00048 -0.00083
Cl17 -0.00125 0.00239 0.00075
Cl18 0.00162 0.00066 0.00089
Cl19 -0.00089 0.00069 -0.00008
Cl20 -0.00094 -0.00021 -0.00076
Cl21 -0.00509 -0.00195 0.00090
Cl22 -0.00067 -0.00079 -0.00051
Cl23 -0.00180 -0.00166 0.00087
Cl24 -0.00243 -0.00081 -0.00187
Co1 -0.00343 -0.00192 0.00290
Co2 -0.00126 -0.00062 -0.00027
Co3 -0.00225 -0.00135 0.00090
Co4 0.00079 -0.00027 -0.00003
Tl1 0.00040 0.00085 0.00028
Tl2 -0.00514 0.00053 0.00030
Tl3 -0.00269 -0.00073 -0.00408
Tl4 0.00191 0.00377 -0.00028
Rb1 -0.00019 0.00073 -0.00040
Rb2 -0.00173 0.00153 0.00016
Rb3 -0.00011 0.00049 0.00053
Rb4 -0.00028 -0.00116 -0.00215
Cs1 0.00015 -0.00066 0.00007
Cs2 -0.00008 -0.00003 -0.00046
Cs3 0.00097 -0.00071 0.00042
Cs4 0.02420 0.00168 0.00115

Cs4 moved by -0.00379 0.01451 0.00001; energy -128232.656311
Cl1 0.00009 -0.00056 0.00084
Cl2 0.00050 0.00826 0.00449
Cl3 0.00187 -0.00153 -0.00038
Cl4 0.00100 0.00075 0.00040
Cl5 -0.00038 -0.00012 0.00053
Cl6 -0.00015 0.00182 0.00239
Cl7 -0.00027 0.00074 -0.00003
Cl8 -0.00087 -0.00040 -0.00025
Cl9 0.00042 -0.00089 0.00097
Cl10 -0.00038 0.00015 -0.00106
Cl11 0.00065 0.00005 0.00013
Cl12 -0.00023 0.00303 -0.00072
Cl13 0.00059 -0.00043 -0.00105
Cl14 -0.00040 0.00014 -0.00003
Cl15 0.00023 0.00202 0.00237
Cl16 -0.00004 -0.00064 0.00004
Cl17 -0.00275 0.00792 0.00345
Cl18 0.00047 -0.00047 0.00131
Cl19 -0.00131 -0.00048 0.00150
Cl20 -0.00045 -0.00041 -0.00079
Cl21 0.00034 0.00161 -0.00043
Cl22 -0.00050 -0.00239 -0.00047
Cl23 0.00035 0.00210 -0.00281
Cl24 -0.00159 0.00051 -0.00126
Co1 0.00094 -0.00133 -0.00009
Co2 0.00080 0.00351 -0.00009
Co3 -0.00037 -0.00175 -0.00106
Co4 -0.00004 0.00093 0.00106
Tl1 0.00008 0.00059 -0.00036
Tl2 -0.00260 -0.00048 0.00064
Tl3 0.00084 -0.00271 0.00143
Tl4 -0.00062 0.00687 -0.00439
Rb1 -0.00002 0.00085 -0.00051
Rb2 -0.00132 0.00070 0.00008
Rb3 -0.00071 0.00030 0.00125
Rb4 0.00098 -0.00125 0.00014
Cs1 0.00110 0.00146 0.00047
Cs2 -0.00129 0.00185 -0.00127
Cs3 0.00101 -0.00002 -0.00038
Cs4 0.00405 -0.03031 -0.00604

Cs4 moved by 0.00379 -0.01451 -0.00001; energy -128232.656300
Cl1 0.00077 0.00128 -0.00006
Cl2 -0.00077 -0.00732 -0.00470
Cl3 -0.00083 0.00133 -0.00019
Cl4 0.00141 -0.00083 0.00046
Cl5 0.00008 -0.00049 0.00028
Cl6 0.00140 -0.00093 -0.00180
Cl7 -0.00042 -0.00012 -0.00005
Cl8 0.00069 0.00053 0.00008
Cl9 0.00046 0.00007 0.00010
Cl10 0.00021 0.00055 -0.00034
Cl11 0.00019 -0.00096 0.00021
Cl12 0.00129 -0.00301 0.00083
Cl13 0.00035 -0.00040 0.00058
Cl14 -0.00034 0.00084 0.00023
Cl15 0.00063 -0.00238 -0.00413
Cl16 0.00012 -0.00070 -0.00100
Cl17 0.00284 -0.00906 -0.00298
Cl18 0.00093 0.00040 0.00101
Cl19 0.00122 -0.00025 -0.00079
Cl20 -0.00107 0.00030 0.00006
Cl21 -0.00093 -0.00077 0.00079
Cl22 -0.00021 0.00182 -0.00039
Cl23 -0.00052 -0.00283 0.00146
Cl24 0.00073 -0.00211 0.00103
Co1 -0.00223 -0.00013 -0.00007
Co2 -0.00250 -0.00371 -0.00009
Co3 -0.00099 0.00139 0.00069
Co4 0.00075 -0.00034 -0.00130
Tl1 -0.00022 0.00084 0.00042
Tl2 0.00024 -0.00002 -0.00062
Tl3 -0.00110 0.00366 0.00045
Tl4 0.00064 -0.00328 0.00460
Rb1 0.00063 0.00022 0.00044
Rb2 0.00214 0.00006 -0.00030
Rb3 0.00030 -0.00026 -0.00034
Rb4 -0.00028 0.00020 -0.00143
Cs1 -0.00075 -0.00093 -0.00012
Cs2 0.00008 -0.00320 0.00012
Cs3 0.00045 -0.00037 0.00071
Cs4 -0.00538 0.03088 0.00615

Cs4 moved by -0.00328 -0.00759 0.01252; energy -128232.656341
Cl1 0.00056 0.00079 0.00067
Cl2 -0.00061 -0.00117 -0.00044
Cl3 -0.00029 0.00066 -0.00017
Cl4 0.00081 -0.00063 0.00179
Cl5 -0.00028 -0.00033 -0.00064
Cl6 -0.00218 0.00167 0.00685
Cl7 0.00048 -0.00039 -0.00038
Cl8 -0.00002 0.00024 -0.00021
Cl9 0.00061 0.00043 -0.00088
Cl10 -0.00025 0.00010 -0.00071
Cl11 0.00112 -0.00070 0.00049
Cl12 0.00083 -0.00242 0.00126
Cl13 0.00080 -0.00069 -0.00085
Cl14 -0.00052 0.00014 -0.00012
Cl15 0.00102 0.00182 0.00357
Cl16 0.00034 0.00010 -0.00192
Cl17 0.00087 -0.00304 0.00044
Cl18 0.00133 0.00081 0.00100
Cl19 0.00063 0.00125 -0.00058
Cl20 -0.00048 -0.00034 -0.00049
Cl21 -0.00210 -0.00100 0.00192
Cl22 -0.00043 0.00022 -0.00035
Cl23 -0.00156 -0.00420 0.00448
Cl24 0.00137 -0.00070 0.00293
Co1 -0.00494 -0.00094 -0.00029
Co2 -0.00068 -0.00098 -0.00063
Co3 -0.00355 -0.00191 0.00173
Co4 -0.00062 0.00151 0.00081
Tl1 -0.00018 0.00022 0.00209
Tl2 -0.00275 0.00048 -0.00127
Tl3 0.00216 0.00326 0.00053
Tl4 0.00102 -0.00368 0.00140
Rb1 0.00061 0.00009 0.00083
Rb2 0.00058 0.00083 -0.00085
Rb3 -0.00007 0.00070 0.00101
Rb4 0.00107 0.00043 -0.00035
Cs1 -0.00021 -0.00041 -0.00051
Cs2 -0.00008 -0.00254 -0.00061
Cs3 0.00061 -0.00095 0.00172
Cs4 0.00498 0.01125 -0.02327

Cs4 moved by 0.00328 0.00759 -0.01252; energy -128232.656337
Cl1 0.00030 -0.00006 0.00010
Cl2 0.00021 0.00162 -0.00004
Cl3 0.00133 -0.00085 -0.00038
Cl4 0.00163 0.00055 -0.00094
Cl5 -0.00002 -0.00027 0.00146
Cl6 0.00324 -0.00070 -0.00595
Cl7 -0.00118 0.00102 0.00030
Cl8 -0.00016 -0.00010 0.00005
Cl9 0.00027 -0.00125 0.00195
Cl10 0.00008 0.00060 -0.00070
Cl11 -0.00027 -0.00021 -0.00015
Cl12 0.00022 0.00245 -0.00115
Cl13 0.00014 -0.00014 0.00038
Cl14 -0.00023 0.00083 0.00032
Cl15 -0.00018 -0.00225 -0.00537
Cl16 -0.00025 -0.00144 0.00096
Cl17 -0.00094 0.00249 0.00011
Cl18 0.00006 -0.00090 0.00131
Cl19 -0.00074 -0.00196 0.00130
Cl20 -0.00105 0.00022 -0.00025
Cl21 0.00149 0.00183 -0.00158
Cl22 -0.00028 -0.00079 -0.00050
Cl23 0.00156 0.00374 -0.00615
Cl24 -0.00216 -0.00094 -0.00305
Co1 0.00372 -0.00051 0.00014
Co2 -0.00104 0.00075 0.00045
Co3 0.00215 0.00152 -0.00209
Co4 0.00133 -0.00092 -0.00105
Tl1 0.00003 0.00120 -0.00205
Tl2 0.00041 -0.00096 0.00128
Tl3 -0.00242 -0.00232 0.00134
Tl4 -0.00099 0.00726 -0.00128
Rb1 -0.00001 0.00098 -0.00090
Rb2 0.00022 -0.00007 0.00063
Rb3 -0.00034 -0.00065 -0.00012
Rb4 -0.00037 -0.00147 -0.00094
Cs1 0.00058 0.00095 0.00087
Cs2 -0.00113 0.00120 -0.00052
Cs3 0.00085 0.00057 -0.00139
Cs4 -0.00608 -0.01101 0.02358
```

The force constants are Φ(iα, jβ) = −ΔF(jβ)/Δu(iα), with the forces at rest taken off. In the first cell the force on Cl1 changes by -0.03687 eV/Å along its shift, so its spring that way is 0.03687/0.015 = 2.458 eV/Å² from this one sense. The two senses are averaged, and symmetry supplies the other atoms.

An exact Φ is symmetric, and each row sums to zero over the atoms, since moving the whole crystal costs nothing. The raw one is asymmetric by 0.00049 eV/Å² in root mean square and 0.0055 at most, and its sums miss zero by up to 0.00026. Both faults were taken out. That repair, weighted by the masses and applied to a mode's eigenvector, measures the mode's noise, which is taken as no less than the root-mean-square asymmetry divided by the mode's mean mass, weighted by the squared displacements. For the lowest mode its size is 2.97e-05 eV/Å²/amu, which is worth 521.47 × √2.97e-05 = 2.8 cm⁻¹. A mode whose frequency is under its own noise can't be told from zero.

Each site's own block of Φ gives the springs that hold it when all other atoms stand still, and the frequencies at which it would rattle alone:

| Site | Atoms | Principal springs (eV/Å²) | Lone frequencies (cm⁻¹) |
| --- | --- | --- | --- |
| Cl1 | 1 | 1.59 2.44 8.39 | 111 137 254 |
| Cl2 | 1 | 1.16 1.85 8.55 | 94 119 256 |
| Cl3 | 1 | 1.90 2.64 7.34 | 121 142 237 |
| Cl4 | 1 | 1.51 2.03 8.10 | 107 125 249 |
| Cl5 | 1 | 1.24 1.87 7.38 | 98 120 238 |
| Cl6 | 1 | 1.14 1.90 8.47 | 94 121 255 |
| Cl7 | 1 | 1.91 2.73 7.23 | 121 145 235 |
| Cl8 | 1 | 1.04 1.83 8.97 | 89 118 262 |
| Cl9 | 1 | 1.32 2.06 7.56 | 100 126 241 |
| Cl10 | 1 | 1.15 1.37 6.70 | 94 103 227 |
| Cl11 | 1 | 1.18 1.77 8.83 | 95 117 260 |
| Cl12 | 1 | 0.88 1.39 7.29 | 82 103 237 |
| Cl13 | 1 | 1.73 2.22 8.08 | 115 131 249 |
| Cl14 | 1 | 0.99 1.84 8.73 | 87 119 259 |
| Cl15 | 1 | 1.35 2.43 7.08 | 102 137 233 |
| Cl16 | 1 | 1.63 2.39 8.56 | 112 135 256 |
| Cl17 | 1 | 1.82 2.35 7.08 | 118 134 233 |
| Cl18 | 1 | 1.07 1.97 8.99 | 91 123 263 |
| Cl19 | 1 | 1.38 2.36 7.38 | 103 135 238 |
| Cl20 | 1 | 1.09 1.61 8.91 | 91 111 261 |
| Cl21 | 1 | 1.63 2.12 6.89 | 112 127 230 |
| Cl22 | 1 | 1.24 1.73 5.77 | 98 115 210 |
| Cl23 | 1 | 1.00 1.95 8.46 | 87 122 255 |
| Cl24 | 1 | 1.26 1.56 5.58 | 98 109 207 |
| Co1 | 1 | 6.96 9.83 11.37 | 179 213 229 |
| Co2 | 1 | 6.72 10.41 11.20 | 176 219 227 |
| Co3 | 1 | 6.68 10.60 11.03 | 176 221 226 |
| Co4 | 1 | 6.78 10.03 11.46 | 177 215 230 |
| Tl1 | 1 | 0.81 1.14 1.66 | 33 39 47 |
| Tl2 | 1 | 0.82 1.19 1.69 | 33 40 47 |
| Tl3 | 1 | 3.67 11.35 12.68 | 70 123 130 |
| Tl4 | 1 | 3.89 10.11 13.22 | 72 116 133 |
| Rb1 | 1 | 1.12 1.74 2.46 | 60 74 89 |
| Rb2 | 1 | 1.18 1.68 2.55 | 61 73 90 |
| Rb3 | 1 | 1.28 1.44 2.26 | 64 68 85 |
| Rb4 | 1 | 1.06 1.39 1.75 | 58 66 75 |
| Cs1 | 1 | 1.47 1.98 2.76 | 55 64 75 |
| Cs2 | 1 | 1.19 1.71 2.35 | 49 59 69 |
| Cs3 | 1 | 1.63 1.88 2.21 | 58 62 67 |
| Cs4 | 1 | 1.62 1.72 2.59 | 58 59 73 |

#### The modes

Dividing Φ by the square roots of the two masses gives the dynamical matrix, whose eigenvalues are the squared frequencies. Three are the crystal's rigid translations, which leaves 117 optical modes. The matrix was first split by the point group's representations, so that each mode has a label however close two frequencies lie. By symmetry the optical modes are 117A, allowed in both Raman and infrared spectra.

For the highest mode the eigenvalue is 0.4049 eV/Å²/amu, and 521.47 × √0.4049 = 331.8 cm⁻¹. These are transverse frequencies, without the field of a long polar wave. The number of atoms that take part is the inverse of the sum of the squares of their shares of the kinetic energy.

| Mode | cm⁻¹ | THz | Symmetry | Allowed in | Atoms taking part | Kinetic energy and motion |
| --- | --- | --- | --- | --- | --- | --- |
| 1 | 23.7 | 0.71 | A | Raman and infrared | 3.2 | Tl 80% |
| 2 | 25.2 | 0.76 | A | Raman and infrared | 3.9 | Tl 76% |
| 3 | 29.6 | 0.89 | A | Raman and infrared | 2.9 | Tl 80% |
| 4 | 31.1 | 0.93 | A | Raman and infrared | 19.1 | Cl 32%, Cs 27%, Rb 18% |
| 5 | 32.7 | 0.98 | A | Raman and infrared | 5.3 | Tl 70% |
| 6 | 34.0 | 1.02 | A | Raman and infrared | 5.0 | Tl 60%, Cs 18% |
| 7 | 35.1 | 1.05 | A | Raman and infrared | 14.5 | Cs 35%, Tl 30%, Cl 22% |
| 8 | 35.9 | 1.08 | A | Raman and infrared | 8.9 | Tl 57%, Cl 19% |
| 9 | 38.8 | 1.16 | A | Raman and infrared | 9.6 | Cs 33%, Tl 28%, Cl 21% |
| 10 | 39.5 | 1.19 | A | Raman and infrared | 16.0 | Tl 36%, Cl 24%, Cs 18% |
| 11 | 40.4 | 1.21 | A | Raman and infrared | 11.5 | Cs 41%, Tl 30%, Cl 20% |
| 12 | 40.8 | 1.22 | A | Raman and infrared | 10.2 | Cs 38%, Tl 26%, Cl 17% |
| 13 | 42.8 | 1.28 | A | Raman and infrared | 13.6 | Cs 28%, Rb 23%, Cl 22% |
| 14 | 44.2 | 1.32 | A | Raman and infrared | 8.7 | Rb 35%, Cs 31%, Cl 18% |
| 15 | 45.0 | 1.35 | A | Raman and infrared | 14.0 | Tl 31%, Cl 25%, Rb 22% |
| 16 | 45.6 | 1.37 | A | Raman and infrared | 11.0 | Cs 45%, Tl 18%, Cl 18% |
| 17 | 46.6 | 1.40 | A | Raman and infrared | 10.5 | Rb 31%, Cs 31%, Cl 23% |
| 18 | 47.5 | 1.42 | A | Raman and infrared | 15.0 | Cs 36%, Cl 24%, Rb 20% |
| 19 | 49.3 | 1.48 | A | Raman and infrared | 11.9 | Rb 39%, Cs 25%, Cl 19% |
| 20 | 50.9 | 1.52 | A | Raman and infrared | 13.4 | Rb 36%, Cs 28%, Cl 27% |
| 21 | 53.3 | 1.60 | A | Raman and infrared | 15.6 | Cl 33%, Rb 27%, Cs 25% |
| 22 | 53.7 | 1.61 | A | Raman and infrared | 11.6 | Cs 31%, Rb 27%, Cl 26% |
| 23 | 55.8 | 1.67 | A | Raman and infrared | 12.7 | Rb 40%, Cl 23%, Cs 23% |
| 24 | 56.3 | 1.69 | A | Raman and infrared | 15.2 | Cl 31%, Cs 30%, Tl 17% |
| 25 | 57.9 | 1.73 | A | Raman and infrared | 16.2 | Cl 39%, Rb 25%, Cs 16% |
| 26 | 58.3 | 1.75 | A | Raman and infrared | 11.7 | Cs 39%, Rb 26%, Cl 20% |
| 27 | 60.7 | 1.82 | A | Raman and infrared | 16.0 | Cl 36%, Rb 24%, Cs 22% |
| 28 | 61.5 | 1.84 | A | Raman and infrared | 17.5 | Cl 35%, Rb 30%, Cs 17% |
| 29 | 61.9 | 1.86 | A | Raman and infrared | 16.0 | Cs 39%, Cl 25%, Rb 17% |
| 30 | 63.6 | 1.91 | A | Raman and infrared | 15.0 | Cs 32%, Cl 30%, Rb 20% |
| 31 | 65.0 | 1.95 | A | Raman and infrared | 15.2 | Cl 51%, Rb 23% |
| 32 | 67.2 | 2.02 | A | Raman and infrared | 20.1 | Cl 54%, Cs 19% |
| 33 | 67.7 | 2.03 | A | Raman and infrared | 14.8 | Cs 33%, Cl 33%, Rb 23% |
| 34 | 68.8 | 2.06 | A | Raman and infrared | 18.3 | Cl 35%, Rb 27%, Cs 16% |
| 35 | 69.8 | 2.09 | A | Raman and infrared | 15.3 | Cl 53%, Rb 17%, Cs 15% |
| 36 | 71.9 | 2.16 | A | Raman and infrared | 12.5 | Rb 48%, Cl 25% |
| 37 | 72.1 | 2.16 | A | Raman and infrared | 18.1 | Cl 46%, Rb 23% |
| 38 | 73.5 | 2.20 | A | Raman and infrared | 23.1 | Cl 67% |
| 39 | 74.1 | 2.22 | A | Raman and infrared | 18.8 | Cl 39%, Cs 28%, Rb 15% |
| 40 | 75.4 | 2.26 | A | Raman and infrared | 18.2 | Cl 56%, Rb 19%, Cs 15% |
| 41 | 76.3 | 2.29 | A | Raman and infrared | 17.2 | Cl 52%, Rb 31% |
| 42 | 76.7 | 2.30 | A | Raman and infrared | 17.8 | Cl 47%, Rb 25% |
| 43 | 77.6 | 2.33 | A | Raman and infrared | 18.8 | Cl 53%, Rb 18%, Cs 17% |
| 44 | 79.7 | 2.39 | A | Raman and infrared | 16.8 | Cl 57%, Co 22% |
| 45 | 81.9 | 2.45 | A | Raman and infrared | 18.8 | Cl 70% |
| 46 | 82.5 | 2.47 | A | Raman and infrared | 20.9 | Cl 70% |
| 47 | 85.1 | 2.55 | A | Raman and infrared | 20.4 | Cl 59% |
| 48 | 86.7 | 2.60 | A | Raman and infrared | 19.3 | Cl 72% |
| 49 | 88.5 | 2.65 | A | Raman and infrared | 21.9 | Cl 54%, Rb 20%, Co 18% |
| 50 | 89.6 | 2.69 | A | Raman and infrared | 20.9 | Cl 67% |
| 51 | 90.0 | 2.70 | A | Raman and infrared | 15.5 | Cl 56%, Rb 24% |
| 52 | 91.0 | 2.73 | A | Raman and infrared | 22.6 | Cl 69% |
| 53 | 91.8 | 2.75 | A | Raman and infrared | 15.4 | Cl 67% |
| 54 | 93.3 | 2.80 | A | Raman and infrared | 19.1 | Cl 61% |
| 55 | 94.7 | 2.84 | A | Raman and infrared | 19.8 | Cl 74% |
| 56 | 96.4 | 2.89 | A | Raman and infrared | 20.0 | Cl 75%, Co 16% |
| 57 | 97.8 | 2.93 | A | Raman and infrared | 17.7 | Cl 78% |
| 58 | 98.8 | 2.96 | A | Raman and infrared | 18.8 | Cl 66%, Rb 15% |
| 59 | 101.2 | 3.03 | A | Raman and infrared | 12.0 | Cl 74% |
| 60 | 102.8 | 3.08 | A | Raman and infrared | 14.2 | Cl 79% |
| 61 | 103.8 | 3.11 | A | Raman and infrared | 18.5 | Cl 82% |
| 62 | 104.4 | 3.13 | A | Raman and infrared | 15.7 | Cl 78% |
| 63 | 106.1 | 3.18 | A | Raman and infrared | 15.0 | Cl 89% |
| 64 | 107.6 | 3.23 | A | Raman and infrared | 17.1 | Cl 77% |
| 65 | 110.6 | 3.32 | A | Raman and infrared | 11.4 | Cl 79% |
| 66 | 111.7 | 3.35 | A | Raman and infrared | 14.3 | Cl 83% |
| 67 | 112.6 | 3.38 | A | Raman and infrared | 15.4 | Cl 83% |
| 68 | 115.1 | 3.45 | A | Raman and infrared | 14.4 | Cl 85% |
| 69 | 118.8 | 3.56 | A | Raman and infrared | 5.0 | Cl 85% |
| 70 | 119.2 | 3.57 | A | Raman and infrared | 11.2 | Cl 85% |
| 71 | 121.3 | 3.64 | A | Raman and infrared | 7.5 | Cl 85% |
| 72 | 123.4 | 3.70 | A | Raman and infrared | 7.5 | Cl 82% |
| 73 | 124.3 | 3.73 | A | Raman and infrared | 17.1 | Cl 85% |
| 74 | 127.4 | 3.82 | A | Raman and infrared | 16.1 | Cl 78%, Co 17% |
| 75 | 131.3 | 3.94 | A | Raman and infrared | 16.3 | Cl 90% |
| 76 | 132.1 | 3.96 | A | Raman and infrared | 9.3 | Cl 88% |
| 77 | 133.3 | 4.00 | A | Raman and infrared | 14.1 | Cl 86% |
| 78 | 134.6 | 4.03 | A | Raman and infrared | 15.6 | Cl 82% |
| 79 | 135.3 | 4.06 | A | Raman and infrared | 15.5 | Cl 84% |
| 80 | 136.9 | 4.10 | A | Raman and infrared | 9.6 | Cl 86% |
| 81 | 141.2 | 4.23 | A | Raman and infrared | 16.3 | Cl 90% |
| 82 | 141.6 | 4.24 | A | Raman and infrared | 18.3 | Cl 91% |
| 83 | 142.9 | 4.28 | A | Raman and infrared | 14.4 | Cl 90% |
| 84 | 144.5 | 4.33 | A | Raman and infrared | 10.3 | Cl 85% |
| 85 | 148.0 | 4.44 | A | Raman and infrared | 16.0 | Cl 88% |
| 86 | 149.2 | 4.47 | A | Raman and infrared | 6.2 | Cl 93% |
| 87 | 150.2 | 4.50 | A | Raman and infrared | 15.9 | Cl 88% |
| 88 | 152.9 | 4.59 | A | Raman and infrared | 11.8 | Cl 88% |
| 89 | 154.2 | 4.62 | A | Raman and infrared | 14.1 | Cl 84% |
| 90 | 154.9 | 4.64 | A | Raman and infrared | 15.2 | Cl 84% |
| 91 | 157.0 | 4.71 | A | Raman and infrared | 12.2 | Cl 91% |
| 92 | 158.3 | 4.75 | A | Raman and infrared | 8.7 | Cl 89% |
| 93 | 159.5 | 4.78 | A | Raman and infrared | 7.6 | Cl 91% |
| 94 | 183.9 | 5.51 | A | Raman and infrared | 4.5 | Cl 98% |
| 95 | 195.4 | 5.86 | A | Raman and infrared | 4.8 | Cl 99% |
| 96 | 234.1 | 7.02 | A | Raman and infrared | 3.2 | Cl 83%, Tl 16% |
| 97 | 242.3 | 7.26 | A | Raman and infrared | 6.6 | Cl 89% |
| 98 | 245.5 | 7.36 | A | Raman and infrared | 6.5 | Cl 87% |
| 99 | 256.2 | 7.68 | A | Raman and infrared | 5.3 | Cl 81% |
| 100 | 263.6 | 7.90 | A | Raman and infrared | 6.7 | Cl 79%, Co 17%; stretches Co–Cl |
| 101 | 264.3 | 7.92 | A | Raman and infrared | 6.6 | Cl 80%; stretches Co–Cl |
| 102 | 268.0 | 8.03 | A | Raman and infrared | 10.7 | Cl 82% |
| 103 | 271.2 | 8.13 | A | Raman and infrared | 7.3 | Cl 80% |
| 104 | 275.0 | 8.24 | A | Raman and infrared | 10.9 | Cl 92%; stretches Co–Cl |
| 105 | 278.4 | 8.35 | A | Raman and infrared | 12.7 | Cl 92%; stretches Co–Cl |
| 106 | 284.1 | 8.52 | A | Raman and infrared | 14.7 | Cl 87%; stretches Co–Cl |
| 107 | 285.4 | 8.56 | A | Raman and infrared | 7.1 | Cl 86%; stretches Co–Cl |
| 108 | 286.3 | 8.58 | A | Raman and infrared | 7.9 | Cl 84%, Co 15%; stretches Co–Cl |
| 109 | 289.4 | 8.68 | A | Raman and infrared | 10.5 | Cl 83%, Co 17%; stretches Co–Cl |
| 110 | 307.5 | 9.22 | A | Raman and infrared | 4.9 | Cl 58%, Co 41%; stretches Co–Cl |
| 111 | 308.8 | 9.26 | A | Raman and infrared | 6.4 | Cl 59%, Co 41%; stretches Co–Cl |
| 112 | 315.6 | 9.46 | A | Raman and infrared | 7.9 | Cl 56%, Co 44%; stretches Co–Cl |
| 113 | 322.4 | 9.67 | A | Raman and infrared | 3.5 | Cl 59%, Co 41%; stretches Co–Cl |
| 114 | 323.8 | 9.71 | A | Raman and infrared | 7.5 | Cl 58%, Co 42%; stretches Co–Cl |
| 115 | 327.4 | 9.81 | A | Raman and infrared | 6.9 | Cl 56%, Co 44%; stretches Co–Cl |
| 116 | 328.0 | 9.83 | A | Raman and infrared | 4.7 | Cl 57%, Co 43%; stretches Co–Cl |
| 117 | 331.8 | 9.95 | A | Raman and infrared | 5.4 | Cl 56%, Co 43%; stretches Co–Cl |

The eigenvectors of the lowest and highest modes follow, weighted by mass and of unit length, with one partner of any degenerate set:

| Atom | 24 cm⁻¹ (A) | 25 cm⁻¹ (A) | 30 cm⁻¹ (A) | 328 cm⁻¹ (A) | 332 cm⁻¹ (A) |
| --- | --- | --- | --- | --- | --- |
| Cl1 | 0.060 -0.036 -0.016 | -0.027 -0.009 -0.031 | -0.013 -0.031 -0.015 | 0.008 0.038 -0.112 | -0.010 0.016 -0.036 |
| Cl2 | 0.059 -0.042 -0.023 | -0.015 -0.006 -0.040 | 0.004 0.016 0.003 | 0.232 0.319 -0.051 | -0.002 -0.005 -0.001 |
| Cl3 | 0.013 -0.057 -0.028 | -0.072 -0.005 -0.046 | 0.009 0.029 -0.018 | 0.025 -0.043 -0.020 | 0.002 -0.006 -0.007 |
| Cl4 | -0.030 -0.013 -0.031 | 0.110 0.040 0.011 | -0.091 -0.063 -0.049 | 0.008 0.006 -0.018 | -0.008 -0.035 0.102 |
| Cl5 | -0.015 -0.059 -0.019 | -0.066 0.010 -0.023 | 0.087 0.060 0.014 | 0.006 0.004 0.002 | 0.000 -0.003 0.001 |
| Cl6 | -0.001 0.019 -0.060 | 0.040 -0.033 -0.022 | -0.064 -0.002 0.003 | -0.162 -0.223 0.019 | 0.023 0.035 0.000 |
| Cl7 | -0.022 -0.036 -0.026 | -0.024 -0.002 -0.014 | 0.005 -0.007 -0.031 | -0.005 0.015 0.009 | -0.011 -0.004 -0.003 |
| Cl8 | 0.056 -0.033 0.009 | -0.047 0.102 0.050 | 0.001 0.019 0.024 | 0.471 -0.081 0.166 | 0.011 -0.006 0.010 |
| Cl9 | -0.011 -0.048 -0.034 | -0.038 0.004 -0.018 | 0.074 0.042 0.014 | -0.009 -0.002 0.014 | -0.003 -0.003 0.000 |
| Cl10 | 0.005 -0.039 -0.001 | -0.026 0.010 -0.012 | 0.016 0.015 -0.051 | 0.005 0.002 0.006 | -0.016 0.004 -0.001 |
| Cl11 | -0.002 0.053 -0.029 | 0.029 -0.040 0.004 | -0.034 -0.056 -0.033 | -0.032 0.009 -0.014 | -0.009 0.006 -0.012 |
| Cl12 | 0.055 -0.020 -0.105 | 0.076 -0.017 -0.073 | -0.048 0.008 0.082 | 0.006 0.013 -0.003 | 0.004 -0.010 0.003 |
| Cl13 | 0.020 0.051 0.044 | -0.002 0.029 -0.034 | 0.001 -0.012 -0.020 | -0.011 0.040 -0.069 | 0.007 0.033 -0.071 |
| Cl14 | 0.025 -0.037 -0.023 | -0.032 0.013 -0.059 | -0.017 0.012 0.010 | 0.004 0.000 0.000 | 0.241 0.331 -0.022 |
| Cl15 | -0.013 -0.071 0.027 | -0.035 -0.030 -0.022 | 0.030 0.015 0.010 | 0.000 0.004 -0.005 | 0.022 -0.027 -0.016 |
| Cl16 | 0.005 0.058 -0.042 | 0.024 0.046 0.041 | -0.021 -0.010 0.011 | -0.028 -0.085 0.191 | 0.015 0.003 -0.014 |
| Cl17 | 0.024 -0.034 -0.023 | -0.054 0.009 -0.026 | -0.029 0.032 -0.014 | -0.004 -0.004 0.000 | 0.004 0.005 -0.006 |
| Cl18 | 0.025 -0.039 -0.015 | 0.075 0.006 -0.067 | -0.053 -0.018 -0.005 | -0.003 -0.002 0.003 | -0.247 -0.332 0.060 |
| Cl19 | 0.003 -0.028 -0.003 | -0.049 -0.059 0.014 | 0.013 0.001 0.028 | -0.001 -0.014 -0.010 | -0.002 0.006 0.008 |
| Cl20 | 0.032 -0.037 -0.007 | -0.018 0.008 -0.032 | -0.004 -0.016 -0.027 | -0.036 0.002 -0.009 | 0.371 -0.062 0.142 |
| Cl21 | -0.013 0.028 -0.011 | 0.001 0.012 -0.014 | -0.025 -0.051 -0.035 | -0.001 0.000 -0.001 | -0.004 0.004 0.004 |
| Cl22 | 0.042 -0.052 -0.065 | -0.019 -0.012 -0.037 | 0.015 0.039 0.038 | -0.023 -0.004 -0.002 | 0.001 -0.004 0.003 |
| Cl23 | -0.001 -0.002 -0.026 | 0.053 0.039 0.033 | -0.047 -0.007 -0.023 | -0.076 0.013 -0.037 | -0.177 0.025 -0.058 |
| Cl24 | 0.017 -0.046 -0.030 | -0.015 -0.004 -0.047 | -0.017 0.037 -0.006 | -0.002 -0.007 0.002 | -0.004 0.000 -0.006 |
| Co1 | 0.004 -0.032 -0.037 | 0.084 0.046 0.017 | -0.052 -0.043 -0.055 | 0.059 -0.021 0.027 | 0.319 0.245 -0.077 |
| Co2 | 0.079 -0.055 -0.020 | -0.037 0.017 -0.026 | 0.016 0.017 0.008 | -0.547 -0.169 0.017 | -0.009 0.002 0.021 |
| Co3 | 0.004 0.026 -0.087 | 0.037 -0.033 0.018 | -0.045 -0.027 0.001 | 0.153 0.223 -0.138 | -0.013 -0.036 0.014 |
| Co4 | 0.035 -0.045 0.013 | -0.017 -0.003 -0.063 | -0.007 0.001 -0.029 | 0.022 -0.024 0.052 | -0.478 -0.188 -0.025 |
| Tl1 | -0.128 0.120 0.549 | -0.175 0.075 0.549 | 0.584 0.134 0.422 | 0.003 -0.001 0.004 | -0.003 0.001 -0.002 |
| Tl2 | -0.298 0.587 0.092 | 0.489 -0.338 0.121 | -0.311 -0.298 -0.233 | 0.009 -0.006 0.001 | 0.001 0.002 -0.003 |
| Tl3 | -0.062 -0.062 -0.021 | -0.128 0.032 -0.052 | 0.087 0.006 -0.057 | -0.004 -0.006 -0.001 | 0.006 0.003 -0.001 |
| Tl4 | -0.007 -0.104 -0.074 | -0.168 -0.007 -0.055 | 0.055 0.089 -0.017 | 0.010 0.006 -0.004 | 0.000 0.001 0.003 |
| Rb1 | 0.026 -0.043 -0.075 | 0.023 0.047 -0.149 | -0.008 0.019 0.012 | -0.005 -0.001 -0.001 | -0.002 -0.001 0.003 |
| Rb2 | 0.034 -0.041 0.017 | -0.044 -0.004 -0.017 | -0.039 -0.068 -0.147 | -0.002 0.001 0.000 | 0.003 -0.002 0.005 |
| Rb3 | 0.059 -0.041 -0.062 | -0.028 0.027 -0.065 | 0.007 0.007 -0.051 | 0.006 0.000 -0.004 | 0.005 0.005 -0.006 |
| Rb4 | 0.054 -0.070 0.014 | -0.004 0.094 -0.073 | 0.009 0.085 -0.040 | -0.015 -0.004 -0.003 | 0.004 -0.005 0.009 |
| Cs1 | 0.062 0.003 -0.060 | -0.074 -0.019 -0.032 | -0.031 -0.088 0.078 | 0.004 0.004 -0.005 | 0.004 0.003 -0.003 |
| Cs2 | 0.137 -0.081 -0.038 | -0.113 0.074 -0.010 | -0.078 0.050 0.032 | 0.003 -0.001 0.005 | -0.011 -0.002 -0.001 |
| Cs3 | 0.050 -0.034 -0.099 | 0.102 0.017 -0.023 | -0.051 0.071 -0.042 | 0.002 0.006 -0.003 | 0.010 -0.003 0.002 |
| Cs4 | -0.028 -0.064 -0.030 | 0.128 0.018 -0.113 | -0.166 0.026 0.065 | -0.001 -0.003 0.004 | -0.004 -0.002 0.002 |

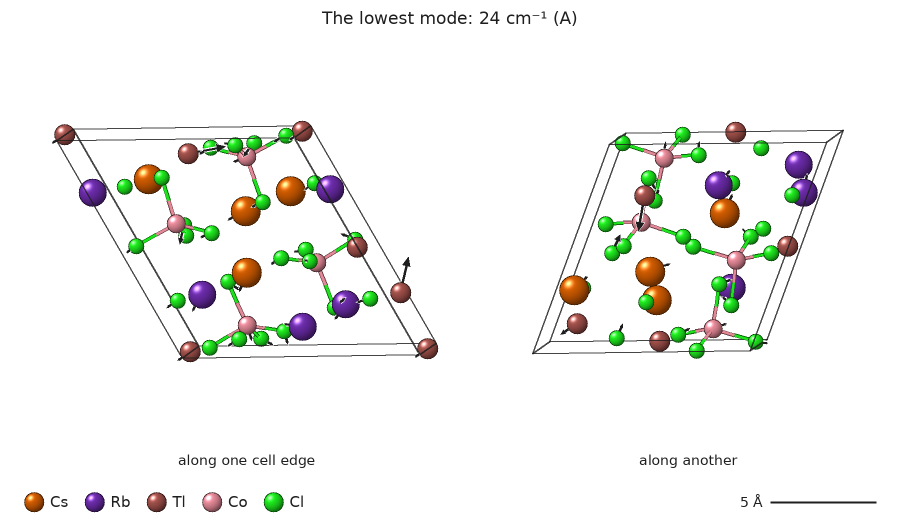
The lowest mode of ordering F1-64 (P1), at 24 cm⁻¹ (A). Its kinetic energy and motion: Tl 80%. The arrows give the atoms' displacements, much enlarged and seen along two edges of the cell. Those under 15% of the largest are left out.

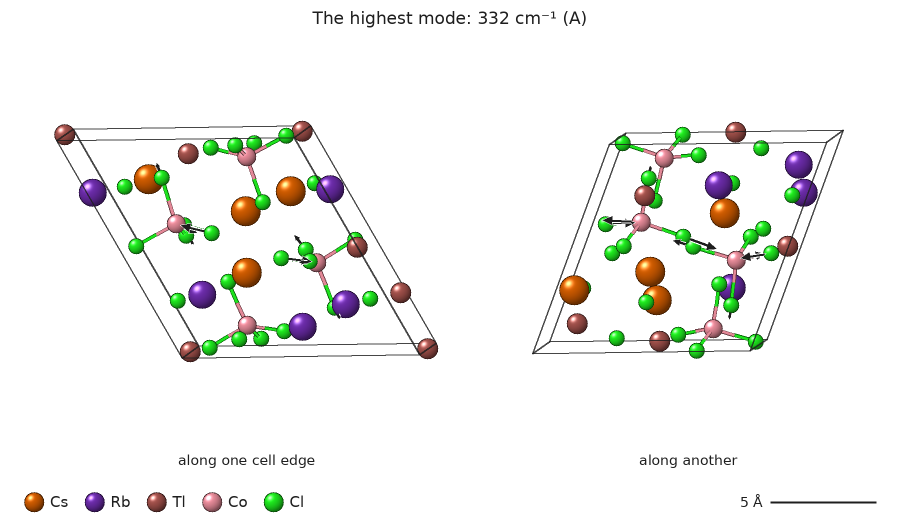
The highest mode of ordering F1-64 (P1), at 332 cm⁻¹ (A). Its kinetic energy and motion: Cl 56%, Co 43%; stretches Co–Cl. The arrows give the atoms' displacements, much enlarged and seen along two edges of the cell. Those under 15% of the largest are left out.

#### Convergence and error bars

To test the settings, a mode was frozen in, by 0.03 Å for the atom that moves most, in both senses. The table has its normal coordinate Q in Å √amu, and the returned forces projected on it, in eV/(Å √amu). The frequency is 521.47 times the root of (F₋ − F₊)/2Q.

| Mode | k-mesh | Cutoff (eV) | Q | F₊ | F₋ | cm⁻¹ |
| --- | --- | --- | --- | --- | --- | --- |
| 24 cm⁻¹ (A) | 3×3×3 | 500 | 0.64513 | -0.001321 | 0.001354 | 23.74 |
| 24 cm⁻¹ (A) | 4×4×4 | 500 | 0.64513 | -0.001321 | 0.001354 | 23.74 |
| 24 cm⁻¹ (A) | 3×3×3 | 650 | 0.64513 | -0.001327 | 0.001347 | 23.74 |
| 332 cm⁻¹ (A) | 3×3×3 | 500 | 0.42687 | -0.179423 | 0.168582 | 332.94 |
| 332 cm⁻¹ (A) | 4×4×4 | 500 | 0.42687 | -0.179423 | 0.168583 | 332.94 |
| 332 cm⁻¹ (A) | 3×3×3 | 650 | 0.42687 | -0.179370 | 0.168505 | 332.87 |

So the mode at 24 cm⁻¹ (A) moves by 0.00 for the finer mesh, 0.00 for the higher cutoff, 0.00 for freezing the mode in place of single atoms and 0.17 for the noise in the force constants, which add in quadrature to ±0.2 cm⁻¹.

So the mode at 332 cm⁻¹ (A) moves by 0.00 for the finer mesh, 0.06 for the higher cutoff, 1.13 for freezing the mode in place of single atoms and 0.03 for the noise in the force constants, which add in quadrature to ±1.2 cm⁻¹.

The error bars are numerical, and rounded up. They leave out the functional's own error, which is usually the larger, and all effects of temperature.

#### Against the learned potential

The search kept no frequencies for this cell, so they can't be compared.

### Ordering F1-1 (P-1)

#### The relaxed cell

A calculation with spin can converge on a state that isn't the lowest. With a U, here 4.25 eV on Co, several fillings of a partly filled shell can each be self-consistent too. So a single point in r²SCAN+rVV10+U came before the relaxation, on a coarse k-mesh and with scf.lower_state_search set to standard. At that setting our DFT code can try other magnetic orders of the same cell and keep a lower one. It doesn't always try any, and no setting proves that a state is the lowest.

That run ended at an energy of -128232.5921 eV, with a net moment of 0.00 μB in its cell. It left the order that it started from, going from parallel moments on 4 Co to opposed moments (2 Co up, 2 Co down). The relaxed cell has a net moment of 0.00 μB, with opposed moments (2 Co up, 2 Co down). The table has each atom that was given a starting moment or ended either run with at least 0.3 μB. These moments needn't add up to the cell's.

| Atom | Start (μB) | After the single point (μB) | Relaxed (μB) |
|---|---:|---:|---:|
| Co1 | 2.52 | -2.61 | -2.64 |
| Co2 | 2.52 | -2.61 | -2.64 |
| Co3 | 2.52 | 2.61 | 2.64 |
| Co4 | 2.52 | 2.61 | 2.64 |

Frequencies are curvatures of the energy at its minimum, and a low one moves a lot with a small error in the structure. So the cell and the atoms were relaxed again with the settings that give the forces: r²SCAN+rVV10 with a Hubbard U of 4.25 eV on Co in our DFT code, with projector-augmented waves up to 500 eV and a mesh of 3×3×3 k-points through Γ. All the runs here are without spin–orbit coupling. Our DFT code's steps follow, between which the energy can also shift slightly as the basis follows the cell. The aim was forces under 0.004 eV/Å and stresses under 0.01 GPa.

| Step | Energy above the lowest (meV/atom) | Largest force component (eV/Å) | Pressure (GPa) |
| --- | --- | --- | --- |
| 1 | 2.735 | 0.3606 | 0.571 |
| 2 | 0.451 | 0.1184 | 0.250 |
| 3 | 0.096 | 0.0271 | -0.016 |
| 4 | 0.069 | 0.0127 | -0.007 |
| 5 | 0.056 | 0.0062 | -0.003 |
| 6 | 0.049 | 0.0073 | -0.002 |
| 7 | 0.046 | 0.0064 | 0.001 |
| 8 | 0.044 | 0.0041 | 0.003 |
| 9 | 0.041 | 0.0048 | 0.002 |
| 10 | 0.039 | 0.0067 | 0.001 |
| 11 | 0.038 | 0.0073 | -0.001 |
| 12 | 0.037 | 0.0045 | -0.002 |
| 13 | 0.036 | 0.0022 | 0.000 |
| 14 | 0.000 | 0.0022 | 0.001 |

The volume went from 29.686 to 29.946 Å³ per atom. The total energy at rest is -3205.8175 eV per atom, which compares only with runs of the same build and settings and the same U. The space group is P-1 and the point group -1. The gap on this mesh is 2.56 eV. The primitive cell that it returned, averaged over that symmetry, has these vectors, as rows in Å. They fix the Cartesian axes x, y and z of every tensor below:

```
10.4627   0.0296   0.0152
-3.1323  11.2117  -0.0131
-2.4500  -6.2388  10.2044
```

| Atom | Fractional coordinates in the primitive cell | Moment (μB) |
| --- | --- | --- |
| Cl1 | 0.73027 0.69429 0.68893 | -0.03 |
| Cl2 | 0.60213 0.58089 0.91802 | -0.03 |
| Cl3 | 0.74257 0.94404 0.99671 | -0.03 |
| Cl4 | 0.80232 0.33490 0.82381 | -0.03 |
| Cl5 | 0.92698 0.92405 0.25881 | 0.00 |
| Cl6 | 0.39787 0.41911 0.08198 | 0.03 |
| Cl7 | 0.76429 0.06798 0.51155 | -0.03 |
| Cl8 | 0.98303 0.72924 0.96624 | -0.03 |
| Cl9 | 0.58162 0.08700 0.24270 | 0.00 |
| Cl10 | 0.84161 0.75691 0.43397 | 0.00 |
| Cl11 | 0.01697 0.27076 0.03376 | 0.03 |
| Cl12 | 0.15839 0.24309 0.56603 | 0.00 |
| Cl13 | 0.19768 0.66510 0.17619 | 0.03 |
| Cl14 | 0.08658 0.57150 0.42087 | 0.03 |
| Cl15 | 0.23571 0.93202 0.48845 | 0.03 |
| Cl16 | 0.26973 0.30571 0.31107 | 0.03 |
| Cl17 | 0.41838 0.91300 0.75730 | 0.00 |
| Cl18 | 0.91342 0.42850 0.57913 | -0.03 |
| Cl19 | 0.25743 0.05596 0.00329 | 0.03 |
| Cl20 | 0.47247 0.72419 0.45865 | 0.03 |
| Cl21 | 0.07302 0.07595 0.74119 | 0.00 |
| Cl22 | 0.33769 0.75783 0.94228 | 0.00 |
| Cl23 | 0.52753 0.27581 0.54135 | -0.03 |
| Cl24 | 0.66231 0.24217 0.05772 | 0.00 |
| Co1 | 0.75067 0.28629 0.61125 | -2.64 |
| Co2 | 0.76758 0.73290 0.89503 | -2.64 |
| Co3 | 0.23242 0.26710 0.10497 | 2.64 |
| Co4 | 0.24933 0.71371 0.38875 | 2.64 |
| Rb1 | 0.25462 0.99613 0.25009 | 0.00 |
| Rb2 | 0.93511 0.23266 0.28726 | 0.00 |
| Rb3 | 0.06489 0.76734 0.71274 | 0.00 |
| Rb4 | 0.74538 0.00387 0.74991 | 0.00 |
| Cs1 | 0.56135 0.76866 0.21173 | 0.00 |
| Cs2 | 0.37230 0.56010 0.63415 | 0.00 |
| Cs3 | 0.62770 0.43990 0.36585 | 0.00 |
| Cs4 | 0.43865 0.23134 0.78827 | 0.00 |
| Tl1 | 0.87394 0.58207 0.11011 | 0.00 |
| Tl2 | 0.12606 0.41793 0.88989 | 0.00 |
| Tl3 | 0.00000 0.00000 0.50000 | 0.00 |
| Tl4 | 0.50000 0.00000 0.00000 | 0.00 |

The spins are collinear and not all parallel, with 0.0 μB in the cell: opposed moments (2 Co up, 2 Co down), reached from a parallel start; the lowest order of the magnetic calculations needs a larger cell.

The U is the same as in the magnetic calculations, where it is calculated by linear response. A U belongs to its program's projectors, so this one is our DFT code's alone.

The tensors are averaged over the crystal's symmetry without its spins, which this order may break slightly.

#### Displaced cells and force constants

Each atom that symmetry doesn't relate to an earlier one was moved by 0.015 Å, in as many directions as its site's symmetry needs, and in both senses unless symmetry turns one into the other. That takes 120 cells, where there would be 240 without symmetry. Our DFT code returned these energies in eV (at zero smearing) and forces along x, y and z in eV/Å, with the shifts in Å:

```
at rest; energy -128232.701624
Cl1 0.00051 0.00059 -0.00134
Cl2 -0.00037 -0.00058 -0.00007
Cl3 -0.00006 0.00007 0.00027
Cl4 0.00002 -0.00040 -0.00046
Cl5 0.00069 0.00049 -0.00002
Cl6 0.00037 0.00058 0.00007
Cl7 -0.00008 0.00088 0.00123
Cl8 -0.00067 0.00095 -0.00035
Cl9 0.00032 0.00016 0.00052
Cl10 0.00006 -0.00004 0.00053
Cl11 0.00067 -0.00095 0.00035
Cl12 -0.00006 0.00004 -0.00053
Cl13 -0.00002 0.00040 0.00046
Cl14 -0.00050 -0.00046 -0.00033
Cl15 0.00008 -0.00088 -0.00123
Cl16 -0.00051 -0.00059 0.00134
Cl17 -0.00032 -0.00016 -0.00052
Cl18 0.00050 0.00046 0.00033
Cl19 0.00006 -0.00007 -0.00027
Cl20 -0.00027 0.00007 -0.00010
Cl21 -0.00069 -0.00049 0.00002
Cl22 0.00015 -0.00004 0.00035
Cl23 0.00027 -0.00007 0.00010
Cl24 -0.00015 0.00004 -0.00035
Co1 -0.00057 -0.00027 0.00055
Co2 0.00053 -0.00098 0.00084
Co3 -0.00053 0.00098 -0.00084
Co4 0.00057 0.00027 -0.00055
Rb1 -0.00010 0.00009 -0.00060
Rb2 -0.00024 0.00033 -0.00002
Rb3 0.00024 -0.00033 0.00002
Rb4 0.00010 -0.00009 0.00060
Cs1 -0.00018 -0.00137 -0.00221
Cs2 0.00012 -0.00013 0.00070
Cs3 -0.00012 0.00013 -0.00070
Cs4 0.00018 0.00137 0.00221
Tl1 -0.00039 -0.00129 0.00034
Tl2 0.00039 0.00129 -0.00034
Tl3 0.00000 0.00000 0.00000
Tl4 0.00000 0.00000 0.00000

Cl1 moved by 0.01500 0.00004 0.00002; energy -128232.701378
Cl1 -0.03337 -0.00259 0.00899
Cl2 -0.00066 0.00225 -0.00228
Cl3 0.00078 -0.00210 -0.00531
Cl4 -0.00007 -0.00071 -0.00036
Cl5 0.00068 0.00075 -0.00012
Cl6 0.00046 0.00074 0.00004
Cl7 -0.00024 0.00069 0.00120
Cl8 0.00040 -0.00199 0.00506
Cl9 0.00056 0.00007 0.00031
Cl10 0.00048 0.00125 -0.00049
Cl11 0.00058 -0.00101 0.00044
Cl12 0.00035 0.00089 -0.00035
Cl13 0.00017 0.00017 0.00087
Cl14 0.00019 -0.00056 -0.00040
Cl15 0.00040 -0.00090 -0.00127
Cl16 -0.00070 -0.00056 0.00188
Cl17 0.00057 -0.00024 -0.00064
Cl18 0.00206 -0.00162 -0.00061
Cl19 0.00035 0.00012 0.00007
Cl20 0.00141 -0.00126 0.00175
Cl21 -0.00062 0.00025 -0.00020
Cl22 0.00075 -0.00008 0.00020
Cl23 -0.00039 0.00020 0.00016
Cl24 -0.00001 -0.00027 -0.00054
Co1 0.00034 0.00103 0.00058
Co2 0.00847 0.00312 -0.00804
Co3 -0.00034 0.00082 -0.00127
Co4 -0.00040 0.00032 -0.00077
Rb1 -0.00025 -0.00007 -0.00090
Rb2 -0.00040 0.00044 0.00036
Rb3 0.00943 0.00130 0.00093
Rb4 0.00189 -0.00288 -0.00020
Cs1 -0.00017 -0.00143 -0.00192
Cs2 0.00891 0.00314 0.00169
Cs3 0.00032 0.00001 -0.00162
Cs4 0.00007 0.00106 0.00213
Tl1 0.00020 -0.00077 0.00039
Tl2 0.00016 0.00133 -0.00052
Tl3 -0.00054 -0.00142 0.00022
Tl4 -0.00181 0.00049 0.00056

Cl1 moved by -0.01500 -0.00004 -0.00002; energy -128232.701366
Cl1 0.03395 0.00362 -0.01120
Cl2 -0.00009 -0.00336 0.00218
Cl3 -0.00081 0.00227 0.00586
Cl4 0.00012 -0.00006 -0.00055
Cl5 0.00070 0.00023 0.00006
Cl6 0.00033 0.00039 0.00006
Cl7 0.00008 0.00104 0.00127
Cl8 -0.00177 0.00386 -0.00577
Cl9 0.00008 0.00026 0.00072
Cl10 -0.00037 -0.00133 0.00154
Cl11 0.00076 -0.00087 0.00028
Cl12 -0.00046 -0.00081 -0.00072
Cl13 -0.00023 0.00061 0.00004
Cl14 -0.00121 -0.00032 -0.00022
Cl15 -0.00024 -0.00083 -0.00120
Cl16 -0.00029 -0.00059 0.00080
Cl17 -0.00120 -0.00008 -0.00038
Cl18 -0.00102 0.00247 0.00121
Cl19 -0.00025 -0.00030 -0.00060
Cl20 -0.00198 0.00142 -0.00198
Cl21 -0.00076 -0.00123 0.00025
Cl22 -0.00046 0.00000 0.00051
Cl23 0.00095 -0.00033 0.00004
Cl24 -0.00028 0.00034 -0.00016
Co1 -0.00151 -0.00153 0.00053
Co2 -0.00717 -0.00495 0.00929
Co3 -0.00077 0.00116 -0.00040
Co4 0.00158 0.00017 -0.00033
Rb1 0.00006 0.00025 -0.00029
Rb2 -0.00007 0.00022 -0.00040
Rb3 -0.00827 -0.00180 -0.00083
Rb4 -0.00167 0.00273 0.00140
Cs1 -0.00020 -0.00133 -0.00251
Cs2 -0.00923 -0.00365 -0.00039
Cs3 -0.00057 0.00028 0.00024
Cs4 0.00029 0.00168 0.00230
Tl1 -0.00100 -0.00183 0.00030
Tl2 0.00064 0.00127 -0.00016
Tl3 0.00055 0.00142 -0.00021
Tl4 0.00178 -0.00048 -0.00058

Cl1 moved by -0.00404 0.01445 -0.00002; energy -128232.701365
Cl1 0.00681 -0.03460 0.02677
Cl2 0.00224 0.00207 -0.00331
Cl3 -0.00176 -0.00064 0.00448
Cl4 -0.00018 0.00067 -0.00051
Cl5 0.00082 0.00069 -0.00049
Cl6 0.00062 0.00081 -0.00003
Cl7 -0.00032 0.00165 0.00111
Cl8 -0.00382 0.00160 -0.00589
Cl9 0.00015 0.00010 0.00070
Cl10 0.00092 0.00118 -0.00088
Cl11 0.00097 -0.00065 0.00067
Cl12 0.00001 0.00048 -0.00055
Cl13 -0.00045 0.00067 -0.00018
Cl14 -0.00069 -0.00075 -0.00030
Cl15 0.00010 -0.00062 -0.00126
Cl16 -0.00042 -0.00072 0.00150
Cl17 -0.00079 -0.00038 -0.00002
Cl18 -0.00130 0.00165 0.00122
Cl19 0.00005 -0.00019 -0.00012
Cl20 -0.00288 0.00114 -0.00233
Cl21 -0.00020 0.00019 -0.00023
Cl22 -0.00003 -0.00058 0.00033
Cl23 0.00023 0.00174 0.00099
Cl24 -0.00021 0.00031 -0.00006
Co1 0.00039 -0.00233 0.00044
Co2 0.00230 0.01672 -0.02649
Co3 -0.00094 0.00093 -0.00113
Co4 0.00179 0.00018 -0.00007
Rb1 -0.00005 0.00018 -0.00042
Rb2 -0.00018 0.00028 -0.00038
Rb3 -0.00100 0.00036 -0.00021
Rb4 -0.00307 0.00899 0.00262
Cs1 -0.00033 -0.00144 -0.00156
Cs2 0.00104 0.00105 0.00048
Cs3 -0.00059 0.00131 0.00206
Cs4 0.00008 0.00050 0.00210
Tl1 -0.00012 -0.00223 0.00131
Tl2 0.00049 0.00068 -0.00031
Tl3 -0.00036 -0.00143 0.00075
Tl4 0.00072 0.00042 -0.00080

Cl1 moved by 0.00404 -0.01445 0.00002; energy -128232.701357
Cl1 -0.00542 0.03478 -0.02997
Cl2 -0.00304 -0.00318 0.00322
Cl3 0.00169 0.00077 -0.00395
Cl4 0.00024 -0.00142 -0.00040
Cl5 0.00056 0.00030 0.00044
Cl6 0.00017 0.00031 0.00013
Cl7 0.00017 0.00009 0.00135
Cl8 0.00248 0.00032 0.00518
Cl9 0.00049 0.00023 0.00033
Cl10 -0.00079 -0.00126 0.00191
Cl11 0.00038 -0.00123 0.00007
Cl12 -0.00012 -0.00038 -0.00051
Cl13 0.00039 0.00010 0.00109
Cl14 -0.00033 -0.00015 -0.00031
Cl15 0.00005 -0.00111 -0.00120
Cl16 -0.00057 -0.00043 0.00119
Cl17 0.00014 0.00005 -0.00101
Cl18 0.00237 -0.00078 -0.00063
Cl19 0.00006 0.00000 -0.00041
Cl20 0.00228 -0.00098 0.00208
Cl21 -0.00117 -0.00117 0.00028
Cl22 0.00032 0.00050 0.00036
Cl23 0.00031 -0.00193 -0.00082
Cl24 -0.00008 -0.00023 -0.00063
Co1 -0.00158 0.00183 0.00068
Co2 -0.00136 -0.01844 0.02861
Co3 -0.00018 0.00106 -0.00055
Co4 -0.00059 0.00033 -0.00104
Rb1 -0.00015 0.00000 -0.00077
Rb2 -0.00029 0.00038 0.00034
Rb3 0.00143 -0.00101 0.00025
Rb4 0.00305 -0.00852 -0.00128
Cs1 -0.00003 -0.00131 -0.00287
Cs2 -0.00076 -0.00130 0.00093
Cs3 0.00034 -0.00100 -0.00347
Cs4 0.00029 0.00224 0.00232
Tl1 -0.00068 -0.00037 -0.00063
Tl2 0.00032 0.00191 -0.00037
Tl3 0.00035 0.00142 -0.00074
Tl4 -0.00073 -0.00041 0.00079

Cl1 moved by -0.00301 -0.00767 0.01254; energy -128232.700642
Cl1 0.01772 0.04823 -0.12258
Cl2 -0.00384 -0.00719 0.00432
Cl3 -0.00684 0.00573 0.00857
Cl4 0.00027 -0.00092 -0.00114
Cl5 0.00050 -0.00029 0.00187
Cl6 0.00031 0.00001 0.00066
Cl7 0.00007 0.00052 0.00135
Cl8 0.00577 -0.00267 0.00687
Cl9 -0.00029 0.00058 0.00167
Cl10 -0.00193 -0.00406 0.00288
Cl11 0.00082 -0.00094 0.00025
Cl12 -0.00012 0.00004 -0.00042
Cl13 0.00068 -0.00011 0.00176
Cl14 -0.00059 -0.00032 -0.00005
Cl15 0.00009 -0.00126 -0.00125
Cl16 -0.00003 -0.00026 0.00172
Cl17 -0.00067 0.00013 -0.00165
Cl18 0.00010 0.00163 -0.00004
Cl19 -0.00006 0.00022 -0.00035
Cl20 0.00358 -0.00174 0.00233
Cl21 -0.00102 -0.00127 -0.00049
Cl22 -0.00021 0.00033 0.00016
Cl23 0.00043 0.00013 -0.00041
Cl24 -0.00075 0.00078 0.00027
Co1 -0.00123 -0.00063 0.00153
Co2 -0.01080 -0.03932 0.09198
Co3 -0.00067 0.00098 -0.00139
Co4 -0.00103 0.00072 -0.00161
Rb1 -0.00034 -0.00028 -0.00149
Rb2 -0.00024 -0.00023 -0.00096
Rb3 -0.00048 -0.00096 0.00128
Rb4 0.00022 -0.00158 0.00156
Cs1 0.00019 -0.00077 -0.00377
Cs2 -0.00290 -0.00205 0.00166
Cs3 -0.00111 0.00094 0.00437
Cs4 0.00037 0.00232 0.00282
Tl1 -0.00091 0.00048 -0.00167
Tl2 0.00022 0.00199 -0.00001
Tl3 0.00082 0.00295 -0.00084
Tl4 0.00388 -0.00187 0.00023

Cl1 moved by 0.00301 0.00767 -0.01254; energy -128232.700723
Cl1 -0.01603 -0.04444 0.11315
Cl2 0.00307 0.00596 -0.00441
Cl3 0.00668 -0.00554 -0.00798
Cl4 -0.00023 0.00013 0.00021
Cl5 0.00088 0.00130 -0.00193
Cl6 0.00042 0.00114 -0.00052
Cl7 -0.00024 0.00125 0.00111
Cl8 -0.00705 0.00456 -0.00753
Cl9 0.00093 -0.00026 -0.00063
Cl10 0.00210 0.00407 -0.00189
Cl11 0.00051 -0.00097 0.00044
Cl12 0.00000 0.00006 -0.00064
Cl13 -0.00072 0.00091 -0.00085
Cl14 -0.00042 -0.00060 -0.00059
Cl15 0.00008 -0.00050 -0.00121
Cl16 -0.00100 -0.00092 0.00096
Cl17 0.00003 -0.00046 0.00060
Cl18 0.00090 -0.00070 0.00071
Cl19 0.00018 -0.00036 -0.00019
Cl20 -0.00419 0.00190 -0.00256
Cl21 -0.00036 0.00029 0.00055
Cl22 0.00050 -0.00040 0.00053
Cl23 0.00011 -0.00025 0.00061
Cl24 0.00046 -0.00070 -0.00098
Co1 0.00009 0.00007 -0.00044
Co2 0.01118 0.03474 -0.08329
Co3 -0.00038 0.00099 -0.00028
Co4 0.00219 -0.00017 0.00052
Rb1 0.00015 0.00045 0.00028
Rb2 -0.00024 0.00089 0.00091
Rb3 0.00096 0.00031 -0.00123
Rb4 -0.00003 0.00143 -0.00034
Cs1 -0.00056 -0.00197 -0.00066
Cs2 0.00313 0.00179 -0.00028
Cs3 0.00091 -0.00078 -0.00607
Cs4 -0.00001 0.00042 0.00161
Tl1 0.00011 -0.00306 0.00235
Tl2 0.00057 0.00059 -0.00066
Tl3 -0.00083 -0.00299 0.00082
Tl4 -0.00388 0.00187 -0.00021

Cl2 moved by 0.01500 0.00004 0.00002; energy -128232.701202
Cl1 0.00020 0.00323 -0.00390
Cl2 -0.05594 -0.04926 0.00719
Cl3 -0.00277 0.00094 0.00066
Cl4 0.00225 -0.00184 -0.00144
Cl5 0.00047 0.00064 0.00114
Cl6 0.00175 0.00232 -0.00048
Cl7 -0.00013 0.00063 0.00078
Cl8 0.00786 0.00418 0.00194
Cl9 0.00020 -0.00024 0.00043
Cl10 -0.00027 0.00017 0.00075
Cl11 0.00137 -0.00088 0.00039
Cl12 0.00036 0.00087 0.00002
Cl13 0.00228 0.00077 0.00091
Cl14 -0.00001 -0.00075 0.00030
Cl15 0.00015 -0.00064 -0.00080
Cl16 -0.00043 -0.00033 0.00145
Cl17 -0.00058 -0.00016 -0.00066
Cl18 0.00072 0.00031 0.00008
Cl19 0.00044 0.00007 -0.00022
Cl20 -0.00012 0.00010 -0.00021
Cl21 -0.00046 -0.00019 0.00008
Cl22 0.00308 -0.00300 -0.00027
Cl23 -0.00027 -0.00027 -0.00017
Cl24 -0.00055 0.00003 -0.00057
Co1 -0.00064 0.00007 0.00169
Co2 0.03812 0.04402 -0.00505
Co3 -0.00149 0.00010 -0.00098
Co4 0.00007 0.00028 -0.00143
Rb1 -0.00060 -0.00033 -0.00115
Rb2 -0.00031 0.00033 -0.00019
Rb3 -0.00068 -0.00074 0.00021
Rb4 0.00033 -0.00040 0.00068
Cs1 0.00216 -0.00161 -0.00510
Cs2 0.00127 0.00005 0.00087
Cs3 0.00018 0.00028 -0.00019
Cs4 0.00029 0.00133 0.00200
Tl1 0.00228 -0.00210 0.00203
Tl2 -0.00198 0.00092 -0.00022
Tl3 -0.00017 -0.00081 -0.00117
Tl4 0.00158 0.00190 0.00060

Cl2 moved by -0.01500 -0.00004 -0.00002; energy -128232.701219
Cl1 0.00077 -0.00209 0.00124
Cl2 0.05420 0.04601 -0.00734
Cl3 0.00270 -0.00084 -0.00016
Cl4 -0.00216 0.00103 0.00052
Cl5 0.00090 0.00035 -0.00120
Cl6 -0.00099 -0.00123 0.00060
Cl7 -0.00003 0.00111 0.00169
Cl8 -0.00906 -0.00220 -0.00264
Cl9 0.00045 0.00057 0.00061
Cl10 0.00038 -0.00026 0.00031
Cl11 -0.00003 -0.00101 0.00033
Cl12 -0.00047 -0.00079 -0.00109
Cl13 -0.00233 0.00000 0.00000
Cl14 -0.00101 -0.00015 -0.00091
Cl15 0.00001 -0.00109 -0.00166
Cl16 -0.00056 -0.00083 0.00124
Cl17 -0.00006 -0.00016 -0.00038
Cl18 0.00029 0.00059 0.00053
Cl19 -0.00035 -0.00025 -0.00031
Cl20 -0.00043 0.00004 0.00001
Cl21 -0.00091 -0.00080 -0.00004
Cl22 -0.00287 0.00301 0.00098
Cl23 0.00083 0.00013 0.00038
Cl24 0.00026 0.00005 -0.00013
Co1 -0.00053 -0.00058 -0.00058
Co2 -0.03622 -0.04387 0.00647
Co3 0.00039 0.00189 -0.00069
Co4 0.00111 0.00021 0.00031
Rb1 0.00041 0.00051 -0.00005
Rb2 -0.00016 0.00034 0.00015
Rb3 0.00116 0.00007 -0.00016
Rb4 -0.00014 0.00023 0.00051
Cs1 -0.00256 -0.00114 0.00078
Cs2 -0.00106 -0.00031 0.00050
Cs3 -0.00042 0.00000 -0.00122
Cs4 0.00007 0.00147 0.00246
Tl1 -0.00293 -0.00059 -0.00119
Tl2 0.00281 0.00169 -0.00045
Tl3 0.00017 0.00081 0.00118
Tl4 -0.00162 -0.00192 -0.00061

Cl2 moved by -0.00404 0.01445 -0.00002; energy -128232.701106
Cl1 0.00328 0.00323 -0.00556
Cl2 -0.03224 -0.08040 0.00162
Cl3 -0.00190 0.01103 0.00380
Cl4 -0.00237 0.00059 0.00077
Cl5 0.00093 -0.00011 0.00090
Cl6 0.00171 0.00250 -0.00076
Cl7 -0.00028 0.00105 0.00152
Cl8 0.00239 -0.00100 0.00090
Cl9 -0.00004 0.00028 0.00105
Cl10 0.00035 -0.00001 0.00005
Cl11 0.00086 -0.00017 0.00036
Cl12 0.00019 0.00002 -0.00009
Cl13 -0.00263 -0.00042 -0.00009
Cl14 -0.00078 0.00010 -0.00102
Cl15 0.00028 -0.00069 -0.00091
Cl16 -0.00035 -0.00035 0.00089
Cl17 -0.00089 0.00097 -0.00096
Cl18 0.00038 -0.00015 0.00038
Cl19 -0.00022 0.00056 -0.00010
Cl20 -0.00077 0.00034 -0.00055
Cl21 -0.00027 -0.00015 0.00013
Cl22 -0.00231 0.00095 0.00068
Cl23 0.00001 -0.00046 0.00101
Cl24 -0.00048 0.00159 -0.00028
Co1 0.00013 0.00052 -0.00082
Co2 0.03183 0.05055 -0.00603
Co3 -0.00110 -0.00053 -0.00073
Co4 0.00128 -0.00031 0.00050
Rb1 -0.00016 0.00028 -0.00113
Rb2 -0.00038 -0.00013 -0.00071
Rb3 -0.00035 -0.00079 0.00036
Rb4 0.00020 -0.00167 0.00099
Cs1 -0.00134 -0.00025 0.00020
Cs2 -0.00015 0.00165 -0.00016
Cs3 -0.00018 0.00009 0.00008
Cs4 0.00113 0.01037 0.00592
Tl1 0.00078 0.00196 -0.00043
Tl2 0.00025 0.00161 -0.00054
Tl3 -0.00035 0.00017 -0.00087
Tl4 0.00353 -0.00282 -0.00037

Cl2 moved by 0.00404 -0.01445 0.00002; energy -128232.701124
Cl1 -0.00226 -0.00210 0.00286
Cl2 0.02946 0.07785 -0.00117
Cl3 0.00184 -0.01064 -0.00321
Cl4 0.00249 -0.00138 -0.00170
Cl5 0.00044 0.00110 -0.00096
Cl6 -0.00096 -0.00141 0.00088
Cl7 0.00013 0.00068 0.00094
Cl8 -0.00381 0.00285 -0.00165
Cl9 0.00068 0.00005 -0.00001
Cl10 -0.00025 -0.00008 0.00101
Cl11 0.00049 -0.00170 0.00036
Cl12 -0.00030 0.00007 -0.00097
Cl13 0.00260 0.00120 0.00100
Cl14 -0.00023 -0.00100 0.00040
Cl15 -0.00013 -0.00105 -0.00156
Cl16 -0.00065 -0.00081 0.00180
Cl17 0.00025 -0.00132 -0.00007
Cl18 0.00063 0.00104 0.00023
Cl19 0.00032 -0.00075 -0.00044
Cl20 0.00022 -0.00020 0.00036
Cl21 -0.00111 -0.00083 -0.00008
Cl22 0.00254 -0.00102 0.00002
Cl23 0.00054 0.00032 -0.00081
Cl24 0.00019 -0.00152 -0.00041
Co1 -0.00131 -0.00103 0.00194
Co2 -0.02864 -0.05067 0.00739
Co3 -0.00001 0.00253 -0.00095
Co4 -0.00011 0.00082 -0.00162
Rb1 -0.00003 -0.00010 -0.00006
Rb2 -0.00010 0.00079 0.00066
Rb3 0.00083 0.00014 -0.00032
Rb4 -0.00001 0.00149 0.00021
Cs1 0.00098 -0.00254 -0.00463
Cs2 0.00035 -0.00190 0.00149
Cs3 -0.00006 0.00020 -0.00150
Cs4 -0.00086 -0.00812 -0.00173
Tl1 -0.00153 -0.00460 0.00118
Tl2 0.00054 0.00097 -0.00013
Tl3 0.00036 -0.00018 0.00088
Tl4 -0.00351 0.00285 0.00036

Cl2 moved by -0.00301 -0.00767 0.01254; energy -128232.701192
Cl1 -0.00272 -0.00507 0.00361
Cl2 0.04026 0.05946 -0.02310
Cl3 0.00195 -0.00437 -0.00301
Cl4 -0.00027 0.00009 -0.00149
Cl5 0.00094 0.00106 0.00072
Cl6 -0.00126 -0.00195 0.00064
Cl7 -0.00015 0.00131 0.00170
Cl8 -0.00458 0.00168 -0.00372
Cl9 0.00048 0.00049 0.00034
Cl10 -0.00010 -0.00039 0.00129
Cl11 0.00050 -0.00150 0.00023
Cl12 0.00005 0.00069 -0.00044
Cl13 0.00243 0.00115 0.00106
Cl14 -0.00020 -0.00117 0.00063
Cl15 -0.00002 -0.00084 -0.00118
Cl16 -0.00061 -0.00086 0.00211
Cl17 0.00006 -0.00073 -0.00061
Cl18 0.00030 0.00086 0.00044
Cl19 0.00009 -0.00060 -0.00045
Cl20 -0.00005 -0.00074 0.00086
Cl21 -0.00087 -0.00074 -0.00003
Cl22 0.00044 0.00056 -0.00022
Cl23 -0.00037 0.00098 0.00113
Cl24 -0.00005 -0.00112 -0.00056
Co1 0.00040 -0.00156 0.00082
Co2 -0.03052 -0.04702 0.01274
Co3 0.00011 0.00267 -0.00115
Co4 0.00030 0.00089 -0.00195
Rb1 0.00001 -0.00031 -0.00035
Rb2 -0.00018 0.00047 0.00019
Rb3 0.00113 0.00021 -0.00019
Rb4 -0.00006 0.00120 0.00044
Cs1 -0.00425 -0.00109 0.00404
Cs2 0.00016 -0.00169 0.00236
Cs3 0.00004 0.00046 -0.00203
Cs4 -0.00018 -0.00012 0.00193
Tl1 -0.00214 -0.00424 0.00271
Tl2 0.00115 0.00123 0.00056
Tl3 0.00007 -0.00036 -0.00075
Tl4 -0.00226 0.00101 0.00069

Cl2 moved by 0.00301 0.00767 -0.01254; energy -128232.701178
Cl1 0.00377 0.00632 -0.00636
Cl2 -0.04241 -0.06281 0.02248
Cl3 -0.00203 0.00450 0.00355
Cl4 0.00031 -0.00084 0.00058
Cl5 0.00044 -0.00007 -0.00077
Cl6 0.00200 0.00301 -0.00052
Cl7 0.00000 0.00042 0.00077
Cl8 0.00317 0.00018 0.00299
Cl9 0.00017 -0.00016 0.00068
Cl10 0.00021 0.00031 -0.00023
Cl11 0.00084 -0.00038 0.00050
Cl12 -0.00015 -0.00060 -0.00062
Cl13 -0.00247 -0.00037 -0.00015
Cl14 -0.00082 0.00028 -0.00124
Cl15 0.00017 -0.00088 -0.00128
Cl16 -0.00039 -0.00030 0.00059
Cl17 -0.00070 0.00040 -0.00042
Cl18 0.00072 0.00003 0.00018
Cl19 0.00001 0.00040 -0.00009
Cl20 -0.00051 0.00088 -0.00105
Cl21 -0.00050 -0.00025 0.00008
Cl22 -0.00013 -0.00066 0.00092
Cl23 0.00093 -0.00113 -0.00094
Cl24 -0.00024 0.00119 -0.00014
Co1 -0.00158 0.00106 0.00029
Co2 0.03326 0.04716 -0.01075
Co3 -0.00122 -0.00066 -0.00053
Co4 0.00089 -0.00039 0.00082
Rb1 -0.00020 0.00048 -0.00084
Rb2 -0.00029 0.00019 -0.00023
Rb3 -0.00066 -0.00087 0.00023
Rb4 0.00025 -0.00138 0.00075
Cs1 0.00368 -0.00160 -0.00815
Cs2 -0.00002 0.00150 -0.00111
Cs3 -0.00028 -0.00017 0.00062
Cs4 0.00054 0.00290 0.00251
Tl1 0.00140 0.00159 -0.00195
Tl2 -0.00034 0.00135 -0.00122
Tl3 -0.00007 0.00035 0.00074
Tl4 0.00225 -0.00099 -0.00068

Cl3 moved by 0.01500 0.00004 0.00002; energy -128232.701188
Cl1 0.00125 -0.00101 -0.01019
Cl2 -0.00314 -0.00314 0.00004
Cl3 -0.05796 0.03342 0.01702
Cl4 0.00005 -0.00069 -0.00063
Cl5 0.00094 -0.00118 0.00413
Cl6 0.00079 0.00040 0.00009
Cl7 -0.00072 0.00128 0.00098
Cl8 0.00570 -0.00453 0.00048
Cl9 0.00499 -0.00005 -0.00561
Cl10 -0.00016 -0.00066 0.00048
Cl11 0.00155 0.00117 0.00050
Cl12 0.00021 0.00063 -0.00008
Cl13 0.00030 0.00043 0.00077
Cl14 -0.00040 -0.00036 -0.00008
Cl15 0.00099 -0.00138 -0.00066
Cl16 -0.00019 -0.00050 0.00133
Cl17 0.00352 -0.00234 0.00453
Cl18 0.00056 0.00019 -0.00002
Cl19 0.00293 -0.00085 -0.00048
Cl20 -0.00077 0.00023 0.00007
Cl21 -0.00048 -0.00027 -0.00005
Cl22 0.00528 0.00434 0.00184
Cl23 0.00055 -0.00039 -0.00086
Cl24 0.00213 -0.00774 -0.00234
Co1 -0.00034 -0.00003 0.00143
Co2 0.01873 -0.01773 -0.00980
Co3 -0.00200 0.00110 -0.00069
Co4 0.00070 0.00028 -0.00127
Rb1 -0.00184 -0.00030 -0.00106
Rb2 0.00096 0.00019 0.00061
Rb3 -0.00197 -0.00079 0.00007
Rb4 0.00167 -0.00071 0.00037
Cs1 0.00059 -0.00245 -0.00188
Cs2 0.00136 -0.00078 0.00019
Cs3 -0.00057 0.00107 0.00083
Cs4 -0.00018 0.00268 0.00190
Tl1 -0.00019 0.00093 -0.00058
Tl2 -0.00029 0.00078 -0.00021
Tl3 -0.00006 0.00015 -0.00201
Tl4 0.01551 -0.00139 0.00082

Cl3 moved by -0.01500 -0.00004 -0.00002; energy -128232.701180
Cl1 -0.00034 0.00215 0.00751
Cl2 0.00235 0.00215 -0.00012
Cl3 0.05974 -0.03266 -0.01587
Cl4 0.00000 -0.00008 -0.00028
Cl5 0.00041 0.00218 -0.00419
Cl6 -0.00001 0.00073 0.00001
Cl7 0.00057 0.00044 0.00149
Cl8 -0.00700 0.00632 -0.00123
Cl9 -0.00444 0.00037 0.00683
Cl10 0.00027 0.00057 0.00058
Cl11 -0.00022 -0.00304 0.00023
Cl12 -0.00032 -0.00054 -0.00099
Cl13 -0.00036 0.00033 0.00014
Cl14 -0.00062 -0.00054 -0.00053
Cl15 -0.00084 -0.00035 -0.00181
Cl16 -0.00080 -0.00066 0.00136
Cl17 -0.00423 0.00207 -0.00572
Cl18 0.00046 0.00070 0.00063
Cl19 -0.00281 0.00066 -0.00006
Cl20 0.00022 -0.00009 -0.00027
Cl21 -0.00090 -0.00072 0.00009
Cl22 -0.00511 -0.00455 -0.00118
Cl23 0.00000 0.00025 0.00107
Cl24 -0.00244 0.00800 0.00168
Co1 -0.00084 -0.00047 -0.00033
Co2 -0.01714 0.01455 0.01080
Co3 0.00090 0.00088 -0.00098
Co4 0.00048 0.00022 0.00016
Rb1 0.00166 0.00048 -0.00014
Rb2 -0.00146 0.00047 -0.00067
Rb3 0.00247 0.00013 -0.00002
Rb4 -0.00149 0.00054 0.00082
Cs1 -0.00097 -0.00030 -0.00254
Cs2 -0.00113 0.00050 0.00121
Cs3 0.00033 -0.00080 -0.00225
Cs4 0.00054 0.00005 0.00253
Tl1 -0.00060 -0.00354 0.00126
Tl2 0.00109 0.00183 -0.00047
Tl3 0.00006 -0.00015 0.00203
Tl4 -0.01747 0.00189 -0.00080

Cl3 moved by -0.00404 0.01445 -0.00002; energy -128232.700993
Cl1 -0.00183 -0.00026 0.00624
Cl2 0.00116 0.01112 0.00173
Cl3 0.04688 -0.07392 -0.03158
Cl4 -0.00017 0.00027 -0.00029
Cl5 -0.00045 0.00228 -0.00523
Cl6 0.00043 0.00131 -0.00007
Cl7 0.00049 0.00082 0.00104
Cl8 -0.00613 0.00422 -0.00107
Cl9 -0.00223 -0.00106 0.00373
Cl10 0.00021 0.00036 0.00043
Cl11 0.00217 0.00095 0.00042
Cl12 -0.00013 -0.00042 -0.00087
Cl13 -0.00034 0.00063 0.00012
Cl14 -0.00046 -0.00016 -0.00030
Cl15 -0.00065 -0.00039 -0.00166
Cl16 -0.00038 -0.00064 0.00171
Cl17 -0.00348 0.00037 -0.00423
Cl18 0.00028 0.00068 0.00086
Cl19 -0.00144 0.00004 -0.00025
Cl20 0.00007 -0.00005 -0.00039
Cl21 -0.00058 -0.00048 -0.00022
Cl22 -0.00024 -0.00233 -0.00021
Cl23 -0.00006 0.00023 0.00084
Cl24 -0.00551 0.01008 0.00223
Co1 -0.00041 -0.00058 -0.00002
Co2 -0.02561 0.04157 0.02454
Co3 -0.00106 0.00083 -0.00128
Co4 0.00045 -0.00009 0.00009
Rb1 0.00086 0.00070 -0.00019
Rb2 -0.00063 0.00216 0.00277
Rb3 0.00174 0.00037 -0.00013
Rb4 -0.00038 0.00336 -0.00201
Cs1 -0.00129 -0.00144 -0.00120
Cs2 -0.00121 0.00031 -0.00025
Cs3 0.00035 -0.00056 -0.00226
Cs4 0.00054 -0.00032 0.00250
Tl1 0.00022 -0.00394 0.00162
Tl2 0.00049 0.00053 -0.00010
Tl3 -0.00032 -0.00023 0.00237
Tl4 -0.00136 0.00369 0.00056

Cl3 moved by 0.00404 -0.01445 0.00002; energy -128232.700974
Cl1 0.00281 0.00143 -0.00892
Cl2 -0.00198 -0.01242 -0.00188
Cl3 -0.04886 0.07681 0.03430
Cl4 0.00022 -0.00105 -0.00063
Cl5 0.00184 -0.00131 0.00526
Cl6 0.00033 -0.00018 0.00018
Cl7 -0.00064 0.00092 0.00142
Cl8 0.00485 -0.00238 0.00033
Cl9 0.00290 0.00135 -0.00269
Cl10 -0.00010 -0.00045 0.00063
Cl11 -0.00080 -0.00281 0.00031
Cl12 0.00002 0.00052 -0.00019
Cl13 0.00029 0.00015 0.00079
Cl14 -0.00055 -0.00074 -0.00033
Cl15 0.00081 -0.00135 -0.00080
Cl16 -0.00062 -0.00052 0.00097
Cl17 0.00282 -0.00071 0.00315
Cl18 0.00073 0.00022 -0.00024
Cl19 0.00156 -0.00023 -0.00028
Cl20 -0.00063 0.00019 0.00019
Cl21 -0.00080 -0.00050 0.00027
Cl22 0.00055 0.00227 0.00091
Cl23 0.00062 -0.00037 -0.00065
Cl24 0.00504 -0.00970 -0.00285
Co1 -0.00077 0.00007 0.00114
Co2 0.02900 -0.04648 -0.02504
Co3 -0.00004 0.00116 -0.00040
Co4 0.00073 0.00060 -0.00120
Rb1 -0.00106 -0.00053 -0.00101
Rb2 0.00017 -0.00149 -0.00273
Rb3 -0.00127 -0.00104 0.00017
Rb4 0.00061 -0.00343 0.00305
Cs1 0.00093 -0.00132 -0.00322
Cs2 0.00145 -0.00060 0.00166
Cs3 -0.00059 0.00084 0.00084
Cs4 -0.00017 0.00307 0.00194
Tl1 -0.00103 0.00134 -0.00095
Tl2 0.00031 0.00206 -0.00058
Tl3 0.00033 0.00023 -0.00237
Tl4 0.00098 -0.00366 -0.00056

Cl3 moved by -0.00301 -0.00767 0.01254; energy -128232.701420
Cl1 -0.00320 0.00387 0.00624
Cl2 0.00006 -0.00273 -0.00231
Cl3 0.00859 0.00357 -0.02848
Cl4 0.00004 -0.00069 -0.00050
Cl5 0.00276 -0.00251 0.00593
Cl6 0.00027 0.00039 0.00003
Cl7 -0.00039 0.00053 0.00191
Cl8 -0.00068 0.00187 -0.00149
Cl9 -0.00368 0.00115 0.00343
Cl10 -0.00029 -0.00100 0.00078
Cl11 -0.00012 -0.00213 -0.00006
Cl12 0.00008 0.00050 -0.00002
Cl13 -0.00008 0.00025 0.00044
Cl14 -0.00039 -0.00024 -0.00015
Cl15 0.00065 -0.00124 -0.00097
Cl16 -0.00039 -0.00037 0.00127
Cl17 0.00237 -0.00078 0.00033
Cl18 0.00029 0.00066 0.00059
Cl19 -0.00031 0.00006 -0.00042
Cl20 0.00003 -0.00007 0.00036
Cl21 -0.00096 -0.00077 0.00022
Cl22 -0.00125 -0.00052 -0.00068
Cl23 0.00020 0.00012 0.00051
Cl24 0.00052 -0.00013 -0.00132
Co1 -0.00063 -0.00030 0.00008
Co2 -0.00350 0.00050 0.00713
Co3 -0.00006 0.00087 -0.00055
Co4 0.00018 0.00048 -0.00070
Rb1 0.00010 0.00014 -0.00050
Rb2 0.00014 0.00210 0.00444
Rb3 0.00078 -0.00041 0.00002
Rb4 -0.00072 -0.00363 0.00569
Cs1 0.00047 0.00005 -0.00289
Cs2 -0.00056 -0.00092 0.00030
Cs3 0.00006 -0.00030 -0.00132
Cs4 0.00006 0.00168 0.00221
Tl1 -0.00072 -0.00109 0.00064
Tl2 0.00066 0.00170 -0.00041
Tl3 0.00055 0.00076 -0.00242
Tl4 -0.00095 -0.00140 0.00266

Cl3 moved by 0.00301 0.00767 -0.01254; energy -128232.701413
Cl1 0.00426 -0.00280 -0.00903
Cl2 -0.00083 0.00165 0.00219
Cl3 -0.00884 -0.00407 0.02901
Cl4 0.00002 -0.00008 -0.00040
Cl5 -0.00131 0.00341 -0.00583
Cl6 0.00051 0.00074 0.00008
Cl7 0.00024 0.00121 0.00055
Cl8 -0.00068 0.00002 0.00077
Cl9 0.00425 -0.00081 -0.00234
Cl10 0.00039 0.00089 0.00028
Cl11 0.00147 0.00027 0.00079
Cl12 -0.00018 -0.00040 -0.00103
Cl13 0.00002 0.00053 0.00047
Cl14 -0.00063 -0.00065 -0.00047
Cl15 -0.00048 -0.00049 -0.00149
Cl16 -0.00061 -0.00078 0.00142
Cl17 -0.00304 0.00046 -0.00137
Cl18 0.00072 0.00023 0.00003
Cl19 0.00042 -0.00025 -0.00011
Cl20 -0.00059 0.00021 -0.00055
Cl21 -0.00042 -0.00022 -0.00018
Cl22 0.00155 0.00045 0.00137
Cl23 0.00035 -0.00026 -0.00032
Cl24 -0.00081 0.00021 0.00062
Co1 -0.00055 -0.00020 0.00103
Co2 0.00443 -0.00218 -0.00521
Co3 -0.00105 0.00112 -0.00112
Co4 0.00100 0.00002 -0.00041
Rb1 -0.00029 0.00004 -0.00069
Rb2 -0.00060 -0.00135 -0.00439
Rb3 -0.00031 -0.00024 0.00002
Rb4 0.00098 0.00381 -0.00489
Cs1 -0.00083 -0.00280 -0.00154
Cs2 0.00080 0.00064 0.00110
Cs3 -0.00030 0.00058 -0.00009
Cs4 0.00030 0.00106 0.00221
Tl1 -0.00008 -0.00151 0.00004
Tl2 0.00015 0.00089 -0.00027
Tl3 -0.00055 -0.00076 0.00241
Tl4 0.00112 0.00142 -0.00266

Cl4 moved by 0.01500 0.00004 0.00002; energy -128232.701379
Cl1 0.00040 0.00034 -0.00122
Cl2 0.00180 -0.00244 -0.00102
Cl3 -0.00002 -0.00010 0.00016
Cl4 -0.03276 -0.00125 0.00306
Cl5 0.00093 -0.00005 -0.00054
Cl6 0.00272 -0.00153 0.00230
Cl7 -0.00066 -0.00066 -0.00279
Cl8 -0.00146 0.00105 -0.00027
Cl9 0.00041 0.00042 0.00078
Cl10 0.00024 -0.00027 0.00004
Cl11 0.00237 -0.00367 0.00305
Cl12 0.00033 -0.00038 -0.00123
Cl13 -0.00150 0.00042 0.00201
Cl14 -0.00058 -0.00029 -0.00036
Cl15 0.00021 -0.00059 -0.00088
Cl16 -0.00030 -0.00096 0.00202
Cl17 -0.00019 0.00048 -0.00092
Cl18 -0.00016 0.00225 -0.00150
Cl19 0.00038 -0.00033 -0.00039
Cl20 -0.00024 0.00010 0.00010
Cl21 -0.00007 -0.00089 -0.00063
Cl22 0.00073 0.00148 0.00067
Cl23 0.00249 -0.00219 0.00567
Cl24 0.00046 0.00125 -0.00115
Co1 0.00628 0.00237 -0.00584
Co2 0.00110 0.00030 0.00100
Co3 -0.00082 0.00226 -0.00122
Co4 0.00086 0.00022 -0.00119
Rb1 -0.00018 -0.00004 -0.00100
Rb2 -0.00010 0.00042 0.00010
Rb3 0.00029 -0.00046 0.00004
Rb4 0.00122 -0.00171 0.00022
Cs1 -0.00073 -0.00174 -0.00244
Cs2 -0.00046 -0.00016 0.00074
Cs3 -0.00014 0.00049 -0.00096
Cs4 0.00452 0.00247 0.00329
Tl1 0.00109 -0.00103 0.00005
Tl2 0.01320 0.00561 -0.00071
Tl3 -0.00065 0.00054 0.00108
Tl4 -0.00101 -0.00174 -0.00013

Cl4 moved by -0.01500 -0.00004 -0.00002; energy -128232.701379
Cl1 0.00060 0.00082 -0.00147
Cl2 -0.00262 0.00137 0.00094
Cl3 -0.00007 0.00029 0.00037
Cl4 0.03260 0.00058 -0.00455
Cl5 0.00044 0.00103 0.00049
Cl6 -0.00191 0.00261 -0.00215
Cl7 0.00042 0.00242 0.00528
Cl8 0.00012 0.00080 -0.00047
Cl9 0.00024 -0.00009 0.00027
Cl10 -0.00013 0.00018 0.00102
Cl11 -0.00103 0.00174 -0.00228
Cl12 -0.00045 0.00047 0.00015
Cl13 0.00142 0.00035 -0.00107
Cl14 -0.00044 -0.00061 -0.00025
Cl15 -0.00005 -0.00114 -0.00158
Cl16 -0.00070 -0.00020 0.00068
Cl17 -0.00044 -0.00080 -0.00012
Cl18 0.00114 -0.00139 0.00213
Cl19 -0.00029 0.00014 -0.00015
Cl20 -0.00031 0.00004 -0.00030
Cl21 -0.00132 -0.00011 0.00066
Cl22 -0.00043 -0.00153 0.00003
Cl23 -0.00189 0.00206 -0.00550
Cl24 -0.00075 -0.00119 0.00046
Co1 -0.00755 -0.00299 0.00731
Co2 -0.00001 -0.00230 0.00067
Co3 -0.00026 -0.00024 -0.00046
Co4 0.00033 0.00028 0.00006
Rb1 -0.00002 0.00022 -0.00020
Rb2 -0.00037 0.00025 -0.00015
Rb3 0.00019 -0.00019 0.00001
Rb4 -0.00104 0.00152 0.00098
Cs1 0.00036 -0.00102 -0.00202
Cs2 0.00070 -0.00012 0.00068
Cs3 -0.00011 -0.00020 -0.00046
Cs4 -0.00462 0.00015 0.00110
Tl1 -0.00187 -0.00157 0.00064
Tl2 -0.01156 -0.00280 0.00019
Tl3 0.00070 -0.00054 -0.00106
Tl4 0.00100 0.00173 0.00011

Cl4 moved by -0.00404 0.01445 -0.00002; energy -128232.701378
Cl1 0.00021 0.00159 -0.00148
Cl2 -0.00240 0.00056 0.00079
Cl3 -0.00035 0.00072 0.00023
Cl4 0.00788 -0.03131 0.02289
Cl5 0.00047 0.00063 0.00031
Cl6 0.00014 0.00042 -0.00002
Cl7 -0.00173 0.00073 0.00575
Cl8 -0.00087 0.00426 0.00141
Cl9 0.00037 0.00036 0.00011
Cl10 -0.00009 0.00029 0.00102
Cl11 -0.00335 0.00151 -0.00310
Cl12 -0.00017 -0.00036 -0.00043
Cl13 0.00040 0.00030 0.00016
Cl14 -0.00016 -0.00014 -0.00039
Cl15 0.00008 -0.00090 -0.00110
Cl16 -0.00076 -0.00025 0.00066
Cl17 -0.00001 0.00014 -0.00060
Cl18 0.00301 0.00241 -0.00290
Cl19 0.00001 0.00022 -0.00023
Cl20 -0.00005 0.00023 0.00017
Cl21 -0.00102 -0.00072 0.00042
Cl22 0.00011 0.00001 0.00031
Cl23 -0.00253 -0.00059 -0.00408
Cl24 0.00060 0.00114 -0.00129
Co1 -0.00022 0.01421 -0.02252
Co2 0.00165 -0.00273 0.00086
Co3 0.00081 0.00079 -0.00050
Co4 0.00013 0.00007 -0.00069
Rb1 -0.00014 0.00009 -0.00053
Rb2 -0.00044 0.00029 0.00056
Rb3 0.00009 -0.00105 -0.00009
Rb4 -0.00114 0.00501 0.00189
Cs1 -0.00002 -0.00139 -0.00248
Cs2 0.00022 -0.00048 0.00073
Cs3 0.00010 -0.00025 -0.00017
Cs4 -0.00008 0.00199 0.00195
Tl1 -0.00153 0.00069 0.00326
Tl2 0.00010 0.00249 -0.00036
Tl3 0.00078 0.00006 -0.00094
Tl4 -0.00011 -0.00104 0.00044

Cl4 moved by 0.00404 -0.01445 0.00002; energy -128232.701386
Cl1 0.00079 -0.00045 -0.00121
Cl2 0.00156 -0.00166 -0.00087
Cl3 0.00025 -0.00054 0.00030
Cl4 -0.00804 0.03128 -0.02358
Cl5 0.00091 0.00035 -0.00036
Cl6 0.00064 0.00072 0.00011
Cl7 0.00156 0.00103 -0.00328
Cl8 -0.00046 -0.00228 -0.00208
Cl9 0.00027 -0.00004 0.00093
Cl10 0.00021 -0.00039 0.00003
Cl11 0.00479 -0.00345 0.00393
Cl12 0.00006 0.00046 -0.00063
Cl13 -0.00046 0.00047 0.00075
Cl14 -0.00086 -0.00075 -0.00022
Cl15 0.00008 -0.00082 -0.00136
Cl16 -0.00023 -0.00091 0.00203
Cl17 -0.00063 -0.00047 -0.00044
Cl18 -0.00197 -0.00153 0.00349
Cl19 0.00010 -0.00041 -0.00030
Cl20 -0.00052 -0.00009 -0.00037
Cl21 -0.00035 -0.00026 -0.00038
Cl22 0.00018 -0.00009 0.00038
Cl23 0.00309 0.00041 0.00427
Cl24 -0.00090 -0.00108 0.00061
Co1 -0.00085 -0.01497 0.02334
Co2 -0.00053 0.00074 0.00081
Co3 -0.00194 0.00120 -0.00117
Co4 0.00106 0.00042 -0.00042
Rb1 -0.00006 0.00009 -0.00067
Rb2 -0.00004 0.00037 -0.00061
Rb3 0.00039 0.00040 0.00014
Rb4 0.00142 -0.00564 -0.00081
Cs1 -0.00034 -0.00136 -0.00195
Cs2 0.00002 0.00021 0.00068
Cs3 -0.00035 0.00053 -0.00124
Cs4 0.00048 0.00076 0.00249
Tl1 0.00073 -0.00331 -0.00253
Tl2 0.00062 0.00008 -0.00032
Tl3 -0.00077 -0.00006 0.00095
Tl4 0.00011 0.00105 -0.00044

Cl4 moved by -0.00301 -0.00767 0.01254; energy -128232.700836
Cl1 0.00077 0.00010 -0.00198
Cl2 -0.00090 0.00033 -0.00090
Cl3 -0.00006 -0.00009 0.00030
Cl4 0.01020 0.03651 -0.09960
Cl5 -0.00029 0.00234 0.00211
Cl6 0.00009 0.00100 -0.00020
Cl7 -0.00633 0.00709 0.00959
Cl8 -0.00046 0.00126 -0.00152
Cl9 0.00024 -0.00046 0.00223
Cl10 -0.00079 0.00082 0.00211
Cl11 0.00616 -0.00416 0.00373
Cl12 -0.00029 0.00060 -0.00073
Cl13 0.00155 0.00053 0.00059
Cl14 -0.00079 -0.00139 0.00048
Cl15 0.00016 -0.00059 -0.00112
Cl16 -0.00009 -0.00108 0.00258
Cl17 -0.00051 -0.00050 -0.00102
Cl18 -0.00327 -0.00593 0.00508
Cl19 0.00023 -0.00038 -0.00033
Cl20 -0.00006 0.00010 -0.00002
Cl21 -0.00103 -0.00023 -0.00080
Cl22 0.00015 0.00003 0.00039
Cl23 0.00708 -0.00203 0.00631
Cl24 -0.00188 -0.00332 0.00097
Co1 -0.00625 -0.02757 0.07143
Co2 0.00016 -0.00138 0.00192
Co3 -0.00234 0.00121 -0.00161
Co4 0.00035 0.00057 -0.00155
Rb1 -0.00055 -0.00046 -0.00150
Rb2 0.00029 0.00062 -0.00145
Rb3 0.00034 0.00067 0.00058
Rb4 0.00010 -0.00148 0.00157
Cs1 0.00014 -0.00196 -0.00307
Cs2 0.00009 0.00044 0.00106
Cs3 -0.00030 0.00134 -0.00202
Cs4 -0.00076 0.00065 0.00346
Tl1 -0.00208 -0.00272 0.00320
Tl2 -0.00353 -0.00053 0.00137
Tl3 0.00382 -0.00222 -0.00106
Tl4 0.00061 0.00227 -0.00060

Cl4 moved by 0.00301 0.00767 -0.01254; energy -128232.700811
Cl1 0.00024 0.00107 -0.00069
Cl2 0.00015 -0.00148 0.00074
Cl3 -0.00006 0.00024 0.00023
Cl4 -0.01041 -0.03918 0.10470
Cl5 0.00166 -0.00132 -0.00214
Cl6 0.00065 0.00016 0.00031
Cl7 0.00619 -0.00539 -0.00718
Cl8 -0.00087 0.00062 0.00080
Cl9 0.00040 0.00078 -0.00118
Cl10 0.00089 -0.00091 -0.00103
Cl11 -0.00470 0.00219 -0.00296
Cl12 0.00017 -0.00050 -0.00031
Cl13 -0.00157 0.00026 0.00032
Cl14 -0.00022 0.00049 -0.00112
Cl15 0.00000 -0.00116 -0.00134
Cl16 -0.00092 -0.00009 0.00010
Cl17 -0.00014 0.00018 -0.00002
Cl18 0.00432 0.00691 -0.00451
Cl19 -0.00012 0.00023 -0.00021
Cl20 -0.00050 0.00003 -0.00018
Cl21 -0.00035 -0.00075 0.00086
Cl22 0.00014 -0.00012 0.00030
Cl23 -0.00657 0.00190 -0.00614
Cl24 0.00153 0.00331 -0.00163
Co1 0.00533 0.02904 -0.07652
Co2 0.00091 -0.00058 -0.00025
Co3 0.00125 0.00075 -0.00006
Co4 0.00080 -0.00005 0.00044
Rb1 0.00035 0.00064 0.00029
Rb2 -0.00077 0.00004 0.00141
Rb3 0.00013 -0.00133 -0.00054
Rb4 0.00010 0.00128 -0.00038
Cs1 -0.00049 -0.00079 -0.00136
Cs2 0.00015 -0.00072 0.00034
Cs3 0.00006 -0.00107 0.00061
Cs4 0.00113 0.00209 0.00097
Tl1 0.00122 0.00019 -0.00232
Tl2 0.00431 0.00309 -0.00200
Tl3 -0.00382 0.00221 0.00102
Tl4 -0.00060 -0.00224 0.00062

Cl5 moved by 0.01500 0.00004 0.00002; energy -128232.701434
Cl1 0.00050 0.00072 -0.00149
Cl2 -0.00058 -0.00038 0.00030
Cl3 0.00021 -0.00104 0.00207
Cl4 0.00026 -0.00055 -0.00165
Cl5 -0.02606 -0.00446 0.00142
Cl6 0.00059 0.00107 0.00021
Cl7 0.00400 -0.00034 -0.00261
Cl8 0.00002 0.00085 -0.00333
Cl9 0.00116 0.00003 0.00095
Cl10 -0.00093 0.00370 -0.00117
Cl11 0.00061 -0.00100 0.00030
Cl12 -0.00131 0.00143 0.00173
Cl13 0.00061 0.00021 0.00009
Cl14 -0.00081 -0.00098 -0.00033
Cl15 0.00386 -0.00353 0.00171
Cl16 -0.00044 -0.00007 0.00127
Cl17 -0.00023 -0.00025 -0.00027
Cl18 0.00038 0.00012 0.00015
Cl19 0.00027 0.00010 -0.00044
Cl20 0.00050 0.00013 -0.00019
Cl21 -0.00115 -0.00072 0.00001
Cl22 0.00035 -0.00020 0.00055
Cl23 0.00103 -0.00010 0.00035
Cl24 -0.00019 -0.00028 -0.00028
Co1 -0.00157 0.00131 0.00141
Co2 0.00131 -0.00104 0.00088
Co3 -0.00068 0.00051 -0.00050
Co4 -0.00045 0.00180 0.00001
Rb1 0.00798 0.00173 -0.00039
Rb2 0.00094 -0.00084 -0.00018
Rb3 0.00041 -0.00030 0.00024
Rb4 -0.00002 -0.00029 0.00093
Cs1 0.00466 0.00066 -0.00211
Cs2 0.00003 -0.00025 0.00055
Cs3 -0.00033 -0.00010 -0.00079
Cs4 0.00009 0.00117 0.00183
Tl1 0.00065 -0.00138 0.00089
Tl2 0.00036 0.00140 -0.00023
Tl3 0.00446 0.00067 -0.00122
Tl4 -0.00047 0.00047 -0.00068

Cl5 moved by -0.01500 -0.00004 -0.00002; energy -128232.701415
Cl1 0.00052 0.00046 -0.00119
Cl2 -0.00016 -0.00077 -0.00045
Cl3 -0.00033 0.00119 -0.00156
Cl4 -0.00022 -0.00024 0.00074
Cl5 0.02716 0.00534 -0.00107
Cl6 0.00015 0.00007 -0.00006
Cl7 -0.00422 0.00210 0.00514
Cl8 -0.00134 0.00105 0.00260
Cl9 -0.00051 0.00031 0.00009
Cl10 0.00109 -0.00371 0.00222
Cl11 0.00072 -0.00090 0.00039
Cl12 0.00116 -0.00140 -0.00286
Cl13 -0.00066 0.00057 0.00082
Cl14 -0.00020 0.00007 -0.00032
Cl15 -0.00366 0.00173 -0.00410
Cl16 -0.00058 -0.00111 0.00141
Cl17 -0.00041 -0.00007 -0.00077
Cl18 0.00063 0.00080 0.00050
Cl19 -0.00015 -0.00023 -0.00010
Cl20 -0.00104 0.00000 0.00001
Cl21 -0.00022 -0.00028 0.00006
Cl22 -0.00006 0.00013 0.00013
Cl23 -0.00048 -0.00003 -0.00016
Cl24 -0.00010 0.00036 -0.00041
Co1 0.00043 -0.00187 -0.00032
Co2 -0.00026 -0.00092 0.00083
Co3 -0.00037 0.00145 -0.00118
Co4 0.00160 -0.00125 -0.00111
Rb1 -0.00760 -0.00139 -0.00083
Rb2 -0.00140 0.00150 0.00012
Rb3 0.00007 -0.00036 -0.00019
Rb4 0.00021 0.00011 0.00028
Cs1 -0.00537 -0.00357 -0.00237
Cs2 0.00021 -0.00001 0.00086
Cs3 0.00009 0.00036 -0.00063
Cs4 0.00028 0.00156 0.00260
Tl1 -0.00143 -0.00118 -0.00022
Tl2 0.00043 0.00118 -0.00043
Tl3 -0.00444 -0.00057 0.00083
Tl4 0.00046 -0.00048 0.00070

Cl5 moved by -0.00404 0.01445 -0.00002; energy -128232.701405
Cl1 0.00076 0.00083 -0.00199
Cl2 -0.00017 -0.00120 0.00016
Cl3 -0.00177 0.00173 -0.00325
Cl4 -0.00056 -0.00036 0.00182
Cl5 0.00329 -0.02973 0.02006
Cl6 0.00060 0.00087 0.00008
Cl7 -0.00153 0.00014 0.00277
Cl8 -0.00067 -0.00010 0.00020
Cl9 -0.00011 0.00041 -0.00004
Cl10 0.00360 0.00980 -0.00405
Cl11 0.00050 -0.00048 0.00009
Cl12 0.00139 0.00062 0.00444
Cl13 -0.00056 0.00012 0.00057
Cl14 -0.00056 0.00063 -0.00033
Cl15 -0.00327 -0.00005 -0.00342
Cl16 0.00018 0.00015 0.00117
Cl17 -0.00045 0.00001 -0.00081
Cl18 0.00016 0.00057 0.00072
Cl19 0.00023 -0.00004 -0.00044
Cl20 -0.00035 0.00026 -0.00015
Cl21 -0.00077 -0.00147 0.00080
Cl22 0.00004 -0.00026 0.00021
Cl23 0.00042 -0.00013 0.00027
Cl24 -0.00003 0.00126 -0.00029
Co1 -0.00015 -0.00005 -0.00042
Co2 0.00031 -0.00023 0.00225
Co3 -0.00076 0.00031 -0.00021
Co4 0.00104 -0.00076 -0.00067
Rb1 -0.00113 0.00068 -0.00073
Rb2 -0.00165 0.00438 0.00045
Rb3 0.00047 -0.00064 0.00062
Rb4 0.00001 -0.00012 0.00097
Cs1 0.00111 0.00018 -0.00225
Cs2 -0.00003 -0.00059 0.00059
Cs3 -0.00035 -0.00089 -0.00087
Cs4 -0.00011 0.00153 0.00217
Tl1 -0.00032 0.00247 -0.00105
Tl2 0.00088 0.00129 -0.00087
Tl3 -0.00037 0.00973 -0.01943
Tl4 0.00067 -0.00085 0.00084

Cl5 moved by 0.00404 -0.01445 0.00002; energy -128232.701398
Cl1 0.00026 0.00035 -0.00069
Cl2 -0.00057 0.00005 -0.00030
Cl3 0.00162 -0.00156 0.00371
Cl4 0.00060 -0.00043 -0.00278
Cl5 -0.00171 0.03046 -0.02021
Cl6 0.00014 0.00029 0.00006
Cl7 0.00141 0.00159 -0.00034
Cl8 -0.00067 0.00200 -0.00088
Cl9 0.00074 -0.00009 0.00109
Cl10 -0.00356 -0.01000 0.00523
Cl11 0.00085 -0.00142 0.00060
Cl12 -0.00151 -0.00061 -0.00551
Cl13 0.00053 0.00068 0.00035
Cl14 -0.00044 -0.00152 -0.00032
Cl15 0.00345 -0.00170 0.00099
Cl16 -0.00120 -0.00133 0.00151
Cl17 -0.00019 -0.00033 -0.00024
Cl18 0.00084 0.00034 -0.00006
Cl19 -0.00011 -0.00010 -0.00009
Cl20 -0.00020 -0.00012 -0.00004
Cl21 -0.00060 0.00048 -0.00073
Cl22 0.00025 0.00018 0.00048
Cl23 0.00013 -0.00001 -0.00008
Cl24 -0.00027 -0.00120 -0.00041
Co1 -0.00099 -0.00048 0.00153
Co2 0.00074 -0.00171 -0.00055
Co3 -0.00031 0.00165 -0.00147
Co4 0.00010 0.00129 -0.00043
Rb1 0.00089 -0.00051 -0.00048
Rb2 0.00104 -0.00329 -0.00047
Rb3 0.00001 -0.00002 -0.00057
Rb4 0.00018 -0.00005 0.00025
Cs1 -0.00147 -0.00290 -0.00218
Cs2 0.00027 0.00033 0.00082
Cs3 0.00012 0.00115 -0.00055
Cs4 0.00048 0.00121 0.00227
Tl1 -0.00040 -0.00530 0.00162
Tl2 -0.00010 0.00128 0.00020
Tl3 0.00031 -0.00950 0.01951
Tl4 -0.00066 0.00086 -0.00083

Cl5 moved by -0.00301 -0.00767 0.01254; energy -128232.700882
Cl1 0.00030 -0.00001 0.00067
Cl2 0.00056 0.00075 0.00132
Cl3 0.00416 -0.00393 0.00593
Cl4 -0.00019 -0.00020 0.00087
Cl5 0.00962 0.03640 -0.09419
Cl6 0.00022 0.00036 0.00004
Cl7 -0.00571 0.00307 0.00419
Cl8 -0.00427 0.00232 0.00631
Cl9 0.00052 -0.00013 0.00005
Cl10 -0.00470 -0.01798 0.00383
Cl11 0.00045 -0.00148 0.00066
Cl12 0.00331 0.00949 0.00631
Cl13 -0.00048 0.00079 -0.00032
Cl14 -0.00033 -0.00119 -0.00073
Cl15 0.00532 -0.00292 -0.00044
Cl16 -0.00109 -0.00143 0.00072
Cl17 0.00000 -0.00045 0.00068
Cl18 0.00047 0.00088 0.00036
Cl19 -0.00016 -0.00037 -0.00007
Cl20 -0.00038 -0.00017 -0.00035
Cl21 -0.00049 0.00078 -0.00366
Cl22 0.00023 0.00007 0.00065
Cl23 -0.00008 0.00022 -0.00005
Cl24 0.00021 -0.00031 -0.00031
Co1 0.00009 -0.00210 -0.00083
Co2 -0.00019 -0.00106 -0.00411
Co3 -0.00022 0.00180 -0.00087
Co4 0.00029 0.00127 0.00131
Rb1 -0.00064 -0.00028 0.00072
Rb2 -0.00025 0.00076 0.00158
Rb3 0.00005 0.00031 -0.00154
Rb4 0.00044 0.00052 -0.00078
Cs1 -0.00320 -0.00366 -0.00102
Cs2 -0.00023 -0.00073 0.00023
Cs3 0.00022 0.00136 -0.00013
Cs4 -0.00028 0.00138 0.00102
Tl1 0.00034 -0.00576 0.00042
Tl2 0.00091 0.00118 -0.00149
Tl3 -0.00264 -0.02037 0.07368
Tl4 -0.00218 0.00080 -0.00065

Cl5 moved by 0.00301 0.00767 -0.01254; energy -128232.700918
Cl1 0.00072 0.00119 -0.00335
Cl2 -0.00131 -0.00193 -0.00146
Cl3 -0.00442 0.00419 -0.00556
Cl4 0.00023 -0.00060 -0.00176
Cl5 -0.00820 -0.03423 0.08941
Cl6 0.00052 0.00080 0.00010
Cl7 0.00542 -0.00127 -0.00169
Cl8 0.00307 -0.00046 -0.00716
Cl9 0.00013 0.00045 0.00100
Cl10 0.00467 0.01736 -0.00271
Cl11 0.00088 -0.00042 0.00003
Cl12 -0.00336 -0.00920 -0.00729
Cl13 0.00043 0.00000 0.00123
Cl14 -0.00067 0.00028 0.00007
Cl15 -0.00506 0.00113 -0.00202
Cl16 0.00007 0.00025 0.00195
Cl17 -0.00065 0.00013 -0.00173
Cl18 0.00054 0.00003 0.00030
Cl19 0.00028 0.00023 -0.00046
Cl20 -0.00017 0.00031 0.00015
Cl21 -0.00087 -0.00171 0.00351
Cl22 0.00006 -0.00015 0.00005
Cl23 0.00063 -0.00036 0.00025
Cl24 -0.00050 0.00040 -0.00038
Co1 -0.00124 0.00156 0.00190
Co2 0.00126 -0.00088 0.00583
Co3 -0.00083 0.00015 -0.00080
Co4 0.00086 -0.00073 -0.00238
Rb1 0.00049 0.00047 -0.00192
Rb2 -0.00023 -0.00006 -0.00162
Rb3 0.00042 -0.00097 0.00159
Rb4 -0.00025 -0.00071 0.00198
Cs1 0.00280 0.00090 -0.00343
Cs2 0.00048 0.00046 0.00118
Cs3 -0.00046 -0.00108 -0.00127
Cs4 0.00065 0.00136 0.00340
Tl1 -0.00112 0.00319 0.00021
Tl2 -0.00012 0.00140 0.00081
Tl3 0.00267 0.01933 -0.06861
Tl4 0.00221 -0.00081 0.00064

Cl7 moved by 0.01500 0.00004 0.00002; energy -128232.701216
Cl1 0.00034 0.00028 -0.00138
Cl2 -0.00044 -0.00079 -0.00029
Cl3 -0.00070 0.00050 -0.00002
Cl4 -0.00048 -0.00225 -0.00921
Cl5 0.00484 0.00012 -0.00601
Cl6 0.00046 0.00080 0.00010
Cl7 -0.05473 0.02897 0.01392
Cl8 -0.00036 0.00062 -0.00126
Cl9 0.00053 -0.00087 0.00397
Cl10 0.00175 -0.00678 -0.00175
Cl11 0.00013 -0.00078 0.00053
Cl12 0.00656 0.00535 0.00163
Cl13 0.00010 0.00042 0.00060
Cl14 -0.00022 -0.00075 -0.00025
Cl15 0.00279 -0.00167 -0.00153
Cl16 -0.00018 -0.00046 0.00150
Cl17 -0.00011 -0.00001 -0.00064
Cl18 -0.00231 -0.00170 0.00038
Cl19 0.00097 -0.00059 0.00033
Cl20 0.00038 0.00139 0.00028
Cl21 0.00311 -0.00296 0.00573
Cl22 0.00035 0.00045 0.00067
Cl23 0.00775 -0.00512 0.00022
Cl24 -0.00031 -0.00058 -0.00035
Co1 0.01417 -0.01311 -0.00653
Co2 0.00078 -0.00077 0.00163
Co3 -0.00045 0.00091 -0.00143
Co4 -0.00062 0.00059 -0.00043
Rb1 -0.00178 -0.00023 -0.00117
Rb2 0.00049 -0.00062 0.00023
Rb3 -0.00010 0.00089 -0.00015
Rb4 0.00157 -0.00023 -0.00001
Cs1 0.00078 -0.00129 -0.00121
Cs2 -0.00043 -0.00049 0.00068
Cs3 0.00008 0.00157 -0.00111
Cs4 -0.00196 0.00087 0.00240
Tl1 -0.00106 0.00003 0.00261
Tl2 0.00225 0.00053 -0.00101
Tl3 0.01622 -0.00236 0.00011
Tl4 -0.00016 0.00013 -0.00177

Cl7 moved by -0.01500 -0.00004 -0.00002; energy -128232.701228
Cl1 0.00066 0.00088 -0.00131
Cl2 -0.00034 -0.00033 0.00019
Cl3 0.00059 -0.00031 0.00055
Cl4 0.00060 0.00148 0.00825
Cl5 -0.00339 0.00088 0.00580
Cl6 0.00032 0.00033 0.00000
Cl7 0.05264 -0.02757 -0.01186
Cl8 -0.00098 0.00125 0.00052
Cl9 0.00012 0.00119 -0.00292
Cl10 -0.00162 0.00653 0.00277
Cl11 0.00121 -0.00110 0.00020
Cl12 -0.00650 -0.00510 -0.00263
Cl13 -0.00016 0.00035 0.00031
Cl14 -0.00080 -0.00015 -0.00036
Cl15 -0.00264 -0.00005 -0.00093
Cl16 -0.00081 -0.00069 0.00119
Cl17 -0.00052 -0.00032 -0.00039
Cl18 0.00332 0.00247 0.00022
Cl19 -0.00086 0.00040 -0.00086
Cl20 -0.00093 -0.00125 -0.00048
Cl21 -0.00442 0.00191 -0.00553
Cl22 -0.00006 -0.00053 0.00003
Cl23 -0.00725 0.00508 0.00001
Cl24 0.00002 0.00065 -0.00034
Co1 -0.01567 0.01355 0.00815
Co2 0.00033 -0.00122 0.00005
Co3 -0.00067 0.00108 -0.00025
Co4 0.00179 -0.00008 -0.00068
Rb1 0.00157 0.00041 -0.00003
Rb2 -0.00095 0.00129 -0.00029
Rb3 0.00058 -0.00153 0.00020
Rb4 -0.00136 0.00005 0.00122
Cs1 -0.00111 -0.00145 -0.00320
Cs2 0.00067 0.00020 0.00073
Cs3 -0.00032 -0.00128 -0.00030
Cs4 0.00231 0.00188 0.00202
Tl1 0.00025 -0.00261 -0.00191
Tl2 -0.00142 0.00206 0.00034
Tl3 -0.01437 0.00180 -0.00021
Tl4 0.00016 -0.00012 0.00175

Cl7 moved by -0.00404 0.01445 -0.00002; energy -128232.701004
Cl1 0.00038 0.00140 -0.00134
Cl2 -0.00060 -0.00039 0.00053
Cl3 0.00052 0.00003 0.00008
Cl4 -0.00131 -0.00043 0.00839
Cl5 -0.00160 -0.00044 0.00313
Cl6 0.00058 0.00075 0.00027
Cl7 0.04264 -0.07541 -0.03010
Cl8 -0.00106 0.00117 0.00035
Cl9 -0.00063 0.00143 -0.00420
Cl10 -0.00408 0.00819 0.00339
Cl11 0.00100 -0.00127 0.00013
Cl12 -0.00059 -0.00268 -0.00125
Cl13 0.00021 0.00041 0.00084
Cl14 -0.00029 0.00058 -0.00054
Cl15 -0.00144 -0.00066 -0.00111
Cl16 -0.00062 -0.00038 0.00099
Cl17 -0.00017 -0.00009 -0.00070
Cl18 0.00275 0.01179 0.00215
Cl19 -0.00069 0.00039 -0.00077
Cl20 0.00097 0.00122 0.00021
Cl21 -0.00422 0.00028 -0.00433
Cl22 0.00014 -0.00055 0.00023
Cl23 -0.00663 0.00294 -0.00002
Cl24 0.00002 0.00049 -0.00050
Co1 -0.02488 0.04482 0.02333
Co2 0.00074 -0.00138 0.00035
Co3 -0.00073 0.00073 -0.00021
Co4 -0.00014 -0.00012 -0.00108
Rb1 0.00083 0.00068 -0.00011
Rb2 -0.00133 0.00027 0.00105
Rb3 0.00058 -0.00209 0.00004
Rb4 0.00008 0.00390 -0.00267
Cs1 -0.00029 0.00089 0.00115
Cs2 0.00015 -0.00073 0.00069
Cs3 0.00016 -0.00189 -0.00006
Cs4 0.00159 0.00225 0.00195
Tl1 0.00024 -0.00224 -0.00196
Tl2 -0.00144 0.00219 -0.00119
Tl3 -0.00053 0.00417 0.00050
Tl4 -0.00029 -0.00021 0.00235

Cl7 moved by 0.00404 -0.01445 0.00002; energy -128232.700995
Cl1 0.00062 -0.00023 -0.00134
Cl2 -0.00016 -0.00075 -0.00065
Cl3 -0.00063 0.00013 0.00045
Cl4 0.00137 -0.00038 -0.00932
Cl5 0.00296 0.00145 -0.00318
Cl6 0.00019 0.00039 -0.00015
Cl7 -0.04112 0.07425 0.03039
Cl8 -0.00029 0.00072 -0.00106
Cl9 0.00126 -0.00108 0.00518
Cl10 0.00433 -0.00853 -0.00242
Cl11 0.00034 -0.00062 0.00058
Cl12 0.00046 0.00276 0.00018
Cl13 -0.00026 0.00037 0.00008
Cl14 -0.00072 -0.00147 -0.00010
Cl15 0.00158 -0.00107 -0.00135
Cl16 -0.00038 -0.00079 0.00169
Cl17 -0.00047 -0.00023 -0.00034
Cl18 -0.00171 -0.01070 -0.00147
Cl19 0.00080 -0.00056 0.00024
Cl20 -0.00154 -0.00109 -0.00041
Cl21 0.00287 -0.00126 0.00444
Cl22 0.00015 0.00047 0.00046
Cl23 0.00711 -0.00306 0.00023
Cl24 -0.00031 -0.00041 -0.00020
Co1 0.02163 -0.04221 -0.02010
Co2 0.00035 -0.00060 0.00132
Co3 -0.00036 0.00125 -0.00147
Co4 0.00131 0.00062 -0.00004
Rb1 -0.00102 -0.00050 -0.00109
Rb2 0.00086 0.00040 -0.00110
Rb3 -0.00011 0.00143 -0.00001
Rb4 0.00007 -0.00420 0.00405
Cs1 -0.00009 -0.00365 -0.00567
Cs2 0.00009 0.00045 0.00072
Cs3 -0.00039 0.00217 -0.00134
Cs4 -0.00122 0.00049 0.00248
Tl1 -0.00105 -0.00036 0.00264
Tl2 0.00224 0.00040 0.00052
Tl3 0.00095 -0.00423 -0.00052
Tl4 0.00029 0.00021 -0.00235

Cl7 moved by -0.00301 -0.00767 0.01254; energy -128232.701419
Cl1 0.00059 0.00013 -0.00129
Cl2 -0.00064 -0.00043 0.00018
Cl3 -0.00035 -0.00025 0.00096
Cl4 -0.00249 0.00329 0.00735
Cl5 -0.00273 0.00157 0.00275
Cl6 0.00062 0.00077 0.00029
Cl7 0.00713 0.00793 -0.02695
Cl8 -0.00075 0.00118 0.00003
Cl9 0.00186 -0.00195 0.00566
Cl10 0.00046 0.00005 -0.00018
Cl11 0.00103 -0.00101 0.00077
Cl12 -0.00186 -0.00053 -0.00175
Cl13 0.00009 0.00055 0.00050
Cl14 -0.00065 -0.00067 -0.00028
Cl15 -0.00031 -0.00066 -0.00134
Cl16 -0.00057 -0.00076 0.00142
Cl17 -0.00063 -0.00042 -0.00032
Cl18 0.00079 -0.00231 -0.00193
Cl19 0.00060 -0.00041 0.00002
Cl20 -0.00086 -0.00066 -0.00061
Cl21 0.00235 -0.00130 0.00104
Cl22 0.00026 0.00031 0.00077
Cl23 0.00032 0.00079 -0.00101
Cl24 -0.00049 -0.00080 -0.00005
Co1 -0.00332 -0.00107 0.00526
Co2 0.00056 -0.00093 0.00030
Co3 -0.00098 0.00126 -0.00108
Co4 0.00109 0.00019 -0.00040
Rb1 0.00004 0.00009 -0.00053
Rb2 0.00040 0.00167 -0.00076
Rb3 0.00012 0.00005 0.00008
Rb4 -0.00141 -0.00543 0.00735
Cs1 0.00041 0.00068 0.00294
Cs2 0.00034 0.00017 0.00070
Cs3 -0.00032 0.00038 -0.00057
Cs4 0.00067 0.00121 0.00216
Tl1 -0.00006 -0.00217 -0.00084
Tl2 -0.00061 0.00055 -0.00101
Tl3 -0.00123 -0.00176 0.00274
Tl4 0.00051 0.00068 -0.00237

Cl7 moved by 0.00301 0.00767 -0.01254; energy -128232.701404
Cl1 0.00041 0.00102 -0.00140
Cl2 -0.00014 -0.00069 -0.00028
Cl3 0.00025 0.00043 -0.00042
Cl4 0.00250 -0.00398 -0.00816
Cl5 0.00417 -0.00060 -0.00283
Cl6 0.00016 0.00035 -0.00019
Cl7 -0.00713 -0.00539 0.02929
Cl8 -0.00059 0.00070 -0.00076
Cl9 -0.00129 0.00235 -0.00475
Cl10 -0.00035 -0.00015 0.00125
Cl11 0.00032 -0.00087 -0.00004
Cl12 0.00174 0.00061 0.00069
Cl13 -0.00015 0.00022 0.00041
Cl14 -0.00037 -0.00023 -0.00033
Cl15 0.00045 -0.00107 -0.00113
Cl16 -0.00042 -0.00039 0.00127
Cl17 -0.00001 0.00009 -0.00072
Cl18 0.00022 0.00317 0.00256
Cl19 -0.00051 0.00023 -0.00056
Cl20 0.00030 0.00079 0.00041
Cl21 -0.00369 0.00031 -0.00099
Cl22 0.00003 -0.00040 -0.00008
Cl23 0.00026 -0.00093 0.00121
Cl24 0.00020 0.00088 -0.00065
Co1 0.00228 0.00024 -0.00435
Co2 0.00055 -0.00106 0.00137
Co3 -0.00013 0.00073 -0.00060
Co4 0.00010 0.00030 -0.00071
Rb1 -0.00024 0.00009 -0.00068
Rb2 -0.00088 -0.00102 0.00071
Rb3 0.00036 -0.00071 -0.00003
Rb4 0.00150 0.00482 -0.00569
Cs1 -0.00080 -0.00352 -0.00746
Cs2 -0.00010 -0.00044 0.00071
Cs3 0.00007 -0.00010 -0.00084
Cs4 -0.00031 0.00153 0.00227
Tl1 -0.00074 -0.00043 0.00151
Tl2 0.00141 0.00204 0.00034
Tl3 0.00108 0.00173 -0.00273
Tl4 -0.00051 -0.00068 0.00238

Cl8 moved by 0.01500 0.00004 0.00002; energy -128232.700737
Cl1 0.00164 -0.00239 0.00480
Cl2 0.00799 0.00499 0.00068
Cl3 0.00628 -0.00382 -0.00062
Cl4 -0.00077 -0.00080 -0.00065
Cl5 0.00137 0.00068 -0.00411
Cl6 0.00109 0.00096 0.00026
Cl7 0.00023 0.00056 0.00102
Cl8 -0.11658 0.01710 -0.03444
Cl9 0.00111 0.00045 0.00046
Cl10 -0.00002 -0.00001 0.00024
Cl11 0.00019 -0.00140 0.00042
Cl12 -0.00011 -0.00023 -0.00095
Cl13 0.00168 -0.00338 0.00511
Cl14 -0.00071 -0.00072 -0.00043
Cl15 -0.00046 -0.00068 -0.00081
Cl16 -0.00059 -0.00030 0.00168
Cl17 0.00037 0.00012 -0.00051
Cl18 0.00017 0.00004 -0.00064
Cl19 0.00094 0.00172 0.00009
Cl20 0.00056 -0.00019 0.00057
Cl21 -0.00074 -0.00069 -0.00037
Cl22 0.00553 0.00214 0.00056
Cl23 0.00014 0.00026 0.00049
Cl24 0.00040 -0.00018 -0.00039
Co1 0.00013 0.00027 0.00091
Co2 0.09092 -0.01997 0.03029
Co3 -0.00005 0.00032 -0.00121
Co4 0.00088 0.00070 -0.00241
Rb1 0.00048 -0.00003 -0.00056
Rb2 -0.00010 0.00065 0.00052
Rb3 0.00107 -0.00086 0.00092
Rb4 0.00007 0.00086 0.00039
Cs1 -0.00129 -0.00146 -0.00173
Cs2 -0.00109 -0.00004 0.00004
Cs3 -0.00011 -0.00020 -0.00117
Cs4 -0.00003 0.00052 0.00186
Tl1 0.00499 0.00308 -0.00174
Tl2 -0.00102 0.00369 0.00013
Tl3 0.00056 -0.00028 0.00160
Tl4 -0.00511 -0.00148 -0.00029

Cl8 moved by -0.01500 -0.00004 -0.00002; energy -128232.700727
Cl1 -0.00062 0.00354 -0.00746
Cl2 -0.00887 -0.00619 -0.00083
Cl3 -0.00641 0.00401 0.00114
Cl4 0.00081 0.00004 -0.00025
Cl5 0.00001 0.00031 0.00409
Cl6 -0.00032 0.00018 -0.00013
Cl7 -0.00038 0.00118 0.00144
Cl8 0.12141 -0.01686 0.03616
Cl9 -0.00047 -0.00012 0.00059
Cl10 0.00013 -0.00009 0.00081
Cl11 0.00115 -0.00049 0.00029
Cl12 -0.00001 0.00032 -0.00012
Cl13 -0.00172 0.00410 -0.00411
Cl14 -0.00031 -0.00018 -0.00020
Cl15 0.00061 -0.00106 -0.00165
Cl16 -0.00041 -0.00086 0.00100
Cl17 -0.00101 -0.00044 -0.00054
Cl18 0.00084 0.00086 0.00127
Cl19 -0.00083 -0.00187 -0.00062
Cl20 -0.00111 0.00033 -0.00076
Cl21 -0.00063 -0.00030 0.00041
Cl22 -0.00506 -0.00216 0.00013
Cl23 0.00042 -0.00040 -0.00029
Cl24 -0.00069 0.00027 -0.00030
Co1 -0.00130 -0.00078 0.00019
Co2 -0.09610 0.01971 -0.03123
Co3 -0.00104 0.00166 -0.00047
Co4 0.00031 -0.00019 0.00129
Rb1 -0.00065 0.00022 -0.00059
Rb2 -0.00038 0.00001 -0.00056
Rb3 -0.00057 0.00022 -0.00089
Rb4 0.00012 -0.00104 0.00081
Cs1 0.00091 -0.00129 -0.00271
Cs2 0.00132 -0.00024 0.00137
Cs3 -0.00014 0.00048 -0.00024
Cs4 0.00039 0.00222 0.00257
Tl1 -0.00578 -0.00579 0.00247
Tl2 0.00183 -0.00106 -0.00080
Tl3 -0.00055 0.00028 -0.00157
Tl4 0.00511 0.00143 0.00028

Cl8 moved by -0.00404 0.01445 -0.00002; energy -128232.701338
Cl1 -0.00261 0.00120 -0.00791
Cl2 0.00048 -0.00313 0.00067
Cl3 -0.00703 0.00296 0.00142
Cl4 0.00034 0.00298 0.00198
Cl5 0.00042 -0.00063 0.00197
Cl6 0.00027 0.00124 -0.00016
Cl7 -0.00046 0.00109 0.00158
Cl8 0.04839 -0.02717 0.02027
Cl9 0.00011 0.00020 0.00071
Cl10 0.00032 -0.00074 -0.00079
Cl11 0.00036 -0.00002 0.00022
Cl12 -0.00002 0.00027 -0.00022
Cl13 -0.00306 0.00311 -0.00395
Cl14 -0.00065 0.00000 -0.00120
Cl15 0.00038 -0.00120 -0.00156
Cl16 -0.00054 -0.00038 0.00143
Cl17 -0.00048 0.00004 -0.00054
Cl18 0.00045 0.00005 0.00096
Cl19 0.00185 0.00188 0.00024
Cl20 -0.00100 0.00040 -0.00081
Cl21 -0.00072 0.00001 -0.00022
Cl22 -0.00099 -0.00149 0.00026
Cl23 0.00068 -0.00036 0.00041
Cl24 0.00029 0.00257 0.00025
Co1 -0.00087 0.00007 -0.00139
Co2 -0.04091 0.01451 -0.01355
Co3 -0.00001 -0.00040 -0.00101
Co4 0.00071 0.00003 0.00134
Rb1 0.00020 0.00154 0.00055
Rb2 -0.00011 -0.00019 -0.00062
Rb3 -0.00045 0.00066 0.00006
Rb4 0.00034 -0.00147 0.00092
Cs1 -0.00003 -0.00083 -0.00232
Cs2 0.00079 0.00015 0.00101
Cs3 -0.00050 -0.00010 -0.00005
Cs4 -0.00015 0.00111 0.00206
Tl1 0.00012 0.00226 -0.00074
Tl2 0.00208 -0.00007 -0.00067
Tl3 -0.00001 0.00066 -0.00037
Tl4 0.00205 -0.00079 -0.00023

Cl8 moved by 0.00404 -0.01445 0.00002; energy -128232.701304
Cl1 0.00360 -0.00008 0.00521
Cl2 -0.00121 0.00208 -0.00078
Cl3 0.00689 -0.00277 -0.00088
Cl4 -0.00030 -0.00385 -0.00295
Cl5 0.00097 0.00162 -0.00206
Cl6 0.00052 -0.00012 0.00026
Cl7 0.00031 0.00064 0.00088
Cl8 -0.04853 0.02969 -0.02068
Cl9 0.00053 0.00013 0.00033
Cl10 -0.00022 0.00067 0.00186
Cl11 0.00099 -0.00186 0.00051
Cl12 -0.00009 -0.00018 -0.00085
Cl13 0.00308 -0.00241 0.00498
Cl14 -0.00037 -0.00090 0.00059
Cl15 -0.00022 -0.00053 -0.00091
Cl16 -0.00045 -0.00078 0.00127
Cl17 -0.00017 -0.00037 -0.00050
Cl18 0.00057 0.00085 -0.00034
Cl19 -0.00172 -0.00204 -0.00076
Cl20 0.00045 -0.00026 0.00062
Cl21 -0.00065 -0.00100 0.00027
Cl22 0.00127 0.00141 0.00044
Cl23 -0.00013 0.00023 -0.00021
Cl24 -0.00058 -0.00250 -0.00095
Co1 -0.00031 -0.00059 0.00251
Co2 0.04080 -0.01678 0.01474
Co3 -0.00111 0.00239 -0.00068
Co4 0.00047 0.00048 -0.00247
Rb1 -0.00038 -0.00138 -0.00173
Rb2 -0.00037 0.00086 0.00057
Rb3 0.00096 -0.00129 -0.00007
Rb4 -0.00014 0.00130 0.00028
Cs1 -0.00033 -0.00193 -0.00211
Cs2 -0.00055 -0.00043 0.00039
Cs3 0.00027 0.00038 -0.00137
Cs4 0.00052 0.00163 0.00238
Tl1 -0.00105 -0.00512 0.00158
Tl2 -0.00128 0.00266 0.00000
Tl3 0.00001 -0.00068 0.00039
Tl4 -0.00204 0.00081 0.00024

Cl8 moved by -0.00301 -0.00767 0.01254; energy -128232.701374
Cl1 0.00623 -0.00227 0.00609
Cl2 -0.00177 0.00055 -0.00257
Cl3 0.00220 -0.00052 -0.00126
Cl4 0.00021 -0.00050 -0.00190
Cl5 -0.00193 0.00083 0.00638
Cl6 0.00024 0.00008 -0.00003
Cl7 -0.00073 0.00126 0.00159
Cl8 -0.01505 0.01992 -0.03063
Cl9 0.00040 0.00008 0.00041
Cl10 -0.00050 -0.00059 0.00209
Cl11 0.00106 -0.00138 0.00024
Cl12 0.00020 0.00088 0.00013
Cl13 0.00328 -0.00225 0.00367
Cl14 -0.00042 -0.00100 0.00086
Cl15 0.00024 -0.00091 -0.00086
Cl16 -0.00038 -0.00050 0.00128
Cl17 -0.00049 -0.00049 -0.00083
Cl18 0.00036 0.00152 0.00150
Cl19 -0.00108 -0.00167 -0.00100
Cl20 0.00047 -0.00033 0.00059
Cl21 -0.00069 -0.00093 0.00045
Cl22 -0.00098 0.00002 -0.00011
Cl23 0.00041 0.00039 0.00025
Cl24 -0.00079 -0.00218 -0.00095
Co1 -0.00087 -0.00210 0.00071
Co2 0.01308 -0.00797 0.01136
Co3 -0.00114 0.00195 -0.00053
Co4 0.00022 0.00071 -0.00197
Rb1 0.00063 0.00041 0.00239
Rb2 -0.00010 0.00031 0.00000
Rb3 0.00078 -0.00073 0.00052
Rb4 -0.00017 0.00102 0.00050
Cs1 0.00015 -0.00168 -0.00203
Cs2 -0.00047 -0.00055 0.00034
Cs3 0.00018 0.00047 -0.00183
Cs4 0.00033 0.00157 0.00239
Tl1 -0.00328 -0.00651 0.00456
Tl2 0.00017 0.00105 0.00041
Tl3 -0.00017 0.00039 -0.00298
Tl4 0.00016 0.00162 0.00075

Cl8 moved by 0.00301 0.00767 -0.01254; energy -128232.701397
Cl1 -0.00536 0.00345 -0.00884
Cl2 0.00106 -0.00163 0.00247
Cl3 -0.00223 0.00066 0.00180
Cl4 -0.00016 -0.00025 0.00099
Cl5 0.00322 0.00019 -0.00630
Cl6 0.00054 0.00105 0.00013
Cl7 0.00056 0.00047 0.00088
Cl8 0.01362 -0.01757 0.02941
Cl9 0.00024 0.00024 0.00062
Cl10 0.00060 0.00050 -0.00101
Cl11 0.00029 -0.00050 0.00049
Cl12 -0.00031 -0.00078 -0.00118
Cl13 -0.00326 0.00296 -0.00270
Cl14 -0.00058 0.00010 -0.00147
Cl15 -0.00008 -0.00082 -0.00160
Cl16 -0.00062 -0.00066 0.00141
Cl17 -0.00015 0.00016 -0.00020
Cl18 0.00066 -0.00063 -0.00090
Cl19 0.00118 0.00148 0.00047
Cl20 -0.00103 0.00047 -0.00079
Cl21 -0.00069 -0.00006 -0.00040
Cl22 0.00127 -0.00010 0.00081
Cl23 0.00014 -0.00053 -0.00005
Cl24 0.00049 0.00222 0.00024
Co1 -0.00030 0.00160 0.00039
Co2 -0.01181 0.00581 -0.00946
Co3 0.00003 0.00004 -0.00114
Co4 0.00096 -0.00022 0.00086
Rb1 -0.00077 -0.00019 -0.00353
Rb2 -0.00038 0.00036 -0.00004
Rb3 -0.00020 0.00023 -0.00068
Rb4 0.00037 -0.00120 0.00070
Cs1 -0.00051 -0.00108 -0.00239
Cs2 0.00070 0.00028 0.00106
Cs3 -0.00041 -0.00018 0.00041
Cs4 0.00004 0.00117 0.00204
Tl1 0.00226 0.00340 -0.00361
Tl2 0.00064 0.00153 -0.00108
Tl3 0.00016 -0.00040 0.00297
Tl4 -0.00019 -0.00159 -0.00074

Cl9 moved by 0.01500 0.00004 0.00002; energy -128232.701437
Cl1 0.00075 0.00048 -0.00208
Cl2 -0.00049 -0.00099 -0.00017
Cl3 0.00468 -0.00129 -0.00420
Cl4 0.00011 -0.00032 -0.00048
Cl5 0.00152 0.00028 0.00028
Cl6 0.00012 -0.00009 0.00006
Cl7 0.00013 -0.00004 0.00261
Cl8 0.00012 0.00095 -0.00007
Cl9 -0.02525 -0.00298 0.00211
Cl10 0.00005 -0.00023 0.00059
Cl11 0.00135 -0.00091 0.00033
Cl12 0.00009 -0.00006 -0.00038
Cl13 0.00011 0.00076 0.00048
Cl14 -0.00030 -0.00003 -0.00022
Cl15 0.00029 -0.00067 -0.00142
Cl16 0.00038 -0.00082 0.00099
Cl17 -0.00089 -0.00039 -0.00058
Cl18 0.00046 0.00058 0.00090
Cl19 0.00391 -0.00225 0.00252
Cl20 -0.00037 0.00002 -0.00009
Cl21 -0.00060 -0.00061 0.00037
Cl22 -0.00082 0.00189 0.00300
Cl23 0.00058 -0.00013 -0.00215
Cl24 -0.00138 0.00340 -0.00240
Co1 0.00006 -0.00017 0.00036
Co2 -0.00062 0.00083 0.00149
Co3 -0.00168 0.00259 -0.00032
Co4 0.00048 -0.00013 -0.00033
Rb1 0.00754 0.00221 -0.00026
Rb2 0.00363 0.00187 -0.00004
Rb3 0.00006 -0.00057 -0.00046
Rb4 0.00001 -0.00034 0.00090
Cs1 0.00085 -0.00338 -0.00229
Cs2 0.00019 -0.00006 0.00075
Cs3 0.00095 -0.00148 -0.00123
Cs4 0.00038 0.00145 0.00237
Tl1 -0.00075 -0.00147 0.00030
Tl2 0.00020 0.00113 -0.00048
Tl3 -0.00051 0.00042 -0.00072
Tl4 0.00466 0.00055 -0.00004

Cl9 moved by -0.01500 -0.00004 -0.00002; energy -128232.701426
Cl1 0.00028 0.00069 -0.00060
Cl2 -0.00025 -0.00017 0.00002
Cl3 -0.00474 0.00142 0.00464
Cl4 -0.00007 -0.00048 -0.00043
Cl5 -0.00015 0.00070 -0.00033
Cl6 0.00062 0.00124 0.00008
Cl7 -0.00029 0.00180 -0.00013
Cl8 -0.00146 0.00095 -0.00063
Cl9 0.02612 0.00346 -0.00145
Cl10 0.00006 0.00014 0.00047
Cl11 -0.00002 -0.00099 0.00036
Cl12 -0.00021 0.00014 -0.00068
Cl13 -0.00014 0.00004 0.00043
Cl14 -0.00071 -0.00088 -0.00044
Cl15 -0.00012 -0.00110 -0.00104
Cl16 -0.00140 -0.00035 0.00168
Cl17 0.00025 0.00007 -0.00050
Cl18 0.00055 0.00033 -0.00024
Cl19 -0.00383 0.00214 -0.00312
Cl20 -0.00017 0.00011 -0.00010
Cl21 -0.00078 -0.00038 -0.00032
Cl22 0.00115 -0.00191 -0.00226
Cl23 -0.00004 0.00000 0.00236
Cl24 0.00104 -0.00340 0.00172
Co1 -0.00120 -0.00038 0.00071
Co2 0.00168 -0.00277 0.00020
Co3 0.00063 -0.00064 -0.00135
Co4 0.00066 0.00068 -0.00076
Rb1 -0.00828 -0.00224 -0.00093
Rb2 -0.00378 -0.00106 0.00004
Rb3 0.00041 -0.00009 0.00050
Rb4 0.00018 0.00016 0.00030
Cs1 -0.00124 0.00065 -0.00213
Cs2 0.00005 -0.00020 0.00065
Cs3 -0.00118 0.00174 -0.00017
Cs4 -0.00002 0.00129 0.00205
Tl1 -0.00003 -0.00110 0.00038
Tl2 0.00059 0.00144 -0.00019
Tl3 0.00051 -0.00041 0.00071
Tl4 -0.00466 -0.00064 0.00047

Cl9 moved by -0.00404 0.01445 -0.00002; energy -128232.701364
Cl1 0.00036 0.00052 -0.00073
Cl2 -0.00073 -0.00046 0.00023
Cl3 -0.00154 -0.00081 0.00178
Cl4 0.00024 -0.00015 -0.00095
Cl5 0.00033 0.00077 -0.00034
Cl6 0.00043 0.00189 0.00011
Cl7 -0.00113 0.00210 -0.00124
Cl8 -0.00060 0.00107 -0.00038
Cl9 0.00413 -0.03488 0.01565
Cl10 0.00000 0.00076 0.00044
Cl11 0.00075 -0.00068 0.00021
Cl12 -0.00015 -0.00009 -0.00069
Cl13 0.00056 0.00078 0.00049
Cl14 -0.00029 -0.00018 -0.00025
Cl15 0.00018 -0.00082 -0.00137
Cl16 -0.00083 -0.00076 0.00161
Cl17 -0.00039 -0.00118 0.00025
Cl18 0.00056 0.00013 0.00057
Cl19 -0.00311 0.00046 -0.00229
Cl20 -0.00023 0.00053 -0.00038
Cl21 -0.00080 -0.00032 -0.00034
Cl22 0.00163 0.00094 0.00477
Cl23 0.00041 -0.00055 0.00021
Cl24 0.00351 0.00991 -0.00602
Co1 -0.00056 0.00025 0.00155
Co2 0.00101 -0.00097 0.00046
Co3 0.00001 -0.00005 -0.00103
Co4 0.00028 -0.00020 -0.00027
Rb1 -0.00011 0.00076 -0.00076
Rb2 0.00041 0.00166 -0.00012
Rb3 0.00008 -0.00009 0.00010
Rb4 -0.00007 0.00003 0.00103
Cs1 -0.00258 0.00628 -0.00132
Cs2 0.00027 -0.00009 0.00028
Cs3 -0.00181 0.00689 0.00092
Cs4 0.00045 0.00095 0.00291
Tl1 -0.00062 -0.00239 0.00021
Tl2 0.00023 0.00072 -0.00034
Tl3 0.00054 -0.00053 0.00085
Tl4 -0.00082 0.00784 -0.01584

Cl9 moved by 0.00404 -0.01445 0.00002; energy -128232.701360
Cl1 0.00067 0.00066 -0.00193
Cl2 -0.00001 -0.00069 -0.00038
Cl3 0.00138 0.00098 -0.00122
Cl4 -0.00020 -0.00064 0.00003
Cl5 0.00106 0.00023 0.00029
Cl6 0.00030 -0.00076 0.00002
Cl7 0.00098 -0.00036 0.00375
Cl8 -0.00073 0.00084 -0.00032
Cl9 -0.00365 0.03544 -0.01469
Cl10 0.00012 -0.00083 0.00063
Cl11 0.00059 -0.00122 0.00048
Cl12 0.00004 0.00017 -0.00037
Cl13 -0.00060 0.00002 0.00042
Cl14 -0.00072 -0.00074 -0.00041
Cl15 -0.00002 -0.00094 -0.00109
Cl16 -0.00020 -0.00042 0.00106
Cl17 -0.00025 0.00086 -0.00132
Cl18 0.00045 0.00079 0.00008
Cl19 0.00323 -0.00061 0.00174
Cl20 -0.00033 -0.00040 0.00019
Cl21 -0.00058 -0.00067 0.00039
Cl22 -0.00133 -0.00094 -0.00407
Cl23 0.00014 0.00043 -0.00002
Cl24 -0.00373 -0.00973 0.00519
Co1 -0.00059 -0.00081 -0.00047
Co2 0.00005 -0.00101 0.00121
Co3 -0.00106 0.00203 -0.00065
Co4 0.00088 0.00075 -0.00082
Rb1 -0.00004 -0.00057 -0.00044
Rb2 -0.00090 -0.00101 0.00008
Rb3 0.00039 -0.00056 -0.00006
Rb4 0.00027 -0.00020 0.00016
Cs1 0.00237 -0.00959 -0.00316
Cs2 -0.00002 -0.00018 0.00112
Cs3 0.00146 -0.00621 -0.00216
Cs4 -0.00008 0.00180 0.00151
Tl1 -0.00018 -0.00018 0.00047
Tl2 0.00056 0.00184 -0.00033
Tl3 -0.00055 0.00052 -0.00086
Tl4 0.00086 -0.00806 0.01593

Cl9 moved by -0.00301 -0.00767 0.01254; energy -128232.700914
Cl1 0.00034 0.00077 -0.00024
Cl2 -0.00022 -0.00005 -0.00012
Cl3 -0.00603 0.00233 0.00342
Cl4 0.00009 -0.00085 0.00138
Cl5 0.00095 0.00004 -0.00059
Cl6 0.00031 -0.00032 -0.00032
Cl7 0.00334 -0.00277 0.00604
Cl8 -0.00103 0.00104 -0.00046
Cl9 0.00866 0.03293 -0.09059
Cl10 0.00038 -0.00033 0.00059
Cl11 0.00040 -0.00111 0.00012
Cl12 0.00011 0.00008 -0.00016
Cl13 -0.00070 -0.00009 -0.00025
Cl14 -0.00059 -0.00054 -0.00045
Cl15 -0.00014 -0.00117 -0.00103
Cl16 -0.00074 -0.00003 0.00040
Cl17 -0.00013 0.00110 -0.00504
Cl18 0.00153 0.00175 0.00195
Cl19 0.00465 -0.00160 0.00048
Cl20 -0.00048 -0.00032 0.00009
Cl21 -0.00045 -0.00074 0.00124
Cl22 0.00295 0.00807 0.00532
Cl23 -0.00305 0.00060 0.00652
Cl24 -0.00457 -0.01684 0.00426
Co1 -0.00135 -0.00035 -0.00424
Co2 0.00113 -0.00290 -0.00042
Co3 -0.00066 0.00177 0.00095
Co4 0.00084 0.00082 -0.00019
Rb1 -0.00105 -0.00036 0.00064
Rb2 -0.00313 -0.00176 0.00124
Rb3 -0.00004 -0.00037 -0.00100
Rb4 0.00044 0.00043 -0.00082
Cs1 0.00050 -0.00221 -0.00094
Cs2 0.00050 -0.00050 -0.00028
Cs3 0.00027 -0.00310 -0.00039
Cs4 -0.00009 0.00207 0.00054
Tl1 0.00013 0.00001 0.00073
Tl2 0.00002 0.00088 -0.00068
Tl3 -0.00198 0.00084 -0.00070
Tl4 -0.00110 -0.01719 0.07297

Cl9 moved by 0.00301 0.00767 -0.01254; energy -128232.700882
Cl1 0.00069 0.00041 -0.00245
Cl2 -0.00052 -0.00110 -0.00003
Cl3 0.00605 -0.00224 -0.00294
Cl4 -0.00004 0.00006 -0.00230
Cl5 0.00042 0.00096 0.00054
Cl6 0.00042 0.00147 0.00047
Cl7 -0.00340 0.00442 -0.00345
Cl8 -0.00031 0.00087 -0.00024
Cl9 -0.00798 -0.03354 0.09650
Cl10 -0.00027 0.00024 0.00046
Cl11 0.00094 -0.00080 0.00058
Cl12 -0.00023 0.00001 -0.00090
Cl13 0.00067 0.00088 0.00117
Cl14 -0.00042 -0.00038 -0.00020
Cl15 0.00031 -0.00059 -0.00143
Cl16 -0.00028 -0.00116 0.00227
Cl17 -0.00052 -0.00148 0.00420
Cl18 -0.00051 -0.00081 -0.00130
Cl19 -0.00461 0.00148 -0.00101
Cl20 -0.00007 0.00045 -0.00028
Cl21 -0.00092 -0.00026 -0.00119
Cl22 -0.00272 -0.00831 -0.00467
Cl23 0.00349 -0.00070 -0.00617
Cl24 0.00443 0.01745 -0.00504
Co1 0.00020 -0.00021 0.00530
Co2 -0.00007 0.00094 0.00211
Co3 -0.00040 0.00020 -0.00266
Co4 0.00030 -0.00026 -0.00091
Rb1 0.00080 0.00051 -0.00186
Rb2 0.00270 0.00244 -0.00127
Rb3 0.00052 -0.00029 0.00105
Rb4 -0.00024 -0.00060 0.00203
Cs1 -0.00085 -0.00057 -0.00351
Cs2 -0.00026 0.00023 0.00169
Cs3 -0.00051 0.00336 -0.00101
Cs4 0.00046 0.00067 0.00389
Tl1 -0.00093 -0.00260 -0.00006
Tl2 0.00077 0.00170 0.00000
Tl3 0.00195 -0.00084 0.00071
Tl4 0.00093 0.01796 -0.07813

Cl10 moved by 0.01500 0.00004 0.00002; energy -128232.701452
Cl1 0.00094 0.00159 -0.00303
Cl2 -0.00070 -0.00036 -0.00020
Cl3 -0.00028 0.00017 -0.00013
Cl4 0.00021 -0.00050 -0.00147
Cl5 -0.00033 0.00393 -0.00379
Cl6 0.00079 0.00095 0.00052
Cl7 0.00159 -0.00297 -0.00025
Cl8 -0.00074 0.00121 -0.00087
Cl9 0.00031 0.00010 0.00087
Cl10 -0.02282 -0.02546 -0.00833
Cl11 0.00062 -0.00093 0.00066
Cl12 -0.00083 -0.00136 -0.00099
Cl13 0.00037 0.00038 0.00027
Cl14 0.00279 -0.00288 -0.00054
Cl15 0.00669 0.00042 -0.00103
Cl16 -0.00011 -0.00041 0.00147
Cl17 -0.00017 -0.00022 -0.00032
Cl18 0.00018 0.00018 0.00012
Cl19 0.00033 -0.00007 -0.00005
Cl20 0.00381 0.00003 0.00027
Cl21 -0.00193 0.00067 0.00445
Cl22 0.00036 -0.00029 0.00074
Cl23 0.00069 0.00025 0.00000
Cl24 -0.00022 0.00005 -0.00010
Co1 -0.00121 0.00047 0.00157
Co2 0.00082 -0.00115 0.00209
Co3 -0.00100 0.00064 -0.00133
Co4 -0.00248 0.00178 -0.00006
Rb1 -0.00065 -0.00037 -0.00034
Rb2 0.00007 0.00023 -0.00011
Rb3 0.00128 -0.00013 0.00068
Rb4 -0.00030 0.00034 0.00207
Cs1 0.00154 -0.00204 -0.00150
Cs2 -0.00027 -0.00026 0.00070
Cs3 0.00039 0.00285 -0.00002
Cs4 -0.00010 0.00098 0.00172
Tl1 0.00035 -0.00101 0.00054
Tl2 0.00036 0.00088 -0.00052
Tl3 0.00970 0.02209 0.00692
Tl4 -0.00007 0.00019 -0.00065

Cl10 moved by -0.01500 -0.00004 -0.00002; energy -128232.701449
Cl1 0.00008 -0.00042 0.00038
Cl2 -0.00004 -0.00079 0.00005
Cl3 0.00016 -0.00003 0.00067
Cl4 -0.00017 -0.00029 0.00056
Cl5 0.00167 -0.00298 0.00378
Cl6 -0.00005 0.00020 -0.00038
Cl7 -0.00175 0.00477 0.00272
Cl8 -0.00059 0.00070 0.00018
Cl9 0.00033 0.00022 0.00017
Cl10 0.02321 0.02523 0.00941
Cl11 0.00072 -0.00098 0.00003
Cl12 0.00071 0.00146 -0.00007
Cl13 -0.00042 0.00041 0.00064
Cl14 -0.00373 0.00189 -0.00012
Cl15 -0.00639 -0.00213 -0.00141
Cl16 -0.00092 -0.00078 0.00120
Cl17 -0.00047 -0.00010 -0.00072
Cl18 0.00083 0.00074 0.00054
Cl19 -0.00021 -0.00007 -0.00049
Cl20 -0.00447 0.00009 -0.00046
Cl21 0.00053 -0.00168 -0.00446
Cl22 -0.00008 0.00021 -0.00004
Cl23 -0.00015 -0.00039 0.00020
Cl24 -0.00007 0.00002 -0.00060
Co1 0.00006 -0.00101 -0.00048
Co2 0.00023 -0.00081 -0.00041
Co3 -0.00005 0.00132 -0.00034
Co4 0.00364 -0.00122 -0.00101
Rb1 0.00047 0.00055 -0.00086
Rb2 -0.00055 0.00044 0.00006
Rb3 -0.00079 -0.00056 -0.00060
Rb4 0.00048 -0.00052 -0.00087
Cs1 -0.00200 -0.00065 -0.00302
Cs2 0.00051 -0.00001 0.00070
Cs3 -0.00062 -0.00261 -0.00140
Cs4 0.00047 0.00176 0.00271
Tl1 -0.00113 -0.00156 0.00011
Tl2 0.00043 0.00171 -0.00015
Tl3 -0.00996 -0.02192 -0.00687
Tl4 0.00007 -0.00020 0.00065

Cl10 moved by -0.00404 0.01445 -0.00002; energy -128232.701007
Cl1 0.00163 0.00188 -0.00430
Cl2 -0.00008 -0.00055 -0.00033
Cl3 -0.00059 0.00028 -0.00071
Cl4 -0.00026 -0.00009 0.00094
Cl5 0.00456 0.01055 -0.01201
Cl6 0.00105 0.00068 0.00101
Cl7 -0.00705 0.00859 0.00425
Cl8 -0.00060 0.00019 -0.00126
Cl9 0.00014 0.00092 0.00051
Cl10 -0.01855 -0.09110 -0.01510
Cl11 0.00041 -0.00081 0.00124
Cl12 -0.00122 -0.00407 -0.00155
Cl13 -0.00053 -0.00013 0.00072
Cl14 -0.00525 0.00082 -0.00001
Cl15 0.00334 -0.00255 -0.00154
Cl16 0.00018 0.00001 0.00188
Cl17 -0.00046 -0.00030 -0.00066
Cl18 0.00074 0.00218 0.00002
Cl19 0.00055 -0.00038 0.00013
Cl20 0.00062 -0.00088 -0.00008
Cl21 0.00099 0.00016 0.01059
Cl22 0.00001 0.00002 -0.00002
Cl23 -0.00041 0.00120 -0.00023
Cl24 -0.00018 0.00064 0.00023
Co1 0.00032 -0.00380 -0.00104
Co2 0.00050 -0.00120 0.00362
Co3 -0.00113 0.00071 -0.00229
Co4 0.00104 0.00330 -0.00078
Rb1 -0.00116 -0.00039 -0.00049
Rb2 0.00018 -0.00149 -0.00049
Rb3 0.00081 0.00024 0.00191
Rb4 0.00054 0.00117 0.00070
Cs1 -0.00214 0.00185 -0.00414
Cs2 0.00001 -0.00061 0.00114
Cs3 0.00232 0.00618 0.00084
Cs4 -0.00037 0.00102 0.00175
Tl1 0.00042 0.00115 -0.00141
Tl2 0.00054 0.00032 -0.00116
Tl3 0.01899 0.06502 0.01802
Tl4 0.00003 -0.00072 0.00009

Cl10 moved by 0.00404 -0.01445 0.00002; energy -128232.701022
Cl1 -0.00062 -0.00070 0.00165
Cl2 -0.00066 -0.00062 0.00019
Cl3 0.00047 -0.00014 0.00124
Cl4 0.00029 -0.00071 -0.00183
Cl5 -0.00310 -0.00938 0.01167
Cl6 -0.00031 0.00048 -0.00087
Cl7 0.00670 -0.00664 -0.00173
Cl8 -0.00073 0.00171 0.00056
Cl9 0.00050 -0.00060 0.00053
Cl10 0.01735 0.08782 0.01517
Cl11 0.00092 -0.00109 -0.00055
Cl12 0.00106 0.00400 0.00045
Cl13 0.00049 0.00093 0.00020
Cl14 0.00436 -0.00175 -0.00065
Cl15 -0.00319 0.00077 -0.00092
Cl16 -0.00122 -0.00119 0.00079
Cl17 -0.00018 -0.00002 -0.00039
Cl18 0.00027 -0.00127 0.00064
Cl19 -0.00043 0.00025 -0.00067
Cl20 -0.00113 0.00102 -0.00011
Cl21 -0.00235 -0.00120 -0.01041
Cl22 0.00028 -0.00011 0.00072
Cl23 0.00095 -0.00134 0.00043
Cl24 -0.00011 -0.00056 -0.00094
Co1 -0.00146 0.00325 0.00211
Co2 0.00055 -0.00074 -0.00193
Co3 0.00008 0.00124 0.00061
Co4 0.00009 -0.00278 -0.00032
Rb1 0.00096 0.00057 -0.00072
Rb2 -0.00066 0.00215 0.00044
Rb3 -0.00031 -0.00093 -0.00183
Rb4 -0.00036 -0.00135 0.00052
Cs1 0.00168 -0.00454 -0.00039
Cs2 0.00023 0.00034 0.00027
Cs3 -0.00274 -0.00632 -0.00235
Cs4 0.00074 0.00172 0.00268
Tl1 -0.00120 -0.00373 0.00207
Tl2 0.00024 0.00226 0.00048
Tl3 -0.01741 -0.06152 -0.01674
Tl4 -0.00003 0.00072 -0.00007

Cl10 moved by -0.00301 -0.00767 0.01254; energy -128232.701412
Cl1 -0.00110 -0.00192 0.00217
Cl2 -0.00023 -0.00104 0.00069
Cl3 0.00025 -0.00018 0.00111
Cl4 -0.00031 -0.00021 0.00081
Cl5 -0.00237 -0.01025 0.00771
Cl6 0.00033 0.00091 -0.00007
Cl7 0.00111 0.00015 0.00019
Cl8 -0.00091 0.00005 0.00106
Cl9 0.00047 -0.00029 0.00044
Cl10 0.01008 0.04066 -0.00714
Cl11 0.00048 -0.00086 0.00044
Cl12 0.00043 0.00170 -0.00089
Cl13 -0.00046 0.00061 -0.00001
Cl14 0.00054 -0.00026 -0.00105
Cl15 -0.00213 -0.00057 -0.00200
Cl16 -0.00087 -0.00095 0.00117
Cl17 -0.00017 -0.00017 -0.00018
Cl18 0.00040 -0.00028 0.00042
Cl19 0.00009 -0.00009 -0.00008
Cl20 -0.00191 0.00047 -0.00057
Cl21 0.00075 0.00362 0.00312
Cl22 0.00035 -0.00032 0.00080
Cl23 0.00040 -0.00057 0.00021
Cl24 0.00002 0.00010 -0.00044
Co1 -0.00053 0.00095 0.00022
Co2 0.00032 -0.00017 -0.00196
Co3 -0.00033 0.00096 -0.00084
Co4 0.00115 -0.00131 0.00016
Rb1 0.00075 0.00060 -0.00058
Rb2 -0.00052 0.00140 0.00032
Rb3 -0.00035 -0.00003 -0.00037
Rb4 0.00138 -0.00097 -0.00069
Cs1 0.00121 -0.00349 -0.00016
Cs2 0.00028 0.00018 0.00053
Cs3 -0.00109 -0.00271 -0.00157
Cs4 -0.00010 0.00115 0.00225
Tl1 0.00008 -0.00194 -0.00016
Tl2 0.00087 0.00086 -0.00073
Tl3 -0.00785 -0.02617 -0.00384
Tl4 -0.00049 0.00037 -0.00050

Cl10 moved by 0.00301 0.00767 -0.01254; energy -128232.701398
Cl1 0.00207 0.00302 -0.00476
Cl2 -0.00051 -0.00012 -0.00083
Cl3 -0.00038 0.00031 -0.00057
Cl4 0.00035 -0.00058 -0.00174
Cl5 0.00381 0.01152 -0.00788
Cl6 0.00041 0.00025 0.00021
Cl7 -0.00124 0.00157 0.00225
Cl8 -0.00042 0.00186 -0.00176
Cl9 0.00017 0.00061 0.00060
Cl10 -0.01002 -0.04106 0.00804
Cl11 0.00086 -0.00105 0.00025
Cl12 -0.00054 -0.00159 -0.00016
Cl13 0.00042 0.00018 0.00093
Cl14 -0.00156 -0.00063 0.00039
Cl15 0.00227 -0.00120 -0.00045
Cl16 -0.00016 -0.00023 0.00151
Cl17 -0.00047 -0.00015 -0.00086
Cl18 0.00060 0.00118 0.00024
Cl19 0.00003 -0.00004 -0.00046
Cl20 0.00136 -0.00033 0.00038
Cl21 -0.00211 -0.00456 -0.00313
Cl22 -0.00006 0.00025 -0.00010
Cl23 0.00015 0.00042 -0.00002
Cl24 -0.00031 -0.00002 -0.00026
Co1 -0.00063 -0.00147 0.00089
Co2 0.00074 -0.00179 0.00362
Co3 -0.00072 0.00100 -0.00083
Co4 0.00000 0.00184 -0.00125
Rb1 -0.00094 -0.00042 -0.00063
Rb2 0.00005 -0.00074 -0.00038
Rb3 0.00086 -0.00068 0.00050
Rb4 -0.00119 0.00078 0.00189
Cs1 -0.00168 0.00080 -0.00434
Cs2 -0.00004 -0.00045 0.00088
Cs3 0.00084 0.00294 0.00013
Cs4 0.00048 0.00159 0.00219
Tl1 -0.00083 -0.00063 0.00076
Tl2 -0.00008 0.00173 0.00006
Tl3 0.00788 0.02627 0.00421
Tl4 0.00049 -0.00037 0.00050

Cl14 moved by 0.01500 0.00004 0.00002; energy -128232.701179
Cl1 0.00119 0.00059 -0.00128
Cl2 0.00011 -0.00070 0.00035
Cl3 0.00006 0.00018 0.00049
Cl4 -0.00004 -0.00004 -0.00060
Cl5 0.00038 0.00036 0.00001
Cl6 0.00060 0.00049 -0.00020
Cl7 0.00021 0.00117 0.00132
Cl8 -0.00087 0.00074 -0.00044
Cl9 0.00053 0.00045 0.00064
Cl10 0.00328 -0.00408 0.00008
Cl11 0.00033 -0.00110 0.00001
Cl12 -0.00038 0.00022 -0.00063
Cl13 -0.00070 0.00278 -0.00275
Cl14 -0.05887 -0.05500 0.01261
Cl15 -0.00274 0.00062 -0.00065
Cl16 0.00106 -0.00207 0.00033
Cl17 -0.00037 -0.00011 0.00072
Cl18 0.00299 0.00469 -0.00171
Cl19 0.00010 -0.00032 -0.00064
Cl20 0.00788 0.00375 0.00138
Cl21 -0.00081 -0.00088 -0.00027
Cl22 0.00000 0.00002 0.00036
Cl23 0.00102 0.00002 0.00024
Cl24 0.00025 0.00074 0.00031
Co1 -0.00190 -0.00166 0.00054
Co2 0.00027 -0.00103 0.00069
Co3 -0.00082 0.00124 0.00029
Co4 0.04277 0.04867 -0.00939
Rb1 -0.00002 -0.00022 -0.00049
Rb2 0.00036 -0.00007 -0.00047
Rb3 0.00192 -0.00023 -0.00152
Rb4 -0.00035 -0.00040 0.00009
Cs1 -0.00106 -0.00190 -0.00194
Cs2 0.00322 -0.00075 0.00229
Cs3 -0.00271 -0.00017 -0.00094
Cs4 0.00009 0.00128 0.00203
Tl1 0.00055 -0.00003 -0.00087
Tl2 0.00062 0.00150 0.00062
Tl3 0.00213 0.00179 0.00057
Tl4 -0.00029 -0.00051 -0.00117

Cl14 moved by -0.01500 -0.00004 -0.00002; energy -128232.701199
Cl1 -0.00021 0.00057 -0.00141
Cl2 -0.00089 -0.00042 -0.00045
Cl3 -0.00016 0.00002 0.00005
Cl4 0.00010 -0.00073 -0.00030
Cl5 0.00100 0.00064 -0.00006
Cl6 0.00018 0.00064 0.00030
Cl7 -0.00037 0.00056 0.00114
Cl8 -0.00047 0.00114 -0.00029
Cl9 0.00012 -0.00012 0.00039
Cl10 -0.00326 0.00409 0.00099
Cl11 0.00101 -0.00078 0.00072
Cl12 0.00028 -0.00012 -0.00043
Cl13 0.00061 -0.00202 0.00369
Cl14 0.05686 0.05175 -0.01309
Cl15 0.00290 -0.00243 -0.00183
Cl16 -0.00202 0.00088 0.00235
Cl17 -0.00027 -0.00021 -0.00177
Cl18 -0.00200 -0.00388 0.00237
Cl19 0.00000 0.00013 0.00011
Cl20 -0.00833 -0.00352 -0.00157
Cl21 -0.00056 -0.00010 0.00033
Cl22 0.00029 -0.00009 0.00033
Cl23 -0.00047 -0.00016 -0.00005
Cl24 -0.00054 -0.00068 -0.00101
Co1 0.00072 0.00117 0.00058
Co2 0.00085 -0.00096 0.00097
Co3 -0.00028 0.00075 -0.00196
Co4 -0.04065 -0.04578 0.00786
Rb1 -0.00018 0.00041 -0.00071
Rb2 -0.00085 0.00078 0.00045
Rb3 -0.00147 -0.00042 0.00165
Rb4 0.00055 0.00023 0.00111
Cs1 0.00071 -0.00085 -0.00249
Cs2 -0.00286 0.00038 -0.00075
Cs3 0.00249 0.00046 -0.00046
Cs4 0.00028 0.00147 0.00241
Tl1 -0.00137 -0.00257 0.00155
Tl2 0.00018 0.00109 -0.00131
Tl3 -0.00217 -0.00182 -0.00058
Tl4 0.00029 0.00052 0.00118

Cl14 moved by -0.00404 0.01445 -0.00002; energy -128232.701105
Cl1 0.00020 0.00025 -0.00143
Cl2 -0.00082 -0.00006 -0.00077
Cl3 0.00000 0.00039 0.00065
Cl4 0.00020 -0.00013 -0.00125
Cl5 0.00027 0.00146 -0.00042
Cl6 0.00020 -0.00005 0.00018
Cl7 -0.00045 0.00172 0.00146
Cl8 -0.00087 0.00137 -0.00080
Cl9 0.00067 0.00048 0.00072
Cl10 -0.00317 0.00171 0.00071
Cl11 0.00037 -0.00140 0.00129
Cl12 -0.00024 0.00164 -0.00040
Cl13 0.00191 0.00219 -0.00419
Cl14 -0.03714 -0.08206 0.00472
Cl15 -0.00120 0.00954 0.00154
Cl16 -0.00285 0.00048 0.00289
Cl17 -0.00019 -0.00047 0.00046
Cl18 0.00392 0.00494 -0.00200
Cl19 -0.00021 0.00013 0.00012
Cl20 0.00240 -0.00109 0.00034
Cl21 -0.00098 -0.00037 0.00052
Cl22 0.00024 0.00000 0.00004
Cl23 0.00069 0.00055 0.00017
Cl24 0.00016 0.00020 0.00020
Co1 -0.00161 -0.00236 0.00074
Co2 0.00106 -0.00140 0.00120
Co3 0.00023 0.00179 -0.00240
Co4 0.03629 0.05479 -0.00926
Rb1 -0.00010 -0.00134 -0.00023
Rb2 0.00010 0.00731 0.00287
Rb3 -0.00093 0.00110 0.00236
Rb4 0.00003 -0.00012 0.00006
Cs1 -0.00056 -0.00186 -0.00186
Cs2 -0.00091 0.00140 0.00005
Cs3 -0.00079 0.00092 -0.00083
Cs4 0.00004 0.00098 0.00159
Tl1 0.00062 -0.00122 0.00199
Tl2 0.00043 0.00170 0.00059
Tl3 0.00314 -0.00299 -0.00053
Tl4 -0.00015 -0.00008 -0.00108

Cl14 moved by 0.00404 -0.01445 0.00002; energy -128232.701117
Cl1 0.00080 0.00091 -0.00126
Cl2 0.00004 -0.00107 0.00068
Cl3 -0.00011 -0.00020 -0.00013
Cl4 -0.00014 -0.00064 0.00035
Cl5 0.00111 -0.00048 0.00037
Cl6 0.00058 0.00118 -0.00007
Cl7 0.00030 0.00000 0.00100
Cl8 -0.00047 0.00050 0.00008
Cl9 -0.00003 -0.00015 0.00031
Cl10 0.00319 -0.00179 0.00036
Cl11 0.00097 -0.00047 -0.00057
Cl12 0.00013 -0.00155 -0.00066
Cl13 -0.00195 -0.00144 0.00509
Cl14 0.03412 0.07991 -0.00477
Cl15 0.00139 -0.01109 -0.00395
Cl16 0.00191 -0.00165 -0.00022
Cl17 -0.00046 0.00014 -0.00151
Cl18 -0.00298 -0.00411 0.00267
Cl19 0.00031 -0.00032 -0.00066
Cl20 -0.00302 0.00121 -0.00056
Cl21 -0.00039 -0.00062 -0.00048
Cl22 0.00004 -0.00008 0.00065
Cl23 -0.00013 -0.00069 0.00003
Cl24 -0.00045 -0.00012 -0.00090
Co1 0.00043 0.00188 0.00038
Co2 0.00004 -0.00059 0.00048
Co3 -0.00135 0.00019 0.00074
Co4 -0.03299 -0.05257 0.00771
Rb1 -0.00009 0.00152 -0.00096
Rb2 -0.00064 -0.00712 -0.00315
Rb3 0.00140 -0.00179 -0.00229
Rb4 0.00017 -0.00005 0.00114
Cs1 0.00021 -0.00089 -0.00257
Cs2 0.00123 -0.00172 0.00143
Cs3 0.00054 -0.00065 -0.00058
Cs4 0.00032 0.00178 0.00284
Tl1 -0.00144 -0.00136 -0.00133
Tl2 0.00037 0.00089 -0.00127
Tl3 -0.00313 0.00302 0.00053
Tl4 0.00016 0.00008 0.00110

Cl14 moved by -0.00301 -0.00767 0.01254; energy -128232.701143
Cl1 0.00034 0.00074 -0.00109
Cl2 0.00017 -0.00125 0.00096
Cl3 0.00007 -0.00002 0.00023
Cl4 -0.00009 -0.00073 0.00076
Cl5 0.00101 0.00002 -0.00023
Cl6 0.00023 0.00092 0.00016
Cl7 0.00007 0.00012 0.00101
Cl8 -0.00060 -0.00003 0.00055
Cl9 0.00016 0.00000 0.00032
Cl10 0.00045 0.00064 -0.00003
Cl11 0.00015 -0.00030 0.00120
Cl12 -0.00002 -0.00118 -0.00071
Cl13 -0.00232 -0.00456 0.00647
Cl14 0.04807 0.06668 -0.02428
Cl15 0.00180 -0.00524 -0.00414
Cl16 -0.00053 -0.00004 0.00068
Cl17 0.00010 0.00033 0.00048
Cl18 -0.00394 -0.00601 0.00291
Cl19 -0.00011 0.00027 0.00012
Cl20 -0.00394 -0.00023 -0.00255
Cl21 -0.00063 -0.00013 0.00003
Cl22 0.00009 -0.00041 0.00103
Cl23 -0.00024 -0.00056 -0.00007
Cl24 -0.00007 0.00058 -0.00030
Co1 0.00078 0.00222 0.00006
Co2 0.00028 -0.00044 0.00006
Co3 0.00026 -0.00015 -0.00071
Co4 -0.03806 -0.05236 0.01439
Rb1 -0.00010 0.00120 -0.00070
Rb2 -0.00060 -0.00004 0.00055
Rb3 -0.00157 -0.00052 0.00372
Rb4 0.00015 -0.00023 0.00086
Cs1 0.00053 -0.00076 -0.00242
Cs2 0.00078 -0.00125 0.00224
Cs3 0.00101 -0.00026 0.00000
Cs4 0.00025 0.00144 0.00234
Tl1 -0.00230 -0.00039 -0.00176
Tl2 0.00058 0.00122 -0.00217
Tl3 -0.00217 0.00089 0.00063
Tl4 -0.00006 -0.00017 -0.00064

Cl14 moved by 0.00301 0.00767 -0.01254; energy -128232.701136
Cl1 0.00065 0.00042 -0.00161
Cl2 -0.00096 0.00013 -0.00106
Cl3 -0.00017 0.00022 0.00030
Cl4 0.00015 -0.00005 -0.00166
Cl5 0.00036 0.00097 0.00019
Cl6 0.00055 0.00020 -0.00006
Cl7 -0.00022 0.00159 0.00145
Cl8 -0.00075 0.00190 -0.00127
Cl9 0.00049 0.00034 0.00072
Cl10 -0.00032 -0.00076 0.00109
Cl11 0.00120 -0.00158 -0.00048
Cl12 -0.00009 0.00127 -0.00035
Cl13 0.00232 0.00542 -0.00563
Cl14 -0.05090 -0.06994 0.02307
Cl15 -0.00163 0.00347 0.00169
Cl16 -0.00048 -0.00110 0.00203
Cl17 -0.00074 -0.00065 -0.00151
Cl18 0.00482 0.00672 -0.00222
Cl19 0.00020 -0.00046 -0.00065
Cl20 0.00333 0.00035 0.00237
Cl21 -0.00075 -0.00086 0.00001
Cl22 0.00020 0.00034 -0.00033
Cl23 0.00079 0.00042 0.00026
Cl24 -0.00022 -0.00050 -0.00040
Co1 -0.00195 -0.00269 0.00106
Co2 0.00085 -0.00156 0.00161
Co3 -0.00137 0.00214 -0.00098
Co4 0.04123 0.05532 -0.01529
Rb1 -0.00009 -0.00102 -0.00051
Rb2 0.00012 0.00073 -0.00057
Rb3 0.00189 -0.00009 -0.00341
Rb4 0.00005 0.00005 0.00034
Cs1 -0.00090 -0.00199 -0.00202
Cs2 -0.00045 0.00093 -0.00076
Cs3 -0.00125 0.00054 -0.00140
Cs4 0.00011 0.00132 0.00209
Tl1 0.00150 -0.00219 0.00242
Tl2 0.00022 0.00138 0.00149
Tl3 0.00216 -0.00087 -0.00062
Tl4 0.00006 0.00016 0.00063

Cl20 moved by 0.01500 0.00004 0.00002; energy -128232.700763
Cl1 0.00220 -0.00164 0.00240
Cl2 -0.00023 -0.00104 -0.00003
Cl3 -0.00055 0.00031 0.00066
Cl4 0.00006 -0.00014 -0.00003
Cl5 0.00146 0.00064 0.00011
Cl6 -0.00017 0.00013 -0.00111
Cl7 0.00057 0.00237 0.00161
Cl8 0.00017 0.00042 0.00042
Cl9 0.00022 0.00019 0.00026
Cl10 0.00425 0.00203 0.00082
Cl11 0.00053 -0.00056 0.00072
Cl12 0.00037 -0.00054 -0.00064
Cl13 0.00222 -0.00192 0.00776
Cl14 0.00754 0.00461 0.00034
Cl15 0.00754 -0.00589 -0.00250
Cl16 -0.00117 -0.00080 0.00124
Cl17 -0.00001 0.00006 -0.00420
Cl18 0.00125 0.00109 0.00027
Cl19 0.00033 -0.00035 -0.00045
Cl20 -0.11353 0.01083 -0.03122
Cl21 0.00006 -0.00013 0.00000
Cl22 -0.00009 0.00027 0.00009
Cl23 0.00000 -0.00043 0.00011
Cl24 -0.00018 -0.00019 -0.00075
Co1 -0.00033 -0.00102 0.00007
Co2 0.00065 -0.00033 -0.00104
Co3 0.00029 0.00150 -0.00063
Co4 0.09062 -0.01115 0.02749
Rb1 0.00003 0.00105 -0.00090
Rb2 -0.00044 -0.00061 -0.00045
Rb3 -0.00088 -0.00041 0.00065
Rb4 0.00047 -0.00067 -0.00030
Cs1 0.00135 -0.00071 -0.00270
Cs2 0.00256 0.00181 -0.00018
Cs3 -0.00119 0.00151 -0.00019
Cs4 0.00035 0.00172 0.00283
Tl1 -0.00213 -0.00109 -0.00054
Tl2 0.00077 0.00067 -0.00125
Tl3 -0.00552 -0.00108 -0.00035
Tl4 0.00056 -0.00050 0.00160

Cl20 moved by -0.01500 -0.00004 -0.00002; energy -128232.700738
Cl1 -0.00118 0.00276 -0.00501
Cl2 -0.00054 -0.00010 -0.00009
Cl3 0.00043 -0.00014 -0.00013
Cl4 -0.00001 -0.00064 -0.00088
Cl5 -0.00008 0.00036 -0.00017
Cl6 0.00093 0.00100 0.00123
Cl7 -0.00074 -0.00061 0.00086
Cl8 -0.00150 0.00146 -0.00113
Cl9 0.00042 0.00014 0.00077
Cl10 -0.00402 -0.00208 0.00024
Cl11 0.00081 -0.00133 0.00000
Cl12 -0.00048 0.00064 -0.00041
Cl13 -0.00225 0.00270 -0.00684
Cl14 -0.00864 -0.00557 -0.00099
Cl15 -0.00742 0.00418 0.00003
Cl16 0.00016 -0.00035 0.00145
Cl17 -0.00063 -0.00038 0.00318
Cl18 -0.00024 -0.00019 0.00037
Cl19 -0.00021 0.00019 -0.00008
Cl20 0.11948 -0.01183 0.03360
Cl21 -0.00144 -0.00085 0.00006
Cl22 0.00038 -0.00034 0.00060
Cl23 0.00055 0.00029 0.00009
Cl24 -0.00011 0.00027 0.00004
Co1 -0.00083 0.00051 0.00104
Co2 0.00045 -0.00164 0.00271
Co3 -0.00138 0.00048 -0.00106
Co4 -0.09606 0.01283 -0.03125
Rb1 -0.00023 -0.00087 -0.00030
Rb2 -0.00004 0.00127 0.00041
Rb3 0.00134 -0.00025 -0.00061
Rb4 -0.00025 0.00051 0.00154
Cs1 -0.00170 -0.00201 -0.00177
Cs2 -0.00231 -0.00213 0.00161
Cs3 0.00100 -0.00126 -0.00123
Cs4 0.00001 0.00103 0.00160
Tl1 0.00133 -0.00150 0.00122
Tl2 0.00003 0.00192 0.00056
Tl3 0.00553 0.00104 0.00034
Tl4 -0.00055 0.00050 -0.00158

Cl20 moved by -0.00404 0.01445 -0.00002; energy -128232.701381
Cl1 -0.00124 0.00186 -0.00430
Cl2 -0.00040 -0.00015 -0.00081
Cl3 0.00024 -0.00004 -0.00002
Cl4 0.00005 -0.00028 -0.00042
Cl5 0.00053 0.00067 -0.00022
Cl6 0.00035 0.00024 0.00126
Cl7 0.00103 0.00198 0.00153
Cl8 -0.00114 0.00133 -0.00094
Cl9 0.00030 0.00061 0.00041
Cl10 -0.00108 -0.00158 0.00032
Cl11 0.00103 -0.00124 0.00075
Cl12 0.00013 0.00158 -0.00016
Cl13 -0.00265 -0.00010 -0.00491
Cl14 0.00087 -0.00199 -0.00009
Cl15 -0.00692 0.00208 -0.00012
Cl16 -0.00007 0.00137 0.00281
Cl17 -0.00046 -0.00073 0.00087
Cl18 0.00040 0.00092 0.00016
Cl19 -0.00033 0.00019 0.00005
Cl20 0.04233 -0.02197 0.01846
Cl21 -0.00093 -0.00066 0.00032
Cl22 0.00016 -0.00023 -0.00007
Cl23 0.00001 0.00065 0.00001
Cl24 -0.00017 0.00022 -0.00004
Co1 -0.00021 -0.00127 0.00045
Co2 0.00042 -0.00155 0.00239
Co3 -0.00085 0.00090 -0.00272
Co4 -0.03684 0.01195 -0.01249
Rb1 0.00014 -0.00109 -0.00020
Rb2 -0.00050 0.00004 -0.00004
Rb3 0.00051 -0.00002 0.00001
Rb4 0.00024 0.00145 0.00168
Cs1 0.00063 0.00137 -0.00449
Cs2 0.00050 0.00230 -0.00037
Cs3 0.00078 -0.00011 -0.00097
Cs4 0.00031 0.00101 0.00156
Tl1 0.00048 -0.00115 0.00073
Tl2 0.00002 0.00164 0.00009
Tl3 0.00240 -0.00007 -0.00012
Tl4 -0.00003 -0.00010 -0.00034

Cl20 moved by 0.00404 -0.01445 0.00002; energy -128232.701374
Cl1 0.00226 -0.00073 0.00167
Cl2 -0.00038 -0.00097 0.00072
Cl3 -0.00034 0.00024 0.00055
Cl4 0.00001 -0.00048 -0.00049
Cl5 0.00084 0.00032 0.00016
Cl6 0.00044 0.00089 -0.00117
Cl7 -0.00116 -0.00024 0.00094
Cl8 -0.00020 0.00054 0.00021
Cl9 0.00034 -0.00029 0.00062
Cl10 0.00119 0.00149 0.00074
Cl11 0.00031 -0.00063 -0.00002
Cl12 -0.00024 -0.00149 -0.00090
Cl13 0.00261 0.00083 0.00583
Cl14 -0.00184 0.00115 -0.00052
Cl15 0.00701 -0.00380 -0.00235
Cl16 -0.00093 -0.00257 -0.00015
Cl17 -0.00017 0.00041 -0.00194
Cl18 0.00063 -0.00003 0.00044
Cl19 0.00044 -0.00038 -0.00059
Cl20 -0.04228 0.02274 -0.01843
Cl21 -0.00045 -0.00032 -0.00027
Cl22 0.00013 0.00016 0.00077
Cl23 0.00056 -0.00080 0.00019
Cl24 -0.00012 -0.00014 -0.00066
Co1 -0.00099 0.00078 0.00067
Co2 0.00071 -0.00044 -0.00073
Co3 -0.00027 0.00108 0.00107
Co4 0.03731 -0.01184 0.01110
Rb1 -0.00034 0.00127 -0.00099
Rb2 0.00003 0.00062 0.00000
Rb3 -0.00004 -0.00064 0.00004
Rb4 -0.00003 -0.00164 -0.00046
Cs1 -0.00094 -0.00409 -0.00001
Cs2 -0.00032 -0.00275 0.00190
Cs3 -0.00097 0.00035 -0.00046
Cs4 0.00006 0.00174 0.00287
Tl1 -0.00129 -0.00144 -0.00006
Tl2 0.00078 0.00095 -0.00078
Tl3 -0.00239 0.00008 0.00012
Tl4 0.00003 0.00010 0.00036

Cl20 moved by -0.00301 -0.00767 0.01254; energy -128232.701394
Cl1 0.00242 -0.00084 0.00091
Cl2 -0.00052 -0.00104 0.00102
Cl3 0.00011 -0.00012 0.00064
Cl4 0.00018 -0.00025 -0.00033
Cl5 0.00042 0.00029 -0.00029
Cl6 0.00037 0.00160 0.00122
Cl7 -0.00056 0.00012 0.00074
Cl8 -0.00014 0.00045 0.00022
Cl9 0.00037 -0.00033 0.00070
Cl10 -0.00046 0.00014 0.00019
Cl11 0.00086 -0.00055 0.00049
Cl12 -0.00038 -0.00087 -0.00078
Cl13 0.00523 -0.00089 0.00664
Cl14 -0.00273 -0.00062 -0.00235
Cl15 0.00130 -0.00081 -0.00255
Cl16 -0.00045 -0.00074 0.00059
Cl17 -0.00228 -0.00035 0.00570
Cl18 0.00043 0.00007 0.00032
Cl19 -0.00065 0.00028 0.00011
Cl20 -0.01003 0.01651 -0.02902
Cl21 -0.00060 -0.00032 -0.00009
Cl22 -0.00005 -0.00121 0.00106
Cl23 0.00053 -0.00041 0.00006
Cl24 0.00012 0.00092 0.00027
Co1 -0.00092 0.00040 0.00064
Co2 0.00054 -0.00015 -0.00037
Co3 -0.00094 -0.00051 -0.00065
Co4 0.01241 -0.00526 0.00958
Rb1 -0.00035 0.00090 -0.00069
Rb2 -0.00017 0.00062 0.00004
Rb3 0.00046 -0.00040 0.00003
Rb4 0.00004 -0.00039 0.00204
Cs1 -0.00221 -0.00507 0.00244
Cs2 -0.00134 -0.00327 0.00333
Cs3 -0.00032 -0.00009 -0.00001
Cs4 0.00036 0.00110 0.00213
Tl1 -0.00137 -0.00156 -0.00012
Tl2 0.00040 0.00104 -0.00146
Tl3 0.00014 0.00054 0.00062
Tl4 -0.00018 0.00106 -0.00302

Cl20 moved by 0.00301 0.00767 -0.01254; energy -128232.701397
Cl1 -0.00138 0.00197 -0.00357
Cl2 -0.00025 -0.00009 -0.00112
Cl3 -0.00021 0.00031 -0.00011
Cl4 -0.00012 -0.00052 -0.00059
Cl5 0.00096 0.00070 0.00025
Cl6 0.00041 -0.00049 -0.00114
Cl7 0.00041 0.00161 0.00173
Cl8 -0.00120 0.00143 -0.00094
Cl9 0.00027 0.00066 0.00034
Cl10 0.00057 -0.00024 0.00087
Cl11 0.00049 -0.00133 0.00024
Cl12 0.00027 0.00094 -0.00029
Cl13 -0.00538 0.00167 -0.00577
Cl14 0.00176 -0.00024 0.00173
Cl15 -0.00108 -0.00096 0.00008
Cl16 -0.00055 -0.00040 0.00210
Cl17 0.00157 0.00004 -0.00661
Cl18 0.00058 0.00082 0.00029
Cl19 0.00074 -0.00046 -0.00064
Cl20 0.00903 -0.01625 0.02861
Cl21 -0.00077 -0.00066 0.00014
Cl22 0.00034 0.00112 -0.00036
Cl23 0.00003 0.00026 0.00014
Cl24 -0.00041 -0.00083 -0.00096
Co1 -0.00027 -0.00089 0.00047
Co2 0.00057 -0.00184 0.00204
Co3 -0.00017 0.00250 -0.00104
Co4 -0.01089 0.00560 -0.01043
Rb1 0.00016 -0.00071 -0.00051
Rb2 -0.00031 0.00004 -0.00009
Rb3 0.00002 -0.00027 0.00002
Rb4 0.00019 0.00023 -0.00080
Cs1 0.00205 0.00262 -0.00723
Cs2 0.00148 0.00270 -0.00174
Cs3 0.00008 0.00037 -0.00140
Cs4 0.00001 0.00166 0.00231
Tl1 0.00056 -0.00102 0.00079
Tl2 0.00041 0.00156 0.00078
Tl3 -0.00017 -0.00052 -0.00062
Tl4 0.00018 -0.00107 0.00301

Cl22 moved by 0.01500 0.00004 0.00002; energy -128232.701437
Cl1 0.00112 0.00058 -0.00163
Cl2 0.00263 -0.00229 -0.00006
Cl3 0.00519 0.00113 0.00048
Cl4 0.00060 -0.00027 -0.00024
Cl5 0.00089 0.00044 0.00010
Cl6 -0.00003 0.00013 -0.00018
Cl7 0.00012 0.00094 0.00145
Cl8 0.00455 0.00124 -0.00023
Cl9 -0.00068 0.00142 0.00447
Cl10 0.00028 -0.00012 0.00078
Cl11 0.00121 -0.00035 0.00008
Cl12 -0.00013 -0.00001 -0.00039
Cl13 0.00059 0.00134 -0.00086
Cl14 -0.00065 -0.00040 -0.00038
Cl15 -0.00008 -0.00076 -0.00161
Cl16 -0.00037 -0.00063 0.00062
Cl17 -0.00155 0.00326 -0.00412
Cl18 0.00089 0.00088 0.00077
Cl19 0.00234 -0.00484 -0.00186
Cl20 -0.00051 0.00001 -0.00042
Cl21 -0.00073 -0.00038 0.00050
Cl22 -0.02500 -0.01876 -0.00452
Cl23 0.00024 -0.00010 0.00039
Cl24 -0.00078 -0.00100 -0.00064
Co1 -0.00101 -0.00062 0.00000
Co2 -0.00252 0.00041 0.00115
Co3 -0.00126 0.00180 0.00020
Co4 0.00094 0.00024 0.00059
Rb1 -0.00043 0.00044 0.00091
Rb2 -0.00056 -0.00007 -0.00045
Rb3 0.00053 -0.00008 -0.00051
Rb4 -0.00040 -0.00057 0.00076
Cs1 0.00213 -0.00244 0.00070
Cs2 0.00235 0.00004 -0.00197
Cs3 -0.00010 -0.00010 -0.00068
Cs4 0.00045 0.00128 0.00209
Tl1 -0.00119 -0.00154 0.00035
Tl2 0.00006 -0.00007 -0.00026
Tl3 -0.00011 0.00008 -0.00064
Tl4 0.01098 0.01973 0.00522

Cl22 moved by -0.01500 -0.00004 -0.00002; energy -128232.701431
Cl1 -0.00010 0.00060 -0.00105
Cl2 -0.00331 0.00107 -0.00010
Cl3 -0.00522 -0.00095 0.00007
Cl4 -0.00057 -0.00053 -0.00068
Cl5 0.00048 0.00055 -0.00014
Cl6 0.00078 0.00103 0.00034
Cl7 -0.00029 0.00083 0.00100
Cl8 -0.00605 0.00064 -0.00046
Cl9 0.00129 -0.00112 -0.00347
Cl10 -0.00016 0.00004 0.00028
Cl11 0.00013 -0.00157 0.00062
Cl12 0.00002 0.00009 -0.00068
Cl13 -0.00063 -0.00056 0.00179
Cl14 -0.00036 -0.00052 -0.00027
Cl15 0.00025 -0.00101 -0.00084
Cl16 -0.00065 -0.00055 0.00205
Cl17 0.00087 -0.00362 0.00311
Cl18 0.00011 0.00003 -0.00012
Cl19 -0.00222 0.00476 0.00134
Cl20 -0.00004 0.00012 0.00023
Cl21 -0.00064 -0.00061 -0.00046
Cl22 0.02558 0.01848 0.00517
Cl23 0.00031 -0.00004 -0.00020
Cl24 0.00048 0.00108 -0.00006
Co1 -0.00013 0.00007 0.00110
Co2 0.00358 -0.00237 0.00055
Co3 0.00020 0.00017 -0.00189
Co4 0.00020 0.00030 -0.00169
Rb1 0.00022 -0.00026 -0.00211
Rb2 0.00009 0.00073 0.00040
Rb3 -0.00010 -0.00055 0.00051
Rb4 0.00060 0.00040 0.00044
Cs1 -0.00248 -0.00034 -0.00505
Cs2 -0.00210 -0.00032 0.00329
Cs3 -0.00014 0.00037 -0.00073
Cs4 -0.00008 0.00146 0.00234
Tl1 0.00040 -0.00103 0.00032
Tl2 0.00073 0.00266 -0.00043
Tl3 0.00011 -0.00009 0.00064
Tl4 -0.01116 -0.01946 -0.00516

Cl22 moved by -0.00404 0.01445 -0.00002; energy -128232.701119
Cl1 0.00032 0.00004 -0.00118
Cl2 -0.00402 0.00005 0.00004
Cl3 0.00281 -0.00133 -0.00001
Cl4 0.00129 0.00002 0.00019
Cl5 0.00048 0.00025 -0.00013
Cl6 0.00046 0.00226 -0.00024
Cl7 0.00034 0.00050 0.00146
Cl8 0.00000 0.00002 -0.00034
Cl9 0.00240 0.00125 0.01028
Cl10 -0.00024 -0.00003 0.00007
Cl11 0.00029 0.00132 -0.00067
Cl12 -0.00002 0.00066 -0.00013
Cl13 0.00098 0.00157 -0.00184
Cl14 -0.00042 -0.00042 -0.00070
Cl15 -0.00047 -0.00063 -0.00206
Cl16 -0.00085 -0.00039 0.00243
Cl17 0.00331 0.00972 -0.01212
Cl18 0.00108 0.00070 0.00120
Cl19 -0.00826 0.00912 0.00294
Cl20 0.00009 -0.00003 -0.00136
Cl21 -0.00098 0.00061 0.00010
Cl22 -0.01145 -0.07361 -0.00805
Cl23 0.00006 0.00006 0.00104
Cl24 -0.00099 -0.00299 -0.00097
Co1 -0.00115 -0.00039 -0.00095
Co2 0.00072 0.00181 0.00074
Co3 0.00108 -0.00270 -0.00252
Co4 0.00073 0.00012 0.00202
Rb1 0.00024 0.00153 -0.00038
Rb2 -0.00087 -0.00001 -0.00040
Rb3 -0.00022 0.00204 -0.00059
Rb4 -0.00103 -0.00067 0.00068
Cs1 -0.00121 0.00031 -0.00275
Cs2 0.00018 0.00125 -0.00002
Cs3 -0.00003 -0.00075 -0.00115
Cs4 0.00052 -0.00049 0.00182
Tl1 -0.00043 -0.00165 0.00083
Tl2 -0.00132 -0.00257 -0.00001
Tl3 0.00023 -0.00049 0.00017
Tl4 0.01636 0.05393 0.01254

Cl22 moved by 0.00404 -0.01445 0.00002; energy -128232.701135
Cl1 0.00071 0.00114 -0.00148
Cl2 0.00336 -0.00120 -0.00019
Cl3 -0.00295 0.00145 0.00053
Cl4 -0.00128 -0.00081 -0.00111
Cl5 0.00090 0.00075 0.00007
Cl6 0.00029 -0.00110 0.00039
Cl7 -0.00050 0.00127 0.00100
Cl8 -0.00129 0.00190 -0.00036
Cl9 -0.00174 -0.00097 -0.00911
Cl10 0.00036 -0.00006 0.00099
Cl11 0.00103 -0.00326 0.00138
Cl12 -0.00009 -0.00057 -0.00093
Cl13 -0.00104 -0.00079 0.00278
Cl14 -0.00060 -0.00050 0.00005
Cl15 0.00063 -0.00113 -0.00040
Cl16 -0.00017 -0.00079 0.00025
Cl17 -0.00387 -0.00989 0.01080
Cl18 -0.00007 0.00023 -0.00055
Cl19 0.00816 -0.00902 -0.00340
Cl20 -0.00063 0.00016 0.00116
Cl21 -0.00039 -0.00161 -0.00007
Cl22 0.01040 0.07024 0.00784
Cl23 0.00049 -0.00019 -0.00085
Cl24 0.00066 0.00294 0.00024
Co1 0.00001 -0.00016 0.00205
Co2 0.00032 -0.00379 0.00093
Co3 -0.00213 0.00465 0.00081
Co4 0.00042 0.00043 -0.00312
Rb1 -0.00045 -0.00135 -0.00079
Rb2 0.00040 0.00067 0.00036
Rb3 0.00063 -0.00265 0.00056
Rb4 0.00122 0.00050 0.00052
Cs1 0.00089 -0.00310 -0.00158
Cs2 0.00006 -0.00152 0.00142
Cs3 -0.00021 0.00102 -0.00026
Cs4 -0.00016 0.00323 0.00261
Tl1 -0.00036 -0.00093 -0.00015
Tl2 0.00214 0.00516 -0.00067
Tl3 -0.00023 0.00049 -0.00015
Tl4 -0.01490 -0.05081 -0.01157

Cl22 moved by -0.00301 -0.00767 0.01254; energy -128232.701369
Cl1 0.00028 0.00084 -0.00157
Cl2 0.00004 -0.00018 -0.00075
Cl3 -0.00212 0.00031 -0.00046
Cl4 -0.00060 -0.00062 -0.00074
Cl5 0.00091 0.00058 0.00029
Cl6 0.00028 -0.00016 0.00008
Cl7 -0.00011 0.00105 0.00150
Cl8 -0.00265 0.00133 -0.00082
Cl9 0.00174 0.00361 0.00222
Cl10 0.00047 -0.00025 0.00108
Cl11 0.00064 -0.00188 0.00069
Cl12 0.00016 0.00030 -0.00049
Cl13 -0.00145 -0.00159 0.00269
Cl14 -0.00049 -0.00077 0.00041
Cl15 0.00042 -0.00119 -0.00043
Cl16 -0.00054 -0.00048 0.00171
Cl17 -0.00347 -0.01173 0.00769
Cl18 0.00061 0.00083 0.00028
Cl19 0.00196 -0.00152 -0.00172
Cl20 -0.00059 -0.00029 0.00109
Cl21 -0.00046 -0.00106 -0.00010
Cl22 0.01044 0.03619 -0.01644
Cl23 0.00007 0.00006 0.00014
Cl24 0.00027 0.00138 -0.00087
Co1 -0.00038 -0.00053 0.00073
Co2 0.00141 -0.00247 0.00140
Co3 -0.00072 0.00229 -0.00081
Co4 0.00055 0.00081 -0.00291
Rb1 0.00121 -0.00082 -0.00187
Rb2 -0.00042 0.00018 0.00003
Rb3 -0.00020 -0.00142 0.00079
Rb4 0.00106 0.00052 0.00056
Cs1 0.00163 -0.00303 0.00095
Cs2 -0.00217 -0.00097 0.00475
Cs3 0.00004 0.00011 -0.00096
Cs4 -0.00005 0.00246 0.00256
Tl1 -0.00004 -0.00102 0.00036
Tl2 0.00104 0.00278 0.00013
Tl3 -0.00067 0.00000 -0.00064
Tl4 -0.00806 -0.02364 -0.00056

Cl22 moved by 0.00301 0.00767 -0.01254; energy -128232.701359
Cl1 0.00075 0.00034 -0.00110
Cl2 -0.00079 -0.00095 0.00060
Cl3 0.00197 -0.00018 0.00100
Cl4 0.00063 -0.00018 -0.00018
Cl5 0.00047 0.00041 -0.00034
Cl6 0.00046 0.00130 0.00007
Cl7 -0.00006 0.00072 0.00095
Cl8 0.00131 0.00059 0.00012
Cl9 -0.00109 -0.00325 -0.00126
Cl10 -0.00035 0.00017 -0.00001
Cl11 0.00070 -0.00004 0.00002
Cl12 -0.00027 -0.00021 -0.00058
Cl13 0.00137 0.00232 -0.00172
Cl14 -0.00052 -0.00016 -0.00106
Cl15 -0.00026 -0.00057 -0.00202
Cl16 -0.00048 -0.00070 0.00095
Cl17 0.00292 0.01170 -0.00888
Cl18 0.00040 0.00009 0.00037
Cl19 -0.00180 0.00133 0.00117
Cl20 0.00005 0.00042 -0.00127
Cl21 -0.00091 0.00006 0.00015
Cl22 -0.01049 -0.03668 0.01701
Cl23 0.00048 -0.00019 0.00005
Cl24 -0.00056 -0.00129 0.00018
Co1 -0.00076 -0.00002 0.00037
Co2 -0.00034 0.00049 0.00027
Co3 -0.00035 -0.00031 -0.00086
Co4 0.00060 -0.00026 0.00181
Rb1 -0.00141 0.00098 0.00068
Rb2 -0.00005 0.00048 -0.00007
Rb3 0.00061 0.00081 -0.00080
Rb4 -0.00087 -0.00069 0.00064
Cs1 -0.00186 0.00017 -0.00519
Cs2 0.00255 0.00067 -0.00357
Cs3 -0.00028 0.00017 -0.00045
Cs4 0.00042 0.00028 0.00187
Tl1 -0.00074 -0.00156 0.00033
Tl2 -0.00023 -0.00019 -0.00080
Tl3 0.00068 -0.00001 0.00064
Tl4 0.00814 0.02393 0.00093

Co1 moved by 0.01500 0.00004 0.00002; energy -128232.700409
Cl1 0.00142 0.00185 -0.00113
Cl2 -0.00044 0.00016 0.00155
Cl3 0.00020 0.00034 0.00043
Cl4 0.00703 0.00193 -0.00458
Cl5 -0.00031 0.00066 0.00062
Cl6 -0.00014 0.00115 -0.00008
Cl7 0.01496 -0.01930 -0.01088
Cl8 0.00005 0.00086 -0.00058
Cl9 0.00095 0.00036 -0.00014
Cl10 -0.00058 0.00068 0.00089
Cl11 0.00096 -0.00074 0.00011
Cl12 -0.00312 -0.00029 -0.00079
Cl13 0.00024 -0.00002 0.00000
Cl14 -0.00181 -0.00188 0.00013
Cl15 -0.00112 -0.00195 -0.00159
Cl16 -0.00149 0.00037 -0.00024
Cl17 -0.00041 -0.00050 -0.00042
Cl18 0.04267 0.04935 -0.00824
Cl19 0.00016 -0.00020 -0.00080
Cl20 -0.00003 0.00053 -0.00014
Cl21 -0.00171 -0.00029 -0.00043
Cl22 -0.00029 -0.00077 0.00002
Cl23 0.09030 -0.01188 0.02762
Cl24 0.00022 0.00030 -0.00013
Co1 -0.16048 -0.01850 -0.00282
Co2 -0.00034 -0.00238 -0.00023
Co3 -0.00065 0.00037 0.00052
Co4 0.00073 0.00172 -0.00033
Rb1 0.00133 0.00160 0.00231
Rb2 0.00134 0.00076 -0.00256
Rb3 0.00034 0.00162 0.00129
Rb4 -0.00080 -0.00085 0.00175
Cs1 -0.00057 -0.00175 -0.00371
Cs2 0.00290 -0.00169 0.00037
Cs3 -0.00265 -0.00263 0.00010
Cs4 0.00308 0.00406 -0.00079
Tl1 -0.00051 -0.00142 -0.00058
Tl2 0.00114 0.00000 0.00348
Tl3 0.00722 -0.00194 -0.00062
Tl4 0.00021 0.00030 0.00062

Co1 moved by -0.01500 -0.00004 -0.00002; energy -128232.700399
Cl1 -0.00042 -0.00070 -0.00156
Cl2 -0.00033 -0.00131 -0.00169
Cl3 -0.00030 -0.00018 0.00010
Cl4 -0.00690 -0.00249 0.00311
Cl5 0.00169 0.00034 -0.00067
Cl6 0.00090 -0.00001 0.00019
Cl7 -0.01494 0.02032 0.01296
Cl8 -0.00139 0.00104 -0.00013
Cl9 -0.00031 -0.00003 0.00118
Cl10 0.00069 -0.00079 0.00017
Cl11 0.00039 -0.00115 0.00061
Cl12 0.00300 0.00040 -0.00026
Cl13 -0.00029 0.00080 0.00090
Cl14 0.00081 0.00098 -0.00077
Cl15 0.00128 0.00022 -0.00087
Cl16 0.00049 -0.00154 0.00292
Cl17 -0.00023 0.00017 -0.00061
Cl18 -0.04075 -0.04618 0.00846
Cl19 -0.00005 0.00004 0.00027
Cl20 -0.00052 -0.00039 -0.00005
Cl21 0.00034 -0.00069 0.00048
Cl22 0.00058 0.00069 0.00067
Cl23 -0.09639 0.01289 -0.03006
Cl24 -0.00052 -0.00023 -0.00057
Co1 0.16488 0.01510 0.00794
Co2 0.00145 0.00040 0.00191
Co3 -0.00044 0.00160 -0.00220
Co4 0.00044 -0.00121 -0.00078
Rb1 -0.00154 -0.00143 -0.00352
Rb2 -0.00182 -0.00009 0.00251
Rb3 0.00014 -0.00228 -0.00125
Rb4 0.00099 0.00069 -0.00056
Cs1 0.00021 -0.00100 -0.00072
Cs2 -0.00267 0.00142 0.00104
Cs3 0.00243 0.00291 -0.00151
Cs4 -0.00274 -0.00133 0.00525
Tl1 -0.00028 -0.00119 0.00124
Tl2 -0.00036 0.00259 -0.00413
Tl3 -0.00729 0.00190 0.00060
Tl4 -0.00021 -0.00030 -0.00062

Co1 moved by -0.00404 0.01445 -0.00002; energy -128232.700630
Cl1 0.00150 -0.00151 -0.00258
Cl2 -0.00006 0.00010 -0.00141
Cl3 0.00010 -0.00025 0.00005
Cl4 0.00066 0.01446 -0.02205
Cl5 0.00249 0.00109 -0.00155
Cl6 0.00057 -0.00014 0.00050
Cl7 -0.01605 0.04454 0.02391
Cl8 -0.00037 0.00143 -0.00204
Cl9 0.00025 0.00067 0.00098
Cl10 0.00095 -0.00358 -0.00003
Cl11 0.00103 -0.00110 0.00101
Cl12 0.00220 0.00358 0.00018
Cl13 -0.00012 0.00032 0.00082
Cl14 -0.00151 -0.00256 0.00055
Cl15 0.00072 -0.00086 -0.00129
Cl16 -0.00016 -0.00089 0.00227
Cl17 -0.00068 -0.00066 -0.00037
Cl18 0.03565 0.05484 -0.00825
Cl19 0.00005 -0.00039 -0.00006
Cl20 -0.00108 -0.00128 -0.00026
Cl21 0.00105 -0.00116 0.00127
Cl22 -0.00007 -0.00005 -0.00007
Cl23 -0.03670 0.01172 -0.01153
Cl24 -0.00027 -0.00019 0.00010
Co1 0.02560 -0.12985 0.02548
Co2 -0.00049 -0.00066 0.00352
Co3 -0.00084 0.00167 -0.00213
Co4 0.00195 0.00175 -0.00071
Rb1 -0.00065 -0.00096 -0.00158
Rb2 0.00062 -0.00114 -0.00185
Rb3 0.00049 0.00302 0.00099
Rb4 0.00032 0.00389 -0.00173
Cs1 0.00049 -0.00048 0.00037
Cs2 0.00016 0.00064 0.00102
Cs3 -0.00159 0.00385 -0.00408
Cs4 0.00066 0.00040 0.00287
Tl1 -0.00033 -0.00243 -0.00082
Tl2 -0.00137 -0.00064 -0.00121
Tl3 -0.01514 0.00207 0.00010
Tl4 -0.00004 0.00071 -0.00040

Co1 moved by 0.00404 -0.01445 0.00002; energy -128232.700620
Cl1 -0.00048 0.00265 -0.00013
Cl2 -0.00070 -0.00122 0.00129
Cl3 -0.00019 0.00042 0.00047
Cl4 -0.00070 -0.01498 0.02132
Cl5 -0.00112 -0.00010 0.00149
Cl6 0.00021 0.00128 -0.00038
Cl7 0.01795 -0.04599 -0.02359
Cl8 -0.00098 0.00045 0.00130
Cl9 0.00039 -0.00034 0.00005
Cl10 -0.00084 0.00346 0.00109
Cl11 0.00031 -0.00079 -0.00029
Cl12 -0.00232 -0.00349 -0.00124
Cl13 0.00007 0.00046 0.00009
Cl14 0.00050 0.00167 -0.00118
Cl15 -0.00056 -0.00088 -0.00117
Cl16 -0.00084 -0.00027 0.00041
Cl17 0.00005 0.00033 -0.00067
Cl18 -0.03259 -0.05229 0.00846
Cl19 0.00005 0.00022 -0.00048
Cl20 0.00053 0.00142 0.00007
Cl21 -0.00244 0.00017 -0.00122
Cl22 0.00036 -0.00003 0.00076
Cl23 0.03667 -0.01223 0.01154
Cl24 -0.00002 0.00027 -0.00080
Co1 -0.03022 0.13104 -0.02175
Co2 0.00158 -0.00131 -0.00180
Co3 -0.00027 0.00030 0.00044
Co4 -0.00078 -0.00123 -0.00040
Rb1 0.00046 0.00115 0.00039
Rb2 -0.00110 0.00180 0.00181
Rb3 0.00000 -0.00368 -0.00095
Rb4 -0.00012 -0.00410 0.00295
Cs1 -0.00085 -0.00227 -0.00481
Cs2 0.00007 -0.00093 0.00038
Cs3 0.00134 -0.00355 0.00263
Cs4 -0.00028 0.00237 0.00155
Tl1 -0.00046 -0.00018 0.00149
Tl2 0.00215 0.00324 0.00052
Tl3 0.01515 -0.00208 -0.00011
Tl4 0.00003 -0.00071 0.00042

Co1 moved by -0.00301 -0.00767 0.01254; energy -128232.700523
Cl1 -0.00032 0.00115 0.00017
Cl2 0.00042 -0.00210 0.00002
Cl3 0.00052 -0.00012 -0.00016
Cl4 -0.00838 -0.03131 0.07506
Cl5 0.00080 -0.00052 -0.00103
Cl6 -0.00026 0.00146 -0.00126
Cl7 -0.00255 0.00099 0.00671
Cl8 -0.00077 -0.00089 -0.00015
Cl9 0.00000 0.00066 -0.00376
Cl10 0.00066 0.00043 -0.00012
Cl11 -0.00117 0.00029 -0.00094
Cl12 0.00019 -0.00179 -0.00007
Cl13 -0.00058 0.00030 -0.00087
Cl14 0.00046 0.00131 -0.00133
Cl15 0.00025 -0.00093 -0.00115
Cl16 -0.00052 -0.00037 0.00051
Cl17 0.00008 0.00050 -0.00005
Cl18 -0.03810 -0.05249 0.01504
Cl19 -0.00058 0.00051 -0.00025
Cl20 -0.00034 0.00042 -0.00013
Cl21 -0.00079 -0.00018 0.00150
Cl22 -0.00004 -0.00121 -0.00012
Cl23 0.01246 -0.00565 0.01032
Cl24 0.00074 0.00256 -0.00127
Co1 0.03508 0.09350 -0.11201
Co2 0.00037 0.00127 -0.00042
Co3 0.00074 -0.00028 0.00017
Co4 0.00000 -0.00111 0.00062
Rb1 0.00053 0.00063 0.00009
Rb2 -0.00226 0.00000 0.00299
Rb3 0.00023 -0.00292 -0.00145
Rb4 0.00097 -0.00401 -0.00024
Cs1 -0.00039 -0.00057 -0.00142
Cs2 -0.00074 -0.00060 0.00013
Cs3 0.00204 -0.00288 0.00201
Cs4 -0.00338 0.00035 0.00151
Tl1 -0.00148 0.00144 0.00650
Tl2 0.00754 0.00294 0.00110
Tl3 -0.00093 0.00139 0.00029
Tl4 -0.00051 -0.00218 0.00343

Co1 moved by 0.00301 0.00767 -0.01254; energy -128232.700527
Cl1 0.00132 0.00002 -0.00285
Cl2 -0.00118 0.00096 -0.00015
Cl3 -0.00063 0.00029 0.00069
Cl4 0.00817 0.02851 -0.06973
Cl5 0.00057 0.00152 0.00098
Cl6 0.00103 -0.00032 0.00137
Cl7 0.00219 0.00111 -0.00398
Cl8 -0.00057 0.00277 -0.00057
Cl9 0.00065 -0.00033 0.00487
Cl10 -0.00054 -0.00053 0.00118
Cl11 0.00251 -0.00217 0.00166
Cl12 -0.00031 0.00189 -0.00099
Cl13 0.00053 0.00048 0.00177
Cl14 -0.00147 -0.00221 0.00070
Cl15 -0.00009 -0.00082 -0.00131
Cl16 -0.00048 -0.00078 0.00217
Cl17 -0.00072 -0.00083 -0.00098
Cl18 0.04107 0.05579 -0.01424
Cl19 0.00069 -0.00067 -0.00028
Cl20 -0.00021 -0.00028 -0.00006
Cl21 -0.00058 -0.00081 -0.00144
Cl22 0.00034 0.00114 0.00083
Cl23 -0.01139 0.00531 -0.00979
Cl24 -0.00104 -0.00250 0.00057
Co1 -0.03824 -0.09458 0.10610
Co2 0.00073 -0.00325 0.00210
Co3 -0.00184 0.00225 -0.00186
Co4 0.00117 0.00163 -0.00173
Rb1 -0.00073 -0.00046 -0.00128
Rb2 0.00180 0.00067 -0.00303
Rb3 0.00024 0.00225 0.00149
Rb4 -0.00077 0.00381 0.00143
Cs1 0.00003 -0.00218 -0.00300
Cs2 0.00098 0.00031 0.00127
Cs3 -0.00230 0.00319 -0.00343
Cs4 0.00371 0.00240 0.00292
Tl1 0.00068 -0.00405 -0.00582
Tl2 -0.00672 -0.00034 -0.00178
Tl3 0.00087 -0.00138 -0.00029
Tl4 0.00051 0.00220 -0.00348

Co2 moved by 0.01500 0.00004 0.00002; energy -128232.700411
Cl1 0.00824 0.00454 -0.00974
Cl2 0.03641 0.04034 -0.00367
Cl3 0.01775 -0.02259 -0.01402
Cl4 0.00058 0.00090 0.00002
Cl5 0.00148 0.00049 -0.00071
Cl6 -0.00056 -0.00027 0.00013
Cl7 0.00014 0.00114 0.00145
Cl8 0.09600 -0.01619 0.02837
Cl9 -0.00083 0.00034 0.00106
Cl10 0.00036 0.00001 0.00038
Cl11 0.00117 -0.00023 0.00022
Cl12 -0.00052 -0.00071 -0.00088
Cl13 -0.00030 0.00173 -0.00094
Cl14 -0.00080 0.00000 -0.00044
Cl15 0.00019 -0.00103 -0.00182
Cl16 -0.00029 -0.00092 0.00102
Cl17 -0.00147 0.00006 -0.00080
Cl18 0.00024 0.00120 0.00168
Cl19 -0.00140 -0.00103 -0.00059
Cl20 -0.00018 -0.00005 -0.00017
Cl21 -0.00084 -0.00077 0.00018
Cl22 -0.00290 -0.00067 0.00027
Cl23 0.00112 -0.00014 -0.00020
Cl24 -0.00088 0.00150 0.00014
Co1 -0.00149 -0.00159 -0.00069
Co2 -0.16318 -0.00295 -0.00427
Co3 -0.00080 0.00210 -0.00060
Co4 0.00049 -0.00006 0.00076
Rb1 0.00141 0.00141 0.00214
Rb2 -0.00066 -0.00026 -0.00171
Rb3 0.00320 0.00194 -0.00268
Rb4 -0.00082 -0.00092 0.00198
Cs1 0.00128 -0.00061 -0.00464
Cs2 0.00261 -0.00037 0.00505
Cs3 -0.00016 -0.00013 -0.00146
Cs4 0.00036 0.00297 0.00317
Tl1 -0.00611 -0.00737 0.00249
Tl2 0.00234 -0.00025 -0.00041
Tl3 0.00030 0.00050 0.00055
Tl4 0.00853 -0.00203 -0.00062

Co2 moved by -0.01500 -0.00004 -0.00002; energy -128232.700420
Cl1 -0.00744 -0.00361 0.00767
Cl2 -0.03794 -0.04348 0.00380
Cl3 -0.01819 0.02374 0.01514
Cl4 -0.00052 -0.00167 -0.00092
Cl5 -0.00010 0.00049 0.00066
Cl6 0.00133 0.00139 -0.00002
Cl7 -0.00031 0.00061 0.00101
Cl8 -0.09103 0.01633 -0.02650
Cl9 0.00147 -0.00002 -0.00002
Cl10 -0.00024 -0.00010 0.00068
Cl11 0.00018 -0.00165 0.00051
Cl12 0.00042 0.00081 -0.00018
Cl13 0.00025 -0.00096 0.00185
Cl14 -0.00022 -0.00090 -0.00017
Cl15 -0.00003 -0.00071 -0.00065
Cl16 -0.00071 -0.00024 0.00167
Cl17 0.00083 -0.00040 -0.00024
Cl18 0.00078 -0.00029 -0.00105
Cl19 0.00149 0.00084 0.00006
Cl20 -0.00038 0.00019 -0.00003
Cl21 -0.00053 -0.00022 -0.00014
Cl22 0.00320 0.00059 0.00042
Cl23 -0.00056 -0.00001 0.00040
Cl24 0.00059 -0.00139 -0.00084
Co1 0.00030 0.00107 0.00179
Co2 0.15923 0.00394 0.00195
Co3 -0.00031 -0.00011 -0.00108
Co4 0.00070 0.00058 -0.00187
Rb1 -0.00160 -0.00123 -0.00333
Rb2 0.00018 0.00092 0.00166
Rb3 -0.00270 -0.00258 0.00269
Rb4 0.00102 0.00073 -0.00077
Cs1 -0.00165 -0.00215 0.00022
Cs2 -0.00239 0.00008 -0.00369
Cs3 -0.00008 0.00042 0.00006
Cs4 0.00001 -0.00021 0.00126
Tl1 0.00528 0.00478 -0.00182
Tl2 -0.00153 0.00284 -0.00026
Tl3 -0.00030 -0.00050 -0.00055
Tl4 -0.00847 0.00207 0.00064

Co2 moved by -0.00404 0.01445 -0.00002; energy -128232.700534
Cl1 0.00235 0.01802 -0.02955
Cl2 0.03081 0.04970 -0.00491
Cl3 -0.02175 0.04749 0.02732
Cl4 0.00113 -0.00210 -0.00158
Cl5 0.00042 0.00121 0.00049
Cl6 -0.00022 -0.00099 0.00067
Cl7 0.00007 0.00047 0.00111
Cl8 -0.04443 0.01577 -0.01379
Cl9 0.00237 0.00061 -0.00111
Cl10 -0.00019 -0.00034 0.00130
Cl11 -0.00010 -0.00271 0.00039
Cl12 -0.00025 -0.00011 -0.00076
Cl13 0.00125 0.00015 0.00147
Cl14 -0.00047 -0.00099 0.00011
Cl15 -0.00003 -0.00111 -0.00096
Cl16 -0.00072 -0.00060 0.00132
Cl17 0.00155 -0.00083 0.00045
Cl18 0.00081 0.00111 -0.00079
Cl19 0.00054 0.00002 -0.00038
Cl20 0.00033 -0.00027 0.00082
Cl21 -0.00110 -0.00122 0.00034
Cl22 0.00229 0.00330 0.00092
Cl23 0.00055 0.00000 -0.00140
Cl24 0.00085 -0.00378 -0.00089
Co1 -0.00169 0.00005 0.00313
Co2 0.04247 -0.13826 0.02727
Co3 0.00057 0.00222 -0.00072
Co4 0.00002 0.00087 -0.00219
Rb1 -0.00072 -0.00107 -0.00165
Rb2 0.00042 0.00139 0.00262
Rb3 0.00112 -0.00132 0.00062
Rb4 0.00002 0.00426 -0.00174
Cs1 0.00053 -0.00275 -0.00391
Cs2 -0.00051 -0.00279 0.00088
Cs3 -0.00019 0.00018 -0.00136
Cs4 0.00043 0.00464 0.00304
Tl1 -0.00341 0.00463 -0.00558
Tl2 0.00005 0.00254 -0.00037
Tl3 0.00006 0.00076 -0.00060
Tl4 -0.01522 0.00182 -0.00004

Co2 moved by 0.00404 -0.01445 0.00002; energy -128232.700577
Cl1 -0.00123 -0.01713 0.02656
Cl2 -0.03361 -0.05262 0.00512
Cl3 0.01937 -0.04432 -0.02459
Cl4 -0.00109 0.00135 0.00068
Cl5 0.00096 -0.00023 -0.00053
Cl6 0.00099 0.00211 -0.00057
Cl7 -0.00024 0.00127 0.00137
Cl8 0.04420 -0.01360 0.01343
Cl9 -0.00173 -0.00029 0.00216
Cl10 0.00030 0.00025 -0.00024
Cl11 0.00144 0.00082 0.00034
Cl12 0.00014 0.00020 -0.00030
Cl13 -0.00131 0.00061 -0.00056
Cl14 -0.00055 0.00009 -0.00073
Cl15 0.00019 -0.00063 -0.00150
Cl16 -0.00027 -0.00055 0.00137
Cl17 -0.00218 0.00050 -0.00150
Cl18 0.00020 -0.00022 0.00141
Cl19 -0.00045 -0.00021 -0.00015
Cl20 -0.00089 0.00042 -0.00102
Cl21 -0.00028 0.00023 -0.00029
Cl22 -0.00200 -0.00338 -0.00022
Cl23 0.00001 -0.00014 0.00161
Cl24 -0.00114 0.00389 0.00020
Co1 0.00052 -0.00057 -0.00206
Co2 -0.03829 0.13501 -0.02825
Co3 -0.00167 -0.00023 -0.00098
Co4 0.00116 -0.00035 0.00109
Rb1 0.00052 0.00125 0.00044
Rb2 -0.00090 -0.00072 -0.00266
Rb3 -0.00065 0.00064 -0.00057
Rb4 0.00017 -0.00441 0.00292
Cs1 -0.00089 0.00000 -0.00053
Cs2 0.00077 0.00251 0.00054
Cs3 -0.00006 0.00011 -0.00005
Cs4 -0.00007 -0.00189 0.00140
Tl1 0.00262 -0.00726 0.00632
Tl2 0.00077 0.00006 -0.00031
Tl3 -0.00005 -0.00076 0.00059
Tl4 0.01522 -0.00181 0.00005

Co2 moved by -0.00301 -0.00767 0.01254; energy -128232.700479
Cl1 -0.01006 -0.03466 0.08304
Cl2 -0.03579 -0.05025 0.00991
Cl3 -0.00394 0.00264 0.00715
Cl4 -0.00062 0.00015 0.00114
Cl5 0.00058 0.00133 -0.00432
Cl6 0.00091 0.00173 -0.00059
Cl7 0.00042 0.00076 0.00070
Cl8 0.01623 -0.00624 0.01077
Cl9 0.00017 -0.00032 -0.00005
Cl10 0.00112 0.00279 -0.00072
Cl11 0.00060 -0.00048 0.00048
Cl12 -0.00020 -0.00099 -0.00124
Cl13 -0.00092 0.00024 -0.00033
Cl14 -0.00055 -0.00004 -0.00112
Cl15 -0.00040 -0.00028 -0.00128
Cl16 -0.00082 -0.00080 0.00062
Cl17 -0.00049 0.00007 0.00094
Cl18 0.00138 -0.00125 0.00012
Cl19 0.00041 -0.00017 0.00001
Cl20 -0.00220 0.00120 -0.00158
Cl21 -0.00014 0.00061 0.00022
Cl22 0.00031 -0.00161 0.00069
Cl23 0.00003 -0.00167 0.00027
Cl24 0.00045 0.00038 -0.00072
Co1 -0.00060 0.00209 -0.00061
Co2 0.03249 0.09565 -0.11642
Co3 -0.00086 0.00013 -0.00033
Co4 0.00206 -0.00074 0.00066
Rb1 0.00049 0.00061 0.00012
Rb2 -0.00049 0.00096 0.00062
Rb3 -0.00450 -0.00122 -0.00046
Rb4 0.00159 -0.00472 -0.00032
Cs1 -0.00196 -0.00196 0.00059
Cs2 0.00391 0.00252 0.00035
Cs3 -0.00062 0.00101 0.00338
Cs4 0.00006 -0.00074 0.00104
Tl1 0.00388 -0.00569 0.00428
Tl2 0.00011 0.00053 -0.00072
Tl3 -0.00082 -0.00272 0.00386
Tl4 -0.00124 0.00117 -0.00015

Co2 moved by 0.00301 0.00767 -0.01254; energy -128232.700412
Cl1 0.01174 0.03849 -0.09279
Cl2 0.03344 0.04705 -0.01032
Cl3 0.00406 -0.00280 -0.00691
Cl4 0.00067 -0.00093 -0.00205
Cl5 0.00079 -0.00034 0.00420
Cl6 -0.00014 -0.00060 0.00071
Cl7 -0.00057 0.00098 0.00176
Cl8 -0.01791 0.00835 -0.01184
Cl9 0.00046 0.00064 0.00109
Cl10 -0.00101 -0.00287 0.00178
Cl11 0.00074 -0.00140 0.00024
Cl12 0.00008 0.00107 0.00016
Cl13 0.00087 0.00053 0.00125
Cl14 -0.00047 -0.00086 0.00050
Cl15 0.00055 -0.00146 -0.00118
Cl16 -0.00018 -0.00036 0.00208
Cl17 -0.00015 -0.00039 -0.00198
Cl18 -0.00037 0.00216 0.00050
Cl19 -0.00030 0.00000 -0.00054
Cl20 0.00165 -0.00106 0.00139
Cl21 -0.00124 -0.00160 -0.00018
Cl22 -0.00001 0.00153 0.00001
Cl23 0.00052 0.00154 -0.00007
Cl24 -0.00075 -0.00028 0.00003
Co1 -0.00058 -0.00261 0.00172
Co2 -0.03043 -0.09810 0.12611
Co3 -0.00024 0.00184 -0.00137
Co4 -0.00089 0.00126 -0.00177
Rb1 -0.00069 -0.00043 -0.00133
Rb2 0.00001 -0.00029 -0.00068
Rb3 0.00500 0.00056 0.00050
Rb4 -0.00140 0.00457 0.00152
Cs1 0.00158 -0.00080 -0.00502
Cs2 -0.00367 -0.00281 0.00107
Cs3 0.00038 -0.00073 -0.00480
Cs4 0.00030 0.00350 0.00341
Tl1 -0.00465 0.00306 -0.00360
Tl2 0.00069 0.00207 0.00005
Tl3 0.00082 0.00270 -0.00382
Tl4 0.00129 -0.00118 0.00015

Rb1 moved by 0.01500 0.00004 0.00002; energy -128232.701429
Cl1 0.00036 0.00060 -0.00166
Cl2 -0.00088 -0.00078 -0.00020
Cl3 -0.00181 0.00058 0.00039
Cl4 -0.00006 -0.00046 -0.00105
Cl5 0.00818 0.00154 0.00186
Cl6 0.00061 0.00075 0.00006
Cl7 -0.00176 0.00137 0.00129
Cl8 -0.00012 0.00140 0.00089
Cl9 0.00851 0.00245 0.00265
Cl10 -0.00050 -0.00130 0.00064
Cl11 0.00065 -0.00070 0.00017
Cl12 -0.00045 0.00041 0.00113
Cl13 0.00110 -0.00060 0.00012
Cl14 -0.00042 -0.00045 -0.00030
Cl15 0.00154 -0.00046 -0.00237
Cl16 0.00128 -0.00323 0.00029
Cl17 -0.00040 -0.00036 -0.00026
Cl18 0.00006 0.00026 0.00015
Cl19 0.00164 -0.00014 -0.00094
Cl20 -0.00014 0.00036 -0.00019
Cl21 -0.00080 -0.00061 0.00033
Cl22 -0.00017 0.00023 0.00200
Cl23 0.00064 0.00018 0.00026
Cl24 -0.00064 -0.00127 -0.00011
Co1 0.00087 -0.00044 0.00155
Co2 0.00205 -0.00121 0.00177
Co3 -0.00145 0.00065 0.00051
Co4 -0.00033 0.00027 0.00025
Rb1 -0.02593 -0.00421 0.00008
Rb2 0.00181 -0.00067 -0.00001
Rb3 -0.00015 -0.00029 -0.00016
Rb4 0.00036 -0.00012 0.00060
Cs1 0.00210 -0.00274 -0.00223
Cs2 0.00006 -0.00045 0.00022
Cs3 -0.00013 0.00139 -0.00032
Cs4 -0.00019 0.00140 0.00204
Tl1 -0.00043 0.00053 0.00100
Tl2 0.00034 0.00096 -0.00076
Tl3 0.00239 0.00247 -0.00476
Tl4 0.00225 0.00270 -0.00494

Rb1 moved by -0.01500 -0.00004 -0.00002; energy -128232.701432
Cl1 0.00067 0.00058 -0.00101
Cl2 0.00014 -0.00037 0.00005
Cl3 0.00169 -0.00044 0.00015
Cl4 0.00010 -0.00034 0.00014
Cl5 -0.00739 -0.00072 -0.00191
Cl6 0.00014 0.00041 0.00009
Cl7 0.00159 0.00039 0.00116
Cl8 -0.00124 0.00048 -0.00163
Cl9 -0.00731 -0.00191 -0.00160
Cl10 0.00061 0.00122 0.00042
Cl11 0.00068 -0.00120 0.00052
Cl12 0.00033 -0.00033 -0.00220
Cl13 -0.00116 0.00140 0.00080
Cl14 -0.00059 -0.00047 -0.00036
Cl15 -0.00138 -0.00129 -0.00010
Cl16 -0.00228 0.00208 0.00239
Cl17 -0.00023 0.00004 -0.00078
Cl18 0.00095 0.00065 0.00050
Cl19 -0.00151 -0.00001 0.00042
Cl20 -0.00040 -0.00022 0.00000
Cl21 -0.00058 -0.00037 -0.00029
Cl22 0.00048 -0.00031 -0.00130
Cl23 -0.00007 -0.00031 -0.00004
Cl24 0.00035 0.00134 -0.00059
Co1 -0.00202 -0.00009 -0.00045
Co2 -0.00098 -0.00076 -0.00010
Co3 0.00040 0.00130 -0.00219
Co4 0.00147 0.00029 -0.00136
Rb1 0.02575 0.00432 -0.00126
Rb2 -0.00230 0.00135 -0.00003
Rb3 0.00063 -0.00037 0.00021
Rb4 -0.00017 -0.00006 0.00061
Cs1 -0.00245 -0.00002 -0.00221
Cs2 0.00018 0.00018 0.00118
Cs3 -0.00011 -0.00112 -0.00109
Cs4 0.00056 0.00134 0.00239
Tl1 -0.00034 -0.00311 -0.00033
Tl2 0.00044 0.00161 0.00010
Tl3 -0.00238 -0.00250 0.00480
Tl4 -0.00225 -0.00267 0.00489

Rb1 moved by -0.00404 0.01445 -0.00002; energy -128232.701401
Cl1 0.00040 0.00064 -0.00168
Cl2 -0.00064 -0.00045 -0.00055
Cl3 0.00004 0.00044 0.00051
Cl4 -0.00008 -0.00042 -0.00098
Cl5 0.00011 0.00121 0.00002
Cl6 0.00000 -0.00113 0.00048
Cl7 0.00005 0.00125 0.00145
Cl8 -0.00095 0.00226 0.00051
Cl9 0.00031 0.00084 0.00073
Cl10 -0.00023 -0.00031 0.00061
Cl11 0.00159 -0.00216 0.00120
Cl12 0.00046 0.00132 -0.00104
Cl13 -0.00185 0.00532 0.00151
Cl14 -0.00083 -0.00197 -0.00006
Cl15 -0.00046 0.00296 -0.00433
Cl16 -0.00383 0.00847 0.00419
Cl17 -0.00054 -0.00006 -0.00002
Cl18 0.00032 0.00039 0.00007
Cl19 -0.00096 0.00324 -0.00261
Cl20 0.00062 -0.00094 0.00051
Cl21 -0.00085 -0.00055 0.00055
Cl22 0.00057 0.00142 -0.00012
Cl23 -0.00039 0.00125 0.00042
Cl24 -0.00048 -0.00032 -0.00026
Co1 0.00049 -0.00087 0.00086
Co2 0.00140 -0.00172 0.00101
Co3 -0.00108 0.00519 -0.00426
Co4 0.00007 0.00405 -0.00311
Rb1 0.00290 -0.03026 0.00312
Rb2 -0.00191 0.00061 0.00019
Rb3 0.00027 -0.00049 -0.00041
Rb4 0.00000 -0.00009 0.00021
Cs1 -0.00199 -0.00098 -0.00197
Cs2 -0.00010 0.00045 0.00166
Cs3 0.00105 0.00158 -0.00012
Cs4 0.00024 0.00125 0.00179
Tl1 0.00150 -0.00011 0.00139
Tl2 0.00005 0.00234 0.00081
Tl3 0.00227 -0.00184 -0.00099
Tl4 0.00245 -0.00179 -0.00127

Rb1 moved by 0.00404 -0.01445 0.00002; energy -128232.701399
Cl1 0.00062 0.00055 -0.00100
Cl2 -0.00010 -0.00071 0.00041
Cl3 -0.00015 -0.00030 0.00002
Cl4 0.00012 -0.00038 0.00007
Cl5 0.00131 -0.00022 -0.00006
Cl6 0.00073 0.00228 -0.00033
Cl7 -0.00022 0.00051 0.00101
Cl8 -0.00039 -0.00035 -0.00120
Cl9 0.00030 -0.00052 0.00030
Cl10 0.00035 0.00022 0.00045
Cl11 -0.00025 0.00025 -0.00049
Cl12 -0.00057 -0.00123 -0.00001
Cl13 0.00190 -0.00501 -0.00071
Cl14 -0.00017 0.00106 -0.00060
Cl15 0.00059 -0.00485 0.00203
Cl16 0.00260 -0.00897 -0.00137
Cl17 -0.00010 -0.00027 -0.00102
Cl18 0.00069 0.00052 0.00059
Cl19 0.00109 -0.00326 0.00195
Cl20 -0.00117 0.00108 -0.00071
Cl21 -0.00052 -0.00044 -0.00050
Cl22 -0.00027 -0.00150 0.00080
Cl23 0.00094 -0.00138 -0.00022
Cl24 0.00019 0.00041 -0.00043
Co1 -0.00165 0.00033 0.00023
Co2 -0.00033 -0.00024 0.00068
Co3 0.00003 -0.00320 0.00254
Co4 0.00107 -0.00354 0.00206
Rb1 -0.00295 0.03024 -0.00438
Rb2 0.00142 0.00004 -0.00024
Rb3 0.00021 -0.00017 0.00046
Rb4 0.00020 -0.00008 0.00100
Cs1 0.00164 -0.00175 -0.00246
Cs2 0.00033 -0.00072 -0.00024
Cs3 -0.00128 -0.00131 -0.00128
Cs4 0.00013 0.00149 0.00263
Tl1 -0.00231 -0.00246 -0.00073
Tl2 0.00074 0.00024 -0.00150
Tl3 -0.00227 0.00185 0.00097
Tl4 -0.00246 0.00177 0.00129

Rb1 moved by -0.00301 -0.00767 0.01254; energy -128232.701413
Cl1 0.00037 0.00064 -0.00195
Cl2 -0.00051 -0.00117 0.00000
Cl3 0.00010 -0.00005 0.00025
Cl4 -0.00023 -0.00040 -0.00097
Cl5 -0.00150 -0.00033 0.00063
Cl6 0.00056 0.00177 -0.00006
Cl7 -0.00006 0.00081 0.00123
Cl8 -0.00073 0.00108 0.00231
Cl9 -0.00210 -0.00100 0.00096
Cl10 0.00062 0.00069 0.00062
Cl11 0.00001 -0.00017 -0.00004
Cl12 0.00104 -0.00034 -0.00157
Cl13 0.00026 -0.00091 0.00155
Cl14 -0.00026 0.00068 -0.00035
Cl15 -0.00071 -0.00637 0.00561
Cl16 -0.00010 -0.00278 0.00193
Cl17 0.00008 0.00030 -0.00196
Cl18 0.00033 -0.00003 0.00033
Cl19 -0.00010 -0.00384 0.00484
Cl20 -0.00105 0.00078 -0.00037
Cl21 -0.00029 -0.00004 -0.00144
Cl22 0.00130 -0.00037 -0.00063
Cl23 -0.00025 -0.00012 0.00158
Cl24 0.00033 0.00078 -0.00042
Co1 0.00080 -0.00006 0.00120
Co2 0.00183 -0.00078 0.00154
Co3 0.00123 -0.00281 -0.00117
Co4 0.00213 -0.00351 -0.00114
Rb1 0.00781 0.02101 -0.01831
Rb2 -0.00027 0.00059 -0.00077
Rb3 0.00029 -0.00053 0.00153
Rb4 0.00005 -0.00042 0.00119
Cs1 -0.00023 -0.00098 -0.00315
Cs2 0.00005 0.00032 0.00107
Cs3 -0.00049 -0.00057 -0.00159
Cs4 0.00019 0.00107 0.00391
Tl1 -0.00083 -0.00143 -0.00109
Tl2 0.00051 0.00134 -0.00011
Tl3 -0.00507 -0.00125 0.00231
Tl4 -0.00513 -0.00162 0.00249

Rb1 moved by 0.00301 0.00767 -0.01254; energy -128232.701430
Cl1 0.00066 0.00054 -0.00073
Cl2 -0.00023 0.00001 -0.00014
Cl3 -0.00023 0.00019 0.00028
Cl4 0.00027 -0.00039 0.00006
Cl5 0.00284 0.00131 -0.00068
Cl6 0.00018 -0.00063 0.00020
Cl7 -0.00011 0.00095 0.00123
Cl8 -0.00065 0.00079 -0.00306
Cl9 0.00279 0.00134 0.00008
Cl10 -0.00050 -0.00078 0.00044
Cl11 0.00133 -0.00174 0.00073
Cl12 -0.00114 0.00042 0.00051
Cl13 -0.00030 0.00170 -0.00063
Cl14 -0.00074 -0.00159 -0.00030
Cl15 0.00077 0.00417 -0.00761
Cl16 -0.00093 0.00161 0.00074
Cl17 -0.00072 -0.00062 0.00092
Cl18 0.00068 0.00094 0.00033
Cl19 0.00028 0.00406 -0.00578
Cl20 0.00049 -0.00064 0.00018
Cl21 -0.00108 -0.00095 0.00148
Cl22 -0.00100 0.00030 0.00131
Cl23 0.00083 0.00001 -0.00133
Cl24 -0.00063 -0.00071 -0.00028
Co1 -0.00195 -0.00048 -0.00011
Co2 -0.00077 -0.00118 0.00014
Co3 -0.00230 0.00480 -0.00049
Co4 -0.00097 0.00402 0.00003
Rb1 -0.00797 -0.02075 0.01705
Rb2 -0.00019 0.00006 0.00072
Rb3 0.00018 -0.00013 -0.00149
Rb4 0.00014 0.00024 0.00001
Cs1 -0.00015 -0.00175 -0.00128
Cs2 0.00019 -0.00059 0.00034
Cs3 0.00025 0.00083 0.00018
Cs4 0.00018 0.00167 0.00053
Tl1 0.00004 -0.00114 0.00177
Tl2 0.00028 0.00124 -0.00056
Tl3 0.00501 0.00125 -0.00231
Tl4 0.00519 0.00162 -0.00249

Rb2 moved by 0.01500 0.00004 0.00002; energy -128232.701427
Cl1 0.00034 0.00060 -0.00137
Cl2 -0.00045 -0.00075 -0.00013
Cl3 0.00115 0.00001 0.00099
Cl4 0.00016 -0.00057 0.00010
Cl5 0.00185 -0.00058 -0.00039
Cl6 -0.00055 -0.00030 0.00039
Cl7 0.00063 -0.00005 0.00160
Cl8 -0.00052 0.00113 -0.00004
Cl9 0.00386 0.00180 -0.00106
Cl10 0.00036 0.00048 0.00059
Cl11 0.00151 -0.00144 0.00083
Cl12 0.00098 0.00091 -0.00046
Cl13 0.00003 0.00026 0.00051
Cl14 0.00010 0.00010 -0.00027
Cl15 -0.00025 -0.00062 -0.00129
Cl16 0.00869 0.00071 0.00337
Cl17 -0.00050 -0.00038 -0.00103
Cl18 0.00218 -0.00027 -0.00173
Cl19 -0.00217 0.00088 0.00044
Cl20 -0.00047 -0.00027 -0.00027
Cl21 -0.00052 -0.00021 0.00001
Cl22 -0.00018 -0.00078 -0.00041
Cl23 -0.00084 -0.00008 0.00008
Cl24 0.00014 -0.00029 -0.00100
Co1 0.00101 0.00106 -0.00068
Co2 0.00010 -0.00040 0.00080
Co3 0.00243 0.00274 -0.00478
Co4 0.00067 0.00057 -0.00035
Rb1 0.00196 -0.00108 -0.00086
Rb2 -0.02613 -0.00229 -0.00060
Rb3 0.00021 -0.00082 -0.00010
Rb4 -0.00029 -0.00017 0.00053
Cs1 -0.00022 -0.00043 -0.00213
Cs2 0.00058 0.00064 0.00246
Cs3 0.00296 -0.00108 -0.00118
Cs4 0.00067 0.00115 0.00257
Tl1 -0.00070 -0.00181 0.00009
Tl2 0.00024 0.00217 -0.00082
Tl3 -0.00170 -0.00175 0.00034
Tl4 0.00263 0.00125 0.00526

Rb2 moved by -0.01500 -0.00004 -0.00002; energy -128232.701435
Cl1 0.00068 0.00058 -0.00131
Cl2 -0.00030 -0.00041 -0.00001
Cl3 -0.00127 0.00014 -0.00043
Cl4 -0.00012 -0.00023 -0.00102
Cl5 -0.00049 0.00154 0.00035
Cl6 0.00129 0.00145 -0.00023
Cl7 -0.00081 0.00182 0.00086
Cl8 -0.00081 0.00078 -0.00065
Cl9 -0.00355 -0.00164 0.00206
Cl10 -0.00025 -0.00057 0.00047
Cl11 -0.00014 -0.00045 -0.00015
Cl12 -0.00108 -0.00084 -0.00057
Cl13 -0.00006 0.00054 0.00040
Cl14 -0.00110 -0.00105 -0.00041
Cl15 0.00042 -0.00114 -0.00116
Cl16 -0.00901 -0.00172 -0.00063
Cl17 -0.00015 0.00005 -0.00001
Cl18 -0.00121 0.00119 0.00248
Cl19 0.00228 -0.00101 -0.00096
Cl20 -0.00007 0.00040 0.00008
Cl21 -0.00086 -0.00078 0.00004
Cl22 0.00047 0.00072 0.00111
Cl23 0.00138 -0.00005 0.00010
Cl24 -0.00049 0.00040 0.00025
Co1 -0.00215 -0.00160 0.00178
Co2 0.00094 -0.00155 0.00090
Co3 -0.00347 -0.00074 0.00305
Co4 0.00046 -0.00003 -0.00074
Rb1 -0.00215 0.00123 -0.00034
Rb2 0.02533 0.00293 0.00051
Rb3 0.00026 0.00016 0.00014
Rb4 0.00048 -0.00001 0.00067
Cs1 -0.00014 -0.00231 -0.00230
Cs2 -0.00035 -0.00090 -0.00104
Cs3 -0.00322 0.00137 -0.00022
Cs4 -0.00030 0.00159 0.00186
Tl1 -0.00009 -0.00076 0.00059
Tl2 0.00055 0.00040 0.00014
Tl3 0.00170 0.00176 -0.00036
Tl4 -0.00262 -0.00126 -0.00531

Rb2 moved by -0.00404 0.01445 -0.00002; energy -128232.701464
Cl1 0.00066 0.00057 -0.00196
Cl2 -0.00035 -0.00099 -0.00018
Cl3 -0.00053 0.00187 0.00309
Cl4 0.00006 -0.00037 -0.00026
Cl5 -0.00070 0.00408 0.00239
Cl6 0.00023 0.00024 0.00017
Cl7 -0.00119 0.00081 0.00226
Cl8 -0.00040 0.00046 -0.00066
Cl9 0.00074 0.00143 -0.00009
Cl10 -0.00012 -0.00203 0.00059
Cl11 -0.00007 0.00003 0.00003
Cl12 -0.00012 0.00043 0.00028
Cl13 -0.00016 -0.00033 0.00110
Cl14 -0.00106 0.00673 0.00357
Cl15 0.00134 -0.00239 -0.00137
Cl16 -0.00143 0.00018 0.00109
Cl17 -0.00050 0.00007 -0.00038
Cl18 0.00013 0.00212 0.00157
Cl19 0.00021 0.00026 -0.00031
Cl20 -0.00112 -0.00038 -0.00027
Cl21 -0.00071 -0.00088 0.00059
Cl22 -0.00015 -0.00029 0.00001
Cl23 0.00049 0.00023 0.00018
Cl24 -0.00003 0.00256 0.00003
Co1 -0.00058 -0.00197 -0.00023
Co2 0.00006 -0.00024 0.00198
Co3 0.00085 0.00013 -0.00051
Co4 0.00241 0.00408 -0.00075
Rb1 -0.00162 0.00041 -0.00046
Rb2 0.00417 -0.02140 -0.00892
Rb3 -0.00023 -0.00006 0.00080
Rb4 0.00024 -0.00022 0.00031
Cs1 0.00067 -0.00030 -0.00198
Cs2 0.00078 -0.00088 0.00144
Cs3 -0.00196 0.00035 -0.00022
Cs4 -0.00011 0.00168 0.00174
Tl1 -0.00107 0.00069 0.00022
Tl2 0.00076 0.00180 -0.00113
Tl3 -0.00065 0.00462 -0.00430
Tl4 0.00104 -0.00315 0.00053

Rb2 moved by 0.00404 -0.01445 0.00002; energy -128232.701453
Cl1 0.00036 0.00061 -0.00072
Cl2 -0.00038 -0.00017 0.00004
Cl3 0.00040 -0.00175 -0.00262
Cl4 -0.00003 -0.00042 -0.00065
Cl5 0.00221 -0.00354 -0.00251
Cl6 0.00051 0.00092 -0.00003
Cl7 0.00104 0.00095 0.00019
Cl8 -0.00094 0.00144 -0.00003
Cl9 -0.00009 -0.00110 0.00112
Cl10 0.00024 0.00195 0.00046
Cl11 0.00143 -0.00190 0.00063
Cl12 0.00003 -0.00038 -0.00131
Cl13 0.00012 0.00112 -0.00018
Cl14 0.00013 -0.00715 -0.00397
Cl15 -0.00118 0.00063 -0.00109
Cl16 0.00036 -0.00136 0.00158
Cl17 -0.00014 -0.00039 -0.00066
Cl18 0.00087 -0.00122 -0.00091
Cl19 -0.00009 -0.00040 -0.00023
Cl20 0.00057 0.00051 0.00007
Cl21 -0.00067 -0.00011 -0.00054
Cl22 0.00044 0.00020 0.00068
Cl23 0.00005 -0.00036 0.00001
Cl24 -0.00031 -0.00244 -0.00078
Co1 -0.00056 0.00145 0.00132
Co2 0.00098 -0.00171 -0.00030
Co3 -0.00192 0.00181 -0.00116
Co4 -0.00127 -0.00351 -0.00033
Rb1 0.00144 -0.00023 -0.00075
Rb2 -0.00480 0.02200 0.00874
Rb3 0.00071 -0.00061 -0.00075
Rb4 -0.00005 0.00004 0.00090
Cs1 -0.00105 -0.00245 -0.00245
Cs2 -0.00054 0.00060 -0.00003
Cs3 0.00171 -0.00010 -0.00118
Cs4 0.00048 0.00105 0.00269
Tl1 0.00028 -0.00326 0.00044
Tl2 0.00003 0.00078 0.00046
Tl3 0.00065 -0.00464 0.00436
Tl4 -0.00102 0.00315 -0.00050

Rb2 moved by -0.00301 -0.00767 0.01254; energy -128232.701507
Cl1 0.00081 0.00037 -0.00200
Cl2 -0.00050 -0.00093 -0.00021
Cl3 0.00028 0.00163 0.00454
Cl4 0.00005 0.00018 -0.00183
Cl5 0.00094 -0.00081 0.00060
Cl6 0.00091 0.00140 -0.00006
Cl7 0.00048 0.00224 0.00047
Cl8 -0.00041 0.00076 -0.00040
Cl9 -0.00121 -0.00119 0.00255
Cl10 -0.00003 0.00041 0.00055
Cl11 0.00158 -0.00096 0.00118
Cl12 0.00018 0.00128 -0.00015
Cl13 0.00005 0.00073 0.00060
Cl14 -0.00079 -0.00184 -0.00036
Cl15 -0.00061 -0.00019 -0.00112
Cl16 -0.00234 -0.00140 0.00221
Cl17 -0.00056 -0.00025 -0.00157
Cl18 -0.00130 0.00150 0.00479
Cl19 0.00078 -0.00068 -0.00055
Cl20 -0.00011 0.00030 -0.00004
Cl21 -0.00056 0.00018 -0.00144
Cl22 0.00006 -0.00008 0.00049
Cl23 0.00107 -0.00008 0.00027
Cl24 -0.00078 -0.00176 -0.00006
Co1 -0.00324 -0.00200 0.00256
Co2 -0.00050 0.00033 0.00172
Co3 -0.00449 0.00071 -0.00074
Co4 0.00062 -0.00072 -0.00102
Rb1 0.00001 0.00050 -0.00121
Rb2 0.00583 0.00490 -0.01415
Rb3 0.00039 0.00034 0.00050
Rb4 0.00000 -0.00042 0.00199
Cs1 -0.00056 -0.00201 -0.00287
Cs2 0.00091 0.00090 0.00107
Cs3 -0.00082 0.00067 -0.00169
Cs4 0.00044 0.00093 0.00308
Tl1 -0.00007 -0.00244 0.00022
Tl2 0.00006 -0.00028 0.00157
Tl3 0.00104 -0.00488 0.00125
Tl4 0.00239 0.00266 -0.00077

Rb2 moved by 0.00301 0.00767 -0.01254; energy -128232.701511
Cl1 0.00022 0.00081 -0.00068
Cl2 -0.00024 -0.00022 0.00006
Cl3 -0.00043 -0.00159 -0.00413
Cl4 -0.00001 -0.00098 0.00091
Cl5 0.00045 0.00176 -0.00065
Cl6 -0.00017 -0.00025 0.00020
Cl7 -0.00064 -0.00046 0.00198
Cl8 -0.00092 0.00114 -0.00030
Cl9 0.00184 0.00152 -0.00153
Cl10 0.00014 -0.00049 0.00051
Cl11 -0.00015 -0.00079 -0.00069
Cl12 -0.00024 -0.00123 -0.00082
Cl13 -0.00009 0.00006 0.00030
Cl14 -0.00022 0.00090 -0.00030
Cl15 0.00078 -0.00157 -0.00133
Cl16 0.00132 0.00023 0.00046
Cl17 -0.00008 -0.00007 0.00053
Cl18 0.00215 -0.00053 -0.00386
Cl19 -0.00066 0.00055 0.00002
Cl20 -0.00043 -0.00017 -0.00015
Cl21 -0.00082 -0.00117 0.00149
Cl22 0.00023 0.00000 0.00020
Cl23 -0.00051 -0.00005 -0.00007
Cl24 0.00044 0.00188 -0.00069
Co1 0.00207 0.00146 -0.00145
Co2 0.00155 -0.00228 -0.00004
Co3 0.00349 0.00124 -0.00092
Co4 0.00052 0.00124 -0.00007
Rb1 -0.00021 -0.00032 0.00001
Rb2 -0.00625 -0.00426 0.01411
Rb3 0.00008 -0.00100 -0.00046
Rb4 0.00019 0.00023 -0.00080
Cs1 0.00019 -0.00073 -0.00156
Cs2 -0.00067 -0.00116 0.00033
Cs3 0.00059 -0.00041 0.00027
Cs4 -0.00007 0.00181 0.00135
Tl1 -0.00072 -0.00012 0.00046
Tl2 0.00073 0.00287 -0.00225
Tl3 -0.00102 0.00484 -0.00127
Tl4 -0.00238 -0.00267 0.00079

Cs1 moved by 0.01500 0.00004 0.00002; energy -128232.701419
Cl1 0.00053 0.00044 -0.00098
Cl2 0.00202 -0.00112 -0.00464
Cl3 0.00072 -0.00087 0.00066
Cl4 -0.00053 -0.00038 -0.00020
Cl5 0.00588 0.00333 -0.00071
Cl6 0.00048 0.00170 0.00034
Cl7 0.00086 0.00104 0.00228
Cl8 -0.00177 0.00080 -0.00030
Cl9 0.00138 -0.00208 0.00020
Cl10 0.00188 -0.00155 0.00183
Cl11 0.00045 -0.00136 0.00022
Cl12 -0.00034 -0.00062 -0.00135
Cl13 0.00432 0.00132 0.00100
Cl14 -0.00139 -0.00110 -0.00009
Cl15 -0.00206 -0.00002 -0.00063
Cl16 -0.00063 -0.00073 0.00145
Cl17 -0.00012 0.00017 -0.00060
Cl18 0.00041 0.00028 0.00028
Cl19 -0.00030 0.00019 -0.00033
Cl20 0.00124 0.00129 -0.00150
Cl21 -0.00078 -0.00083 -0.00076
Cl22 0.00244 -0.00046 0.00268
Cl23 0.00045 0.00011 0.00046
Cl24 0.00012 0.00046 -0.00031
Co1 -0.00097 0.00031 0.00056
Co2 0.00198 0.00016 -0.00023
Co3 -0.00034 0.00131 -0.00076
Co4 0.00348 0.00155 -0.00327
Rb1 0.00217 -0.00114 -0.00086
Rb2 -0.00028 0.00122 0.00006
Rb3 0.00073 -0.00050 0.00035
Rb4 -0.00028 -0.00013 0.00049
Cs1 -0.02714 -0.00311 -0.00394
Cs2 -0.00012 0.00037 0.00047
Cs3 -0.00051 -0.00052 -0.00079
Cs4 0.00014 0.00090 0.00209
Tl1 0.00391 -0.00220 -0.00025
Tl2 0.00104 0.00243 0.00157
Tl3 0.00279 0.00126 0.00530
Tl4 -0.00185 -0.00192 0.00024

Cs1 moved by -0.01500 -0.00004 -0.00002; energy -128232.701425
Cl1 0.00049 0.00074 -0.00169
Cl2 -0.00271 -0.00004 0.00435
Cl3 -0.00083 0.00100 -0.00013
Cl4 0.00057 -0.00041 -0.00070
Cl5 -0.00414 -0.00216 0.00071
Cl6 0.00026 -0.00050 -0.00018
Cl7 -0.00103 0.00070 0.00014
Cl8 0.00044 0.00110 -0.00039
Cl9 -0.00071 0.00242 0.00083
Cl10 -0.00167 0.00141 -0.00066
Cl11 0.00087 -0.00054 0.00048
Cl12 0.00023 0.00069 0.00028
Cl13 -0.00482 -0.00067 -0.00014
Cl14 0.00038 0.00020 -0.00057
Cl15 0.00223 -0.00175 -0.00184
Cl16 -0.00040 -0.00045 0.00122
Cl17 -0.00052 -0.00050 -0.00044
Cl18 0.00060 0.00063 0.00038
Cl19 0.00041 -0.00033 -0.00020
Cl20 -0.00181 -0.00119 0.00135
Cl21 -0.00059 -0.00016 0.00080
Cl22 -0.00218 0.00042 -0.00206
Cl23 0.00010 -0.00025 -0.00027
Cl24 -0.00041 -0.00038 -0.00039
Co1 -0.00017 -0.00087 0.00052
Co2 -0.00094 -0.00211 0.00190
Co3 -0.00070 0.00066 -0.00093
Co4 -0.00234 -0.00104 0.00223
Rb1 -0.00238 0.00134 -0.00034
Rb2 -0.00020 -0.00056 -0.00011
Rb3 -0.00025 -0.00016 -0.00030
Rb4 0.00047 -0.00004 0.00071
Cs1 0.02675 0.00037 -0.00043
Cs2 0.00036 -0.00063 0.00094
Cs3 0.00026 0.00079 -0.00063
Cs4 0.00023 0.00185 0.00235
Tl1 -0.00466 -0.00039 0.00091
Tl2 -0.00024 0.00014 -0.00226
Tl3 -0.00280 -0.00125 -0.00524
Tl4 0.00185 0.00191 -0.00021

Cs1 moved by -0.00404 0.01445 -0.00002; energy -128232.701365
Cl1 0.00046 0.00055 -0.00080
Cl2 -0.00123 0.00067 0.00203
Cl3 -0.00131 -0.00002 0.00134
Cl4 -0.00018 -0.00051 -0.00135
Cl5 0.00137 0.00186 -0.00068
Cl6 0.00020 0.00924 0.00376
Cl7 -0.00027 0.00314 0.00482
Cl8 -0.00045 0.00152 -0.00040
Cl9 -0.00200 0.00846 0.00375
Cl10 -0.00105 0.00334 -0.00056
Cl11 -0.00009 -0.00132 0.00012
Cl12 -0.00035 -0.00023 -0.00093
Cl13 -0.00012 0.00106 0.00030
Cl14 -0.00077 -0.00091 -0.00018
Cl15 0.00017 -0.00037 -0.00124
Cl16 -0.00077 -0.00150 0.00175
Cl17 -0.00030 -0.00066 0.00008
Cl18 0.00044 0.00008 0.00012
Cl19 0.00143 -0.00149 -0.00040
Cl20 -0.00009 0.00262 -0.00218
Cl21 -0.00085 -0.00029 0.00027
Cl22 -0.00152 0.00153 -0.00156
Cl23 0.00056 -0.00039 -0.00041
Cl24 -0.00030 -0.00197 -0.00027
Co1 -0.00082 0.00036 0.00187
Co2 0.00088 -0.00246 -0.00007
Co3 0.00094 0.00458 -0.00069
Co4 0.00240 -0.00033 -0.00053
Rb1 -0.00203 0.00044 -0.00039
Rb2 0.00068 0.00142 0.00025
Rb3 -0.00010 -0.00003 -0.00047
Rb4 0.00023 -0.00018 0.00023
Cs1 0.00562 -0.03307 -0.00711
Cs2 0.00038 0.00005 0.00013
Cs3 -0.00088 0.00250 -0.00128
Cs4 -0.00026 0.00165 0.00302
Tl1 -0.00193 -0.00167 0.00105
Tl2 0.00164 0.00064 0.00088
Tl3 0.00100 -0.00338 0.00044
Tl4 -0.00071 0.00508 -0.00471

Cs1 moved by 0.00404 -0.01445 0.00002; energy -128232.701403
Cl1 0.00057 0.00063 -0.00188
Cl2 0.00049 -0.00180 -0.00218
Cl3 0.00118 0.00017 -0.00080
Cl4 0.00022 -0.00028 0.00043
Cl5 0.00000 -0.00088 0.00064
Cl6 0.00044 -0.00862 -0.00386
Cl7 0.00011 -0.00136 -0.00229
Cl8 -0.00088 0.00038 -0.00030
Cl9 0.00249 -0.00754 -0.00262
Cl10 0.00125 -0.00347 0.00171
Cl11 0.00143 -0.00058 0.00058
Cl12 0.00024 0.00032 -0.00013
Cl13 0.00011 -0.00026 0.00061
Cl14 -0.00024 -0.00001 -0.00047
Cl15 -0.00001 -0.00139 -0.00122
Cl16 -0.00025 0.00032 0.00092
Cl17 -0.00034 0.00033 -0.00112
Cl18 0.00057 0.00084 0.00053
Cl19 -0.00130 0.00135 -0.00012
Cl20 -0.00051 -0.00253 0.00207
Cl21 -0.00052 -0.00070 -0.00022
Cl22 0.00176 -0.00155 0.00216
Cl23 -0.00002 0.00026 0.00060
Cl24 0.00000 0.00204 -0.00042
Co1 -0.00031 -0.00091 -0.00077
Co2 0.00016 0.00048 0.00176
Co3 -0.00200 -0.00264 -0.00101
Co4 -0.00124 0.00089 -0.00058
Rb1 0.00181 -0.00027 -0.00081
Rb2 -0.00114 -0.00076 -0.00029
Rb3 0.00058 -0.00063 0.00052
Rb4 -0.00004 0.00001 0.00097
Cs1 -0.00573 0.03026 0.00278
Cs2 -0.00014 -0.00032 0.00129
Cs3 0.00065 -0.00225 -0.00011
Cs4 0.00063 0.00109 0.00140
Tl1 0.00115 -0.00089 -0.00037
Tl2 -0.00085 0.00195 -0.00156
Tl3 -0.00102 0.00338 -0.00047
Tl4 0.00070 -0.00505 0.00464

Cs1 moved by -0.00301 -0.00767 0.01254; energy -128232.701397
Cl1 0.00078 0.00130 -0.00286
Cl2 -0.00310 0.00034 0.00655
Cl3 0.00060 0.00139 -0.00046
Cl4 0.00014 -0.00063 -0.00114
Cl5 -0.00128 -0.00117 0.00181
Cl6 0.00019 -0.00125 -0.00038
Cl7 0.00052 0.00288 0.00639
Cl8 0.00000 0.00072 -0.00004
Cl9 0.00107 -0.00249 0.00069
Cl10 0.00074 -0.00282 0.00210
Cl11 0.00084 -0.00084 0.00048
Cl12 -0.00021 -0.00010 -0.00042
Cl13 -0.00061 -0.00027 0.00183
Cl14 0.00017 0.00038 -0.00041
Cl15 0.00094 -0.00164 -0.00156
Cl16 -0.00041 -0.00017 0.00160
Cl17 -0.00027 0.00063 -0.00206
Cl18 0.00041 0.00014 0.00018
Cl19 -0.00080 0.00076 -0.00013
Cl20 -0.00140 -0.00393 0.00520
Cl21 -0.00089 -0.00062 -0.00119
Cl22 0.00255 -0.00049 0.00416
Cl23 0.00058 -0.00038 0.00001
Cl24 -0.00026 0.00058 -0.00031
Co1 -0.00155 0.00108 0.00149
Co2 -0.00218 -0.00262 0.00276
Co3 -0.00056 -0.00010 -0.00138
Co4 -0.00394 0.00002 -0.00101
Rb1 0.00014 0.00054 -0.00143
Rb2 -0.00064 -0.00033 -0.00069
Rb3 0.00055 -0.00076 0.00091
Rb4 0.00001 -0.00042 0.00225
Cs1 0.00467 0.01133 -0.02683
Cs2 0.00005 -0.00083 0.00226
Cs3 0.00044 -0.00160 -0.00076
Cs4 0.00032 0.00206 0.00280
Tl1 -0.00211 -0.00043 -0.00098
Tl2 0.00097 0.00231 -0.00048
Tl3 0.00246 0.00298 -0.00048
Tl4 0.00106 -0.00554 0.00156

Cs1 moved by 0.00301 0.00767 -0.01254; energy -128232.701431
Cl1 0.00024 -0.00012 0.00018
Cl2 0.00256 -0.00155 -0.00704
Cl3 -0.00072 -0.00126 0.00099
Cl4 -0.00010 -0.00017 0.00023
Cl5 0.00267 0.00216 -0.00184
Cl6 0.00054 0.00243 0.00053
Cl7 -0.00066 -0.00102 -0.00381
Cl8 -0.00134 0.00119 -0.00066
Cl9 -0.00045 0.00287 0.00036
Cl10 -0.00054 0.00267 -0.00096
Cl11 0.00049 -0.00107 0.00022
Cl12 0.00010 0.00019 -0.00063
Cl13 0.00057 0.00106 -0.00090
Cl14 -0.00116 -0.00129 -0.00025
Cl15 -0.00076 -0.00013 -0.00089
Cl16 -0.00062 -0.00101 0.00108
Cl17 -0.00037 -0.00095 0.00102
Cl18 0.00060 0.00078 0.00047
Cl19 0.00092 -0.00090 -0.00041
Cl20 0.00065 0.00376 -0.00502
Cl21 -0.00048 -0.00037 0.00123
Cl22 -0.00240 0.00052 -0.00368
Cl23 -0.00003 0.00025 0.00018
Cl24 -0.00003 -0.00051 -0.00039
Co1 0.00041 -0.00164 -0.00040
Co2 0.00326 0.00066 -0.00109
Co3 -0.00048 0.00207 -0.00031
Co4 0.00503 0.00053 -0.00010
Rb1 -0.00032 -0.00037 0.00023
Rb2 0.00016 0.00099 0.00065
Rb3 -0.00007 0.00010 -0.00086
Rb4 0.00019 0.00025 -0.00103
Cs1 -0.00499 -0.01396 0.02237
Cs2 0.00019 0.00055 -0.00086
Cs3 -0.00067 0.00186 -0.00066
Cs4 0.00004 0.00068 0.00164
Tl1 0.00132 -0.00215 0.00167
Tl2 -0.00018 0.00027 -0.00019
Tl3 -0.00248 -0.00297 0.00046
Tl4 -0.00108 0.00558 -0.00154

Cs2 moved by 0.01500 0.00004 0.00002; energy -128232.701455
Cl1 0.00989 0.00417 -0.00060
Cl2 0.00082 -0.00052 0.00037
Cl3 0.00118 -0.00098 -0.00090
Cl4 -0.00056 -0.00045 -0.00067
Cl5 0.00060 0.00031 -0.00059
Cl6 0.00068 0.00061 0.00035
Cl7 -0.00064 0.00076 0.00128
Cl8 -0.00188 0.00133 -0.00110
Cl9 0.00039 0.00034 0.00109
Cl10 -0.00033 -0.00026 0.00050
Cl11 0.00068 -0.00135 0.00045
Cl12 0.00046 0.00280 0.00013
Cl13 -0.00003 0.00062 0.00038
Cl14 0.00247 -0.00067 0.00092
Cl15 0.00029 -0.00054 -0.00121
Cl16 -0.00008 -0.00093 0.00005
Cl17 0.00075 -0.00154 -0.00064
Cl18 -0.00209 -0.00095 0.00020
Cl19 -0.00038 0.00029 0.00006
Cl20 0.00216 0.00119 -0.00053
Cl21 -0.00090 -0.00080 0.00020
Cl22 0.00236 0.00065 -0.00147
Cl23 -0.00079 0.00052 -0.00005
Cl24 -0.00013 0.00013 -0.00009
Co1 0.00221 0.00054 0.00069
Co2 0.00303 -0.00094 0.00605
Co3 -0.00057 0.00089 -0.00148
Co4 -0.00196 -0.00195 0.00008
Rb1 -0.00016 -0.00015 -0.00084
Rb2 0.00023 0.00115 0.00153
Rb3 0.00332 -0.00136 -0.00070
Rb4 0.00008 0.00113 0.00090
Cs1 -0.00042 -0.00117 -0.00223
Cs2 -0.02275 -0.00400 -0.00070
Cs3 0.00184 0.00023 -0.00260
Cs4 -0.00021 0.00047 0.00223
Tl1 0.00023 -0.00174 0.00110
Tl2 0.00091 0.00209 -0.00106
Tl3 0.00099 0.00151 0.00070
Tl4 -0.00167 -0.00144 -0.00179

Cs2 moved by -0.01500 -0.00004 -0.00002; energy -128232.701454
Cl1 -0.00829 -0.00275 -0.00197
Cl2 -0.00152 -0.00065 -0.00047
Cl3 -0.00128 0.00111 0.00143
Cl4 0.00060 -0.00034 -0.00025
Cl5 0.00078 0.00068 0.00053
Cl6 0.00007 0.00055 -0.00021
Cl7 0.00047 0.00101 0.00118
Cl8 0.00054 0.00058 0.00040
Cl9 0.00025 -0.00001 -0.00005
Cl10 0.00044 0.00017 0.00057
Cl11 0.00065 -0.00055 0.00024
Cl12 -0.00056 -0.00278 -0.00120
Cl13 -0.00001 0.00017 0.00054
Cl14 -0.00361 -0.00016 -0.00171
Cl15 -0.00012 -0.00122 -0.00125
Cl16 -0.00096 -0.00024 0.00265
Cl17 -0.00138 0.00122 -0.00038
Cl18 0.00310 0.00188 0.00046
Cl19 0.00050 -0.00043 -0.00060
Cl20 -0.00271 -0.00104 0.00032
Cl21 -0.00048 -0.00019 -0.00015
Cl22 -0.00209 -0.00071 0.00226
Cl23 0.00139 -0.00068 0.00023
Cl24 -0.00016 -0.00005 -0.00060
Co1 -0.00335 -0.00112 0.00040
Co2 -0.00195 -0.00103 -0.00428
Co3 -0.00048 0.00106 -0.00019
Co4 0.00312 0.00249 -0.00116
Rb1 -0.00004 0.00033 -0.00036
Rb2 -0.00070 -0.00049 -0.00159
Rb3 -0.00286 0.00072 0.00076
Rb4 0.00011 -0.00130 0.00031
Cs1 0.00005 -0.00157 -0.00220
Cs2 0.02243 0.00344 0.00194
Cs3 -0.00207 0.00004 0.00116
Cs4 0.00057 0.00227 0.00220
Tl1 -0.00102 -0.00084 -0.00042
Tl2 -0.00012 0.00048 0.00039
Tl3 -0.00097 -0.00149 -0.00069
Tl4 0.00167 0.00143 0.00176

Cs2 moved by -0.00404 0.01445 -0.00002; energy -128232.701422
Cl1 0.00133 0.00174 -0.00167
Cl2 -0.00050 0.00122 -0.00083
Cl3 -0.00101 0.00064 -0.00030
Cl4 0.00016 -0.00073 0.00005
Cl5 0.00060 0.00005 -0.00088
Cl6 0.00042 0.00055 0.00038
Cl7 -0.00027 0.00024 0.00107
Cl8 -0.00025 0.00116 -0.00040
Cl9 0.00037 0.00018 0.00001
Cl10 0.00004 -0.00049 0.00057
Cl11 0.00033 -0.00118 0.00041
Cl12 0.00232 0.00607 0.00087
Cl13 0.00031 0.00004 0.00177
Cl14 -0.00191 0.00104 -0.00125
Cl15 0.00141 -0.00262 -0.00163
Cl16 -0.00076 0.00063 0.00332
Cl17 -0.00224 0.00654 -0.00077
Cl18 0.00089 0.00153 0.00025
Cl19 0.00108 -0.00061 -0.00093
Cl20 0.00099 0.00291 -0.00117
Cl21 -0.00085 -0.00149 0.00067
Cl22 -0.00027 0.00123 0.00082
Cl23 0.00192 -0.00011 0.00026
Cl24 -0.00037 -0.00094 -0.00109
Co1 -0.00281 -0.00013 -0.00015
Co2 -0.00037 -0.00369 0.00080
Co3 -0.00078 0.00096 0.00025
Co4 -0.00143 0.00383 -0.00307
Rb1 -0.00039 0.00065 0.00021
Rb2 0.00038 -0.00042 0.00060
Rb3 -0.00178 -0.00016 0.00050
Rb4 0.00131 0.00137 0.00110
Cs1 0.00036 -0.00110 -0.00270
Cs2 0.00284 -0.02709 -0.00244
Cs3 -0.00055 -0.00094 -0.00032
Cs4 -0.00035 0.00380 0.00141
Tl1 -0.00113 -0.00083 -0.00047
Tl2 0.00098 0.00146 -0.00157
Tl3 0.00032 0.00468 0.00105
Tl4 -0.00037 0.00000 0.00525

Cs2 moved by 0.00404 -0.01445 0.00002; energy -128232.701428
Cl1 -0.00032 -0.00058 -0.00101
Cl2 -0.00020 -0.00241 0.00077
Cl3 0.00088 -0.00049 0.00083
Cl4 -0.00012 -0.00006 -0.00097
Cl5 0.00077 0.00094 0.00083
Cl6 0.00032 0.00060 -0.00024
Cl7 0.00010 0.00153 0.00139
Cl8 -0.00108 0.00075 -0.00029
Cl9 0.00027 0.00014 0.00105
Cl10 0.00007 0.00041 0.00049
Cl11 0.00100 -0.00073 0.00028
Cl12 -0.00262 -0.00641 -0.00205
Cl13 -0.00035 0.00075 -0.00085
Cl14 0.00083 -0.00191 0.00052
Cl15 -0.00123 0.00086 -0.00082
Cl16 -0.00026 -0.00179 -0.00066
Cl17 0.00148 -0.00644 -0.00012
Cl18 0.00010 -0.00063 0.00040
Cl19 -0.00095 0.00048 0.00039
Cl20 -0.00148 -0.00260 0.00086
Cl21 -0.00052 0.00050 -0.00062
Cl22 0.00057 -0.00128 -0.00012
Cl23 -0.00133 -0.00008 -0.00009
Cl24 0.00008 0.00101 0.00038
Co1 0.00168 -0.00042 0.00124
Co2 0.00140 0.00174 0.00085
Co3 -0.00027 0.00099 -0.00192
Co4 0.00255 -0.00326 0.00194
Rb1 0.00020 -0.00047 -0.00143
Rb2 -0.00085 0.00108 -0.00064
Rb3 0.00224 -0.00051 -0.00045
Rb4 -0.00110 -0.00154 0.00011
Cs1 -0.00073 -0.00164 -0.00174
Cs2 -0.00231 0.02668 0.00397
Cs3 0.00030 0.00121 -0.00108
Cs4 0.00072 -0.00108 0.00303
Tl1 0.00033 -0.00174 0.00114
Tl2 -0.00019 0.00112 0.00090
Tl3 -0.00033 -0.00469 -0.00106
Tl4 0.00037 -0.00003 -0.00521

Cs2 moved by -0.00301 -0.00767 0.01254; energy -128232.701447
Cl1 -0.00217 -0.00117 -0.00018
Cl2 -0.00048 -0.00228 0.00165
Cl3 -0.00041 -0.00083 -0.00013
Cl4 0.00017 -0.00017 -0.00026
Cl5 0.00064 0.00066 0.00003
Cl6 0.00067 0.00139 -0.00091
Cl7 0.00018 0.00124 0.00127
Cl8 -0.00103 0.00084 -0.00048
Cl9 0.00031 -0.00026 -0.00059
Cl10 0.00020 0.00064 0.00057
Cl11 0.00045 -0.00023 -0.00065
Cl12 -0.00097 -0.00271 -0.00133
Cl13 -0.00039 0.00090 -0.00133
Cl14 0.00041 -0.00136 0.00131
Cl15 -0.00102 0.00038 -0.00069
Cl16 -0.00130 0.00102 0.00694
Cl17 -0.00015 -0.00193 0.00065
Cl18 0.00098 0.00021 0.00096
Cl19 0.00096 -0.00089 -0.00094
Cl20 -0.00246 -0.00281 0.00212
Cl21 -0.00059 -0.00002 0.00008
Cl22 -0.00266 -0.00216 0.00373
Cl23 0.00022 -0.00037 0.00079
Cl24 -0.00001 0.00014 -0.00053
Co1 -0.00063 -0.00043 0.00034
Co2 0.00379 0.00163 0.00030
Co3 -0.00101 0.00027 0.00228
Co4 0.00316 -0.00355 0.00178
Rb1 -0.00033 0.00058 -0.00025
Rb2 0.00074 0.00149 0.00048
Rb3 -0.00016 0.00023 -0.00087
Rb4 -0.00021 -0.00068 -0.00021
Cs1 -0.00059 -0.00214 -0.00078
Cs2 0.00544 0.01220 -0.02023
Cs3 -0.00213 0.00056 0.00016
Cs4 0.00054 -0.00015 0.00225
Tl1 0.00064 -0.00189 0.00150
Tl2 -0.00058 -0.00014 0.00094
Tl3 -0.00008 -0.00260 -0.00056
Tl4 -0.00011 0.00435 0.00077

Cs2 moved by 0.00301 0.00767 -0.01254; energy -128232.701426
Cl1 0.00320 0.00235 -0.00247
Cl2 -0.00016 0.00104 -0.00163
Cl3 0.00029 0.00096 0.00066
Cl4 -0.00013 -0.00063 -0.00064
Cl5 0.00074 0.00033 -0.00009
Cl6 0.00007 -0.00023 0.00106
Cl7 -0.00035 0.00052 0.00118
Cl8 -0.00031 0.00106 -0.00022
Cl9 0.00033 0.00059 0.00163
Cl10 -0.00009 -0.00073 0.00048
Cl11 0.00089 -0.00167 0.00135
Cl12 0.00084 0.00273 0.00021
Cl13 0.00036 -0.00011 0.00225
Cl14 -0.00149 0.00050 -0.00204
Cl15 0.00120 -0.00215 -0.00177
Cl16 0.00032 -0.00230 -0.00459
Cl17 -0.00049 0.00158 -0.00168
Cl18 0.00002 0.00070 -0.00030
Cl19 -0.00084 0.00075 0.00040
Cl20 0.00202 0.00326 -0.00249
Cl21 -0.00078 -0.00097 -0.00003
Cl22 0.00282 0.00210 -0.00281
Cl23 0.00033 0.00023 -0.00060
Cl24 -0.00028 -0.00006 -0.00017
Co1 -0.00053 -0.00011 0.00074
Co2 -0.00273 -0.00356 0.00135
Co3 -0.00004 0.00167 -0.00398
Co4 -0.00205 0.00413 -0.00289
Rb1 0.00013 -0.00041 -0.00095
Rb2 -0.00121 -0.00084 -0.00052
Rb3 0.00064 -0.00090 0.00092
Rb4 0.00041 0.00050 0.00141
Cs1 0.00022 -0.00060 -0.00364
Cs2 -0.00522 -0.01262 0.02189
Cs3 0.00190 -0.00030 -0.00156
Cs4 -0.00016 0.00288 0.00218
Tl1 -0.00143 -0.00069 -0.00082
Tl2 0.00136 0.00270 -0.00162
Tl3 0.00008 0.00263 0.00057
Tl4 0.00012 -0.00433 -0.00079

Tl1 moved by 0.01500 0.00004 0.00002; energy -128232.701434
Cl1 0.00111 0.00105 -0.00152
Cl2 0.00214 0.00140 -0.00046
Cl3 0.00016 0.00077 0.00037
Cl4 0.00151 -0.00114 -0.00256
Cl5 0.00172 0.00084 0.00130
Cl6 -0.00202 -0.00023 -0.00010
Cl7 -0.00073 0.00136 0.00177
Cl8 0.00473 0.00311 -0.00110
Cl9 -0.00004 -0.00017 0.00088
Cl10 0.00078 0.00101 0.00190
Cl11 -0.00075 0.00039 0.00054
Cl12 -0.00009 0.00019 0.00012
Cl13 0.01284 0.00368 0.00077
Cl14 0.00047 0.00089 -0.00154
Cl15 0.00192 -0.00229 -0.00288
Cl16 -0.00076 -0.00057 0.00108
Cl17 -0.00051 -0.00039 -0.00116
Cl18 0.00073 0.00056 0.00065
Cl19 -0.00063 -0.00017 -0.00018
Cl20 -0.00201 0.00051 -0.00139
Cl21 -0.00073 0.00001 0.00093
Cl22 -0.00065 -0.00030 0.00043
Cl23 0.00063 -0.00036 -0.00001
Cl24 -0.00049 -0.00188 -0.00083
Co1 -0.00069 -0.00026 -0.00072
Co2 -0.00514 -0.00569 0.00169
Co3 0.00140 0.00113 -0.00063
Co4 0.00131 -0.00136 0.00724
Rb1 -0.00014 0.00207 0.00007
Rb2 -0.00054 -0.00045 -0.00019
Rb3 0.00008 0.00001 -0.00020
Rb4 0.00004 -0.00045 0.00050
Cs1 0.00409 -0.00176 -0.00347
Cs2 0.00074 -0.00072 0.00174
Cs3 0.00040 0.00088 -0.00129
Cs4 0.00083 0.00284 0.00396
Tl1 -0.02508 -0.00512 0.00062
Tl2 0.00363 0.00005 -0.00402
Tl3 -0.00184 -0.00114 -0.00296
Tl4 0.00157 0.00170 0.00066

Tl1 moved by -0.01500 -0.00004 -0.00002; energy -128232.701450
Cl1 -0.00009 0.00013 -0.00116
Cl2 -0.00305 -0.00248 0.00017
Cl3 -0.00027 -0.00064 0.00016
Cl4 -0.00146 0.00035 0.00158
Cl5 -0.00035 0.00016 -0.00133
Cl6 0.00277 0.00141 0.00025
Cl7 0.00057 0.00040 0.00068
Cl8 -0.00606 -0.00112 0.00036
Cl9 0.00068 0.00049 0.00017
Cl10 -0.00069 -0.00110 -0.00082
Cl11 0.00210 -0.00229 0.00016
Cl12 -0.00002 -0.00010 -0.00117
Cl13 -0.01197 -0.00268 0.00032
Cl14 -0.00144 -0.00179 0.00090
Cl15 -0.00173 0.00051 0.00041
Cl16 -0.00027 -0.00061 0.00159
Cl17 -0.00013 0.00006 0.00011
Cl18 0.00029 0.00036 0.00000
Cl19 0.00075 0.00004 -0.00034
Cl20 0.00145 -0.00037 0.00117
Cl21 -0.00065 -0.00099 -0.00088
Cl22 0.00094 0.00021 0.00028
Cl23 -0.00010 0.00023 0.00020
Cl24 0.00018 0.00192 0.00012
Co1 -0.00046 -0.00031 0.00185
Co2 0.00625 0.00374 0.00001
Co3 -0.00245 0.00080 -0.00105
Co4 -0.00018 0.00187 -0.00822
Rb1 -0.00006 -0.00188 -0.00127
Rb2 0.00006 0.00111 0.00014
Rb3 0.00039 -0.00067 0.00025
Rb4 0.00015 0.00028 0.00070
Cs1 -0.00447 -0.00095 -0.00094
Cs2 -0.00051 0.00045 -0.00033
Cs3 -0.00063 -0.00061 -0.00012
Cs4 -0.00045 -0.00011 0.00046
Tl1 0.02349 0.00219 0.00002
Tl2 -0.00283 0.00251 0.00328
Tl3 0.00182 0.00114 0.00293
Tl4 -0.00156 -0.00165 -0.00065

Tl1 moved by -0.00404 0.01445 -0.00002; energy -128232.701491
Cl1 0.00086 -0.00032 0.00040
Cl2 -0.00185 0.00202 -0.00169
Cl3 0.00205 -0.00216 -0.00024
Cl4 -0.00012 0.00189 -0.00029
Cl5 0.00027 0.00440 -0.00318
Cl6 0.00064 0.00101 0.00010
Cl7 0.00136 0.00016 0.00003
Cl8 0.00222 0.00543 -0.00197
Cl9 0.00024 -0.00090 0.00118
Cl10 0.00011 0.00221 0.00102
Cl11 0.00332 -0.00204 0.00012
Cl12 -0.00044 -0.00108 -0.00197
Cl13 0.00070 0.00188 0.00071
Cl14 0.00045 -0.00042 0.00158
Cl15 -0.00115 0.00019 -0.00140
Cl16 -0.00042 -0.00121 0.00185
Cl17 -0.00041 -0.00070 -0.00122
Cl18 0.00064 0.00089 0.00047
Cl19 -0.00026 -0.00095 -0.00050
Cl20 0.00039 0.00014 0.00012
Cl21 -0.00057 -0.00059 -0.00029
Cl22 0.00011 -0.00039 0.00032
Cl23 -0.00043 0.00019 -0.00021
Cl24 -0.00136 -0.00370 -0.00141
Co1 -0.00065 -0.00144 0.00332
Co2 -0.00382 0.00462 -0.00324
Co3 -0.00252 0.00176 -0.00164
Co4 -0.00087 -0.00156 -0.00246
Rb1 0.00167 0.00122 0.00049
Rb2 -0.00067 0.00237 -0.00032
Rb3 0.00113 0.00033 -0.00107
Rb4 -0.00020 0.00098 0.00119
Cs1 -0.00221 -0.00190 -0.00147
Cs2 -0.00048 0.00036 -0.00017
Cs3 0.00052 0.00033 -0.00176
Cs4 0.00111 0.00063 0.00297
Tl1 0.00270 -0.01656 0.00244
Tl2 -0.00166 -0.00011 0.00092
Tl3 -0.00046 -0.00204 0.00634
Tl4 0.00006 0.00509 0.00090

Tl1 moved by 0.00404 -0.01445 0.00002; energy -128232.701529
Cl1 0.00017 0.00149 -0.00307
Cl2 0.00102 -0.00310 0.00144
Cl3 -0.00216 0.00229 0.00078
Cl4 0.00017 -0.00268 -0.00071
Cl5 0.00104 -0.00313 0.00319
Cl6 0.00009 0.00013 0.00005
Cl7 -0.00152 0.00160 0.00242
Cl8 -0.00340 -0.00319 0.00106
Cl9 0.00040 0.00123 -0.00014
Cl10 0.00000 -0.00225 0.00007
Cl11 -0.00202 0.00013 0.00057
Cl12 0.00032 0.00116 0.00089
Cl13 -0.00073 -0.00109 0.00021
Cl14 -0.00146 -0.00052 -0.00224
Cl15 0.00130 -0.00194 -0.00105
Cl16 -0.00061 0.00002 0.00082
Cl17 -0.00023 0.00038 0.00019
Cl18 0.00037 0.00003 0.00018
Cl19 0.00038 0.00081 -0.00003
Cl20 -0.00093 -0.00001 -0.00030
Cl21 -0.00081 -0.00040 0.00035
Cl22 0.00018 0.00032 0.00038
Cl23 0.00097 -0.00032 0.00040
Cl24 0.00107 0.00375 0.00072
Co1 -0.00049 0.00088 -0.00221
Co2 0.00484 -0.00653 0.00486
Co3 0.00150 0.00021 -0.00003
Co4 0.00201 0.00214 0.00131
Rb1 -0.00184 -0.00105 -0.00169
Rb2 0.00019 -0.00171 0.00028
Rb3 -0.00066 -0.00098 0.00111
Rb4 0.00040 -0.00115 0.00000
Cs1 0.00183 -0.00086 -0.00295
Cs2 0.00072 -0.00062 0.00158
Cs3 -0.00076 -0.00005 0.00035
Cs4 -0.00074 0.00212 0.00146
Tl1 -0.00341 0.01334 -0.00146
Tl2 0.00244 0.00271 -0.00159
Tl3 0.00046 0.00198 -0.00629
Tl4 -0.00007 -0.00513 -0.00092

Tl1 moved by -0.00301 -0.00767 0.01254; energy -128232.701481
Cl1 0.00016 0.00176 -0.00368
Cl2 0.00078 -0.00288 0.00326
Cl3 -0.00201 0.00190 0.00116
Cl4 -0.00064 0.00105 0.00417
Cl5 0.00100 -0.00264 0.00083
Cl6 0.00114 0.00047 0.00094
Cl7 0.00127 -0.00037 0.00007
Cl8 -0.00564 -0.00327 0.00330
Cl9 0.00045 0.00072 0.00037
Cl10 -0.00006 -0.00307 -0.00148
Cl11 0.00014 -0.00103 0.00113
Cl12 0.00001 -0.00016 -0.00088
Cl13 -0.00502 -0.00161 0.00179
Cl14 -0.00237 0.00021 -0.00254
Cl15 -0.00046 -0.00187 -0.00194
Cl16 -0.00063 -0.00029 0.00143
Cl17 -0.00033 0.00016 -0.00032
Cl18 0.00116 0.00123 -0.00087
Cl19 0.00057 0.00067 -0.00007
Cl20 -0.00076 0.00001 -0.00031
Cl21 -0.00065 -0.00106 -0.00153
Cl22 0.00045 0.00067 0.00062
Cl23 -0.00024 0.00007 -0.00091
Cl24 0.00068 0.00296 0.00105
Co1 -0.00125 -0.00089 0.00475
Co2 0.00654 -0.00694 0.00421
Co3 -0.00019 0.00047 -0.00092
Co4 0.00428 0.00197 0.00006
Rb1 -0.00046 -0.00012 -0.00205
Rb2 -0.00011 -0.00064 -0.00008
Rb3 -0.00058 -0.00159 0.00201
Rb4 -0.00009 0.00038 0.00101
Cs1 -0.00107 -0.00048 -0.00333
Cs2 0.00086 -0.00071 0.00181
Cs3 -0.00125 -0.00147 0.00043
Cs4 0.00107 0.00276 0.00237
Tl1 0.00652 0.00936 -0.01652
Tl2 -0.00267 0.00269 -0.00110
Tl3 -0.00038 0.00536 0.00249
Tl4 -0.00022 -0.00376 -0.00075

Tl1 moved by 0.00301 0.00767 -0.01254; energy -128232.701446
Cl1 0.00087 -0.00058 0.00101
Cl2 -0.00164 0.00181 -0.00353
Cl3 0.00191 -0.00177 -0.00064
Cl4 0.00076 -0.00195 -0.00542
Cl5 0.00037 0.00363 -0.00083
Cl6 -0.00040 0.00068 -0.00079
Cl7 -0.00143 0.00213 0.00239
Cl8 0.00456 0.00574 -0.00431
Cl9 0.00019 -0.00040 0.00068
Cl10 0.00014 0.00293 0.00257
Cl11 0.00121 -0.00089 -0.00043
Cl12 -0.00012 0.00026 -0.00017
Cl13 0.00500 0.00240 -0.00082
Cl14 0.00132 -0.00113 0.00188
Cl15 0.00061 0.00010 -0.00051
Cl16 -0.00039 -0.00089 0.00125
Cl17 -0.00031 -0.00049 -0.00072
Cl18 -0.00016 -0.00030 0.00153
Cl19 -0.00046 -0.00081 -0.00046
Cl20 0.00022 0.00012 0.00013
Cl21 -0.00073 0.00007 0.00156
Cl22 -0.00016 -0.00074 0.00008
Cl23 0.00078 -0.00020 0.00110
Cl24 -0.00097 -0.00290 -0.00174
Co1 0.00011 0.00032 -0.00366
Co2 -0.00557 0.00504 -0.00256
Co3 -0.00087 0.00150 -0.00077
Co4 -0.00310 -0.00137 -0.00121
Rb1 0.00027 0.00028 0.00085
Rb2 -0.00036 0.00129 0.00002
Rb3 0.00106 0.00094 -0.00196
Rb4 0.00028 -0.00055 0.00020
Cs1 0.00070 -0.00227 -0.00111
Cs2 -0.00062 0.00044 -0.00040
Cs3 0.00099 0.00172 -0.00185
Cs4 -0.00069 -0.00002 0.00207
Tl1 -0.00746 -0.01248 0.01789
Tl2 0.00347 -0.00012 0.00045
Tl3 0.00040 -0.00528 -0.00252
Tl4 0.00022 0.00377 0.00076

Tl3 moved by 0.01500 0.00004 0.00002; energy -128232.701100
Cl1 -0.00004 0.00006 -0.00079
Cl2 -0.00055 -0.00099 -0.00029
Cl3 -0.00014 -0.00027 0.00068
Cl4 -0.00067 0.00023 0.00428
Cl5 0.00512 0.00132 -0.00132
Cl6 0.00020 0.00016 -0.00015
Cl7 0.01430 0.00462 0.00568
Cl8 -0.00011 0.00109 -0.00034
Cl9 -0.00018 0.00058 -0.00167
Cl10 0.01002 0.02171 0.00670
Cl11 0.00122 -0.00080 0.00038
Cl12 0.00965 0.02198 0.00571
Cl13 -0.00072 0.00103 0.00527
Cl14 0.00163 0.00344 -0.00003
Cl15 0.01633 0.00240 0.00319
Cl16 -0.00105 -0.00111 0.00188
Cl17 -0.00083 0.00027 -0.00275
Cl18 0.00262 0.00429 0.00060
Cl19 0.00001 -0.00044 0.00016
Cl20 -0.00582 0.00098 -0.00070
Cl21 0.00377 0.00046 -0.00170
Cl22 0.00004 0.00017 -0.00036
Cl23 -0.00524 0.00080 -0.00051
Cl24 -0.00026 0.00024 -0.00106
Co1 0.00668 -0.01388 -0.00709
Co2 0.00085 -0.00084 0.00003
Co3 -0.00023 0.00113 -0.00167
Co4 0.00792 -0.01351 -0.00829
Rb1 0.00228 0.00312 -0.00424
Rb2 -0.00193 -0.00083 0.00009
Rb3 -0.00148 -0.00146 0.00014
Rb4 0.00249 0.00291 -0.00298
Cs1 0.00263 0.00044 0.00251
Cs2 0.00110 0.00048 0.00122
Cs3 0.00087 0.00078 -0.00019
Cs4 0.00297 0.00321 0.00699
Tl1 -0.00225 -0.00227 -0.00114
Tl2 -0.00141 0.00029 -0.00185
Tl3 -0.06973 -0.04127 -0.01054
Tl4 -0.00005 -0.00054 0.00410

Tl3 moved by -0.00404 0.01445 -0.00002; energy -128232.700542
Cl1 -0.00070 -0.00108 0.00049
Cl2 -0.00110 -0.00051 -0.00064
Cl3 0.00009 -0.00002 0.00094
Cl4 0.00073 -0.00036 -0.00405
Cl5 0.00011 0.00991 -0.01642
Cl6 -0.00036 0.00065 -0.00048
Cl7 -0.00640 0.00359 -0.00022
Cl8 -0.00108 0.00151 0.00040
Cl9 0.00086 -0.00037 0.00193
Cl10 0.01764 0.06158 0.01534
Cl11 0.00024 -0.00039 0.00111
Cl12 0.01907 0.06504 0.01552
Cl13 0.00069 0.00043 -0.00313
Cl14 0.00066 -0.00401 -0.00050
Cl15 -0.00586 0.00180 -0.00271
Cl16 -0.00173 -0.00226 0.00319
Cl17 0.00021 -0.00069 0.00088
Cl18 0.00169 -0.00311 0.00014
Cl19 0.00023 -0.00017 0.00042
Cl20 0.00019 -0.00053 0.00022
Cl21 -0.00131 0.00918 -0.01639
Cl22 0.00026 -0.00056 0.00028
Cl23 0.00073 -0.00066 0.00041
Cl24 -0.00003 -0.00048 -0.00041
Co1 -0.00441 0.00496 0.00472
Co2 0.00092 -0.00012 -0.00139
Co3 -0.00013 0.00184 -0.00310
Co4 -0.00322 0.00553 0.00362
Rb1 0.00166 -0.00191 -0.00122
Rb2 -0.00148 0.00481 -0.00354
Rb3 -0.00101 0.00413 -0.00345
Rb4 0.00187 -0.00207 -0.00001
Cs1 0.00029 -0.00489 -0.00162
Cs2 0.00129 0.00479 0.00100
Cs3 0.00104 0.00504 -0.00041
Cs4 0.00063 -0.00217 0.00280
Tl1 -0.00101 -0.00332 0.00519
Tl2 -0.00021 -0.00078 0.00452
Tl3 -0.02059 -0.15563 -0.00074
Tl4 -0.00049 0.00133 -0.00269

Tl3 moved by -0.00301 -0.00767 0.01254; energy -128232.700327
Cl1 0.00153 0.00236 -0.00285
Cl2 -0.00090 -0.00150 -0.00132
Cl3 -0.00181 0.00182 -0.00208
Cl4 0.00078 -0.00121 -0.00136
Cl5 -0.00143 -0.02144 0.06718
Cl6 -0.00016 -0.00035 -0.00118
Cl7 -0.00189 -0.00128 0.00352
Cl8 0.00069 0.00065 -0.00338
Cl9 -0.00039 0.00087 0.00003
Cl10 -0.00733 -0.02440 -0.00242
Cl11 0.00203 -0.00126 -0.00269
Cl12 -0.00744 -0.02426 -0.00310
Cl13 0.00074 -0.00041 -0.00047
Cl14 -0.00136 -0.00024 0.00022
Cl15 -0.00188 -0.00304 0.00107
Cl16 0.00049 0.00117 -0.00019
Cl17 -0.00103 0.00055 -0.00100
Cl18 -0.00036 0.00069 0.00087
Cl19 -0.00170 0.00168 -0.00263
Cl20 0.00109 -0.00010 0.00039
Cl21 -0.00277 -0.02345 0.07220
Cl22 -0.00041 0.00015 -0.00015
Cl23 0.00163 -0.00022 0.00058
Cl24 -0.00070 0.00023 -0.00084
Co1 -0.00156 0.00158 0.00109
Co2 0.00067 -0.00187 0.00602
Co3 -0.00038 0.00009 0.00435
Co4 -0.00043 0.00216 0.00004
Rb1 -0.00581 -0.00186 0.00111
Rb2 0.00130 -0.00530 0.00088
Rb3 0.00179 -0.00600 0.00091
Rb4 -0.00567 -0.00204 0.00231
Cs1 0.00301 0.00149 -0.00256
Cs2 -0.00026 -0.00189 0.00060
Cs3 -0.00049 -0.00160 -0.00080
Cs4 0.00338 0.00425 0.00184
Tl1 -0.00193 0.00492 0.00312
Tl2 -0.00113 0.00752 0.00244
Tl3 0.02621 0.09338 -0.14358
Tl4 0.00389 -0.00185 0.00184

Tl4 moved by 0.01500 0.00004 0.00002; energy -128232.701067
Cl1 -0.00131 0.00085 0.00305
Cl2 0.00121 0.00356 0.00013
Cl3 0.01744 0.00327 0.00509
Cl4 -0.00098 -0.00079 -0.00021
Cl5 0.00022 0.00107 -0.00244
Cl6 0.00195 0.00464 0.00026
Cl7 -0.00023 0.00053 0.00160
Cl8 -0.00579 0.00163 -0.00098
Cl9 0.00498 0.00064 0.00053
Cl10 -0.00001 -0.00003 -0.00006
Cl11 -0.00443 -0.00032 -0.00026
Cl12 -0.00013 0.00005 -0.00113
Cl13 -0.00103 -0.00001 0.00070
Cl14 -0.00080 -0.00070 -0.00062
Cl15 -0.00009 -0.00121 -0.00088
Cl16 -0.00232 -0.00033 0.00566
Cl17 0.00434 0.00021 -0.00006
Cl18 0.00022 0.00021 0.00004
Cl19 0.01556 0.00354 0.00452
Cl20 0.00029 0.00019 -0.00011
Cl21 -0.00115 0.00005 -0.00235
Cl22 0.01131 0.01931 0.00511
Cl23 0.00083 0.00006 0.00010
Cl24 0.01083 0.01965 0.00449
Co1 -0.00037 -0.00024 -0.00001
Co2 0.00913 -0.01450 -0.00688
Co3 0.00797 -0.01238 -0.00846
Co4 0.00080 0.00029 -0.00109
Rb1 0.00216 0.00323 -0.00428
Rb2 0.00237 0.00214 0.00459
Rb3 0.00287 0.00146 0.00458
Rb4 0.00233 0.00310 -0.00313
Cs1 -0.00205 -0.00260 -0.00215
Cs2 -0.00157 -0.00097 -0.00033
Cs3 -0.00178 -0.00072 -0.00176
Cs4 -0.00166 0.00012 0.00228
Tl1 0.00117 -0.00079 0.00076
Tl2 0.00197 0.00184 0.00007
Tl3 -0.00005 -0.00052 0.00432
Tl4 -0.07421 -0.03555 -0.01072

Tl4 moved by -0.00404 0.01445 -0.00002; energy -128232.700696
Cl1 0.00147 0.00106 -0.00422
Cl2 0.00104 -0.00400 0.00005
Cl3 -0.00593 0.00239 -0.00107
Cl4 -0.00138 -0.00180 0.00076
Cl5 0.00127 -0.00039 0.00121
Cl6 0.00181 -0.00285 0.00019
Cl7 0.00009 0.00079 0.00184
Cl8 -0.00069 -0.00041 0.00061
Cl9 -0.00038 0.00828 -0.01485
Cl10 0.00026 -0.00072 0.00075
Cl11 0.00064 -0.00232 0.00131
Cl12 0.00015 -0.00063 -0.00030
Cl13 -0.00141 -0.00101 0.00166
Cl14 -0.00092 -0.00061 -0.00070
Cl15 0.00024 -0.00097 -0.00063
Cl16 0.00045 -0.00011 -0.00155
Cl17 -0.00098 0.00771 -0.01574
Cl18 0.00009 0.00031 -0.00003
Cl19 -0.00613 0.00224 -0.00158
Cl20 -0.00090 -0.00020 0.00087
Cl21 -0.00010 -0.00137 0.00127
Cl22 0.01519 0.05088 0.01090
Cl23 -0.00036 -0.00033 0.00109
Cl24 0.01629 0.05392 0.01112
Co1 -0.00035 0.00051 -0.00130
Co2 -0.00374 0.00392 0.00456
Co3 -0.00482 0.00585 0.00288
Co4 0.00080 0.00106 -0.00236
Rb1 0.00191 -0.00182 -0.00150
Rb2 0.00026 -0.00298 0.00038
Rb3 0.00075 -0.00362 0.00043
Rb4 0.00208 -0.00201 -0.00030
Cs1 -0.00154 0.00351 -0.00628
Cs2 -0.00082 -0.00027 0.00542
Cs3 -0.00105 -0.00001 0.00403
Cs4 -0.00117 0.00626 -0.00190
Tl1 0.00078 0.00413 -0.00033
Tl2 0.00157 0.00671 -0.00101
Tl3 -0.00051 0.00133 -0.00269
Tl4 -0.01394 -0.13243 0.00700

Tl4 moved by -0.00301 -0.00767 0.01254; energy -128232.700271
Cl1 0.00112 -0.00032 -0.00133
Cl2 -0.00116 -0.00035 0.00050
Cl3 -0.00194 -0.00166 0.00254
Cl4 0.00100 0.00084 -0.00161
Cl5 -0.00004 0.00133 -0.00029
Cl6 -0.00041 0.00082 0.00065
Cl7 -0.00160 0.00267 -0.00095
Cl8 0.00086 0.00119 -0.00011
Cl9 -0.00110 -0.01838 0.07812
Cl10 -0.00057 0.00023 -0.00006
Cl11 0.00219 -0.00071 0.00059
Cl12 -0.00068 0.00031 -0.00112
Cl13 0.00097 0.00164 -0.00067
Cl14 -0.00115 -0.00151 -0.00165
Cl15 -0.00142 0.00091 -0.00339
Cl16 0.00009 -0.00150 0.00137
Cl17 -0.00191 -0.01796 0.07202
Cl18 -0.00015 -0.00060 -0.00101
Cl19 -0.00166 -0.00179 0.00200
Cl20 0.00120 0.00023 -0.00326
Cl21 -0.00141 0.00034 -0.00025
Cl22 -0.00771 -0.02290 0.00010
Cl23 0.00175 0.00009 -0.00308
Cl24 -0.00795 -0.02262 -0.00022
Co1 -0.00025 -0.00090 0.00516
Co2 -0.00068 0.00089 0.00114
Co3 -0.00172 0.00281 -0.00058
Co4 0.00089 -0.00036 0.00405
Rb1 -0.00605 -0.00225 0.00127
Rb2 0.00301 0.00315 -0.00052
Rb3 0.00347 0.00247 -0.00045
Rb4 -0.00580 -0.00241 0.00247
Cs1 0.00138 -0.00756 -0.00092
Cs2 -0.00031 0.00434 0.00150
Cs3 -0.00055 0.00463 0.00008
Cs4 0.00173 -0.00477 0.00352
Tl1 -0.00102 -0.00341 0.00049
Tl2 -0.00022 -0.00081 -0.00018
Tl3 0.00372 -0.00190 0.00176
Tl4 0.02408 0.08578 -0.15772
```

The force constants are Φ(iα, jβ) = −ΔF(jβ)/Δu(iα), with the forces at rest taken off. In the first cell the force on Cl1 changes by -0.03388 eV/Å along its shift, so its spring that way is 0.03388/0.015 = 2.258 eV/Å² from this one sense. The two senses are averaged, and symmetry supplies the other atoms.

An exact Φ is symmetric, and each row sums to zero over the atoms, since moving the whole crystal costs nothing. The raw one is asymmetric by 0.00047 eV/Å² in root mean square and 0.0059 at most, and its sums miss zero by up to 0.0003. Both faults were taken out. That repair, weighted by the masses and applied to a mode's eigenvector, measures the mode's noise, which is taken as no less than the root-mean-square asymmetry divided by the mode's mean mass, weighted by the squared displacements. For the lowest mode its size is 4.15e-05 eV/Å²/amu, which is worth 521.47 × √4.15e-05 = 3.4 cm⁻¹. A mode whose frequency is under its own noise can't be told from zero.

Each site's own block of Φ gives the springs that hold it when all other atoms stand still, and the frequencies at which it would rattle alone:

| Site | Atoms | Principal springs (eV/Å²) | Lone frequencies (cm⁻¹) |
| --- | --- | --- | --- |
| Cl1 | 2 | 1.71 2.17 8.75 | 115 129 259 |
| Cl2 | 2 | 1.27 1.83 8.48 | 99 119 255 |
| Cl3 | 2 | 1.66 2.47 7.64 | 113 138 242 |
| Cl4 | 2 | 1.66 2.17 7.59 | 113 129 241 |
| Cl5 | 2 | 1.47 2.04 6.87 | 106 125 230 |
| Cl7 | 2 | 1.76 2.53 7.12 | 116 139 234 |
| Cl8 | 2 | 1.19 1.84 9.05 | 96 119 263 |
| Cl9 | 2 | 1.65 2.29 7.03 | 113 132 232 |
| Cl10 | 2 | 0.89 1.34 7.45 | 82 101 239 |
| Cl14 | 2 | 0.92 1.72 9.14 | 84 115 265 |
| Cl20 | 2 | 0.99 1.86 8.65 | 87 120 258 |
| Cl22 | 2 | 1.27 1.71 5.82 | 99 115 211 |
| Co1 | 2 | 6.70 9.85 11.48 | 176 213 230 |
| Co2 | 2 | 7.11 10.76 10.97 | 181 223 225 |
| Rb1 | 2 | 1.16 1.60 2.37 | 61 71 87 |
| Rb2 | 2 | 0.90 1.68 2.20 | 53 73 84 |
| Cs1 | 2 | 1.77 1.84 2.63 | 60 61 73 |
| Cs2 | 2 | 1.39 1.67 2.22 | 53 58 67 |
| Tl1 | 2 | 0.96 1.32 1.73 | 36 42 48 |
| Tl3 | 1 | 3.66 11.57 12.72 | 70 124 130 |
| Tl4 | 1 | 3.93 10.76 12.64 | 72 120 130 |

#### The modes

Dividing Φ by the square roots of the two masses gives the dynamical matrix, whose eigenvalues are the squared frequencies. Three are the crystal's rigid translations, which leaves 117 optical modes. The matrix was first split by the point group's representations, so that each mode has a label however close two frequencies lie. By symmetry the optical modes are 57Ag, allowed in Raman spectra alone; 60Au, allowed in infrared spectra alone.

For the highest mode the eigenvalue is 0.4150 eV/Å²/amu, and 521.47 × √0.4150 = 335.9 cm⁻¹. These are transverse frequencies, without the field of a long polar wave. The number of atoms that take part is the inverse of the sum of the squares of their shares of the kinetic energy.

| Mode | cm⁻¹ | THz | Symmetry | Allowed in | Atoms taking part | Kinetic energy and motion |
| --- | --- | --- | --- | --- | --- | --- |
| 1 | 25.1 | 0.75 | Ag | Raman | 4.1 | Tl 68% |
| 2 | 27.4 | 0.82 | Ag | Raman | 9.5 | Tl 42%, Cl 27%, Cs 18% |
| 3 | 27.6 | 0.83 | Au | infrared | 5.2 | Tl 68% |
| 4 | 28.0 | 0.84 | Au | infrared | 9.4 | Tl 59%, Cl 18%, Rb 15% |
| 5 | 32.8 | 0.98 | Ag | Raman | 3.5 | Tl 75% |
| 6 | 33.5 | 1.01 | Au | infrared | 7.6 | Tl 64%, Cs 18% |
| 7 | 35.2 | 1.05 | Ag | Raman | 10.4 | Tl 36%, Rb 29%, Cl 26% |
| 8 | 35.6 | 1.07 | Au | infrared | 9.2 | Tl 42%, Cl 30% |
| 9 | 37.2 | 1.12 | Ag | Raman | 15.4 | Cs 38%, Rb 23%, Cl 22% |
| 10 | 37.3 | 1.12 | Au | infrared | 8.9 | Tl 50%, Cs 23% |
| 11 | 40.0 | 1.20 | Au | infrared | 9.8 | Tl 53%, Cl 25%, Cs 16% |
| 12 | 40.4 | 1.21 | Ag | Raman | 7.5 | Rb 62%, Cl 19% |
| 13 | 42.1 | 1.26 | Au | infrared | 11.0 | Tl 28%, Rb 27%, Cs 22% |
| 14 | 43.6 | 1.31 | Ag | Raman | 10.6 | Cs 52%, Rb 22%, Cl 20% |
| 15 | 44.8 | 1.34 | Ag | Raman | 7.6 | Cs 65%, Cl 21% |
| 16 | 45.4 | 1.36 | Au | infrared | 10.0 | Cs 55%, Tl 20% |
| 17 | 45.5 | 1.36 | Au | infrared | 9.0 | Rb 37%, Tl 34%, Cl 22% |
| 18 | 48.2 | 1.44 | Ag | Raman | 10.2 | Rb 43%, Cl 23%, Cs 17% |
| 19 | 49.2 | 1.48 | Au | infrared | 11.9 | Rb 46%, Cl 23%, Cs 18% |
| 20 | 51.7 | 1.55 | Ag | Raman | 14.1 | Cs 48%, Cl 31% |
| 21 | 52.7 | 1.58 | Au | infrared | 13.7 | Rb 27%, Cl 26%, Tl 22% |
| 22 | 54.3 | 1.63 | Au | infrared | 14.0 | Rb 36%, Cs 21%, Cl 21% |
| 23 | 54.3 | 1.63 | Ag | Raman | 15.6 | Cs 35%, Cl 29%, Rb 26% |
| 24 | 55.4 | 1.66 | Ag | Raman | 14.6 | Cl 41%, Cs 33%, Rb 16% |
| 25 | 56.8 | 1.70 | Au | infrared | 20.5 | Cl 38%, Cs 21%, Tl 15% |
| 26 | 58.4 | 1.75 | Ag | Raman | 21.6 | Cl 38%, Rb 30% |
| 27 | 60.0 | 1.80 | Au | infrared | 15.1 | Cs 38%, Tl 19%, Rb 19% |
| 28 | 61.4 | 1.84 | Au | infrared | 13.2 | Cl 35%, Cs 32% |
| 29 | 62.2 | 1.86 | Ag | Raman | 10.0 | Cs 59%, Cl 17% |
| 30 | 63.0 | 1.89 | Au | infrared | 14.8 | Cs 25%, Rb 25%, Cl 23% |
| 31 | 64.7 | 1.94 | Au | infrared | 18.1 | Cl 36%, Cs 27%, Rb 21% |
| 32 | 65.1 | 1.95 | Ag | Raman | 16.2 | Cl 40%, Rb 26%, Cs 16% |
| 33 | 66.2 | 1.98 | Ag | Raman | 12.5 | Rb 36%, Cs 30%, Cl 25% |
| 34 | 67.0 | 2.01 | Au | infrared | 27.6 | Cl 55% |
| 35 | 70.2 | 2.11 | Au | infrared | 24.3 | Cl 50%, Co 19% |
| 36 | 70.9 | 2.13 | Ag | Raman | 14.5 | Cl 58%, Co 17%, Cs 16% |
| 37 | 73.2 | 2.19 | Ag | Raman | 18.3 | Cl 49%, Rb 23%, Cs 17% |
| 38 | 73.6 | 2.21 | Au | infrared | 20.9 | Cl 34%, Rb 24%, Cs 24% |
| 39 | 74.8 | 2.24 | Au | infrared | 16.9 | Cl 30%, Cs 25%, Rb 20% |
| 40 | 75.3 | 2.26 | Ag | Raman | 12.5 | Cl 58%, Rb 33% |
| 41 | 75.7 | 2.27 | Ag | Raman | 25.0 | Cl 57%, Co 17%, Cs 16% |
| 42 | 77.4 | 2.32 | Au | infrared | 16.2 | Cl 30%, Rb 28%, Cs 20% |
| 43 | 77.5 | 2.32 | Ag | Raman | 8.4 | Cl 84% |
| 44 | 83.2 | 2.50 | Ag | Raman | 28.2 | Cl 70% |
| 45 | 84.6 | 2.54 | Ag | Raman | 21.0 | Cl 74% |
| 46 | 85.9 | 2.58 | Au | infrared | 14.7 | Cl 59% |
| 47 | 86.4 | 2.59 | Au | infrared | 16.6 | Cl 48%, Rb 29% |
| 48 | 88.1 | 2.64 | Ag | Raman | 20.2 | Cl 70%, Rb 16% |
| 49 | 88.6 | 2.66 | Au | infrared | 19.0 | Cl 71% |
| 50 | 89.1 | 2.67 | Ag | Raman | 25.7 | Cl 60%, Co 20% |
| 51 | 89.1 | 2.67 | Au | infrared | 22.9 | Cl 56%, Co 19%, Rb 18% |
| 52 | 90.9 | 2.73 | Ag | Raman | 22.3 | Cl 62% |
| 53 | 94.0 | 2.82 | Ag | Raman | 24.6 | Cl 53%, Rb 28% |
| 54 | 94.6 | 2.83 | Au | infrared | 17.1 | Cl 63%, Co 22% |
| 55 | 96.3 | 2.89 | Ag | Raman | 17.8 | Cl 70% |
| 56 | 96.6 | 2.90 | Au | infrared | 22.0 | Cl 74% |
| 57 | 98.2 | 2.94 | Ag | Raman | 20.4 | Cl 66%, Rb 17% |
| 58 | 99.2 | 2.97 | Au | infrared | 17.8 | Cl 78% |
| 59 | 100.9 | 3.03 | Au | infrared | 23.3 | Cl 81% |
| 60 | 104.4 | 3.13 | Ag | Raman | 8.9 | Cl 88% |
| 61 | 104.7 | 3.14 | Au | infrared | 21.0 | Cl 84% |
| 62 | 104.9 | 3.15 | Au | infrared | 21.4 | Cl 75% |
| 63 | 107.2 | 3.21 | Ag | Raman | 19.3 | Cl 95% |
| 64 | 108.7 | 3.26 | Au | infrared | 10.1 | Cl 75%, Tl 15% |
| 65 | 112.4 | 3.37 | Ag | Raman | 18.1 | Cl 79% |
| 66 | 112.6 | 3.38 | Au | infrared | 16.8 | Cl 83% |
| 67 | 115.1 | 3.45 | Au | infrared | 13.8 | Cl 77% |
| 68 | 117.6 | 3.53 | Ag | Raman | 11.1 | Cl 79% |
| 69 | 118.5 | 3.55 | Au | infrared | 17.2 | Cl 85% |
| 70 | 118.7 | 3.56 | Ag | Raman | 17.4 | Cl 86% |
| 71 | 120.6 | 3.62 | Au | infrared | 7.7 | Cl 85% |
| 72 | 125.4 | 3.76 | Au | infrared | 20.5 | Cl 86% |
| 73 | 126.0 | 3.78 | Ag | Raman | 19.0 | Cl 84% |
| 74 | 129.6 | 3.88 | Ag | Raman | 17.5 | Cl 94% |
| 75 | 129.7 | 3.89 | Au | infrared | 17.2 | Cl 86% |
| 76 | 131.4 | 3.94 | Ag | Raman | 12.0 | Cl 86% |
| 77 | 131.9 | 3.95 | Au | infrared | 12.9 | Cl 86% |
| 78 | 134.9 | 4.05 | Au | infrared | 6.3 | Cl 85% |
| 79 | 137.3 | 4.12 | Ag | Raman | 17.6 | Cl 91% |
| 80 | 138.9 | 4.16 | Ag | Raman | 14.8 | Cl 93% |
| 81 | 140.0 | 4.20 | Au | infrared | 6.3 | Cl 84% |
| 82 | 140.8 | 4.22 | Au | infrared | 21.1 | Cl 80% |
| 83 | 141.2 | 4.23 | Ag | Raman | 16.5 | Cl 87% |
| 84 | 143.7 | 4.31 | Ag | Raman | 11.1 | Cl 89% |
| 85 | 147.8 | 4.43 | Au | infrared | 19.1 | Cl 86% |
| 86 | 150.1 | 4.50 | Au | infrared | 15.3 | Cl 87% |
| 87 | 150.6 | 4.51 | Ag | Raman | 7.1 | Cl 94% |
| 88 | 152.5 | 4.57 | Au | infrared | 15.2 | Cl 81% |
| 89 | 153.4 | 4.60 | Ag | Raman | 18.0 | Cl 84% |
| 90 | 154.6 | 4.63 | Au | infrared | 5.6 | Cl 87% |
| 91 | 155.7 | 4.67 | Ag | Raman | 19.9 | Cl 88% |
| 92 | 155.8 | 4.67 | Au | infrared | 7.2 | Cl 91% |
| 93 | 157.0 | 4.71 | Ag | Raman | 14.9 | Cl 93% |
| 94 | 183.8 | 5.51 | Ag | Raman | 4.7 | Cl 99% |
| 95 | 196.9 | 5.90 | Ag | Raman | 4.9 | Cl 99% |
| 96 | 239.9 | 7.19 | Au | infrared | 3.1 | Cl 81%, Tl 18% |
| 97 | 242.5 | 7.27 | Ag | Raman | 5.7 | Cl 93% |
| 98 | 247.6 | 7.42 | Ag | Raman | 8.3 | Cl 85% |
| 99 | 257.9 | 7.73 | Au | infrared | 3.5 | Cl 83%, Tl 16% |
| 100 | 261.0 | 7.82 | Au | infrared | 4.9 | Cl 75%, Co 22%; stretches Co–Cl |
| 101 | 263.6 | 7.90 | Au | infrared | 3.9 | Cl 82%, Tl 16% |
| 102 | 269.5 | 8.08 | Au | infrared | 5.1 | Cl 82% |
| 103 | 272.8 | 8.18 | Au | infrared | 6.6 | Cl 82%; stretches Co–Cl |
| 104 | 276.6 | 8.29 | Ag | Raman | 12.6 | Cl 96%; stretches Co–Cl |
| 105 | 278.7 | 8.35 | Au | infrared | 6.3 | Cl 87%; stretches Co–Cl |
| 106 | 279.6 | 8.38 | Ag | Raman | 11.7 | Cl 90%; stretches Co–Cl |
| 107 | 280.5 | 8.41 | Ag | Raman | 7.6 | Cl 81%, Co 19%; stretches Co–Cl |
| 108 | 287.9 | 8.63 | Au | infrared | 6.5 | Cl 83%, Co 16%; stretches Co–Cl |
| 109 | 291.8 | 8.75 | Ag | Raman | 7.5 | Cl 79%, Co 21%; stretches Co–Cl |
| 110 | 307.6 | 9.22 | Au | infrared | 7.6 | Cl 60%, Co 40%; stretches Co–Cl |
| 111 | 309.6 | 9.28 | Ag | Raman | 8.1 | Cl 61%, Co 39%; stretches Co–Cl |
| 112 | 318.5 | 9.55 | Au | infrared | 8.4 | Cl 56%, Co 44%; stretches Co–Cl |
| 113 | 325.0 | 9.74 | Ag | Raman | 6.6 | Cl 58%, Co 42%; stretches Co–Cl |
| 114 | 325.3 | 9.75 | Au | infrared | 4.9 | Cl 59%, Co 41%; stretches Co–Cl |
| 115 | 327.0 | 9.80 | Ag | Raman | 9.0 | Cl 58%, Co 42%; stretches Co–Cl |
| 116 | 327.3 | 9.81 | Au | infrared | 8.1 | Cl 55%, Co 44%; stretches Co–Cl |
| 117 | 335.9 | 10.07 | Ag | Raman | 5.1 | Cl 58%, Co 42%; stretches Co–Cl |

The eigenvectors of the lowest and highest modes follow, weighted by mass and of unit length, with one partner of any degenerate set:

| Atom | 25 cm⁻¹ (Ag) | 27 cm⁻¹ (Ag) | 28 cm⁻¹ (Au) | 327 cm⁻¹ (Au) | 336 cm⁻¹ (Ag) |
| --- | --- | --- | --- | --- | --- |
| Cl1 | 0.064 -0.016 0.062 | -0.064 -0.083 -0.013 | -0.061 -0.006 0.045 | 0.017 0.066 -0.163 | 0.012 -0.001 -0.006 |
| Cl2 | 0.076 -0.042 0.052 | -0.078 -0.031 0.031 | -0.039 0.009 0.041 | 0.071 0.106 -0.004 | 0.016 0.025 -0.002 |
| Cl3 | 0.013 -0.028 0.020 | -0.003 -0.010 -0.015 | -0.031 0.049 0.031 | -0.001 -0.004 -0.002 | -0.003 0.008 0.007 |
| Cl4 | -0.060 -0.017 -0.060 | 0.074 -0.009 0.020 | 0.027 -0.027 -0.041 | 0.008 0.021 -0.055 | 0.007 0.034 -0.081 |
| Cl5 | 0.023 -0.036 0.002 | -0.039 -0.132 -0.037 | 0.028 0.004 -0.012 | -0.005 -0.003 0.009 | -0.001 0.006 -0.003 |
| Cl6 | -0.076 0.042 -0.052 | 0.078 0.031 -0.031 | -0.039 0.009 0.041 | 0.071 0.106 -0.004 | -0.016 -0.025 0.002 |
| Cl7 | -0.018 -0.007 -0.025 | 0.025 0.049 -0.001 | 0.046 0.052 -0.014 | 0.011 -0.030 -0.014 | 0.005 0.005 0.004 |
| Cl8 | 0.067 -0.087 0.025 | -0.050 -0.049 -0.005 | -0.033 -0.012 -0.005 | 0.053 -0.010 0.015 | -0.015 0.007 -0.012 |
| Cl9 | -0.032 0.001 -0.008 | -0.004 -0.001 -0.006 | -0.025 0.071 0.047 | 0.000 0.000 -0.004 | 0.004 0.005 -0.002 |
| Cl10 | 0.050 -0.026 0.006 | -0.131 -0.005 0.175 | -0.008 0.017 0.032 | -0.020 -0.018 0.000 | 0.005 -0.017 0.000 |
| Cl11 | -0.067 0.087 -0.025 | 0.050 0.049 0.005 | -0.033 -0.012 -0.005 | 0.053 -0.010 0.015 | 0.015 -0.007 0.012 |
| Cl12 | -0.050 0.026 -0.006 | 0.131 0.005 -0.175 | -0.008 0.017 0.032 | -0.020 -0.018 0.000 | -0.005 0.017 0.000 |
| Cl13 | 0.060 0.017 0.060 | -0.074 0.009 -0.020 | 0.027 -0.027 -0.041 | 0.008 0.021 -0.055 | -0.007 -0.034 0.081 |
| Cl14 | 0.077 -0.006 0.035 | -0.132 -0.006 -0.084 | -0.031 0.052 0.005 | 0.180 0.257 -0.034 | -0.274 -0.385 0.068 |
| Cl15 | 0.018 0.007 0.025 | -0.025 -0.049 0.001 | 0.046 0.052 -0.014 | 0.011 -0.030 -0.014 | -0.005 -0.005 -0.004 |
| Cl16 | -0.064 0.016 -0.062 | 0.064 0.083 0.013 | -0.061 -0.006 0.045 | 0.017 0.066 -0.163 | -0.012 0.001 0.006 |
| Cl17 | 0.032 -0.001 0.008 | 0.004 0.001 0.006 | -0.025 0.071 0.047 | 0.000 0.000 -0.004 | -0.004 -0.005 0.002 |
| Cl18 | -0.077 0.006 -0.035 | 0.132 0.006 0.084 | -0.031 0.052 0.005 | 0.180 0.257 -0.034 | 0.274 0.385 -0.068 |
| Cl19 | -0.013 0.028 -0.020 | 0.003 0.010 0.015 | -0.031 0.049 0.031 | -0.001 -0.004 -0.002 | 0.003 -0.008 -0.007 |
| Cl20 | 0.067 -0.002 0.037 | -0.082 -0.043 -0.016 | -0.017 0.008 0.008 | 0.326 -0.045 0.114 | -0.213 0.026 -0.074 |
| Cl21 | -0.023 0.036 -0.002 | 0.039 0.132 0.037 | 0.028 0.004 -0.012 | -0.005 -0.003 0.009 | 0.001 -0.006 0.003 |
| Cl22 | 0.026 -0.009 -0.024 | -0.039 0.002 0.013 | -0.035 0.082 0.069 | -0.006 -0.004 0.000 | -0.002 0.003 -0.005 |
| Cl23 | -0.067 0.002 -0.037 | 0.082 0.043 0.016 | -0.017 0.008 0.008 | 0.326 -0.045 0.114 | 0.213 -0.026 0.074 |
| Cl24 | -0.026 0.009 0.024 | 0.039 -0.002 -0.013 | -0.035 0.082 0.069 | -0.006 -0.004 0.000 | 0.002 -0.003 0.005 |
| Co1 | -0.077 -0.015 -0.077 | 0.092 0.056 0.055 | -0.006 0.034 -0.035 | -0.401 -0.156 -0.001 | -0.364 -0.273 0.051 |
| Co2 | 0.083 -0.046 0.079 | -0.065 -0.071 0.001 | -0.061 0.020 0.076 | -0.108 -0.115 0.110 | 0.000 -0.029 0.011 |
| Co3 | -0.083 0.046 -0.079 | 0.065 0.071 -0.001 | -0.061 0.020 0.076 | -0.108 -0.115 0.110 | 0.000 0.029 -0.011 |
| Co4 | 0.077 0.015 0.077 | -0.092 -0.056 -0.055 | -0.006 0.034 -0.035 | -0.401 -0.156 -0.001 | 0.364 0.273 -0.051 |
| Rb1 | -0.038 0.015 -0.019 | -0.107 0.039 0.055 | 0.015 -0.008 -0.111 | -0.001 0.005 0.005 | 0.002 -0.003 0.004 |
| Rb2 | -0.061 -0.009 0.025 | 0.113 -0.104 -0.016 | -0.070 0.003 0.092 | 0.006 -0.002 -0.005 | 0.003 0.000 -0.005 |
| Rb3 | 0.061 0.009 -0.025 | -0.113 0.104 0.016 | -0.070 0.003 0.092 | 0.006 -0.002 -0.005 | -0.003 0.000 0.005 |
| Rb4 | 0.038 -0.015 0.019 | 0.107 -0.039 -0.055 | 0.015 -0.008 -0.111 | -0.001 0.005 0.005 | -0.002 0.003 -0.004 |
| Cs1 | 0.096 0.004 -0.026 | -0.149 -0.023 0.113 | 0.001 0.090 0.038 | 0.004 0.003 -0.006 | -0.004 -0.003 0.003 |
| Cs2 | 0.219 -0.062 0.022 | -0.232 0.038 -0.002 | -0.193 0.101 0.119 | -0.002 -0.007 0.002 | 0.011 -0.001 0.002 |
| Cs3 | -0.219 0.062 -0.022 | 0.232 -0.038 0.002 | -0.193 0.101 0.119 | -0.002 -0.007 0.002 | -0.011 0.001 -0.002 |
| Cs4 | -0.096 -0.004 0.026 | 0.149 0.023 -0.113 | 0.001 0.090 0.038 | 0.004 0.003 -0.006 | 0.004 0.003 -0.003 |
| Tl1 | 0.304 -0.490 0.100 | -0.183 -0.392 -0.147 | 0.254 -0.414 -0.250 | -0.003 -0.002 0.000 | 0.001 0.002 -0.004 |
| Tl2 | -0.304 0.490 -0.100 | 0.183 0.392 0.147 | 0.254 -0.414 -0.250 | -0.003 -0.002 0.000 | -0.001 -0.002 0.004 |
| Tl3 | 0.000 0.000 0.000 | 0.000 0.000 0.000 | 0.148 0.018 -0.069 | 0.010 0.015 -0.003 | 0.000 0.000 0.000 |
| Tl4 | 0.000 0.000 0.000 | 0.000 0.000 0.000 | -0.055 0.200 0.123 | 0.004 0.002 0.004 | 0.000 0.000 0.000 |

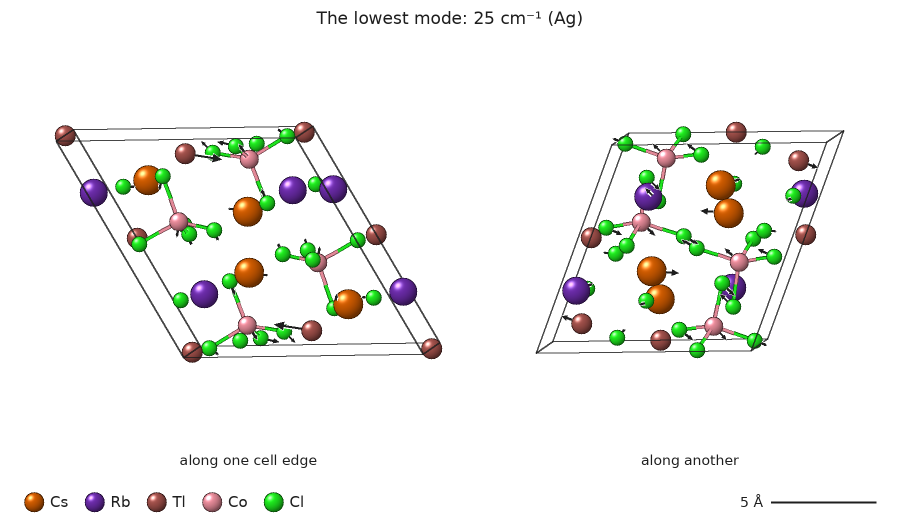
The lowest mode of ordering F1-1 (P-1), at 25 cm⁻¹ (Ag). Its kinetic energy and motion: Tl 68%. The arrows give the atoms' displacements, much enlarged and seen along two edges of the cell. Those under 15% of the largest are left out.

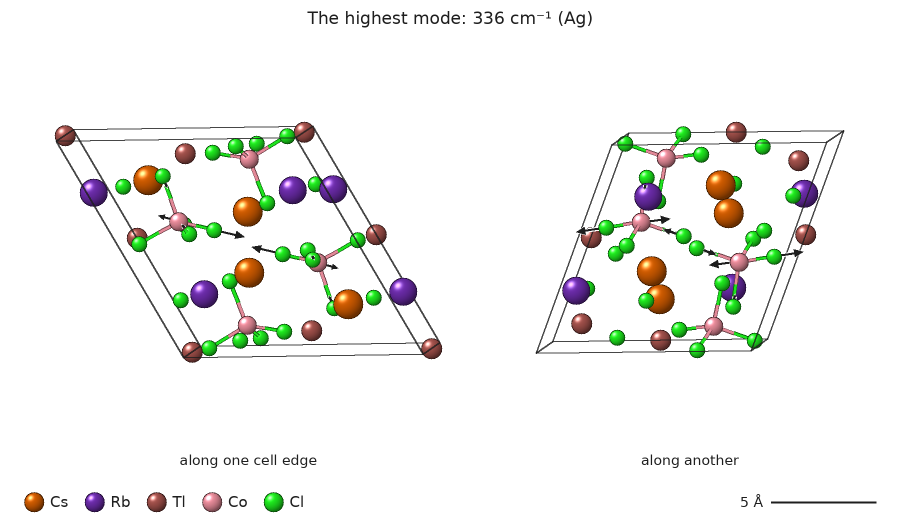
The highest mode of ordering F1-1 (P-1), at 336 cm⁻¹ (Ag). Its kinetic energy and motion: Cl 58%, Co 42%; stretches Co–Cl. The arrows give the atoms' displacements, much enlarged and seen along two edges of the cell. Those under 15% of the largest are left out.

#### Convergence and error bars

To test the settings, a mode was frozen in, by 0.03 Å for the atom that moves most, in both senses. The table has its normal coordinate Q in Å √amu, and the returned forces projected on it, in eV/(Å √amu). The frequency is 521.47 times the root of (F₋ − F₊)/2Q.

| Mode | k-mesh | Cutoff (eV) | Q | F₊ | F₋ | cm⁻¹ |
| --- | --- | --- | --- | --- | --- | --- |
| 28 cm⁻¹ (Au) | 3×3×3 | 500 | 0.78565 | -0.002208 | 0.002208 | 27.65 |
| 28 cm⁻¹ (Au) | 4×4×4 | 500 | 0.78565 | -0.002208 | 0.002208 | 27.65 |
| 28 cm⁻¹ (Au) | 3×3×3 | 650 | 0.78565 | -0.002208 | 0.002208 | 27.65 |
| 336 cm⁻¹ (Ag) | 3×3×3 | 500 | 0.37423 | -0.145092 | 0.167372 | 336.93 |
| 336 cm⁻¹ (Ag) | 4×4×4 | 500 | 0.37423 | -0.145092 | 0.167372 | 336.93 |
| 336 cm⁻¹ (Ag) | 3×3×3 | 650 | 0.37423 | -0.145040 | 0.167305 | 336.87 |

So the mode at 28 cm⁻¹ (Au) moves by 0.00 for the finer mesh, 0.00 for the higher cutoff, 0.01 for freezing the mode in place of single atoms and 0.14 for the noise in the force constants, which add in quadrature to ±0.2 cm⁻¹.

So the mode at 336 cm⁻¹ (Ag) moves by 0.00 for the finer mesh, 0.06 for the higher cutoff, 0.99 for freezing the mode in place of single atoms and 0.03 for the noise in the force constants, which add in quadrature to ±1.0 cm⁻¹.

The error bars are numerical, and rounded up. They leave out the functional's own error, which is usually the larger, and all effects of temperature.

#### Against the learned potential

The search for structures calculated the same modes in its learned interatomic potential, which is neither PET-MAD nor PET-OMat, and returned the frequencies in the last column.

| Place | DFT (cm⁻¹) | Potential (cm⁻¹) |
| --- | --- | --- |
| 1 | 25 | 25 |
| 2 | 27 | 27 |
| 3 | 28 | 28 |
| 4 | 28 | 28 |
| 5 | 33 | 32 |
| 6 | 34 | 33 |
| 7 | 35 | 34 |
| 8 | 36 | 35 |
| 9 | 37 | 36 |
| 10 | 37 | 37 |
| 11 | 40 | 39 |
| 12 | 40 | 39 |
| 13 | 42 | 42 |
| 14 | 44 | 44 |
| 15 | 45 | 45 |
| 16 | 45 | 45 |
| 17 | 46 | 46 |
| 18 | 48 | 48 |
| 19 | 49 | 49 |
| 20 | 52 | 51 |
| 21 | 53 | 53 |
| 22 | 54 | 54 |
| 23 | 54 | 55 |
| 24 | 55 | 55 |
| 25 | 57 | 57 |
| 26 | 58 | 58 |
| 27 | 60 | 61 |
| 28 | 61 | 61 |
| 29 | 62 | 62 |
| 30 | 63 | 63 |
| 31 | 65 | 65 |
| 32 | 65 | 65 |
| 33 | 66 | 66 |
| 34 | 67 | 67 |
| 35 | 70 | 69 |
| 36 | 71 | 70 |
| 37 | 73 | 72 |
| 38 | 74 | 72 |
| 39 | 75 | 74 |
| 40 | 75 | 75 |
| 41 | 76 | 76 |
| 42 | 77 | 76 |
| 43 | 78 | 77 |
| 44 | 83 | 82 |
| 45 | 85 | 83 |
| 46 | 86 | 83 |
| 47 | 86 | 86 |
| 48 | 88 | 87 |
| 49 | 89 | 88 |
| 50 | 89 | 88 |
| 51 | 89 | 89 |
| 52 | 91 | 90 |
| 53 | 94 | 92 |
| 54 | 95 | 94 |
| 55 | 96 | 95 |
| 56 | 97 | 97 |
| 57 | 98 | 97 |
| 58 | 99 | 98 |
| 59 | 101 | 100 |
| 60 | 104 | 103 |
| 61 | 105 | 103 |
| 62 | 105 | 104 |
| 63 | 107 | 106 |
| 64 | 109 | 110 |
| 65 | 112 | 111 |
| 66 | 113 | 113 |
| 67 | 115 | 114 |
| 68 | 118 | 117 |
| 69 | 119 | 118 |
| 70 | 119 | 119 |
| 71 | 121 | 121 |
| 72 | 125 | 125 |
| 73 | 126 | 125 |
| 74 | 130 | 129 |
| 75 | 130 | 129 |
| 76 | 131 | 130 |
| 77 | 132 | 131 |
| 78 | 135 | 135 |
| 79 | 137 | 137 |
| 80 | 139 | 140 |
| 81 | 140 | 140 |
| 82 | 141 | 142 |
| 83 | 141 | 142 |
| 84 | 144 | 145 |
| 85 | 148 | 149 |
| 86 | 150 | 150 |
| 87 | 151 | 152 |
| 88 | 152 | 152 |
| 89 | 153 | 153 |
| 90 | 155 | 156 |
| 91 | 156 | 156 |
| 92 | 156 | 156 |
| 93 | 157 | 159 |
| 94 | 184 | 185 |
| 95 | 197 | 196 |
| 96 | 240 | 253 |
| 97 | 243 | 255 |
| 98 | 248 | 258 |
| 99 | 258 | 264 |
| 100 | 261 | 271 |
| 101 | 264 | 275 |
| 102 | 270 | 278 |
| 103 | 273 | 280 |
| 104 | 277 | 282 |
| 105 | 279 | 284 |
| 106 | 280 | 290 |
| 107 | 280 | 292 |
| 108 | 288 | 293 |
| 109 | 292 | 298 |
| 110 | 308 | 313 |
| 111 | 310 | 316 |
| 112 | 319 | 323 |
| 113 | 325 | 330 |
| 114 | 325 | 330 |
| 115 | 327 | 331 |
| 116 | 327 | 333 |
| 117 | 336 | 341 |

Paired in order of frequency, the learned potential's 117 optical modes differ from DFT's by 4 cm⁻¹ in root mean square, and by 13 at most. Above 100 cm⁻¹ the potential is 0.7% higher at the median. Its lowest is 25 cm⁻¹ and its highest 341. Each method is on its own relaxed cell.

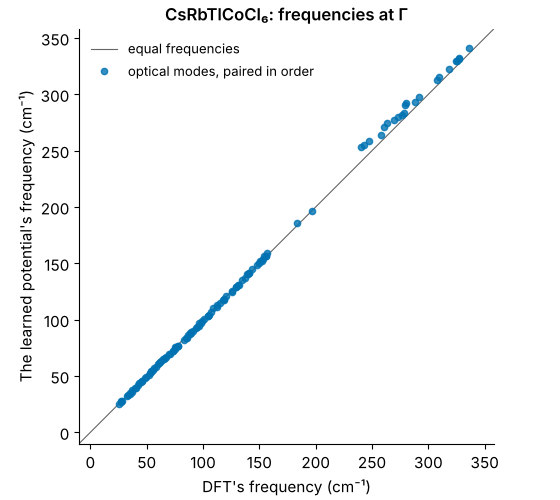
The optical frequencies at Γ of ordering F1-1 (P-1), in the learned potential against DFT, paired in order of frequency and not by symmetry. An imaginary frequency is drawn as negative.

### Ordering F1-258 (P1)

#### The relaxed cell

A calculation with spin can converge on a state that isn't the lowest. With a U, here 4.25 eV on Co, several fillings of a partly filled shell can each be self-consistent too. So a single point in r²SCAN+rVV10+U came before the relaxation, on a coarse k-mesh and with scf.lower_state_search set to standard. At that setting our DFT code can try other magnetic orders of the same cell and keep a lower one. It doesn't always try any, and no setting proves that a state is the lowest.

That run ended at an energy of -128232.4971 eV, with a net moment of 0.00 μB in its cell. It left the order that it started from, going from parallel moments on 4 Co to opposed moments (2 Co up, 2 Co down). The relaxed cell has a net moment of 0.00 μB, with opposed moments (2 Co up, 2 Co down). The table has each atom that was given a starting moment or ended either run with at least 0.3 μB. These moments needn't add up to the cell's.

| Atom | Start (μB) | After the single point (μB) | Relaxed (μB) |
|---|---:|---:|---:|
| Co1 | 2.52 | 2.61 | 2.64 |
| Co2 | 2.52 | 2.61 | 2.64 |
| Co3 | 2.52 | -2.61 | -2.64 |
| Co4 | 2.52 | -2.61 | -2.64 |

Frequencies are curvatures of the energy at its minimum, and a low one moves a lot with a small error in the structure. So the cell and the atoms were relaxed again with the settings that give the forces: r²SCAN+rVV10 with a Hubbard U of 4.25 eV on Co in our DFT code, with projector-augmented waves up to 500 eV and a mesh of 3×3×3 k-points through Γ. All the runs here are without spin–orbit coupling. Our DFT code's steps follow, between which the energy can also shift slightly as the basis follows the cell. The aim was forces under 0.004 eV/Å and stresses under 0.01 GPa.

| Step | Energy above the lowest (meV/atom) | Largest force component (eV/Å) | Pressure (GPa) |
| --- | --- | --- | --- |
| 1 | 2.838 | 0.3754 | 0.586 |
| 2 | 0.485 | 0.1198 | 0.254 |
| 3 | 0.095 | 0.0321 | -0.018 |
| 4 | 0.066 | 0.0276 | -0.010 |
| 5 | 0.050 | 0.0126 | -0.004 |
| 6 | 0.042 | 0.0068 | -0.001 |
| 7 | 0.040 | 0.0039 | 0.001 |
| 8 | 0.000 | 0.0038 | 0.001 |

The volume went from 29.709 to 30.018 Å³ per atom. The total energy at rest is -3205.8153 eV per atom, which compares only with runs of the same build and settings and the same U. The space group is P1 and the point group 1. The gap on this mesh is 2.56 eV. The primitive cell that it returned, averaged over that symmetry, has these vectors, as rows in Å. They fix the Cartesian axes x, y and z of every tensor below:

```
10.4528  -0.0266   0.0029
-3.6509  11.3334  -0.0184
-2.2986  -6.2858  10.1527
```

| Atom | Fractional coordinates in the primitive cell | Moment (μB) |
| --- | --- | --- |
| Cl1 | 0.69099 0.67445 0.66860 | 0.03 |
| Cl2 | 0.56073 0.56817 0.90362 | 0.03 |
| Cl3 | 0.72566 0.92933 0.98853 | 0.03 |
| Cl4 | 0.80255 0.32551 0.82829 | 0.03 |
| Cl5 | 0.91679 0.91026 0.25195 | 0.00 |
| Cl6 | 0.44900 0.43401 0.10235 | -0.03 |
| Cl7 | 0.77116 0.06938 0.51369 | 0.03 |
| Cl8 | 0.95605 0.72813 0.95097 | 0.03 |
| Cl9 | 0.57785 0.09152 0.24442 | 0.00 |
| Cl10 | 0.82597 0.74935 0.43023 | 0.00 |
| Cl11 | 0.04666 0.27019 0.04467 | -0.03 |
| Cl12 | 0.17055 0.23362 0.55595 | 0.00 |
| Cl13 | 0.18511 0.67035 0.17277 | -0.03 |
| Cl14 | 0.07492 0.57832 0.42046 | -0.03 |
| Cl15 | 0.23551 0.93568 0.48486 | -0.03 |
| Cl16 | 0.31764 0.32926 0.33123 | -0.03 |
| Cl17 | 0.41229 0.90786 0.75166 | 0.00 |
| Cl18 | 0.93132 0.43522 0.59789 | 0.03 |
| Cl19 | 0.26672 0.06688 0.00441 | -0.03 |
| Cl20 | 0.45987 0.72711 0.45852 | -0.03 |
| Cl21 | 0.07383 0.06842 0.73643 | 0.00 |
| Cl22 | 0.32091 0.76601 0.94279 | 0.00 |
| Cl23 | 0.54035 0.27393 0.54074 | 0.03 |
| Cl24 | 0.67681 0.23584 0.05405 | 0.00 |
| Co1 | 0.75938 0.28201 0.61926 | 2.64 |
| Co2 | 0.73415 0.71574 0.87882 | 2.64 |
| Co3 | 0.26900 0.28474 0.11986 | -2.64 |
| Co4 | 0.23985 0.72072 0.38435 | -2.64 |
| Rb1 | 0.24309 0.99267 0.23912 | 0.00 |
| Rb2 | 0.05158 0.76878 0.71420 | 0.00 |
| Rb3 | 0.75135 0.00672 0.75756 | 0.00 |
| Rb4 | 0.83833 0.56691 0.12009 | 0.00 |
| Cs1 | 0.94779 0.23033 0.29126 | 0.00 |
| Cs2 | 0.55051 0.77575 0.21216 | 0.00 |
| Cs3 | 0.44245 0.22433 0.78735 | 0.00 |
| Cs4 | 0.16074 0.43039 0.86921 | 0.00 |
| Tl1 | 0.35755 0.58118 0.60233 | 0.00 |
| Tl2 | 0.64826 0.42368 0.39789 | 0.00 |
| Tl3 | 0.99798 0.99216 0.49515 | 0.00 |
| Tl4 | 0.49785 0.00130 0.99849 | 0.00 |

The spins are collinear and not all parallel, with 0.0 μB in the cell: opposed moments (2 Co up, 2 Co down), reached from a parallel start; the magnetic calculations found this polymorph's lowest order in another arrangement of its atoms, so it isn't used here.

The U is the same as in the magnetic calculations, where it is calculated by linear response. A U belongs to its program's projectors, so this one is our DFT code's alone.

The tensors are averaged over the crystal's symmetry without its spins, which this order may break slightly.

#### Displaced cells and force constants

Each atom that symmetry doesn't relate to an earlier one was moved by 0.015 Å, in as many directions as its site's symmetry needs, and in both senses unless symmetry turns one into the other. That takes 240 cells, where there would be 240 without symmetry. Our DFT code returned these energies in eV (at zero smearing) and forces along x, y and z in eV/Å, with the shifts in Å:

```
at rest; energy -128232.610824
Cl1 0.00027 0.00041 0.00163
Cl2 -0.00181 -0.00174 -0.00063
Cl3 0.00072 -0.00100 -0.00023
Cl4 -0.00013 0.00051 0.00060
Cl5 -0.00068 -0.00086 0.00123
Cl6 0.00151 0.00257 -0.00008
Cl7 -0.00035 0.00108 -0.00006
Cl8 0.00141 -0.00010 0.00149
Cl9 -0.00058 -0.00118 -0.00055
Cl10 0.00025 0.00176 -0.00010
Cl11 -0.00088 -0.00028 -0.00088
Cl12 0.00053 -0.00036 -0.00078
Cl13 0.00013 0.00069 0.00040
Cl14 -0.00210 -0.00279 -0.00002
Cl15 0.00072 -0.00102 -0.00197
Cl16 0.00031 0.00071 -0.00190
Cl17 -0.00065 0.00011 0.00194
Cl18 0.00221 0.00187 0.00045
Cl19 0.00044 0.00034 -0.00116
Cl20 0.00123 0.00026 -0.00067
Cl21 -0.00014 -0.00021 0.00025
Cl22 -0.00024 0.00034 -0.00114
Cl23 -0.00044 0.00090 -0.00109
Cl24 0.00005 -0.00049 0.00038
Co1 0.00127 -0.00332 -0.00047
Co2 -0.00070 0.00381 -0.00147
Co3 0.00087 -0.00386 0.00111
Co4 -0.00032 0.00327 0.00028
Rb1 0.00102 -0.00006 0.00051
Rb2 0.00022 0.00021 0.00078
Rb3 0.00061 -0.00029 -0.00004
Rb4 -0.00076 0.00025 -0.00116
Cs1 0.00008 0.00139 -0.00053
Cs2 -0.00052 -0.00070 0.00071
Cs3 -0.00043 0.00042 -0.00013
Cs4 0.00004 -0.00049 0.00028
Tl1 -0.00196 -0.00042 0.00182
Tl2 0.00024 -0.00108 0.00003
Tl3 -0.00040 -0.00116 0.00048
Tl4 -0.00103 0.00052 0.00069

Cl1 moved by 0.01500 -0.00004 0.00000; energy -128232.610614
Cl1 -0.02825 -0.00057 0.00828
Cl2 -0.00229 0.00041 -0.00239
Cl3 0.00085 -0.00250 -0.00454
Cl4 -0.00010 0.00024 0.00068
Cl5 -0.00062 -0.00056 0.00138
Cl6 0.00131 0.00282 -0.00035
Cl7 -0.00039 0.00094 -0.00012
Cl8 0.00312 -0.00250 0.00740
Cl9 -0.00015 -0.00215 -0.00139
Cl10 0.00101 0.00335 -0.00132
Cl11 -0.00095 -0.00023 -0.00069
Cl12 0.00094 0.00093 -0.00053
Cl13 0.00033 0.00033 0.00105
Cl14 0.00033 -0.00457 0.00188
Cl15 0.00114 -0.00129 -0.00205
Cl16 -0.00128 0.00085 -0.00050
Cl17 -0.00010 -0.00038 0.00112
Cl18 0.00377 0.00117 0.00013
Cl19 0.00060 0.00052 -0.00094
Cl20 0.00321 -0.00223 0.00181
Cl21 0.00002 0.00052 -0.00010
Cl22 0.00018 0.00010 -0.00166
Cl23 -0.00087 0.00039 -0.00109
Cl24 0.00026 -0.00081 -0.00019
Co1 0.00121 -0.00242 -0.00044
Co2 0.00697 0.00678 -0.00898
Co3 0.00128 -0.00382 0.00060
Co4 -0.00082 0.00441 -0.00022
Rb1 0.00095 -0.00015 0.00016
Rb2 0.00316 0.00085 0.00184
Rb3 0.00198 -0.00177 -0.00056
Rb4 -0.00074 0.00054 -0.00126
Cs1 -0.00051 0.00099 -0.00090
Cs2 -0.00038 -0.00061 0.00086
Cs3 -0.00040 0.00031 -0.00014
Cs4 -0.00039 -0.00074 0.00039
Tl1 0.00689 0.00352 0.00129
Tl2 0.00218 -0.00075 -0.00115
Tl3 -0.00136 -0.00290 0.00041
Tl4 -0.00207 0.00099 0.00221

Cl1 moved by -0.01500 0.00004 0.00000; energy -128232.610606
Cl1 0.02888 0.00130 -0.00448
Cl2 -0.00131 -0.00385 0.00116
Cl3 0.00070 0.00052 0.00411
Cl4 -0.00012 0.00076 0.00051
Cl5 -0.00074 -0.00117 0.00108
Cl6 0.00176 0.00228 0.00015
Cl7 -0.00034 0.00117 -0.00003
Cl8 -0.00034 0.00225 -0.00447
Cl9 -0.00100 -0.00019 0.00028
Cl10 -0.00051 0.00020 0.00111
Cl11 -0.00083 -0.00028 -0.00103
Cl12 0.00012 -0.00168 -0.00104
Cl13 -0.00011 0.00108 -0.00025
Cl14 -0.00462 -0.00094 -0.00195
Cl15 0.00034 -0.00071 -0.00185
Cl16 0.00196 0.00056 -0.00332
Cl17 -0.00118 0.00062 0.00280
Cl18 0.00069 0.00251 0.00075
Cl19 0.00023 0.00010 -0.00143
Cl20 -0.00076 0.00275 -0.00325
Cl21 -0.00030 -0.00095 0.00059
Cl22 -0.00065 0.00058 -0.00061
Cl23 -0.00002 0.00147 -0.00103
Cl24 -0.00014 -0.00018 0.00095
Co1 0.00128 -0.00416 -0.00047
Co2 -0.00821 0.00093 0.00570
Co3 0.00044 -0.00385 0.00167
Co4 0.00020 0.00206 0.00074
Rb1 0.00110 0.00003 0.00086
Rb2 -0.00230 -0.00035 -0.00023
Rb3 -0.00076 0.00122 0.00047
Rb4 -0.00078 -0.00005 -0.00104
Cs1 0.00067 0.00182 -0.00013
Cs2 -0.00066 -0.00079 0.00055
Cs3 -0.00046 0.00051 -0.00013
Cs4 0.00046 -0.00022 0.00017
Tl1 -0.01150 -0.00459 0.00223
Tl2 -0.00170 -0.00140 0.00116
Tl3 0.00058 0.00058 0.00057
Tl4 -0.00005 0.00005 -0.00086

Cl1 moved by -0.00460 0.01428 -0.00002; energy -128232.610583
Cl1 0.00811 -0.03160 0.02754
Cl2 0.00076 0.00019 -0.00339
Cl3 -0.00083 -0.00135 0.00389
Cl4 -0.00035 0.00143 0.00048
Cl5 -0.00062 -0.00065 0.00083
Cl6 0.00191 0.00272 -0.00007
Cl7 -0.00066 0.00169 -0.00016
Cl8 -0.00144 -0.00045 -0.00347
Cl9 -0.00087 -0.00070 0.00000
Cl10 0.00118 0.00300 -0.00145
Cl11 -0.00056 -0.00013 -0.00053
Cl12 0.00055 -0.00028 -0.00081
Cl13 -0.00016 0.00102 -0.00024
Cl14 -0.00252 -0.00294 -0.00010
Cl15 0.00070 -0.00069 -0.00192
Cl16 0.00097 0.00062 -0.00207
Cl17 -0.00105 -0.00011 0.00236
Cl18 0.00136 0.00221 0.00068
Cl19 0.00041 0.00026 -0.00104
Cl20 -0.00267 0.00215 -0.00377
Cl21 0.00025 0.00021 0.00005
Cl22 -0.00042 -0.00003 -0.00102
Cl23 -0.00111 0.00354 0.00007
Cl24 -0.00015 -0.00021 0.00094
Co1 0.00241 -0.00469 -0.00025
Co2 -0.00041 0.02059 -0.02630
Co3 0.00029 -0.00392 0.00086
Co4 0.00103 0.00310 0.00063
Rb1 0.00100 -0.00008 0.00065
Rb2 -0.00065 0.00100 0.00046
Rb3 -0.00078 0.00415 0.00133
Rb4 -0.00058 -0.00008 -0.00066
Cs1 0.00027 0.00138 -0.00071
Cs2 -0.00066 -0.00079 0.00128
Cs3 -0.00051 -0.00036 -0.00024
Cs4 -0.00008 -0.00080 0.00026
Tl1 -0.00169 0.00106 0.00201
Tl2 -0.00172 0.00124 0.00337
Tl3 -0.00051 -0.00227 0.00106
Tl4 -0.00020 0.00059 -0.00052

Cl1 moved by 0.00460 -0.01428 0.00002; energy -128232.610577
Cl1 -0.00739 0.03177 -0.02460
Cl2 -0.00442 -0.00364 0.00218
Cl3 0.00233 -0.00065 -0.00430
Cl4 0.00014 -0.00043 0.00071
Cl5 -0.00074 -0.00107 0.00163
Cl6 0.00115 0.00237 -0.00012
Cl7 -0.00008 0.00042 -0.00001
Cl8 0.00427 0.00024 0.00641
Cl9 -0.00029 -0.00164 -0.00110
Cl10 -0.00065 0.00055 0.00123
Cl11 -0.00122 -0.00037 -0.00117
Cl12 0.00052 -0.00045 -0.00074
Cl13 0.00036 0.00039 0.00104
Cl14 -0.00174 -0.00262 0.00008
Cl15 0.00078 -0.00131 -0.00197
Cl16 -0.00029 0.00079 -0.00173
Cl17 -0.00026 0.00032 0.00154
Cl18 0.00313 0.00150 0.00019
Cl19 0.00042 0.00035 -0.00134
Cl20 0.00504 -0.00164 0.00229
Cl21 -0.00052 -0.00063 0.00043
Cl22 -0.00006 0.00070 -0.00126
Cl23 0.00023 -0.00176 -0.00223
Cl24 0.00026 -0.00078 -0.00018
Co1 0.00005 -0.00191 -0.00066
Co2 -0.00110 -0.01277 0.02375
Co3 0.00142 -0.00374 0.00140
Co4 -0.00161 0.00341 -0.00011
Rb1 0.00105 -0.00004 0.00036
Rb2 0.00107 -0.00057 0.00108
Rb3 0.00189 -0.00433 -0.00128
Rb4 -0.00094 0.00057 -0.00165
Cs1 -0.00013 0.00141 -0.00034
Cs2 -0.00038 -0.00061 0.00014
Cs3 -0.00035 0.00119 -0.00002
Cs4 0.00015 -0.00017 0.00030
Tl1 -0.00216 -0.00187 0.00163
Tl2 0.00222 -0.00338 -0.00340
Tl3 -0.00029 -0.00008 -0.00008
Tl4 -0.00188 0.00046 0.00188

Cl1 moved by -0.00284 -0.00775 0.01252; energy -128232.609995
Cl1 0.01186 0.04355 -0.10536
Cl2 -0.00574 -0.00809 0.00355
Cl3 -0.00556 0.00444 0.00783
Cl4 0.00008 0.00005 0.00004
Cl5 -0.00076 -0.00161 0.00290
Cl6 0.00144 0.00167 0.00078
Cl7 -0.00029 0.00086 -0.00003
Cl8 0.00828 -0.00225 0.00844
Cl9 -0.00152 0.00102 0.00189
Cl10 -0.00180 -0.00223 0.00200
Cl11 -0.00066 -0.00021 -0.00076
Cl12 0.00053 -0.00038 -0.00076
Cl13 0.00048 0.00021 0.00154
Cl14 -0.00267 -0.00247 -0.00030
Cl15 0.00081 -0.00135 -0.00203
Cl16 0.00173 0.00094 -0.00140
Cl17 -0.00094 0.00029 0.00109
Cl18 0.00178 0.00246 -0.00036
Cl19 0.00044 0.00066 -0.00101
Cl20 0.00589 -0.00194 0.00200
Cl21 -0.00038 -0.00064 -0.00022
Cl22 -0.00042 0.00087 -0.00112
Cl23 -0.00018 0.00120 -0.00211
Cl24 -0.00049 0.00040 0.00142
Co1 0.00095 -0.00355 0.00049
Co2 -0.00827 -0.02930 0.07750
Co3 0.00069 -0.00366 0.00010
Co4 -0.00175 0.00353 -0.00053
Rb1 0.00059 -0.00058 -0.00043
Rb2 0.00015 -0.00043 0.00216
Rb3 0.00046 -0.00125 0.00095
Rb4 -0.00086 0.00136 -0.00248
Cs1 0.00036 0.00080 -0.00129
Cs2 -0.00011 -0.00028 -0.00071
Cs3 -0.00040 0.00139 0.00034
Cs4 0.00039 0.00007 0.00050
Tl1 -0.00564 -0.00233 0.00338
Tl2 -0.00141 -0.00305 0.00243
Tl3 0.00025 0.00143 -0.00003
Tl4 0.00270 -0.00163 -0.00043

Cl1 moved by 0.00284 0.00775 -0.01252; energy -128232.609994
Cl1 -0.01094 -0.04049 0.10244
Cl2 0.00208 0.00453 -0.00473
Cl3 0.00698 -0.00638 -0.00821
Cl4 -0.00032 0.00096 0.00115
Cl5 -0.00060 -0.00010 -0.00045
Cl6 0.00159 0.00345 -0.00095
Cl7 -0.00042 0.00128 -0.00009
Cl8 -0.00541 0.00203 -0.00544
Cl9 0.00037 -0.00340 -0.00300
Cl10 0.00238 0.00587 -0.00226
Cl11 -0.00112 -0.00033 -0.00100
Cl12 0.00054 -0.00034 -0.00080
Cl13 -0.00024 0.00118 -0.00075
Cl14 -0.00154 -0.00312 0.00029
Cl15 0.00064 -0.00068 -0.00190
Cl16 -0.00111 0.00047 -0.00239
Cl17 -0.00035 -0.00008 0.00278
Cl18 0.00265 0.00129 0.00127
Cl19 0.00042 -0.00001 -0.00134
Cl20 -0.00353 0.00250 -0.00341
Cl21 0.00011 0.00020 0.00072
Cl22 -0.00006 -0.00021 -0.00118
Cl23 -0.00071 0.00061 -0.00005
Cl24 0.00061 -0.00138 -0.00068
Co1 0.00156 -0.00309 -0.00143
Co2 0.00645 0.03459 -0.07413
Co3 0.00106 -0.00403 0.00213
Co4 0.00112 0.00300 0.00107
Rb1 0.00146 0.00046 0.00144
Rb2 0.00030 0.00085 -0.00061
Rb3 0.00075 0.00069 -0.00102
Rb4 -0.00068 -0.00086 0.00017
Cs1 -0.00022 0.00198 0.00024
Cs2 -0.00093 -0.00112 0.00212
Cs3 -0.00046 -0.00055 -0.00060
Cs4 -0.00030 -0.00104 0.00006
Tl1 0.00174 0.00151 0.00021
Tl2 0.00196 0.00085 -0.00252
Tl3 -0.00105 -0.00379 0.00098
Tl4 -0.00476 0.00267 0.00184

Cl2 moved by 0.01500 -0.00004 0.00000; energy -128232.610397
Cl1 -0.00025 0.00296 -0.00153
Cl2 -0.05539 -0.05394 0.01081
Cl3 -0.00223 0.00050 0.00042
Cl4 0.00105 -0.00013 0.00006
Cl5 -0.00075 -0.00080 0.00256
Cl6 0.00232 0.00526 -0.00160
Cl7 -0.00031 0.00079 -0.00048
Cl8 0.00958 0.00402 0.00333
Cl9 -0.00069 -0.00159 -0.00075
Cl10 0.00011 0.00181 -0.00010
Cl11 -0.00045 0.00003 -0.00083
Cl12 0.00091 0.00062 0.00003
Cl13 0.00087 0.00066 0.00044
Cl14 -0.00166 -0.00290 0.00025
Cl15 0.00084 -0.00099 -0.00181
Cl16 0.00015 0.00103 -0.00190
Cl17 -0.00088 -0.00001 0.00181
Cl18 0.00264 0.00174 0.00032
Cl19 0.00069 0.00055 -0.00109
Cl20 0.00108 -0.00008 -0.00071
Cl21 -0.00004 0.00021 0.00031
Cl22 0.00206 -0.00255 -0.00179
Cl23 -0.00043 0.00061 -0.00172
Cl24 -0.00023 -0.00030 0.00032
Co1 0.00053 -0.00293 0.00037
Co2 0.03904 0.04937 -0.00788
Co3 0.00006 -0.00485 0.00103
Co4 -0.00064 0.00331 0.00009
Rb1 0.00052 -0.00031 -0.00005
Rb2 -0.00069 -0.00031 0.00117
Rb3 0.00069 -0.00072 0.00007
Rb4 0.00122 0.00034 -0.00061
Cs1 -0.00005 0.00124 -0.00079
Cs2 0.00139 -0.00074 -0.00129
Cs3 0.00007 -0.00136 -0.00092
Cs4 -0.00090 -0.00080 0.00028
Tl1 -0.00087 0.00098 0.00073
Tl2 0.00026 -0.00087 0.00100
Tl3 -0.00064 -0.00188 -0.00075
Tl4 0.00099 0.00202 0.00118

Cl2 moved by -0.01500 0.00004 0.00000; energy -128232.610456
Cl1 0.00072 -0.00214 0.00482
Cl2 0.05089 0.04823 -0.01197
Cl3 0.00372 -0.00255 -0.00088
Cl4 -0.00127 0.00111 0.00112
Cl5 -0.00061 -0.00093 -0.00010
Cl6 0.00076 -0.00019 0.00143
Cl7 -0.00042 0.00132 0.00032
Cl8 -0.00666 -0.00418 -0.00038
Cl9 -0.00047 -0.00075 -0.00035
Cl10 0.00040 0.00172 -0.00009
Cl11 -0.00133 -0.00055 -0.00088
Cl12 0.00015 -0.00136 -0.00159
Cl13 -0.00066 0.00074 0.00038
Cl14 -0.00260 -0.00265 -0.00028
Cl15 0.00063 -0.00101 -0.00208
Cl16 0.00052 0.00038 -0.00191
Cl17 -0.00041 0.00024 0.00208
Cl18 0.00182 0.00198 0.00056
Cl19 0.00014 0.00008 -0.00128
Cl20 0.00138 0.00056 -0.00069
Cl21 -0.00023 -0.00064 0.00017
Cl22 -0.00260 0.00330 -0.00048
Cl23 -0.00045 0.00124 -0.00041
Cl24 0.00035 -0.00068 0.00043
Co1 0.00195 -0.00367 -0.00127
Co2 -0.03950 -0.03953 0.00463
Co3 0.00165 -0.00281 0.00123
Co4 0.00004 0.00319 0.00042
Rb1 0.00152 0.00019 0.00105
Rb2 0.00113 0.00072 0.00039
Rb3 0.00053 0.00015 -0.00015
Rb4 -0.00264 0.00009 -0.00160
Cs1 0.00019 0.00155 -0.00025
Cs2 -0.00245 -0.00065 0.00277
Cs3 -0.00096 0.00226 0.00069
Cs4 0.00088 -0.00020 0.00027
Tl1 -0.00307 -0.00184 0.00291
Tl2 0.00022 -0.00128 -0.00095
Tl3 -0.00016 -0.00045 0.00174
Tl4 -0.00310 -0.00100 0.00019

Cl2 moved by -0.00460 0.01428 -0.00002; energy -128232.610316
Cl1 0.00244 0.00220 -0.00256
Cl2 -0.03533 -0.08153 0.00004
Cl3 -0.00065 0.00959 0.00329
Cl4 -0.00120 0.00079 0.00138
Cl5 -0.00057 -0.00118 0.00198
Cl6 0.00401 0.00673 -0.00247
Cl7 -0.00051 0.00127 0.00023
Cl8 0.00375 -0.00130 0.00200
Cl9 -0.00085 -0.00109 -0.00006
Cl10 0.00039 0.00187 -0.00037
Cl11 -0.00038 0.00027 -0.00083
Cl12 0.00088 -0.00015 -0.00015
Cl13 -0.00021 0.00049 0.00027
Cl14 -0.00257 -0.00228 -0.00054
Cl15 0.00078 -0.00059 -0.00134
Cl16 0.00066 0.00089 -0.00273
Cl17 -0.00122 0.00140 0.00153
Cl18 0.00203 0.00127 0.00055
Cl19 0.00011 0.00110 -0.00101
Cl20 0.00105 0.00081 -0.00116
Cl21 0.00035 0.00019 0.00045
Cl22 -0.00247 0.00159 -0.00073
Cl23 -0.00093 0.00050 -0.00008
Cl24 -0.00032 0.00117 0.00037
Co1 0.00206 -0.00269 -0.00160
Co2 0.03174 0.05497 -0.00794
Co3 -0.00033 -0.00574 0.00116
Co4 0.00023 0.00259 0.00057
Rb1 0.00100 -0.00007 -0.00005
Rb2 -0.00017 -0.00026 0.00104
Rb3 0.00064 -0.00165 0.00029
Rb4 -0.00080 0.00136 -0.00105
Cs1 -0.00006 0.00114 -0.00111
Cs2 -0.00184 0.00069 0.00316
Cs3 -0.00132 0.01048 0.00327
Cs4 -0.00087 0.00020 0.00021
Tl1 -0.00112 -0.00054 0.00331
Tl2 0.00017 -0.00060 0.00088
Tl3 -0.00076 -0.00144 -0.00059
Tl4 0.00218 -0.00245 0.00038

Cl2 moved by 0.00460 -0.01428 0.00002; energy -128232.610350
Cl1 -0.00193 -0.00140 0.00581
Cl2 0.02979 0.07714 -0.00085
Cl3 0.00216 -0.01135 -0.00365
Cl4 0.00100 0.00021 -0.00020
Cl5 -0.00079 -0.00054 0.00048
Cl6 -0.00100 -0.00171 0.00233
Cl7 -0.00023 0.00083 -0.00040
Cl8 -0.00099 0.00103 0.00091
Cl9 -0.00031 -0.00126 -0.00105
Cl10 0.00011 0.00166 0.00017
Cl11 -0.00140 -0.00078 -0.00089
Cl12 0.00018 -0.00058 -0.00141
Cl13 0.00043 0.00092 0.00053
Cl14 -0.00168 -0.00328 0.00052
Cl15 0.00069 -0.00142 -0.00257
Cl16 0.00001 0.00052 -0.00107
Cl17 -0.00008 -0.00120 0.00236
Cl18 0.00243 0.00245 0.00033
Cl19 0.00073 -0.00049 -0.00137
Cl20 0.00142 -0.00034 -0.00024
Cl21 -0.00063 -0.00062 0.00003
Cl22 0.00193 -0.00091 -0.00154
Cl23 0.00005 0.00135 -0.00205
Cl24 0.00043 -0.00215 0.00039
Co1 0.00041 -0.00391 0.00070
Co2 -0.03120 -0.04586 0.00470
Co3 0.00205 -0.00191 0.00110
Co4 -0.00084 0.00392 -0.00005
Rb1 0.00104 -0.00005 0.00107
Rb2 0.00062 0.00068 0.00051
Rb3 0.00057 0.00108 -0.00036
Rb4 -0.00065 -0.00091 -0.00120
Cs1 0.00021 0.00165 0.00006
Cs2 0.00080 -0.00211 -0.00172
Cs3 0.00049 -0.01025 -0.00378
Cs4 0.00095 -0.00118 0.00035
Tl1 -0.00281 -0.00029 0.00031
Tl2 0.00031 -0.00155 -0.00083
Tl3 -0.00002 -0.00090 0.00158
Tl4 -0.00424 0.00352 0.00098

Cl2 moved by -0.00284 -0.00775 0.01252; energy -128232.610396
Cl1 -0.00224 -0.00433 0.00702
Cl2 0.04352 0.06199 -0.02080
Cl3 0.00249 -0.00511 -0.00335
Cl4 -0.00012 0.00070 0.00002
Cl5 -0.00032 -0.00043 0.00201
Cl6 -0.00155 -0.00344 0.00261
Cl7 -0.00041 0.00144 0.00038
Cl8 -0.00202 -0.00049 -0.00113
Cl9 -0.00051 -0.00072 -0.00057
Cl10 0.00023 0.00132 0.00055
Cl11 -0.00145 -0.00070 -0.00094
Cl12 0.00063 0.00018 -0.00081
Cl13 -0.00009 0.00073 0.00070
Cl14 -0.00157 -0.00346 0.00079
Cl15 0.00080 -0.00120 -0.00212
Cl16 0.00004 0.00042 -0.00069
Cl17 -0.00029 -0.00051 0.00174
Cl18 0.00211 0.00228 0.00046
Cl19 0.00053 -0.00035 -0.00142
Cl20 0.00115 -0.00108 0.00035
Cl21 -0.00033 -0.00048 0.00006
Cl22 -0.00005 0.00103 -0.00156
Cl23 -0.00111 0.00167 -0.00035
Cl24 0.00021 -0.00167 0.00024
Co1 0.00201 -0.00435 -0.00008
Co2 -0.03594 -0.04531 0.01045
Co3 0.00236 -0.00150 0.00089
Co4 -0.00047 0.00402 -0.00048
Rb1 0.00115 -0.00022 0.00081
Rb2 0.00094 0.00075 0.00063
Rb3 0.00055 0.00085 -0.00010
Rb4 -0.00118 -0.00045 -0.00028
Cs1 0.00011 0.00134 -0.00043
Cs2 -0.00281 -0.00067 0.00499
Cs3 -0.00052 -0.00098 -0.00017
Cs4 0.00088 -0.00080 0.00098
Tl1 -0.00357 0.00066 0.00003
Tl2 0.00057 -0.00123 -0.00169
Tl3 -0.00050 -0.00126 0.00004
Tl4 -0.00322 0.00134 0.00122

Cl2 moved by 0.00284 0.00775 -0.01252; energy -128232.610371
Cl1 0.00278 0.00525 -0.00381
Cl2 -0.04876 -0.06754 0.01888
Cl3 -0.00101 0.00310 0.00295
Cl4 -0.00010 0.00030 0.00118
Cl5 -0.00104 -0.00129 0.00046
Cl6 0.00453 0.00835 -0.00272
Cl7 -0.00032 0.00068 -0.00053
Cl8 0.00479 0.00022 0.00407
Cl9 -0.00066 -0.00163 -0.00054
Cl10 0.00028 0.00222 -0.00074
Cl11 -0.00033 0.00019 -0.00078
Cl12 0.00044 -0.00091 -0.00074
Cl13 0.00030 0.00067 0.00011
Cl14 -0.00269 -0.00209 -0.00082
Cl15 0.00068 -0.00080 -0.00177
Cl16 0.00063 0.00098 -0.00311
Cl17 -0.00101 0.00074 0.00216
Cl18 0.00235 0.00144 0.00043
Cl19 0.00031 0.00096 -0.00096
Cl20 0.00131 0.00155 -0.00175
Cl21 0.00006 0.00006 0.00042
Cl22 -0.00042 -0.00037 -0.00072
Cl23 0.00024 0.00016 -0.00178
Cl24 -0.00010 0.00069 0.00051
Co1 0.00046 -0.00225 -0.00084
Co2 0.03633 0.05507 -0.01308
Co3 -0.00063 -0.00613 0.00138
Co4 -0.00012 0.00247 0.00100
Rb1 0.00090 0.00009 0.00020
Rb2 -0.00050 -0.00033 0.00091
Rb3 0.00066 -0.00143 0.00001
Rb4 -0.00026 0.00090 -0.00195
Cs1 0.00004 0.00146 -0.00062
Cs2 0.00163 -0.00067 -0.00333
Cs3 -0.00034 0.00184 -0.00008
Cs4 -0.00081 -0.00018 -0.00041
Tl1 -0.00035 -0.00150 0.00359
Tl2 -0.00009 -0.00091 0.00175
Tl3 -0.00030 -0.00108 0.00093
Tl4 0.00113 -0.00029 0.00016

Cl3 moved by 0.01500 -0.00004 0.00000; energy -128232.610403
Cl1 0.00028 -0.00123 -0.00689
Cl2 -0.00482 -0.00413 -0.00070
Cl3 -0.05659 0.03123 0.01464
Cl4 -0.00027 0.00014 0.00064
Cl5 -0.00029 -0.00212 0.00495
Cl6 0.00181 0.00228 -0.00008
Cl7 -0.00093 0.00145 -0.00025
Cl8 0.00933 -0.00507 0.00157
Cl9 0.00322 -0.00201 -0.00637
Cl10 0.00008 0.00110 -0.00018
Cl11 -0.00013 0.00102 -0.00046
Cl12 0.00073 0.00013 -0.00041
Cl13 0.00042 0.00078 0.00055
Cl14 -0.00215 -0.00254 0.00003
Cl15 0.00161 -0.00147 -0.00146
Cl16 0.00044 0.00072 -0.00184
Cl17 0.00307 -0.00201 0.00757
Cl18 0.00228 0.00170 0.00029
Cl19 0.00294 -0.00046 -0.00148
Cl20 0.00073 0.00042 -0.00049
Cl21 0.00008 -0.00001 0.00012
Cl22 0.00605 0.00523 0.00039
Cl23 -0.00011 0.00060 -0.00208
Cl24 0.00169 -0.00806 -0.00154
Co1 0.00147 -0.00315 0.00020
Co2 0.01548 -0.01101 -0.01095
Co3 -0.00031 -0.00348 0.00132
Co4 -0.00021 0.00329 -0.00033
Rb1 -0.00073 -0.00044 0.00003
Rb2 -0.00189 -0.00026 0.00098
Rb3 0.00208 -0.00061 -0.00054
Rb4 -0.00069 0.00187 -0.00150
Cs1 0.00115 0.00140 0.00048
Cs2 0.00035 -0.00166 0.00096
Cs3 -0.00087 0.00173 -0.00040
Cs4 -0.00008 -0.00104 0.00015
Tl1 -0.00002 -0.00135 0.00125
Tl2 -0.00063 0.00056 0.00218
Tl3 -0.00053 -0.00097 -0.00136
Tl4 0.01594 -0.00256 0.00100

Cl3 moved by -0.01500 0.00004 0.00000; energy -128232.610371
Cl1 0.00014 0.00205 0.01019
Cl2 0.00117 0.00080 -0.00050
Cl3 0.05997 -0.03288 -0.01453
Cl4 0.00006 0.00086 0.00055
Cl5 -0.00108 0.00040 -0.00248
Cl6 0.00125 0.00282 -0.00012
Cl7 0.00020 0.00065 0.00009
Cl8 -0.00644 0.00473 0.00132
Cl9 -0.00446 -0.00033 0.00543
Cl10 0.00043 0.00243 -0.00001
Cl11 -0.00166 -0.00151 -0.00125
Cl12 0.00033 -0.00087 -0.00115
Cl13 -0.00021 0.00062 0.00026
Cl14 -0.00211 -0.00302 -0.00006
Cl15 -0.00014 -0.00053 -0.00244
Cl16 0.00022 0.00069 -0.00196
Cl17 -0.00443 0.00229 -0.00383
Cl18 0.00218 0.00202 0.00059
Cl19 -0.00209 0.00108 -0.00089
Cl20 0.00174 0.00005 -0.00091
Cl21 -0.00036 -0.00042 0.00036
Cl22 -0.00669 -0.00470 -0.00271
Cl23 -0.00078 0.00125 -0.00003
Cl24 -0.00159 0.00726 0.00233
Co1 0.00100 -0.00345 -0.00113
Co2 -0.01643 0.01756 0.00736
Co3 0.00203 -0.00419 0.00094
Co4 -0.00039 0.00321 0.00086
Rb1 0.00279 0.00032 0.00097
Rb2 0.00234 0.00067 0.00058
Rb3 -0.00088 0.00005 0.00046
Rb4 -0.00083 -0.00139 -0.00081
Cs1 -0.00103 0.00139 -0.00155
Cs2 -0.00142 0.00026 0.00046
Cs3 0.00001 -0.00091 0.00014
Cs4 0.00015 0.00009 0.00041
Tl1 -0.00392 0.00051 0.00239
Tl2 0.00112 -0.00273 -0.00214
Tl3 -0.00026 -0.00137 0.00235
Tl4 -0.01996 0.00426 0.00047

Cl3 moved by -0.00460 0.01428 -0.00002; energy -128232.610173
Cl1 -0.00122 0.00016 0.00960
Cl2 0.00058 0.00983 0.00178
Cl3 0.04816 -0.07404 -0.03167
Cl4 -0.00013 0.00131 0.00049
Cl5 -0.00178 0.00056 -0.00348
Cl6 0.00160 0.00350 -0.00023
Cl7 0.00020 0.00097 -0.00037
Cl8 -0.00566 0.00266 0.00136
Cl9 -0.00317 -0.00178 0.00319
Cl10 0.00037 0.00225 -0.00017
Cl11 0.00024 0.00052 -0.00062
Cl12 0.00052 -0.00083 -0.00096
Cl13 -0.00001 0.00094 0.00009
Cl14 -0.00191 -0.00264 0.00018
Cl15 0.00002 -0.00055 -0.00239
Cl16 0.00051 0.00074 -0.00151
Cl17 -0.00415 0.00075 -0.00261
Cl18 0.00204 0.00207 0.00094
Cl19 -0.00113 0.00053 -0.00107
Cl20 0.00160 -0.00002 -0.00098
Cl21 0.00000 -0.00018 0.00005
Cl22 -0.00119 -0.00260 -0.00180
Cl23 -0.00087 0.00118 -0.00023
Cl24 -0.00466 0.01001 0.00312
Co1 0.00136 -0.00368 -0.00084
Co2 -0.02415 0.04325 0.02122
Co3 0.00028 -0.00415 0.00054
Co4 -0.00050 0.00290 0.00089
Rb1 0.00211 0.00057 0.00101
Rb2 0.00173 0.00101 0.00047
Rb3 0.00035 0.00408 -0.00331
Rb4 -0.00046 -0.00184 -0.00058
Cs1 -0.00007 0.00354 0.00249
Cs2 -0.00169 -0.00069 0.00181
Cs3 0.00016 -0.00141 0.00012
Cs4 -0.00043 -0.00093 0.00035
Tl1 -0.00388 0.00060 0.00105
Tl2 0.00107 -0.00234 -0.00211
Tl3 -0.00066 -0.00146 0.00292
Tl4 -0.00519 0.00519 0.00125

Cl3 moved by 0.00460 -0.01428 0.00002; energy -128232.610194
Cl1 0.00170 0.00070 -0.00631
Cl2 -0.00425 -0.01350 -0.00308
Cl3 -0.04818 0.07458 0.03352
Cl4 -0.00010 -0.00031 0.00070
Cl5 0.00044 -0.00230 0.00602
Cl6 0.00144 0.00160 0.00004
Cl7 -0.00092 0.00115 0.00022
Cl8 0.00856 -0.00291 0.00156
Cl9 0.00202 -0.00061 -0.00427
Cl10 0.00013 0.00127 -0.00002
Cl11 -0.00201 -0.00104 -0.00111
Cl12 0.00054 0.00010 -0.00060
Cl13 0.00024 0.00046 0.00071
Cl14 -0.00233 -0.00293 -0.00021
Cl15 0.00145 -0.00147 -0.00152
Cl16 0.00014 0.00067 -0.00229
Cl17 0.00281 -0.00053 0.00642
Cl18 0.00241 0.00166 -0.00005
Cl19 0.00199 0.00010 -0.00129
Cl20 0.00086 0.00051 -0.00040
Cl21 -0.00028 -0.00025 0.00044
Cl22 0.00074 0.00328 -0.00048
Cl23 -0.00001 0.00065 -0.00191
Cl24 0.00461 -0.01065 -0.00228
Co1 0.00112 -0.00294 -0.00008
Co2 0.02486 -0.03847 -0.02639
Co3 0.00145 -0.00352 0.00171
Co4 -0.00012 0.00361 -0.00036
Rb1 -0.00006 -0.00070 0.00000
Rb2 -0.00129 -0.00059 0.00108
Rb3 0.00091 -0.00451 0.00304
Rb4 -0.00107 0.00233 -0.00174
Cs1 0.00023 -0.00074 -0.00347
Cs2 0.00065 -0.00073 -0.00039
Cs3 -0.00101 0.00224 -0.00037
Cs4 0.00051 -0.00004 0.00021
Tl1 -0.00004 -0.00145 0.00259
Tl2 -0.00059 0.00019 0.00216
Tl3 -0.00012 -0.00087 -0.00195
Tl4 0.00253 -0.00406 0.00015

Cl3 moved by -0.00284 -0.00775 0.01252; energy -128232.610630
Cl1 -0.00258 0.00355 0.00904
Cl2 -0.00150 -0.00399 -0.00296
Cl3 0.00727 0.00294 -0.02776
Cl4 -0.00004 0.00011 0.00064
Cl5 0.00113 -0.00313 0.00619
Cl6 0.00145 0.00230 -0.00011
Cl7 -0.00065 0.00072 0.00061
Cl8 0.00127 0.00082 0.00029
Cl9 -0.00386 0.00021 0.00217
Cl10 -0.00003 0.00097 0.00019
Cl11 -0.00146 -0.00082 -0.00134
Cl12 0.00064 -0.00007 -0.00037
Cl13 0.00000 0.00053 0.00046
Cl14 -0.00196 -0.00259 0.00024
Cl15 0.00125 -0.00132 -0.00167
Cl16 0.00043 0.00089 -0.00181
Cl17 0.00234 -0.00064 0.00303
Cl18 0.00203 0.00196 0.00062
Cl19 0.00011 0.00048 -0.00130
Cl20 0.00152 0.00008 -0.00026
Cl21 -0.00044 -0.00048 0.00047
Cl22 -0.00200 -0.00016 -0.00221
Cl23 -0.00053 0.00111 -0.00064
Cl24 0.00074 -0.00072 -0.00058
Co1 0.00124 -0.00320 -0.00094
Co2 -0.00486 0.00589 0.00504
Co3 0.00131 -0.00390 0.00126
Co4 -0.00066 0.00352 0.00002
Rb1 0.00120 -0.00005 0.00059
Rb2 0.00066 0.00004 0.00078
Rb3 -0.00047 -0.00518 0.00576
Rb4 -0.00092 0.00044 -0.00100
Cs1 0.00072 0.00319 0.00404
Cs2 0.00015 0.00074 -0.00007
Cs3 -0.00058 0.00077 -0.00013
Cs4 0.00025 -0.00013 0.00031
Tl1 -0.00292 -0.00118 0.00104
Tl2 0.00072 -0.00209 -0.00112
Tl3 0.00004 -0.00045 -0.00180
Tl4 -0.00102 -0.00121 0.00328

Cl3 moved by 0.00284 0.00775 -0.01252; energy -128232.610622
Cl1 0.00311 -0.00277 -0.00585
Cl2 -0.00213 0.00055 0.00171
Cl3 -0.00600 -0.00561 0.02740
Cl4 -0.00017 0.00089 0.00055
Cl5 -0.00242 0.00134 -0.00360
Cl6 0.00161 0.00279 -0.00009
Cl7 -0.00009 0.00139 -0.00078
Cl8 0.00153 -0.00105 0.00263
Cl9 0.00264 -0.00254 -0.00324
Cl10 0.00053 0.00256 -0.00038
Cl11 -0.00031 0.00032 -0.00037
Cl12 0.00042 -0.00066 -0.00119
Cl13 0.00022 0.00088 0.00034
Cl14 -0.00229 -0.00296 -0.00026
Cl15 0.00024 -0.00069 -0.00222
Cl16 0.00024 0.00051 -0.00200
Cl17 -0.00368 0.00087 0.00086
Cl18 0.00243 0.00176 0.00026
Cl19 0.00073 0.00014 -0.00108
Cl20 0.00094 0.00039 -0.00113
Cl21 0.00018 0.00005 0.00001
Cl22 0.00153 0.00085 -0.00008
Cl23 -0.00036 0.00073 -0.00149
Cl24 -0.00063 -0.00027 0.00133
Co1 0.00123 -0.00341 0.00003
Co2 0.00337 0.00195 -0.00773
Co3 0.00040 -0.00376 0.00100
Co4 0.00006 0.00298 0.00050
Rb1 0.00085 -0.00008 0.00042
Rb2 -0.00022 0.00038 0.00077
Rb3 0.00178 0.00503 -0.00626
Rb4 -0.00060 0.00005 -0.00130
Cs1 -0.00055 -0.00032 -0.00502
Cs2 -0.00119 -0.00214 0.00149
Cs3 -0.00027 0.00007 -0.00014
Cs4 -0.00017 -0.00085 0.00025
Tl1 -0.00099 0.00033 0.00259
Tl2 -0.00023 -0.00006 0.00118
Tl3 -0.00083 -0.00188 0.00276
Tl4 -0.00088 0.00224 -0.00190

Cl4 moved by 0.01500 -0.00004 0.00000; energy -128232.610563
Cl1 0.00025 0.00016 0.00171
Cl2 -0.00066 -0.00250 -0.00084
Cl3 0.00057 -0.00105 -0.00021
Cl4 -0.03474 -0.00387 0.00954
Cl5 -0.00045 -0.00101 0.00100
Cl6 0.00228 0.00243 -0.00022
Cl7 0.00031 -0.00107 -0.00531
Cl8 0.00087 -0.00034 0.00136
Cl9 -0.00057 -0.00087 -0.00071
Cl10 0.00041 0.00147 -0.00036
Cl11 0.00074 -0.00157 0.00075
Cl12 0.00116 -0.00053 -0.00094
Cl13 -0.00020 0.00075 0.00101
Cl14 -0.00207 -0.00257 -0.00005
Cl15 0.00093 -0.00072 -0.00151
Cl16 0.00055 0.00050 -0.00156
Cl17 -0.00071 0.00069 0.00189
Cl18 0.00184 0.00478 -0.00183
Cl19 0.00074 0.00031 -0.00128
Cl20 0.00118 0.00019 -0.00062
Cl21 0.00095 -0.00020 0.00024
Cl22 0.00003 0.00113 -0.00099
Cl23 0.00049 -0.00141 0.00387
Cl24 0.00071 0.00145 -0.00074
Co1 0.00865 -0.00081 -0.00654
Co2 -0.00037 0.00478 -0.00145
Co3 -0.00021 -0.00374 0.00094
Co4 -0.00009 0.00305 -0.00023
Rb1 0.00092 -0.00021 0.00027
Rb2 0.00021 -0.00009 0.00066
Rb3 0.00189 -0.00195 -0.00066
Rb4 0.00071 -0.00044 -0.00360
Cs1 0.00010 0.00136 -0.00023
Cs2 -0.00073 -0.00068 0.00085
Cs3 0.00869 0.00255 0.00101
Cs4 0.01074 0.00267 0.00141
Tl1 -0.00219 -0.00050 0.00169
Tl2 0.00075 -0.00055 0.00007
Tl3 -0.00207 -0.00056 0.00092
Tl4 -0.00161 -0.00103 0.00068

Cl4 moved by -0.01500 0.00004 0.00000; energy -128232.610565
Cl1 0.00024 0.00067 0.00155
Cl2 -0.00298 -0.00094 -0.00038
Cl3 0.00090 -0.00091 -0.00021
Cl4 0.03472 0.00504 -0.00889
Cl5 -0.00092 -0.00071 0.00147
Cl6 0.00078 0.00265 0.00004
Cl7 -0.00112 0.00319 0.00513
Cl8 0.00197 0.00010 0.00155
Cl9 -0.00060 -0.00148 -0.00038
Cl10 0.00009 0.00206 0.00016
Cl11 -0.00251 0.00104 -0.00244
Cl12 -0.00010 -0.00021 -0.00064
Cl13 0.00041 0.00066 -0.00020
Cl14 -0.00219 -0.00299 0.00003
Cl15 0.00055 -0.00128 -0.00238
Cl16 0.00013 0.00090 -0.00224
Cl17 -0.00059 -0.00047 0.00200
Cl18 0.00259 -0.00108 0.00270
Cl19 0.00010 0.00031 -0.00109
Cl20 0.00128 0.00028 -0.00078
Cl21 -0.00125 -0.00024 0.00022
Cl22 -0.00051 -0.00044 -0.00129
Cl23 -0.00135 0.00325 -0.00597
Cl24 -0.00060 -0.00244 0.00151
Co1 -0.00632 -0.00595 0.00608
Co2 -0.00100 0.00279 -0.00149
Co3 0.00193 -0.00391 0.00131
Co4 -0.00051 0.00345 0.00074
Rb1 0.00112 0.00008 0.00073
Rb2 0.00024 0.00051 0.00090
Rb3 -0.00070 0.00137 0.00059
Rb4 -0.00222 0.00094 0.00133
Cs1 0.00005 0.00143 -0.00083
Cs2 -0.00031 -0.00072 0.00055
Cs3 -0.01018 -0.00189 -0.00135
Cs4 -0.01000 -0.00343 -0.00075
Tl1 -0.00173 -0.00035 0.00195
Tl2 -0.00027 -0.00159 -0.00002
Tl3 0.00132 -0.00178 0.00007
Tl4 -0.00046 0.00207 0.00068

Cl4 moved by -0.00460 0.01428 -0.00002; energy -128232.610588
Cl1 0.00000 0.00133 0.00155
Cl2 -0.00278 -0.00140 -0.00038
Cl3 0.00044 -0.00026 -0.00029
Cl4 0.00605 -0.03142 0.02854
Cl5 -0.00086 -0.00086 0.00147
Cl6 0.00128 0.00232 -0.00016
Cl7 -0.00203 0.00058 0.00425
Cl8 0.00088 0.00257 0.00241
Cl9 -0.00045 -0.00090 -0.00111
Cl10 0.00018 0.00206 0.00021
Cl11 -0.00337 0.00093 -0.00288
Cl12 0.00035 -0.00081 -0.00072
Cl13 0.00025 0.00056 0.00052
Cl14 -0.00187 -0.00247 -0.00016
Cl15 0.00068 -0.00106 -0.00182
Cl16 -0.00006 0.00096 -0.00251
Cl17 -0.00027 0.00053 0.00192
Cl18 0.00491 0.00432 -0.00280
Cl19 0.00045 0.00057 -0.00118
Cl20 0.00152 0.00049 -0.00046
Cl21 -0.00062 -0.00037 0.00076
Cl22 -0.00014 0.00062 -0.00113
Cl23 -0.00314 0.00112 -0.00620
Cl24 0.00140 0.00157 -0.00124
Co1 0.00177 0.01335 -0.02715
Co2 0.00066 0.00214 -0.00136
Co3 0.00205 -0.00393 0.00165
Co4 -0.00068 0.00319 0.00002
Rb1 0.00102 -0.00005 0.00059
Rb2 0.00013 -0.00063 0.00074
Rb3 -0.00135 0.00638 0.00166
Rb4 -0.00205 0.00167 0.00182
Cs1 -0.00006 0.00135 0.00009
Cs2 -0.00049 -0.00074 0.00042
Cs3 -0.00119 0.00093 -0.00047
Cs4 -0.00012 0.00013 -0.00005
Tl1 -0.00202 -0.00093 0.00186
Tl2 0.00049 -0.00194 0.00092
Tl3 0.00043 -0.00097 -0.00042
Tl4 -0.00140 -0.00097 0.00110

Cl4 moved by 0.00460 -0.01428 0.00002; energy -128232.610569
Cl1 0.00049 -0.00052 0.00170
Cl2 -0.00088 -0.00207 -0.00084
Cl3 0.00103 -0.00170 -0.00012
Cl4 -0.00656 0.03326 -0.02699
Cl5 -0.00050 -0.00086 0.00101
Cl6 0.00179 0.00277 -0.00004
Cl7 0.00127 0.00158 -0.00444
Cl8 0.00195 -0.00274 0.00054
Cl9 -0.00071 -0.00145 0.00001
Cl10 0.00033 0.00147 -0.00041
Cl11 0.00164 -0.00146 0.00121
Cl12 0.00071 0.00008 -0.00084
Cl13 -0.00004 0.00085 0.00029
Cl14 -0.00239 -0.00309 0.00014
Cl15 0.00080 -0.00094 -0.00207
Cl16 0.00074 0.00044 -0.00129
Cl17 -0.00104 -0.00031 0.00198
Cl18 -0.00043 -0.00061 0.00369
Cl19 0.00038 0.00005 -0.00120
Cl20 0.00093 -0.00002 -0.00094
Cl21 0.00035 -0.00005 -0.00029
Cl22 -0.00034 0.00006 -0.00115
Cl23 0.00225 0.00070 0.00408
Cl24 -0.00132 -0.00258 0.00203
Co1 0.00085 -0.02023 0.02588
Co2 -0.00201 0.00544 -0.00159
Co3 -0.00035 -0.00374 0.00060
Co4 0.00008 0.00331 0.00050
Rb1 0.00103 -0.00007 0.00041
Rb2 0.00031 0.00104 0.00082
Rb3 0.00270 -0.00752 -0.00189
Rb4 0.00053 -0.00121 -0.00409
Cs1 0.00021 0.00145 -0.00114
Cs2 -0.00055 -0.00066 0.00099
Cs3 0.00039 -0.00009 0.00022
Cs4 0.00014 -0.00112 0.00061
Tl1 -0.00189 0.00008 0.00179
Tl2 -0.00001 -0.00021 -0.00086
Tl3 -0.00121 -0.00137 0.00139
Tl4 -0.00066 0.00202 0.00027

Cl4 moved by -0.00284 -0.00775 0.01252; energy -128232.609919
Cl1 0.00047 -0.00008 0.00106
Cl2 -0.00215 -0.00110 -0.00100
Cl3 0.00099 -0.00144 -0.00017
Cl4 0.01642 0.04520 -0.11171
Cl5 -0.00120 -0.00048 0.00231
Cl6 0.00137 0.00264 0.00025
Cl7 -0.00657 0.00681 0.00786
Cl8 0.00158 -0.00010 0.00087
Cl9 -0.00076 -0.00207 0.00152
Cl10 -0.00022 0.00230 0.00045
Cl11 0.00246 -0.00197 0.00121
Cl12 0.00007 -0.00002 -0.00100
Cl13 0.00074 0.00103 0.00130
Cl14 -0.00247 -0.00352 0.00059
Cl15 0.00054 -0.00077 -0.00203
Cl16 0.00095 0.00025 -0.00067
Cl17 -0.00088 -0.00050 0.00119
Cl18 -0.00124 -0.00486 0.00487
Cl19 0.00034 -0.00001 -0.00120
Cl20 0.00139 0.00021 -0.00064
Cl21 -0.00060 0.00008 -0.00083
Cl22 -0.00025 0.00029 -0.00109
Cl23 0.00547 -0.00201 0.00579
Cl24 -0.00284 -0.00641 0.00283
Co1 -0.00726 -0.03749 0.08337
Co2 -0.00117 0.00371 -0.00064
Co3 -0.00052 -0.00346 -0.00003
Co4 -0.00024 0.00357 -0.00066
Rb1 0.00085 -0.00041 -0.00029
Rb2 0.00028 0.00120 0.00134
Rb3 0.00051 -0.00152 0.00102
Rb4 -0.00233 0.00104 0.00272
Cs1 0.00041 0.00194 -0.00207
Cs2 -0.00060 -0.00122 -0.00014
Cs3 -0.00133 -0.00033 0.00116
Cs4 -0.00349 -0.00221 0.00132
Tl1 -0.00184 0.00024 0.00204
Tl2 -0.00023 0.00064 -0.00185
Tl3 0.00340 -0.00304 0.00059
Tl4 -0.00007 0.00388 0.00035

Cl4 moved by 0.00284 0.00775 -0.01252; energy -128232.609877
Cl1 0.00006 0.00090 0.00221
Cl2 -0.00147 -0.00239 -0.00025
Cl3 0.00047 -0.00055 -0.00028
Cl4 -0.01708 -0.04658 0.11964
Cl5 -0.00016 -0.00123 0.00015
Cl6 0.00166 0.00249 -0.00042
Cl7 0.00590 -0.00472 -0.00803
Cl8 0.00124 -0.00013 0.00209
Cl9 -0.00040 -0.00030 -0.00259
Cl10 0.00073 0.00123 -0.00064
Cl11 -0.00418 0.00140 -0.00294
Cl12 0.00100 -0.00071 -0.00055
Cl13 -0.00049 0.00036 -0.00050
Cl14 -0.00175 -0.00205 -0.00062
Cl15 0.00090 -0.00126 -0.00189
Cl16 -0.00031 0.00117 -0.00311
Cl17 -0.00042 0.00072 0.00268
Cl18 0.00571 0.00868 -0.00403
Cl19 0.00052 0.00067 -0.00114
Cl20 0.00107 0.00030 -0.00072
Cl21 0.00033 -0.00050 0.00133
Cl22 -0.00023 0.00038 -0.00120
Cl23 -0.00639 0.00382 -0.00800
Cl24 0.00286 0.00527 -0.00200
Co1 0.01026 0.03332 -0.09126
Co2 -0.00022 0.00392 -0.00230
Co3 0.00224 -0.00425 0.00225
Co4 -0.00040 0.00295 0.00120
Rb1 0.00120 0.00029 0.00130
Rb2 0.00016 -0.00078 0.00021
Rb3 0.00071 0.00092 -0.00111
Rb4 0.00070 -0.00044 -0.00479
Cs1 -0.00027 0.00085 0.00101
Cs2 -0.00044 -0.00017 0.00155
Cs3 0.00049 0.00116 -0.00142
Cs4 0.00357 0.00123 -0.00073
Tl1 -0.00208 -0.00109 0.00159
Tl2 0.00072 -0.00279 0.00191
Tl3 -0.00419 0.00070 0.00036
Tl4 -0.00199 -0.00280 0.00105

Cl5 moved by 0.01500 -0.00004 0.00000; energy -128232.610589
Cl1 0.00033 0.00049 0.00160
Cl2 -0.00188 -0.00165 -0.00015
Cl3 0.00111 -0.00204 0.00133
Cl4 0.00010 0.00040 -0.00003
Cl5 -0.03071 -0.00611 0.00198
Cl6 0.00162 0.00309 0.00005
Cl7 0.00314 -0.00023 -0.00369
Cl8 0.00179 -0.00004 -0.00114
Cl9 0.00019 -0.00123 -0.00031
Cl10 -0.00115 0.00501 -0.00192
Cl11 -0.00099 -0.00030 -0.00087
Cl12 -0.00044 0.00169 0.00206
Cl13 0.00140 0.00047 -0.00001
Cl14 -0.00233 -0.00347 -0.00005
Cl15 0.00493 -0.00352 0.00108
Cl16 0.00041 0.00109 -0.00187
Cl17 -0.00054 0.00002 0.00229
Cl18 0.00209 0.00151 0.00036
Cl19 0.00063 0.00057 -0.00133
Cl20 0.00195 0.00035 -0.00079
Cl21 -0.00065 -0.00042 0.00021
Cl22 -0.00002 0.00012 -0.00099
Cl23 0.00027 0.00092 -0.00087
Cl24 0.00010 -0.00057 0.00046
Co1 0.00029 -0.00174 0.00013
Co2 -0.00006 0.00387 -0.00163
Co3 0.00076 -0.00435 0.00131
Co4 -0.00146 0.00501 0.00088
Rb1 0.01059 0.00249 0.00064
Rb2 0.00036 0.00030 0.00091
Rb3 0.00054 -0.00050 0.00020
Rb4 0.00018 -0.00071 -0.00147
Cs1 0.00113 -0.00054 -0.00068
Cs2 0.00642 0.00194 0.00109
Cs3 -0.00060 0.00019 -0.00065
Cs4 0.00007 -0.00050 0.00016
Tl1 -0.00207 -0.00060 0.00171
Tl2 -0.00006 -0.00132 0.00002
Tl3 0.00420 -0.00057 -0.00017
Tl4 -0.00160 0.00086 0.00014

Cl5 moved by -0.01500 0.00004 0.00000; energy -128232.610610
Cl1 0.00021 0.00033 0.00166
Cl2 -0.00174 -0.00184 -0.00111
Cl3 0.00033 0.00005 -0.00181
Cl4 -0.00036 0.00061 0.00123
Cl5 0.02913 0.00425 0.00091
Cl6 0.00141 0.00203 -0.00021
Cl7 -0.00388 0.00239 0.00364
Cl8 0.00104 -0.00016 0.00409
Cl9 -0.00134 -0.00111 -0.00079
Cl10 0.00170 -0.00140 0.00171
Cl11 -0.00077 -0.00025 -0.00090
Cl12 0.00147 -0.00247 -0.00366
Cl13 -0.00116 0.00090 0.00080
Cl14 -0.00188 -0.00211 0.00001
Cl15 -0.00344 0.00144 -0.00494
Cl16 0.00022 0.00032 -0.00191
Cl17 -0.00076 0.00020 0.00160
Cl18 0.00232 0.00224 0.00054
Cl19 0.00025 0.00010 -0.00100
Cl20 0.00051 0.00017 -0.00055
Cl21 0.00038 -0.00002 0.00032
Cl22 -0.00046 0.00056 -0.00130
Cl23 -0.00114 0.00088 -0.00132
Cl24 0.00001 -0.00040 0.00030
Co1 0.00224 -0.00491 -0.00107
Co2 -0.00133 0.00376 -0.00129
Co3 0.00099 -0.00337 0.00091
Co4 0.00081 0.00154 -0.00034
Rb1 -0.00792 -0.00239 0.00033
Rb2 0.00008 0.00012 0.00065
Rb3 0.00067 -0.00008 -0.00028
Rb4 -0.00171 0.00122 -0.00085
Cs1 -0.00096 0.00333 -0.00038
Cs2 -0.00792 -0.00354 0.00025
Cs3 -0.00025 0.00065 0.00040
Cs4 0.00002 -0.00047 0.00041
Tl1 -0.00184 -0.00024 0.00192
Tl2 0.00053 -0.00085 0.00004
Tl3 -0.00498 -0.00166 0.00074
Tl4 -0.00047 0.00016 0.00124

Cl5 moved by -0.00460 0.01428 -0.00002; energy -128232.610565
Cl1 0.00054 0.00069 0.00103
Cl2 -0.00173 -0.00208 -0.00045
Cl3 -0.00061 0.00038 -0.00292
Cl4 -0.00034 0.00049 0.00115
Cl5 0.00357 -0.03446 0.01862
Cl6 0.00189 0.00293 0.00003
Cl7 -0.00169 0.00040 0.00143
Cl8 0.00152 -0.00069 0.00163
Cl9 -0.00094 -0.00095 -0.00073
Cl10 0.00405 0.01221 -0.00558
Cl11 -0.00059 0.00010 -0.00118
Cl12 0.00196 0.00006 0.00352
Cl13 -0.00042 0.00067 0.00074
Cl14 -0.00219 -0.00136 0.00012
Cl15 -0.00287 -0.00026 -0.00426
Cl16 0.00094 0.00109 -0.00183
Cl17 -0.00080 0.00027 0.00152
Cl18 0.00189 0.00203 0.00070
Cl19 0.00053 0.00040 -0.00127
Cl20 0.00119 0.00056 -0.00081
Cl21 -0.00019 -0.00128 0.00095
Cl22 -0.00032 0.00019 -0.00125
Cl23 -0.00044 0.00108 -0.00119
Cl24 -0.00005 0.00016 0.00027
Co1 0.00177 -0.00343 -0.00081
Co2 -0.00070 0.00433 -0.00034
Co3 0.00038 -0.00445 0.00132
Co4 0.00026 0.00201 0.00011
Rb1 0.00047 0.00041 0.00030
Rb2 0.00046 -0.00019 0.00144
Rb3 0.00048 -0.00020 0.00038
Rb4 -0.00179 0.00546 -0.00016
Cs1 -0.00217 0.00830 0.00042
Cs2 0.00020 0.00042 0.00057
Cs3 -0.00054 0.00062 -0.00002
Cs4 0.00013 -0.00046 -0.00007
Tl1 -0.00210 -0.00098 0.00180
Tl2 0.00002 -0.00242 -0.00007
Tl3 -0.00143 0.00784 -0.01654
Tl4 -0.00037 0.00009 0.00143

Cl5 moved by 0.00460 -0.01428 0.00002; energy -128232.610585
Cl1 0.00000 0.00013 0.00223
Cl2 -0.00189 -0.00141 -0.00080
Cl3 0.00203 -0.00235 0.00240
Cl4 0.00009 0.00052 0.00003
Cl5 -0.00474 0.03254 -0.01616
Cl6 0.00113 0.00221 -0.00019
Cl7 0.00102 0.00173 -0.00156
Cl8 0.00129 0.00048 0.00136
Cl9 -0.00023 -0.00140 -0.00037
Cl10 -0.00362 -0.00880 0.00552
Cl11 -0.00117 -0.00065 -0.00059
Cl12 -0.00091 -0.00087 -0.00509
Cl13 0.00068 0.00072 0.00005
Cl14 -0.00201 -0.00420 -0.00015
Cl15 0.00433 -0.00177 0.00036
Cl16 -0.00031 0.00033 -0.00196
Cl17 -0.00050 -0.00005 0.00236
Cl18 0.00252 0.00171 0.00021
Cl19 0.00035 0.00027 -0.00106
Cl20 0.00127 -0.00003 -0.00054
Cl21 -0.00009 0.00085 -0.00042
Cl22 -0.00016 0.00048 -0.00103
Cl23 -0.00043 0.00071 -0.00099
Cl24 0.00015 -0.00114 0.00048
Co1 0.00076 -0.00320 -0.00012
Co2 -0.00069 0.00331 -0.00258
Co3 0.00135 -0.00328 0.00090
Co4 -0.00092 0.00451 0.00043
Rb1 0.00151 -0.00055 0.00070
Rb2 -0.00002 0.00061 0.00012
Rb3 0.00074 -0.00038 -0.00046
Rb4 0.00034 -0.00533 -0.00233
Cs1 0.00217 -0.00501 -0.00141
Cs2 -0.00121 -0.00179 0.00084
Cs3 -0.00031 0.00021 -0.00023
Cs4 -0.00005 -0.00051 0.00064
Tl1 -0.00182 0.00014 0.00183
Tl2 0.00046 0.00027 0.00013
Tl3 0.00058 -0.00995 0.01749
Tl4 -0.00169 0.00096 -0.00005

Cl5 moved by -0.00284 -0.00775 0.01252; energy -128232.610106
Cl1 0.00022 -0.00008 0.00348
Cl2 -0.00072 -0.00059 0.00078
Cl3 0.00433 -0.00447 0.00423
Cl4 -0.00029 0.00069 0.00164
Cl5 0.00816 0.03503 -0.09390
Cl6 0.00132 0.00242 -0.00031
Cl7 -0.00516 0.00327 0.00265
Cl8 -0.00192 0.00016 0.00893
Cl9 -0.00045 -0.00178 -0.00120
Cl10 -0.00429 -0.01626 0.00411
Cl11 -0.00112 -0.00069 -0.00071
Cl12 0.00347 0.00814 0.00473
Cl13 -0.00018 0.00126 -0.00050
Cl14 -0.00189 -0.00373 -0.00034
Cl15 0.00559 -0.00259 -0.00107
Cl16 -0.00038 0.00020 -0.00259
Cl17 -0.00039 -0.00008 0.00312
Cl18 0.00234 0.00236 0.00055
Cl19 0.00020 -0.00003 -0.00104
Cl20 0.00113 0.00014 -0.00094
Cl21 0.00010 0.00133 -0.00412
Cl22 -0.00017 0.00039 -0.00088
Cl23 -0.00076 0.00086 -0.00104
Cl24 0.00033 -0.00096 0.00042
Co1 0.00171 -0.00505 -0.00173
Co2 -0.00177 0.00378 -0.00603
Co3 0.00121 -0.00315 0.00147
Co4 -0.00053 0.00405 0.00200
Rb1 -0.00028 -0.00053 0.00172
Rb2 0.00005 0.00087 -0.00076
Rb3 0.00088 0.00026 -0.00130
Rb4 -0.00059 -0.00294 -0.00078
Cs1 0.00050 0.00110 0.00075
Cs2 -0.00431 -0.00307 0.00164
Cs3 -0.00074 0.00045 -0.00120
Cs4 0.00032 -0.00076 -0.00068
Tl1 -0.00222 -0.00087 0.00151
Tl2 0.00078 0.00057 0.00028
Tl3 -0.00149 -0.02122 0.07691
Tl4 -0.00298 0.00151 0.00019

Cl5 moved by 0.00284 0.00775 -0.01252; energy -128232.610081
Cl1 0.00031 0.00090 -0.00021
Cl2 -0.00291 -0.00292 -0.00202
Cl3 -0.00300 0.00259 -0.00481
Cl4 0.00003 0.00032 -0.00043
Cl5 -0.00962 -0.03565 0.09159
Cl6 0.00171 0.00272 0.00014
Cl7 0.00434 -0.00108 -0.00272
Cl8 0.00486 -0.00040 -0.00613
Cl9 -0.00071 -0.00059 0.00010
Cl10 0.00464 0.01923 -0.00424
Cl11 -0.00065 0.00015 -0.00106
Cl12 -0.00234 -0.00868 -0.00623
Cl13 0.00043 0.00014 0.00128
Cl14 -0.00232 -0.00184 0.00030
Cl15 -0.00405 0.00053 -0.00286
Cl16 0.00100 0.00122 -0.00121
Cl17 -0.00092 0.00031 0.00076
Cl18 0.00208 0.00138 0.00035
Cl19 0.00067 0.00070 -0.00130
Cl20 0.00133 0.00038 -0.00043
Cl21 -0.00036 -0.00169 0.00442
Cl22 -0.00031 0.00027 -0.00140
Cl23 -0.00011 0.00093 -0.00113
Cl24 -0.00022 -0.00001 0.00034
Co1 0.00081 -0.00159 0.00078
Co2 0.00038 0.00386 0.00311
Co3 0.00053 -0.00458 0.00076
Co4 -0.00010 0.00247 -0.00143
Rb1 0.00239 0.00042 -0.00069
Rb2 0.00038 -0.00046 0.00230
Rb3 0.00033 -0.00084 0.00121
Rb4 -0.00094 0.00344 -0.00154
Cs1 -0.00036 0.00172 -0.00179
Cs2 0.00324 0.00167 -0.00025
Cs3 -0.00011 0.00038 0.00093
Cs4 -0.00023 -0.00021 0.00123
Tl1 -0.00169 0.00002 0.00213
Tl2 -0.00029 -0.00271 -0.00021
Tl3 0.00084 0.01797 -0.07084
Tl4 0.00094 -0.00047 0.00117

Cl6 moved by 0.01500 -0.00004 0.00000; energy -128232.610437
Cl1 0.00002 0.00074 0.00169
Cl2 -0.00105 0.00114 -0.00229
Cl3 0.00102 -0.00081 -0.00013
Cl4 0.00064 0.00047 0.00057
Cl5 -0.00058 -0.00043 0.00129
Cl6 -0.05308 -0.04727 0.00964
Cl7 -0.00031 0.00110 0.00004
Cl8 0.00192 0.00012 0.00154
Cl9 -0.00083 -0.00137 -0.00065
Cl10 0.00081 0.00306 0.00100
Cl11 0.00683 0.00345 0.00123
Cl12 0.00039 -0.00020 -0.00074
Cl13 0.00090 0.00022 -0.00002
Cl14 -0.00177 -0.00283 -0.00017
Cl15 0.00084 -0.00129 -0.00238
Cl16 -0.00003 0.00356 -0.00550
Cl17 -0.00081 -0.00033 0.00170
Cl18 0.00280 0.00166 0.00084
Cl19 -0.00249 0.00219 -0.00039
Cl20 0.00128 -0.00010 -0.00138
Cl21 -0.00026 -0.00017 0.00134
Cl22 -0.00056 0.00050 -0.00120
Cl23 -0.00063 0.00056 -0.00105
Cl24 0.00307 -0.00440 -0.00064
Co1 0.00085 -0.00327 -0.00062
Co2 -0.00159 0.00274 -0.00156
Co3 0.04211 0.04062 -0.00326
Co4 -0.00098 0.00364 0.00108
Rb1 0.00109 -0.00054 0.00063
Rb2 0.00007 0.00008 0.00047
Rb3 0.00012 -0.00054 -0.00054
Rb4 -0.00276 -0.00049 -0.00119
Cs1 -0.00088 0.00088 -0.00017
Cs2 0.00027 -0.00320 -0.00028
Cs3 0.00128 0.00048 -0.00198
Cs4 0.00205 -0.00042 0.00094
Tl1 -0.00196 -0.00021 0.00278
Tl2 0.00150 0.00048 -0.00122
Tl3 -0.00068 -0.00221 -0.00069
Tl4 0.00137 0.00237 0.00127

Cl6 moved by -0.01500 0.00004 0.00000; energy -128232.610386
Cl1 0.00047 0.00009 0.00157
Cl2 -0.00261 -0.00459 0.00104
Cl3 0.00045 -0.00116 -0.00029
Cl4 -0.00085 0.00052 0.00061
Cl5 -0.00078 -0.00129 0.00118
Cl6 0.05717 0.05481 -0.00987
Cl7 -0.00042 0.00100 -0.00020
Cl8 0.00091 -0.00035 0.00139
Cl9 -0.00033 -0.00099 -0.00045
Cl10 -0.00030 0.00049 -0.00118
Cl11 -0.00870 -0.00403 -0.00297
Cl12 0.00068 -0.00053 -0.00082
Cl13 -0.00068 0.00119 0.00083
Cl14 -0.00248 -0.00272 0.00015
Cl15 0.00063 -0.00072 -0.00151
Cl16 0.00073 -0.00214 0.00167
Cl17 -0.00050 0.00055 0.00219
Cl18 0.00166 0.00206 0.00004
Cl19 0.00331 -0.00148 -0.00194
Cl20 0.00119 0.00057 -0.00001
Cl21 -0.00002 -0.00025 -0.00085
Cl22 0.00007 0.00018 -0.00108
Cl23 -0.00025 0.00128 -0.00107
Cl24 -0.00288 0.00332 0.00137
Co1 0.00161 -0.00333 -0.00029
Co2 0.00023 0.00484 -0.00139
Co3 -0.04147 -0.05072 0.00576
Co4 0.00037 0.00286 -0.00057
Rb1 0.00096 0.00041 0.00038
Rb2 0.00037 0.00033 0.00108
Rb3 0.00109 -0.00004 0.00046
Rb4 0.00128 0.00100 -0.00112
Cs1 0.00102 0.00192 -0.00088
Cs2 -0.00127 0.00175 0.00168
Cs3 -0.00212 0.00036 0.00167
Cs4 -0.00207 -0.00049 -0.00048
Tl1 -0.00196 -0.00064 0.00087
Tl2 -0.00099 -0.00262 0.00128
Tl3 -0.00011 -0.00013 0.00165
Tl4 -0.00340 -0.00131 0.00011

Cl6 moved by -0.00460 0.01428 -0.00002; energy -128232.610378
Cl1 0.00057 0.00057 0.00081
Cl2 0.00057 0.00249 -0.00313
Cl3 0.00039 -0.00016 -0.00003
Cl4 -0.00044 0.00025 0.00051
Cl5 -0.00020 -0.00047 0.00149
Cl6 -0.02945 -0.07406 -0.00115
Cl7 -0.00033 0.00146 0.00052
Cl8 0.00194 0.00044 0.00149
Cl9 -0.00111 0.00015 -0.00099
Cl10 0.00068 0.00208 0.00065
Cl11 0.00138 -0.00135 -0.00034
Cl12 0.00071 -0.00021 -0.00103
Cl13 -0.00076 0.00078 0.00099
Cl14 -0.00232 -0.00328 0.00010
Cl15 0.00064 -0.00080 -0.00166
Cl16 0.00273 0.00272 -0.00649
Cl17 -0.00093 0.00020 0.00249
Cl18 0.00170 0.00241 -0.00024
Cl19 -0.00052 0.00986 0.00242
Cl20 0.00068 -0.00020 0.00030
Cl21 -0.00005 -0.00051 0.00093
Cl22 -0.00063 0.00194 -0.00119
Cl23 -0.00064 0.00151 -0.00154
Cl24 -0.00281 0.00116 0.00100
Co1 0.00187 -0.00391 -0.00014
Co2 -0.00184 0.00182 -0.00139
Co3 0.03177 0.04416 -0.00287
Co4 0.00050 0.00377 -0.00076
Rb1 0.00104 -0.00139 0.00082
Rb2 0.00009 -0.00007 0.00020
Rb3 0.00061 -0.00029 -0.00062
Rb4 -0.00193 0.00078 -0.00118
Cs1 -0.00031 0.00086 -0.00022
Cs2 -0.00190 0.00975 0.00414
Cs3 -0.00158 0.00178 0.00229
Cs4 -0.00037 0.00073 -0.00006
Tl1 -0.00207 0.00008 0.00260
Tl2 0.00106 -0.00098 0.00158
Tl3 -0.00081 -0.00151 -0.00065
Tl4 0.00207 -0.00255 0.00036

Cl6 moved by 0.00460 -0.01428 0.00002; energy -128232.610319
Cl1 -0.00008 0.00026 0.00245
Cl2 -0.00416 -0.00587 0.00185
Cl3 0.00108 -0.00179 -0.00038
Cl4 0.00023 0.00074 0.00068
Cl5 -0.00115 -0.00125 0.00099
Cl6 0.03438 0.07988 0.00065
Cl7 -0.00040 0.00065 -0.00066
Cl8 0.00089 -0.00067 0.00143
Cl9 -0.00006 -0.00247 -0.00012
Cl10 -0.00018 0.00145 -0.00084
Cl11 -0.00310 0.00091 -0.00135
Cl12 0.00036 -0.00052 -0.00052
Cl13 0.00096 0.00062 -0.00017
Cl14 -0.00194 -0.00227 -0.00012
Cl15 0.00083 -0.00120 -0.00222
Cl16 -0.00208 -0.00128 0.00270
Cl17 -0.00037 0.00003 0.00140
Cl18 0.00276 0.00130 0.00112
Cl19 0.00128 -0.00942 -0.00486
Cl20 0.00177 0.00067 -0.00170
Cl21 -0.00022 0.00009 -0.00044
Cl22 0.00015 -0.00126 -0.00109
Cl23 -0.00025 0.00034 -0.00058
Cl24 0.00300 -0.00215 -0.00026
Co1 0.00060 -0.00270 -0.00077
Co2 0.00048 0.00574 -0.00155
Co3 -0.03189 -0.05318 0.00533
Co4 -0.00109 0.00274 0.00126
Rb1 0.00101 0.00126 0.00018
Rb2 0.00035 0.00048 0.00136
Rb3 0.00061 -0.00029 0.00053
Rb4 0.00042 -0.00027 -0.00113
Cs1 0.00045 0.00192 -0.00083
Cs2 0.00080 -0.01053 -0.00249
Cs3 0.00072 -0.00091 -0.00256
Cs4 0.00039 -0.00166 0.00056
Tl1 -0.00185 -0.00093 0.00105
Tl2 -0.00056 -0.00119 -0.00150
Tl3 0.00001 -0.00081 0.00160
Tl4 -0.00414 0.00356 0.00103

Cl6 moved by -0.00284 -0.00775 0.01252; energy -128232.610376
Cl1 -0.00006 0.00017 0.00285
Cl2 -0.00462 -0.00745 0.00211
Cl3 0.00083 -0.00159 -0.00041
Cl4 -0.00030 0.00056 0.00090
Cl5 -0.00087 -0.00110 0.00096
Cl6 0.04739 0.06530 -0.01858
Cl7 -0.00034 0.00089 -0.00023
Cl8 0.00087 -0.00057 0.00139
Cl9 -0.00026 -0.00178 -0.00083
Cl10 0.00037 0.00237 -0.00014
Cl11 -0.00387 -0.00049 -0.00341
Cl12 0.00049 -0.00080 -0.00015
Cl13 0.00011 0.00094 -0.00011
Cl14 -0.00220 -0.00243 0.00002
Cl15 0.00073 -0.00060 -0.00145
Cl16 -0.00258 -0.00466 0.00403
Cl17 -0.00059 0.00059 0.00198
Cl18 0.00287 0.00110 0.00141
Cl19 0.00188 -0.00314 -0.00429
Cl20 0.00055 0.00099 0.00001
Cl21 0.00013 0.00014 0.00066
Cl22 -0.00010 -0.00081 -0.00125
Cl23 -0.00050 -0.00038 -0.00001
Cl24 0.00021 0.00046 -0.00008
Co1 0.00097 -0.00257 -0.00126
Co2 0.00077 0.00610 -0.00184
Co3 -0.03586 -0.05230 0.01039
Co4 0.00044 0.00225 0.00061
Rb1 0.00099 0.00105 0.00048
Rb2 0.00025 0.00021 0.00087
Rb3 0.00076 -0.00046 0.00020
Rb4 0.00053 0.00019 -0.00046
Cs1 0.00077 0.00198 -0.00065
Cs2 -0.00056 -0.00220 0.00066
Cs3 -0.00267 0.00039 0.00434
Cs4 0.00000 -0.00132 0.00137
Tl1 -0.00156 -0.00064 0.00016
Tl2 -0.00135 -0.00018 -0.00177
Tl3 -0.00050 -0.00136 0.00028
Tl4 -0.00314 0.00115 0.00122

Cl6 moved by 0.00284 0.00775 -0.01252; energy -128232.610429
Cl1 0.00054 0.00066 0.00041
Cl2 0.00105 0.00416 -0.00343
Cl3 0.00063 -0.00035 0.00000
Cl4 0.00009 0.00044 0.00029
Cl5 -0.00049 -0.00063 0.00151
Cl6 -0.04285 -0.05840 0.01914
Cl7 -0.00039 0.00121 0.00006
Cl8 0.00197 0.00034 0.00153
Cl9 -0.00090 -0.00057 -0.00028
Cl10 0.00013 0.00115 -0.00006
Cl11 0.00214 0.00001 0.00171
Cl12 0.00057 0.00006 -0.00141
Cl13 0.00011 0.00047 0.00092
Cl14 -0.00206 -0.00312 -0.00005
Cl15 0.00074 -0.00141 -0.00245
Cl16 0.00320 0.00598 -0.00776
Cl17 -0.00071 -0.00037 0.00192
Cl18 0.00160 0.00261 -0.00053
Cl19 -0.00107 0.00381 0.00191
Cl20 0.00190 -0.00051 -0.00140
Cl21 -0.00041 -0.00057 -0.00018
Cl22 -0.00038 0.00149 -0.00103
Cl23 -0.00038 0.00223 -0.00210
Cl24 -0.00012 -0.00142 0.00084
Co1 0.00149 -0.00403 0.00035
Co2 -0.00214 0.00146 -0.00112
Co3 0.03597 0.04275 -0.00855
Co4 -0.00105 0.00425 -0.00009
Rb1 0.00106 -0.00118 0.00053
Rb2 0.00019 0.00020 0.00068
Rb3 0.00045 -0.00012 -0.00029
Rb4 -0.00204 0.00031 -0.00186
Cs1 -0.00063 0.00081 -0.00039
Cs2 -0.00047 0.00078 0.00076
Cs3 0.00195 0.00039 -0.00487
Cs4 0.00000 0.00040 -0.00088
Tl1 -0.00235 -0.00022 0.00348
Tl2 0.00184 -0.00199 0.00186
Tl3 -0.00028 -0.00095 0.00070
Tl4 0.00109 -0.00013 0.00014

Cl7 moved by 0.01500 -0.00004 0.00000; energy -128232.610407
Cl1 0.00021 0.00010 0.00150
Cl2 -0.00177 -0.00186 -0.00073
Cl3 0.00017 -0.00057 -0.00042
Cl4 0.00064 -0.00101 -0.00768
Cl5 0.00287 -0.00115 -0.00393
Cl6 0.00159 0.00260 -0.00003
Cl7 -0.05539 0.03086 0.01495
Cl8 0.00175 -0.00043 0.00045
Cl9 -0.00022 -0.00224 0.00235
Cl10 0.00171 -0.00392 -0.00195
Cl11 -0.00136 -0.00010 -0.00065
Cl12 0.00711 0.00457 0.00085
Cl13 0.00029 0.00066 0.00023
Cl14 -0.00187 -0.00309 0.00007
Cl15 0.00353 -0.00174 -0.00222
Cl16 0.00069 0.00078 -0.00165
Cl17 -0.00045 0.00032 0.00195
Cl18 -0.00030 -0.00090 0.00043
Cl19 0.00134 -0.00015 -0.00056
Cl20 0.00194 0.00167 -0.00052
Cl21 0.00403 -0.00312 0.00538
Cl22 -0.00006 0.00071 -0.00089
Cl23 0.00637 -0.00478 -0.00011
Cl24 -0.00004 -0.00075 0.00040
Co1 0.01716 -0.01698 -0.00959
Co2 -0.00049 0.00396 -0.00075
Co3 0.00094 -0.00387 0.00056
Co4 -0.00146 0.00357 0.00047
Rb1 -0.00059 -0.00041 0.00016
Rb2 -0.00017 0.00153 0.00063
Rb3 0.00219 -0.00082 -0.00040
Rb4 -0.00138 0.00113 0.00033
Cs1 0.00094 0.00037 -0.00025
Cs2 0.00062 -0.00049 0.00211
Cs3 -0.00280 -0.00012 -0.00008
Cs4 0.00131 -0.00120 -0.00046
Tl1 -0.00229 -0.00110 0.00190
Tl2 0.00036 0.00135 -0.00096
Tl3 0.01412 -0.00390 0.00012
Tl4 -0.00125 0.00054 -0.00100

Cl7 moved by -0.01500 0.00004 0.00000; energy -128232.610427
Cl1 0.00027 0.00073 0.00176
Cl2 -0.00188 -0.00160 -0.00049
Cl3 0.00130 -0.00138 0.00000
Cl4 -0.00079 0.00201 0.00884
Cl5 -0.00416 -0.00056 0.00625
Cl6 0.00148 0.00250 -0.00017
Cl7 0.05302 -0.02921 -0.01561
Cl8 0.00108 0.00019 0.00246
Cl9 -0.00093 -0.00012 -0.00345
Cl10 -0.00119 0.00732 0.00172
Cl11 -0.00043 -0.00040 -0.00105
Cl12 -0.00588 -0.00515 -0.00236
Cl13 -0.00007 0.00074 0.00057
Cl14 -0.00239 -0.00246 -0.00009
Cl15 -0.00206 -0.00025 -0.00167
Cl16 -0.00002 0.00063 -0.00216
Cl17 -0.00084 -0.00010 0.00194
Cl18 0.00476 0.00450 0.00044
Cl19 -0.00050 0.00077 -0.00181
Cl20 0.00052 -0.00120 -0.00088
Cl21 -0.00423 0.00263 -0.00474
Cl22 -0.00042 -0.00003 -0.00139
Cl23 -0.00730 0.00671 -0.00199
Cl24 0.00015 -0.00022 0.00035
Co1 -0.01513 0.01145 0.00932
Co2 -0.00086 0.00362 -0.00219
Co3 0.00078 -0.00380 0.00170
Co4 0.00086 0.00293 0.00005
Rb1 0.00262 0.00029 0.00086
Rb2 0.00061 -0.00109 0.00093
Rb3 -0.00096 0.00023 0.00033
Rb4 -0.00015 -0.00063 -0.00262
Cs1 -0.00077 0.00243 -0.00081
Cs2 -0.00163 -0.00090 -0.00067
Cs3 0.00192 0.00096 -0.00019
Cs4 -0.00121 0.00023 0.00103
Tl1 -0.00163 0.00023 0.00174
Tl2 0.00011 -0.00348 0.00101
Tl3 -0.01324 0.00100 0.00070
Tl4 -0.00083 0.00051 0.00236

Cl7 moved by -0.00460 0.01428 -0.00002; energy -128232.610232
Cl1 0.00015 0.00111 0.00177
Cl2 -0.00209 -0.00156 -0.00012
Cl3 0.00128 -0.00107 -0.00042
Cl4 -0.00235 -0.00017 0.00852
Cl5 -0.00300 -0.00182 0.00432
Cl6 0.00156 0.00296 -0.00003
Cl7 0.04547 -0.07010 -0.03387
Cl8 0.00095 0.00021 0.00233
Cl9 -0.00152 0.00002 -0.00443
Cl10 -0.00321 0.00894 0.00234
Cl11 -0.00053 -0.00037 -0.00125
Cl12 -0.00017 -0.00327 -0.00152
Cl13 0.00030 0.00076 0.00085
Cl14 -0.00196 -0.00181 -0.00025
Cl15 -0.00100 -0.00078 -0.00184
Cl16 0.00000 0.00091 -0.00228
Cl17 -0.00055 0.00015 0.00169
Cl18 0.00384 0.01319 0.00243
Cl19 -0.00036 0.00079 -0.00174
Cl20 0.00238 0.00145 -0.00058
Cl21 -0.00421 0.00108 -0.00395
Cl22 -0.00019 -0.00002 -0.00123
Cl23 -0.00698 0.00484 -0.00194
Cl24 0.00014 -0.00035 0.00017
Co1 -0.02442 0.03871 0.02342
Co2 -0.00044 0.00348 -0.00195
Co3 0.00070 -0.00417 0.00176
Co4 -0.00081 0.00285 -0.00022
Rb1 0.00202 0.00054 0.00088
Rb2 0.00068 -0.00164 0.00085
Rb3 0.00012 0.00313 -0.00234
Rb4 -0.00007 -0.00048 -0.00273
Cs1 -0.00113 0.00139 0.00056
Cs2 -0.00058 0.00148 0.00416
Cs3 0.00128 0.00133 -0.00027
Cs4 -0.00151 0.00009 -0.00056
Tl1 -0.00218 -0.00109 0.00202
Tl2 0.00082 -0.00403 0.00138
Tl3 -0.00122 0.00289 0.00106
Tl4 -0.00121 0.00044 0.00299

Cl7 moved by 0.00460 -0.01428 0.00002; energy -128232.610214
Cl1 0.00035 -0.00028 0.00149
Cl2 -0.00155 -0.00192 -0.00111
Cl3 0.00018 -0.00090 0.00000
Cl4 0.00214 0.00114 -0.00735
Cl5 0.00163 0.00013 -0.00188
Cl6 0.00150 0.00215 -0.00016
Cl7 -0.04452 0.06952 0.03151
Cl8 0.00187 -0.00044 0.00062
Cl9 0.00034 -0.00235 0.00328
Cl10 0.00383 -0.00562 -0.00261
Cl11 -0.00125 -0.00015 -0.00048
Cl12 0.00120 0.00253 -0.00004
Cl13 -0.00008 0.00064 -0.00005
Cl14 -0.00228 -0.00375 0.00022
Cl15 0.00245 -0.00123 -0.00206
Cl16 0.00065 0.00050 -0.00152
Cl17 -0.00075 0.00008 0.00220
Cl18 0.00064 -0.00929 -0.00149
Cl19 0.00121 -0.00016 -0.00062
Cl20 0.00007 -0.00097 -0.00081
Cl21 0.00398 -0.00151 0.00453
Cl22 -0.00029 0.00069 -0.00106
Cl23 0.00603 -0.00298 -0.00019
Cl24 -0.00003 -0.00063 0.00059
Co1 0.02475 -0.04241 -0.02216
Co2 -0.00092 0.00412 -0.00100
Co3 0.00102 -0.00351 0.00048
Co4 0.00019 0.00364 0.00075
Rb1 0.00003 -0.00066 0.00013
Rb2 -0.00024 0.00206 0.00069
Rb3 0.00106 -0.00381 0.00242
Rb4 -0.00146 0.00098 0.00043
Cs1 0.00127 0.00142 -0.00162
Cs2 -0.00047 -0.00289 -0.00282
Cs3 -0.00214 -0.00050 0.00001
Cs4 0.00159 -0.00105 0.00113
Tl1 -0.00174 0.00024 0.00162
Tl2 -0.00033 0.00189 -0.00132
Tl3 0.00092 -0.00531 -0.00013
Tl4 -0.00086 0.00060 -0.00162

Cl7 moved by -0.00284 -0.00775 0.01252; energy -128232.610624
Cl1 0.00027 0.00006 0.00157
Cl2 -0.00203 -0.00161 -0.00036
Cl3 0.00049 -0.00138 0.00046
Cl4 -0.00351 0.00384 0.00772
Cl5 -0.00370 0.00009 0.00354
Cl6 0.00159 0.00286 0.00006
Cl7 0.00721 0.00407 -0.02725
Cl8 0.00134 0.00004 0.00188
Cl9 0.00080 -0.00304 0.00342
Cl10 0.00057 0.00189 -0.00083
Cl11 -0.00056 -0.00041 -0.00035
Cl12 -0.00135 -0.00086 -0.00194
Cl13 0.00027 0.00092 0.00041
Cl14 -0.00225 -0.00296 -0.00005
Cl15 0.00035 -0.00083 -0.00210
Cl16 0.00028 0.00056 -0.00188
Cl17 -0.00092 -0.00019 0.00211
Cl18 0.00262 -0.00017 -0.00169
Cl19 0.00086 0.00002 -0.00089
Cl20 0.00061 -0.00055 -0.00111
Cl21 0.00303 -0.00122 0.00108
Cl22 -0.00014 0.00054 -0.00075
Cl23 -0.00033 0.00183 -0.00223
Cl24 -0.00028 -0.00127 0.00069
Co1 -0.00238 -0.00279 0.00553
Co2 -0.00068 0.00388 -0.00191
Co3 0.00044 -0.00367 0.00092
Co4 0.00016 0.00315 0.00047
Rb1 0.00119 -0.00002 0.00053
Rb2 0.00011 0.00057 0.00080
Rb3 -0.00042 -0.00415 0.00517
Rb4 -0.00046 -0.00021 -0.00177
Cs1 0.00073 0.00287 -0.00130
Cs2 0.00033 0.00149 0.00625
Cs3 0.00018 0.00028 -0.00013
Cs4 -0.00078 -0.00132 -0.00016
Tl1 -0.00174 0.00005 0.00180
Tl2 -0.00006 -0.00087 0.00032
Tl3 -0.00125 -0.00279 0.00339
Tl4 -0.00059 0.00130 -0.00144

Cl7 moved by 0.00284 0.00775 -0.01252; energy -128232.610642
Cl1 0.00022 0.00076 0.00169
Cl2 -0.00161 -0.00185 -0.00087
Cl3 0.00097 -0.00059 -0.00087
Cl4 0.00324 -0.00277 -0.00644
Cl5 0.00240 -0.00184 -0.00111
Cl6 0.00147 0.00224 -0.00025
Cl7 -0.00781 -0.00125 0.02705
Cl8 0.00149 -0.00027 0.00104
Cl9 -0.00201 0.00074 -0.00462
Cl10 -0.00006 0.00164 0.00064
Cl11 -0.00121 -0.00009 -0.00137
Cl12 0.00240 0.00012 0.00039
Cl13 -0.00006 0.00049 0.00040
Cl14 -0.00201 -0.00259 0.00003
Cl15 0.00111 -0.00117 -0.00179
Cl16 0.00039 0.00084 -0.00192
Cl17 -0.00038 0.00042 0.00178
Cl18 0.00183 0.00384 0.00258
Cl19 -0.00003 0.00060 -0.00149
Cl20 0.00185 0.00102 -0.00029
Cl21 -0.00326 0.00079 -0.00059
Cl22 -0.00034 0.00012 -0.00153
Cl23 -0.00052 0.00000 0.00010
Cl24 0.00039 0.00030 0.00007
Co1 0.00501 -0.00410 -0.00667
Co2 -0.00068 0.00371 -0.00103
Co3 0.00127 -0.00398 0.00134
Co4 -0.00075 0.00335 0.00004
Rb1 0.00085 -0.00010 0.00047
Rb2 0.00033 -0.00015 0.00075
Rb3 0.00155 0.00322 -0.00486
Rb4 -0.00106 0.00070 -0.00054
Cs1 -0.00058 -0.00008 0.00024
Cs2 -0.00140 -0.00298 -0.00494
Cs3 -0.00103 0.00056 -0.00012
Cs4 0.00086 0.00035 0.00073
Tl1 -0.00218 -0.00089 0.00184
Tl2 0.00054 -0.00127 -0.00027
Tl3 0.00030 0.00045 -0.00242
Tl4 -0.00148 -0.00026 0.00282

Cl8 moved by 0.01500 -0.00004 0.00000; energy -128232.609931
Cl1 0.00203 -0.00202 0.00874
Cl2 0.00626 0.00335 0.00028
Cl3 0.00858 -0.00591 -0.00166
Cl4 -0.00067 -0.00024 0.00022
Cl5 -0.00030 -0.00062 -0.00259
Cl6 0.00204 0.00327 -0.00019
Cl7 -0.00003 0.00068 -0.00032
Cl8 -0.11940 0.01336 -0.03374
Cl9 0.00020 -0.00081 -0.00044
Cl10 0.00007 0.00194 -0.00020
Cl11 -0.00112 -0.00045 -0.00093
Cl12 0.00048 -0.00051 -0.00098
Cl13 0.00169 -0.00149 0.00369
Cl14 -0.00193 -0.00321 0.00009
Cl15 0.00021 -0.00082 -0.00150
Cl16 0.00029 0.00104 -0.00142
Cl17 0.00012 0.00033 0.00192
Cl18 0.00209 0.00118 -0.00112
Cl19 0.00121 0.00195 -0.00073
Cl20 0.00201 -0.00017 -0.00001
Cl21 -0.00026 -0.00003 0.00009
Cl22 0.00526 0.00276 -0.00063
Cl23 -0.00074 0.00126 -0.00084
Cl24 0.00046 -0.00122 0.00023
Co1 0.00208 -0.00249 0.00018
Co2 0.09648 -0.00927 0.03019
Co3 0.00114 -0.00480 0.00055
Co4 -0.00037 0.00373 -0.00155
Rb1 0.00146 -0.00035 0.00002
Rb2 0.00156 0.00043 0.00069
Rb3 0.00064 0.00070 -0.00027
Rb4 0.00158 0.00157 -0.00169
Cs1 0.00020 0.00171 0.00003
Cs2 -0.00160 -0.00074 0.00128
Cs3 -0.00040 -0.00054 -0.00047
Cs4 -0.00195 0.00065 0.00075
Tl1 -0.00359 -0.00015 0.00097
Tl2 0.00084 -0.00181 -0.00074
Tl3 0.00010 -0.00165 0.00171
Tl4 -0.00672 -0.00063 0.00040

Cl8 moved by -0.01500 0.00004 0.00000; energy -128232.609854
Cl1 -0.00153 0.00285 -0.00547
Cl2 -0.00997 -0.00689 -0.00152
Cl3 -0.00715 0.00398 0.00124
Cl4 0.00043 0.00125 0.00098
Cl5 -0.00105 -0.00110 0.00506
Cl6 0.00101 0.00185 0.00001
Cl7 -0.00069 0.00144 0.00019
Cl8 0.12903 -0.01487 0.03944
Cl9 -0.00136 -0.00154 -0.00064
Cl10 0.00043 0.00159 0.00000
Cl11 -0.00066 -0.00008 -0.00081
Cl12 0.00058 -0.00023 -0.00058
Cl13 -0.00145 0.00285 -0.00284
Cl14 -0.00231 -0.00236 -0.00012
Cl15 0.00124 -0.00120 -0.00241
Cl16 0.00036 0.00037 -0.00238
Cl17 -0.00142 -0.00010 0.00196
Cl18 0.00234 0.00255 0.00200
Cl19 -0.00036 -0.00129 -0.00162
Cl20 0.00045 0.00067 -0.00135
Cl21 -0.00002 -0.00040 0.00040
Cl22 -0.00557 -0.00203 -0.00165
Cl23 -0.00014 0.00056 -0.00130
Cl24 -0.00035 0.00025 0.00053
Co1 0.00042 -0.00413 -0.00111
Co2 -0.10475 0.01812 -0.03600
Co3 0.00060 -0.00289 0.00169
Co4 -0.00025 0.00279 0.00207
Rb1 0.00062 0.00025 0.00104
Rb2 -0.00108 0.00002 0.00081
Rb3 0.00057 -0.00127 0.00019
Rb4 -0.00310 -0.00112 -0.00059
Cs1 -0.00006 0.00108 -0.00108
Cs2 0.00055 -0.00065 0.00012
Cs3 -0.00046 0.00137 0.00022
Cs4 0.00202 -0.00160 -0.00018
Tl1 -0.00033 -0.00070 0.00267
Tl2 -0.00035 -0.00035 0.00079
Tl3 -0.00089 -0.00068 -0.00071
Tl4 0.00465 0.00162 0.00096

Cl8 moved by -0.00460 0.01428 -0.00002; energy -128232.610547
Cl1 -0.00256 0.00005 -0.00417
Cl2 -0.00033 -0.00323 -0.00035
Cl3 -0.00642 0.00178 0.00102
Cl4 -0.00013 0.00327 0.00227
Cl5 -0.00073 -0.00150 0.00236
Cl6 0.00161 0.00295 -0.00015
Cl7 -0.00076 0.00140 0.00025
Cl8 0.05335 -0.02098 0.02173
Cl9 -0.00084 -0.00138 -0.00024
Cl10 0.00029 0.00167 -0.00045
Cl11 -0.00102 0.00029 -0.00088
Cl12 0.00052 -0.00027 -0.00066
Cl13 -0.00182 0.00236 -0.00269
Cl14 -0.00210 -0.00240 -0.00053
Cl15 0.00103 -0.00113 -0.00224
Cl16 0.00037 0.00072 -0.00187
Cl17 -0.00084 0.00021 0.00173
Cl18 0.00191 0.00167 0.00180
Cl19 0.00159 0.00130 -0.00086
Cl20 0.00073 0.00058 -0.00128
Cl21 -0.00010 0.00014 -0.00002
Cl22 -0.00177 -0.00138 -0.00139
Cl23 -0.00008 0.00064 -0.00059
Cl24 0.00018 0.00091 0.00064
Co1 0.00112 -0.00364 -0.00259
Co2 -0.04595 0.01656 -0.01680
Co3 0.00107 -0.00467 0.00093
Co4 -0.00039 0.00271 0.00191
Rb1 0.00144 0.00148 0.00187
Rb2 0.00069 0.00275 -0.00113
Rb3 0.00089 -0.00149 0.00032
Rb4 -0.00125 0.00074 -0.00095
Cs1 0.00020 0.00115 -0.00119
Cs2 -0.00025 -0.00040 0.00069
Cs3 -0.00082 -0.00001 -0.00016
Cs4 0.00145 -0.00122 -0.00004
Tl1 -0.00102 -0.00027 0.00216
Tl2 -0.00023 -0.00059 0.00038
Tl3 -0.00042 -0.00138 0.00055
Tl4 0.00141 0.00059 0.00061

Cl8 moved by 0.00460 -0.01428 0.00002; energy -128232.610562
Cl1 0.00304 0.00074 0.00742
Cl2 -0.00327 -0.00018 -0.00088
Cl3 0.00783 -0.00372 -0.00142
Cl4 -0.00007 -0.00236 -0.00112
Cl5 -0.00061 -0.00022 0.00008
Cl6 0.00147 0.00213 -0.00005
Cl7 0.00003 0.00070 -0.00042
Cl8 -0.04961 0.02136 -0.01843
Cl9 -0.00032 -0.00097 -0.00086
Cl10 0.00021 0.00187 0.00026
Cl11 -0.00076 -0.00079 -0.00081
Cl12 0.00054 -0.00047 -0.00091
Cl13 0.00207 -0.00098 0.00357
Cl14 -0.00217 -0.00315 0.00051
Cl15 0.00045 -0.00086 -0.00164
Cl16 0.00031 0.00068 -0.00193
Cl17 -0.00046 0.00001 0.00216
Cl18 0.00256 0.00205 -0.00094
Cl19 -0.00074 -0.00068 -0.00152
Cl20 0.00174 -0.00013 -0.00012
Cl21 -0.00017 -0.00057 0.00050
Cl22 0.00129 0.00207 -0.00090
Cl23 -0.00081 0.00122 -0.00153
Cl24 -0.00007 -0.00190 0.00012
Co1 0.00134 -0.00296 0.00171
Co2 0.04363 -0.00942 0.01345
Co3 0.00063 -0.00298 0.00133
Co4 -0.00020 0.00379 -0.00142
Rb1 0.00062 -0.00162 -0.00086
Rb2 -0.00020 -0.00231 0.00262
Rb3 0.00033 0.00092 -0.00040
Rb4 -0.00030 -0.00037 -0.00129
Cs1 -0.00005 0.00165 0.00014
Cs2 -0.00079 -0.00100 0.00072
Cs3 -0.00003 0.00084 -0.00010
Cs4 -0.00140 0.00026 0.00061
Tl1 -0.00290 -0.00058 0.00147
Tl2 0.00071 -0.00157 -0.00033
Tl3 -0.00037 -0.00096 0.00044
Tl4 -0.00348 0.00045 0.00076

Cl8 moved by -0.00284 -0.00775 0.01252; energy -128232.610620
Cl1 0.00604 -0.00125 0.00856
Cl2 -0.00391 -0.00176 -0.00272
Cl3 0.00191 -0.00081 -0.00155
Cl4 0.00003 0.00003 -0.00033
Cl5 -0.00301 -0.00117 0.00873
Cl6 0.00137 0.00212 -0.00007
Cl7 -0.00112 0.00148 0.00036
Cl8 -0.01315 0.01417 -0.02807
Cl9 -0.00047 -0.00093 -0.00070
Cl10 -0.00006 0.00035 0.00042
Cl11 -0.00079 -0.00053 -0.00089
Cl12 0.00086 0.00067 -0.00002
Cl13 0.00209 -0.00098 0.00274
Cl14 -0.00230 -0.00327 0.00079
Cl15 0.00098 -0.00125 -0.00160
Cl16 0.00048 0.00090 -0.00175
Cl17 -0.00087 -0.00007 0.00176
Cl18 0.00187 0.00305 0.00162
Cl19 -0.00016 -0.00047 -0.00172
Cl20 0.00180 -0.00024 -0.00008
Cl21 -0.00013 -0.00072 0.00049
Cl22 -0.00093 0.00062 -0.00154
Cl23 -0.00031 0.00135 -0.00098
Cl24 -0.00016 -0.00116 0.00023
Co1 0.00099 -0.00494 -0.00017
Co2 0.01434 -0.00248 0.00991
Co3 0.00061 -0.00318 0.00128
Co4 -0.00036 0.00417 -0.00102
Rb1 0.00119 -0.00020 0.00250
Rb2 -0.00120 -0.00281 0.00468
Rb3 0.00034 0.00060 -0.00012
Rb4 -0.00130 -0.00056 0.00001
Cs1 0.00027 0.00100 -0.00057
Cs2 -0.00027 -0.00076 0.00073
Cs3 -0.00035 0.00075 -0.00010
Cs4 -0.00011 -0.00055 0.00065
Tl1 -0.00304 -0.00072 0.00140
Tl2 0.00037 -0.00144 -0.00117
Tl3 -0.00066 0.00014 -0.00287
Tl4 -0.00091 0.00085 0.00117

Cl8 moved by 0.00284 0.00775 -0.01252; energy -128232.610590
Cl1 -0.00567 0.00209 -0.00536
Cl2 0.00032 -0.00167 0.00149
Cl3 -0.00038 -0.00119 0.00114
Cl4 -0.00025 0.00098 0.00151
Cl5 0.00157 -0.00054 -0.00610
Cl6 0.00169 0.00298 -0.00013
Cl7 0.00037 0.00063 -0.00051
Cl8 0.01555 -0.01434 0.03077
Cl9 -0.00068 -0.00142 -0.00041
Cl10 0.00056 0.00317 -0.00062
Cl11 -0.00099 0.00002 -0.00083
Cl12 0.00021 -0.00138 -0.00153
Cl13 -0.00183 0.00235 -0.00189
Cl14 -0.00195 -0.00228 -0.00082
Cl15 0.00050 -0.00076 -0.00229
Cl16 0.00019 0.00051 -0.00206
Cl17 -0.00042 0.00030 0.00214
Cl18 0.00260 0.00066 -0.00076
Cl19 0.00100 0.00110 -0.00065
Cl20 0.00066 0.00071 -0.00131
Cl21 -0.00015 0.00030 -0.00001
Cl22 0.00045 0.00006 -0.00074
Cl23 -0.00057 0.00049 -0.00115
Cl24 0.00027 0.00017 0.00052
Co1 0.00148 -0.00167 -0.00075
Co2 -0.01539 0.00988 -0.01257
Co3 0.00110 -0.00447 0.00099
Co4 -0.00024 0.00233 0.00153
Rb1 0.00089 0.00010 -0.00144
Rb2 0.00186 0.00351 -0.00347
Rb3 0.00088 -0.00117 0.00003
Rb4 -0.00029 0.00084 -0.00220
Cs1 -0.00013 0.00179 -0.00047
Cs2 -0.00077 -0.00064 0.00069
Cs3 -0.00051 0.00008 -0.00017
Cs4 0.00018 -0.00042 -0.00009
Tl1 -0.00089 -0.00013 0.00224
Tl2 0.00011 -0.00071 0.00123
Tl3 -0.00015 -0.00246 0.00382
Tl4 -0.00120 0.00020 0.00020

Cl9 moved by 0.01500 -0.00004 0.00000; energy -128232.610595
Cl1 0.00069 0.00024 0.00048
Cl2 -0.00191 -0.00207 -0.00076
Cl3 0.00458 -0.00249 -0.00420
Cl4 -0.00012 0.00065 0.00048
Cl5 0.00008 -0.00099 0.00148
Cl6 0.00127 0.00193 -0.00014
Cl7 0.00000 0.00020 0.00118
Cl8 0.00219 -0.00012 0.00178
Cl9 -0.02987 -0.00654 0.00153
Cl10 0.00023 0.00142 -0.00005
Cl11 -0.00009 -0.00021 -0.00102
Cl12 0.00072 -0.00060 -0.00059
Cl13 0.00008 0.00108 0.00034
Cl14 -0.00203 -0.00231 0.00013
Cl15 0.00089 -0.00083 -0.00214
Cl16 0.00118 0.00044 -0.00237
Cl17 -0.00113 -0.00012 0.00195
Cl18 0.00199 0.00214 0.00075
Cl19 0.00421 -0.00208 0.00188
Cl20 0.00113 0.00020 -0.00064
Cl21 -0.00004 -0.00036 0.00055
Cl22 -0.00113 0.00231 0.00148
Cl23 0.00014 0.00089 -0.00425
Cl24 -0.00083 0.00306 -0.00177
Co1 0.00189 -0.00341 -0.00063
Co2 -0.00173 0.00534 -0.00061
Co3 -0.00024 -0.00228 0.00172
Co4 -0.00040 0.00281 0.00050
Rb1 0.00968 0.00239 0.00116
Rb2 0.00014 0.00003 0.00039
Rb3 0.00049 -0.00045 0.00025
Rb4 -0.00088 0.00003 -0.00125
Cs1 0.00701 0.00403 -0.00003
Cs2 0.00048 -0.00264 0.00056
Cs3 -0.00021 0.00052 0.00003
Cs4 0.00001 -0.00062 0.00018
Tl1 -0.00205 -0.00038 0.00183
Tl2 0.00117 -0.00177 0.00029
Tl3 -0.00092 -0.00059 -0.00003
Tl4 0.00334 0.00114 -0.00041

Cl9 moved by -0.01500 0.00004 0.00000; energy -128232.610612
Cl1 -0.00015 0.00057 0.00277
Cl2 -0.00170 -0.00142 -0.00049
Cl3 -0.00309 0.00049 0.00368
Cl4 -0.00015 0.00037 0.00072
Cl5 -0.00145 -0.00073 0.00098
Cl6 0.00176 0.00320 -0.00002
Cl7 -0.00071 0.00194 -0.00128
Cl8 0.00063 -0.00008 0.00120
Cl9 0.02895 0.00433 -0.00300
Cl10 0.00028 0.00211 -0.00014
Cl11 -0.00168 -0.00034 -0.00075
Cl12 0.00034 -0.00013 -0.00096
Cl13 0.00018 0.00030 0.00045
Cl14 -0.00218 -0.00326 -0.00016
Cl15 0.00055 -0.00122 -0.00179
Cl16 -0.00054 0.00100 -0.00142
Cl17 -0.00017 0.00035 0.00191
Cl18 0.00242 0.00161 0.00016
Cl19 -0.00337 0.00278 -0.00428
Cl20 0.00132 0.00032 -0.00071
Cl21 -0.00023 -0.00007 -0.00006
Cl22 0.00069 -0.00159 -0.00372
Cl23 -0.00103 0.00090 0.00211
Cl24 0.00089 -0.00411 0.00254
Co1 0.00064 -0.00324 -0.00033
Co2 0.00034 0.00229 -0.00233
Co3 0.00198 -0.00545 0.00050
Co4 -0.00025 0.00372 0.00005
Rb1 -0.00823 -0.00274 -0.00016
Rb2 0.00030 0.00039 0.00115
Rb3 0.00073 -0.00013 -0.00034
Rb4 -0.00064 0.00048 -0.00105
Cs1 -0.00644 -0.00106 -0.00095
Cs2 -0.00154 0.00124 0.00087
Cs3 -0.00065 0.00032 -0.00029
Cs4 0.00007 -0.00036 0.00038
Tl1 -0.00187 -0.00047 0.00179
Tl2 -0.00069 -0.00041 -0.00022
Tl3 0.00013 -0.00173 0.00098
Tl4 -0.00544 -0.00018 0.00217

Cl9 moved by -0.00460 0.01428 -0.00002; energy -128232.610579
Cl1 -0.00080 0.00062 0.00442
Cl2 -0.00217 -0.00168 -0.00018
Cl3 -0.00127 -0.00137 0.00184
Cl4 0.00015 0.00083 -0.00008
Cl5 -0.00097 -0.00061 0.00059
Cl6 0.00141 0.00400 -0.00002
Cl7 -0.00146 0.00219 -0.00227
Cl8 0.00152 -0.00018 0.00171
Cl9 0.00309 -0.03232 0.01328
Cl10 0.00035 0.00325 -0.00008
Cl11 -0.00098 -0.00011 -0.00090
Cl12 0.00041 -0.00053 -0.00093
Cl13 0.00067 0.00116 0.00024
Cl14 -0.00178 -0.00250 -0.00002
Cl15 0.00093 -0.00099 -0.00215
Cl16 -0.00037 0.00050 -0.00183
Cl17 -0.00071 -0.00069 0.00258
Cl18 0.00253 0.00130 0.00063
Cl19 -0.00292 0.00103 -0.00356
Cl20 0.00131 0.00073 -0.00103
Cl21 -0.00023 -0.00001 0.00004
Cl22 0.00141 0.00129 0.00353
Cl23 -0.00039 -0.00014 -0.00063
Cl24 0.00385 0.00798 -0.00458
Co1 0.00109 -0.00274 0.00073
Co2 -0.00022 0.00398 -0.00265
Co3 0.00133 -0.00496 0.00102
Co4 -0.00066 0.00265 0.00075
Rb1 0.00049 0.00040 0.00041
Rb2 -0.00017 0.00039 0.00059
Rb3 0.00050 -0.00026 0.00034
Rb4 -0.00076 -0.00073 -0.00130
Cs1 0.00104 0.00251 -0.00057
Cs2 -0.00261 0.00579 0.00165
Cs3 -0.00019 0.00007 0.00045
Cs4 -0.00009 -0.00103 0.00010
Tl1 -0.00147 -0.00049 0.00141
Tl2 -0.00021 0.00470 0.00015
Tl3 0.00006 -0.00216 0.00130
Tl4 -0.00169 0.00813 -0.01498

Cl9 moved by 0.00460 -0.01428 0.00002; energy -128232.610605
Cl1 0.00132 0.00019 -0.00110
Cl2 -0.00144 -0.00180 -0.00108
Cl3 0.00267 -0.00059 -0.00228
Cl4 -0.00042 0.00018 0.00128
Cl5 -0.00039 -0.00110 0.00186
Cl6 0.00161 0.00111 -0.00015
Cl7 0.00078 -0.00006 0.00220
Cl8 0.00130 -0.00002 0.00128
Cl9 -0.00443 0.03026 -0.01446
Cl10 0.00017 0.00030 -0.00010
Cl11 -0.00079 -0.00045 -0.00087
Cl12 0.00065 -0.00020 -0.00063
Cl13 -0.00042 0.00023 0.00055
Cl14 -0.00243 -0.00308 -0.00002
Cl15 0.00051 -0.00105 -0.00178
Cl16 0.00099 0.00091 -0.00197
Cl17 -0.00059 0.00091 0.00129
Cl18 0.00189 0.00244 0.00027
Cl19 0.00379 -0.00038 0.00120
Cl20 0.00114 -0.00021 -0.00031
Cl21 -0.00004 -0.00042 0.00047
Cl22 -0.00188 -0.00053 -0.00581
Cl23 -0.00048 0.00194 -0.00156
Cl24 -0.00368 -0.00890 0.00523
Co1 0.00144 -0.00391 -0.00169
Co2 -0.00117 0.00364 -0.00032
Co3 0.00042 -0.00274 0.00121
Co4 0.00002 0.00389 -0.00019
Rb1 0.00160 -0.00051 0.00061
Rb2 0.00060 0.00003 0.00094
Rb3 0.00072 -0.00031 -0.00044
Rb4 -0.00077 0.00124 -0.00101
Cs1 -0.00091 0.00025 -0.00048
Cs2 0.00172 -0.00771 -0.00029
Cs3 -0.00067 0.00077 -0.00071
Cs4 0.00018 0.00005 0.00047
Tl1 -0.00243 -0.00035 0.00222
Tl2 0.00061 -0.00654 0.00008
Tl3 -0.00087 -0.00019 -0.00034
Tl4 -0.00032 -0.00730 0.01641

Cl9 moved by -0.00284 -0.00775 0.01252; energy -128232.610142
Cl1 0.00000 0.00061 0.00296
Cl2 -0.00174 -0.00127 -0.00063
Cl3 -0.00442 0.00141 0.00266
Cl4 -0.00043 -0.00025 0.00270
Cl5 -0.00060 -0.00104 0.00082
Cl6 0.00157 0.00159 -0.00063
Cl7 0.00259 -0.00187 0.00373
Cl8 0.00116 0.00024 0.00132
Cl9 0.00978 0.03000 -0.08755
Cl10 0.00059 0.00175 0.00005
Cl11 -0.00104 -0.00051 -0.00123
Cl12 0.00064 -0.00035 -0.00047
Cl13 -0.00021 0.00022 -0.00020
Cl14 -0.00215 -0.00292 -0.00013
Cl15 0.00053 -0.00130 -0.00176
Cl16 -0.00022 0.00109 -0.00266
Cl17 -0.00057 0.00108 -0.00138
Cl18 0.00303 0.00292 0.00169
Cl19 0.00579 -0.00159 -0.00008
Cl20 0.00104 -0.00022 -0.00039
Cl21 0.00013 -0.00056 0.00142
Cl22 0.00285 0.00889 0.00397
Cl23 -0.00427 0.00195 0.00729
Cl24 -0.00512 -0.01723 0.00497
Co1 0.00031 -0.00335 -0.00494
Co2 -0.00013 0.00203 -0.00296
Co3 0.00074 -0.00287 0.00317
Co4 -0.00010 0.00394 0.00046
Rb1 -0.00026 -0.00056 0.00168
Rb2 -0.00016 0.00016 -0.00032
Rb3 0.00107 0.00016 -0.00148
Rb4 -0.00075 0.00167 -0.00054
Cs1 -0.00329 -0.00078 0.00048
Cs2 0.00006 -0.00143 0.00185
Cs3 -0.00071 0.00121 -0.00174
Cs4 -0.00008 -0.00102 -0.00010
Tl1 -0.00162 -0.00050 0.00093
Tl2 0.00120 -0.00571 -0.00063
Tl3 -0.00213 -0.00046 -0.00026
Tl4 -0.00306 -0.01512 0.06792

Cl9 moved by 0.00284 0.00775 -0.01252; energy -128232.610113
Cl1 0.00054 0.00021 0.00026
Cl2 -0.00188 -0.00221 -0.00062
Cl3 0.00599 -0.00345 -0.00316
Cl4 0.00017 0.00127 -0.00151
Cl5 -0.00076 -0.00067 0.00164
Cl6 0.00145 0.00354 0.00048
Cl7 -0.00320 0.00392 -0.00374
Cl8 0.00166 -0.00044 0.00165
Cl9 -0.01094 -0.03322 0.09100
Cl10 -0.00009 0.00176 -0.00025
Cl11 -0.00073 -0.00004 -0.00052
Cl12 0.00043 -0.00037 -0.00109
Cl13 0.00047 0.00116 0.00099
Cl14 -0.00206 -0.00267 0.00010
Cl15 0.00091 -0.00074 -0.00217
Cl16 0.00086 0.00032 -0.00113
Cl17 -0.00074 -0.00089 0.00544
Cl18 0.00140 0.00085 -0.00079
Cl19 -0.00502 0.00228 -0.00227
Cl20 0.00142 0.00074 -0.00096
Cl21 -0.00040 0.00013 -0.00092
Cl22 -0.00340 -0.00840 -0.00631
Cl23 0.00324 -0.00011 -0.00925
Cl24 0.00541 0.01679 -0.00432
Co1 0.00221 -0.00330 0.00398
Co2 -0.00126 0.00559 0.00005
Co3 0.00099 -0.00483 -0.00098
Co4 -0.00055 0.00260 0.00008
Rb1 0.00226 0.00042 -0.00068
Rb2 0.00060 0.00026 0.00187
Rb3 0.00015 -0.00073 0.00140
Rb4 -0.00078 -0.00118 -0.00178
Cs1 0.00346 0.00357 -0.00151
Cs2 -0.00109 0.00000 -0.00045
Cs3 -0.00014 -0.00037 0.00149
Cs4 0.00016 0.00005 0.00066
Tl1 -0.00230 -0.00035 0.00271
Tl2 -0.00074 0.00354 0.00074
Tl3 0.00131 -0.00186 0.00125
Tl4 0.00095 0.01683 -0.07139

Cl10 moved by 0.01500 -0.00004 0.00000; energy -128232.610658
Cl1 0.00103 0.00160 0.00006
Cl2 -0.00195 -0.00164 -0.00062
Cl3 0.00055 -0.00093 -0.00055
Cl4 0.00004 0.00048 0.00005
Cl5 -0.00213 0.00265 -0.00218
Cl6 0.00206 0.00319 0.00057
Cl7 0.00111 -0.00216 -0.00136
Cl8 0.00123 -0.00012 0.00108
Cl9 -0.00060 -0.00109 -0.00010
Cl10 -0.02235 -0.01972 -0.00532
Cl11 -0.00085 -0.00026 -0.00053
Cl12 -0.00016 -0.00144 -0.00105
Cl13 0.00076 0.00072 0.00000
Cl14 0.00175 -0.00529 0.00004
Cl15 0.00625 0.00035 -0.00169
Cl16 0.00074 0.00085 -0.00176
Cl17 -0.00049 0.00004 0.00211
Cl18 0.00186 0.00148 0.00024
Cl19 0.00065 0.00039 -0.00093
Cl20 0.00504 0.00042 -0.00041
Cl21 -0.00141 0.00095 0.00426
Cl22 -0.00004 0.00014 -0.00083
Cl23 0.00002 0.00149 -0.00134
Cl24 -0.00001 -0.00055 0.00050
Co1 0.00072 -0.00258 0.00043
Co2 -0.00037 0.00377 -0.00037
Co3 0.00031 -0.00436 0.00067
Co4 -0.00335 0.00450 0.00071
Rb1 0.00050 -0.00055 0.00075
Rb2 0.00119 0.00047 0.00122
Rb3 0.00027 0.00005 0.00134
Rb4 0.00089 0.00064 -0.00301
Cs1 0.00031 0.00137 -0.00062
Cs2 0.00045 -0.00092 0.00083
Cs3 -0.00073 -0.00001 -0.00063
Cs4 0.00001 -0.00076 0.00021
Tl1 -0.00277 -0.00061 0.00175
Tl2 0.00014 -0.00229 0.00019
Tl3 0.01041 0.01895 0.00622
Tl4 -0.00107 0.00078 0.00006

Cl10 moved by -0.01500 0.00004 0.00000; energy -128232.610649
Cl1 -0.00049 -0.00079 0.00322
Cl2 -0.00166 -0.00185 -0.00063
Cl3 0.00090 -0.00106 0.00010
Cl4 -0.00030 0.00054 0.00115
Cl5 0.00073 -0.00442 0.00467
Cl6 0.00095 0.00193 -0.00075
Cl7 -0.00180 0.00434 0.00125
Cl8 0.00159 -0.00009 0.00191
Cl9 -0.00056 -0.00126 -0.00100
Cl10 0.02312 0.02309 0.00515
Cl11 -0.00092 -0.00029 -0.00124
Cl12 0.00122 0.00072 -0.00050
Cl13 -0.00052 0.00066 0.00079
Cl14 -0.00588 -0.00037 -0.00008
Cl15 -0.00471 -0.00234 -0.00223
Cl16 -0.00012 0.00057 -0.00203
Cl17 -0.00081 0.00019 0.00178
Cl18 0.00256 0.00227 0.00067
Cl19 0.00022 0.00028 -0.00140
Cl20 -0.00270 0.00009 -0.00094
Cl21 0.00110 -0.00141 -0.00382
Cl22 -0.00045 0.00054 -0.00146
Cl23 -0.00089 0.00029 -0.00084
Cl24 0.00012 -0.00042 0.00026
Co1 0.00181 -0.00406 -0.00137
Co2 -0.00103 0.00386 -0.00258
Co3 0.00144 -0.00335 0.00155
Co4 0.00271 0.00204 -0.00015
Rb1 0.00155 0.00043 0.00026
Rb2 -0.00073 -0.00007 0.00036
Rb3 0.00094 -0.00063 -0.00143
Rb4 -0.00241 -0.00014 0.00063
Cs1 -0.00016 0.00142 -0.00043
Cs2 -0.00157 -0.00043 0.00052
Cs3 -0.00012 0.00084 0.00037
Cs4 0.00008 -0.00021 0.00035
Tl1 -0.00115 -0.00023 0.00188
Tl2 0.00034 0.00016 -0.00013
Tl3 -0.01142 -0.02108 -0.00520
Tl4 -0.00099 0.00026 0.00132

Cl10 moved by -0.00460 0.01428 -0.00002; energy -128232.610356
Cl1 0.00152 0.00175 -0.00110
Cl2 -0.00172 -0.00166 -0.00105
Cl3 0.00015 -0.00073 -0.00099
Cl4 -0.00046 0.00072 0.00144
Cl5 0.00288 0.00962 -0.01027
Cl6 0.00257 0.00309 0.00112
Cl7 -0.00619 0.00770 0.00275
Cl8 0.00163 -0.00016 0.00000
Cl9 -0.00089 0.00016 0.00007
Cl10 -0.01401 -0.07229 -0.01171
Cl11 -0.00088 -0.00013 0.00015
Cl12 -0.00037 -0.00372 -0.00145
Cl13 -0.00016 0.00012 0.00066
Cl14 -0.00707 -0.00136 0.00004
Cl15 0.00335 -0.00237 -0.00217
Cl16 0.00164 0.00114 -0.00130
Cl17 -0.00077 -0.00008 0.00171
Cl18 0.00213 0.00338 0.00005
Cl19 0.00093 0.00015 -0.00067
Cl20 0.00149 -0.00058 -0.00066
Cl21 0.00199 0.00028 0.01004
Cl22 -0.00035 0.00051 -0.00144
Cl23 -0.00080 0.00337 -0.00227
Cl24 0.00007 0.00005 0.00078
Co1 0.00279 -0.00660 -0.00176
Co2 -0.00032 0.00350 0.00124
Co3 -0.00001 -0.00448 -0.00026
Co4 0.00043 0.00605 -0.00001
Rb1 -0.00017 -0.00065 0.00050
Rb2 0.00056 0.00064 0.00262
Rb3 0.00119 0.00082 -0.00009
Rb4 -0.00035 0.00186 -0.00226
Cs1 0.00046 -0.00042 -0.00095
Cs2 -0.00164 0.00211 -0.00045
Cs3 -0.00102 0.00004 -0.00060
Cs4 0.00000 -0.00120 -0.00009
Tl1 -0.00194 -0.00067 0.00235
Tl2 -0.00114 -0.00492 0.00059
Tl3 0.01551 0.05501 0.01487
Tl4 -0.00101 -0.00005 0.00054

Cl10 moved by 0.00460 -0.01428 0.00002; energy -128232.610320
Cl1 -0.00100 -0.00093 0.00438
Cl2 -0.00190 -0.00184 -0.00020
Cl3 0.00130 -0.00126 0.00054
Cl4 0.00020 0.00029 -0.00023
Cl5 -0.00416 -0.01117 0.01245
Cl6 0.00047 0.00206 -0.00129
Cl7 0.00534 -0.00540 -0.00281
Cl8 0.00119 -0.00005 0.00297
Cl9 -0.00026 -0.00254 -0.00119
Cl10 0.01317 0.07270 0.01064
Cl11 -0.00089 -0.00041 -0.00192
Cl12 0.00140 0.00286 -0.00013
Cl13 0.00041 0.00127 0.00014
Cl14 0.00297 -0.00423 -0.00008
Cl15 -0.00193 0.00031 -0.00176
Cl16 -0.00104 0.00028 -0.00249
Cl17 -0.00053 0.00031 0.00216
Cl18 0.00230 0.00037 0.00085
Cl19 -0.00006 0.00052 -0.00166
Cl20 0.00100 0.00111 -0.00069
Cl21 -0.00224 -0.00077 -0.00944
Cl22 -0.00013 0.00015 -0.00084
Cl23 -0.00009 -0.00160 0.00012
Cl24 0.00004 -0.00103 -0.00002
Co1 -0.00027 -0.00005 0.00079
Co2 -0.00107 0.00414 -0.00418
Co3 0.00175 -0.00325 0.00249
Co4 -0.00107 0.00045 0.00055
Rb1 0.00222 0.00054 0.00051
Rb2 -0.00010 -0.00026 -0.00103
Rb3 0.00001 -0.00139 0.00003
Rb4 -0.00117 -0.00136 -0.00007
Cs1 -0.00032 0.00320 -0.00011
Cs2 0.00051 -0.00343 0.00177
Cs3 0.00017 0.00080 0.00034
Cs4 0.00008 0.00023 0.00066
Tl1 -0.00198 -0.00018 0.00128
Tl2 0.00163 0.00275 -0.00055
Tl3 -0.01489 -0.05426 -0.01284
Tl4 -0.00106 0.00109 0.00085

Cl10 moved by -0.00284 -0.00775 0.01252; energy -128232.610569
Cl1 -0.00174 -0.00229 0.00470
Cl2 -0.00181 -0.00207 0.00010
Cl3 0.00102 -0.00125 0.00052
Cl4 -0.00022 0.00061 0.00096
Cl5 -0.00358 -0.01298 0.00907
Cl6 0.00166 0.00301 -0.00022
Cl7 0.00076 0.00032 -0.00115
Cl8 0.00127 -0.00041 0.00274
Cl9 -0.00036 -0.00192 -0.00089
Cl10 0.01125 0.03736 -0.01370
Cl11 -0.00098 -0.00027 -0.00081
Cl12 0.00096 0.00104 -0.00132
Cl13 -0.00009 0.00101 0.00016
Cl14 -0.00121 -0.00255 -0.00080
Cl15 -0.00131 -0.00086 -0.00278
Cl16 -0.00028 0.00049 -0.00218
Cl17 -0.00050 0.00014 0.00227
Cl18 0.00225 0.00129 0.00054
Cl19 0.00044 0.00035 -0.00101
Cl20 -0.00022 0.00063 -0.00111
Cl21 0.00153 0.00395 0.00318
Cl22 -0.00004 0.00003 -0.00074
Cl23 -0.00047 -0.00007 -0.00069
Cl24 0.00021 -0.00031 0.00041
Co1 0.00105 -0.00230 -0.00056
Co2 -0.00088 0.00441 -0.00402
Co3 0.00094 -0.00402 0.00127
Co4 0.00039 0.00174 0.00095
Rb1 0.00200 0.00056 0.00048
Rb2 -0.00031 0.00062 0.00040
Rb3 0.00179 -0.00105 -0.00128
Rb4 -0.00215 -0.00097 0.00192
Cs1 -0.00018 0.00249 -0.00019
Cs2 -0.00021 -0.00224 0.00206
Cs3 -0.00064 0.00025 -0.00010
Cs4 0.00012 -0.00069 0.00004
Tl1 -0.00152 -0.00021 0.00179
Tl2 0.00071 0.00040 0.00040
Tl3 -0.00813 -0.02499 -0.00074
Tl4 -0.00155 0.00077 0.00033

Cl10 moved by 0.00284 0.00775 -0.01252; energy -128232.610599
Cl1 0.00221 0.00302 -0.00135
Cl2 -0.00181 -0.00143 -0.00135
Cl3 0.00041 -0.00074 -0.00097
Cl4 -0.00003 0.00041 0.00023
Cl5 0.00229 0.01156 -0.00675
Cl6 0.00137 0.00213 0.00006
Cl7 -0.00143 0.00178 0.00102
Cl8 0.00154 0.00020 0.00025
Cl9 -0.00080 -0.00044 -0.00022
Cl10 -0.01092 -0.03425 0.01349
Cl11 -0.00078 -0.00028 -0.00096
Cl12 0.00010 -0.00176 -0.00023
Cl13 0.00034 0.00037 0.00064
Cl14 -0.00302 -0.00300 0.00076
Cl15 0.00272 -0.00119 -0.00115
Cl16 0.00090 0.00093 -0.00162
Cl17 -0.00080 0.00009 0.00162
Cl18 0.00216 0.00245 0.00037
Cl19 0.00043 0.00033 -0.00132
Cl20 0.00266 -0.00010 -0.00025
Cl21 -0.00179 -0.00432 -0.00275
Cl22 -0.00044 0.00063 -0.00154
Cl23 -0.00040 0.00184 -0.00148
Cl24 -0.00010 -0.00066 0.00035
Co1 0.00147 -0.00431 -0.00037
Co2 -0.00051 0.00322 0.00107
Co3 0.00080 -0.00371 0.00096
Co4 -0.00103 0.00478 -0.00040
Rb1 0.00004 -0.00068 0.00052
Rb2 0.00079 -0.00025 0.00123
Rb3 -0.00058 0.00046 0.00119
Rb4 0.00074 0.00145 -0.00446
Cs1 0.00033 0.00029 -0.00086
Cs2 -0.00092 0.00089 -0.00071
Cs3 -0.00021 0.00060 -0.00015
Cs4 -0.00004 -0.00027 0.00053
Tl1 -0.00239 -0.00064 0.00185
Tl2 -0.00022 -0.00254 -0.00035
Tl3 0.00740 0.02284 0.00207
Tl4 -0.00051 0.00026 0.00105

Cl11 moved by 0.01500 -0.00004 0.00000; energy -128232.609876
Cl1 0.00019 0.00074 0.00210
Cl2 -0.00137 -0.00106 -0.00077
Cl3 0.00150 0.00043 0.00015
Cl4 0.00150 -0.00159 0.00361
Cl5 -0.00079 -0.00059 0.00110
Cl6 0.00933 0.00744 0.00107
Cl7 -0.00082 0.00129 0.00036
Cl8 0.00118 -0.00032 0.00141
Cl9 0.00021 -0.00102 -0.00045
Cl10 0.00029 0.00178 -0.00019
Cl11 -0.12667 0.01374 -0.03929
Cl12 0.00027 -0.00020 -0.00097
Cl13 -0.00048 -0.00023 -0.00010
Cl14 -0.00228 -0.00320 -0.00105
Cl15 0.00102 -0.00130 -0.00218
Cl16 0.00205 -0.00149 0.00490
Cl17 0.00016 0.00045 0.00189
Cl18 0.00239 0.00143 0.00042
Cl19 0.00882 -0.00512 -0.00278
Cl20 0.00097 0.00060 -0.00047
Cl21 0.00005 -0.00002 -0.00269
Cl22 0.00022 -0.00047 -0.00129
Cl23 0.00032 0.00047 -0.00038
Cl24 0.00454 0.00165 0.00081
Co1 0.00121 -0.00274 -0.00216
Co2 -0.00039 0.00288 -0.00197
Co3 0.10383 -0.01771 0.03674
Co4 0.00041 0.00390 0.00102
Rb1 0.00113 0.00094 0.00024
Rb2 0.00035 0.00052 0.00133
Rb3 0.00090 -0.00070 -0.00075
Rb4 -0.00267 0.00119 -0.00077
Cs1 0.00162 0.00210 -0.00106
Cs2 -0.00043 -0.00165 0.00037
Cs3 -0.00147 0.00031 0.00055
Cs4 0.00249 0.00170 -0.00078
Tl1 -0.00135 -0.00108 0.00111
Tl2 -0.00138 -0.00082 -0.00090
Tl3 -0.00002 -0.00184 0.00143
Tl4 -0.00683 -0.00041 0.00038

Cl11 moved by -0.01500 0.00004 0.00000; energy -128232.609936
Cl1 0.00031 0.00008 0.00116
Cl2 -0.00226 -0.00241 -0.00047
Cl3 -0.00003 -0.00242 -0.00058
Cl4 -0.00175 0.00263 -0.00248
Cl5 -0.00057 -0.00113 0.00137
Cl6 -0.00620 -0.00228 -0.00123
Cl7 0.00010 0.00082 -0.00051
Cl8 0.00164 0.00010 0.00153
Cl9 -0.00138 -0.00134 -0.00064
Cl10 0.00022 0.00176 0.00000
Cl11 0.11820 -0.01299 0.03469
Cl12 0.00080 -0.00053 -0.00058
Cl13 0.00071 0.00162 0.00090
Cl14 -0.00196 -0.00236 0.00103
Cl15 0.00044 -0.00071 -0.00173
Cl16 -0.00140 0.00290 -0.00871
Cl17 -0.00146 -0.00023 0.00199
Cl18 0.00206 0.00229 0.00047
Cl19 -0.00793 0.00571 0.00041
Cl20 0.00149 -0.00011 -0.00092
Cl21 -0.00033 -0.00041 0.00317
Cl22 -0.00070 0.00113 -0.00100
Cl23 -0.00121 0.00136 -0.00176
Cl24 -0.00457 -0.00268 -0.00006
Co1 0.00127 -0.00387 0.00125
Co2 -0.00098 0.00471 -0.00098
Co3 -0.09532 0.00881 -0.03153
Co4 -0.00103 0.00261 -0.00048
Rb1 0.00092 -0.00107 0.00076
Rb2 0.00009 -0.00011 0.00022
Rb3 0.00028 0.00011 0.00062
Rb4 0.00115 -0.00072 -0.00155
Cs1 -0.00150 0.00065 0.00004
Cs2 -0.00061 0.00026 0.00105
Cs3 0.00062 0.00052 -0.00080
Cs4 -0.00242 -0.00263 0.00132
Tl1 -0.00257 0.00024 0.00253
Tl2 0.00187 -0.00133 0.00095
Tl3 -0.00078 -0.00048 -0.00048
Tl4 0.00476 0.00149 0.00100

Cl11 moved by -0.00460 0.01428 -0.00002; energy -128232.610544
Cl1 0.00028 0.00045 0.00164
Cl2 -0.00168 -0.00132 -0.00063
Cl3 0.00170 -0.00025 0.00002
Cl4 -0.00187 0.00195 -0.00210
Cl5 -0.00067 -0.00057 0.00102
Cl6 0.00274 0.00102 0.00009
Cl7 -0.00008 0.00091 -0.00041
Cl8 0.00131 0.00043 0.00142
Cl9 -0.00077 -0.00103 -0.00072
Cl10 0.00026 0.00190 0.00003
Cl11 0.04886 -0.02363 0.02086
Cl12 0.00056 -0.00055 -0.00124
Cl13 0.00001 0.00368 0.00215
Cl14 -0.00234 -0.00309 0.00092
Cl15 0.00032 -0.00068 -0.00159
Cl16 -0.00211 0.00026 -0.00721
Cl17 -0.00096 -0.00005 0.00231
Cl18 0.00219 0.00222 -0.00019
Cl19 -0.00741 0.00345 0.00012
Cl20 0.00157 -0.00004 -0.00026
Cl21 -0.00026 -0.00082 0.00155
Cl22 -0.00014 0.00196 -0.00082
Cl23 -0.00091 0.00127 -0.00162
Cl24 -0.00134 -0.00211 0.00013
Co1 0.00118 -0.00380 0.00108
Co2 -0.00053 0.00295 -0.00162
Co3 -0.04284 0.00897 -0.01419
Co4 -0.00038 0.00302 -0.00192
Rb1 0.00127 -0.00128 0.00089
Rb2 0.00033 -0.00009 0.00016
Rb3 0.00096 0.00118 0.00115
Rb4 0.00054 -0.00041 -0.00141
Cs1 0.00091 0.00408 -0.00282
Cs2 -0.00094 -0.00110 0.00063
Cs3 -0.00021 0.00078 -0.00017
Cs4 0.00042 0.00198 -0.00079
Tl1 -0.00242 0.00000 0.00216
Tl2 0.00113 -0.00089 0.00040
Tl3 -0.00037 -0.00115 0.00039
Tl4 0.00170 0.00042 0.00060

Cl11 moved by 0.00460 -0.01428 0.00002; energy -128232.610544
Cl1 0.00019 0.00039 0.00162
Cl2 -0.00196 -0.00213 -0.00059
Cl3 -0.00024 -0.00171 -0.00043
Cl4 0.00162 -0.00093 0.00322
Cl5 -0.00069 -0.00115 0.00146
Cl6 0.00029 0.00401 -0.00029
Cl7 -0.00065 0.00118 0.00024
Cl8 0.00152 -0.00067 0.00149
Cl9 -0.00039 -0.00132 -0.00038
Cl10 0.00025 0.00164 -0.00022
Cl11 -0.05156 0.02247 -0.02292
Cl12 0.00051 -0.00019 -0.00032
Cl13 0.00019 -0.00218 -0.00130
Cl14 -0.00193 -0.00246 -0.00093
Cl15 0.00116 -0.00131 -0.00229
Cl16 0.00279 0.00118 0.00341
Cl17 -0.00034 0.00027 0.00158
Cl18 0.00229 0.00149 0.00106
Cl19 0.00831 -0.00286 -0.00251
Cl20 0.00089 0.00049 -0.00114
Cl21 -0.00003 0.00039 -0.00104
Cl22 -0.00034 -0.00127 -0.00146
Cl23 0.00002 0.00059 -0.00050
Cl24 0.00144 0.00111 0.00062
Co1 0.00128 -0.00279 -0.00198
Co2 -0.00081 0.00462 -0.00132
Co3 0.04550 -0.01619 0.01686
Co4 -0.00022 0.00348 0.00241
Rb1 0.00077 0.00115 0.00012
Rb2 0.00011 0.00050 0.00140
Rb3 0.00024 -0.00173 -0.00123
Rb4 -0.00204 0.00090 -0.00091
Cs1 -0.00081 -0.00130 0.00183
Cs2 -0.00010 -0.00029 0.00078
Cs3 -0.00064 0.00006 -0.00009
Cs4 -0.00028 -0.00279 0.00125
Tl1 -0.00150 -0.00084 0.00148
Tl2 -0.00063 -0.00126 -0.00033
Tl3 -0.00042 -0.00117 0.00056
Tl4 -0.00378 0.00062 0.00078

Cl11 moved by -0.00284 -0.00775 0.01252; energy -128232.610585
Cl1 0.00039 0.00061 0.00181
Cl2 -0.00203 -0.00216 -0.00060
Cl3 0.00026 -0.00156 -0.00068
Cl4 0.00157 -0.00088 0.00247
Cl5 -0.00063 -0.00137 0.00142
Cl6 -0.00015 0.00259 -0.00214
Cl7 -0.00020 0.00076 0.00031
Cl8 0.00149 -0.00039 0.00143
Cl9 -0.00088 -0.00136 -0.00092
Cl10 0.00053 0.00268 0.00063
Cl11 -0.01530 0.01669 -0.03078
Cl12 0.00034 -0.00153 -0.00007
Cl13 0.00025 0.00035 -0.00049
Cl14 -0.00226 -0.00190 0.00065
Cl15 0.00009 -0.00072 -0.00160
Cl16 0.00571 -0.00075 0.00455
Cl17 -0.00055 0.00032 0.00187
Cl18 0.00213 0.00141 0.00141
Cl19 0.00158 0.00048 -0.00263
Cl20 0.00135 0.00064 -0.00060
Cl21 -0.00193 -0.00048 0.00632
Cl22 -0.00050 -0.00055 -0.00137
Cl23 0.00010 0.00047 -0.00048
Cl24 -0.00038 -0.00019 0.00004
Co1 0.00115 -0.00246 -0.00166
Co2 -0.00087 0.00443 -0.00138
Co3 0.01665 -0.00983 0.01298
Co4 -0.00045 0.00177 0.00052
Rb1 0.00075 0.00081 0.00044
Rb2 0.00039 -0.00012 0.00074
Rb3 0.00064 -0.00056 0.00151
Rb4 -0.00089 0.00022 -0.00082
Cs1 -0.00235 -0.00277 0.00475
Cs2 -0.00042 -0.00037 0.00083
Cs3 -0.00014 0.00034 -0.00013
Cs4 -0.00135 -0.00339 0.00269
Tl1 -0.00182 -0.00081 0.00066
Tl2 -0.00078 -0.00147 -0.00039
Tl3 -0.00056 0.00010 -0.00255
Tl4 -0.00092 0.00093 0.00126

Cl11 moved by 0.00284 0.00775 -0.01252; energy -128232.610597
Cl1 0.00010 0.00022 0.00145
Cl2 -0.00161 -0.00131 -0.00062
Cl3 0.00121 -0.00039 0.00026
Cl4 -0.00182 0.00190 -0.00131
Cl5 -0.00072 -0.00035 0.00105
Cl6 0.00317 0.00245 0.00196
Cl7 -0.00055 0.00135 -0.00048
Cl8 0.00133 0.00015 0.00149
Cl9 -0.00029 -0.00099 -0.00020
Cl10 -0.00003 0.00083 -0.00083
Cl11 0.01391 -0.01733 0.02929
Cl12 0.00073 0.00080 -0.00149
Cl13 -0.00003 0.00104 0.00129
Cl14 -0.00200 -0.00364 -0.00067
Cl15 0.00141 -0.00129 -0.00230
Cl16 -0.00497 0.00214 -0.00831
Cl17 -0.00075 -0.00010 0.00203
Cl18 0.00233 0.00231 -0.00053
Cl19 -0.00082 0.00019 0.00027
Cl20 0.00112 -0.00018 -0.00081
Cl21 0.00171 0.00004 -0.00597
Cl22 0.00002 0.00124 -0.00091
Cl23 -0.00099 0.00138 -0.00164
Cl24 0.00049 -0.00078 0.00071
Co1 0.00132 -0.00414 0.00076
Co2 -0.00048 0.00315 -0.00156
Co3 -0.01518 0.00235 -0.01102
Co4 -0.00015 0.00473 0.00000
Rb1 0.00130 -0.00094 0.00058
Rb2 0.00005 0.00053 0.00081
Rb3 0.00054 -0.00004 -0.00164
Rb4 -0.00063 0.00027 -0.00149
Cs1 0.00226 0.00526 -0.00543
Cs2 -0.00062 -0.00102 0.00059
Cs3 -0.00072 0.00050 -0.00014
Cs4 0.00153 0.00273 -0.00231
Tl1 -0.00210 -0.00005 0.00299
Tl2 0.00127 -0.00068 0.00046
Tl3 -0.00023 -0.00243 0.00353
Tl4 -0.00111 0.00009 0.00012

Cl12 moved by 0.01500 -0.00004 0.00000; energy -128232.610636
Cl1 0.00068 0.00055 0.00181
Cl2 -0.00142 -0.00125 -0.00012
Cl3 0.00092 -0.00094 -0.00002
Cl4 0.00050 0.00052 0.00019
Cl5 -0.00162 0.00036 0.00524
Cl6 0.00136 0.00271 -0.00007
Cl7 0.00607 0.00243 0.00001
Cl8 0.00136 -0.00012 0.00186
Cl9 -0.00039 -0.00124 -0.00043
Cl10 -0.00043 0.00062 -0.00045
Cl11 -0.00115 -0.00033 -0.00122
Cl12 -0.02571 -0.01882 -0.00670
Cl13 0.00032 0.00064 -0.00034
Cl14 -0.00247 -0.00329 -0.00022
Cl15 0.00301 -0.00601 -0.00370
Cl16 0.00099 0.00187 -0.00332
Cl17 -0.00067 0.00015 0.00240
Cl18 0.00433 0.00042 0.00034
Cl19 0.00023 0.00041 -0.00152
Cl20 0.00174 0.00077 -0.00089
Cl21 -0.00116 0.00291 -0.00274
Cl22 -0.00031 0.00020 -0.00105
Cl23 0.00377 0.00110 -0.00075
Cl24 0.00035 -0.00070 0.00076
Co1 -0.00159 -0.00180 0.00007
Co2 -0.00118 0.00341 -0.00196
Co3 0.00126 -0.00389 0.00216
Co4 -0.00094 0.00431 0.00135
Rb1 0.00070 0.00025 0.00200
Rb2 0.00044 0.00014 0.00066
Rb3 0.00008 -0.00075 0.00020
Rb4 -0.00078 -0.00005 -0.00123
Cs1 0.00232 0.00034 0.00214
Cs2 -0.00086 -0.00112 0.00027
Cs3 0.00094 -0.00018 0.00047
Cs4 0.00217 -0.00040 -0.00312
Tl1 -0.00198 -0.00166 0.00191
Tl2 -0.00042 -0.00128 0.00001
Tl3 0.01067 0.01895 0.00591
Tl4 -0.00111 0.00079 0.00007

Cl12 moved by -0.01500 0.00004 0.00000; energy -128232.610621
Cl1 -0.00013 0.00026 0.00146
Cl2 -0.00218 -0.00223 -0.00112
Cl3 0.00052 -0.00105 -0.00043
Cl4 -0.00076 0.00050 0.00101
Cl5 0.00029 -0.00206 -0.00273
Cl6 0.00166 0.00243 -0.00010
Cl7 -0.00690 -0.00034 -0.00014
Cl8 0.00145 -0.00008 0.00113
Cl9 -0.00077 -0.00111 -0.00068
Cl10 0.00094 0.00290 0.00025
Cl11 -0.00062 -0.00022 -0.00055
Cl12 0.02649 0.01832 0.00515
Cl13 -0.00007 0.00074 0.00113
Cl14 -0.00174 -0.00229 0.00018
Cl15 -0.00158 0.00391 -0.00025
Cl16 -0.00035 -0.00044 -0.00049
Cl17 -0.00063 0.00008 0.00149
Cl18 0.00005 0.00337 0.00057
Cl19 0.00064 0.00027 -0.00081
Cl20 0.00072 -0.00024 -0.00046
Cl21 0.00092 -0.00330 0.00320
Cl22 -0.00017 0.00047 -0.00124
Cl23 -0.00452 0.00071 -0.00143
Cl24 -0.00023 -0.00027 0.00000
Co1 0.00411 -0.00485 -0.00102
Co2 -0.00022 0.00421 -0.00099
Co3 0.00048 -0.00383 0.00007
Co4 0.00029 0.00222 -0.00080
Rb1 0.00136 -0.00037 -0.00099
Rb2 0.00000 0.00027 0.00089
Rb3 0.00113 0.00018 -0.00029
Rb4 -0.00074 0.00054 -0.00108
Cs1 -0.00219 0.00250 -0.00327
Cs2 -0.00019 -0.00028 0.00115
Cs3 -0.00173 0.00097 -0.00066
Cs4 -0.00208 -0.00057 0.00376
Tl1 -0.00193 0.00079 0.00173
Tl2 0.00089 -0.00089 0.00005
Tl3 -0.01125 -0.02151 -0.00501
Tl4 -0.00096 0.00025 0.00130

Cl12 moved by -0.00460 0.01428 -0.00002; energy -128232.610329
Cl1 0.00140 0.00085 0.00214
Cl2 -0.00099 -0.00138 0.00038
Cl3 0.00113 -0.00133 -0.00005
Cl4 -0.00048 0.00000 0.00077
Cl5 0.00158 -0.00009 0.01066
Cl6 0.00172 0.00274 -0.00041
Cl7 0.00228 -0.00075 -0.00046
Cl8 0.00129 -0.00004 0.00256
Cl9 -0.00086 -0.00140 -0.00077
Cl10 -0.00056 -0.00144 -0.00085
Cl11 -0.00065 -0.00039 -0.00216
Cl12 -0.00870 -0.07110 -0.00948
Cl13 -0.00027 0.00096 0.00155
Cl14 -0.00211 -0.00114 -0.00034
Cl15 -0.00718 0.00793 0.00133
Cl16 0.00159 0.00215 -0.00438
Cl17 -0.00103 0.00126 0.00225
Cl18 -0.00112 0.00270 0.00075
Cl19 -0.00015 0.00051 -0.00205
Cl20 0.00070 0.00261 -0.00176
Cl21 0.00314 0.00874 -0.00951
Cl22 -0.00025 0.00083 -0.00081
Cl23 0.00007 0.00008 -0.00105
Cl24 -0.00026 -0.00036 -0.00012
Co1 0.00183 -0.00078 -0.00060
Co2 -0.00155 0.00348 -0.00276
Co3 0.00099 -0.00400 0.00352
Co4 0.00103 -0.00044 -0.00126
Rb1 0.00142 0.00129 0.00059
Rb2 0.00059 -0.00144 0.00044
Rb3 -0.00049 -0.00073 0.00010
Rb4 -0.00077 -0.00053 -0.00158
Cs1 -0.00101 0.00303 -0.00124
Cs2 -0.00111 -0.00101 0.00027
Cs3 -0.00190 0.00343 -0.00162
Cs4 0.00019 0.00076 -0.00011
Tl1 -0.00303 -0.00455 0.00222
Tl2 0.00011 -0.00143 0.00037
Tl3 0.01415 0.05085 0.01259
Tl4 -0.00074 0.00012 0.00090

Cl12 moved by 0.00460 -0.01428 0.00002; energy -128232.610332
Cl1 -0.00084 -0.00003 0.00112
Cl2 -0.00263 -0.00212 -0.00162
Cl3 0.00031 -0.00067 -0.00040
Cl4 0.00022 0.00101 0.00042
Cl5 -0.00295 -0.00158 -0.00830
Cl6 0.00132 0.00240 0.00024
Cl7 -0.00295 0.00291 0.00035
Cl8 0.00153 -0.00017 0.00043
Cl9 -0.00030 -0.00096 -0.00032
Cl10 0.00110 0.00510 0.00069
Cl11 -0.00113 -0.00016 0.00040
Cl12 0.01102 0.07353 0.00885
Cl13 0.00052 0.00043 -0.00077
Cl14 -0.00212 -0.00444 0.00030
Cl15 0.00885 -0.01021 -0.00534
Cl16 -0.00094 -0.00072 0.00056
Cl17 -0.00028 -0.00101 0.00165
Cl18 0.00546 0.00105 0.00016
Cl19 0.00103 0.00016 -0.00028
Cl20 0.00177 -0.00207 0.00039
Cl21 -0.00348 -0.00931 0.01023
Cl22 -0.00023 -0.00016 -0.00147
Cl23 -0.00099 0.00171 -0.00112
Cl24 0.00037 -0.00061 0.00087
Co1 0.00071 -0.00583 -0.00033
Co2 0.00016 0.00415 -0.00019
Co3 0.00075 -0.00372 -0.00130
Co4 -0.00167 0.00698 0.00184
Rb1 0.00064 -0.00142 0.00040
Rb2 -0.00015 0.00186 0.00111
Rb3 0.00170 0.00014 -0.00018
Rb4 -0.00075 0.00103 -0.00074
Cs1 0.00110 -0.00019 0.00009
Cs2 0.00006 -0.00038 0.00114
Cs3 0.00114 -0.00266 0.00146
Cs4 -0.00011 -0.00173 0.00067
Tl1 -0.00090 0.00369 0.00143
Tl2 0.00037 -0.00073 -0.00031
Tl3 -0.01637 -0.05621 -0.01260
Tl4 -0.00132 0.00092 0.00046

Cl12 moved by -0.00284 -0.00775 0.01252; energy -128232.610548
Cl1 -0.00026 0.00015 0.00139
Cl2 -0.00171 -0.00135 -0.00076
Cl3 0.00073 -0.00090 0.00004
Cl4 -0.00029 0.00079 0.00040
Cl5 0.00082 0.00285 0.00353
Cl6 0.00149 0.00222 0.00060
Cl7 -0.00273 0.00136 -0.00086
Cl8 0.00132 -0.00007 0.00154
Cl9 -0.00034 -0.00112 -0.00018
Cl10 0.00071 0.00329 -0.00056
Cl11 -0.00108 -0.00065 0.00032
Cl12 0.01036 0.03607 -0.01882
Cl13 -0.00005 0.00078 0.00089
Cl14 -0.00212 -0.00349 0.00000
Cl15 0.00237 -0.00214 -0.00332
Cl16 -0.00135 -0.00169 0.00058
Cl17 -0.00039 -0.00055 0.00171
Cl18 0.00267 0.00218 -0.00015
Cl19 0.00078 0.00011 -0.00035
Cl20 0.00125 -0.00065 -0.00031
Cl21 -0.00287 -0.01062 0.00721
Cl22 -0.00007 0.00063 -0.00105
Cl23 -0.00200 0.00126 -0.00157
Cl24 0.00044 -0.00084 0.00098
Co1 0.00199 -0.00478 0.00008
Co2 -0.00056 0.00362 -0.00139
Co3 0.00081 -0.00336 -0.00115
Co4 -0.00047 0.00446 0.00015
Rb1 0.00233 -0.00089 -0.00082
Rb2 -0.00004 0.00126 0.00105
Rb3 0.00154 0.00026 -0.00015
Rb4 -0.00065 0.00007 -0.00140
Cs1 0.00160 0.00001 0.00218
Cs2 -0.00076 -0.00089 0.00072
Cs3 0.00054 -0.00157 0.00179
Cs4 -0.00284 -0.00102 0.00633
Tl1 -0.00158 0.00128 0.00221
Tl2 0.00061 -0.00083 0.00009
Tl3 -0.00847 -0.02588 -0.00105
Tl4 -0.00171 0.00066 0.00009

Cl12 moved by 0.00284 0.00775 -0.01252; energy -128232.610565
Cl1 0.00081 0.00066 0.00188
Cl2 -0.00190 -0.00214 -0.00049
Cl3 0.00071 -0.00110 -0.00049
Cl4 0.00003 0.00023 0.00079
Cl5 -0.00219 -0.00461 -0.00100
Cl6 0.00154 0.00292 -0.00076
Cl7 0.00206 0.00079 0.00074
Cl8 0.00149 -0.00013 0.00145
Cl9 -0.00082 -0.00124 -0.00092
Cl10 -0.00021 0.00023 0.00035
Cl11 -0.00068 0.00010 -0.00209
Cl12 -0.00900 -0.03648 0.01734
Cl13 0.00029 0.00060 -0.00008
Cl14 -0.00209 -0.00208 -0.00003
Cl15 -0.00097 0.00015 -0.00060
Cl16 0.00203 0.00318 -0.00444
Cl17 -0.00091 0.00078 0.00219
Cl18 0.00176 0.00155 0.00105
Cl19 0.00010 0.00056 -0.00198
Cl20 0.00120 0.00120 -0.00105
Cl21 0.00254 0.00995 -0.00660
Cl22 -0.00042 0.00004 -0.00123
Cl23 0.00113 0.00053 -0.00061
Cl24 -0.00034 -0.00014 -0.00023
Co1 0.00053 -0.00185 -0.00101
Co2 -0.00084 0.00402 -0.00156
Co3 0.00094 -0.00437 0.00339
Co4 -0.00017 0.00205 0.00038
Rb1 -0.00028 0.00079 0.00182
Rb2 0.00048 -0.00084 0.00050
Rb3 -0.00032 -0.00084 0.00007
Rb4 -0.00087 0.00042 -0.00092
Cs1 -0.00158 0.00289 -0.00340
Cs2 -0.00029 -0.00051 0.00068
Cs3 -0.00129 0.00234 -0.00196
Cs4 0.00277 0.00010 -0.00547
Tl1 -0.00234 -0.00215 0.00142
Tl2 -0.00014 -0.00132 -0.00003
Tl3 0.00760 0.02331 0.00164
Tl4 -0.00036 0.00039 0.00128

Cl13 moved by 0.01500 -0.00004 0.00000; energy -128232.610595
Cl1 0.00046 0.00021 0.00199
Cl2 -0.00105 -0.00182 -0.00074
Cl3 0.00105 -0.00101 -0.00028
Cl4 -0.00040 0.00055 0.00129
Cl5 0.00061 -0.00102 0.00106
Cl6 0.00232 0.00188 -0.00033
Cl7 -0.00019 0.00131 0.00032
Cl8 0.00299 -0.00164 0.00321
Cl9 -0.00063 -0.00062 -0.00063
Cl10 0.00089 0.00167 -0.00026
Cl11 -0.00149 -0.00054 -0.00100
Cl12 0.00073 -0.00071 -0.00116
Cl13 -0.03063 -0.00138 0.00671
Cl14 -0.00274 -0.00001 -0.00247
Cl15 0.00073 -0.00321 -0.00716
Cl16 0.00036 0.00045 -0.00182
Cl17 -0.00066 0.00037 0.00182
Cl18 0.00222 0.00209 0.00038
Cl19 0.00026 0.00023 -0.00121
Cl20 0.00244 -0.00206 0.00432
Cl21 0.00007 -0.00037 0.00004
Cl22 0.00021 0.00177 -0.00196
Cl23 -0.00048 0.00087 -0.00096
Cl24 0.00033 0.00019 0.00051
Co1 0.00150 -0.00342 -0.00097
Co2 -0.00175 0.00388 -0.00168
Co3 0.00111 -0.00284 0.00121
Co4 0.00710 0.00466 -0.00291
Rb1 0.00230 -0.00110 0.00009
Rb2 0.00026 0.00021 0.00102
Rb3 0.00052 -0.00044 -0.00030
Rb4 0.00835 0.00278 0.00001
Cs1 0.00005 0.00112 -0.00062
Cs2 0.00701 0.00116 0.00174
Cs3 -0.00066 0.00045 0.00005
Cs4 0.00175 -0.00126 -0.00296
Tl1 -0.00139 0.00014 0.00178
Tl2 -0.00001 -0.00115 -0.00012
Tl3 -0.00201 -0.00055 0.00124
Tl4 -0.00156 -0.00084 0.00075

Cl13 moved by -0.01500 0.00004 0.00000; energy -128232.610592
Cl1 0.00002 0.00062 0.00127
Cl2 -0.00259 -0.00164 -0.00050
Cl3 0.00042 -0.00095 -0.00013
Cl4 0.00019 0.00044 -0.00011
Cl5 -0.00195 -0.00069 0.00143
Cl6 0.00075 0.00319 0.00013
Cl7 -0.00055 0.00080 -0.00047
Cl8 -0.00017 0.00143 -0.00031
Cl9 -0.00053 -0.00173 -0.00047
Cl10 -0.00038 0.00186 0.00008
Cl11 -0.00030 0.00005 -0.00070
Cl12 0.00034 -0.00002 -0.00040
Cl13 0.03084 0.00262 -0.00524
Cl14 -0.00149 -0.00552 0.00244
Cl15 0.00082 0.00119 0.00326
Cl16 0.00032 0.00095 -0.00198
Cl17 -0.00064 -0.00015 0.00206
Cl18 0.00225 0.00163 0.00050
Cl19 0.00057 0.00039 -0.00117
Cl20 0.00000 0.00252 -0.00571
Cl21 -0.00034 -0.00005 0.00044
Cl22 -0.00068 -0.00108 -0.00033
Cl23 -0.00041 0.00098 -0.00116
Cl24 -0.00022 -0.00117 0.00025
Co1 0.00097 -0.00318 0.00006
Co2 0.00039 0.00369 -0.00126
Co3 0.00061 -0.00482 0.00105
Co4 -0.00763 0.00201 0.00291
Rb1 -0.00025 0.00098 0.00091
Rb2 0.00018 0.00020 0.00054
Rb3 0.00070 -0.00013 0.00022
Rb4 -0.01055 -0.00248 -0.00245
Cs1 0.00009 0.00166 -0.00044
Cs2 -0.00753 -0.00240 -0.00027
Cs3 -0.00020 0.00039 -0.00030
Cs4 -0.00169 0.00029 0.00347
Tl1 -0.00252 -0.00099 0.00187
Tl2 0.00049 -0.00100 0.00018
Tl3 0.00118 -0.00177 -0.00030
Tl4 -0.00050 0.00188 0.00064

Cl13 moved by -0.00460 0.01428 -0.00002; energy -128232.610605
Cl1 -0.00019 0.00067 0.00100
Cl2 -0.00210 -0.00194 -0.00069
Cl3 0.00072 -0.00071 -0.00020
Cl4 0.00003 0.00035 0.00069
Cl5 -0.00127 -0.00090 0.00184
Cl6 0.00084 0.00268 0.00010
Cl7 -0.00046 0.00102 0.00006
Cl8 -0.00116 0.00137 -0.00085
Cl9 -0.00019 -0.00076 -0.00062
Cl10 0.00009 0.00123 -0.00002
Cl11 -0.00158 0.00245 0.00022
Cl12 0.00043 -0.00002 -0.00042
Cl13 0.00767 -0.02897 0.02647
Cl14 0.00025 -0.00053 -0.00350
Cl15 -0.00094 -0.00128 0.00322
Cl16 0.00012 0.00158 -0.00194
Cl17 -0.00053 0.00032 0.00143
Cl18 0.00251 0.00216 0.00031
Cl19 0.00016 0.00098 -0.00125
Cl20 -0.00151 0.00031 -0.00549
Cl21 -0.00033 -0.00025 0.00043
Cl22 0.00076 0.00187 -0.00234
Cl23 -0.00017 0.00115 -0.00085
Cl24 0.00015 -0.00017 0.00040
Co1 0.00087 -0.00338 -0.00068
Co2 0.00058 0.00366 -0.00095
Co3 0.00224 -0.00531 0.00123
Co4 -0.00092 0.01899 -0.02561
Rb1 -0.00064 0.00566 0.00187
Rb2 0.00003 0.00015 0.00139
Rb3 0.00061 -0.00026 0.00005
Rb4 -0.00096 0.00095 -0.00139
Cs1 0.00001 0.00050 -0.00057
Cs2 -0.00113 -0.00006 0.00036
Cs3 -0.00041 0.00038 -0.00041
Cs4 -0.00129 0.00073 0.00333
Tl1 -0.00163 -0.00131 0.00272
Tl2 0.00016 -0.00154 0.00006
Tl3 0.00055 -0.00091 -0.00053
Tl4 -0.00136 -0.00087 0.00114

Cl13 moved by 0.00460 -0.01428 0.00002; energy -128232.610590
Cl1 0.00067 0.00016 0.00226
Cl2 -0.00155 -0.00153 -0.00053
Cl3 0.00075 -0.00126 -0.00022
Cl4 -0.00024 0.00064 0.00050
Cl5 -0.00009 -0.00082 0.00064
Cl6 0.00224 0.00242 -0.00029
Cl7 -0.00027 0.00109 -0.00022
Cl8 0.00394 -0.00158 0.00372
Cl9 -0.00096 -0.00159 -0.00049
Cl10 0.00042 0.00230 -0.00017
Cl11 -0.00019 -0.00303 -0.00197
Cl12 0.00063 -0.00072 -0.00113
Cl13 -0.00720 0.02958 -0.02595
Cl14 -0.00452 -0.00502 0.00347
Cl15 0.00244 -0.00078 -0.00708
Cl16 0.00055 -0.00016 -0.00186
Cl17 -0.00077 -0.00009 0.00246
Cl18 0.00196 0.00156 0.00058
Cl19 0.00067 -0.00035 -0.00113
Cl20 0.00397 0.00019 0.00409
Cl21 0.00006 -0.00017 0.00004
Cl22 -0.00122 -0.00117 0.00003
Cl23 -0.00070 0.00069 -0.00127
Cl24 -0.00004 -0.00080 0.00035
Co1 0.00159 -0.00322 -0.00024
Co2 -0.00192 0.00393 -0.00199
Co3 -0.00053 -0.00236 0.00103
Co4 0.00019 -0.01219 0.02640
Rb1 0.00257 -0.00529 -0.00075
Rb2 0.00041 0.00026 0.00017
Rb3 0.00061 -0.00032 -0.00013
Rb4 -0.00051 -0.00044 -0.00092
Cs1 0.00014 0.00229 -0.00048
Cs2 0.00005 -0.00134 0.00104
Cs3 -0.00045 0.00045 0.00016
Cs4 0.00137 -0.00166 -0.00279
Tl1 -0.00228 0.00045 0.00093
Tl2 0.00032 -0.00062 0.00000
Tl3 -0.00136 -0.00141 0.00150
Tl4 -0.00072 0.00189 0.00024

Cl13 moved by -0.00284 -0.00775 0.01252; energy -128232.609888
Cl1 0.00095 -0.00004 0.00287
Cl2 -0.00191 -0.00171 -0.00030
Cl3 0.00074 -0.00136 -0.00025
Cl4 0.00041 0.00083 0.00147
Cl5 -0.00115 -0.00059 0.00012
Cl6 0.00127 0.00312 -0.00046
Cl7 -0.00051 0.00134 -0.00010
Cl8 0.00492 -0.00220 0.00385
Cl9 -0.00082 -0.00175 -0.00118
Cl10 -0.00021 0.00221 -0.00032
Cl11 -0.00071 -0.00027 -0.00155
Cl12 -0.00009 0.00039 0.00001
Cl13 0.01217 0.04286 -0.12145
Cl14 -0.00517 -0.00953 0.00525
Cl15 -0.00522 0.00516 0.00642
Cl16 0.00049 0.00021 -0.00250
Cl17 -0.00078 -0.00058 0.00391
Cl18 0.00197 0.00105 0.00114
Cl19 0.00058 -0.00007 -0.00110
Cl20 0.00709 -0.00225 0.00568
Cl21 -0.00067 0.00017 0.00130
Cl22 -0.00233 -0.00400 0.00057
Cl23 -0.00025 0.00086 -0.00101
Cl24 0.00006 -0.00047 0.00046
Co1 0.00124 -0.00303 -0.00139
Co2 -0.00225 0.00428 -0.00256
Co3 0.00049 -0.00397 0.00193
Co4 -0.00594 -0.03100 0.09246
Rb1 0.00088 -0.00096 0.00171
Rb2 0.00062 0.00069 -0.00069
Rb3 0.00040 -0.00068 -0.00084
Rb4 -0.00381 -0.00118 -0.00023
Cs1 0.00013 0.00241 0.00004
Cs2 -0.00117 -0.00150 0.00204
Cs3 -0.00044 -0.00017 -0.00100
Cs4 -0.00202 0.00047 0.00481
Tl1 -0.00263 0.00136 -0.00006
Tl2 0.00041 -0.00040 0.00024
Tl3 0.00349 -0.00309 0.00064
Tl4 -0.00024 0.00340 0.00007

Cl13 moved by 0.00284 0.00775 -0.01252; energy -128232.609924
Cl1 -0.00042 0.00086 0.00039
Cl2 -0.00171 -0.00177 -0.00094
Cl3 0.00071 -0.00062 -0.00019
Cl4 -0.00067 0.00018 -0.00028
Cl5 -0.00021 -0.00114 0.00233
Cl6 0.00177 0.00201 0.00029
Cl7 -0.00020 0.00080 -0.00003
Cl8 -0.00217 0.00203 -0.00092
Cl9 -0.00034 -0.00060 0.00009
Cl10 0.00072 0.00132 0.00012
Cl11 -0.00106 -0.00025 -0.00020
Cl12 0.00116 -0.00112 -0.00158
Cl13 -0.01187 -0.03934 0.11550
Cl14 0.00091 0.00388 -0.00521
Cl15 0.00665 -0.00715 -0.01029
Cl16 0.00015 0.00120 -0.00130
Cl17 -0.00052 0.00082 -0.00004
Cl18 0.00245 0.00269 -0.00025
Cl19 0.00028 0.00074 -0.00123
Cl20 -0.00459 0.00276 -0.00701
Cl21 0.00040 -0.00061 -0.00080
Cl22 0.00191 0.00478 -0.00291
Cl23 -0.00063 0.00094 -0.00115
Cl24 0.00005 -0.00050 0.00030
Co1 0.00127 -0.00360 0.00046
Co2 0.00087 0.00334 -0.00038
Co3 0.00125 -0.00374 0.00030
Co4 0.00515 0.03534 -0.08493
Rb1 0.00116 0.00087 -0.00069
Rb2 -0.00018 -0.00028 0.00224
Rb3 0.00082 0.00011 0.00076
Rb4 0.00229 0.00169 -0.00211
Cs1 0.00001 0.00037 -0.00109
Cs2 0.00013 0.00011 -0.00063
Cs3 -0.00042 0.00101 0.00074
Cs4 0.00223 -0.00154 -0.00450
Tl1 -0.00130 -0.00221 0.00371
Tl2 0.00008 -0.00176 -0.00017
Tl3 -0.00428 0.00077 0.00035
Tl4 -0.00183 -0.00240 0.00128

Cl14 moved by 0.01500 -0.00004 0.00000; energy -128232.610390
Cl1 0.00273 0.00081 0.00175
Cl2 -0.00135 -0.00205 -0.00003
Cl3 0.00071 -0.00076 0.00012
Cl4 -0.00005 0.00079 0.00036
Cl5 -0.00091 -0.00102 0.00133
Cl6 0.00188 0.00246 -0.00015
Cl7 -0.00010 0.00131 0.00000
Cl8 0.00161 -0.00002 0.00136
Cl9 -0.00050 -0.00081 -0.00037
Cl10 0.00401 -0.00223 -0.00065
Cl11 -0.00106 -0.00052 -0.00122
Cl12 0.00017 -0.00048 -0.00095
Cl13 -0.00052 0.00299 -0.00190
Cl14 -0.05601 -0.05396 0.01288
Cl15 -0.00178 -0.00024 -0.00162
Cl16 0.00168 0.00041 -0.00232
Cl17 -0.00083 0.00045 0.00328
Cl18 0.00382 0.00521 -0.00104
Cl19 0.00041 0.00020 -0.00142
Cl20 0.00955 0.00395 0.00132
Cl21 -0.00025 -0.00060 -0.00001
Cl22 -0.00050 0.00049 -0.00094
Cl23 0.00016 0.00136 -0.00119
Cl24 0.00049 0.00051 0.00106
Co1 0.00031 -0.00447 -0.00051
Co2 -0.00125 0.00372 -0.00224
Co3 0.00047 -0.00359 0.00181
Co4 0.03842 0.04977 -0.00941
Rb1 0.00114 -0.00042 0.00051
Rb2 0.00145 0.00012 -0.00031
Rb3 0.00020 -0.00072 -0.00051
Rb4 -0.00070 0.00136 -0.00271
Cs1 0.00040 -0.00062 -0.00156
Cs2 -0.00138 -0.00118 0.00089
Cs3 -0.00050 0.00042 -0.00027
Cs4 0.00025 -0.00031 0.00075
Tl1 0.00029 -0.00097 0.00318
Tl2 -0.00261 -0.00215 0.00030
Tl3 0.00134 0.00117 0.00105
Tl4 -0.00117 -0.00038 -0.00065

Cl14 moved by -0.01500 0.00004 0.00000; energy -128232.610458
Cl1 -0.00223 0.00003 0.00152
Cl2 -0.00229 -0.00142 -0.00119
Cl3 0.00075 -0.00119 -0.00053
Cl4 -0.00017 0.00021 0.00083
Cl5 -0.00045 -0.00069 0.00113
Cl6 0.00118 0.00263 -0.00004
Cl7 -0.00063 0.00080 -0.00015
Cl8 0.00122 -0.00022 0.00157
Cl9 -0.00066 -0.00155 -0.00074
Cl10 -0.00361 0.00588 0.00047
Cl11 -0.00073 0.00002 -0.00050
Cl12 0.00089 -0.00026 -0.00062
Cl13 0.00071 -0.00160 0.00274
Cl14 0.05089 0.04631 -0.01282
Cl15 0.00330 -0.00184 -0.00231
Cl16 -0.00101 0.00098 -0.00149
Cl17 -0.00047 -0.00022 0.00060
Cl18 0.00065 -0.00154 0.00195
Cl19 0.00042 0.00042 -0.00095
Cl20 -0.00697 -0.00341 -0.00270
Cl21 -0.00002 0.00018 0.00050
Cl22 0.00002 0.00019 -0.00133
Cl23 -0.00105 0.00047 -0.00093
Cl24 -0.00039 -0.00150 -0.00031
Co1 0.00217 -0.00213 -0.00040
Co2 -0.00011 0.00386 -0.00072
Co3 0.00126 -0.00408 0.00045
Co4 -0.03829 -0.04117 0.00952
Rb1 0.00090 0.00030 0.00050
Rb2 -0.00104 0.00030 0.00195
Rb3 0.00102 0.00014 0.00042
Rb4 -0.00084 -0.00086 0.00039
Cs1 -0.00028 0.00347 0.00053
Cs2 0.00035 -0.00022 0.00052
Cs3 -0.00035 0.00043 0.00002
Cs4 -0.00017 -0.00066 -0.00019
Tl1 -0.00403 0.00003 0.00061
Tl2 0.00312 0.00001 -0.00024
Tl3 -0.00219 -0.00352 -0.00009
Tl4 -0.00090 0.00142 0.00204

Cl14 moved by -0.00460 0.01428 -0.00002; energy -128232.610298
Cl1 -0.00224 -0.00042 0.00113
Cl2 -0.00208 -0.00117 -0.00132
Cl3 0.00096 -0.00083 0.00009
Cl4 0.00007 0.00078 0.00011
Cl5 -0.00125 0.00039 0.00074
Cl6 0.00137 0.00205 -0.00002
Cl7 -0.00075 0.00185 0.00016
Cl8 0.00095 0.00010 0.00099
Cl9 -0.00016 -0.00086 -0.00038
Cl10 -0.00330 0.00370 0.00022
Cl11 -0.00124 -0.00061 -0.00013
Cl12 0.00017 0.00116 -0.00071
Cl13 0.00294 0.00307 -0.00404
Cl14 -0.03463 -0.08289 0.00549
Cl15 -0.00060 0.00941 0.00083
Cl16 -0.00034 0.00083 -0.00115
Cl17 -0.00020 -0.00047 0.00291
Cl18 0.00470 0.00592 -0.00155
Cl19 0.00029 0.00046 -0.00092
Cl20 0.00405 -0.00179 0.00039
Cl21 -0.00049 -0.00006 0.00083
Cl22 0.00000 0.00044 -0.00148
Cl23 -0.00007 0.00160 -0.00101
Cl24 0.00033 -0.00043 0.00082
Co1 0.00044 -0.00506 -0.00050
Co2 0.00006 0.00335 -0.00048
Co3 0.00153 -0.00325 0.00013
Co4 0.03014 0.05461 -0.00947
Rb1 0.00106 -0.00147 0.00094
Rb2 -0.00058 0.00152 0.00246
Rb3 0.00059 -0.00011 -0.00053
Rb4 0.00019 0.00064 0.00023
Cs1 -0.00059 0.01124 0.00347
Cs2 -0.00107 -0.00126 0.00110
Cs3 -0.00061 -0.00005 -0.00086
Cs4 -0.00010 -0.00061 0.00101
Tl1 -0.00074 0.00278 0.00103
Tl2 -0.00031 -0.00077 -0.00023
Tl3 0.00300 -0.00436 -0.00001
Tl4 -0.00153 0.00056 -0.00025

Cl14 moved by 0.00460 -0.01428 0.00002; energy -128232.610359
Cl1 0.00275 0.00125 0.00213
Cl2 -0.00156 -0.00229 0.00009
Cl3 0.00050 -0.00113 -0.00051
Cl4 -0.00029 0.00021 0.00109
Cl5 -0.00011 -0.00213 0.00174
Cl6 0.00169 0.00304 -0.00017
Cl7 0.00001 0.00025 -0.00032
Cl8 0.00188 -0.00033 0.00194
Cl9 -0.00101 -0.00149 -0.00073
Cl10 0.00371 -0.00015 -0.00041
Cl11 -0.00054 0.00012 -0.00159
Cl12 0.00090 -0.00189 -0.00084
Cl13 -0.00271 -0.00169 0.00483
Cl14 0.02850 0.07626 -0.00491
Cl15 0.00213 -0.01122 -0.00469
Cl16 0.00103 0.00058 -0.00266
Cl17 -0.00111 0.00070 0.00098
Cl18 -0.00029 -0.00229 0.00249
Cl19 0.00054 0.00016 -0.00145
Cl20 -0.00166 0.00222 -0.00181
Cl21 0.00022 -0.00037 -0.00035
Cl22 -0.00049 0.00024 -0.00080
Cl23 -0.00082 0.00026 -0.00111
Cl24 -0.00023 -0.00054 -0.00007
Co1 0.00204 -0.00154 -0.00042
Co2 -0.00142 0.00424 -0.00246
Co3 0.00018 -0.00442 0.00213
Co4 -0.02881 -0.04647 0.00954
Rb1 0.00098 0.00135 0.00007
Rb2 0.00101 -0.00113 -0.00088
Rb3 0.00063 -0.00047 0.00045
Rb4 -0.00173 -0.00013 -0.00256
Cs1 0.00075 -0.00901 -0.00478
Cs2 0.00003 -0.00013 0.00031
Cs3 -0.00025 0.00089 0.00060
Cs4 0.00018 -0.00036 -0.00046
Tl1 -0.00311 -0.00369 0.00267
Tl2 0.00079 -0.00140 0.00030
Tl3 -0.00379 0.00205 0.00097
Tl4 -0.00053 0.00047 0.00164

Cl14 moved by -0.00284 -0.00775 0.01252; energy -128232.610371
Cl1 0.00232 0.00117 0.00220
Cl2 -0.00163 -0.00232 0.00017
Cl3 0.00065 -0.00095 -0.00011
Cl4 -0.00026 0.00009 0.00146
Cl5 -0.00031 -0.00138 0.00122
Cl6 0.00136 0.00290 -0.00008
Cl7 -0.00019 0.00034 -0.00038
Cl8 0.00168 -0.00070 0.00231
Cl9 -0.00072 -0.00144 -0.00077
Cl10 0.00086 0.00221 -0.00080
Cl11 -0.00151 0.00058 -0.00033
Cl12 0.00069 -0.00149 -0.00099
Cl13 -0.00326 -0.00510 0.00608
Cl14 0.04393 0.06511 -0.02399
Cl15 0.00262 -0.00575 -0.00499
Cl16 -0.00001 0.00084 -0.00295
Cl17 -0.00029 0.00076 0.00315
Cl18 -0.00106 -0.00415 0.00276
Cl19 0.00028 0.00062 -0.00090
Cl20 -0.00303 0.00066 -0.00405
Cl21 0.00003 0.00006 0.00001
Cl22 -0.00041 -0.00014 -0.00055
Cl23 -0.00089 0.00035 -0.00117
Cl24 0.00022 0.00028 0.00054
Co1 0.00234 -0.00113 -0.00060
Co2 -0.00103 0.00422 -0.00269
Co3 0.00171 -0.00488 0.00156
Co4 -0.03541 -0.04849 0.01633
Rb1 0.00095 0.00124 0.00031
Rb2 -0.00175 0.00004 0.00436
Rb3 0.00064 -0.00058 0.00021
Rb4 -0.00247 0.00049 -0.00250
Cs1 -0.00008 0.00010 -0.00067
Cs2 0.00043 -0.00003 0.00041
Cs3 -0.00034 0.00056 0.00014
Cs4 0.00032 -0.00020 -0.00101
Tl1 -0.00402 -0.00310 0.00413
Tl2 0.00140 -0.00092 0.00095
Tl3 -0.00287 -0.00011 0.00123
Tl4 -0.00090 0.00023 -0.00001

Cl14 moved by 0.00284 0.00775 -0.01252; energy -128232.610310
Cl1 -0.00183 -0.00034 0.00106
Cl2 -0.00202 -0.00115 -0.00139
Cl3 0.00082 -0.00100 -0.00030
Cl4 0.00005 0.00089 -0.00027
Cl5 -0.00105 -0.00034 0.00126
Cl6 0.00171 0.00219 -0.00012
Cl7 -0.00054 0.00175 0.00021
Cl8 0.00115 0.00046 0.00061
Cl9 -0.00044 -0.00091 -0.00033
Cl10 -0.00033 0.00130 0.00061
Cl11 -0.00027 -0.00108 -0.00138
Cl12 0.00037 0.00076 -0.00058
Cl13 0.00352 0.00661 -0.00535
Cl14 -0.04998 -0.07316 0.02352
Cl15 -0.00112 0.00371 0.00112
Cl16 0.00068 0.00057 -0.00086
Cl17 -0.00100 -0.00053 0.00075
Cl18 0.00543 0.00767 -0.00179
Cl19 0.00054 0.00000 -0.00147
Cl20 0.00544 -0.00022 0.00265
Cl21 -0.00030 -0.00049 0.00046
Cl22 -0.00007 0.00083 -0.00174
Cl23 0.00000 0.00150 -0.00095
Cl24 -0.00011 -0.00126 0.00022
Co1 0.00013 -0.00544 -0.00030
Co2 -0.00032 0.00336 -0.00026
Co3 0.00001 -0.00279 0.00069
Co4 0.03677 0.05757 -0.01570
Rb1 0.00110 -0.00137 0.00069
Rb2 0.00205 0.00041 -0.00256
Rb3 0.00057 0.00000 -0.00029
Rb4 0.00094 0.00003 0.00015
Cs1 0.00022 0.00273 -0.00038
Cs2 -0.00147 -0.00136 0.00099
Cs3 -0.00051 0.00028 -0.00039
Cs4 -0.00024 -0.00076 0.00157
Tl1 0.00016 0.00221 -0.00042
Tl2 -0.00092 -0.00124 -0.00088
Tl3 0.00206 -0.00220 -0.00025
Tl4 -0.00118 0.00080 0.00138

Cl15 moved by 0.01500 -0.00004 0.00000; energy -128232.610404
Cl1 0.00064 0.00050 0.00188
Cl2 -0.00172 -0.00165 -0.00047
Cl3 0.00160 -0.00145 0.00031
Cl4 0.00008 0.00049 0.00042
Cl5 0.00348 -0.00326 0.00639
Cl6 0.00164 0.00248 -0.00012
Cl7 0.00243 0.00013 -0.00047
Cl8 0.00090 0.00002 0.00171
Cl9 -0.00041 -0.00091 -0.00058
Cl10 0.00568 0.00626 0.00153
Cl11 -0.00061 -0.00059 -0.00179
Cl12 0.00281 -0.00800 -0.00301
Cl13 0.00001 -0.00109 -0.00782
Cl14 -0.00471 -0.00497 0.00026
Cl15 -0.05630 0.03194 0.01392
Cl16 0.00036 0.00039 -0.00204
Cl17 -0.00036 -0.00098 0.00511
Cl18 0.00246 0.00155 0.00043
Cl19 -0.00023 0.00072 -0.00143
Cl20 0.00798 -0.00580 0.00024
Cl21 0.00410 -0.00013 -0.00532
Cl22 -0.00038 -0.00008 -0.00107
Cl23 0.00034 0.00265 -0.00086
Cl24 0.00025 -0.00009 0.00067
Co1 0.00002 -0.00304 -0.00023
Co2 -0.00061 0.00381 -0.00210
Co3 0.00101 -0.00368 0.00181
Co4 0.01613 -0.01323 -0.00983
Rb1 0.00246 -0.00059 0.00023
Rb2 0.00095 -0.00079 0.00101
Rb3 -0.00106 -0.00059 -0.00049
Rb4 0.00043 -0.00041 -0.00184
Cs1 -0.00034 0.00272 -0.00077
Cs2 -0.00294 -0.00118 0.00097
Cs3 0.00040 0.00043 0.00092
Cs4 -0.00058 0.00035 0.00176
Tl1 -0.00191 0.00198 0.00083
Tl2 -0.00016 -0.00188 0.00017
Tl3 0.01734 -0.00256 0.00073
Tl4 -0.00117 0.00051 -0.00107

Cl15 moved by -0.01500 0.00004 0.00000; energy -128232.610371
Cl1 -0.00017 0.00032 0.00139
Cl2 -0.00193 -0.00182 -0.00076
Cl3 -0.00014 -0.00050 -0.00072
Cl4 -0.00029 0.00050 0.00077
Cl5 -0.00491 0.00160 -0.00408
Cl6 0.00143 0.00261 -0.00008
Cl7 -0.00316 0.00196 0.00031
Cl8 0.00194 -0.00026 0.00120
Cl9 -0.00075 -0.00145 -0.00053
Cl10 -0.00531 -0.00286 -0.00176
Cl11 -0.00118 0.00010 0.00009
Cl12 -0.00177 0.00745 0.00150
Cl13 0.00011 0.00250 0.00867
Cl14 0.00044 -0.00045 -0.00027
Cl15 0.05996 -0.03351 -0.01736
Cl16 0.00032 0.00102 -0.00176
Cl17 -0.00096 0.00121 -0.00123
Cl18 0.00201 0.00217 0.00045
Cl19 0.00107 -0.00011 -0.00094
Cl20 -0.00546 0.00616 -0.00168
Cl21 -0.00445 -0.00031 0.00597
Cl22 -0.00010 0.00076 -0.00121
Cl23 -0.00123 -0.00079 -0.00126
Cl24 -0.00015 -0.00089 0.00008
Co1 0.00245 -0.00357 -0.00069
Co2 -0.00074 0.00377 -0.00084
Co3 0.00070 -0.00399 0.00045
Co4 -0.01642 0.01870 0.00979
Rb1 -0.00043 0.00048 0.00078
Rb2 -0.00053 0.00120 0.00056
Rb3 0.00229 0.00002 0.00041
Rb4 -0.00197 0.00091 -0.00047
Cs1 0.00049 0.00006 -0.00028
Cs2 0.00192 -0.00021 0.00045
Cs3 -0.00129 0.00039 -0.00122
Cs4 0.00067 -0.00133 -0.00121
Tl1 -0.00199 -0.00285 0.00281
Tl2 0.00064 -0.00026 -0.00011
Tl3 -0.02022 0.00075 0.00034
Tl4 -0.00089 0.00052 0.00246

Cl15 moved by -0.00460 0.01428 -0.00002; energy -128232.610125
Cl1 -0.00014 0.00060 0.00125
Cl2 -0.00184 -0.00134 -0.00062
Cl3 0.00002 -0.00053 -0.00064
Cl4 0.00009 0.00052 0.00101
Cl5 -0.00434 -0.00012 -0.00272
Cl6 0.00123 0.00269 0.00039
Cl7 -0.00192 0.00133 0.00008
Cl8 0.00175 -0.00023 0.00111
Cl9 -0.00045 -0.00117 -0.00076
Cl10 -0.00015 -0.00055 -0.00070
Cl11 -0.00125 0.00007 -0.00018
Cl12 -0.00495 0.00970 0.00227
Cl13 -0.00198 0.00037 0.00890
Cl14 -0.00055 0.00836 0.00118
Cl15 0.04857 -0.08043 -0.03671
Cl16 0.00024 0.00138 -0.00173
Cl17 -0.00165 0.00142 -0.00242
Cl18 0.00242 0.00282 0.00031
Cl19 0.00101 0.00026 -0.00135
Cl20 -0.00498 0.00414 -0.00157
Cl21 -0.00232 -0.00155 0.00304
Cl22 -0.00008 0.00063 -0.00137
Cl23 0.00077 0.00222 -0.00089
Cl24 0.00007 -0.00092 0.00024
Co1 0.00075 -0.00366 -0.00099
Co2 -0.00078 0.00339 -0.00081
Co3 0.00114 -0.00416 0.00072
Co4 -0.02588 0.05017 0.02508
Rb1 0.00063 0.00382 -0.00270
Rb2 -0.00081 0.00020 0.00176
Rb3 0.00156 0.00026 0.00036
Rb4 -0.00213 0.00074 -0.00183
Cs1 0.00057 -0.00039 -0.00032
Cs2 0.00113 0.00016 0.00044
Cs3 -0.00049 0.00266 0.00408
Cs4 0.00076 -0.00113 -0.00130
Tl1 -0.00122 -0.00327 0.00315
Tl2 0.00001 -0.00172 0.00017
Tl3 -0.00353 0.00277 0.00104
Tl4 -0.00131 0.00049 0.00305

Cl15 moved by 0.00460 -0.01428 0.00002; energy -128232.610143
Cl1 0.00065 0.00022 0.00202
Cl2 -0.00180 -0.00214 -0.00061
Cl3 0.00144 -0.00144 0.00021
Cl4 -0.00032 0.00047 0.00018
Cl5 0.00295 -0.00160 0.00512
Cl6 0.00183 0.00242 -0.00058
Cl7 0.00121 0.00078 -0.00023
Cl8 0.00107 0.00001 0.00183
Cl9 -0.00072 -0.00118 -0.00034
Cl10 0.00067 0.00410 0.00051
Cl11 -0.00052 -0.00059 -0.00155
Cl12 0.00584 -0.01012 -0.00373
Cl13 0.00218 0.00107 -0.00808
Cl14 -0.00372 -0.01410 -0.00126
Cl15 -0.04888 0.08162 0.03522
Cl16 0.00042 0.00003 -0.00207
Cl17 0.00036 -0.00121 0.00638
Cl18 0.00202 0.00091 0.00057
Cl19 -0.00017 0.00038 -0.00101
Cl20 0.00751 -0.00368 0.00017
Cl21 0.00207 0.00109 -0.00255
Cl22 -0.00040 0.00004 -0.00091
Cl23 -0.00164 -0.00038 -0.00124
Cl24 0.00004 -0.00006 0.00052
Co1 0.00174 -0.00294 0.00007
Co2 -0.00058 0.00421 -0.00214
Co3 0.00058 -0.00353 0.00153
Co4 0.02752 -0.04709 -0.02693
Rb1 0.00145 -0.00383 0.00354
Rb2 0.00125 0.00020 -0.00020
Rb3 -0.00035 -0.00084 -0.00044
Rb4 0.00061 -0.00025 -0.00048
Cs1 -0.00042 0.00318 -0.00072
Cs2 -0.00217 -0.00156 0.00097
Cs3 -0.00035 -0.00183 -0.00428
Cs4 -0.00068 0.00017 0.00185
Tl1 -0.00271 0.00242 0.00048
Tl2 0.00047 -0.00043 -0.00011
Tl3 0.00228 -0.00507 -0.00005
Tl4 -0.00075 0.00055 -0.00168

Cl15 moved by -0.00284 -0.00775 0.01252; energy -128232.610591
Cl1 0.00023 0.00028 0.00166
Cl2 -0.00173 -0.00140 -0.00046
Cl3 0.00122 -0.00132 0.00005
Cl4 0.00007 0.00071 0.00058
Cl5 0.00231 -0.00162 0.00222
Cl6 0.00129 0.00262 0.00015
Cl7 -0.00073 0.00125 -0.00022
Cl8 0.00178 -0.00024 0.00191
Cl9 -0.00086 -0.00148 -0.00038
Cl10 -0.00125 0.00131 -0.00119
Cl11 -0.00098 -0.00006 -0.00043
Cl12 0.00122 -0.00055 -0.00177
Cl13 -0.00305 0.00461 0.00799
Cl14 -0.00178 -0.00555 -0.00218
Cl15 0.00785 0.00360 -0.03158
Cl16 0.00035 0.00036 -0.00196
Cl17 0.00094 -0.00206 0.00661
Cl18 0.00213 0.00170 0.00045
Cl19 0.00015 -0.00009 -0.00053
Cl20 0.00143 0.00111 -0.00189
Cl21 -0.00388 0.00059 0.00300
Cl22 -0.00060 -0.00048 -0.00082
Cl23 -0.00107 0.00004 -0.00148
Cl24 0.00016 -0.00027 0.00076
Co1 0.00166 -0.00341 -0.00022
Co2 -0.00115 0.00397 -0.00168
Co3 0.00088 -0.00372 0.00071
Co4 -0.00303 0.00271 0.00524
Rb1 0.00015 -0.00445 0.00648
Rb2 0.00077 0.00151 0.00008
Rb3 0.00079 -0.00025 0.00001
Rb4 -0.00149 -0.00046 -0.00154
Cs1 -0.00006 0.00176 -0.00050
Cs2 0.00009 -0.00086 0.00066
Cs3 0.00041 0.00329 0.00679
Cs4 0.00035 -0.00092 -0.00028
Tl1 -0.00230 -0.00020 0.00207
Tl2 0.00047 -0.00059 -0.00002
Tl3 -0.00218 -0.00273 0.00322
Tl4 -0.00057 0.00127 -0.00151

Cl15 moved by 0.00284 0.00775 -0.01252; energy -128232.610626
Cl1 0.00026 0.00055 0.00160
Cl2 -0.00190 -0.00206 -0.00077
Cl3 0.00025 -0.00065 -0.00047
Cl4 -0.00029 0.00028 0.00060
Cl5 -0.00370 -0.00010 0.00025
Cl6 0.00177 0.00247 -0.00034
Cl7 0.00001 0.00086 0.00006
Cl8 0.00104 0.00001 0.00102
Cl9 -0.00030 -0.00087 -0.00072
Cl10 0.00176 0.00223 0.00099
Cl11 -0.00080 -0.00044 -0.00128
Cl12 -0.00016 -0.00018 0.00021
Cl13 0.00331 -0.00330 -0.00729
Cl14 -0.00247 0.00002 0.00214
Cl15 -0.00650 -0.00646 0.02778
Cl16 0.00032 0.00105 -0.00184
Cl17 -0.00218 0.00221 -0.00261
Cl18 0.00233 0.00202 0.00043
Cl19 0.00069 0.00073 -0.00184
Cl20 0.00101 -0.00062 0.00050
Cl21 0.00353 -0.00100 -0.00247
Cl22 0.00012 0.00114 -0.00146
Cl23 0.00020 0.00181 -0.00065
Cl24 -0.00005 -0.00070 0.00000
Co1 0.00081 -0.00319 -0.00068
Co2 -0.00020 0.00361 -0.00126
Co3 0.00084 -0.00394 0.00155
Co4 0.00225 0.00417 -0.00450
Rb1 0.00196 0.00473 -0.00591
Rb2 -0.00032 -0.00109 0.00148
Rb3 0.00043 -0.00032 -0.00009
Rb4 -0.00003 0.00096 -0.00078
Cs1 0.00021 0.00103 -0.00056
Cs2 -0.00113 -0.00054 0.00075
Cs3 -0.00123 -0.00234 -0.00692
Cs4 -0.00027 -0.00005 0.00084
Tl1 -0.00162 -0.00066 0.00158
Tl2 0.00001 -0.00157 0.00008
Tl3 0.00155 0.00043 -0.00226
Tl4 -0.00150 -0.00024 0.00288

Cl16 moved by 0.01500 -0.00004 0.00000; energy -128232.610596
Cl1 -0.00138 0.00056 0.00307
Cl2 -0.00201 -0.00146 -0.00084
Cl3 0.00084 -0.00075 0.00007
Cl4 0.00010 0.00014 0.00119
Cl5 -0.00058 -0.00017 0.00085
Cl6 0.00113 0.00492 -0.00213
Cl7 -0.00002 0.00082 -0.00021
Cl8 0.00137 -0.00009 0.00164
Cl9 0.00027 -0.00162 -0.00129
Cl10 0.00069 0.00332 0.00025
Cl11 0.00082 -0.00227 0.00465
Cl12 0.00120 0.00117 -0.00169
Cl13 0.00013 0.00048 0.00047
Cl14 -0.00078 -0.00305 -0.00030
Cl15 0.00076 -0.00109 -0.00198
Cl16 -0.03087 -0.00139 0.00195
Cl17 -0.00021 -0.00087 0.00114
Cl18 0.00444 0.00017 0.00224
Cl19 0.00000 -0.00103 -0.00488
Cl20 0.00085 -0.00041 -0.00074
Cl21 -0.00007 0.00006 0.00048
Cl22 -0.00004 0.00009 -0.00169
Cl23 0.00160 -0.00170 0.00160
Cl24 0.00043 -0.00081 -0.00011
Co1 0.00071 -0.00218 -0.00085
Co2 -0.00023 0.00377 -0.00200
Co3 0.00802 -0.00153 -0.00480
Co4 -0.00051 0.00400 0.00033
Rb1 0.00217 -0.00132 0.00008
Rb2 -0.00031 -0.00016 0.00038
Rb3 0.00057 -0.00035 -0.00037
Rb4 -0.00112 0.00004 -0.00104
Cs1 0.00475 0.00264 0.00067
Cs2 -0.00044 -0.00082 0.00070
Cs3 -0.00031 0.00053 0.00004
Cs4 0.00003 -0.00021 0.00015
Tl1 -0.00024 -0.00006 0.00066
Tl2 0.01144 0.00270 -0.00010
Tl3 -0.00135 -0.00303 0.00024
Tl4 -0.00188 0.00097 0.00217

Cl16 moved by -0.01500 0.00004 0.00000; energy -128232.610587
Cl1 0.00186 0.00027 0.00022
Cl2 -0.00163 -0.00201 -0.00039
Cl3 0.00063 -0.00121 -0.00049
Cl4 -0.00031 0.00085 0.00001
Cl5 -0.00077 -0.00155 0.00161
Cl6 0.00189 0.00014 0.00194
Cl7 -0.00072 0.00128 0.00005
Cl8 0.00145 -0.00014 0.00129
Cl9 -0.00145 -0.00075 0.00016
Cl10 -0.00018 0.00024 -0.00044
Cl11 -0.00256 0.00177 -0.00637
Cl12 -0.00014 -0.00192 0.00014
Cl13 0.00009 0.00093 0.00033
Cl14 -0.00347 -0.00248 0.00028
Cl15 0.00072 -0.00091 -0.00191
Cl16 0.03135 0.00291 -0.00636
Cl17 -0.00109 0.00109 0.00275
Cl18 0.00005 0.00350 -0.00132
Cl19 0.00076 0.00168 0.00254
Cl20 0.00162 0.00087 -0.00066
Cl21 -0.00020 -0.00048 0.00001
Cl22 -0.00045 0.00059 -0.00060
Cl23 -0.00247 0.00349 -0.00368
Cl24 -0.00033 -0.00017 0.00085
Co1 0.00177 -0.00439 -0.00006
Co2 -0.00113 0.00381 -0.00095
Co3 -0.00640 -0.00626 0.00742
Co4 -0.00011 0.00249 0.00019
Rb1 -0.00013 0.00118 0.00094
Rb2 0.00074 0.00056 0.00115
Rb3 0.00065 -0.00023 0.00029
Rb4 -0.00039 0.00045 -0.00126
Cs1 -0.00508 0.00004 -0.00176
Cs2 -0.00060 -0.00056 0.00072
Cs3 -0.00055 0.00031 -0.00031
Cs4 0.00004 -0.00075 0.00040
Tl1 -0.00368 -0.00078 0.00303
Tl2 -0.01018 -0.00463 0.00031
Tl3 0.00054 0.00069 0.00071
Tl4 -0.00014 0.00006 -0.00077

Cl16 moved by -0.00460 0.01428 -0.00002; energy -128232.610596
Cl1 0.00088 0.00033 0.00147
Cl2 -0.00145 -0.00153 -0.00062
Cl3 0.00071 -0.00101 -0.00005
Cl4 -0.00035 0.00080 -0.00003
Cl5 -0.00034 -0.00058 0.00117
Cl6 0.00439 0.00469 -0.00314
Cl7 -0.00040 0.00135 -0.00004
Cl8 0.00174 0.00000 0.00178
Cl9 -0.00110 -0.00133 -0.00012
Cl10 0.00025 0.00177 -0.00013
Cl11 -0.00350 -0.00076 -0.00537
Cl12 0.00142 0.00094 -0.00191
Cl13 -0.00014 0.00155 0.00026
Cl14 -0.00282 -0.00265 0.00019
Cl15 0.00043 -0.00040 -0.00203
Cl16 0.00762 -0.02995 0.02529
Cl17 -0.00097 0.00058 0.00249
Cl18 0.00183 0.00169 0.00032
Cl19 -0.00094 0.00007 0.00271
Cl20 0.00048 0.00309 0.00054
Cl21 -0.00007 0.00000 -0.00013
Cl22 -0.00045 0.00063 -0.00059
Cl23 -0.00443 0.00307 -0.00433
Cl24 -0.00009 -0.00088 0.00050
Co1 0.00256 -0.00342 -0.00007
Co2 -0.00124 0.00369 -0.00174
Co3 0.00085 0.01227 -0.02439
Co4 0.00098 0.00196 0.00044
Rb1 -0.00012 0.00380 0.00173
Rb2 0.00038 0.00018 0.00059
Rb3 0.00058 -0.00033 0.00006
Rb4 -0.00092 -0.00003 -0.00118
Cs1 -0.00068 0.00191 -0.00086
Cs2 -0.00057 -0.00149 0.00063
Cs3 -0.00056 0.00034 0.00045
Cs4 0.00022 -0.00081 0.00078
Tl1 -0.00374 0.00164 0.00487
Tl2 0.00025 0.00044 0.00021
Tl3 -0.00049 -0.00221 0.00087
Tl4 -0.00018 0.00060 -0.00060

Cl16 moved by 0.00460 -0.01428 0.00002; energy -128232.610576
Cl1 -0.00039 0.00050 0.00179
Cl2 -0.00219 -0.00193 -0.00060
Cl3 0.00075 -0.00095 -0.00036
Cl4 0.00015 0.00019 0.00122
Cl5 -0.00102 -0.00115 0.00130
Cl6 -0.00131 0.00040 0.00294
Cl7 -0.00034 0.00075 -0.00012
Cl8 0.00108 -0.00024 0.00114
Cl9 -0.00005 -0.00101 -0.00099
Cl10 0.00025 0.00176 -0.00006
Cl11 0.00172 0.00024 0.00367
Cl12 -0.00038 -0.00170 0.00038
Cl13 0.00035 -0.00016 0.00055
Cl14 -0.00145 -0.00290 -0.00021
Cl15 0.00104 -0.00160 -0.00185
Cl16 -0.00716 0.03200 -0.02883
Cl17 -0.00033 -0.00036 0.00140
Cl18 0.00263 0.00204 0.00055
Cl19 0.00175 0.00060 -0.00510
Cl20 0.00198 -0.00254 -0.00190
Cl21 -0.00021 -0.00043 0.00062
Cl22 -0.00003 0.00005 -0.00170
Cl23 0.00365 -0.00127 0.00231
Cl24 0.00020 -0.00009 0.00026
Co1 -0.00011 -0.00318 -0.00084
Co2 -0.00010 0.00388 -0.00120
Co3 0.00100 -0.02018 0.02629
Co4 -0.00157 0.00454 0.00006
Rb1 0.00225 -0.00430 -0.00085
Rb2 0.00006 0.00023 0.00096
Rb3 0.00064 -0.00024 -0.00015
Rb4 -0.00060 0.00052 -0.00113
Cs1 0.00087 0.00088 -0.00019
Cs2 -0.00047 0.00010 0.00078
Cs3 -0.00029 0.00049 -0.00071
Cs4 -0.00015 -0.00016 -0.00022
Tl1 -0.00020 -0.00249 -0.00114
Tl2 0.00015 -0.00262 -0.00015
Tl3 -0.00029 -0.00010 0.00010
Tl4 -0.00188 0.00043 0.00199

Cl16 moved by -0.00284 -0.00775 0.01252; energy -128232.609978
Cl1 0.00168 0.00064 0.00211
Cl2 -0.00194 -0.00268 0.00022
Cl3 0.00075 -0.00070 -0.00008
Cl4 0.00021 0.00002 0.00174
Cl5 -0.00088 -0.00120 0.00075
Cl6 -0.00288 -0.00439 0.00435
Cl7 -0.00025 0.00072 -0.00014
Cl8 0.00165 -0.00003 0.00159
Cl9 -0.00100 -0.00100 -0.00142
Cl10 0.00021 0.00177 -0.00011
Cl11 0.00557 -0.00211 0.00562
Cl12 -0.00142 -0.00423 0.00085
Cl13 0.00031 0.00029 -0.00014
Cl14 -0.00257 -0.00221 -0.00081
Cl15 0.00077 -0.00120 -0.00192
Cl16 0.01083 0.04198 -0.10308
Cl17 -0.00175 0.00236 0.00440
Cl18 0.00181 0.00214 0.00024
Cl19 -0.00508 0.00545 0.00653
Cl20 0.00149 0.00060 -0.00177
Cl21 -0.00024 -0.00094 0.00177
Cl22 -0.00086 0.00114 -0.00015
Cl23 0.00464 -0.00175 0.00201
Cl24 -0.00016 0.00013 0.00038
Co1 -0.00026 -0.00308 -0.00130
Co2 -0.00088 0.00408 -0.00249
Co3 -0.00509 -0.03394 0.07526
Co4 -0.00059 0.00297 0.00122
Rb1 0.00091 -0.00107 0.00147
Rb2 0.00042 -0.00036 0.00002
Rb3 0.00015 -0.00082 -0.00095
Rb4 -0.00036 0.00077 -0.00098
Cs1 -0.00069 0.00068 0.00067
Cs2 -0.00055 0.00030 0.00117
Cs3 0.00001 0.00080 -0.00160
Cs4 -0.00003 0.00073 -0.00108
Tl1 -0.00316 -0.00259 0.00432
Tl2 -0.00368 -0.00299 0.00161
Tl3 0.00021 0.00128 0.00010
Tl4 0.00269 -0.00158 -0.00040

Cl16 moved by 0.00284 0.00775 -0.01252; energy -128232.610006
Cl1 -0.00114 0.00019 0.00115
Cl2 -0.00168 -0.00081 -0.00146
Cl3 0.00070 -0.00128 -0.00036
Cl4 -0.00046 0.00099 -0.00054
Cl5 -0.00048 -0.00052 0.00170
Cl6 0.00597 0.00960 -0.00459
Cl7 -0.00046 0.00142 0.00001
Cl8 0.00118 -0.00019 0.00138
Cl9 -0.00017 -0.00134 0.00034
Cl10 0.00029 0.00175 -0.00008
Cl11 -0.00738 0.00157 -0.00740
Cl12 0.00242 0.00339 -0.00236
Cl13 -0.00007 0.00110 0.00094
Cl14 -0.00166 -0.00337 0.00077
Cl15 0.00069 -0.00083 -0.00200
Cl16 -0.01048 -0.04272 0.10553
Cl17 0.00044 -0.00210 -0.00050
Cl18 0.00261 0.00161 0.00064
Cl19 0.00596 -0.00484 -0.00892
Cl20 0.00097 -0.00009 0.00039
Cl21 -0.00004 0.00050 -0.00127
Cl22 0.00037 -0.00046 -0.00213
Cl23 -0.00540 0.00350 -0.00412
Cl24 0.00028 -0.00110 0.00039
Co1 0.00276 -0.00356 0.00037
Co2 -0.00051 0.00353 -0.00046
Co3 0.00711 0.02847 -0.07940
Co4 -0.00005 0.00356 -0.00068
Rb1 0.00114 0.00093 -0.00047
Rb2 0.00003 0.00078 0.00154
Rb3 0.00106 0.00024 0.00087
Rb4 -0.00116 -0.00027 -0.00134
Cs1 0.00085 0.00211 -0.00172
Cs2 -0.00049 -0.00170 0.00024
Cs3 -0.00087 0.00003 0.00134
Cs4 0.00011 -0.00171 0.00164
Tl1 -0.00082 0.00178 -0.00054
Tl2 0.00415 0.00081 -0.00150
Tl3 -0.00100 -0.00358 0.00089
Tl4 -0.00476 0.00262 0.00174

Cl17 moved by 0.01500 -0.00004 0.00000; energy -128232.610626
Cl1 0.00081 0.00016 0.00125
Cl2 -0.00204 -0.00242 -0.00066
Cl3 0.00448 -0.00346 0.00275
Cl4 -0.00019 0.00089 0.00055
Cl5 -0.00057 -0.00098 0.00150
Cl6 0.00136 0.00222 -0.00026
Cl7 -0.00016 0.00124 -0.00023
Cl8 0.00218 -0.00004 0.00143
Cl9 -0.00106 -0.00140 -0.00069
Cl10 0.00041 0.00169 0.00007
Cl11 -0.00007 -0.00034 -0.00062
Cl12 0.00051 -0.00077 -0.00072
Cl13 0.00012 0.00081 0.00032
Cl14 -0.00229 -0.00237 0.00063
Cl15 0.00102 -0.00198 -0.00062
Cl16 0.00075 0.00052 -0.00323
Cl17 -0.02577 -0.00261 0.00433
Cl18 0.00231 0.00227 0.00058
Cl19 0.00470 -0.00128 -0.00573
Cl20 0.00184 0.00027 -0.00397
Cl21 0.00074 -0.00046 0.00057
Cl22 -0.00129 0.00400 -0.00356
Cl23 -0.00052 0.00082 -0.00107
Cl24 -0.00075 0.00147 0.00288
Co1 0.00118 -0.00373 -0.00024
Co2 -0.00178 0.00536 -0.00093
Co3 -0.00009 -0.00222 0.00214
Co4 0.00040 0.00319 0.00003
Rb1 0.00089 -0.00023 0.00081
Rb2 0.00335 0.00127 0.00065
Rb3 0.00824 0.00178 0.00058
Rb4 -0.00080 0.00011 -0.00126
Cs1 0.00000 0.00123 -0.00088
Cs2 -0.00032 -0.00063 0.00087
Cs3 0.00066 -0.00148 -0.00027
Cs4 -0.00009 -0.00066 0.00018
Tl1 -0.00083 -0.00154 0.00205
Tl2 0.00016 -0.00100 0.00011
Tl3 -0.00095 -0.00059 -0.00019
Tl4 0.00346 0.00088 0.00086

Cl17 moved by -0.01500 0.00004 0.00000; energy -128232.610647
Cl1 -0.00028 0.00065 0.00201
Cl2 -0.00158 -0.00107 -0.00059
Cl3 -0.00301 0.00144 -0.00313
Cl4 -0.00007 0.00012 0.00065
Cl5 -0.00079 -0.00074 0.00096
Cl6 0.00167 0.00291 0.00010
Cl7 -0.00055 0.00091 0.00011
Cl8 0.00064 -0.00016 0.00155
Cl9 -0.00010 -0.00096 -0.00039
Cl10 0.00009 0.00184 -0.00027
Cl11 -0.00169 -0.00021 -0.00114
Cl12 0.00056 0.00005 -0.00083
Cl13 0.00013 0.00057 0.00047
Cl14 -0.00192 -0.00321 -0.00067
Cl15 0.00042 -0.00006 -0.00333
Cl16 -0.00013 0.00090 -0.00055
Cl17 0.02423 0.00269 -0.00011
Cl18 0.00211 0.00147 0.00033
Cl19 -0.00388 0.00196 0.00349
Cl20 0.00063 0.00026 0.00259
Cl21 -0.00101 0.00004 -0.00008
Cl22 0.00086 -0.00326 0.00126
Cl23 -0.00035 0.00097 -0.00111
Cl24 0.00083 -0.00249 -0.00216
Co1 0.00135 -0.00291 -0.00070
Co2 0.00039 0.00228 -0.00201
Co3 0.00183 -0.00550 0.00007
Co4 -0.00105 0.00334 0.00054
Rb1 0.00115 0.00011 0.00020
Rb2 -0.00322 -0.00099 0.00086
Rb3 -0.00650 -0.00216 -0.00065
Rb4 -0.00073 0.00040 -0.00105
Cs1 0.00015 0.00156 -0.00017
Cs2 -0.00072 -0.00076 0.00055
Cs3 -0.00150 0.00232 0.00000
Cs4 0.00017 -0.00032 0.00038
Tl1 -0.00309 0.00070 0.00158
Tl2 0.00032 -0.00116 -0.00004
Tl3 0.00016 -0.00175 0.00117
Tl4 -0.00553 0.00023 0.00012

Cl17 moved by -0.00460 0.01428 -0.00002; energy -128232.610583
Cl1 -0.00037 0.00012 0.00163
Cl2 -0.00184 -0.00026 -0.00057
Cl3 -0.00248 -0.00025 -0.00244
Cl4 0.00045 0.00098 0.00042
Cl5 -0.00080 -0.00069 0.00099
Cl6 0.00114 0.00262 0.00040
Cl7 -0.00021 0.00112 -0.00025
Cl8 0.00138 0.00005 0.00145
Cl9 -0.00066 -0.00198 0.00004
Cl10 0.00013 0.00157 -0.00028
Cl11 -0.00081 -0.00031 -0.00068
Cl12 0.00057 0.00090 -0.00084
Cl13 0.00038 0.00094 -0.00015
Cl14 -0.00174 -0.00340 0.00029
Cl15 -0.00042 0.00026 -0.00447
Cl16 -0.00074 0.00093 0.00092
Cl17 0.00449 -0.03261 0.01624
Cl18 0.00255 0.00223 0.00049
Cl19 -0.00177 -0.00008 0.00117
Cl20 0.00122 -0.00085 0.00003
Cl21 -0.00053 0.00006 -0.00035
Cl22 0.00343 0.00914 -0.00670
Cl23 -0.00037 0.00136 -0.00143
Cl24 0.00172 0.00048 0.00471
Co1 0.00090 -0.00400 0.00001
Co2 -0.00030 0.00274 -0.00153
Co3 0.00135 -0.00377 -0.00015
Co4 -0.00055 0.00395 0.00143
Rb1 0.00090 -0.00002 0.00088
Rb2 0.00092 0.00158 0.00073
Rb3 -0.00004 0.00029 -0.00011
Rb4 -0.00089 -0.00024 -0.00133
Cs1 -0.00031 0.00150 -0.00075
Cs2 -0.00027 -0.00104 0.00126
Cs3 -0.00293 0.00789 0.00095
Cs4 0.00007 -0.00152 0.00015
Tl1 -0.00241 0.00533 0.00161
Tl2 0.00071 -0.00112 -0.00040
Tl3 0.00016 -0.00201 0.00144
Tl4 -0.00204 0.00811 -0.01481

Cl17 moved by 0.00460 -0.01428 0.00002; energy -128232.610576
Cl1 0.00091 0.00070 0.00164
Cl2 -0.00176 -0.00320 -0.00067
Cl3 0.00393 -0.00172 0.00202
Cl4 -0.00070 0.00003 0.00078
Cl5 -0.00056 -0.00103 0.00147
Cl6 0.00188 0.00250 -0.00056
Cl7 -0.00049 0.00103 0.00013
Cl8 0.00144 -0.00025 0.00153
Cl9 -0.00050 -0.00037 -0.00112
Cl10 0.00038 0.00196 0.00008
Cl11 -0.00096 -0.00025 -0.00109
Cl12 0.00048 -0.00164 -0.00072
Cl13 -0.00012 0.00044 0.00094
Cl14 -0.00248 -0.00218 -0.00032
Cl15 0.00184 -0.00229 0.00049
Cl16 0.00138 0.00048 -0.00476
Cl17 -0.00563 0.03254 -0.01227
Cl18 0.00186 0.00153 0.00042
Cl19 0.00269 0.00071 -0.00352
Cl20 0.00123 0.00137 -0.00137
Cl21 0.00025 -0.00050 0.00085
Cl22 -0.00398 -0.00853 0.00453
Cl23 -0.00050 0.00043 -0.00075
Cl24 -0.00162 -0.00154 -0.00396
Co1 0.00162 -0.00265 -0.00095
Co2 -0.00110 0.00487 -0.00143
Co3 0.00039 -0.00394 0.00239
Co4 -0.00009 0.00259 -0.00085
Rb1 0.00114 -0.00010 0.00014
Rb2 -0.00048 -0.00114 0.00081
Rb3 0.00122 -0.00087 0.00001
Rb4 -0.00063 0.00075 -0.00099
Cs1 0.00047 0.00129 -0.00028
Cs2 -0.00077 -0.00036 0.00016
Cs3 0.00191 -0.00650 -0.00116
Cs4 0.00002 0.00054 0.00040
Tl1 -0.00141 -0.00651 0.00186
Tl2 -0.00025 -0.00104 0.00047
Tl3 -0.00094 -0.00030 -0.00047
Tl4 -0.00007 -0.00687 0.01612

Cl17 moved by -0.00284 -0.00775 0.01252; energy -128232.610142
Cl1 -0.00028 0.00078 0.00084
Cl2 -0.00181 -0.00270 -0.00112
Cl3 0.00592 -0.00296 0.00060
Cl4 -0.00046 0.00006 -0.00007
Cl5 -0.00037 -0.00118 0.00234
Cl6 0.00157 0.00307 -0.00004
Cl7 -0.00050 0.00076 0.00012
Cl8 0.00113 -0.00039 0.00122
Cl9 -0.00035 -0.00007 -0.00395
Cl10 0.00040 0.00174 0.00020
Cl11 -0.00125 0.00007 -0.00098
Cl12 0.00090 -0.00052 -0.00068
Cl13 -0.00011 0.00003 0.00238
Cl14 -0.00113 -0.00141 0.00179
Cl15 0.00382 -0.00431 0.00219
Cl16 0.00006 0.00092 -0.00049
Cl17 0.00738 0.03216 -0.09016
Cl18 0.00212 0.00177 0.00025
Cl19 -0.00537 0.00284 0.00229
Cl20 -0.00261 0.00129 0.00710
Cl21 0.00008 -0.00046 -0.00016
Cl22 -0.00549 -0.01773 0.00441
Cl23 -0.00066 0.00046 -0.00085
Cl24 0.00321 0.00791 0.00528
Co1 0.00152 -0.00267 -0.00023
Co2 -0.00079 0.00481 0.00053
Co3 0.00137 -0.00569 -0.00054
Co4 -0.00116 0.00332 -0.00434
Rb1 0.00149 0.00043 -0.00097
Rb2 -0.00242 -0.00181 0.00221
Rb3 -0.00005 -0.00064 0.00125
Rb4 -0.00089 -0.00041 -0.00156
Cs1 -0.00031 0.00131 -0.00169
Cs2 -0.00080 0.00012 -0.00091
Cs3 0.00023 -0.00036 0.00107
Cs4 0.00003 0.00079 0.00089
Tl1 -0.00066 -0.00518 0.00118
Tl2 0.00053 -0.00123 -0.00082
Tl3 -0.00238 -0.00046 -0.00022
Tl4 -0.00189 -0.01448 0.07166

Cl17 moved by 0.00284 0.00775 -0.01252; energy -128232.610112
Cl1 0.00080 0.00004 0.00241
Cl2 -0.00180 -0.00078 -0.00013
Cl3 -0.00438 0.00095 -0.00104
Cl4 0.00021 0.00095 0.00126
Cl5 -0.00100 -0.00054 0.00012
Cl6 0.00147 0.00206 -0.00013
Cl7 -0.00021 0.00139 -0.00024
Cl8 0.00168 0.00018 0.00175
Cl9 -0.00081 -0.00224 0.00268
Cl10 0.00010 0.00178 -0.00039
Cl11 -0.00052 -0.00062 -0.00078
Cl12 0.00017 -0.00020 -0.00087
Cl13 0.00036 0.00135 -0.00158
Cl14 -0.00310 -0.00420 -0.00183
Cl15 -0.00248 0.00238 -0.00624
Cl16 0.00056 0.00050 -0.00326
Cl17 -0.00872 -0.03112 0.08959
Cl18 0.00230 0.00199 0.00065
Cl19 0.00610 -0.00212 -0.00456
Cl20 0.00522 -0.00082 -0.00866
Cl21 -0.00035 0.00002 0.00066
Cl22 0.00484 0.01785 -0.00657
Cl23 -0.00022 0.00134 -0.00133
Cl24 -0.00304 -0.00872 -0.00447
Co1 0.00101 -0.00398 -0.00069
Co2 -0.00059 0.00281 -0.00345
Co3 0.00037 -0.00203 0.00274
Co4 0.00053 0.00322 0.00492
Rb1 0.00055 -0.00057 0.00198
Rb2 0.00282 0.00221 -0.00067
Rb3 0.00130 0.00008 -0.00132
Rb4 -0.00063 0.00091 -0.00075
Cs1 0.00045 0.00147 0.00064
Cs2 -0.00025 -0.00152 0.00231
Cs3 -0.00109 0.00122 -0.00131
Cs4 0.00005 -0.00175 -0.00032
Tl1 -0.00323 0.00436 0.00240
Tl2 -0.00005 -0.00093 0.00088
Tl3 0.00161 -0.00188 0.00118
Tl4 -0.00003 0.01493 -0.06554

Cl18 moved by 0.01500 -0.00004 0.00000; energy -128232.610476
Cl1 0.00178 -0.00001 0.00119
Cl2 -0.00141 -0.00181 -0.00071
Cl3 0.00079 -0.00116 -0.00055
Cl4 -0.00047 0.00318 -0.00198
Cl5 -0.00080 -0.00123 0.00113
Cl6 0.00211 0.00218 0.00056
Cl7 -0.00291 0.00190 0.00036
Cl8 0.00129 -0.00050 0.00075
Cl9 -0.00079 -0.00090 0.00055
Cl10 -0.00010 0.00157 -0.00025
Cl11 -0.00073 -0.00025 -0.00093
Cl12 0.00269 -0.00318 -0.00147
Cl13 0.00009 0.00099 0.00028
Cl14 -0.00054 0.00036 -0.00160
Cl15 0.00096 -0.00072 -0.00184
Cl16 0.00254 0.00100 -0.00171
Cl17 -0.00055 0.00050 0.00210
Cl18 -0.04867 -0.04622 0.00938
Cl19 0.00037 0.00051 -0.00092
Cl20 0.00180 0.00072 -0.00084
Cl21 -0.00034 -0.00036 0.00012
Cl22 0.00029 0.00147 -0.00033
Cl23 0.00753 0.00449 0.00144
Cl24 -0.00015 -0.00026 0.00054
Co1 0.03803 0.03983 -0.00576
Co2 -0.00122 0.00409 -0.00066
Co3 0.00030 -0.00383 0.00039
Co4 -0.00115 0.00212 0.00019
Rb1 0.00065 -0.00044 0.00003
Rb2 0.00088 -0.00172 -0.00011
Rb3 0.00071 -0.00067 -0.00001
Rb4 -0.00061 0.00041 -0.00067
Cs1 0.00173 0.00121 -0.00238
Cs2 -0.00066 -0.00076 0.00048
Cs3 -0.00134 -0.00007 0.00009
Cs4 0.00104 -0.00001 0.00002
Tl1 -0.00475 -0.00140 0.00217
Tl2 0.00155 -0.00101 0.00059
Tl3 0.00130 0.00058 0.00096
Tl4 -0.00125 -0.00058 -0.00063

Cl18 moved by -0.01500 0.00004 0.00000; energy -128232.610405
Cl1 -0.00129 0.00086 0.00208
Cl2 -0.00223 -0.00166 -0.00051
Cl3 0.00068 -0.00080 0.00013
Cl4 0.00027 -0.00216 0.00314
Cl5 -0.00057 -0.00049 0.00133
Cl6 0.00096 0.00292 -0.00076
Cl7 0.00211 0.00027 -0.00048
Cl8 0.00155 0.00027 0.00217
Cl9 -0.00037 -0.00145 -0.00164
Cl10 0.00060 0.00198 0.00006
Cl11 -0.00106 -0.00025 -0.00078
Cl12 -0.00158 0.00237 -0.00010
Cl13 0.00012 0.00042 0.00052
Cl14 -0.00371 -0.00588 0.00155
Cl15 0.00051 -0.00129 -0.00205
Cl16 -0.00187 0.00041 -0.00211
Cl17 -0.00075 -0.00028 0.00179
Cl18 0.05399 0.05201 -0.00848
Cl19 0.00046 0.00011 -0.00146
Cl20 0.00066 -0.00023 -0.00056
Cl21 0.00006 -0.00007 0.00037
Cl22 -0.00076 -0.00079 -0.00195
Cl23 -0.00853 -0.00270 -0.00359
Cl24 0.00026 -0.00072 0.00021
Co1 -0.03627 -0.04851 0.00507
Co2 -0.00015 0.00349 -0.00229
Co3 0.00141 -0.00383 0.00188
Co4 0.00055 0.00438 0.00033
Rb1 0.00139 0.00032 0.00098
Rb2 -0.00040 0.00209 0.00164
Rb3 0.00051 0.00009 -0.00007
Rb4 -0.00091 0.00008 -0.00164
Cs1 -0.00156 0.00158 0.00125
Cs2 -0.00038 -0.00064 0.00093
Cs3 0.00047 0.00091 -0.00035
Cs4 -0.00093 -0.00098 0.00058
Tl1 0.00081 0.00053 0.00147
Tl2 -0.00119 -0.00107 -0.00065
Tl3 -0.00204 -0.00290 0.00001
Tl4 -0.00082 0.00161 0.00199

Cl18 moved by -0.00460 0.01428 -0.00002; energy -128232.610350
Cl1 -0.00087 0.00070 0.00239
Cl2 -0.00206 -0.00233 -0.00051
Cl3 0.00057 -0.00077 0.00008
Cl4 0.00279 0.00306 -0.00363
Cl5 -0.00099 -0.00069 0.00178
Cl6 0.00116 0.00316 -0.00090
Cl7 -0.00218 0.01114 0.00336
Cl8 0.00080 -0.00041 0.00265
Cl9 -0.00026 -0.00175 0.00005
Cl10 -0.00001 0.00321 0.00006
Cl11 -0.00135 -0.00002 -0.00130
Cl12 -0.00150 0.00085 -0.00030
Cl13 0.00033 0.00098 -0.00022
Cl14 0.00064 0.00145 -0.00238
Cl15 0.00038 -0.00023 -0.00169
Cl16 -0.00194 -0.00008 -0.00244
Cl17 -0.00030 0.00046 0.00216
Cl18 -0.02805 -0.07651 0.00240
Cl19 0.00056 0.00052 -0.00098
Cl20 0.00164 0.00092 -0.00069
Cl21 -0.00064 0.00092 -0.00012
Cl22 0.00009 0.00043 -0.00060
Cl23 0.00243 -0.00095 0.00006
Cl24 0.00033 -0.00024 0.00005
Co1 0.02940 0.04700 -0.00620
Co2 0.00026 0.00443 -0.00259
Co3 0.00156 -0.00431 0.00207
Co4 -0.00118 0.00132 0.00037
Rb1 0.00099 0.00006 -0.00002
Rb2 -0.00047 0.00884 0.00404
Rb3 0.00061 -0.00176 0.00033
Rb4 -0.00088 0.00027 -0.00044
Cs1 -0.00097 0.00279 0.00157
Cs2 -0.00067 -0.00108 0.00007
Cs3 -0.00095 -0.00012 0.00019
Cs4 -0.00003 0.00106 0.00006
Tl1 -0.00259 -0.00019 0.00166
Tl2 0.00196 0.00168 -0.00001
Tl3 0.00282 -0.00410 -0.00019
Tl4 -0.00143 0.00028 -0.00015

Cl18 moved by 0.00460 -0.01428 0.00002; energy -128232.610315
Cl1 0.00133 0.00013 0.00088
Cl2 -0.00158 -0.00113 -0.00071
Cl3 0.00090 -0.00119 -0.00049
Cl4 -0.00303 -0.00203 0.00484
Cl5 -0.00037 -0.00102 0.00069
Cl6 0.00190 0.00194 0.00070
Cl7 0.00139 -0.00923 -0.00357
Cl8 0.00203 0.00016 0.00028
Cl9 -0.00089 -0.00061 -0.00114
Cl10 0.00052 0.00032 -0.00026
Cl11 -0.00043 -0.00048 -0.00042
Cl12 0.00261 -0.00159 -0.00126
Cl13 -0.00012 0.00043 0.00102
Cl14 -0.00484 -0.00692 0.00230
Cl15 0.00110 -0.00177 -0.00220
Cl16 0.00259 0.00148 -0.00136
Cl17 -0.00100 -0.00024 0.00174
Cl18 0.03441 0.08142 -0.00199
Cl19 0.00028 0.00011 -0.00138
Cl20 0.00083 -0.00045 -0.00070
Cl21 0.00036 -0.00133 0.00060
Cl22 -0.00057 0.00024 -0.00168
Cl23 -0.00323 0.00286 -0.00215
Cl24 -0.00022 -0.00074 0.00071
Co1 -0.02889 -0.05536 0.00556
Co2 -0.00161 0.00316 -0.00037
Co3 0.00016 -0.00336 0.00019
Co4 0.00057 0.00516 0.00015
Rb1 0.00105 -0.00018 0.00102
Rb2 0.00090 -0.00787 -0.00224
Rb3 0.00061 0.00118 -0.00042
Rb4 -0.00064 0.00022 -0.00187
Cs1 0.00112 0.00003 -0.00264
Cs2 -0.00037 -0.00032 0.00135
Cs3 0.00009 0.00095 -0.00044
Cs4 0.00015 -0.00206 0.00058
Tl1 -0.00132 -0.00064 0.00197
Tl2 -0.00151 -0.00378 0.00002
Tl3 -0.00361 0.00175 0.00117
Tl4 -0.00064 0.00077 0.00151

Cl18 moved by -0.00284 -0.00775 0.01252; energy -128232.610357
Cl1 0.00004 0.00054 0.00059
Cl2 -0.00194 -0.00132 -0.00060
Cl3 0.00068 -0.00064 0.00015
Cl4 -0.00349 -0.00534 0.00575
Cl5 -0.00054 -0.00063 0.00117
Cl6 0.00186 0.00186 0.00084
Cl7 0.00148 -0.00301 -0.00319
Cl8 0.00049 0.00096 0.00246
Cl9 -0.00043 -0.00073 0.00017
Cl10 0.00034 0.00064 -0.00034
Cl11 -0.00072 -0.00094 0.00002
Cl12 0.00079 0.00019 -0.00127
Cl13 -0.00006 0.00032 0.00138
Cl14 -0.00538 -0.00825 0.00242
Cl15 0.00084 -0.00164 -0.00218
Cl16 0.00226 0.00140 -0.00131
Cl17 -0.00077 -0.00016 0.00164
Cl18 0.04562 0.06763 -0.02133
Cl19 0.00032 0.00035 -0.00107
Cl20 0.00081 -0.00033 -0.00075
Cl21 0.00017 -0.00075 0.00008
Cl22 -0.00010 0.00105 -0.00108
Cl23 -0.00393 0.00144 -0.00431
Cl24 -0.00012 -0.00104 0.00098
Co1 -0.03202 -0.05310 0.01060
Co2 0.00023 0.00265 -0.00091
Co3 0.00058 -0.00335 -0.00009
Co4 0.00077 0.00536 -0.00013
Rb1 0.00111 -0.00036 0.00065
Rb2 0.00007 -0.00107 0.00084
Rb3 0.00052 0.00098 -0.00015
Rb4 -0.00048 0.00041 -0.00237
Cs1 -0.00249 0.00147 0.00385
Cs2 -0.00049 -0.00059 0.00083
Cs3 0.00042 0.00107 -0.00028
Cs4 -0.00016 -0.00172 0.00129
Tl1 -0.00081 -0.00023 0.00261
Tl2 -0.00195 -0.00332 0.00162
Tl3 -0.00252 -0.00008 0.00121
Tl4 -0.00100 0.00028 0.00023

Cl18 moved by 0.00284 0.00775 -0.01252; energy -128232.610392
Cl1 0.00046 0.00028 0.00268
Cl2 -0.00170 -0.00215 -0.00062
Cl3 0.00078 -0.00133 -0.00057
Cl4 0.00322 0.00624 -0.00450
Cl5 -0.00081 -0.00109 0.00130
Cl6 0.00121 0.00323 -0.00104
Cl7 -0.00223 0.00517 0.00302
Cl8 0.00233 -0.00119 0.00048
Cl9 -0.00073 -0.00163 -0.00128
Cl10 0.00016 0.00289 0.00015
Cl11 -0.00106 0.00044 -0.00174
Cl12 0.00026 -0.00090 -0.00028
Cl13 0.00028 0.00109 -0.00058
Cl14 0.00123 0.00288 -0.00253
Cl15 0.00063 -0.00036 -0.00171
Cl16 -0.00161 0.00000 -0.00250
Cl17 -0.00053 0.00038 0.00225
Cl18 -0.03982 -0.06183 0.02281
Cl19 0.00051 0.00027 -0.00131
Cl20 0.00166 0.00080 -0.00064
Cl21 -0.00045 0.00033 0.00040
Cl22 -0.00039 -0.00038 -0.00121
Cl23 0.00312 0.00043 0.00218
Cl24 0.00023 0.00006 -0.00022
Co1 0.03291 0.04439 -0.01187
Co2 -0.00159 0.00493 -0.00203
Co3 0.00112 -0.00431 0.00236
Co4 -0.00138 0.00112 0.00064
Rb1 0.00094 0.00024 0.00035
Rb2 0.00038 0.00147 0.00072
Rb3 0.00069 -0.00155 0.00008
Rb4 -0.00104 0.00008 0.00006
Cs1 0.00278 0.00127 -0.00515
Cs2 -0.00055 -0.00081 0.00058
Cs3 -0.00128 -0.00023 0.00003
Cs4 0.00032 0.00067 -0.00061
Tl1 -0.00311 -0.00061 0.00102
Tl2 0.00239 0.00122 -0.00163
Tl3 0.00174 -0.00227 -0.00025
Tl4 -0.00107 0.00078 0.00115

Cl19 moved by 0.01500 -0.00004 0.00000; energy -128232.610376
Cl1 0.00043 0.00047 0.00172
Cl2 -0.00155 -0.00197 -0.00056
Cl3 0.00324 -0.00180 -0.00052
Cl4 0.00022 0.00063 0.00065
Cl5 -0.00049 -0.00070 0.00110
Cl6 -0.00140 0.00058 -0.00018
Cl7 0.00055 0.00052 0.00034
Cl8 0.00221 0.00136 0.00186
Cl9 0.00324 -0.00350 0.00545
Cl10 0.00047 0.00236 0.00033
Cl11 0.00746 -0.00572 -0.00091
Cl12 0.00033 -0.00106 -0.00084
Cl13 -0.00005 0.00039 0.00035
Cl14 -0.00214 -0.00291 -0.00025
Cl15 0.00009 -0.00059 -0.00216
Cl16 -0.00002 -0.00085 -0.00959
Cl17 0.00369 -0.00086 -0.00466
Cl18 0.00219 0.00199 0.00040
Cl19 -0.06046 0.03207 0.01196
Cl20 0.00159 -0.00005 -0.00169
Cl21 0.00021 -0.00180 0.00439
Cl22 0.00161 -0.00754 -0.00300
Cl23 -0.00095 0.00114 -0.00081
Cl24 0.00604 0.00430 0.00200
Co1 0.00127 -0.00326 -0.00093
Co2 -0.00195 0.00412 -0.00132
Co3 0.01547 -0.01658 -0.00726
Co4 -0.00009 0.00329 0.00106
Rb1 0.00246 -0.00048 0.00021
Rb2 0.00150 0.00003 0.00126
Rb3 -0.00116 -0.00063 -0.00049
Rb4 -0.00083 -0.00037 -0.00129
Cs1 -0.00203 0.00096 -0.00029
Cs2 -0.00098 0.00059 0.00043
Cs3 0.00048 -0.00049 0.00008
Cs4 0.00015 0.00108 -0.00013
Tl1 -0.00298 0.00118 0.00384
Tl2 0.00203 -0.00198 -0.00047
Tl3 -0.00037 -0.00086 -0.00139
Tl4 0.02052 -0.00306 0.00133

Cl19 moved by -0.01500 0.00004 0.00000; energy -128232.610375
Cl1 0.00006 0.00036 0.00154
Cl2 -0.00209 -0.00149 -0.00066
Cl3 -0.00179 -0.00015 0.00010
Cl4 -0.00043 0.00037 0.00054
Cl5 -0.00087 -0.00102 0.00137
Cl6 0.00444 0.00440 -0.00003
Cl7 -0.00128 0.00158 -0.00049
Cl8 0.00063 -0.00160 0.00106
Cl9 -0.00434 0.00110 -0.00640
Cl10 0.00004 0.00117 -0.00052
Cl11 -0.00932 0.00532 -0.00077
Cl12 0.00074 0.00033 -0.00071
Cl13 0.00026 0.00102 0.00046
Cl14 -0.00212 -0.00264 0.00023
Cl15 0.00139 -0.00141 -0.00173
Cl16 0.00075 0.00225 0.00574
Cl17 -0.00490 0.00107 0.00836
Cl18 0.00227 0.00173 0.00048
Cl19 0.05912 -0.03158 -0.01478
Cl20 0.00088 0.00051 0.00028
Cl21 -0.00047 0.00137 -0.00390
Cl22 -0.00208 0.00805 0.00068
Cl23 0.00006 0.00072 -0.00131
Cl24 -0.00578 -0.00514 -0.00120
Co1 0.00119 -0.00334 0.00002
Co2 0.00059 0.00347 -0.00163
Co3 -0.01402 0.00977 0.01008
Co4 -0.00051 0.00321 -0.00053
Rb1 -0.00040 0.00035 0.00080
Rb2 -0.00103 0.00038 0.00030
Rb3 0.00237 0.00005 0.00041
Rb4 -0.00068 0.00085 -0.00102
Cs1 0.00216 0.00184 -0.00077
Cs2 -0.00007 -0.00197 0.00098
Cs3 -0.00132 0.00133 -0.00036
Cs4 -0.00008 -0.00204 0.00069
Tl1 -0.00095 -0.00202 -0.00018
Tl2 -0.00152 -0.00017 0.00054
Tl3 -0.00042 -0.00146 0.00234
Tl4 -0.02047 0.00345 -0.00001

Cl19 moved by -0.00460 0.01428 -0.00002; energy -128232.610174
Cl1 0.00039 0.00041 0.00204
Cl2 -0.00168 -0.00080 -0.00079
Cl3 -0.00078 -0.00075 -0.00010
Cl4 -0.00022 0.00072 0.00035
Cl5 -0.00051 -0.00077 0.00100
Cl6 0.00423 0.01338 0.00269
Cl7 -0.00108 0.00156 -0.00042
Cl8 0.00271 0.00092 0.00172
Cl9 -0.00404 -0.00051 -0.00509
Cl10 0.00024 0.00141 -0.00031
Cl11 -0.00865 0.00297 -0.00090
Cl12 0.00066 0.00004 -0.00088
Cl13 0.00008 0.00144 0.00034
Cl14 -0.00222 -0.00263 0.00046
Cl15 0.00133 -0.00107 -0.00222
Cl16 -0.00084 0.00052 0.00559
Cl17 -0.00351 -0.00047 0.00585
Cl18 0.00243 0.00209 0.00071
Cl19 0.04947 -0.07584 -0.03540
Cl20 0.00080 0.00046 0.00011
Cl21 -0.00128 0.00138 -0.00477
Cl22 -0.00537 0.01082 0.00140
Cl23 -0.00006 0.00065 -0.00136
Cl24 -0.00081 -0.00323 -0.00031
Co1 0.00107 -0.00367 0.00004
Co2 -0.00133 0.00348 -0.00207
Co3 -0.02284 0.03905 0.02760
Co4 -0.00017 0.00296 -0.00018
Rb1 0.00069 0.00376 -0.00225
Rb2 -0.00021 0.00197 0.00272
Rb3 0.00165 0.00031 0.00043
Rb4 -0.00124 -0.00014 -0.00102
Cs1 0.00150 0.00219 -0.00083
Cs2 0.00009 -0.00249 0.00099
Cs3 -0.00155 0.00045 0.00098
Cs4 0.00030 -0.00253 0.00090
Tl1 -0.00105 -0.00161 -0.00020
Tl2 -0.00151 -0.00010 -0.00076
Tl3 -0.00083 -0.00164 0.00268
Tl4 -0.00586 0.00527 0.00125

Cl19 moved by 0.00460 -0.01428 0.00002; energy -128232.610183
Cl1 0.00011 0.00041 0.00122
Cl2 -0.00195 -0.00267 -0.00044
Cl3 0.00222 -0.00122 -0.00033
Cl4 -0.00001 0.00028 0.00085
Cl5 -0.00084 -0.00095 0.00146
Cl6 -0.00113 -0.00811 -0.00280
Cl7 0.00036 0.00057 0.00028
Cl8 0.00010 -0.00115 0.00122
Cl9 0.00291 -0.00183 0.00406
Cl10 0.00026 0.00211 0.00012
Cl11 0.00677 -0.00346 -0.00081
Cl12 0.00040 -0.00077 -0.00067
Cl13 0.00014 -0.00004 0.00047
Cl14 -0.00202 -0.00294 -0.00049
Cl15 0.00013 -0.00095 -0.00168
Cl16 0.00151 0.00086 -0.00942
Cl17 0.00219 0.00072 -0.00198
Cl18 0.00202 0.00164 0.00017
Cl19 -0.04734 0.07400 0.03070
Cl20 0.00166 0.00002 -0.00149
Cl21 0.00099 -0.00179 0.00519
Cl22 0.00506 -0.01049 -0.00378
Cl23 -0.00082 0.00118 -0.00078
Cl24 0.00090 0.00225 0.00106
Co1 0.00141 -0.00295 -0.00097
Co2 -0.00004 0.00410 -0.00088
Co3 0.02268 -0.04394 -0.02303
Co4 -0.00044 0.00355 0.00070
Rb1 0.00132 -0.00401 0.00343
Rb2 0.00064 -0.00158 -0.00125
Rb3 -0.00044 -0.00089 -0.00052
Rb4 -0.00028 0.00063 -0.00129
Cs1 -0.00136 0.00060 -0.00022
Cs2 -0.00114 0.00110 0.00042
Cs3 0.00069 0.00040 -0.00124
Cs4 -0.00022 0.00157 -0.00033
Tl1 -0.00287 0.00076 0.00385
Tl2 0.00199 -0.00205 0.00082
Tl3 0.00003 -0.00069 -0.00171
Tl4 0.00439 -0.00429 0.00010

Cl19 moved by -0.00284 -0.00775 0.01252; energy -128232.610605
Cl1 0.00031 0.00059 0.00171
Cl2 -0.00191 -0.00197 -0.00063
Cl3 0.00041 -0.00079 -0.00031
Cl4 -0.00024 0.00031 0.00065
Cl5 -0.00098 -0.00111 0.00143
Cl6 0.00177 0.00075 -0.00241
Cl7 0.00021 0.00065 0.00018
Cl8 0.00080 -0.00080 0.00098
Cl9 0.00255 -0.00198 0.00073
Cl10 0.00038 0.00224 0.00038
Cl11 -0.00098 0.00071 -0.00209
Cl12 0.00024 -0.00121 -0.00050
Cl13 0.00016 0.00035 0.00048
Cl14 -0.00227 -0.00264 0.00016
Cl15 0.00044 -0.00134 -0.00124
Cl16 -0.00201 0.00381 0.00535
Cl17 -0.00444 0.00160 0.00518
Cl18 0.00236 0.00193 0.00063
Cl19 0.00654 0.00459 -0.02921
Cl20 0.00112 0.00044 -0.00025
Cl21 0.00192 -0.00291 0.00615
Cl22 0.00052 0.00006 -0.00219
Cl23 -0.00017 0.00075 -0.00066
Cl24 -0.00159 -0.00099 -0.00066
Co1 0.00092 -0.00299 -0.00068
Co2 -0.00019 0.00372 -0.00136
Co3 -0.00324 -0.00139 0.00803
Co4 -0.00031 0.00332 -0.00027
Rb1 0.00001 -0.00483 0.00626
Rb2 0.00049 0.00131 0.00395
Rb3 0.00082 -0.00028 0.00006
Rb4 -0.00057 0.00058 -0.00115
Cs1 0.00053 0.00126 -0.00058
Cs2 -0.00068 -0.00035 0.00069
Cs3 0.00023 0.00185 -0.00084
Cs4 -0.00013 -0.00027 0.00045
Tl1 -0.00142 -0.00148 0.00072
Tl2 -0.00068 -0.00182 -0.00061
Tl3 0.00014 -0.00042 -0.00191
Tl4 -0.00104 -0.00127 0.00339

Cl19 moved by 0.00284 0.00775 -0.01252; energy -128232.610644
Cl1 0.00018 0.00024 0.00156
Cl2 -0.00173 -0.00149 -0.00059
Cl3 0.00105 -0.00116 -0.00010
Cl4 0.00003 0.00068 0.00054
Cl5 -0.00039 -0.00062 0.00104
Cl6 0.00127 0.00431 0.00224
Cl7 -0.00096 0.00146 -0.00034
Cl8 0.00203 0.00056 0.00194
Cl9 -0.00367 -0.00037 -0.00183
Cl10 0.00013 0.00128 -0.00058
Cl11 -0.00078 -0.00122 0.00039
Cl12 0.00083 0.00049 -0.00106
Cl13 0.00006 0.00104 0.00032
Cl14 -0.00199 -0.00291 -0.00019
Cl15 0.00104 -0.00067 -0.00264
Cl16 0.00265 -0.00237 -0.00907
Cl17 0.00322 -0.00140 -0.00133
Cl18 0.00210 0.00178 0.00025
Cl19 -0.00552 -0.00333 0.02685
Cl20 0.00134 0.00003 -0.00114
Cl21 -0.00228 0.00256 -0.00582
Cl22 -0.00100 0.00063 -0.00008
Cl23 -0.00070 0.00110 -0.00147
Cl24 0.00169 0.00000 0.00142
Co1 0.00155 -0.00361 -0.00024
Co2 -0.00116 0.00385 -0.00159
Co3 0.00508 -0.00652 -0.00603
Co4 -0.00029 0.00318 0.00079
Rb1 0.00196 0.00431 -0.00486
Rb2 -0.00007 -0.00095 -0.00246
Rb3 0.00040 -0.00030 -0.00015
Rb4 -0.00094 -0.00008 -0.00116
Cs1 -0.00038 0.00153 -0.00047
Cs2 -0.00036 -0.00104 0.00072
Cs3 -0.00108 -0.00101 0.00057
Cs4 0.00021 -0.00069 0.00011
Tl1 -0.00250 0.00063 0.00292
Tl2 0.00116 -0.00033 0.00068
Tl3 -0.00094 -0.00191 0.00289
Tl4 -0.00121 0.00232 -0.00203

Cl20 moved by 0.01500 -0.00004 0.00000; energy -128232.609979
Cl1 0.00225 -0.00303 0.00567
Cl2 -0.00197 -0.00198 -0.00089
Cl3 0.00022 -0.00076 0.00016
Cl4 -0.00016 0.00080 0.00096
Cl5 0.00004 -0.00067 0.00139
Cl6 0.00157 0.00199 -0.00125
Cl7 0.00034 0.00251 0.00024
Cl8 0.00219 -0.00040 0.00216
Cl9 -0.00068 -0.00112 -0.00077
Cl10 0.00419 0.00329 -0.00001
Cl11 -0.00115 0.00002 -0.00061
Cl12 0.00104 -0.00076 -0.00088
Cl13 0.00138 -0.00178 0.00618
Cl14 0.00607 0.00286 0.00025
Cl15 0.00743 -0.00540 -0.00293
Cl16 -0.00006 -0.00021 -0.00224
Cl17 -0.00004 0.00030 -0.00248
Cl18 0.00280 0.00247 0.00044
Cl19 0.00078 -0.00003 -0.00144
Cl20 -0.11281 0.01222 -0.03002
Cl21 0.00062 0.00005 0.00011
Cl22 -0.00039 0.00055 -0.00144
Cl23 -0.00068 0.00066 -0.00109
Cl24 -0.00003 -0.00068 0.00019
Co1 0.00155 -0.00414 -0.00089
Co2 -0.00040 0.00430 -0.00319
Co3 0.00162 -0.00305 0.00183
Co4 0.08823 -0.01193 0.02997
Rb1 0.00107 0.00087 0.00026
Rb2 -0.00072 0.00015 0.00134
Rb3 0.00068 -0.00089 -0.00126
Rb4 -0.00196 0.00033 -0.00162
Cs1 0.00008 0.00053 -0.00087
Cs2 0.00085 -0.00009 0.00026
Cs3 -0.00027 0.00072 0.00045
Cs4 0.00033 -0.00076 -0.00004
Tl1 0.00336 0.00482 -0.00078
Tl2 -0.00137 0.00030 0.00042
Tl3 -0.00546 -0.00219 0.00033
Tl4 -0.00054 0.00011 0.00211

Cl20 moved by -0.01500 0.00004 0.00000; energy -128232.609912
Cl1 -0.00172 0.00379 -0.00232
Cl2 -0.00167 -0.00149 -0.00034
Cl3 0.00123 -0.00121 -0.00059
Cl4 -0.00006 0.00020 0.00023
Cl5 -0.00140 -0.00105 0.00107
Cl6 0.00148 0.00311 0.00105
Cl7 -0.00107 -0.00037 -0.00038
Cl8 0.00064 0.00017 0.00079
Cl9 -0.00048 -0.00123 -0.00034
Cl10 -0.00356 0.00028 -0.00019
Cl11 -0.00062 -0.00053 -0.00111
Cl12 0.00002 0.00005 -0.00067
Cl13 -0.00114 0.00317 -0.00536
Cl14 -0.01044 -0.00849 -0.00030
Cl15 -0.00600 0.00342 -0.00098
Cl16 0.00071 0.00163 -0.00155
Cl17 -0.00125 -0.00007 0.00640
Cl18 0.00166 0.00126 0.00045
Cl19 0.00007 0.00066 -0.00092
Cl20 0.12143 -0.01306 0.03118
Cl21 -0.00090 -0.00047 0.00039
Cl22 -0.00009 0.00013 -0.00085
Cl23 -0.00020 0.00117 -0.00104
Cl24 0.00014 -0.00030 0.00057
Co1 0.00094 -0.00248 -0.00003
Co2 -0.00095 0.00330 0.00023
Co3 0.00010 -0.00462 0.00041
Co4 -0.09506 0.01985 -0.03211
Rb1 0.00098 -0.00099 0.00075
Rb2 0.00115 0.00027 0.00021
Rb3 0.00056 0.00033 0.00120
Rb4 0.00043 0.00016 -0.00068
Cs1 0.00006 0.00226 -0.00018
Cs2 -0.00188 -0.00128 0.00113
Cs3 -0.00059 0.00012 -0.00071
Cs4 -0.00025 -0.00021 0.00060
Tl1 -0.00724 -0.00576 0.00446
Tl2 0.00185 -0.00243 -0.00036
Tl3 0.00466 -0.00019 0.00063
Tl4 -0.00153 0.00093 -0.00071

Cl20 moved by -0.00460 0.01428 -0.00002; energy -128232.610516
Cl1 -0.00270 0.00256 -0.00192
Cl2 -0.00208 -0.00119 -0.00179
Cl3 0.00106 -0.00125 -0.00059
Cl4 -0.00013 0.00064 0.00057
Cl5 -0.00082 -0.00060 0.00126
Cl6 0.00120 0.00218 0.00070
Cl7 0.00079 0.00227 0.00027
Cl8 0.00079 0.00019 0.00076
Cl9 -0.00061 -0.00074 -0.00077
Cl10 -0.00079 0.00050 -0.00016
Cl11 -0.00048 -0.00049 -0.00048
Cl12 0.00086 0.00226 -0.00015
Cl13 -0.00245 0.00079 -0.00511
Cl14 -0.00111 -0.00537 0.00064
Cl15 -0.00703 0.00241 -0.00067
Cl16 -0.00014 0.00356 0.00006
Cl17 -0.00082 -0.00105 0.00380
Cl18 0.00252 0.00250 0.00041
Cl19 0.00005 0.00055 -0.00086
Cl20 0.04970 -0.02693 0.02247
Cl21 -0.00039 -0.00020 0.00047
Cl22 -0.00009 -0.00015 -0.00221
Cl23 -0.00063 0.00165 -0.00114
Cl24 0.00011 -0.00036 0.00053
Co1 0.00154 -0.00457 -0.00058
Co2 -0.00047 0.00359 0.00034
Co3 0.00073 -0.00379 -0.00088
Co4 -0.04102 0.01724 -0.01444
Rb1 0.00125 -0.00139 0.00089
Rb2 0.00036 0.00068 0.00069
Rb3 0.00053 0.00093 0.00034
Rb4 -0.00008 0.00048 -0.00087
Cs1 -0.00037 0.00105 -0.00082
Cs2 -0.00020 0.00155 -0.00104
Cs3 -0.00026 -0.00010 -0.00084
Cs4 -0.00050 -0.00082 0.00100
Tl1 -0.00100 0.00451 -0.00016
Tl2 0.00166 -0.00190 -0.00030
Tl3 0.00210 -0.00211 0.00003
Tl4 -0.00106 0.00093 0.00055

Cl20 moved by 0.00460 -0.01428 0.00002; energy -128232.610519
Cl1 0.00326 -0.00179 0.00528
Cl2 -0.00156 -0.00228 0.00058
Cl3 0.00040 -0.00069 0.00018
Cl4 -0.00008 0.00035 0.00062
Cl5 -0.00054 -0.00113 0.00121
Cl6 0.00187 0.00291 -0.00090
Cl7 -0.00151 -0.00016 -0.00043
Cl8 0.00205 -0.00043 0.00217
Cl9 -0.00055 -0.00161 -0.00034
Cl10 0.00129 0.00303 -0.00003
Cl11 -0.00131 -0.00001 -0.00122
Cl12 0.00020 -0.00301 -0.00141
Cl13 0.00267 0.00058 0.00592
Cl14 -0.00310 -0.00011 -0.00067
Cl15 0.00845 -0.00440 -0.00322
Cl16 0.00083 -0.00224 -0.00391
Cl17 -0.00047 0.00128 0.00006
Cl18 0.00195 0.00121 0.00046
Cl19 0.00079 0.00007 -0.00153
Cl20 -0.04608 0.02810 -0.02356
Cl21 0.00012 -0.00023 0.00002
Cl22 -0.00040 0.00084 -0.00006
Cl23 -0.00025 0.00021 -0.00097
Cl24 0.00000 -0.00062 0.00022
Co1 0.00092 -0.00202 -0.00034
Co2 -0.00088 0.00399 -0.00330
Co3 0.00098 -0.00389 0.00316
Co4 0.03923 -0.01105 0.01447
Rb1 0.00080 0.00127 0.00012
Rb2 0.00007 -0.00027 0.00087
Rb3 0.00070 -0.00151 -0.00041
Rb4 -0.00145 0.00002 -0.00145
Cs1 0.00052 0.00174 -0.00023
Cs2 -0.00079 -0.00291 0.00237
Cs3 -0.00060 0.00094 0.00058
Cs4 0.00059 -0.00014 -0.00046
Tl1 -0.00306 -0.00569 0.00401
Tl2 -0.00119 -0.00025 0.00037
Tl3 -0.00288 -0.00020 0.00095
Tl4 -0.00101 0.00010 0.00084

Cl20 moved by -0.00284 -0.00775 0.01252; energy -128232.610529
Cl1 0.00330 -0.00155 0.00416
Cl2 -0.00163 -0.00235 0.00093
Cl3 0.00091 -0.00110 0.00022
Cl4 0.00000 0.00054 0.00068
Cl5 -0.00096 -0.00122 0.00079
Cl6 0.00113 0.00363 0.00088
Cl7 -0.00110 0.00002 -0.00066
Cl8 0.00205 -0.00051 0.00214
Cl9 -0.00051 -0.00174 -0.00026
Cl10 -0.00034 0.00200 -0.00042
Cl11 -0.00084 0.00023 -0.00072
Cl12 -0.00001 -0.00267 -0.00138
Cl13 0.00518 -0.00133 0.00680
Cl14 -0.00390 -0.00184 -0.00250
Cl15 0.00340 -0.00182 -0.00363
Cl16 0.00071 0.00052 -0.00329
Cl17 -0.00356 0.00044 0.00969
Cl18 0.00176 0.00126 0.00035
Cl19 -0.00034 0.00074 -0.00075
Cl20 -0.00871 0.02286 -0.03393
Cl21 -0.00005 -0.00030 0.00011
Cl22 -0.00068 -0.00064 0.00029
Cl23 -0.00026 0.00053 -0.00112
Cl24 0.00036 0.00043 0.00101
Co1 0.00092 -0.00224 -0.00030
Co2 -0.00110 0.00421 -0.00285
Co3 0.00076 -0.00570 0.00131
Co4 0.01159 -0.00333 0.01097
Rb1 0.00077 0.00106 0.00031
Rb2 0.00052 -0.00005 0.00091
Rb3 0.00067 -0.00059 0.00161
Rb4 -0.00132 -0.00012 -0.00150
Cs1 0.00027 0.00169 -0.00016
Cs2 -0.00186 -0.00398 0.00463
Cs3 -0.00034 0.00033 -0.00003
Cs4 0.00051 -0.00004 -0.00102
Tl1 -0.00539 -0.00776 0.00722
Tl2 -0.00001 -0.00117 0.00064
Tl3 -0.00056 0.00041 0.00146
Tl4 -0.00135 0.00114 -0.00258

Cl20 moved by 0.00284 0.00775 -0.01252; energy -128232.610560
Cl1 -0.00275 0.00233 -0.00085
Cl2 -0.00200 -0.00112 -0.00215
Cl3 0.00056 -0.00085 -0.00064
Cl4 -0.00021 0.00045 0.00051
Cl5 -0.00039 -0.00051 0.00169
Cl6 0.00194 0.00145 -0.00108
Cl7 0.00036 0.00208 0.00051
Cl8 0.00078 0.00028 0.00079
Cl9 -0.00066 -0.00060 -0.00084
Cl10 0.00085 0.00153 0.00023
Cl11 -0.00095 -0.00073 -0.00099
Cl12 0.00107 0.00189 -0.00019
Cl13 -0.00506 0.00274 -0.00603
Cl14 -0.00031 -0.00365 0.00247
Cl15 -0.00184 -0.00023 -0.00026
Cl16 -0.00003 0.00091 -0.00051
Cl17 0.00216 -0.00018 -0.00563
Cl18 0.00270 0.00246 0.00053
Cl19 0.00116 -0.00011 -0.00162
Cl20 0.01107 -0.02193 0.03212
Cl21 -0.00022 -0.00014 0.00037
Cl22 0.00019 0.00133 -0.00256
Cl23 -0.00062 0.00132 -0.00101
Cl24 -0.00024 -0.00140 -0.00024
Co1 0.00155 -0.00435 -0.00061
Co2 -0.00027 0.00336 -0.00009
Co3 0.00096 -0.00197 0.00094
Co4 -0.01207 0.00967 -0.01023
Rb1 0.00128 -0.00118 0.00069
Rb2 -0.00008 0.00046 0.00065
Rb3 0.00058 0.00004 -0.00164
Rb4 -0.00021 0.00061 -0.00082
Cs1 -0.00013 0.00109 -0.00089
Cs2 0.00101 0.00289 -0.00358
Cs3 -0.00052 0.00052 -0.00022
Cs4 -0.00042 -0.00091 0.00158
Tl1 0.00125 0.00627 -0.00326
Tl2 0.00049 -0.00099 -0.00058
Tl3 -0.00026 -0.00270 -0.00048
Tl4 -0.00073 -0.00012 0.00395

Cl21 moved by 0.01500 -0.00004 0.00000; energy -128232.610599
Cl1 0.00043 0.00086 0.00165
Cl2 -0.00171 -0.00120 -0.00050
Cl3 0.00094 -0.00078 -0.00041
Cl4 0.00098 0.00035 0.00019
Cl5 -0.00120 -0.00107 0.00123
Cl6 0.00139 0.00262 0.00025
Cl7 0.00375 -0.00188 0.00277
Cl8 0.00129 -0.00010 0.00148
Cl9 -0.00048 -0.00125 -0.00025
Cl10 -0.00098 0.00362 0.00275
Cl11 -0.00070 -0.00034 -0.00304
Cl12 -0.00053 0.00271 -0.00228
Cl13 0.00033 0.00055 -0.00028
Cl14 -0.00222 -0.00320 -0.00010
Cl15 0.00501 -0.00195 -0.00605
Cl16 0.00038 0.00080 -0.00194
Cl17 0.00022 -0.00002 0.00232
Cl18 0.00201 0.00128 0.00041
Cl19 0.00078 -0.00076 0.00078
Cl20 0.00198 0.00024 -0.00042
Cl21 -0.02986 -0.00497 0.00060
Cl22 -0.00023 0.00016 -0.00107
Cl23 0.00029 0.00100 -0.00119
Cl24 0.00028 -0.00066 0.00053
Co1 0.00011 -0.00175 0.00035
Co2 -0.00082 0.00331 -0.00119
Co3 0.00147 -0.00384 0.00102
Co4 -0.00131 0.00501 0.00094
Rb1 0.00096 -0.00032 0.00082
Rb2 0.00137 -0.00148 0.00063
Rb3 0.00958 0.00157 -0.00011
Rb4 -0.00072 0.00025 -0.00128
Cs1 0.00026 0.00149 -0.00040
Cs2 -0.00071 -0.00091 0.00026
Cs3 0.00640 0.00345 0.00040
Cs4 0.00081 -0.00131 -0.00006
Tl1 -0.00228 -0.00059 0.00180
Tl2 0.00012 -0.00130 -0.00010
Tl3 0.00413 -0.00050 -0.00050
Tl4 -0.00152 0.00089 0.00001

Cl21 moved by -0.01500 0.00004 0.00000; energy -128232.610602
Cl1 0.00011 -0.00004 0.00160
Cl2 -0.00191 -0.00228 -0.00075
Cl3 0.00050 -0.00122 -0.00004
Cl4 -0.00123 0.00067 0.00100
Cl5 -0.00016 -0.00064 0.00120
Cl6 0.00163 0.00251 -0.00041
Cl7 -0.00449 0.00407 -0.00295
Cl8 0.00153 -0.00010 0.00151
Cl9 -0.00068 -0.00110 -0.00084
Cl10 0.00153 -0.00003 -0.00289
Cl11 -0.00108 -0.00022 0.00130
Cl12 0.00155 -0.00351 0.00074
Cl13 -0.00008 0.00083 0.00108
Cl14 -0.00199 -0.00238 0.00007
Cl15 -0.00352 -0.00009 0.00204
Cl16 0.00025 0.00061 -0.00185
Cl17 -0.00153 0.00023 0.00157
Cl18 0.00241 0.00247 0.00049
Cl19 0.00010 0.00142 -0.00308
Cl20 0.00047 0.00028 -0.00093
Cl21 0.02985 0.00462 -0.00056
Cl22 -0.00026 0.00051 -0.00122
Cl23 -0.00116 0.00080 -0.00099
Cl24 -0.00017 -0.00032 0.00023
Co1 0.00242 -0.00490 -0.00128
Co2 -0.00058 0.00432 -0.00174
Co3 0.00027 -0.00388 0.00118
Co4 0.00066 0.00154 -0.00039
Rb1 0.00109 0.00019 0.00019
Rb2 -0.00095 0.00189 0.00093
Rb3 -0.00900 -0.00232 0.00008
Rb4 -0.00081 0.00025 -0.00104
Cs1 -0.00011 0.00130 -0.00066
Cs2 -0.00034 -0.00048 0.00115
Cs3 -0.00685 -0.00241 -0.00058
Cs4 -0.00072 0.00032 0.00063
Tl1 -0.00163 -0.00024 0.00184
Tl2 0.00036 -0.00087 0.00017
Tl3 -0.00495 -0.00194 0.00188
Tl4 -0.00054 0.00016 0.00135

Cl21 moved by -0.00460 0.01428 -0.00002; energy -128232.610583
Cl1 0.00092 0.00091 0.00170
Cl2 -0.00144 -0.00138 -0.00055
Cl3 0.00085 -0.00097 -0.00036
Cl4 -0.00045 0.00040 0.00096
Cl5 -0.00071 -0.00192 0.00219
Cl6 0.00158 0.00226 0.00004
Cl7 -0.00437 0.00240 -0.00246
Cl8 0.00162 0.00031 0.00120
Cl9 -0.00075 -0.00099 -0.00096
Cl10 0.00176 0.00212 0.00454
Cl11 -0.00075 -0.00079 -0.00083
Cl12 0.00386 0.00872 -0.00523
Cl13 -0.00009 0.00064 0.00097
Cl14 -0.00244 -0.00262 0.00026
Cl15 -0.00052 -0.00202 -0.00060
Cl16 0.00055 0.00097 -0.00246
Cl17 -0.00115 0.00036 0.00163
Cl18 0.00213 0.00313 0.00048
Cl19 -0.00116 0.00176 -0.00451
Cl20 0.00124 0.00037 -0.00073
Cl21 0.00427 -0.03213 0.01918
Cl22 -0.00026 0.00123 -0.00119
Cl23 -0.00052 0.00123 -0.00121
Cl24 -0.00005 -0.00068 0.00025
Co1 0.00190 -0.00459 -0.00091
Co2 -0.00115 0.00319 -0.00115
Co3 0.00086 -0.00327 0.00218
Co4 0.00016 0.00328 -0.00013
Rb1 0.00089 0.00001 0.00097
Rb2 -0.00147 0.00548 0.00134
Rb3 -0.00068 0.00012 -0.00022
Rb4 -0.00065 0.00026 -0.00151
Cs1 0.00031 0.00093 0.00019
Cs2 -0.00067 -0.00047 0.00080
Cs3 0.00074 0.00179 -0.00020
Cs4 -0.00088 0.00494 0.00141
Tl1 -0.00213 -0.00153 0.00172
Tl2 0.00014 -0.00174 -0.00002
Tl3 -0.00114 0.00830 -0.01830
Tl4 -0.00035 -0.00003 0.00152

Cl21 moved by 0.00460 -0.01428 0.00002; energy -128232.610586
Cl1 -0.00039 -0.00010 0.00156
Cl2 -0.00218 -0.00211 -0.00070
Cl3 0.00059 -0.00103 -0.00009
Cl4 0.00019 0.00061 0.00023
Cl5 -0.00065 0.00020 0.00024
Cl6 0.00145 0.00288 -0.00021
Cl7 0.00363 -0.00026 0.00230
Cl8 0.00119 -0.00052 0.00178
Cl9 -0.00041 -0.00136 -0.00013
Cl10 -0.00125 0.00149 -0.00473
Cl11 -0.00101 0.00026 -0.00095
Cl12 -0.00274 -0.00935 0.00358
Cl13 0.00034 0.00074 -0.00016
Cl14 -0.00177 -0.00295 -0.00030
Cl15 0.00192 0.00000 -0.00332
Cl16 0.00008 0.00045 -0.00133
Cl17 -0.00014 -0.00013 0.00225
Cl18 0.00228 0.00060 0.00041
Cl19 0.00206 -0.00111 0.00225
Cl20 0.00121 0.00016 -0.00062
Cl21 -0.00474 0.03199 -0.01867
Cl22 -0.00022 -0.00055 -0.00109
Cl23 -0.00035 0.00057 -0.00097
Cl24 0.00016 -0.00029 0.00051
Co1 0.00064 -0.00204 -0.00002
Co2 -0.00024 0.00444 -0.00179
Co3 0.00088 -0.00446 0.00002
Co4 -0.00081 0.00323 0.00067
Rb1 0.00116 -0.00013 0.00004
Rb2 0.00206 -0.00556 0.00019
Rb3 0.00195 -0.00070 0.00014
Rb4 -0.00088 0.00024 -0.00080
Cs1 -0.00016 0.00185 -0.00124
Cs2 -0.00037 -0.00092 0.00061
Cs3 -0.00162 -0.00099 -0.00005
Cs4 0.00090 -0.00558 -0.00070
Tl1 -0.00178 0.00068 0.00192
Tl2 0.00034 -0.00043 0.00009
Tl3 0.00041 -0.01087 0.01925
Tl4 -0.00173 0.00106 -0.00015

Cl21 moved by -0.00284 -0.00775 0.01252; energy -128232.610095
Cl1 -0.00042 -0.00029 0.00088
Cl2 -0.00199 -0.00194 -0.00075
Cl3 0.00047 -0.00130 0.00000
Cl4 -0.00033 0.00107 -0.00025
Cl5 -0.00053 0.00035 -0.00312
Cl6 0.00244 0.00362 0.00092
Cl7 0.00452 -0.00094 0.00054
Cl8 0.00121 -0.00059 0.00172
Cl9 -0.00027 -0.00136 0.00074
Cl10 0.00324 0.01049 0.00605
Cl11 -0.00352 0.00041 0.00574
Cl12 -0.00333 -0.01560 0.00261
Cl13 0.00000 0.00089 0.00141
Cl14 -0.00210 -0.00228 -0.00013
Cl15 -0.00477 0.00078 0.00095
Cl16 0.00036 0.00027 -0.00017
Cl17 -0.00042 -0.00041 0.00135
Cl18 0.00222 0.00104 0.00005
Cl19 0.00471 -0.00336 0.00482
Cl20 0.00084 0.00037 -0.00080
Cl21 0.00857 0.03498 -0.09231
Cl22 0.00006 -0.00014 -0.00105
Cl23 -0.00053 0.00081 -0.00141
Cl24 0.00019 -0.00033 0.00072
Co1 0.00111 -0.00248 0.00135
Co2 -0.00032 0.00459 -0.00126
Co3 -0.00020 -0.00441 -0.00305
Co4 0.00022 0.00142 -0.00084
Rb1 0.00133 0.00053 -0.00089
Rb2 0.00035 0.00020 0.00208
Rb3 -0.00049 -0.00079 0.00109
Rb4 -0.00048 0.00008 -0.00209
Cs1 -0.00016 0.00211 -0.00212
Cs2 -0.00083 -0.00057 -0.00030
Cs3 -0.00393 -0.00208 0.00070
Cs4 0.00011 -0.00358 0.00069
Tl1 -0.00155 0.00087 0.00221
Tl2 -0.00016 -0.00170 -0.00009
Tl3 -0.00244 -0.02215 0.07401
Tl4 -0.00318 0.00144 0.00001

Cl21 moved by 0.00284 0.00775 -0.01252; energy -128232.610061
Cl1 0.00096 0.00111 0.00238
Cl2 -0.00163 -0.00156 -0.00049
Cl3 0.00098 -0.00069 -0.00044
Cl4 0.00008 -0.00007 0.00145
Cl5 -0.00084 -0.00212 0.00579
Cl6 0.00060 0.00152 -0.00109
Cl7 -0.00532 0.00311 -0.00066
Cl8 0.00161 0.00038 0.00127
Cl9 -0.00089 -0.00100 -0.00183
Cl10 -0.00281 -0.00716 -0.00631
Cl11 0.00166 -0.00091 -0.00735
Cl12 0.00452 0.01536 -0.00422
Cl13 0.00025 0.00050 -0.00063
Cl14 -0.00212 -0.00329 0.00010
Cl15 0.00635 -0.00285 -0.00494
Cl16 0.00027 0.00115 -0.00362
Cl17 -0.00089 0.00065 0.00253
Cl18 0.00220 0.00270 0.00086
Cl19 -0.00371 0.00391 -0.00699
Cl20 0.00162 0.00015 -0.00055
Cl21 -0.00886 -0.03658 0.09773
Cl22 -0.00054 0.00080 -0.00124
Cl23 -0.00034 0.00098 -0.00076
Cl24 -0.00008 -0.00064 0.00003
Co1 0.00140 -0.00415 -0.00231
Co2 -0.00107 0.00305 -0.00169
Co3 0.00193 -0.00332 0.00526
Co4 -0.00087 0.00511 0.00140
Rb1 0.00072 -0.00064 0.00190
Rb2 0.00010 0.00017 -0.00054
Rb3 0.00164 0.00020 -0.00119
Rb4 -0.00104 0.00041 -0.00021
Cs1 0.00032 0.00068 0.00107
Cs2 -0.00021 -0.00082 0.00172
Cs3 0.00310 0.00293 -0.00094
Cs4 -0.00003 0.00261 -0.00012
Tl1 -0.00237 -0.00173 0.00142
Tl2 0.00064 -0.00046 0.00015
Tl3 0.00155 0.02092 -0.07833
Tl4 0.00109 -0.00039 0.00138

Cl22 moved by 0.01500 -0.00004 0.00000; energy -128232.610630
Cl1 0.00069 0.00035 0.00147
Cl2 0.00055 -0.00333 -0.00085
Cl3 0.00714 0.00007 -0.00025
Cl4 0.00014 0.00069 0.00076
Cl5 -0.00046 -0.00087 0.00136
Cl6 0.00119 0.00205 -0.00030
Cl7 -0.00018 0.00119 0.00017
Cl8 0.00674 0.00003 0.00199
Cl9 -0.00151 0.00025 0.00383
Cl10 0.00046 0.00172 0.00016
Cl11 -0.00042 -0.00003 -0.00094
Cl12 0.00046 -0.00040 -0.00061
Cl13 0.00057 0.00186 -0.00128
Cl14 -0.00236 -0.00262 -0.00017
Cl15 0.00059 -0.00090 -0.00235
Cl16 0.00052 0.00055 -0.00268
Cl17 -0.00175 0.00361 -0.00224
Cl18 0.00273 0.00238 0.00106
Cl19 0.00230 -0.00455 -0.00287
Cl20 0.00107 0.00038 -0.00115
Cl21 -0.00012 -0.00023 0.00060
Cl22 -0.02562 -0.02525 -0.01010
Cl23 -0.00049 0.00093 -0.00067
Cl24 -0.00086 -0.00203 -0.00003
Co1 0.00077 -0.00379 -0.00097
Co2 -0.00375 0.00532 -0.00104
Co3 0.00023 -0.00298 0.00227
Co4 0.00010 0.00313 0.00158
Rb1 0.00073 0.00028 0.00200
Rb2 0.00075 0.00038 0.00043
Rb3 0.00013 -0.00079 0.00014
Rb4 -0.00116 0.00016 -0.00114
Cs1 -0.00023 0.00102 -0.00097
Cs2 0.00166 -0.00157 0.00320
Cs3 -0.00018 0.00034 -0.00026
Cs4 -0.00021 -0.00045 0.00034
Tl1 -0.00161 -0.00008 0.00240
Tl2 0.00024 -0.00151 -0.00020
Tl3 -0.00053 -0.00112 -0.00006
Tl4 0.01166 0.02580 0.00736

Cl22 moved by -0.01500 0.00004 0.00000; energy -128232.610636
Cl1 -0.00015 0.00046 0.00178
Cl2 -0.00412 -0.00021 -0.00041
Cl3 -0.00557 -0.00201 -0.00019
Cl4 -0.00040 0.00032 0.00043
Cl5 -0.00090 -0.00085 0.00110
Cl6 0.00183 0.00308 0.00014
Cl7 -0.00053 0.00097 -0.00029
Cl8 -0.00408 -0.00026 0.00099
Cl9 0.00032 -0.00262 -0.00496
Cl10 0.00005 0.00181 -0.00036
Cl11 -0.00134 -0.00052 -0.00083
Cl12 0.00060 -0.00033 -0.00095
Cl13 -0.00032 -0.00049 0.00210
Cl14 -0.00184 -0.00296 0.00013
Cl15 0.00086 -0.00115 -0.00158
Cl16 0.00011 0.00087 -0.00111
Cl17 0.00041 -0.00342 0.00615
Cl18 0.00168 0.00136 -0.00017
Cl19 -0.00141 0.00527 0.00056
Cl20 0.00138 0.00015 -0.00019
Cl21 -0.00015 -0.00020 -0.00011
Cl22 0.02543 0.02554 0.00768
Cl23 -0.00038 0.00087 -0.00151
Cl24 0.00096 0.00106 0.00079
Co1 0.00176 -0.00285 0.00004
Co2 0.00236 0.00231 -0.00188
Co3 0.00151 -0.00473 -0.00006
Co4 -0.00075 0.00340 -0.00104
Rb1 0.00129 -0.00040 -0.00098
Rb2 -0.00037 0.00007 0.00106
Rb3 0.00109 0.00021 -0.00022
Rb4 -0.00037 0.00034 -0.00118
Cs1 0.00038 0.00177 -0.00008
Cs2 -0.00268 0.00013 -0.00171
Cs3 -0.00067 0.00051 0.00000
Cs4 0.00029 -0.00048 0.00023
Tl1 -0.00230 -0.00077 0.00122
Tl2 0.00023 -0.00064 0.00027
Tl3 -0.00026 -0.00121 0.00103
Tl4 -0.01394 -0.02440 -0.00590

Cl22 moved by -0.00460 0.01428 -0.00002; energy -128232.610251
Cl1 -0.00009 -0.00002 0.00197
Cl2 -0.00526 -0.00092 -0.00017
Cl3 0.00347 -0.00274 -0.00060
Cl4 0.00053 0.00097 0.00099
Cl5 -0.00096 -0.00107 0.00107
Cl6 0.00177 0.00438 -0.00026
Cl7 -0.00006 0.00079 0.00004
Cl8 0.00205 -0.00112 0.00156
Cl9 0.00156 -0.00012 0.00935
Cl10 0.00000 0.00190 -0.00049
Cl11 -0.00179 0.00100 -0.00122
Cl12 0.00043 0.00010 -0.00025
Cl13 0.00133 0.00228 -0.00255
Cl14 -0.00189 -0.00269 -0.00039
Cl15 0.00036 -0.00089 -0.00276
Cl16 0.00001 0.00097 -0.00066
Cl17 0.00321 0.00904 -0.01023
Cl18 0.00313 0.00217 0.00159
Cl19 -0.00763 0.01024 0.00253
Cl20 0.00148 -0.00022 -0.00188
Cl21 -0.00030 0.00062 0.00007
Cl22 -0.01750 -0.08674 -0.01183
Cl23 -0.00054 0.00099 -0.00003
Cl24 -0.00120 -0.00433 -0.00040
Co1 0.00031 -0.00364 -0.00172
Co2 -0.00031 0.00643 -0.00170
Co3 0.00193 -0.00731 -0.00102
Co4 -0.00020 0.00297 0.00306
Rb1 0.00117 0.00162 0.00086
Rb2 -0.00068 0.00280 -0.00022
Rb3 -0.00035 -0.00083 0.00007
Rb4 -0.00089 -0.00016 -0.00086
Cs1 -0.00041 0.00117 -0.00100
Cs2 -0.00113 0.00071 0.00060
Cs3 -0.00008 -0.00134 -0.00044
Cs4 0.00050 0.00544 0.00183
Tl1 -0.00142 0.00185 0.00057
Tl2 0.00027 -0.00213 -0.00087
Tl3 -0.00016 -0.00172 0.00087
Tl4 0.01934 0.05955 0.01449

Cl22 moved by 0.00460 -0.01428 0.00002; energy -128232.610250
Cl1 0.00062 0.00084 0.00130
Cl2 0.00173 -0.00257 -0.00109
Cl3 -0.00205 0.00074 0.00015
Cl4 -0.00080 0.00004 0.00021
Cl5 -0.00040 -0.00065 0.00138
Cl6 0.00127 0.00075 0.00010
Cl7 -0.00065 0.00135 -0.00015
Cl8 0.00082 0.00092 0.00141
Cl9 -0.00270 -0.00228 -0.01035
Cl10 0.00051 0.00163 0.00029
Cl11 0.00000 -0.00155 -0.00053
Cl12 0.00064 -0.00083 -0.00131
Cl13 -0.00110 -0.00090 0.00338
Cl14 -0.00233 -0.00290 0.00036
Cl15 0.00108 -0.00115 -0.00117
Cl16 0.00062 0.00044 -0.00312
Cl17 -0.00443 -0.00869 0.01386
Cl18 0.00129 0.00159 -0.00070
Cl19 0.00826 -0.00931 -0.00479
Cl20 0.00098 0.00073 0.00053
Cl21 0.00003 -0.00106 0.00041
Cl22 0.01562 0.08471 0.00881
Cl23 -0.00034 0.00081 -0.00215
Cl24 0.00127 0.00322 0.00113
Co1 0.00222 -0.00301 0.00079
Co2 -0.00110 0.00117 -0.00126
Co3 -0.00018 -0.00042 0.00320
Co4 -0.00044 0.00357 -0.00252
Rb1 0.00085 -0.00173 0.00018
Rb2 0.00104 -0.00233 0.00168
Rb3 0.00157 0.00026 -0.00016
Rb4 -0.00064 0.00066 -0.00145
Cs1 0.00056 0.00161 -0.00005
Cs2 0.00013 -0.00215 0.00090
Cs3 -0.00078 0.00218 0.00018
Cs4 -0.00049 -0.00688 -0.00139
Tl1 -0.00249 -0.00270 0.00306
Tl2 0.00020 -0.00003 0.00093
Tl3 -0.00063 -0.00061 0.00011
Tl4 -0.01978 -0.05551 -0.01219

Cl22 moved by -0.00284 -0.00775 0.01252; energy -128232.610562
Cl1 -0.00013 0.00062 0.00141
Cl2 -0.00129 -0.00145 -0.00123
Cl3 -0.00177 -0.00059 -0.00088
Cl4 -0.00046 0.00024 0.00044
Cl5 -0.00048 -0.00079 0.00152
Cl6 0.00144 0.00170 -0.00007
Cl7 -0.00037 0.00119 0.00024
Cl8 -0.00043 0.00033 0.00092
Cl9 0.00077 0.00255 0.00110
Cl10 0.00058 0.00153 0.00037
Cl11 -0.00067 -0.00082 -0.00078
Cl12 0.00069 -0.00029 -0.00083
Cl13 -0.00140 -0.00189 0.00346
Cl14 -0.00198 -0.00316 0.00072
Cl15 0.00102 -0.00132 -0.00118
Cl16 -0.00004 0.00096 -0.00119
Cl17 -0.00432 -0.01137 0.01147
Cl18 0.00220 0.00223 0.00025
Cl19 0.00259 -0.00148 -0.00285
Cl20 0.00090 -0.00055 0.00089
Cl21 0.00001 -0.00069 0.00031
Cl22 0.01030 0.04429 -0.01072
Cl23 -0.00050 0.00093 -0.00111
Cl24 0.00070 0.00133 0.00001
Co1 0.00149 -0.00345 -0.00036
Co2 0.00006 0.00236 -0.00104
Co3 0.00077 -0.00252 0.00127
Co4 -0.00062 0.00395 -0.00244
Rb1 0.00224 -0.00102 -0.00053
Rb2 0.00031 -0.00120 0.00191
Rb3 0.00153 0.00030 -0.00005
Rb4 -0.00060 0.00054 -0.00120
Cs1 -0.00012 0.00117 -0.00044
Cs2 0.00065 -0.00184 0.00292
Cs3 -0.00069 0.00157 0.00014
Cs4 -0.00005 -0.00271 -0.00035
Tl1 -0.00092 -0.00134 0.00044
Tl2 0.00058 -0.00138 -0.00025
Tl3 -0.00096 -0.00093 -0.00022
Tl4 -0.01102 -0.02700 -0.00208

Cl22 moved by 0.00284 0.00775 -0.01252; energy -128232.610595
Cl1 0.00066 0.00019 0.00186
Cl2 -0.00234 -0.00202 -0.00002
Cl3 0.00318 -0.00141 0.00044
Cl4 0.00020 0.00078 0.00075
Cl5 -0.00088 -0.00092 0.00094
Cl6 0.00159 0.00342 -0.00010
Cl7 -0.00034 0.00097 -0.00035
Cl8 0.00324 -0.00052 0.00206
Cl9 -0.00192 -0.00487 -0.00227
Cl10 -0.00007 0.00200 -0.00056
Cl11 -0.00109 0.00026 -0.00098
Cl12 0.00037 -0.00044 -0.00073
Cl13 0.00161 0.00319 -0.00259
Cl14 -0.00224 -0.00243 -0.00075
Cl15 0.00042 -0.00072 -0.00275
Cl16 0.00068 0.00046 -0.00261
Cl17 0.00312 0.01192 -0.00777
Cl18 0.00221 0.00152 0.00065
Cl19 -0.00168 0.00210 0.00051
Cl20 0.00156 0.00107 -0.00224
Cl21 -0.00028 0.00025 0.00018
Cl22 -0.01100 -0.04410 0.00814
Cl23 -0.00037 0.00087 -0.00108
Cl24 -0.00059 -0.00230 0.00076
Co1 0.00104 -0.00320 -0.00057
Co2 -0.00144 0.00526 -0.00191
Co3 0.00097 -0.00517 0.00096
Co4 -0.00003 0.00258 0.00298
Rb1 -0.00021 0.00089 0.00156
Rb2 0.00005 0.00167 -0.00043
Rb3 -0.00032 -0.00087 -0.00004
Rb4 -0.00092 -0.00004 -0.00111
Cs1 0.00028 0.00162 -0.00060
Cs2 -0.00158 0.00035 -0.00135
Cs3 -0.00016 -0.00073 -0.00041
Cs4 0.00014 0.00171 0.00088
Tl1 -0.00298 0.00051 0.00316
Tl2 -0.00011 -0.00077 0.00032
Tl3 0.00017 -0.00140 0.00119
Tl4 0.00906 0.02833 0.00389

Cl23 moved by 0.01500 -0.00004 0.00000; energy -128232.609913
Cl1 -0.00017 -0.00045 0.00132
Cl2 -0.00180 -0.00225 -0.00174
Cl3 0.00106 -0.00133 -0.00045
Cl4 0.00085 -0.00203 0.00636
Cl5 0.00003 -0.00064 0.00113
Cl6 0.00134 0.00228 -0.00037
Cl7 0.00648 -0.00360 -0.00130
Cl8 0.00111 0.00018 0.00174
Cl9 0.00000 -0.00094 -0.00478
Cl10 0.00070 0.00152 -0.00018
Cl11 -0.00013 -0.00050 -0.00020
Cl12 0.00461 0.00151 -0.00054
Cl13 0.00008 0.00097 0.00079
Cl14 -0.00152 -0.00220 -0.00005
Cl15 0.00152 0.00049 -0.00160
Cl16 0.00235 -0.00285 0.00231
Cl17 -0.00074 0.00015 0.00169
Cl18 0.01030 0.00748 0.00148
Cl19 -0.00007 0.00056 -0.00082
Cl20 0.00099 -0.00003 -0.00070
Cl21 0.00059 -0.00007 0.00039
Cl22 -0.00029 0.00021 -0.00130
Cl23 -0.12202 0.01584 -0.03748
Cl24 -0.00013 -0.00038 0.00012
Co1 0.09817 -0.02086 0.03501
Co2 0.00009 0.00458 -0.00076
Co3 0.00112 -0.00336 -0.00064
Co4 -0.00001 0.00240 -0.00017
Rb1 0.00094 -0.00076 -0.00094
Rb2 0.00029 -0.00068 0.00046
Rb3 0.00063 0.00066 -0.00027
Rb4 -0.00044 -0.00004 -0.00150
Cs1 -0.00091 0.00131 0.00004
Cs2 -0.00038 -0.00040 0.00124
Cs3 0.00087 0.00075 -0.00025
Cs4 -0.00127 -0.00032 -0.00027
Tl1 -0.00355 0.00099 0.00220
Tl2 0.00528 0.00379 -0.00230
Tl3 -0.00540 -0.00208 0.00037
Tl4 -0.00058 0.00011 0.00198

Cl23 moved by -0.01500 0.00004 0.00000; energy -128232.609957
Cl1 0.00068 0.00126 0.00194
Cl2 -0.00182 -0.00122 0.00052
Cl3 0.00040 -0.00064 0.00003
Cl4 -0.00107 0.00303 -0.00518
Cl5 -0.00139 -0.00109 0.00132
Cl6 0.00172 0.00282 0.00019
Cl7 -0.00717 0.00569 0.00116
Cl8 0.00171 -0.00041 0.00119
Cl9 -0.00117 -0.00141 0.00366
Cl10 -0.00020 0.00199 -0.00002
Cl11 -0.00166 -0.00001 -0.00154
Cl12 -0.00369 -0.00229 -0.00101
Cl13 0.00014 0.00043 0.00001
Cl14 -0.00273 -0.00337 0.00001
Cl15 -0.00005 -0.00253 -0.00231
Cl16 -0.00171 0.00433 -0.00620
Cl17 -0.00056 0.00007 0.00221
Cl18 -0.00575 -0.00368 -0.00057
Cl19 0.00093 0.00008 -0.00153
Cl20 0.00147 0.00053 -0.00068
Cl21 -0.00086 -0.00036 0.00010
Cl22 -0.00019 0.00046 -0.00097
Cl23 0.11501 -0.01263 0.03261
Cl24 0.00024 -0.00060 0.00065
Co1 -0.08947 0.01278 -0.03305
Co2 -0.00146 0.00301 -0.00217
Co3 0.00059 -0.00433 0.00291
Co4 -0.00061 0.00411 0.00070
Rb1 0.00108 0.00063 0.00193
Rb2 0.00015 0.00110 0.00110
Rb3 0.00059 -0.00124 0.00018
Rb4 -0.00108 0.00054 -0.00081
Cs1 0.00106 0.00148 -0.00109
Cs2 -0.00066 -0.00100 0.00017
Cs3 -0.00175 0.00007 0.00001
Cs4 0.00135 -0.00065 0.00082
Tl1 -0.00036 -0.00186 0.00143
Tl2 -0.00483 -0.00584 0.00231
Tl3 0.00461 -0.00020 0.00061
Tl4 -0.00149 0.00093 -0.00064

Cl23 moved by -0.00460 0.01428 -0.00002; energy -128232.610533
Cl1 -0.00014 0.00321 0.00351
Cl2 -0.00212 -0.00210 0.00020
Cl3 0.00032 -0.00071 0.00012
Cl4 -0.00262 0.00077 -0.00530
Cl5 -0.00088 -0.00074 0.00134
Cl6 0.00125 0.00310 -0.00129
Cl7 -0.00792 0.00459 0.00141
Cl8 0.00183 -0.00039 0.00182
Cl9 -0.00077 -0.00229 0.00128
Cl10 0.00070 0.00453 0.00062
Cl11 -0.00155 0.00003 -0.00155
Cl12 -0.00056 -0.00171 -0.00086
Cl13 0.00006 0.00083 0.00036
Cl14 -0.00189 -0.00214 -0.00006
Cl15 0.00213 0.00036 -0.00155
Cl16 -0.00279 0.00321 -0.00597
Cl17 -0.00070 0.00054 0.00177
Cl18 0.00320 -0.00072 0.00098
Cl19 0.00077 0.00003 -0.00157
Cl20 0.00106 0.00096 -0.00080
Cl21 -0.00027 0.00010 0.00034
Cl22 -0.00020 0.00047 -0.00099
Cl23 0.04882 -0.02608 0.02319
Cl24 0.00018 -0.00095 -0.00062
Co1 -0.04005 0.01136 -0.01622
Co2 -0.00079 0.00381 -0.00352
Co3 0.00100 -0.00399 0.00299
Co4 0.00002 0.00199 0.00019
Rb1 0.00088 0.00109 0.00078
Rb2 -0.00021 -0.00003 0.00053
Rb3 0.00088 -0.00165 0.00032
Rb4 -0.00126 0.00009 -0.00047
Cs1 0.00023 0.00194 -0.00065
Cs2 -0.00032 -0.00122 0.00002
Cs3 -0.00037 0.00231 -0.00136
Cs4 0.00074 -0.00022 0.00057
Tl1 -0.00051 -0.00138 0.00151
Tl2 0.00105 0.00259 -0.00144
Tl3 0.00182 -0.00245 -0.00014
Tl4 -0.00103 0.00086 0.00051

Cl23 moved by 0.00460 -0.01428 0.00002; energy -128232.610504
Cl1 0.00061 -0.00229 -0.00021
Cl2 -0.00152 -0.00137 -0.00142
Cl3 0.00114 -0.00125 -0.00052
Cl4 0.00240 0.00025 0.00649
Cl5 -0.00048 -0.00098 0.00112
Cl6 0.00182 0.00199 0.00108
Cl7 0.00723 -0.00250 -0.00158
Cl8 0.00100 0.00015 0.00109
Cl9 -0.00040 -0.00006 -0.00234
Cl10 -0.00019 -0.00098 -0.00081
Cl11 -0.00024 -0.00053 -0.00017
Cl12 0.00163 0.00098 -0.00070
Cl13 0.00015 0.00058 0.00045
Cl14 -0.00238 -0.00340 0.00004
Cl15 -0.00067 -0.00237 -0.00234
Cl16 0.00339 -0.00174 0.00206
Cl17 -0.00060 -0.00032 0.00212
Cl18 0.00122 0.00436 -0.00010
Cl19 0.00007 0.00057 -0.00081
Cl20 0.00140 -0.00050 -0.00060
Cl21 0.00000 -0.00053 0.00015
Cl22 -0.00028 0.00021 -0.00129
Cl23 -0.05088 0.02727 -0.02568
Cl24 -0.00007 -0.00004 0.00136
Co1 0.04374 -0.01764 0.01584
Co2 -0.00056 0.00379 0.00056
Co3 0.00070 -0.00367 -0.00071
Co4 -0.00061 0.00450 0.00034
Rb1 0.00115 -0.00120 0.00021
Rb2 0.00065 0.00045 0.00103
Rb3 0.00033 0.00107 -0.00041
Rb4 -0.00026 0.00040 -0.00183
Cs1 -0.00008 0.00086 -0.00040
Cs2 -0.00072 -0.00018 0.00140
Cs3 -0.00054 -0.00151 0.00117
Cs4 -0.00066 -0.00075 0.00000
Tl1 -0.00339 0.00053 0.00213
Tl2 -0.00045 -0.00447 0.00133
Tl3 -0.00263 0.00010 0.00110
Tl4 -0.00104 0.00020 0.00085

Cl23 moved by -0.00284 -0.00775 0.01252; energy -128232.610535
Cl1 0.00058 0.00021 0.00032
Cl2 -0.00220 -0.00066 0.00037
Cl3 -0.00001 -0.00054 0.00022
Cl4 0.00506 -0.00194 0.00759
Cl5 -0.00063 -0.00103 0.00128
Cl6 0.00175 0.00193 0.00143
Cl7 0.00206 0.00029 -0.00177
Cl8 0.00148 0.00040 0.00158
Cl9 -0.00329 -0.00110 0.00727
Cl10 -0.00036 -0.00073 -0.00080
Cl11 -0.00022 -0.00062 -0.00020
Cl12 -0.00007 -0.00019 -0.00116
Cl13 0.00023 0.00075 0.00051
Cl14 -0.00258 -0.00332 -0.00010
Cl15 -0.00013 -0.00207 -0.00254
Cl16 0.00345 -0.00154 0.00095
Cl17 -0.00058 -0.00043 0.00219
Cl18 0.00092 0.00286 -0.00196
Cl19 0.00061 0.00018 -0.00077
Cl20 0.00138 -0.00014 -0.00075
Cl21 -0.00042 -0.00056 -0.00030
Cl22 0.00010 0.00134 -0.00046
Cl23 -0.01458 0.02214 -0.03415
Cl24 -0.00040 -0.00162 0.00166
Co1 0.01604 -0.01022 0.01135
Co2 -0.00078 0.00189 -0.00127
Co3 0.00052 -0.00343 -0.00025
Co4 -0.00059 0.00427 0.00035
Rb1 0.00092 -0.00050 0.00173
Rb2 0.00037 0.00041 0.00106
Rb3 0.00032 0.00085 -0.00020
Rb4 -0.00037 0.00051 -0.00236
Cs1 0.00039 0.00110 -0.00034
Cs2 -0.00044 -0.00080 0.00078
Cs3 -0.00158 -0.00236 0.00329
Cs4 -0.00051 -0.00088 -0.00003
Tl1 -0.00222 -0.00045 0.00240
Tl2 -0.00255 -0.00587 0.00422
Tl3 -0.00036 0.00058 0.00146
Tl4 -0.00132 0.00131 -0.00258

Cl23 moved by 0.00284 0.00775 -0.01252; energy -128232.610570
Cl1 -0.00009 0.00060 0.00295
Cl2 -0.00144 -0.00280 -0.00159
Cl3 0.00149 -0.00142 -0.00064
Cl4 -0.00519 0.00292 -0.00636
Cl5 -0.00073 -0.00069 0.00119
Cl6 0.00130 0.00317 -0.00164
Cl7 -0.00287 0.00187 0.00162
Cl8 0.00135 -0.00064 0.00133
Cl9 0.00223 -0.00128 -0.00856
Cl10 0.00087 0.00431 0.00062
Cl11 -0.00156 0.00011 -0.00152
Cl12 0.00114 -0.00054 -0.00040
Cl13 -0.00002 0.00066 0.00030
Cl14 -0.00167 -0.00223 0.00008
Cl15 0.00161 0.00007 -0.00136
Cl16 -0.00286 0.00300 -0.00480
Cl17 -0.00072 0.00065 0.00170
Cl18 0.00348 0.00080 0.00285
Cl19 0.00022 0.00044 -0.00161
Cl20 0.00107 0.00061 -0.00065
Cl21 0.00014 0.00014 0.00078
Cl22 -0.00059 -0.00068 -0.00183
Cl23 0.01375 -0.02071 0.03245
Cl24 0.00052 0.00064 -0.00091
Co1 -0.01363 0.00378 -0.01249
Co2 -0.00059 0.00569 -0.00166
Co3 0.00120 -0.00422 0.00251
Co4 -0.00001 0.00222 0.00017
Rb1 0.00110 0.00036 -0.00077
Rb2 0.00007 0.00002 0.00050
Rb3 0.00090 -0.00143 0.00013
Rb4 -0.00116 -0.00002 0.00006
Cs1 -0.00024 0.00170 -0.00072
Cs2 -0.00060 -0.00060 0.00062
Cs3 0.00055 0.00293 -0.00324
Cs4 0.00059 -0.00009 0.00060
Tl1 -0.00170 -0.00039 0.00124
Tl2 0.00323 0.00426 -0.00444
Tl3 -0.00041 -0.00295 -0.00050
Tl4 -0.00074 -0.00026 0.00396

Cl24 moved by 0.01500 -0.00004 0.00000; energy -128232.610624
Cl1 0.00047 0.00026 0.00092
Cl2 -0.00210 -0.00223 -0.00081
Cl3 0.00237 -0.00538 -0.00174
Cl4 0.00052 0.00214 -0.00165
Cl5 -0.00064 -0.00095 0.00151
Cl6 0.00446 0.00051 -0.00050
Cl7 -0.00044 0.00113 -0.00044
Cl8 0.00181 0.00015 0.00148
Cl9 -0.00142 0.00249 -0.00475
Cl10 0.00018 0.00176 0.00006
Cl11 0.00373 -0.00025 -0.00036
Cl12 0.00082 -0.00061 -0.00039
Cl13 0.00040 0.00088 0.00059
Cl14 -0.00166 -0.00235 0.00056
Cl15 0.00092 -0.00095 -0.00175
Cl16 0.00070 0.00068 -0.00209
Cl17 -0.00143 0.00163 0.00643
Cl18 0.00200 0.00209 0.00033
Cl19 0.00628 0.00132 -0.00117
Cl20 0.00114 0.00029 -0.00032
Cl21 0.00009 -0.00025 0.00043
Cl22 -0.00115 -0.00124 -0.00156
Cl23 -0.00062 0.00097 -0.00164
Cl24 -0.02677 -0.02469 -0.00875
Co1 0.00168 -0.00349 0.00093
Co2 -0.00141 0.00460 -0.00048
Co3 -0.00208 -0.00251 0.00159
Co4 -0.00076 0.00285 -0.00028
Rb1 0.00050 -0.00053 0.00069
Rb2 -0.00007 -0.00019 0.00036
Rb3 0.00035 0.00009 0.00142
Rb4 -0.00079 -0.00044 -0.00124
Cs1 0.00130 0.00105 -0.00013
Cs2 -0.00030 -0.00078 0.00059
Cs3 0.00191 -0.00046 0.00244
Cs4 -0.00038 -0.00059 0.00028
Tl1 -0.00191 -0.00091 0.00157
Tl2 0.00064 -0.00063 0.00060
Tl3 -0.00060 -0.00100 -0.00005
Tl4 0.01224 0.02555 0.00730

Cl24 moved by -0.01500 0.00004 0.00000; energy -128232.610624
Cl1 0.00007 0.00056 0.00234
Cl2 -0.00151 -0.00126 -0.00045
Cl3 -0.00094 0.00334 0.00128
Cl4 -0.00078 -0.00111 0.00282
Cl5 -0.00072 -0.00077 0.00095
Cl6 -0.00150 0.00469 0.00035
Cl7 -0.00026 0.00102 0.00032
Cl8 0.00100 -0.00036 0.00150
Cl9 0.00030 -0.00481 0.00363
Cl10 0.00032 0.00177 -0.00026
Cl11 -0.00537 -0.00028 -0.00140
Cl12 0.00024 -0.00012 -0.00116
Cl13 -0.00014 0.00050 0.00021
Cl14 -0.00254 -0.00322 -0.00058
Cl15 0.00052 -0.00110 -0.00219
Cl16 -0.00007 0.00074 -0.00170
Cl17 0.00015 -0.00139 -0.00252
Cl18 0.00241 0.00166 0.00057
Cl19 -0.00552 -0.00069 -0.00116
Cl20 0.00131 0.00023 -0.00102
Cl21 -0.00036 -0.00017 0.00006
Cl22 0.00067 0.00191 -0.00073
Cl23 -0.00025 0.00083 -0.00055
Cl24 0.02663 0.02412 0.00965
Co1 0.00085 -0.00316 -0.00186
Co2 0.00002 0.00302 -0.00246
Co3 0.00381 -0.00521 0.00061
Co4 0.00011 0.00368 0.00082
Rb1 0.00154 0.00041 0.00032
Rb2 0.00050 0.00061 0.00119
Rb3 0.00089 -0.00066 -0.00152
Rb4 -0.00073 0.00092 -0.00108
Cs1 -0.00109 0.00170 -0.00085
Cs2 -0.00074 -0.00062 0.00082
Cs3 -0.00279 0.00134 -0.00278
Cs4 0.00047 -0.00039 0.00028
Tl1 -0.00200 0.00005 0.00206
Tl2 -0.00018 -0.00152 -0.00051
Tl3 -0.00019 -0.00132 0.00102
Tl4 -0.01410 -0.02492 -0.00603

Cl24 moved by -0.00460 0.01428 -0.00002; energy -128232.610284
Cl1 -0.00010 0.00065 0.00291
Cl2 -0.00155 0.00013 -0.00081
Cl3 -0.00693 0.00820 0.00324
Cl4 0.00153 0.00268 -0.00332
Cl5 -0.00077 -0.00020 0.00097
Cl6 -0.00311 0.00368 0.00059
Cl7 -0.00057 0.00112 -0.00086
Cl8 0.00060 0.00098 0.00129
Cl9 0.00308 0.00718 -0.01185
Cl10 0.00021 0.00229 0.00037
Cl11 -0.00025 -0.00121 -0.00082
Cl12 0.00024 -0.00023 -0.00131
Cl13 0.00070 0.00116 0.00082
Cl14 -0.00128 -0.00256 0.00113
Cl15 0.00104 -0.00135 -0.00189
Cl16 -0.00011 0.00022 -0.00151
Cl17 0.00147 0.00130 0.01142
Cl18 0.00249 0.00213 0.00011
Cl19 0.00312 -0.00126 -0.00152
Cl20 0.00108 0.00033 0.00027
Cl21 -0.00037 -0.00045 0.00018
Cl22 -0.00142 -0.00336 -0.00190
Cl23 -0.00028 0.00046 -0.00246
Cl24 -0.01447 -0.07946 -0.00693
Co1 0.00141 -0.00377 0.00249
Co2 0.00045 0.00040 -0.00352
Co3 0.00143 -0.00100 0.00086
Co4 -0.00107 0.00302 -0.00102
Rb1 0.00008 -0.00058 0.00063
Rb2 -0.00026 -0.00004 0.00036
Rb3 0.00074 0.00141 0.00032
Rb4 -0.00065 0.00208 -0.00070
Cs1 -0.00136 0.00435 -0.00212
Cs2 -0.00021 -0.00243 0.00042
Cs3 -0.00108 0.00198 -0.00023
Cs4 -0.00009 -0.00100 0.00059
Tl1 -0.00182 -0.00145 0.00092
Tl2 0.00092 0.00115 -0.00135
Tl3 -0.00036 -0.00173 0.00084
Tl4 0.01753 0.05521 0.01336

Cl24 moved by 0.00460 -0.01428 0.00002; energy -128232.610287
Cl1 0.00063 0.00017 0.00034
Cl2 -0.00208 -0.00361 -0.00044
Cl3 0.00859 -0.01044 -0.00377
Cl4 -0.00177 -0.00165 0.00447
Cl5 -0.00059 -0.00151 0.00149
Cl6 0.00604 0.00146 -0.00074
Cl7 -0.00013 0.00103 0.00074
Cl8 0.00223 -0.00119 0.00168
Cl9 -0.00432 -0.00964 0.01099
Cl10 0.00029 0.00124 -0.00055
Cl11 -0.00156 0.00066 -0.00094
Cl12 0.00082 -0.00050 -0.00025
Cl13 -0.00044 0.00023 -0.00003
Cl14 -0.00293 -0.00302 -0.00116
Cl15 0.00040 -0.00069 -0.00204
Cl16 0.00074 0.00120 -0.00228
Cl17 -0.00278 -0.00103 -0.00762
Cl18 0.00193 0.00162 0.00078
Cl19 -0.00222 0.00194 -0.00082
Cl20 0.00138 0.00019 -0.00162
Cl21 0.00010 0.00002 0.00032
Cl22 0.00098 0.00417 -0.00036
Cl23 -0.00060 0.00135 0.00028
Cl24 0.01602 0.08123 0.00847
Co1 0.00112 -0.00288 -0.00342
Co2 -0.00185 0.00724 0.00061
Co3 0.00033 -0.00668 0.00138
Co4 0.00042 0.00352 0.00157
Rb1 0.00196 0.00045 0.00039
Rb2 0.00069 0.00046 0.00118
Rb3 0.00050 -0.00199 -0.00044
Rb4 -0.00083 -0.00128 -0.00155
Cs1 0.00159 -0.00161 0.00117
Cs2 -0.00083 0.00103 0.00099
Cs3 0.00017 -0.00110 -0.00012
Cs4 0.00018 0.00002 -0.00003
Tl1 -0.00209 0.00060 0.00271
Tl2 -0.00045 -0.00330 0.00142
Tl3 -0.00043 -0.00061 0.00011
Tl4 -0.02121 -0.05709 -0.01289

Cl24 moved by -0.00284 -0.00775 0.01252; energy -128232.610583
Cl1 -0.00008 0.00067 0.00234
Cl2 -0.00189 -0.00260 -0.00062
Cl3 0.00273 -0.00264 -0.00177
Cl4 -0.00217 -0.00292 0.00460
Cl5 -0.00058 -0.00125 0.00128
Cl6 0.00211 0.00298 -0.00076
Cl7 -0.00017 0.00085 0.00072
Cl8 0.00158 -0.00059 0.00154
Cl9 -0.00415 -0.01207 0.00845
Cl10 0.00040 0.00187 -0.00011
Cl11 -0.00249 0.00013 -0.00141
Cl12 0.00090 -0.00068 -0.00016
Cl13 -0.00017 0.00043 0.00024
Cl14 -0.00214 -0.00250 -0.00020
Cl15 0.00072 -0.00092 -0.00168
Cl16 0.00001 0.00096 -0.00215
Cl17 0.00058 0.00342 0.00334
Cl18 0.00226 0.00142 0.00115
Cl19 -0.00177 0.00069 -0.00182
Cl20 0.00118 0.00030 -0.00066
Cl21 0.00004 -0.00015 0.00054
Cl22 0.00039 0.00215 -0.00152
Cl23 -0.00068 0.00017 0.00050
Cl24 0.01023 0.04286 -0.01023
Co1 0.00098 -0.00260 -0.00327
Co2 -0.00079 0.00512 -0.00135
Co3 0.00154 -0.00530 0.00160
Co4 -0.00016 0.00318 0.00037
Rb1 0.00190 0.00051 0.00051
Rb2 0.00001 0.00004 0.00087
Rb3 0.00184 -0.00127 -0.00109
Rb4 -0.00078 -0.00038 -0.00114
Cs1 0.00107 -0.00062 0.00136
Cs2 -0.00076 0.00040 0.00096
Cs3 0.00069 -0.00073 0.00190
Cs4 0.00020 -0.00015 0.00022
Tl1 -0.00161 -0.00075 0.00153
Tl2 0.00111 -0.00209 -0.00122
Tl3 -0.00085 -0.00094 -0.00022
Tl4 -0.01125 -0.02699 -0.00263

Cl24 moved by 0.00284 0.00775 -0.01252; energy -128232.610567
Cl1 0.00062 0.00015 0.00093
Cl2 -0.00172 -0.00087 -0.00064
Cl3 -0.00132 0.00070 0.00133
Cl4 0.00198 0.00405 -0.00350
Cl5 -0.00078 -0.00047 0.00118
Cl6 0.00093 0.00213 0.00060
Cl7 -0.00052 0.00129 -0.00084
Cl8 0.00123 0.00040 0.00144
Cl9 0.00289 0.00943 -0.00937
Cl10 0.00011 0.00166 -0.00008
Cl11 0.00073 -0.00069 -0.00035
Cl12 0.00015 -0.00005 -0.00140
Cl13 0.00042 0.00096 0.00056
Cl14 -0.00207 -0.00308 0.00017
Cl15 0.00072 -0.00113 -0.00226
Cl16 0.00062 0.00046 -0.00165
Cl17 -0.00189 -0.00322 0.00062
Cl18 0.00215 0.00234 -0.00025
Cl19 0.00267 -0.00001 -0.00052
Cl20 0.00127 0.00022 -0.00068
Cl21 -0.00031 -0.00028 -0.00005
Cl22 -0.00088 -0.00149 -0.00078
Cl23 -0.00019 0.00163 -0.00268
Cl24 -0.00995 -0.04340 0.01131
Co1 0.00155 -0.00405 0.00235
Co2 -0.00060 0.00249 -0.00160
Co3 0.00019 -0.00241 0.00063
Co4 -0.00049 0.00337 0.00016
Rb1 0.00015 -0.00063 0.00051
Rb2 0.00042 0.00038 0.00068
Rb3 -0.00061 0.00070 0.00098
Rb4 -0.00074 0.00090 -0.00116
Cs1 -0.00082 0.00335 -0.00232
Cs2 -0.00028 -0.00179 0.00046
Cs3 -0.00166 0.00166 -0.00231
Cs4 -0.00012 -0.00083 0.00034
Tl1 -0.00230 -0.00011 0.00210
Tl2 -0.00065 -0.00008 0.00133
Tl3 0.00005 -0.00139 0.00119
Tl4 0.00907 0.02774 0.00359

Co1 moved by 0.01500 -0.00004 0.00000; energy -128232.609663
Cl1 0.00022 0.00164 0.00202
Cl2 -0.00253 -0.00111 0.00055
Cl3 0.00096 -0.00078 -0.00003
Cl4 0.00749 0.00342 -0.00663
Cl5 -0.00165 -0.00064 0.00170
Cl6 0.00115 0.00311 -0.00016
Cl7 0.01592 -0.02012 -0.01399
Cl8 0.00224 0.00004 0.00147
Cl9 0.00004 -0.00116 -0.00154
Cl10 -0.00029 0.00320 0.00042
Cl11 -0.00092 -0.00032 -0.00102
Cl12 -0.00233 -0.00070 -0.00075
Cl13 0.00038 0.00041 0.00026
Cl14 -0.00305 -0.00392 0.00038
Cl15 -0.00048 -0.00192 -0.00228
Cl16 -0.00020 0.00193 -0.00307
Cl17 -0.00073 -0.00029 0.00199
Cl18 0.03971 0.04528 -0.00370
Cl19 0.00046 0.00016 -0.00165
Cl20 0.00154 0.00067 -0.00074
Cl21 -0.00129 0.00009 -0.00001
Cl22 -0.00074 -0.00083 -0.00171
Cl23 0.09027 -0.01215 0.02805
Cl24 0.00047 -0.00021 0.00030
Co1 -0.15530 -0.01261 -0.00734
Co2 -0.00113 0.00245 -0.00280
Co3 0.00090 -0.00421 0.00233
Co4 -0.00032 0.00453 0.00046
Rb1 0.00234 0.00113 0.00286
Rb2 -0.00008 0.00185 0.00167
Rb3 -0.00030 -0.00110 0.00128
Rb4 -0.00074 -0.00002 -0.00195
Cs1 0.00137 0.00215 -0.00298
Cs2 -0.00095 -0.00113 -0.00075
Cs3 0.00275 0.00307 -0.00280
Cs4 0.00293 -0.00096 0.00459
Tl1 0.00005 -0.00111 0.00177
Tl2 -0.00468 -0.00761 0.00241
Tl3 0.00721 -0.00343 -0.00034
Tl4 -0.00071 0.00121 0.00174

Co1 moved by -0.01500 0.00004 0.00000; energy -128232.609599
Cl1 0.00028 -0.00083 0.00124
Cl2 -0.00111 -0.00238 -0.00179
Cl3 0.00050 -0.00119 -0.00040
Cl4 -0.00754 -0.00220 0.00717
Cl5 0.00030 -0.00108 0.00076
Cl6 0.00191 0.00200 -0.00003
Cl7 -0.01636 0.02137 0.01328
Cl8 0.00057 -0.00026 0.00147
Cl9 -0.00121 -0.00119 0.00045
Cl10 0.00080 0.00031 -0.00061
Cl11 -0.00085 -0.00019 -0.00070
Cl12 0.00338 -0.00001 -0.00079
Cl13 -0.00016 0.00100 0.00054
Cl14 -0.00119 -0.00164 -0.00042
Cl15 0.00196 -0.00009 -0.00162
Cl16 0.00086 -0.00052 -0.00073
Cl17 -0.00057 0.00052 0.00190
Cl18 -0.03460 -0.03960 0.00438
Cl19 0.00037 0.00048 -0.00071
Cl20 0.00092 -0.00019 -0.00065
Cl21 0.00102 -0.00051 0.00050
Cl22 0.00026 0.00149 -0.00058
Cl23 -0.09740 0.01546 -0.03303
Cl24 -0.00036 -0.00077 0.00046
Co1 0.16295 0.00325 0.01063
Co2 -0.00022 0.00517 -0.00014
Co3 0.00081 -0.00348 -0.00009
Co4 -0.00028 0.00198 0.00008
Rb1 -0.00031 -0.00125 -0.00187
Rb2 0.00052 -0.00144 -0.00012
Rb3 0.00152 0.00055 -0.00136
Rb4 -0.00077 0.00051 -0.00036
Cs1 -0.00122 0.00065 0.00192
Cs2 -0.00009 -0.00027 0.00217
Cs3 -0.00364 -0.00226 0.00258
Cs4 -0.00283 -0.00001 -0.00398
Tl1 -0.00397 0.00026 0.00186
Tl2 0.00519 0.00546 -0.00235
Tl3 -0.00807 0.00107 0.00129
Tl4 -0.00135 -0.00017 -0.00036

Co1 moved by -0.00460 0.01428 -0.00002; energy -128232.609740
Cl1 0.00109 -0.00109 0.00074
Cl2 -0.00124 -0.00120 -0.00164
Cl3 0.00081 -0.00137 -0.00031
Cl4 0.00002 0.01736 -0.02618
Cl5 0.00113 -0.00056 -0.00032
Cl6 0.00168 0.00179 0.00040
Cl7 -0.01768 0.04215 0.02313
Cl8 0.00193 -0.00025 -0.00028
Cl9 -0.00085 -0.00062 0.00006
Cl10 0.00111 -0.00174 -0.00084
Cl11 -0.00034 -0.00057 0.00006
Cl12 0.00286 0.00274 -0.00026
Cl13 -0.00009 0.00068 0.00068
Cl14 -0.00295 -0.00454 0.00075
Cl15 0.00136 -0.00100 -0.00209
Cl16 0.00155 0.00055 -0.00089
Cl17 -0.00101 -0.00056 0.00209
Cl18 0.03398 0.05444 -0.00437
Cl19 0.00044 0.00002 -0.00089
Cl20 0.00034 -0.00142 -0.00061
Cl21 0.00171 -0.00109 0.00113
Cl22 -0.00054 0.00023 -0.00150
Cl23 -0.04576 0.01432 -0.01649
Cl24 -0.00024 -0.00107 0.00089
Co1 0.04073 -0.13466 0.03006
Co2 -0.00202 0.00429 0.00059
Co3 0.00030 -0.00319 -0.00041
Co4 0.00088 0.00465 0.00017
Rb1 0.00039 -0.00108 -0.00037
Rb2 0.00017 0.00351 0.00149
Rb3 0.00076 0.00394 -0.00239
Rb4 -0.00052 0.00016 -0.00170
Cs1 0.00069 -0.00015 -0.00198
Cs2 0.00019 0.00023 0.00334
Cs3 0.00036 -0.00060 0.00049
Cs4 -0.00108 -0.00310 -0.00002
Tl1 -0.00149 0.00085 0.00167
Tl2 -0.00255 0.00472 -0.00550
Tl3 -0.01525 0.00170 0.00131
Tl4 -0.00086 0.00157 0.00001

Co1 moved by 0.00460 -0.01428 0.00002; energy -128232.609835
Cl1 -0.00057 0.00190 0.00251
Cl2 -0.00239 -0.00227 0.00041
Cl3 0.00066 -0.00060 -0.00012
Cl4 -0.00035 -0.01610 0.02760
Cl5 -0.00249 -0.00116 0.00277
Cl6 0.00138 0.00332 -0.00058
Cl7 0.01909 -0.04299 -0.02549
Cl8 0.00089 0.00002 0.00320
Cl9 -0.00031 -0.00173 -0.00117
Cl10 -0.00061 0.00524 0.00065
Cl11 -0.00144 0.00005 -0.00179
Cl12 -0.00180 -0.00347 -0.00129
Cl13 0.00031 0.00072 0.00012
Cl14 -0.00129 -0.00101 -0.00079
Cl15 0.00011 -0.00101 -0.00181
Cl16 -0.00088 0.00087 -0.00290
Cl17 -0.00028 0.00079 0.00180
Cl18 -0.02762 -0.04903 0.00499
Cl19 0.00040 0.00062 -0.00147
Cl20 0.00212 0.00191 -0.00078
Cl21 -0.00199 0.00066 -0.00063
Cl22 0.00006 0.00045 -0.00078
Cl23 0.04377 -0.01282 0.01394
Cl24 0.00034 0.00009 -0.00013
Co1 -0.04105 0.12941 -0.02825
Co2 0.00065 0.00332 -0.00350
Co3 0.00141 -0.00450 0.00265
Co4 -0.00149 0.00186 0.00037
Rb1 0.00165 0.00096 0.00138
Rb2 0.00028 -0.00309 0.00006
Rb3 0.00046 -0.00455 0.00233
Rb4 -0.00100 0.00033 -0.00061
Cs1 -0.00055 0.00295 0.00093
Cs2 -0.00123 -0.00164 -0.00194
Cs3 -0.00120 0.00145 -0.00075
Cs4 0.00114 0.00213 0.00057
Tl1 -0.00244 -0.00171 0.00196
Tl2 0.00301 -0.00684 0.00551
Tl3 0.01445 -0.00404 -0.00035
Tl4 -0.00121 -0.00052 0.00137

Co1 moved by -0.00284 -0.00775 0.01252; energy -128232.609642
Cl1 -0.00017 0.00098 0.00305
Cl2 -0.00119 -0.00304 -0.00043
Cl3 0.00116 -0.00101 -0.00068
Cl4 -0.00849 -0.03570 0.09184
Cl5 -0.00081 -0.00125 0.00067
Cl6 0.00144 0.00300 -0.00103
Cl7 -0.00407 0.00289 0.00685
Cl8 0.00136 -0.00181 0.00177
Cl9 -0.00077 -0.00047 -0.00435
Cl10 0.00073 0.00226 -0.00035
Cl11 -0.00260 0.00081 -0.00231
Cl12 0.00073 -0.00190 -0.00040
Cl13 -0.00030 0.00048 -0.00093
Cl14 -0.00138 -0.00146 -0.00077
Cl15 0.00101 -0.00109 -0.00173
Cl16 -0.00047 0.00059 -0.00280
Cl17 -0.00022 0.00111 0.00242
Cl18 -0.03151 -0.04697 0.01068
Cl19 0.00001 0.00085 -0.00128
Cl20 0.00124 0.00078 -0.00078
Cl21 -0.00005 -0.00001 0.00174
Cl22 -0.00032 -0.00042 -0.00150
Cl23 0.01901 -0.00659 0.01183
Cl24 0.00123 0.00269 -0.00058
Co1 0.02772 0.09455 -0.12664
Co2 -0.00096 0.00553 -0.00270
Co3 0.00221 -0.00478 0.00243
Co4 -0.00081 0.00210 0.00133
Rb1 0.00153 0.00049 0.00123
Rb2 0.00046 -0.00209 -0.00038
Rb3 0.00184 -0.00482 -0.00096
Rb4 -0.00223 0.00122 0.00275
Cs1 -0.00163 0.00088 0.00230
Cs2 -0.00062 0.00000 0.00140
Cs3 -0.00504 -0.00073 -0.00095
Cs4 0.00415 0.00201 -0.00030
Tl1 -0.00280 -0.00139 0.00158
Tl2 0.00418 -0.00521 0.00377
Tl3 -0.00159 -0.00019 0.00039
Tl4 -0.00197 -0.00233 0.00379

Co1 moved by 0.00284 0.00775 -0.01252; energy -128232.609642
Cl1 0.00068 -0.00015 0.00021
Cl2 -0.00244 -0.00044 -0.00081
Cl3 0.00030 -0.00096 0.00025
Cl4 0.00776 0.03421 -0.08364
Cl5 -0.00055 -0.00047 0.00179
Cl6 0.00161 0.00211 0.00085
Cl7 0.00315 -0.00046 -0.00671
Cl8 0.00146 0.00157 0.00118
Cl9 -0.00038 -0.00189 0.00331
Cl10 -0.00022 0.00125 0.00015
Cl11 0.00081 -0.00132 0.00057
Cl12 0.00033 0.00117 -0.00116
Cl13 0.00053 0.00091 0.00172
Cl14 -0.00285 -0.00409 0.00073
Cl15 0.00045 -0.00093 -0.00217
Cl16 0.00112 0.00083 -0.00101
Cl17 -0.00107 -0.00088 0.00147
Cl18 0.03751 0.05275 -0.00947
Cl19 0.00084 -0.00021 -0.00107
Cl20 0.00122 -0.00029 -0.00060
Cl21 -0.00022 -0.00042 -0.00124
Cl22 -0.00016 0.00111 -0.00078
Cl23 -0.01963 0.00819 -0.01362
Cl24 -0.00113 -0.00368 0.00133
Co1 -0.02628 -0.10084 0.11774
Co2 -0.00040 0.00208 -0.00025
Co3 -0.00049 -0.00292 -0.00019
Co4 0.00019 0.00442 -0.00078
Rb1 0.00051 -0.00061 -0.00021
Rb2 -0.00002 0.00250 0.00192
Rb3 -0.00062 0.00422 0.00088
Rb4 0.00070 -0.00072 -0.00504
Cs1 0.00180 0.00192 -0.00336
Cs2 -0.00042 -0.00140 0.00002
Cs3 0.00415 0.00156 0.00068
Cs4 -0.00406 -0.00298 0.00084
Tl1 -0.00112 0.00053 0.00206
Tl2 -0.00374 0.00309 -0.00371
Tl3 0.00074 -0.00212 0.00058
Tl4 -0.00010 0.00338 -0.00246

Co2 moved by 0.01500 -0.00004 0.00000; energy -128232.609531
Cl1 0.00782 0.00299 -0.00336
Cl2 0.03704 0.04276 -0.00648
Cl3 0.01655 -0.02129 -0.01415
Cl4 0.00021 0.00202 0.00104
Cl5 -0.00004 -0.00067 0.00020
Cl6 0.00062 0.00105 0.00050
Cl7 -0.00018 0.00138 0.00017
Cl8 0.10550 -0.01540 0.03450
Cl9 -0.00163 -0.00101 0.00001
Cl10 0.00059 0.00226 0.00006
Cl11 -0.00059 -0.00002 -0.00088
Cl12 0.00005 -0.00141 -0.00137
Cl13 -0.00095 0.00167 -0.00112
Cl14 -0.00269 -0.00219 -0.00020
Cl15 0.00080 -0.00109 -0.00256
Cl16 0.00077 0.00025 -0.00230
Cl17 -0.00174 0.00018 0.00161
Cl18 0.00169 0.00268 0.00193
Cl19 -0.00086 -0.00077 -0.00156
Cl20 0.00150 0.00054 -0.00093
Cl21 -0.00025 -0.00073 0.00034
Cl22 -0.00330 -0.00025 -0.00129
Cl23 0.00034 0.00104 -0.00092
Cl24 -0.00066 0.00052 0.00072
Co1 0.00079 -0.00487 -0.00188
Co2 -0.17268 -0.00766 -0.01059
Co3 0.00102 -0.00238 0.00144
Co4 -0.00029 0.00267 0.00172
Rb1 0.00271 0.00136 0.00350
Rb2 0.00345 0.00297 -0.00231
Rb3 -0.00033 -0.00117 0.00114
Rb4 -0.00347 -0.00251 -0.00029
Cs1 -0.00033 0.00107 -0.00197
Cs2 0.00093 -0.00018 -0.00179
Cs3 -0.00074 0.00209 0.00091
Cs4 0.00272 -0.00081 0.00022
Tl1 -0.00133 -0.00188 0.00560
Tl2 0.00018 -0.00122 -0.00118
Tl3 -0.00006 -0.00084 0.00151
Tl4 0.00686 -0.00113 0.00001

Co2 moved by -0.01500 0.00004 0.00000; energy -128232.609581
Cl1 -0.00744 -0.00239 0.00718
Cl2 -0.04151 -0.04839 0.00553
Cl3 -0.01536 0.02014 0.01425
Cl4 -0.00044 -0.00100 0.00016
Cl5 -0.00131 -0.00106 0.00226
Cl6 0.00243 0.00406 -0.00068
Cl7 -0.00054 0.00075 -0.00031
Cl8 -0.09575 0.01393 -0.02869
Cl9 0.00046 -0.00135 -0.00110
Cl10 -0.00008 0.00127 -0.00026
Cl11 -0.00118 -0.00050 -0.00085
Cl12 0.00102 0.00069 -0.00019
Cl13 0.00117 -0.00026 0.00191
Cl14 -0.00155 -0.00338 0.00018
Cl15 0.00066 -0.00093 -0.00135
Cl16 -0.00012 0.00116 -0.00149
Cl17 0.00044 0.00004 0.00227
Cl18 0.00275 0.00106 -0.00103
Cl19 0.00170 0.00141 -0.00080
Cl20 0.00095 -0.00006 -0.00045
Cl21 -0.00002 0.00030 0.00015
Cl22 0.00282 0.00091 -0.00100
Cl23 -0.00121 0.00078 -0.00122
Cl24 0.00077 -0.00147 0.00004
Co1 0.00169 -0.00176 0.00094
Co2 0.16553 0.01800 0.00340
Co3 0.00070 -0.00531 0.00080
Co4 -0.00032 0.00385 -0.00117
Rb1 -0.00066 -0.00147 -0.00248
Rb2 -0.00299 -0.00253 0.00383
Rb3 0.00155 0.00058 -0.00122
Rb4 0.00194 0.00300 -0.00201
Cs1 0.00048 0.00172 0.00091
Cs2 -0.00197 -0.00122 0.00321
Cs3 -0.00012 -0.00125 -0.00116
Cs4 -0.00263 -0.00016 0.00034
Tl1 -0.00257 0.00104 -0.00198
Tl2 0.00029 -0.00092 0.00125
Tl3 -0.00074 -0.00149 -0.00054
Tl4 -0.00885 0.00220 0.00138

Co2 moved by -0.00460 0.01428 -0.00002; energy -128232.609873
Cl1 0.00080 0.01705 -0.02187
Cl2 0.02766 0.04763 -0.00654
Cl3 -0.01868 0.04328 0.02704
Cl4 0.00072 -0.00130 -0.00027
Cl5 -0.00082 -0.00040 0.00185
Cl6 0.00080 0.00074 0.00074
Cl7 -0.00027 0.00069 -0.00017
Cl8 -0.04203 0.01335 -0.01264
Cl9 0.00119 -0.00059 -0.00202
Cl10 0.00011 0.00129 0.00032
Cl11 -0.00186 -0.00145 -0.00102
Cl12 0.00030 -0.00051 -0.00119
Cl13 0.00053 0.00030 0.00135
Cl14 -0.00201 -0.00343 0.00023
Cl15 0.00073 -0.00139 -0.00181
Cl16 0.00017 0.00075 -0.00153
Cl17 0.00115 -0.00050 0.00315
Cl18 0.00267 0.00234 -0.00079
Cl19 0.00112 0.00045 -0.00119
Cl20 0.00162 0.00011 -0.00005
Cl21 -0.00059 -0.00083 0.00050
Cl22 0.00214 0.00361 -0.00051
Cl23 0.00006 0.00113 -0.00295
Cl24 0.00102 -0.00396 -0.00003
Co1 0.00009 -0.00277 0.00167
Co2 0.04007 -0.12469 0.02042
Co3 0.00220 -0.00266 0.00106
Co4 -0.00060 0.00409 -0.00100
Rb1 0.00027 -0.00112 -0.00063
Rb2 0.00055 -0.00099 0.00172
Rb3 0.00075 0.00384 -0.00217
Rb4 -0.00195 0.00385 -0.00443
Cs1 0.00077 0.00212 0.00193
Cs2 0.00011 -0.00223 -0.00082
Cs3 -0.00050 0.00398 0.00062
Cs4 0.00108 0.00034 0.00041
Tl1 -0.00373 -0.00254 0.00097
Tl2 0.00063 -0.00252 -0.00094
Tl3 -0.00035 -0.00008 -0.00012
Tl4 -0.01591 0.00300 0.00073

Co2 moved by 0.00460 -0.01428 0.00002; energy -128232.609771
Cl1 -0.00019 -0.01645 0.02486
Cl2 -0.03315 -0.05255 0.00560
Cl3 0.01809 -0.04238 -0.02520
Cl4 -0.00096 0.00231 0.00148
Cl5 -0.00054 -0.00132 0.00062
Cl6 0.00226 0.00436 -0.00092
Cl7 -0.00047 0.00143 0.00004
Cl8 0.04572 -0.01318 0.01588
Cl9 -0.00235 -0.00176 0.00094
Cl10 0.00040 0.00225 -0.00052
Cl11 0.00007 0.00093 -0.00071
Cl12 0.00077 -0.00022 -0.00036
Cl13 -0.00031 0.00110 -0.00056
Cl14 -0.00224 -0.00213 -0.00026
Cl15 0.00074 -0.00063 -0.00209
Cl16 0.00049 0.00066 -0.00227
Cl17 -0.00244 0.00072 0.00073
Cl18 0.00178 0.00138 0.00168
Cl19 -0.00028 0.00019 -0.00117
Cl20 0.00083 0.00038 -0.00133
Cl21 0.00031 0.00040 -0.00001
Cl22 -0.00262 -0.00294 -0.00177
Cl23 -0.00094 0.00071 0.00083
Cl24 -0.00091 0.00301 0.00079
Co1 0.00240 -0.00385 -0.00263
Co2 -0.03850 0.13064 -0.02601
Co3 -0.00047 -0.00502 0.00118
Co4 -0.00001 0.00242 0.00155
Rb1 0.00178 0.00099 0.00163
Rb2 -0.00012 0.00140 -0.00016
Rb3 0.00046 -0.00438 0.00207
Rb4 0.00043 -0.00338 0.00215
Cs1 -0.00062 0.00067 -0.00298
Cs2 -0.00115 0.00083 0.00222
Cs3 -0.00036 -0.00315 -0.00087
Cs4 -0.00100 -0.00131 0.00015
Tl1 -0.00016 0.00167 0.00268
Tl2 -0.00015 0.00038 0.00100
Tl3 -0.00044 -0.00225 0.00108
Tl4 0.01385 -0.00195 0.00066

Co2 moved by -0.00284 -0.00775 0.01252; energy -128232.609698
Cl1 -0.00871 -0.03231 0.07263
Cl2 -0.03844 -0.05349 0.01077
Cl3 -0.00247 0.00137 0.00658
Cl4 -0.00067 0.00105 0.00182
Cl5 -0.00097 -0.00025 -0.00279
Cl6 0.00217 0.00412 -0.00110
Cl7 0.00012 0.00092 -0.00054
Cl8 0.01683 -0.00637 0.01261
Cl9 -0.00046 -0.00235 -0.00178
Cl10 0.00114 0.00453 -0.00106
Cl11 -0.00088 0.00004 -0.00094
Cl12 0.00042 -0.00118 -0.00113
Cl13 0.00009 0.00097 -0.00046
Cl14 -0.00261 -0.00198 -0.00102
Cl15 0.00018 -0.00036 -0.00188
Cl16 -0.00018 0.00047 -0.00330
Cl17 -0.00079 0.00052 0.00355
Cl18 0.00285 0.00057 0.00084
Cl19 0.00062 0.00016 -0.00119
Cl20 -0.00050 0.00134 -0.00195
Cl21 0.00038 0.00066 0.00056
Cl22 -0.00009 -0.00132 -0.00097
Cl23 -0.00041 -0.00084 -0.00076
Cl24 0.00061 -0.00048 -0.00017
Co1 0.00092 -0.00161 -0.00172
Co2 0.03313 0.09612 -0.10799
Co3 0.00029 -0.00498 0.00232
Co4 0.00083 0.00192 0.00130
Rb1 0.00162 0.00046 0.00123
Rb2 -0.00349 -0.00047 -0.00011
Rb3 0.00171 -0.00409 -0.00113
Rb4 0.00120 -0.00267 0.00147
Cs1 -0.00007 0.00231 0.00030
Cs2 -0.00240 -0.00116 0.00367
Cs3 -0.00020 -0.00202 -0.00133
Cs4 -0.00145 -0.00123 -0.00008
Tl1 0.00514 0.00127 0.00301
Tl2 -0.00170 0.00223 0.00592
Tl3 -0.00098 -0.00387 0.00376
Tl4 -0.00278 0.00200 0.00106

Co2 moved by 0.00284 0.00775 -0.01252; energy -128232.609760
Cl1 0.00966 0.03549 -0.07574
Cl2 0.03309 0.04791 -0.01228
Cl3 0.00413 -0.00363 -0.00731
Cl4 0.00044 -0.00006 -0.00063
Cl5 -0.00040 -0.00148 0.00518
Cl6 0.00088 0.00098 0.00092
Cl7 -0.00084 0.00119 0.00039
Cl8 -0.01448 0.00636 -0.01004
Cl9 -0.00071 0.00000 0.00069
Cl10 -0.00063 -0.00098 0.00087
Cl11 -0.00089 -0.00055 -0.00079
Cl12 0.00064 0.00043 -0.00044
Cl13 0.00014 0.00043 0.00127
Cl14 -0.00163 -0.00359 0.00100
Cl15 0.00128 -0.00166 -0.00202
Cl16 0.00084 0.00095 -0.00049
Cl17 -0.00051 -0.00030 0.00033
Cl18 0.00160 0.00317 0.00005
Cl19 0.00022 0.00048 -0.00117
Cl20 0.00296 -0.00085 0.00057
Cl21 -0.00066 -0.00109 -0.00007
Cl22 -0.00038 0.00199 -0.00131
Cl23 -0.00047 0.00268 -0.00137
Cl24 -0.00050 -0.00048 0.00092
Co1 0.00156 -0.00500 0.00079
Co2 -0.03297 -0.08867 0.11237
Co3 0.00143 -0.00271 -0.00008
Co4 -0.00143 0.00459 -0.00077
Rb1 0.00043 -0.00058 -0.00024
Rb2 0.00396 0.00088 0.00167
Rb3 -0.00050 0.00353 0.00106
Rb4 -0.00270 0.00313 -0.00377
Cs1 0.00021 0.00048 -0.00136
Cs2 0.00133 -0.00024 -0.00226
Cs3 -0.00066 0.00286 0.00108
Cs4 0.00153 0.00027 0.00065
Tl1 -0.00907 -0.00213 0.00063
Tl2 0.00218 -0.00437 -0.00587
Tl3 0.00018 0.00153 -0.00275
Tl4 0.00077 -0.00097 0.00032

Co3 moved by 0.01500 -0.00004 0.00000; energy -128232.609587
Cl1 0.00067 -0.00004 0.00122
Cl2 -0.00261 -0.00324 0.00005
Cl3 -0.00044 -0.00197 -0.00055
Cl4 -0.00118 0.00141 -0.00073
Cl5 -0.00080 -0.00141 0.00128
Cl6 0.04383 0.05051 -0.00465
Cl7 -0.00028 0.00092 -0.00064
Cl8 0.00169 0.00020 0.00143
Cl9 -0.00169 -0.00105 -0.00088
Cl10 -0.00032 0.00066 -0.00082
Cl11 0.09529 -0.01403 0.03045
Cl12 0.00092 -0.00012 -0.00062
Cl13 0.00036 0.00224 0.00095
Cl14 -0.00252 -0.00220 0.00127
Cl15 0.00088 -0.00067 -0.00168
Cl16 0.00762 0.00298 -0.00638
Cl17 -0.00161 0.00031 0.00245
Cl18 0.00167 0.00243 0.00034
Cl19 0.01525 -0.01928 -0.01502
Cl20 0.00199 0.00036 -0.00056
Cl21 0.00046 -0.00003 -0.00078
Cl22 -0.00087 0.00124 -0.00085
Cl23 -0.00018 0.00116 -0.00127
Cl24 -0.00290 -0.00086 0.00029
Co1 0.00128 -0.00388 0.00081
Co2 -0.00052 0.00524 -0.00122
Co3 -0.16491 -0.02046 -0.00802
Co4 -0.00067 0.00192 -0.00126
Rb1 0.00011 -0.00088 0.00156
Rb2 -0.00013 -0.00019 -0.00061
Rb3 0.00231 0.00109 0.00283
Rb4 0.00181 0.00002 -0.00121
Cs1 0.00319 0.00412 -0.00357
Cs2 -0.00101 0.00104 0.00165
Cs3 0.00092 0.00095 -0.00279
Cs4 -0.00248 -0.00335 0.00131
Tl1 -0.00208 -0.00051 0.00080
Tl2 0.00100 -0.00255 0.00398
Tl3 -0.00009 -0.00063 0.00153
Tl4 0.00606 -0.00146 -0.00011

Co3 moved by -0.01500 0.00004 0.00000; energy -128232.609533
Cl1 -0.00016 0.00087 0.00203
Cl2 -0.00102 -0.00024 -0.00129
Cl3 0.00190 0.00000 0.00012
Cl4 0.00095 -0.00041 0.00193
Cl5 -0.00056 -0.00031 0.00119
Cl6 -0.03974 -0.04307 0.00424
Cl7 -0.00044 0.00121 0.00051
Cl8 0.00114 -0.00042 0.00151
Cl9 0.00054 -0.00130 -0.00021
Cl10 0.00082 0.00287 0.00063
Cl11 -0.10387 0.01472 -0.03515
Cl12 0.00014 -0.00061 -0.00094
Cl13 -0.00014 -0.00085 -0.00016
Cl14 -0.00172 -0.00337 -0.00131
Cl15 0.00058 -0.00135 -0.00223
Cl16 -0.00687 -0.00133 0.00201
Cl17 0.00032 -0.00008 0.00143
Cl18 0.00277 0.00131 0.00055
Cl19 -0.01427 0.01926 0.01224
Cl20 0.00047 0.00014 -0.00081
Cl21 -0.00074 -0.00040 0.00128
Cl22 0.00040 -0.00059 -0.00144
Cl23 -0.00069 0.00067 -0.00088
Cl24 0.00300 -0.00010 0.00048
Co1 0.00120 -0.00275 -0.00175
Co2 -0.00084 0.00236 -0.00173
Co3 0.17227 0.00971 0.01445
Co4 0.00007 0.00460 0.00180
Rb1 0.00193 0.00078 -0.00056
Rb2 0.00057 0.00061 0.00216
Rb3 -0.00110 -0.00166 -0.00292
Rb4 -0.00334 0.00048 -0.00110
Cs1 -0.00307 -0.00136 0.00255
Cs2 -0.00003 -0.00245 -0.00024
Cs3 -0.00177 -0.00011 0.00253
Cs4 0.00257 0.00238 -0.00075
Tl1 -0.00183 -0.00035 0.00282
Tl2 -0.00054 0.00039 -0.00390
Tl3 -0.00070 -0.00170 -0.00055
Tl4 -0.00819 0.00246 0.00146

Co3 moved by -0.00460 0.01428 -0.00002; energy -128232.609789
Cl1 0.00014 0.00046 0.00192
Cl2 -0.00255 -0.00350 0.00021
Cl3 0.00142 -0.00089 -0.00024
Cl4 0.00030 0.00016 0.00143
Cl5 -0.00111 -0.00143 0.00146
Cl6 0.03319 0.05156 -0.00427
Cl7 -0.00041 0.00077 0.00006
Cl8 0.00042 -0.00134 0.00131
Cl9 0.00126 -0.00184 0.00063
Cl10 -0.00006 0.00133 -0.00064
Cl11 -0.04443 0.01241 -0.01566
Cl12 0.00038 -0.00058 -0.00034
Cl13 0.00098 -0.00095 -0.00042
Cl14 -0.00177 -0.00230 -0.00115
Cl15 0.00083 -0.00138 -0.00205
Cl16 0.00033 0.01713 -0.02513
Cl17 0.00121 0.00064 0.00041
Cl18 0.00240 0.00122 0.00073
Cl19 -0.01558 0.04228 0.02513
Cl20 0.00174 0.00050 -0.00252
Cl21 -0.00029 0.00033 0.00033
Cl22 0.00078 -0.00314 -0.00151
Cl23 -0.00005 0.00082 -0.00047
Cl24 0.00225 0.00289 0.00107
Co1 0.00088 -0.00260 -0.00167
Co2 0.00066 0.00499 -0.00152
Co3 0.03653 -0.12860 0.02282
Co4 -0.00143 0.00372 0.00239
Rb1 0.00125 0.00401 -0.00162
Rb2 0.00090 0.00112 0.00323
Rb3 -0.00016 -0.00130 -0.00115
Rb4 0.00036 0.00106 -0.00112
Cs1 0.00044 0.00030 0.00031
Cs2 -0.00068 0.00280 0.00137
Cs3 0.00010 -0.00117 -0.00166
Cs4 -0.00104 0.00317 -0.00308
Tl1 -0.00149 -0.00188 0.00099
Tl2 -0.00159 -0.00337 -0.00061
Tl3 -0.00031 -0.00020 0.00038
Tl4 -0.01579 0.00280 0.00063

Co3 moved by 0.00460 -0.01428 0.00002; energy -128232.609894
Cl1 0.00038 0.00036 0.00135
Cl2 -0.00108 0.00002 -0.00145
Cl3 0.00003 -0.00109 -0.00019
Cl4 -0.00053 0.00085 -0.00024
Cl5 -0.00024 -0.00029 0.00100
Cl6 -0.02836 -0.04517 0.00392
Cl7 -0.00030 0.00137 -0.00020
Cl8 0.00241 0.00112 0.00165
Cl9 -0.00243 -0.00052 -0.00172
Cl10 0.00056 0.00220 0.00045
Cl11 0.04183 -0.01336 0.01361
Cl12 0.00068 -0.00015 -0.00121
Cl13 -0.00073 0.00233 0.00121
Cl14 -0.00246 -0.00326 0.00111
Cl15 0.00063 -0.00065 -0.00188
Cl16 0.00021 -0.01548 0.02157
Cl17 -0.00251 -0.00041 0.00346
Cl18 0.00204 0.00252 0.00016
Cl19 0.01830 -0.04449 -0.02985
Cl20 0.00072 0.00000 0.00113
Cl21 0.00002 -0.00075 0.00017
Cl22 -0.00126 0.00378 -0.00078
Cl23 -0.00083 0.00099 -0.00169
Cl24 -0.00214 -0.00387 -0.00031
Co1 0.00162 -0.00403 0.00073
Co2 -0.00204 0.00262 -0.00143
Co3 -0.03750 0.12271 -0.01790
Co4 0.00079 0.00280 -0.00183
Rb1 0.00080 -0.00417 0.00265
Rb2 -0.00046 -0.00070 -0.00168
Rb3 0.00137 0.00073 0.00108
Rb4 -0.00190 -0.00057 -0.00119
Cs1 -0.00028 0.00250 -0.00137
Cs2 -0.00035 -0.00419 0.00004
Cs3 -0.00096 0.00201 0.00141
Cs4 0.00111 -0.00412 0.00361
Tl1 -0.00242 0.00102 0.00264
Tl2 0.00205 0.00123 0.00066
Tl3 -0.00049 -0.00214 0.00060
Tl4 0.01373 -0.00176 0.00072

Co3 moved by -0.00284 -0.00775 0.01252; energy -128232.609768
Cl1 -0.00028 0.00016 0.00027
Cl2 -0.00122 -0.00024 -0.00157
Cl3 0.00092 -0.00115 -0.00019
Cl4 -0.00011 0.00077 -0.00031
Cl5 -0.00023 -0.00011 0.00163
Cl6 -0.03308 -0.04430 0.00952
Cl7 -0.00082 0.00169 0.00000
Cl8 0.00138 0.00011 0.00141
Cl9 -0.00068 -0.00078 0.00118
Cl10 0.00026 0.00107 -0.00029
Cl11 0.01582 -0.00672 0.01130
Cl12 0.00135 0.00206 -0.00166
Cl13 -0.00038 0.00116 0.00154
Cl14 -0.00160 -0.00395 0.00027
Cl15 0.00118 -0.00110 -0.00240
Cl16 -0.00763 -0.03382 0.07690
Cl17 -0.00045 -0.00109 0.00062
Cl18 0.00170 0.00265 -0.00065
Cl19 -0.00291 0.00361 0.00663
Cl20 0.00127 -0.00151 -0.00040
Cl21 -0.00032 0.00035 -0.00300
Cl22 0.00040 0.00034 -0.00163
Cl23 -0.00222 0.00202 -0.00234
Cl24 0.00032 -0.00228 0.00056
Co1 0.00243 -0.00452 0.00064
Co2 -0.00121 0.00268 -0.00026
Co3 0.03069 0.08480 -0.11376
Co4 -0.00069 0.00485 -0.00092
Rb1 0.00194 -0.00384 -0.00058
Rb2 0.00011 0.00097 0.00154
Rb3 0.00116 0.00023 0.00076
Rb4 -0.00222 -0.00054 -0.00140
Cs1 -0.00354 0.00057 -0.00136
Cs2 -0.00018 -0.00306 -0.00043
Cs3 -0.00228 -0.00010 0.00294
Cs4 0.00184 -0.00351 0.00300
Tl1 -0.00404 0.00288 0.00737
Tl2 0.00736 0.00112 0.00115
Tl3 -0.00098 -0.00369 0.00311
Tl4 -0.00305 0.00221 0.00083

Co3 moved by 0.00284 0.00775 -0.01252; energy -128232.609716
Cl1 0.00078 0.00066 0.00299
Cl2 -0.00241 -0.00323 0.00033
Cl3 0.00054 -0.00083 -0.00023
Cl4 -0.00012 0.00023 0.00150
Cl5 -0.00112 -0.00160 0.00084
Cl6 0.03771 0.05122 -0.00932
Cl7 0.00011 0.00044 -0.00014
Cl8 0.00145 -0.00034 0.00154
Cl9 -0.00048 -0.00157 -0.00227
Cl10 0.00025 0.00247 0.00010
Cl11 -0.01715 0.00598 -0.01266
Cl12 -0.00029 -0.00280 0.00010
Cl13 0.00060 0.00025 -0.00075
Cl14 -0.00264 -0.00162 -0.00031
Cl15 0.00027 -0.00092 -0.00151
Cl16 0.00797 0.03297 -0.07427
Cl17 -0.00085 0.00131 0.00326
Cl18 0.00274 0.00109 0.00154
Cl19 0.00357 -0.00269 -0.00868
Cl20 0.00119 0.00200 -0.00097
Cl21 0.00006 -0.00077 0.00355
Cl22 -0.00088 0.00031 -0.00065
Cl23 0.00134 -0.00019 0.00019
Cl24 -0.00021 0.00131 0.00020
Co1 0.00006 -0.00211 -0.00157
Co2 -0.00016 0.00493 -0.00268
Co3 -0.03046 -0.09212 0.10853
Co4 0.00008 0.00166 0.00146
Rb1 0.00011 0.00369 0.00158
Rb2 0.00033 -0.00055 0.00002
Rb3 0.00005 -0.00080 -0.00083
Rb4 0.00070 0.00103 -0.00091
Cs1 0.00366 0.00221 0.00030
Cs2 -0.00086 0.00166 0.00184
Cs3 0.00144 0.00094 -0.00320
Cs4 -0.00178 0.00258 -0.00245
Tl1 0.00013 -0.00373 -0.00372
Tl2 -0.00686 -0.00326 -0.00110
Tl3 0.00019 0.00137 -0.00218
Tl4 0.00094 -0.00116 0.00053

Co4 moved by 0.01500 -0.00004 0.00000; energy -128232.609632
Cl1 -0.00025 0.00163 0.00055
Cl2 -0.00215 -0.00129 -0.00062
Cl3 0.00082 -0.00116 -0.00073
Cl4 0.00009 0.00017 0.00054
Cl5 -0.00182 -0.00061 0.00087
Cl6 0.00085 0.00318 0.00104
Cl7 -0.00152 0.00016 -0.00035
Cl8 0.00134 -0.00024 0.00131
Cl9 -0.00065 -0.00155 -0.00053
Cl10 -0.00277 0.00156 -0.00005
Cl11 -0.00017 -0.00011 -0.00078
Cl12 -0.00009 0.00089 -0.00034
Cl13 0.00746 0.00228 -0.00303
Cl14 0.03589 0.03940 -0.00744
Cl15 0.01691 -0.02354 -0.01543
Cl16 0.00013 0.00198 -0.00147
Cl17 0.00008 0.00010 0.00109
Cl18 0.00137 0.00067 0.00080
Cl19 0.00063 0.00054 -0.00101
Cl20 0.09602 -0.01311 0.02779
Cl21 -0.00113 -0.00003 0.00080
Cl22 0.00019 0.00059 -0.00124
Cl23 -0.00013 0.00134 -0.00109
Cl24 -0.00038 -0.00140 -0.00009
Co1 0.00122 -0.00208 -0.00030
Co2 -0.00066 0.00350 -0.00029
Co3 0.00048 -0.00515 -0.00023
Co4 -0.15958 -0.00128 -0.00672
Rb1 0.00022 -0.00098 0.00175
Rb2 0.00149 0.00079 -0.00148
Rb3 0.00191 0.00092 0.00242
Rb4 0.00135 -0.00014 0.00237
Cs1 -0.00022 0.00289 0.00034
Cs2 0.00259 0.00204 -0.00217
Cs3 -0.00085 -0.00002 -0.00164
Cs4 -0.00001 -0.00070 -0.00041
Tl1 -0.00726 -0.00712 0.00459
Tl2 0.00233 -0.00164 0.00000
Tl3 0.00696 -0.00358 -0.00039
Tl4 -0.00071 0.00107 0.00156

Co4 moved by -0.01500 0.00004 0.00000; energy -128232.609668
Cl1 0.00076 -0.00081 0.00271
Cl2 -0.00148 -0.00219 -0.00061
Cl3 0.00064 -0.00082 0.00030
Cl4 -0.00033 0.00083 0.00066
Cl5 0.00046 -0.00112 0.00159
Cl6 0.00220 0.00195 -0.00121
Cl7 0.00080 0.00196 0.00020
Cl8 0.00147 0.00001 0.00163
Cl9 -0.00051 -0.00080 -0.00057
Cl10 0.00329 0.00196 -0.00015
Cl11 -0.00160 -0.00042 -0.00095
Cl12 0.00114 -0.00159 -0.00122
Cl13 -0.00733 -0.00111 0.00454
Cl14 -0.04081 -0.04694 0.00779
Cl15 -0.01562 0.02232 0.01199
Cl16 0.00053 -0.00057 -0.00232
Cl17 -0.00137 0.00012 0.00280
Cl18 0.00307 0.00305 0.00009
Cl19 0.00022 0.00011 -0.00134
Cl20 -0.08730 0.01219 -0.02652
Cl21 0.00085 -0.00040 -0.00031
Cl22 -0.00066 0.00008 -0.00104
Cl23 -0.00075 0.00048 -0.00106
Cl24 0.00049 0.00044 0.00085
Co1 0.00126 -0.00454 -0.00063
Co2 -0.00070 0.00410 -0.00264
Co3 0.00123 -0.00256 0.00246
Co4 0.15359 0.01056 0.00309
Rb1 0.00183 0.00084 -0.00075
Rb2 -0.00105 -0.00039 0.00304
Rb3 -0.00068 -0.00149 -0.00249
Rb4 -0.00288 0.00064 -0.00473
Cs1 0.00036 -0.00009 -0.00139
Cs2 -0.00360 -0.00341 0.00354
Cs3 -0.00001 0.00086 0.00137
Cs4 0.00008 -0.00027 0.00098
Tl1 0.00332 0.00626 -0.00095
Tl2 -0.00184 -0.00051 0.00006
Tl3 -0.00770 0.00129 0.00138
Tl4 -0.00136 -0.00004 -0.00020

Co4 moved by -0.00460 0.01428 -0.00002; energy -128232.609781
Cl1 0.00152 0.00024 0.00265
Cl2 -0.00166 -0.00252 -0.00012
Cl3 0.00074 -0.00128 0.00004
Cl4 -0.00037 0.00048 0.00086
Cl5 0.00132 -0.00166 0.00216
Cl6 0.00211 0.00300 -0.00109
Cl7 0.00029 0.00104 -0.00021
Cl8 0.00188 -0.00047 0.00242
Cl9 -0.00100 -0.00182 -0.00037
Cl10 0.00236 0.00500 0.00039
Cl11 -0.00050 -0.00034 -0.00245
Cl12 0.00170 -0.00412 -0.00141
Cl13 -0.00082 0.01603 -0.02625
Cl14 0.02861 0.04771 -0.00811
Cl15 -0.02044 0.05152 0.02629
Cl16 0.00109 -0.00074 -0.00285
Cl17 -0.00094 0.00077 0.00267
Cl18 0.00140 -0.00004 0.00111
Cl19 0.00039 -0.00002 -0.00130
Cl20 -0.04145 0.01355 -0.01396
Cl21 0.00182 0.00028 -0.00130
Cl22 -0.00050 -0.00008 -0.00057
Cl23 -0.00135 -0.00073 -0.00102
Cl24 -0.00021 -0.00059 0.00009
Co1 0.00247 -0.00190 -0.00046
Co2 -0.00125 0.00455 -0.00308
Co3 -0.00029 -0.00340 0.00309
Co4 0.04317 -0.13602 0.02689
Rb1 0.00120 0.00404 -0.00195
Rb2 0.00099 -0.00111 -0.00083
Rb3 -0.00002 -0.00137 -0.00098
Rb4 -0.00177 -0.00184 -0.00148
Cs1 0.00002 0.00481 0.00021
Cs2 0.00022 -0.00180 0.00134
Cs3 0.00027 0.00133 0.00266
Cs4 0.00022 -0.00035 -0.00016
Tl1 -0.00519 0.00553 -0.00381
Tl2 0.00078 0.00016 0.00000
Tl3 -0.01599 0.00078 0.00101
Tl4 -0.00081 0.00137 -0.00010

Co4 moved by 0.00460 -0.01428 0.00002; energy -128232.609699
Cl1 -0.00103 0.00058 0.00062
Cl2 -0.00199 -0.00095 -0.00111
Cl3 0.00072 -0.00070 -0.00047
Cl4 0.00015 0.00051 0.00034
Cl5 -0.00267 -0.00006 0.00029
Cl6 0.00095 0.00210 0.00090
Cl7 -0.00102 0.00108 0.00007
Cl8 0.00094 0.00024 0.00051
Cl9 -0.00017 -0.00053 -0.00073
Cl10 -0.00186 -0.00148 -0.00058
Cl11 -0.00128 -0.00017 0.00075
Cl12 -0.00064 0.00342 -0.00014
Cl13 0.00114 -0.01493 0.02690
Cl14 -0.03473 -0.05483 0.00853
Cl15 0.01968 -0.05004 -0.02780
Cl16 -0.00045 0.00216 -0.00094
Cl17 -0.00036 -0.00055 0.00123
Cl18 0.00305 0.00376 -0.00022
Cl19 0.00044 0.00066 -0.00105
Cl20 0.04498 -0.01275 0.01294
Cl21 -0.00209 -0.00072 0.00180
Cl22 0.00002 0.00076 -0.00172
Cl23 0.00047 0.00257 -0.00111
Cl24 0.00032 -0.00039 0.00067
Co1 0.00002 -0.00471 -0.00047
Co2 -0.00010 0.00307 0.00014
Co3 0.00202 -0.00430 -0.00086
Co4 -0.04084 0.14056 -0.02951
Rb1 0.00085 -0.00413 0.00294
Rb2 -0.00054 0.00153 0.00238
Rb3 0.00123 0.00079 0.00089
Rb4 0.00027 0.00233 -0.00082
Cs1 0.00012 -0.00202 -0.00126
Cs2 -0.00127 0.00039 0.00008
Cs3 -0.00113 -0.00049 -0.00291
Cs4 -0.00014 -0.00062 0.00073
Tl1 0.00129 -0.00641 0.00751
Tl2 -0.00028 -0.00230 0.00006
Tl3 0.01519 -0.00310 -0.00003
Tl4 -0.00125 -0.00033 0.00146

Co4 moved by -0.00284 -0.00775 0.01252; energy -128232.609599
Cl1 -0.00066 0.00026 0.00070
Cl2 -0.00193 -0.00125 -0.00151
Cl3 0.00020 -0.00038 -0.00029
Cl4 -0.00046 0.00028 -0.00075
Cl5 -0.00085 -0.00049 0.00270
Cl6 0.00214 0.00144 0.00015
Cl7 -0.00014 0.00102 0.00013
Cl8 -0.00032 0.00109 0.00000
Cl9 -0.00014 -0.00022 -0.00014
Cl10 0.00054 -0.00005 0.00030
Cl11 -0.00074 -0.00196 -0.00067
Cl12 0.00101 0.00017 -0.00116
Cl13 -0.00442 -0.03069 0.08621
Cl14 -0.04190 -0.05819 0.01463
Cl15 -0.00218 -0.00049 0.00361
Cl16 0.00004 0.00123 -0.00045
Cl17 -0.00096 0.00068 -0.00227
Cl18 0.00291 0.00339 -0.00039
Cl19 0.00102 0.00026 -0.00165
Cl20 0.01783 -0.00663 0.01057
Cl21 -0.00029 -0.00073 -0.00022
Cl22 0.00085 0.00328 -0.00214
Cl23 -0.00042 0.00148 -0.00119
Cl24 -0.00011 -0.00140 -0.00010
Co1 0.00074 -0.00455 0.00054
Co2 0.00083 0.00278 -0.00016
Co3 0.00035 -0.00219 -0.00006
Co4 0.02949 0.10414 -0.12163
Rb1 0.00205 -0.00454 -0.00027
Rb2 -0.00148 -0.00026 0.00353
Rb3 0.00119 0.00031 0.00063
Rb4 0.00323 0.00237 -0.00136
Cs1 0.00032 -0.00096 -0.00178
Cs2 -0.00510 -0.00182 0.00012
Cs3 -0.00059 0.00117 0.00043
Cs4 -0.00146 0.00019 0.00415
Tl1 0.00278 -0.00470 0.00561
Tl2 -0.00080 -0.00208 -0.00023
Tl3 -0.00069 0.00008 0.00013
Tl4 -0.00188 -0.00205 0.00426

Co4 moved by 0.00284 0.00775 -0.01252; energy -128232.609612
Cl1 0.00116 0.00056 0.00257
Cl2 -0.00171 -0.00223 0.00028
Cl3 0.00126 -0.00159 -0.00014
Cl4 0.00023 0.00071 0.00195
Cl5 -0.00051 -0.00123 -0.00024
Cl6 0.00091 0.00368 -0.00034
Cl7 -0.00059 0.00110 -0.00028
Cl8 0.00315 -0.00132 0.00294
Cl9 -0.00102 -0.00214 -0.00097
Cl10 -0.00004 0.00358 -0.00049
Cl11 -0.00104 0.00145 -0.00105
Cl12 0.00005 -0.00089 -0.00039
Cl13 0.00480 0.03433 -0.09243
Cl14 0.03571 0.05009 -0.01475
Cl15 0.00388 -0.00194 -0.00780
Cl16 0.00062 0.00018 -0.00335
Cl17 -0.00035 -0.00046 0.00609
Cl18 0.00154 0.00033 0.00128
Cl19 -0.00018 0.00038 -0.00071
Cl20 -0.01570 0.00734 -0.01229
Cl21 0.00001 0.00030 0.00071
Cl22 -0.00133 -0.00260 -0.00014
Cl23 -0.00046 0.00036 -0.00094
Cl24 0.00021 0.00041 0.00085
Co1 0.00174 -0.00207 -0.00148
Co2 -0.00219 0.00483 -0.00279
Co3 0.00137 -0.00549 0.00231
Co4 -0.02827 -0.09711 0.12991
Rb1 -0.00002 0.00445 0.00128
Rb2 0.00191 0.00067 -0.00197
Rb3 0.00003 -0.00088 -0.00073
Rb4 -0.00477 -0.00189 -0.00094
Cs1 -0.00018 0.00376 0.00074
Cs2 0.00409 0.00042 0.00129
Cs3 -0.00027 -0.00032 -0.00070
Cs4 0.00153 -0.00115 -0.00360
Tl1 -0.00665 0.00381 -0.00197
Tl2 0.00129 -0.00006 0.00029
Tl3 -0.00005 -0.00242 0.00084
Tl4 -0.00019 0.00309 -0.00284

Rb1 moved by 0.01500 -0.00004 0.00000; energy -128232.610629
Cl1 0.00020 0.00036 0.00106
Cl2 -0.00231 -0.00192 -0.00070
Cl3 -0.00104 -0.00042 -0.00006
Cl4 -0.00023 0.00047 0.00034
Cl5 0.00825 0.00146 0.00324
Cl6 0.00159 0.00261 -0.00008
Cl7 -0.00195 0.00161 0.00011
Cl8 0.00182 0.00045 0.00209
Cl9 0.00868 0.00125 0.00141
Cl10 -0.00027 0.00035 0.00008
Cl11 -0.00079 0.00003 -0.00101
Cl12 0.00019 -0.00006 0.00089
Cl13 0.00139 -0.00060 -0.00028
Cl14 -0.00198 -0.00271 -0.00003
Cl15 0.00216 -0.00099 -0.00271
Cl16 0.00147 -0.00018 -0.00231
Cl17 -0.00078 -0.00006 0.00237
Cl18 0.00183 0.00172 0.00037
Cl19 0.00186 0.00044 -0.00191
Cl20 0.00127 0.00053 -0.00081
Cl21 -0.00020 -0.00037 0.00050
Cl22 -0.00051 0.00041 0.00031
Cl23 -0.00049 0.00073 -0.00131
Cl24 -0.00047 -0.00164 0.00059
Co1 0.00258 -0.00355 0.00030
Co2 0.00099 0.00356 -0.00053
Co3 -0.00004 -0.00393 0.00198
Co4 -0.00113 0.00319 0.00129
Rb1 -0.02699 -0.00659 0.00185
Rb2 -0.00025 0.00024 0.00064
Rb3 0.00090 -0.00033 -0.00008
Rb4 -0.00069 0.00159 -0.00072
Cs1 0.00222 0.00010 -0.00058
Cs2 0.00189 -0.00203 0.00076
Cs3 -0.00081 0.00050 -0.00034
Cs4 0.00013 -0.00091 -0.00017
Tl1 -0.00182 -0.00084 0.00140
Tl2 0.00000 0.00071 0.00071
Tl3 0.00164 0.00151 -0.00451
Tl4 0.00168 0.00334 -0.00417

Rb1 moved by -0.01500 0.00004 0.00000; energy -128232.610599
Cl1 0.00034 0.00046 0.00220
Cl2 -0.00131 -0.00156 -0.00055
Cl3 0.00248 -0.00157 -0.00039
Cl4 -0.00003 0.00054 0.00085
Cl5 -0.01025 -0.00341 -0.00077
Cl6 0.00144 0.00253 -0.00008
Cl7 0.00125 0.00055 -0.00023
Cl8 0.00097 -0.00067 0.00085
Cl9 -0.00923 -0.00336 -0.00248
Cl10 0.00078 0.00319 -0.00028
Cl11 -0.00098 -0.00059 -0.00076
Cl12 0.00086 -0.00067 -0.00245
Cl13 -0.00115 0.00198 0.00108
Cl14 -0.00223 -0.00287 0.00000
Cl15 -0.00073 -0.00103 -0.00125
Cl16 -0.00083 0.00160 -0.00148
Cl17 -0.00052 0.00028 0.00152
Cl18 0.00258 0.00202 0.00053
Cl19 -0.00098 0.00021 -0.00040
Cl20 0.00119 0.00000 -0.00053
Cl21 -0.00007 -0.00005 -0.00001
Cl22 0.00005 0.00026 -0.00260
Cl23 -0.00036 0.00107 -0.00086
Cl24 0.00058 0.00066 0.00017
Co1 -0.00006 -0.00309 -0.00123
Co2 -0.00237 0.00406 -0.00242
Co3 0.00179 -0.00380 0.00025
Co4 0.00047 0.00336 -0.00075
Rb1 0.02905 0.00648 -0.00083
Rb2 0.00069 0.00018 0.00091
Rb3 0.00032 -0.00025 -0.00001
Rb4 -0.00083 -0.00109 -0.00159
Cs1 -0.00208 0.00270 -0.00047
Cs2 -0.00292 0.00061 0.00064
Cs3 -0.00005 0.00034 0.00008
Cs4 -0.00004 -0.00007 0.00074
Tl1 -0.00209 -0.00001 0.00222
Tl2 0.00047 -0.00287 -0.00064
Tl3 -0.00243 -0.00387 0.00553
Tl4 -0.00375 -0.00227 0.00549

Rb1 moved by -0.00460 0.01428 -0.00002; energy -128232.610633
Cl1 0.00021 0.00037 0.00116
Cl2 -0.00190 -0.00178 -0.00089
Cl3 0.00090 -0.00065 -0.00002
Cl4 -0.00023 0.00049 0.00023
Cl5 -0.00117 -0.00037 0.00136
Cl6 0.00103 0.00108 0.00017
Cl7 -0.00019 0.00141 0.00017
Cl8 0.00099 0.00119 0.00197
Cl9 -0.00091 -0.00064 -0.00039
Cl10 -0.00005 0.00145 -0.00001
Cl11 0.00005 -0.00129 -0.00019
Cl12 0.00093 0.00100 -0.00128
Cl13 -0.00119 0.00599 0.00247
Cl14 -0.00249 -0.00433 0.00045
Cl15 -0.00023 0.00258 -0.00475
Cl16 -0.00126 0.00485 -0.00084
Cl17 -0.00078 0.00015 0.00234
Cl18 0.00196 0.00192 0.00005
Cl19 -0.00036 0.00413 -0.00397
Cl20 0.00210 -0.00086 0.00019
Cl21 -0.00036 -0.00017 0.00078
Cl22 0.00018 0.00208 -0.00150
Cl23 -0.00107 0.00188 -0.00108
Cl24 -0.00024 -0.00079 0.00046
Co1 0.00198 -0.00391 -0.00023
Co2 0.00013 0.00327 -0.00124
Co3 0.00037 0.00001 -0.00126
Co4 -0.00094 0.00708 -0.00298
Rb1 0.00330 -0.02526 0.00584
Rb2 0.00031 0.00004 0.00036
Rb3 0.00049 -0.00027 -0.00044
Rb4 0.00049 0.00138 -0.00065
Cs1 -0.00165 0.00182 -0.00022
Cs2 -0.00251 -0.00031 0.00087
Cs3 -0.00035 0.00034 -0.00064
Cs4 -0.00032 0.00006 0.00110
Tl1 -0.00250 0.00069 0.00281
Tl2 0.00199 -0.00001 0.00097
Tl3 0.00201 -0.00294 -0.00067
Tl4 0.00127 -0.00167 -0.00049

Rb1 moved by 0.00460 -0.01428 0.00002; energy -128232.610644
Cl1 0.00032 0.00044 0.00210
Cl2 -0.00172 -0.00171 -0.00036
Cl3 0.00054 -0.00134 -0.00043
Cl4 -0.00003 0.00053 0.00097
Cl5 -0.00014 -0.00134 0.00111
Cl6 0.00199 0.00404 -0.00033
Cl7 -0.00051 0.00075 -0.00028
Cl8 0.00181 -0.00138 0.00101
Cl9 -0.00030 -0.00172 -0.00073
Cl10 0.00056 0.00207 -0.00019
Cl11 -0.00180 0.00073 -0.00156
Cl12 0.00013 -0.00171 -0.00027
Cl13 0.00155 -0.00512 -0.00179
Cl14 -0.00171 -0.00124 -0.00049
Cl15 0.00165 -0.00474 0.00096
Cl16 0.00181 -0.00303 -0.00283
Cl17 -0.00053 0.00007 0.00155
Cl18 0.00246 0.00183 0.00085
Cl19 0.00127 -0.00332 0.00150
Cl20 0.00035 0.00140 -0.00154
Cl21 0.00009 -0.00026 -0.00029
Cl22 -0.00065 -0.00143 -0.00079
Cl23 0.00020 -0.00008 -0.00110
Cl24 0.00035 -0.00018 0.00030
Co1 0.00054 -0.00273 -0.00071
Co2 -0.00151 0.00435 -0.00169
Co3 0.00138 -0.00770 0.00344
Co4 0.00029 -0.00058 0.00357
Rb1 -0.00130 0.02522 -0.00483
Rb2 0.00013 0.00037 0.00119
Rb3 0.00073 -0.00031 0.00035
Rb4 -0.00203 -0.00088 -0.00167
Cs1 0.00178 0.00096 -0.00083
Cs2 0.00149 -0.00108 0.00054
Cs3 -0.00050 0.00050 0.00038
Cs4 0.00041 -0.00103 -0.00055
Tl1 -0.00142 -0.00154 0.00083
Tl2 -0.00150 -0.00215 -0.00090
Tl3 -0.00280 0.00063 0.00161
Tl4 -0.00334 0.00269 0.00189

Rb1 moved by -0.00284 -0.00775 0.01252; energy -128232.610626
Cl1 0.00003 0.00047 0.00110
Cl2 -0.00204 -0.00230 -0.00065
Cl3 0.00085 -0.00107 -0.00020
Cl4 -0.00023 0.00054 0.00006
Cl5 -0.00359 -0.00212 0.00160
Cl6 0.00186 0.00367 -0.00003
Cl7 -0.00016 0.00094 -0.00013
Cl8 0.00104 0.00005 0.00351
Cl9 -0.00303 -0.00219 0.00003
Cl10 0.00081 0.00250 -0.00014
Cl11 -0.00163 0.00043 -0.00117
Cl12 0.00169 -0.00073 -0.00183
Cl13 0.00008 -0.00083 0.00125
Cl14 -0.00193 -0.00160 -0.00022
Cl15 0.00044 -0.00604 0.00447
Cl16 0.00038 -0.00010 -0.00077
Cl17 -0.00028 0.00055 0.00041
Cl18 0.00208 0.00132 0.00040
Cl19 0.00016 -0.00410 0.00431
Cl20 0.00053 0.00106 -0.00116
Cl21 0.00028 0.00031 -0.00116
Cl22 0.00089 0.00005 -0.00181
Cl23 -0.00125 0.00029 -0.00011
Cl24 0.00055 0.00025 0.00039
Co1 0.00237 -0.00304 0.00022
Co2 0.00076 0.00402 -0.00074
Co3 0.00234 -0.00751 0.00023
Co4 0.00134 -0.00061 0.00002
Rb1 0.01088 0.02104 -0.01642
Rb2 0.00025 -0.00008 0.00241
Rb3 0.00054 -0.00064 0.00055
Rb4 -0.00121 -0.00036 -0.00203
Cs1 -0.00002 0.00177 -0.00139
Cs2 -0.00049 -0.00034 -0.00019
Cs3 -0.00038 0.00013 0.00150
Cs4 0.00006 -0.00008 0.00060
Tl1 -0.00178 -0.00048 0.00214
Tl2 -0.00012 -0.00128 -0.00116
Tl3 -0.00565 -0.00272 0.00315
Tl4 -0.00640 -0.00119 0.00295

Rb1 moved by 0.00284 0.00775 -0.01252; energy -128232.610618
Cl1 0.00050 0.00035 0.00216
Cl2 -0.00157 -0.00119 -0.00060
Cl3 0.00059 -0.00093 -0.00025
Cl4 -0.00003 0.00047 0.00114
Cl5 0.00217 0.00039 0.00086
Cl6 0.00117 0.00146 -0.00014
Cl7 -0.00054 0.00121 0.00002
Cl8 0.00174 -0.00028 -0.00059
Cl9 0.00190 -0.00015 -0.00112
Cl10 -0.00030 0.00103 -0.00005
Cl11 -0.00012 -0.00099 -0.00060
Cl12 -0.00062 0.00000 0.00029
Cl13 0.00018 0.00220 -0.00045
Cl14 -0.00228 -0.00397 0.00019
Cl15 0.00093 0.00358 -0.00795
Cl16 0.00025 0.00151 -0.00303
Cl17 -0.00102 -0.00033 0.00348
Cl18 0.00234 0.00243 0.00050
Cl19 0.00080 0.00517 -0.00704
Cl20 0.00192 -0.00053 -0.00019
Cl21 -0.00054 -0.00074 0.00165
Cl22 -0.00136 0.00062 -0.00050
Cl23 0.00041 0.00151 -0.00203
Cl24 -0.00045 -0.00122 0.00036
Co1 0.00015 -0.00360 -0.00115
Co2 -0.00214 0.00361 -0.00220
Co3 -0.00061 -0.00018 0.00201
Co4 -0.00197 0.00712 0.00051
Rb1 -0.00882 -0.02111 0.01743
Rb2 0.00018 0.00050 -0.00087
Rb3 0.00067 0.00006 -0.00063
Rb4 -0.00032 0.00086 -0.00028
Cs1 0.00018 0.00101 0.00033
Cs2 -0.00057 -0.00105 0.00160
Cs3 -0.00047 0.00071 -0.00175
Cs4 0.00003 -0.00090 -0.00003
Tl1 -0.00213 -0.00037 0.00148
Tl2 0.00059 -0.00089 0.00122
Tl3 0.00479 0.00038 -0.00218
Tl4 0.00440 0.00223 -0.00158

Rb2 moved by 0.01500 -0.00004 0.00000; energy -128232.610676
Cl1 0.00280 0.00034 0.00212
Cl2 -0.00272 -0.00244 -0.00042
Cl3 -0.00139 -0.00010 0.00038
Cl4 -0.00015 0.00041 0.00060
Cl5 -0.00054 -0.00056 0.00125
Cl6 0.00137 0.00238 -0.00020
Cl7 -0.00074 0.00144 -0.00006
Cl8 0.00271 0.00077 0.00054
Cl9 -0.00066 -0.00161 -0.00129
Cl10 0.00120 0.00243 -0.00015
Cl11 -0.00075 -0.00011 -0.00055
Cl12 0.00075 0.00010 -0.00076
Cl13 0.00017 0.00051 0.00077
Cl14 -0.00084 -0.00323 -0.00233
Cl15 0.00146 -0.00187 -0.00168
Cl16 -0.00021 0.00071 -0.00177
Cl17 0.00280 0.00198 0.00068
Cl18 0.00284 0.00136 0.00009
Cl19 0.00170 0.00029 -0.00058
Cl20 0.00029 0.00011 -0.00061
Cl21 0.00103 -0.00170 -0.00027
Cl22 0.00035 -0.00042 -0.00128
Cl23 -0.00037 0.00047 -0.00116
Cl24 -0.00023 -0.00108 -0.00030
Co1 0.00097 -0.00348 -0.00035
Co2 0.00251 0.00519 -0.00433
Co3 0.00053 -0.00327 0.00126
Co4 0.00094 0.00448 -0.00072
Rb1 0.00055 -0.00012 0.00041
Rb2 -0.01993 -0.00075 0.00170
Rb3 0.00264 -0.00134 -0.00030
Rb4 -0.00097 0.00080 -0.00133
Cs1 0.00017 0.00092 -0.00068
Cs2 -0.00002 -0.00089 0.00100
Cs3 -0.00052 0.00137 -0.00006
Cs4 -0.00001 -0.00115 0.00019
Tl1 0.00212 -0.00138 0.00123
Tl2 0.00042 0.00045 0.00210
Tl3 -0.00190 -0.00285 0.00099
Tl4 0.00160 0.00184 0.00583

Rb2 moved by -0.01500 0.00004 0.00000; energy -128232.610669
Cl1 -0.00267 0.00038 0.00109
Cl2 -0.00090 -0.00104 -0.00084
Cl3 0.00283 -0.00190 -0.00085
Cl4 -0.00012 0.00060 0.00059
Cl5 -0.00082 -0.00116 0.00121
Cl6 0.00166 0.00276 0.00004
Cl7 0.00004 0.00071 -0.00006
Cl8 0.00007 -0.00100 0.00248
Cl9 -0.00050 -0.00074 0.00019
Cl10 -0.00072 0.00111 -0.00008
Cl11 -0.00101 -0.00044 -0.00122
Cl12 0.00031 -0.00083 -0.00080
Cl13 0.00008 0.00087 0.00002
Cl14 -0.00333 -0.00235 0.00220
Cl15 -0.00002 -0.00018 -0.00225
Cl16 0.00083 0.00071 -0.00201
Cl17 -0.00378 -0.00161 0.00324
Cl18 0.00155 0.00242 0.00082
Cl19 -0.00083 0.00037 -0.00177
Cl20 0.00217 0.00041 -0.00073
Cl21 -0.00129 0.00129 0.00075
Cl22 -0.00077 0.00105 -0.00094
Cl23 -0.00051 0.00133 -0.00102
Cl24 0.00034 0.00010 0.00105
Co1 0.00158 -0.00315 -0.00059
Co2 -0.00392 0.00241 0.00143
Co3 0.00122 -0.00446 0.00095
Co4 -0.00160 0.00205 0.00126
Rb1 0.00149 0.00000 0.00060
Rb2 0.02040 0.00116 -0.00015
Rb3 -0.00144 0.00079 0.00022
Rb4 -0.00056 -0.00030 -0.00098
Cs1 -0.00002 0.00187 -0.00037
Cs2 -0.00102 -0.00051 0.00042
Cs3 -0.00033 -0.00054 -0.00020
Cs4 0.00009 0.00018 0.00037
Tl1 -0.00602 0.00052 0.00238
Tl2 0.00008 -0.00262 -0.00205
Tl3 0.00111 0.00051 0.00000
Tl4 -0.00368 -0.00079 -0.00441

Rb2 moved by -0.00460 0.01428 -0.00002; energy -128232.610634
Cl1 0.00001 0.00138 0.00147
Cl2 -0.00202 -0.00216 -0.00057
Cl3 0.00093 -0.00062 -0.00030
Cl4 -0.00041 -0.00039 0.00108
Cl5 -0.00064 -0.00132 0.00178
Cl6 0.00144 0.00231 -0.00027
Cl7 0.00101 -0.00049 -0.00026
Cl8 0.00118 0.00221 -0.00014
Cl9 -0.00073 -0.00092 -0.00034
Cl10 0.00020 0.00211 0.00078
Cl11 -0.00062 -0.00052 -0.00142
Cl12 0.00039 -0.00218 -0.00064
Cl13 0.00011 0.00069 0.00080
Cl14 -0.00256 -0.00135 0.00124
Cl15 -0.00046 -0.00106 -0.00097
Cl16 0.00012 0.00057 -0.00274
Cl17 -0.00059 0.00126 0.00135
Cl18 0.00023 0.00951 0.00340
Cl19 -0.00011 0.00208 0.00100
Cl20 0.00146 0.00077 -0.00071
Cl21 -0.00216 0.00551 0.00319
Cl22 -0.00023 0.00315 -0.00104
Cl23 -0.00130 0.00053 -0.00135
Cl24 -0.00024 -0.00068 0.00008
Co1 0.00293 0.00052 -0.00041
Co2 0.00095 0.00304 -0.00098
Co3 0.00061 -0.00326 0.00233
Co4 -0.00016 0.00175 -0.00053
Rb1 0.00119 -0.00020 0.00011
Rb2 0.00549 -0.02495 -0.00534
Rb3 -0.00115 0.00012 0.00017
Rb4 -0.00043 0.00042 -0.00169
Cs1 -0.00038 0.00164 0.00019
Cs2 -0.00090 -0.00035 0.00022
Cs3 0.00055 0.00153 0.00014
Cs4 -0.00064 0.00128 0.00000
Tl1 -0.00366 -0.00074 0.00242
Tl2 0.00169 -0.00179 0.00127
Tl3 -0.00100 0.00348 -0.00426
Tl4 -0.00013 -0.00288 0.00096

Rb2 moved by 0.00460 -0.01428 0.00002; energy -128232.610630
Cl1 0.00054 -0.00057 0.00180
Cl2 -0.00160 -0.00133 -0.00068
Cl3 0.00051 -0.00138 -0.00015
Cl4 0.00015 0.00141 0.00011
Cl5 -0.00072 -0.00040 0.00069
Cl6 0.00159 0.00282 0.00010
Cl7 -0.00170 0.00263 0.00015
Cl8 0.00159 -0.00245 0.00318
Cl9 -0.00043 -0.00143 -0.00076
Cl10 0.00028 0.00145 -0.00101
Cl11 -0.00114 -0.00003 -0.00035
Cl12 0.00067 0.00145 -0.00092
Cl13 0.00014 0.00069 -0.00001
Cl14 -0.00164 -0.00421 -0.00129
Cl15 0.00188 -0.00098 -0.00296
Cl16 0.00050 0.00084 -0.00105
Cl17 -0.00072 -0.00105 0.00255
Cl18 0.00420 -0.00635 -0.00274
Cl19 0.00099 -0.00139 -0.00327
Cl20 0.00100 -0.00024 -0.00063
Cl21 0.00174 -0.00542 -0.00263
Cl22 -0.00019 -0.00253 -0.00118
Cl23 0.00043 0.00127 -0.00083
Cl24 0.00035 -0.00029 0.00069
Co1 -0.00040 -0.00719 -0.00054
Co2 -0.00232 0.00460 -0.00197
Co3 0.00115 -0.00447 -0.00011
Co4 -0.00050 0.00477 0.00108
Rb1 0.00085 0.00008 0.00090
Rb2 -0.00493 0.02545 0.00700
Rb3 0.00234 -0.00070 -0.00025
Rb4 -0.00110 0.00008 -0.00062
Cs1 0.00053 0.00116 -0.00124
Cs2 -0.00015 -0.00104 0.00119
Cs3 -0.00139 -0.00069 -0.00039
Cs4 0.00073 -0.00227 0.00057
Tl1 -0.00025 -0.00009 0.00121
Tl2 -0.00121 -0.00036 -0.00121
Tl3 0.00020 -0.00578 0.00517
Tl4 -0.00195 0.00392 0.00038

Rb2 moved by -0.00284 -0.00775 0.01252; energy -128232.610694
Cl1 0.00031 -0.00011 0.00313
Cl2 -0.00104 -0.00093 -0.00059
Cl3 0.00153 -0.00174 -0.00050
Cl4 -0.00007 0.00097 0.00084
Cl5 -0.00064 -0.00010 -0.00020
Cl6 0.00135 0.00218 -0.00027
Cl7 -0.00107 0.00182 0.00007
Cl8 0.00089 -0.00349 0.00595
Cl9 -0.00079 -0.00142 -0.00173
Cl10 0.00027 0.00309 0.00012
Cl11 -0.00061 -0.00059 -0.00089
Cl12 0.00044 0.00014 -0.00081
Cl13 0.00032 0.00136 -0.00100
Cl14 -0.00317 -0.00226 0.00394
Cl15 0.00128 0.00021 -0.00270
Cl16 0.00028 0.00051 -0.00248
Cl17 -0.00193 -0.00121 0.00411
Cl18 0.00233 0.00028 0.00037
Cl19 0.00070 0.00132 0.00196
Cl20 0.00190 0.00012 -0.00040
Cl21 0.00037 -0.00216 0.00042
Cl22 -0.00066 -0.00189 -0.00054
Cl23 -0.00026 0.00095 -0.00089
Cl24 -0.00003 -0.00064 0.00051
Co1 0.00122 -0.00449 -0.00099
Co2 -0.00531 0.00374 -0.00220
Co3 -0.00001 -0.00262 0.00199
Co4 -0.00275 0.00164 0.00213
Rb1 0.00099 -0.00036 0.00213
Rb2 0.00534 0.00915 -0.01458
Rb3 0.00080 0.00007 -0.00069
Rb4 -0.00089 -0.00045 0.00015
Cs1 0.00015 0.00202 -0.00010
Cs2 -0.00024 -0.00119 0.00155
Cs3 -0.00086 -0.00032 -0.00079
Cs4 0.00040 -0.00163 0.00016
Tl1 -0.00351 0.00038 0.00079
Tl2 0.00111 0.00031 -0.00004
Tl3 0.00058 -0.00615 0.00218
Tl4 0.00127 0.00349 -0.00011

Rb2 moved by 0.00284 0.00775 -0.01252; energy -128232.610680
Cl1 0.00023 0.00092 0.00015
Cl2 -0.00257 -0.00256 -0.00066
Cl3 -0.00008 -0.00026 0.00005
Cl4 -0.00019 0.00005 0.00036
Cl5 -0.00072 -0.00162 0.00266
Cl6 0.00168 0.00295 0.00011
Cl7 0.00038 0.00032 -0.00019
Cl8 0.00173 0.00300 -0.00261
Cl9 -0.00037 -0.00093 0.00062
Cl10 0.00019 0.00048 -0.00040
Cl11 -0.00116 0.00004 -0.00088
Cl12 0.00063 -0.00086 -0.00075
Cl13 -0.00007 0.00003 0.00180
Cl14 -0.00089 -0.00336 -0.00423
Cl15 0.00015 -0.00227 -0.00123
Cl16 0.00035 0.00090 -0.00132
Cl17 0.00065 0.00144 -0.00021
Cl18 0.00207 0.00349 0.00053
Cl19 0.00019 -0.00058 -0.00421
Cl20 0.00054 0.00042 -0.00096
Cl21 -0.00066 0.00179 0.00008
Cl22 0.00024 0.00251 -0.00168
Cl23 -0.00062 0.00085 -0.00129
Cl24 0.00015 -0.00033 0.00025
Co1 0.00132 -0.00214 0.00005
Co2 0.00387 0.00389 -0.00077
Co3 0.00176 -0.00510 0.00023
Co4 0.00212 0.00489 -0.00159
Rb1 0.00106 0.00024 -0.00111
Rb2 -0.00486 -0.00856 0.01596
Rb3 0.00042 -0.00066 0.00061
Rb4 -0.00064 0.00095 -0.00247
Cs1 -0.00001 0.00077 -0.00095
Cs2 -0.00081 -0.00021 -0.00014
Cs3 0.00000 0.00115 0.00053
Cs4 -0.00031 0.00065 0.00040
Tl1 -0.00040 -0.00123 0.00286
Tl2 -0.00063 -0.00247 0.00011
Tl3 -0.00139 0.00386 -0.00119
Tl4 -0.00335 -0.00244 0.00147

Rb3 moved by 0.01500 -0.00004 0.00000; energy -128232.610633
Cl1 0.00163 -0.00057 0.00117
Cl2 -0.00172 -0.00168 -0.00063
Cl3 0.00219 -0.00082 -0.00113
Cl4 0.00117 -0.00122 -0.00029
Cl5 -0.00075 -0.00102 0.00144
Cl6 0.00102 0.00241 -0.00011
Cl7 0.00122 0.00107 -0.00086
Cl8 0.00144 0.00022 0.00137
Cl9 -0.00070 -0.00133 -0.00012
Cl10 -0.00008 0.00228 0.00157
Cl11 -0.00056 0.00020 -0.00043
Cl12 0.00000 -0.00169 -0.00060
Cl13 0.00003 0.00067 0.00011
Cl14 -0.00252 -0.00294 -0.00016
Cl15 -0.00095 -0.00056 -0.00184
Cl16 0.00027 0.00066 -0.00247
Cl17 0.00645 0.00173 0.00385
Cl18 0.00231 0.00191 0.00040
Cl19 -0.00132 0.00087 -0.00099
Cl20 0.00128 0.00018 -0.00066
Cl21 0.00949 0.00149 0.00206
Cl22 -0.00072 -0.00082 -0.00087
Cl23 -0.00042 0.00120 -0.00125
Cl24 -0.00023 -0.00045 0.00182
Co1 0.00036 -0.00348 0.00072
Co2 -0.00164 0.00366 -0.00045
Co3 0.00257 -0.00411 0.00201
Co4 0.00097 0.00303 0.00111
Rb1 0.00131 -0.00009 0.00047
Rb2 0.00226 -0.00098 0.00073
Rb3 -0.02611 -0.00509 0.00179
Rb4 -0.00067 -0.00016 -0.00161
Cs1 -0.00036 0.00146 -0.00066
Cs2 -0.00090 -0.00063 0.00054
Cs3 0.00195 -0.00083 -0.00005
Cs4 0.00016 0.00092 0.00068
Tl1 -0.00233 0.00141 0.00250
Tl2 0.00036 -0.00158 -0.00044
Tl3 0.00177 0.00137 -0.00457
Tl4 0.00171 0.00331 -0.00413

Rb3 moved by -0.01500 0.00004 0.00000; energy -128232.610615
Cl1 -0.00111 0.00138 0.00209
Cl2 -0.00190 -0.00181 -0.00062
Cl3 -0.00075 -0.00115 0.00066
Cl4 -0.00142 0.00224 0.00149
Cl5 -0.00061 -0.00070 0.00102
Cl6 0.00200 0.00272 -0.00006
Cl7 -0.00192 0.00107 0.00076
Cl8 0.00137 -0.00042 0.00162
Cl9 -0.00046 -0.00102 -0.00098
Cl10 0.00059 0.00125 -0.00175
Cl11 -0.00118 -0.00074 -0.00129
Cl12 0.00106 0.00095 -0.00095
Cl13 0.00022 0.00072 0.00069
Cl14 -0.00169 -0.00264 0.00013
Cl15 0.00239 -0.00148 -0.00209
Cl16 0.00035 0.00075 -0.00132
Cl17 -0.00829 -0.00170 0.00001
Cl18 0.00210 0.00184 0.00050
Cl19 0.00220 -0.00020 -0.00135
Cl20 0.00115 0.00034 -0.00070
Cl21 -0.00909 -0.00173 -0.00159
Cl22 0.00024 0.00150 -0.00142
Cl23 -0.00046 0.00059 -0.00093
Cl24 0.00031 -0.00053 -0.00105
Co1 0.00218 -0.00318 -0.00165
Co2 0.00023 0.00398 -0.00250
Co3 -0.00084 -0.00360 0.00022
Co4 -0.00161 0.00350 -0.00057
Rb1 0.00073 -0.00003 0.00054
Rb2 -0.00181 0.00138 0.00081
Rb3 0.02720 0.00451 -0.00186
Rb4 -0.00086 0.00067 -0.00071
Cs1 0.00051 0.00133 -0.00039
Cs2 -0.00014 -0.00076 0.00088
Cs3 -0.00282 0.00169 -0.00020
Cs4 -0.00008 -0.00189 -0.00012
Tl1 -0.00158 -0.00226 0.00113
Tl2 0.00011 -0.00058 0.00051
Tl3 -0.00257 -0.00367 0.00549
Tl4 -0.00377 -0.00230 0.00555

Rb3 moved by -0.00460 0.01428 -0.00002; energy -128232.610617
Cl1 -0.00151 0.00428 0.00263
Cl2 -0.00225 -0.00326 -0.00035
Cl3 -0.00004 0.00308 -0.00317
Cl4 -0.00216 0.00778 0.00318
Cl5 -0.00086 -0.00078 0.00176
Cl6 0.00143 0.00254 -0.00037
Cl7 -0.00131 0.00444 -0.00212
Cl8 0.00233 -0.00111 0.00218
Cl9 -0.00070 -0.00115 -0.00022
Cl10 0.00068 0.00281 -0.00065
Cl11 -0.00136 0.00090 -0.00057
Cl12 0.00025 -0.00053 -0.00066
Cl13 0.00001 0.00068 -0.00001
Cl14 -0.00239 -0.00270 -0.00037
Cl15 0.00094 -0.00070 -0.00175
Cl16 0.00027 0.00066 -0.00237
Cl17 -0.00102 0.00077 0.00211
Cl18 0.00180 0.00028 0.00085
Cl19 0.00065 0.00067 -0.00097
Cl20 0.00063 0.00132 -0.00053
Cl21 -0.00115 0.00030 0.00016
Cl22 -0.00057 -0.00001 -0.00111
Cl23 0.00046 -0.00027 -0.00020
Cl24 0.00049 0.00132 0.00003
Co1 0.00077 0.00073 -0.00371
Co2 -0.00123 0.00769 -0.00391
Co3 0.00164 -0.00437 0.00135
Co4 0.00043 0.00263 0.00052
Rb1 0.00090 -0.00004 0.00012
Rb2 -0.00141 0.00065 0.00102
Rb3 0.00418 -0.02723 0.00427
Rb4 -0.00113 0.00080 -0.00032
Cs1 0.00019 0.00130 -0.00098
Cs2 -0.00044 -0.00081 0.00023
Cs3 -0.00246 0.00075 0.00001
Cs4 0.00135 0.00074 0.00075
Tl1 -0.00011 0.00065 0.00277
Tl2 -0.00027 0.00008 0.00113
Tl3 0.00173 -0.00312 -0.00027
Tl4 0.00125 -0.00175 -0.00044

Rb3 moved by 0.00460 -0.01428 0.00002; energy -128232.610631
Cl1 0.00216 -0.00388 0.00052
Cl2 -0.00135 -0.00022 -0.00090
Cl3 0.00145 -0.00521 0.00287
Cl4 0.00176 -0.00618 -0.00185
Cl5 -0.00050 -0.00093 0.00070
Cl6 0.00160 0.00259 0.00021
Cl7 0.00063 -0.00218 0.00189
Cl8 0.00048 0.00091 0.00079
Cl9 -0.00047 -0.00120 -0.00088
Cl10 -0.00017 0.00071 0.00045
Cl11 -0.00040 -0.00146 -0.00120
Cl12 0.00081 -0.00019 -0.00090
Cl13 0.00024 0.00070 0.00080
Cl14 -0.00182 -0.00288 0.00033
Cl15 0.00050 -0.00134 -0.00219
Cl16 0.00036 0.00076 -0.00141
Cl17 -0.00025 -0.00054 0.00179
Cl18 0.00261 0.00346 0.00006
Cl19 0.00022 0.00000 -0.00135
Cl20 0.00182 -0.00080 -0.00082
Cl21 0.00084 -0.00073 0.00032
Cl22 0.00009 0.00068 -0.00118
Cl23 -0.00133 0.00206 -0.00198
Cl24 -0.00039 -0.00228 0.00074
Co1 0.00176 -0.00733 0.00273
Co2 -0.00017 -0.00009 0.00101
Co3 0.00009 -0.00334 0.00086
Co4 -0.00107 0.00390 0.00004
Rb1 0.00115 -0.00008 0.00090
Rb2 0.00187 -0.00023 0.00053
Rb3 -0.00289 0.02652 -0.00441
Rb4 -0.00039 -0.00030 -0.00198
Cs1 -0.00004 0.00149 -0.00008
Cs2 -0.00061 -0.00059 0.00119
Cs3 0.00159 0.00008 -0.00027
Cs4 -0.00125 -0.00171 -0.00018
Tl1 -0.00382 -0.00149 0.00086
Tl2 0.00075 -0.00224 -0.00107
Tl3 -0.00253 0.00078 0.00127
Tl4 -0.00331 0.00281 0.00179

Rb3 moved by -0.00284 -0.00775 0.01252; energy -128232.610629
Cl1 0.00035 -0.00045 0.00274
Cl2 -0.00150 -0.00063 -0.00061
Cl3 0.00013 -0.00645 0.00605
Cl4 -0.00004 -0.00127 0.00136
Cl5 -0.00036 -0.00041 -0.00008
Cl6 0.00132 0.00199 -0.00016
Cl7 -0.00066 -0.00273 0.00472
Cl8 0.00070 0.00060 0.00120
Cl9 -0.00022 -0.00071 -0.00201
Cl10 0.00129 0.00133 -0.00117
Cl11 -0.00129 -0.00021 0.00080
Cl12 0.00107 0.00039 -0.00085
Cl13 0.00001 0.00072 -0.00012
Cl14 -0.00220 -0.00335 0.00004
Cl15 0.00082 -0.00113 -0.00202
Cl16 0.00008 0.00075 -0.00240
Cl17 -0.00256 -0.00074 0.00265
Cl18 0.00242 0.00305 0.00035
Cl19 0.00057 0.00026 -0.00113
Cl20 0.00049 -0.00029 0.00061
Cl21 -0.00295 -0.00124 0.00065
Cl22 0.00026 0.00108 -0.00114
Cl23 -0.00112 0.00168 -0.00156
Cl24 0.00113 -0.00076 -0.00023
Co1 0.00295 -0.00716 -0.00086
Co2 0.00091 0.00020 -0.00233
Co3 0.00224 -0.00369 0.00187
Co4 0.00086 0.00354 0.00089
Rb1 0.00096 -0.00041 0.00109
Rb2 0.00017 0.00050 0.00003
Rb3 0.00971 0.02034 -0.01631
Rb4 -0.00072 0.00061 -0.00090
Cs1 0.00010 0.00102 0.00122
Cs2 -0.00049 -0.00099 0.00232
Cs3 -0.00039 0.00076 -0.00103
Cs4 -0.00044 -0.00116 -0.00061
Tl1 -0.00228 -0.00052 0.00052
Tl2 0.00040 -0.00108 0.00033
Tl3 -0.00522 -0.00229 0.00312
Tl4 -0.00649 -0.00116 0.00295

Rb3 moved by 0.00284 0.00775 -0.01252; energy -128232.610630
Cl1 0.00018 0.00127 0.00053
Cl2 -0.00212 -0.00285 -0.00064
Cl3 0.00123 0.00402 -0.00608
Cl4 -0.00022 0.00229 -0.00017
Cl5 -0.00100 -0.00131 0.00254
Cl6 0.00171 0.00314 0.00000
Cl7 0.00003 0.00525 -0.00523
Cl8 0.00211 -0.00080 0.00178
Cl9 -0.00093 -0.00164 0.00090
Cl10 -0.00080 0.00221 0.00097
Cl11 -0.00044 -0.00031 -0.00251
Cl12 -0.00001 -0.00111 -0.00071
Cl13 0.00025 0.00067 0.00091
Cl14 -0.00202 -0.00223 -0.00007
Cl15 0.00062 -0.00092 -0.00192
Cl16 0.00055 0.00066 -0.00139
Cl17 0.00123 0.00096 0.00124
Cl18 0.00199 0.00069 0.00055
Cl19 0.00031 0.00041 -0.00120
Cl20 0.00194 0.00080 -0.00200
Cl21 0.00273 0.00082 -0.00015
Cl22 -0.00074 -0.00041 -0.00114
Cl23 0.00025 0.00011 -0.00062
Cl24 -0.00103 -0.00022 0.00102
Co1 -0.00043 0.00055 -0.00005
Co2 -0.00230 0.00740 -0.00063
Co3 -0.00050 -0.00403 0.00034
Co4 -0.00150 0.00300 -0.00034
Rb1 0.00109 0.00029 -0.00008
Rb2 0.00026 -0.00008 0.00153
Rb3 -0.00849 -0.02087 0.01614
Rb4 -0.00081 -0.00011 -0.00141
Cs1 0.00006 0.00177 -0.00226
Cs2 -0.00055 -0.00041 -0.00092
Cs3 -0.00046 0.00007 0.00077
Cs4 0.00053 0.00018 0.00117
Tl1 -0.00163 -0.00032 0.00312
Tl2 0.00008 -0.00108 -0.00026
Tl3 0.00448 -0.00004 -0.00214
Tl4 0.00436 0.00219 -0.00158

Rb4 moved by 0.01500 -0.00004 0.00000; energy -128232.610665
Cl1 0.00028 0.00060 0.00164
Cl2 0.00007 -0.00117 -0.00045
Cl3 0.00079 -0.00064 -0.00018
Cl4 0.00134 -0.00039 -0.00146
Cl5 0.00027 -0.00169 0.00116
Cl6 -0.00053 0.00067 -0.00017
Cl7 -0.00097 0.00160 0.00049
Cl8 0.00375 0.00015 0.00156
Cl9 -0.00070 -0.00121 -0.00058
Cl10 0.00189 0.00273 -0.00083
Cl11 -0.00280 0.00049 -0.00100
Cl12 0.00051 -0.00038 -0.00066
Cl13 0.00993 0.00360 0.00069
Cl14 -0.00203 -0.00176 -0.00141
Cl15 0.00192 -0.00208 -0.00322
Cl16 -0.00005 0.00043 -0.00168
Cl17 -0.00069 -0.00004 0.00169
Cl18 0.00236 0.00180 0.00077
Cl19 0.00035 -0.00019 -0.00129
Cl20 0.00003 0.00060 -0.00139
Cl21 -0.00009 -0.00008 0.00068
Cl22 -0.00064 0.00008 -0.00120
Cl23 -0.00012 0.00048 -0.00080
Cl24 0.00003 -0.00040 0.00040
Co1 0.00128 -0.00306 -0.00205
Co2 -0.00339 0.00167 -0.00106
Co3 0.00344 -0.00185 0.00120
Co4 0.00180 0.00289 0.00533
Rb1 0.00109 0.00128 0.00082
Rb2 0.00001 0.00050 0.00076
Rb3 0.00070 -0.00065 -0.00019
Rb4 -0.02054 -0.00105 0.00015
Cs1 0.00003 0.00069 -0.00057
Cs2 0.00264 -0.00193 -0.00017
Cs3 -0.00044 0.00148 0.00181
Cs4 0.00207 -0.00059 -0.00070
Tl1 -0.00135 -0.00096 0.00242
Tl2 0.00026 -0.00017 -0.00072
Tl3 -0.00193 -0.00251 -0.00084
Tl4 -0.00058 0.00106 0.00106

Rb4 moved by -0.01500 0.00004 0.00000; energy -128232.610691
Cl1 0.00025 0.00022 0.00162
Cl2 -0.00379 -0.00226 -0.00090
Cl3 0.00065 -0.00135 -0.00027
Cl4 -0.00160 0.00139 0.00260
Cl5 -0.00162 -0.00003 0.00132
Cl6 0.00350 0.00445 0.00000
Cl7 0.00026 0.00054 -0.00061
Cl8 -0.00093 -0.00034 0.00140
Cl9 -0.00046 -0.00114 -0.00051
Cl10 -0.00140 0.00081 0.00070
Cl11 0.00102 -0.00102 -0.00075
Cl12 0.00055 -0.00035 -0.00089
Cl13 -0.00899 -0.00200 0.00023
Cl14 -0.00217 -0.00381 0.00139
Cl15 -0.00046 0.00003 -0.00071
Cl16 0.00068 0.00099 -0.00212
Cl17 -0.00062 0.00026 0.00219
Cl18 0.00206 0.00195 0.00013
Cl19 0.00051 0.00087 -0.00104
Cl20 0.00242 -0.00008 0.00003
Cl21 -0.00018 -0.00035 -0.00018
Cl22 0.00015 0.00059 -0.00108
Cl23 -0.00076 0.00132 -0.00137
Cl24 0.00008 -0.00057 0.00035
Co1 0.00125 -0.00358 0.00113
Co2 0.00202 0.00594 -0.00188
Co3 -0.00171 -0.00589 0.00102
Co4 -0.00243 0.00363 -0.00473
Rb1 0.00095 -0.00140 0.00019
Rb2 0.00042 -0.00008 0.00079
Rb3 0.00051 0.00007 0.00011
Rb4 0.01845 0.00125 -0.00253
Cs1 0.00011 0.00210 -0.00048
Cs2 -0.00369 0.00056 0.00159
Cs3 -0.00040 -0.00065 -0.00208
Cs4 -0.00197 -0.00038 0.00124
Tl1 -0.00257 0.00011 0.00122
Tl2 0.00023 -0.00199 0.00079
Tl3 0.00113 0.00018 0.00178
Tl4 -0.00147 0.00001 0.00031

Rb4 moved by -0.00460 0.01428 -0.00002; energy -128232.610701
Cl1 0.00054 0.00011 0.00282
Cl2 -0.00230 -0.00071 -0.00074
Cl3 0.00225 -0.00270 -0.00064
Cl4 -0.00122 0.00202 0.00264
Cl5 -0.00191 0.00468 0.00065
Cl6 0.00142 0.00343 -0.00010
Cl7 0.00068 0.00045 -0.00085
Cl8 0.00200 0.00085 0.00152
Cl9 -0.00076 -0.00221 0.00038
Cl10 0.00013 0.00321 -0.00009
Cl11 0.00060 -0.00086 -0.00089
Cl12 0.00025 -0.00124 -0.00162
Cl13 -0.00029 0.00133 0.00019
Cl14 -0.00107 -0.00239 0.00137
Cl15 -0.00027 -0.00040 -0.00235
Cl16 0.00023 0.00045 -0.00162
Cl17 -0.00078 -0.00039 0.00090
Cl18 0.00231 0.00197 0.00062
Cl19 -0.00012 -0.00008 -0.00124
Cl20 0.00168 0.00040 -0.00069
Cl21 -0.00014 -0.00024 -0.00006
Cl22 -0.00021 -0.00002 -0.00108
Cl23 -0.00081 0.00079 -0.00109
Cl24 -0.00061 0.00080 0.00037
Co1 0.00100 -0.00357 0.00097
Co2 -0.00249 0.00725 -0.00380
Co3 -0.00013 -0.00372 0.00060
Co4 -0.00136 0.00118 -0.00031
Rb1 0.00228 0.00107 0.00096
Rb2 0.00080 0.00046 0.00031
Rb3 0.00019 0.00024 0.00059
Rb4 0.00419 -0.01649 -0.00682
Cs1 -0.00049 0.00307 -0.00098
Cs2 -0.00274 -0.00050 0.00130
Cs3 0.00057 -0.00028 0.00089
Cs4 -0.00073 -0.00111 0.00064
Tl1 -0.00272 0.00012 0.00120
Tl2 0.00092 -0.00091 -0.00107
Tl3 -0.00059 -0.00155 0.00559
Tl4 -0.00028 0.00545 0.00154

Rb4 moved by 0.00460 -0.01428 0.00002; energy -128232.610688
Cl1 0.00000 0.00070 0.00045
Cl2 -0.00137 -0.00272 -0.00057
Cl3 -0.00080 0.00070 0.00019
Cl4 0.00098 -0.00099 -0.00151
Cl5 0.00047 -0.00602 0.00196
Cl6 0.00160 0.00169 -0.00006
Cl7 -0.00137 0.00170 0.00072
Cl8 0.00086 -0.00093 0.00139
Cl9 -0.00040 -0.00013 -0.00148
Cl10 0.00039 0.00033 -0.00010
Cl11 -0.00238 0.00031 -0.00087
Cl12 0.00081 0.00050 0.00006
Cl13 0.00050 0.00004 0.00061
Cl14 -0.00313 -0.00321 -0.00139
Cl15 0.00171 -0.00163 -0.00158
Cl16 0.00040 0.00096 -0.00217
Cl17 -0.00052 0.00061 0.00299
Cl18 0.00210 0.00177 0.00027
Cl19 0.00100 0.00075 -0.00109
Cl20 0.00078 0.00011 -0.00066
Cl21 -0.00013 -0.00019 0.00056
Cl22 -0.00027 0.00069 -0.00120
Cl23 -0.00006 0.00101 -0.00110
Cl24 0.00066 -0.00209 0.00031
Co1 0.00152 -0.00308 -0.00189
Co2 0.00108 0.00040 0.00082
Co3 0.00189 -0.00398 0.00162
Co4 0.00070 0.00536 0.00083
Rb1 -0.00023 -0.00119 0.00006
Rb2 -0.00037 -0.00004 0.00124
Rb3 0.00103 -0.00082 -0.00068
Rb4 -0.00550 0.01677 0.00462
Cs1 0.00064 -0.00029 -0.00007
Cs2 0.00168 -0.00091 0.00012
Cs3 -0.00142 0.00113 -0.00114
Cs4 0.00081 0.00014 -0.00007
Tl1 -0.00119 -0.00097 0.00243
Tl2 -0.00045 -0.00124 0.00113
Tl3 -0.00020 -0.00080 -0.00459
Tl4 -0.00179 -0.00444 -0.00017

Rb4 moved by -0.00284 -0.00775 0.01252; energy -128232.610698
Cl1 0.00003 0.00090 -0.00011
Cl2 -0.00186 -0.00225 0.00036
Cl3 -0.00042 0.00021 0.00032
Cl4 -0.00205 0.00189 0.00454
Cl5 -0.00062 -0.00262 0.00248
Cl6 0.00224 0.00273 0.00063
Cl7 0.00054 0.00023 -0.00078
Cl8 -0.00016 -0.00057 0.00237
Cl9 -0.00052 -0.00075 -0.00054
Cl10 -0.00184 -0.00080 0.00223
Cl11 -0.00069 -0.00034 -0.00050
Cl12 0.00063 -0.00027 -0.00085
Cl13 -0.00201 -0.00054 0.00169
Cl14 -0.00398 -0.00259 -0.00137
Cl15 0.00025 -0.00176 -0.00230
Cl16 0.00059 0.00096 -0.00191
Cl17 -0.00066 0.00026 0.00207
Cl18 0.00250 0.00260 -0.00042
Cl19 0.00065 0.00082 -0.00105
Cl20 0.00102 0.00020 -0.00075
Cl21 -0.00025 -0.00059 -0.00091
Cl22 -0.00010 0.00088 -0.00103
Cl23 -0.00063 0.00162 -0.00216
Cl24 0.00034 -0.00098 0.00055
Co1 0.00074 -0.00397 0.00264
Co2 0.00193 0.00008 0.00077
Co3 0.00046 -0.00463 0.00110
Co4 0.00245 0.00522 -0.00035
Rb1 0.00068 -0.00059 -0.00029
Rb2 -0.00017 -0.00054 0.00199
Rb3 0.00043 0.00016 0.00022
Rb4 0.00466 0.00497 -0.01482
Cs1 0.00032 0.00050 -0.00051
Cs2 -0.00103 0.00003 -0.00014
Cs3 0.00072 0.00196 0.00044
Cs4 -0.00101 -0.00008 0.00047
Tl1 -0.00106 -0.00097 0.00277
Tl2 -0.00071 -0.00281 0.00143
Tl3 -0.00029 0.00340 0.00144
Tl4 -0.00113 -0.00196 0.00029

Rb4 moved by 0.00284 0.00775 -0.01252; energy -128232.610725
Cl1 0.00051 -0.00009 0.00338
Cl2 -0.00182 -0.00118 -0.00168
Cl3 0.00187 -0.00221 -0.00078
Cl4 0.00190 -0.00097 -0.00361
Cl5 -0.00074 0.00088 -0.00001
Cl6 0.00077 0.00239 -0.00079
Cl7 -0.00124 0.00192 0.00066
Cl8 0.00305 0.00057 0.00049
Cl9 -0.00064 -0.00160 -0.00055
Cl10 0.00223 0.00434 -0.00220
Cl11 -0.00107 -0.00022 -0.00127
Cl12 0.00044 -0.00045 -0.00070
Cl13 0.00224 0.00191 -0.00087
Cl14 -0.00023 -0.00301 0.00136
Cl15 0.00118 -0.00029 -0.00163
Cl16 0.00005 0.00046 -0.00187
Cl17 -0.00065 -0.00003 0.00181
Cl18 0.00191 0.00115 0.00132
Cl19 0.00022 -0.00015 -0.00128
Cl20 0.00144 0.00033 -0.00059
Cl21 -0.00003 0.00016 0.00140
Cl22 -0.00038 -0.00021 -0.00126
Cl23 -0.00024 0.00019 -0.00003
Cl24 -0.00024 -0.00005 0.00018
Co1 0.00180 -0.00269 -0.00358
Co2 -0.00336 0.00758 -0.00373
Co3 0.00129 -0.00308 0.00111
Co4 -0.00309 0.00134 0.00087
Rb1 0.00136 0.00046 0.00130
Rb2 0.00061 0.00097 -0.00044
Rb3 0.00079 -0.00074 -0.00030
Rb4 -0.00617 -0.00457 0.01274
Cs1 -0.00017 0.00228 -0.00054
Cs2 -0.00001 -0.00143 0.00155
Cs3 -0.00157 -0.00113 -0.00069
Cs4 0.00110 -0.00090 0.00010
Tl1 -0.00286 0.00013 0.00086
Tl2 0.00118 0.00063 -0.00136
Tl3 -0.00049 -0.00570 -0.00048
Tl4 -0.00093 0.00302 0.00109

Cs1 moved by 0.01500 -0.00004 0.00000; energy -128232.610617
Cl1 -0.00032 0.00043 0.00185
Cl2 -0.00193 -0.00193 -0.00072
Cl3 0.00182 -0.00080 0.00091
Cl4 -0.00010 0.00038 0.00093
Cl5 0.00036 -0.00283 0.00078
Cl6 0.00056 0.00185 0.00010
Cl7 0.00049 0.00009 0.00031
Cl8 0.00153 0.00007 0.00187
Cl9 0.00592 0.00191 -0.00112
Cl10 0.00049 0.00225 -0.00005
Cl11 0.00069 0.00113 -0.00244
Cl12 0.00281 -0.00077 0.00144
Cl13 0.00010 0.00062 0.00041
Cl14 -0.00175 -0.00343 -0.00051
Cl15 0.00030 -0.00063 -0.00198
Cl16 0.00547 0.00155 -0.00120
Cl17 -0.00073 -0.00032 0.00121
Cl18 0.00384 0.00130 -0.00264
Cl19 -0.00166 0.00116 -0.00057
Cl20 0.00124 -0.00021 -0.00072
Cl21 0.00005 0.00009 0.00019
Cl22 -0.00055 -0.00027 -0.00183
Cl23 -0.00142 0.00074 -0.00103
Cl24 0.00121 -0.00164 0.00102
Co1 0.00257 -0.00225 -0.00156
Co2 -0.00110 0.00442 -0.00136
Co3 0.00401 -0.00246 -0.00166
Co4 -0.00063 0.00310 0.00042
Rb1 0.00318 -0.00118 0.00018
Rb2 0.00031 -0.00024 0.00061
Rb3 0.00017 -0.00031 -0.00013
Rb4 -0.00080 -0.00036 -0.00125
Cs1 -0.02771 0.00026 -0.00257
Cs2 -0.00057 0.00033 0.00080
Cs3 0.00008 0.00025 0.00019
Cs4 -0.00019 0.00004 0.00011
Tl1 -0.00174 0.00122 0.00387
Tl2 0.00433 -0.00207 -0.00064
Tl3 -0.00211 -0.00319 0.00087
Tl4 0.00176 0.00169 0.00589

Cs1 moved by -0.01500 0.00004 0.00000; energy -128232.610614
Cl1 0.00086 0.00039 0.00140
Cl2 -0.00169 -0.00156 -0.00053
Cl3 -0.00037 -0.00118 -0.00134
Cl4 -0.00016 0.00064 0.00027
Cl5 -0.00174 0.00109 0.00169
Cl6 0.00246 0.00327 -0.00026
Cl7 -0.00121 0.00206 -0.00042
Cl8 0.00128 -0.00027 0.00112
Cl9 -0.00753 -0.00446 -0.00004
Cl10 0.00002 0.00127 -0.00014
Cl11 -0.00242 -0.00164 0.00062
Cl12 -0.00171 0.00000 -0.00292
Cl13 0.00015 0.00077 0.00038
Cl14 -0.00243 -0.00219 0.00046
Cl15 0.00114 -0.00141 -0.00195
Cl16 -0.00437 0.00000 -0.00253
Cl17 -0.00058 0.00054 0.00268
Cl18 0.00054 0.00245 0.00364
Cl19 0.00253 -0.00048 -0.00175
Cl20 0.00122 0.00073 -0.00062
Cl21 -0.00032 -0.00052 0.00030
Cl22 0.00007 0.00095 -0.00045
Cl23 0.00055 0.00106 -0.00116
Cl24 -0.00118 0.00071 -0.00035
Co1 -0.00003 -0.00439 0.00063
Co2 -0.00030 0.00322 -0.00157
Co3 -0.00225 -0.00523 0.00383
Co4 -0.00004 0.00342 0.00013
Rb1 -0.00113 0.00104 0.00082
Rb2 0.00012 0.00066 0.00093
Rb3 0.00105 -0.00027 0.00005
Rb4 -0.00072 0.00086 -0.00106
Cs1 0.02789 0.00257 0.00151
Cs2 -0.00047 -0.00172 0.00061
Cs3 -0.00094 0.00059 -0.00045
Cs4 0.00027 -0.00101 0.00045
Tl1 -0.00219 -0.00205 -0.00022
Tl2 -0.00388 -0.00007 0.00072
Tl3 0.00131 0.00087 0.00008
Tl4 -0.00381 -0.00066 -0.00457

Cs1 moved by -0.00460 0.01428 -0.00002; energy -128232.610613
Cl1 0.00005 0.00026 0.00071
Cl2 -0.00192 -0.00199 -0.00088
Cl3 0.00039 0.00108 0.00272
Cl4 -0.00018 0.00048 0.00107
Cl5 -0.00276 0.00554 0.00430
Cl6 0.00131 0.00210 -0.00001
Cl7 -0.00159 0.00104 0.00108
Cl8 0.00166 -0.00031 0.00090
Cl9 -0.00021 -0.00024 -0.00114
Cl10 0.00016 -0.00020 0.00001
Cl11 -0.00064 0.00223 -0.00307
Cl12 -0.00115 0.00100 -0.00248
Cl13 -0.00013 -0.00027 0.00089
Cl14 -0.00413 0.00720 0.00422
Cl15 0.00210 -0.00252 -0.00211
Cl16 0.00003 0.00139 -0.00208
Cl17 -0.00078 0.00030 0.00208
Cl18 0.00153 0.00337 0.00231
Cl19 0.00066 0.00075 -0.00118
Cl20 0.00039 -0.00020 -0.00088
Cl21 -0.00010 -0.00074 0.00083
Cl22 -0.00051 0.00018 -0.00148
Cl23 -0.00021 0.00146 -0.00115
Cl24 -0.00065 0.00278 -0.00042
Co1 0.00159 -0.00496 -0.00138
Co2 -0.00089 0.00426 -0.00015
Co3 0.00252 -0.00455 0.00146
Co4 0.00120 0.00720 0.00027
Rb1 -0.00086 0.00031 0.00078
Rb2 -0.00026 0.00044 0.00150
Rb3 0.00080 -0.00036 -0.00047
Rb4 -0.00142 0.00190 -0.00140
Cs1 0.00735 -0.02858 -0.00571
Cs2 0.00051 0.00048 0.00098
Cs3 -0.00081 0.00077 -0.00067
Cs4 0.00038 -0.00034 -0.00032
Tl1 -0.00031 -0.00104 0.00314
Tl2 -0.00165 -0.00137 0.00071
Tl3 -0.00115 0.00403 -0.00389
Tl4 -0.00033 -0.00289 0.00092

Cs1 moved by 0.00460 -0.01428 0.00002; energy -128232.610574
Cl1 0.00049 0.00056 0.00255
Cl2 -0.00170 -0.00150 -0.00037
Cl3 0.00104 -0.00309 -0.00324
Cl4 -0.00009 0.00053 0.00012
Cl5 0.00154 -0.00779 -0.00194
Cl6 0.00172 0.00304 -0.00015
Cl7 0.00089 0.00110 -0.00120
Cl8 0.00115 0.00011 0.00209
Cl9 -0.00093 -0.00210 0.00003
Cl10 0.00035 0.00374 -0.00020
Cl11 -0.00108 -0.00275 0.00123
Cl12 0.00228 -0.00179 0.00103
Cl13 0.00038 0.00165 -0.00009
Cl14 -0.00009 -0.01217 -0.00397
Cl15 -0.00067 0.00048 -0.00182
Cl16 0.00058 0.00003 -0.00172
Cl17 -0.00052 -0.00007 0.00181
Cl18 0.00288 0.00036 -0.00139
Cl19 0.00021 -0.00008 -0.00115
Cl20 0.00205 0.00072 -0.00047
Cl21 -0.00017 0.00031 -0.00034
Cl22 0.00002 0.00048 -0.00081
Cl23 -0.00066 0.00034 -0.00103
Cl24 0.00069 -0.00370 0.00109
Co1 0.00095 -0.00166 0.00044
Co2 -0.00052 0.00338 -0.00279
Co3 -0.00079 -0.00318 0.00077
Co4 -0.00184 -0.00064 0.00029
Rb1 0.00293 -0.00043 0.00023
Rb2 0.00070 -0.00002 0.00006
Rb3 0.00041 -0.00022 0.00040
Rb4 -0.00011 -0.00140 -0.00093
Cs1 -0.00736 0.03132 0.00449
Cs2 -0.00156 -0.00188 0.00043
Cs3 -0.00004 0.00007 0.00041
Cs4 -0.00029 -0.00063 0.00088
Tl1 -0.00360 0.00017 0.00049
Tl2 0.00211 -0.00080 -0.00064
Tl3 0.00036 -0.00639 0.00492
Tl4 -0.00172 0.00392 0.00049

Cs1 moved by -0.00284 -0.00775 0.01252; energy -128232.610619
Cl1 0.00028 0.00021 0.00105
Cl2 -0.00193 -0.00213 -0.00076
Cl3 0.00135 0.00066 0.00421
Cl4 0.00013 0.00118 -0.00088
Cl5 0.00000 -0.00304 0.00141
Cl6 0.00225 0.00344 -0.00003
Cl7 0.00026 0.00247 -0.00088
Cl8 0.00169 -0.00049 0.00147
Cl9 -0.00279 -0.00273 0.00108
Cl10 0.00014 0.00227 -0.00010
Cl11 -0.00192 -0.00416 0.00427
Cl12 0.00299 -0.00089 0.00289
Cl13 0.00020 0.00118 0.00063
Cl14 -0.00199 -0.00451 -0.00035
Cl15 -0.00009 -0.00023 -0.00183
Cl16 -0.00027 0.00010 -0.00059
Cl17 -0.00085 -0.00014 0.00072
Cl18 0.00040 0.00265 0.00570
Cl19 0.00125 -0.00038 -0.00150
Cl20 0.00139 0.00033 -0.00046
Cl21 -0.00011 0.00063 -0.00121
Cl22 -0.00036 0.00009 -0.00106
Cl23 0.00027 0.00069 -0.00076
Cl24 0.00025 -0.00315 0.00158
Co1 -0.00143 -0.00474 0.00159
Co2 -0.00165 0.00514 -0.00057
Co3 -0.00367 -0.00407 0.00045
Co4 -0.00033 0.00206 -0.00032
Rb1 0.00124 0.00039 -0.00024
Rb2 0.00032 0.00083 0.00120
Rb3 0.00054 -0.00068 0.00167
Rb4 -0.00044 -0.00084 -0.00124
Cs1 0.00420 0.01298 -0.02231
Cs2 -0.00097 -0.00143 0.00000
Cs3 -0.00013 -0.00008 0.00079
Cs4 -0.00005 -0.00122 0.00179
Tl1 -0.00116 0.00092 0.00168
Tl2 -0.00123 -0.00029 -0.00110
Tl3 0.00077 -0.00656 0.00182
Tl4 0.00145 0.00353 0.00020

Cs1 moved by 0.00284 0.00775 -0.01252; energy -128232.610653
Cl1 0.00027 0.00060 0.00222
Cl2 -0.00168 -0.00136 -0.00049
Cl3 0.00006 -0.00274 -0.00477
Cl4 -0.00039 -0.00017 0.00207
Cl5 -0.00135 0.00128 0.00105
Cl6 0.00077 0.00169 -0.00014
Cl7 -0.00096 -0.00032 0.00077
Cl8 0.00113 0.00028 0.00151
Cl9 0.00162 0.00038 -0.00221
Cl10 0.00036 0.00126 -0.00009
Cl11 0.00037 0.00392 -0.00642
Cl12 -0.00178 0.00005 -0.00425
Cl13 0.00006 0.00020 0.00016
Cl14 -0.00222 -0.00110 0.00031
Cl15 0.00153 -0.00181 -0.00210
Cl16 0.00090 0.00132 -0.00321
Cl17 -0.00045 0.00037 0.00318
Cl18 0.00387 0.00115 -0.00452
Cl19 -0.00039 0.00106 -0.00083
Cl20 0.00107 0.00020 -0.00088
Cl21 -0.00017 -0.00105 0.00170
Cl22 -0.00012 0.00057 -0.00123
Cl23 -0.00114 0.00110 -0.00142
Cl24 -0.00022 0.00224 -0.00090
Co1 0.00393 -0.00190 -0.00251
Co2 0.00025 0.00250 -0.00237
Co3 0.00546 -0.00365 0.00179
Co4 -0.00033 0.00446 0.00088
Rb1 0.00080 -0.00051 0.00125
Rb2 0.00012 -0.00041 0.00035
Rb3 0.00067 0.00009 -0.00176
Rb4 -0.00110 0.00135 -0.00106
Cs1 -0.00417 -0.01031 0.02137
Cs2 -0.00007 0.00003 0.00141
Cs3 -0.00072 0.00092 -0.00105
Cs4 0.00014 0.00026 -0.00123
Tl1 -0.00276 -0.00177 0.00194
Tl2 0.00172 -0.00187 0.00115
Tl3 -0.00154 0.00419 -0.00087
Tl4 -0.00351 -0.00251 0.00119

Cs2 moved by 0.01500 -0.00004 0.00000; energy -128232.610590
Cl1 0.00041 0.00030 0.00209
Cl2 0.00012 -0.00253 -0.00338
Cl3 0.00161 -0.00194 0.00018
Cl4 -0.00034 0.00048 0.00043
Cl5 0.00673 0.00230 0.00025
Cl6 0.00227 0.00139 -0.00069
Cl7 0.00076 0.00137 0.00140
Cl8 0.00033 -0.00016 0.00151
Cl9 0.00044 -0.00313 -0.00085
Cl10 0.00130 0.00093 0.00009
Cl11 -0.00079 -0.00069 -0.00100
Cl12 0.00020 -0.00109 -0.00159
Cl13 0.00712 0.00234 0.00230
Cl14 -0.00296 -0.00364 0.00039
Cl15 -0.00171 -0.00008 -0.00120
Cl16 0.00039 0.00068 -0.00194
Cl17 -0.00045 0.00044 0.00186
Cl18 0.00206 0.00167 0.00032
Cl19 -0.00002 0.00084 -0.00115
Cl20 0.00258 0.00099 -0.00159
Cl21 -0.00032 -0.00044 -0.00030
Cl22 0.00191 0.00039 0.00067
Cl23 -0.00030 0.00116 -0.00080
Cl24 0.00028 -0.00008 0.00039
Co1 0.00084 -0.00272 -0.00031
Co2 0.00075 0.00494 -0.00268
Co3 0.00038 -0.00420 0.00119
Co4 0.00276 0.00503 -0.00340
Rb1 0.00342 -0.00138 0.00028
Rb2 0.00072 -0.00002 0.00109
Rb3 0.00023 -0.00032 -0.00011
Rb4 0.00241 -0.00107 -0.00187
Cs1 0.00002 0.00247 -0.00041
Cs2 -0.03072 -0.00188 -0.00145
Cs3 -0.00031 -0.00005 -0.00036
Cs4 -0.00007 0.00054 0.00234
Tl1 -0.00215 0.00055 0.00133
Tl2 0.00014 -0.00183 -0.00012
Tl3 0.00285 -0.00001 0.00602
Tl4 -0.00291 -0.00154 0.00106

Cs2 moved by -0.01500 0.00004 0.00000; energy -128232.610605
Cl1 0.00013 0.00051 0.00117
Cl2 -0.00371 -0.00096 0.00203
Cl3 -0.00015 -0.00005 -0.00063
Cl4 0.00008 0.00054 0.00077
Cl5 -0.00761 -0.00380 0.00226
Cl6 0.00073 0.00378 0.00054
Cl7 -0.00148 0.00077 -0.00154
Cl8 0.00249 -0.00004 0.00148
Cl9 -0.00158 0.00080 -0.00026
Cl10 -0.00072 0.00255 -0.00022
Cl11 -0.00098 0.00014 -0.00077
Cl12 0.00087 0.00035 0.00002
Cl13 -0.00742 -0.00112 -0.00158
Cl14 -0.00124 -0.00193 -0.00043
Cl15 0.00315 -0.00197 -0.00274
Cl16 0.00023 0.00073 -0.00185
Cl17 -0.00085 -0.00022 0.00203
Cl18 0.00235 0.00208 0.00058
Cl19 0.00089 -0.00017 -0.00118
Cl20 -0.00015 -0.00050 0.00028
Cl21 0.00005 0.00000 0.00079
Cl22 -0.00243 0.00032 -0.00303
Cl23 -0.00058 0.00064 -0.00138
Cl24 -0.00017 -0.00089 0.00037
Co1 0.00170 -0.00394 -0.00063
Co2 -0.00215 0.00268 -0.00027
Co3 0.00138 -0.00351 0.00102
Co4 -0.00343 0.00147 0.00400
Rb1 -0.00139 0.00128 0.00074
Rb2 -0.00028 0.00044 0.00046
Rb3 0.00099 -0.00026 0.00003
Rb4 -0.00392 0.00154 -0.00046
Cs1 0.00012 0.00032 -0.00064
Cs2 0.02970 0.00049 0.00289
Cs3 -0.00054 0.00089 0.00011
Cs4 0.00016 -0.00152 -0.00179
Tl1 -0.00176 -0.00139 0.00230
Tl2 0.00034 -0.00033 0.00018
Tl3 -0.00365 -0.00231 -0.00499
Tl4 0.00085 0.00256 0.00033

Cs2 moved by -0.00460 0.01428 -0.00002; energy -128232.610581
Cl1 0.00031 0.00037 0.00194
Cl2 -0.00243 -0.00011 0.00104
Cl3 -0.00047 -0.00097 0.00091
Cl4 -0.00005 0.00049 0.00004
Cl5 -0.00028 0.00014 0.00064
Cl6 -0.00102 0.01198 0.00356
Cl7 -0.00049 0.00324 0.00350
Cl8 0.00170 0.00020 0.00158
Cl9 -0.00279 0.00586 0.00217
Cl10 -0.00025 0.00468 -0.00028
Cl11 -0.00182 -0.00084 -0.00111
Cl12 0.00023 -0.00058 -0.00111
Cl13 -0.00039 0.00135 0.00001
Cl14 -0.00230 -0.00324 0.00008
Cl15 0.00100 -0.00060 -0.00205
Cl16 0.00017 -0.00011 -0.00129
Cl17 -0.00065 -0.00030 0.00273
Cl18 0.00219 0.00154 0.00035
Cl19 0.00178 -0.00123 -0.00137
Cl20 0.00136 0.00243 -0.00265
Cl21 -0.00028 0.00001 0.00061
Cl22 -0.00174 0.00153 -0.00246
Cl23 -0.00020 0.00039 -0.00150
Cl24 -0.00009 -0.00237 0.00052
Co1 0.00100 -0.00271 0.00069
Co2 -0.00065 0.00208 -0.00236
Co3 0.00269 0.00026 0.00126
Co4 0.00133 0.00247 0.00055
Rb1 -0.00098 0.00032 0.00068
Rb2 -0.00012 0.00057 0.00026
Rb3 0.00079 -0.00037 -0.00040
Rb4 -0.00290 0.00048 -0.00049
Cs1 0.00107 0.00256 -0.00024
Cs2 0.00759 -0.03103 -0.00528
Cs3 -0.00089 0.00071 0.00062
Cs4 0.00106 -0.00122 0.00145
Tl1 -0.00156 0.00012 0.00098
Tl2 -0.00047 0.00097 -0.00003
Tl3 0.00030 -0.00459 0.00039
Tl4 -0.00175 0.00555 -0.00394

Cs2 moved by 0.00460 -0.01428 0.00002; energy -128232.610596
Cl1 0.00023 0.00045 0.00132
Cl2 -0.00118 -0.00337 -0.00231
Cl3 0.00190 -0.00101 -0.00136
Cl4 -0.00022 0.00053 0.00116
Cl5 -0.00111 -0.00188 0.00184
Cl6 0.00410 -0.00751 -0.00397
Cl7 -0.00020 -0.00108 -0.00355
Cl8 0.00112 -0.00040 0.00140
Cl9 0.00148 -0.00766 -0.00318
Cl10 0.00083 -0.00121 0.00015
Cl11 0.00006 0.00029 -0.00065
Cl12 0.00083 -0.00014 -0.00044
Cl13 0.00068 0.00004 0.00079
Cl14 -0.00192 -0.00234 -0.00011
Cl15 0.00043 -0.00144 -0.00188
Cl16 0.00046 0.00154 -0.00251
Cl17 -0.00065 0.00053 0.00116
Cl18 0.00222 0.00221 0.00055
Cl19 -0.00091 0.00190 -0.00095
Cl20 0.00105 -0.00195 0.00138
Cl21 0.00001 -0.00045 -0.00012
Cl22 0.00120 -0.00080 0.00009
Cl23 -0.00067 0.00141 -0.00069
Cl24 0.00020 0.00139 0.00025
Co1 0.00154 -0.00394 -0.00162
Co2 -0.00075 0.00552 -0.00057
Co3 -0.00095 -0.00801 0.00094
Co4 -0.00196 0.00408 -0.00002
Rb1 0.00300 -0.00045 0.00033
Rb2 0.00055 -0.00015 0.00129
Rb3 0.00043 -0.00021 0.00031
Rb4 0.00140 0.00003 -0.00183
Cs1 -0.00091 0.00023 -0.00081
Cs2 -0.00854 0.02976 0.00684
Cs3 0.00003 0.00013 -0.00089
Cs4 -0.00097 0.00026 -0.00089
Tl1 -0.00236 -0.00097 0.00265
Tl2 0.00095 -0.00313 0.00011
Tl3 -0.00111 0.00228 0.00055
Tl4 -0.00032 -0.00449 0.00525

Cs2 moved by -0.00284 -0.00775 0.01252; energy -128232.610653
Cl1 0.00032 0.00101 0.00025
Cl2 -0.00377 -0.00077 0.00406
Cl3 0.00127 0.00036 -0.00109
Cl4 0.00002 0.00032 0.00002
Cl5 -0.00310 -0.00250 0.00295
Cl6 0.00182 0.00035 -0.00051
Cl7 0.00051 0.00330 0.00556
Cl8 0.00211 -0.00010 0.00165
Cl9 0.00009 -0.00332 -0.00027
Cl10 0.00035 -0.00051 0.00084
Cl11 -0.00069 0.00002 -0.00076
Cl12 0.00045 -0.00049 -0.00068
Cl13 -0.00133 -0.00031 0.00144
Cl14 -0.00154 -0.00184 -0.00023
Cl15 0.00165 -0.00176 -0.00230
Cl16 0.00036 0.00110 -0.00179
Cl17 -0.00058 0.00074 0.00029
Cl18 0.00207 0.00151 0.00025
Cl19 -0.00036 0.00118 -0.00101
Cl20 0.00019 -0.00296 0.00396
Cl21 -0.00036 -0.00030 -0.00087
Cl22 0.00178 0.00027 0.00173
Cl23 -0.00017 0.00062 -0.00108
Cl24 -0.00004 0.00011 0.00035
Co1 0.00036 -0.00195 0.00046
Co2 -0.00332 0.00234 0.00069
Co3 0.00085 -0.00514 0.00055
Co4 -0.00473 0.00286 0.00017
Rb1 0.00131 0.00036 -0.00029
Rb2 0.00046 -0.00025 0.00163
Rb3 0.00050 -0.00070 0.00148
Rb4 -0.00146 0.00088 -0.00210
Cs1 -0.00037 0.00064 -0.00124
Cs2 0.00408 0.01038 -0.02117
Cs3 -0.00039 0.00104 0.00034
Cs4 0.00119 0.00103 0.00089
Tl1 -0.00225 -0.00215 0.00378
Tl2 0.00053 -0.00219 -0.00013
Tl3 0.00196 0.00165 -0.00015
Tl4 0.00021 -0.00484 0.00235

Cs2 moved by 0.00284 0.00775 -0.01252; energy -128232.610623
Cl1 0.00021 -0.00019 0.00302
Cl2 0.00030 -0.00277 -0.00558
Cl3 0.00018 -0.00236 0.00063
Cl4 -0.00028 0.00070 0.00118
Cl5 0.00175 0.00078 -0.00046
Cl6 0.00120 0.00480 0.00034
Cl7 -0.00118 -0.00104 -0.00554
Cl8 0.00069 -0.00010 0.00133
Cl9 -0.00127 0.00101 -0.00082
Cl10 0.00022 0.00398 -0.00097
Cl11 -0.00108 -0.00057 -0.00101
Cl12 0.00062 -0.00023 -0.00087
Cl13 0.00158 0.00169 -0.00063
Cl14 -0.00266 -0.00373 0.00020
Cl15 -0.00020 -0.00030 -0.00164
Cl16 0.00027 0.00032 -0.00200
Cl17 -0.00071 -0.00052 0.00359
Cl18 0.00234 0.00224 0.00065
Cl19 0.00124 -0.00051 -0.00132
Cl20 0.00207 0.00318 -0.00495
Cl21 0.00009 -0.00013 0.00136
Cl22 -0.00239 0.00049 -0.00420
Cl23 -0.00070 0.00118 -0.00110
Cl24 0.00015 -0.00109 0.00040
Co1 0.00218 -0.00470 -0.00140
Co2 0.00195 0.00529 -0.00364
Co3 0.00090 -0.00256 0.00166
Co4 0.00402 0.00368 0.00035
Rb1 0.00075 -0.00049 0.00130
Rb2 -0.00003 0.00067 -0.00008
Rb3 0.00072 0.00013 -0.00155
Rb4 -0.00008 -0.00037 -0.00020
Cs1 0.00051 0.00214 0.00019
Cs2 -0.00501 -0.01165 0.02247
Cs3 -0.00047 -0.00021 -0.00060
Cs4 -0.00111 -0.00202 -0.00031
Tl1 -0.00167 0.00130 -0.00015
Tl2 -0.00005 0.00002 0.00019
Tl3 -0.00276 -0.00397 0.00110
Tl4 -0.00230 0.00593 -0.00096

Cs3 moved by 0.01500 -0.00004 0.00000; energy -128232.610578
Cl1 0.00030 0.00034 0.00163
Cl2 -0.00128 -0.00258 -0.00112
Cl3 0.00028 -0.00052 -0.00022
Cl4 0.00963 0.00282 0.00306
Cl5 -0.00086 -0.00104 0.00070
Cl6 0.00320 0.00190 -0.00284
Cl7 -0.00271 0.00211 0.00078
Cl8 0.00144 -0.00051 0.00134
Cl9 -0.00036 -0.00085 -0.00065
Cl10 -0.00006 0.00104 -0.00087
Cl11 -0.00193 -0.00038 -0.00083
Cl12 0.00182 -0.00151 -0.00014
Cl13 -0.00010 0.00063 0.00029
Cl14 -0.00218 -0.00300 -0.00006
Cl15 0.00157 -0.00082 -0.00065
Cl16 0.00044 0.00060 -0.00141
Cl17 0.00042 -0.00211 0.00162
Cl18 0.00130 0.00103 0.00074
Cl19 0.00133 -0.00055 -0.00073
Cl20 0.00138 0.00050 -0.00039
Cl21 0.00628 0.00305 -0.00040
Cl22 0.00000 0.00078 -0.00113
Cl23 0.00089 0.00142 -0.00176
Cl24 0.00243 -0.00041 0.00242
Co1 0.00447 -0.00145 -0.00413
Co2 -0.00102 0.00362 -0.00137
Co3 0.00222 -0.00287 -0.00019
Co4 -0.00075 0.00387 0.00036
Rb1 0.00064 -0.00010 0.00045
Rb2 0.00013 0.00119 0.00085
Rb3 0.00300 -0.00166 -0.00030
Rb4 -0.00079 0.00130 0.00086
Cs1 0.00058 0.00115 -0.00020
Cs2 -0.00041 -0.00115 0.00050
Cs3 -0.03238 -0.00096 -0.00367
Cs4 0.00359 -0.00202 -0.00051
Tl1 -0.00203 -0.00104 0.00166
Tl2 0.00009 -0.00010 -0.00043
Tl3 0.00247 -0.00008 0.00578
Tl4 -0.00305 -0.00165 0.00098

Cs3 moved by -0.01500 0.00004 0.00000; energy -128232.610592
Cl1 0.00024 0.00048 0.00164
Cl2 -0.00231 -0.00096 -0.00015
Cl3 0.00116 -0.00147 -0.00023
Cl4 -0.00924 -0.00161 -0.00177
Cl5 -0.00050 -0.00068 0.00177
Cl6 -0.00019 0.00323 0.00275
Cl7 0.00201 0.00005 -0.00088
Cl8 0.00138 0.00030 0.00165
Cl9 -0.00080 -0.00150 -0.00045
Cl10 0.00056 0.00250 0.00068
Cl11 0.00016 -0.00017 -0.00094
Cl12 -0.00084 0.00084 -0.00150
Cl13 0.00036 0.00075 0.00050
Cl14 -0.00203 -0.00258 0.00003
Cl15 -0.00012 -0.00121 -0.00324
Cl16 0.00019 0.00081 -0.00239
Cl17 -0.00174 0.00231 0.00228
Cl18 0.00311 0.00270 0.00017
Cl19 -0.00046 0.00122 -0.00159
Cl20 0.00107 0.00003 -0.00096
Cl21 -0.00697 -0.00370 0.00083
Cl22 -0.00049 -0.00012 -0.00115
Cl23 -0.00173 0.00040 -0.00046
Cl24 -0.00228 -0.00061 -0.00158
Co1 -0.00192 -0.00515 0.00314
Co2 -0.00039 0.00399 -0.00157
Co3 -0.00047 -0.00485 0.00243
Co4 0.00009 0.00267 0.00020
Rb1 0.00140 -0.00002 0.00056
Rb2 0.00031 -0.00078 0.00070
Rb3 -0.00177 0.00106 0.00022
Rb4 -0.00075 -0.00079 -0.00316
Cs1 -0.00043 0.00163 -0.00085
Cs2 -0.00064 -0.00025 0.00091
Cs3 0.03134 0.00178 0.00337
Cs4 -0.00354 0.00108 0.00109
Tl1 -0.00188 0.00020 0.00198
Tl2 0.00039 -0.00206 0.00050
Tl3 -0.00325 -0.00226 -0.00487
Tl4 0.00099 0.00270 0.00037

Cs3 moved by -0.00460 0.01428 -0.00002; energy -128232.610588
Cl1 0.00016 -0.00038 0.00222
Cl2 -0.00367 0.00864 0.00374
Cl3 0.00210 -0.00256 -0.00043
Cl4 -0.00093 0.00102 0.00021
Cl5 -0.00084 -0.00067 0.00147
Cl6 0.00106 0.00413 0.00163
Cl7 -0.00014 0.00151 -0.00013
Cl8 0.00048 -0.00069 0.00127
Cl9 -0.00056 -0.00160 0.00020
Cl10 -0.00006 0.00147 -0.00047
Cl11 -0.00066 0.00008 -0.00081
Cl12 -0.00046 0.00289 -0.00161
Cl13 0.00022 0.00068 -0.00026
Cl14 -0.00209 -0.00319 -0.00013
Cl15 0.00048 0.00117 0.00220
Cl16 0.00038 0.00069 -0.00161
Cl17 -0.00269 0.00712 0.00478
Cl18 0.00202 0.00144 0.00057
Cl19 -0.00070 0.00035 -0.00003
Cl20 0.00147 -0.00023 -0.00106
Cl21 0.00064 0.00105 -0.00038
Cl22 -0.00040 -0.00159 -0.00097
Cl23 -0.00049 0.00278 -0.00262
Cl24 -0.00149 0.00072 -0.00096
Co1 0.00282 -0.00410 -0.00020
Co2 0.00100 0.00797 -0.00139
Co3 0.00097 -0.00558 0.00014
Co4 -0.00061 0.00386 0.00148
Rb1 0.00122 -0.00011 0.00017
Rb2 0.00115 0.00131 0.00099
Rb3 -0.00131 0.00008 0.00013
Rb4 0.00025 -0.00045 -0.00002
Cs1 -0.00024 0.00177 -0.00104
Cs2 -0.00101 -0.00042 0.00147
Cs3 0.00791 -0.03102 -0.00746
Cs4 -0.00253 -0.00020 0.00101
Tl1 -0.00275 0.00156 0.00178
Tl2 0.00061 -0.00057 -0.00076
Tl3 0.00056 -0.00452 0.00085
Tl4 -0.00186 0.00560 -0.00400

Cs3 moved by 0.00460 -0.01428 0.00002; energy -128232.610573
Cl1 0.00037 0.00119 0.00105
Cl2 0.00003 -0.01147 -0.00472
Cl3 -0.00066 0.00057 -0.00003
Cl4 0.00063 0.00000 0.00097
Cl5 -0.00052 -0.00105 0.00099
Cl6 0.00197 0.00099 -0.00179
Cl7 -0.00056 0.00064 0.00001
Cl8 0.00232 0.00048 0.00171
Cl9 -0.00061 -0.00075 -0.00131
Cl10 0.00056 0.00205 0.00027
Cl11 -0.00111 -0.00063 -0.00095
Cl12 0.00144 -0.00356 -0.00004
Cl13 0.00003 0.00070 0.00105
Cl14 -0.00212 -0.00239 0.00010
Cl15 0.00095 -0.00322 -0.00619
Cl16 0.00025 0.00072 -0.00218
Cl17 0.00155 -0.00747 -0.00099
Cl18 0.00240 0.00231 0.00033
Cl19 0.00158 0.00031 -0.00231
Cl20 0.00099 0.00076 -0.00028
Cl21 -0.00089 -0.00146 0.00086
Cl22 -0.00008 0.00227 -0.00132
Cl23 -0.00034 -0.00094 0.00037
Cl24 0.00166 -0.00175 0.00181
Co1 -0.00030 -0.00255 -0.00072
Co2 -0.00239 -0.00031 -0.00154
Co3 0.00078 -0.00212 0.00207
Co4 -0.00005 0.00269 -0.00093
Rb1 0.00083 -0.00002 0.00085
Rb2 -0.00073 -0.00089 0.00056
Rb3 0.00255 -0.00065 -0.00022
Rb4 -0.00178 0.00094 -0.00230
Cs1 0.00039 0.00102 0.00000
Cs2 -0.00004 -0.00098 -0.00005
Cs3 -0.00888 0.03176 0.00706
Cs4 0.00259 -0.00078 -0.00044
Tl1 -0.00117 -0.00240 0.00184
Tl2 -0.00013 -0.00160 0.00082
Tl3 -0.00133 0.00218 0.00015
Tl4 -0.00020 -0.00460 0.00544

Cs3 moved by -0.00284 -0.00775 0.01252; energy -128232.610633
Cl1 0.00031 0.00076 0.00172
Cl2 -0.00165 -0.00406 -0.00117
Cl3 -0.00010 -0.00017 -0.00007
Cl4 -0.00208 -0.00054 0.00147
Cl5 -0.00097 -0.00095 0.00010
Cl6 -0.00043 0.00363 0.00541
Cl7 0.00042 0.00037 -0.00038
Cl8 0.00161 0.00024 0.00156
Cl9 -0.00054 -0.00051 -0.00216
Cl10 0.00011 0.00163 -0.00003
Cl11 -0.00006 -0.00029 -0.00072
Cl12 0.00100 -0.00286 0.00061
Cl13 0.00030 0.00051 -0.00018
Cl14 -0.00221 -0.00317 -0.00012
Cl15 0.00143 0.00162 0.00471
Cl16 0.00038 0.00130 -0.00332
Cl17 0.00002 -0.00219 0.00221
Cl18 0.00281 0.00274 0.00037
Cl19 0.00092 0.00168 -0.00195
Cl20 0.00152 -0.00002 -0.00065
Cl21 -0.00250 -0.00203 0.00174
Cl22 -0.00035 0.00092 -0.00118
Cl23 -0.00089 -0.00131 0.00233
Cl24 0.00232 -0.00057 0.00352
Co1 -0.00294 -0.00374 -0.00073
Co2 -0.00065 0.00255 -0.00198
Co3 -0.00190 -0.00533 0.00339
Co4 -0.00127 0.00478 0.00114
Rb1 0.00087 -0.00053 0.00197
Rb2 -0.00020 -0.00049 0.00014
Rb3 0.00087 0.00015 -0.00084
Rb4 0.00032 0.00167 -0.00069
Cs1 0.00033 0.00089 0.00038
Cs2 -0.00049 -0.00009 0.00116
Cs3 0.00336 0.01060 -0.02285
Cs4 -0.00058 0.00021 -0.00080
Tl1 -0.00164 -0.00146 0.00164
Tl2 -0.00001 -0.00270 0.00195
Tl3 0.00225 0.00180 -0.00002
Tl4 0.00031 -0.00505 0.00235

Cs3 moved by 0.00284 0.00775 -0.01252; energy -128232.610640
Cl1 0.00023 0.00005 0.00154
Cl2 -0.00197 0.00055 -0.00008
Cl3 0.00154 -0.00182 -0.00038
Cl4 0.00181 0.00155 -0.00028
Cl5 -0.00039 -0.00077 0.00237
Cl6 0.00332 0.00156 -0.00527
Cl7 -0.00113 0.00179 0.00027
Cl8 0.00121 -0.00044 0.00142
Cl9 -0.00063 -0.00184 0.00106
Cl10 0.00039 0.00189 -0.00017
Cl11 -0.00169 -0.00026 -0.00104
Cl12 -0.00002 0.00220 -0.00225
Cl13 -0.00005 0.00087 0.00097
Cl14 -0.00200 -0.00241 0.00009
Cl15 -0.00003 -0.00380 -0.00881
Cl16 0.00025 0.00011 -0.00047
Cl17 -0.00130 0.00238 0.00167
Cl18 0.00160 0.00100 0.00053
Cl19 -0.00006 -0.00101 -0.00036
Cl20 0.00093 0.00055 -0.00070
Cl21 0.00222 0.00160 -0.00128
Cl22 -0.00013 -0.00024 -0.00110
Cl23 0.00019 0.00337 -0.00483
Cl24 -0.00208 -0.00049 -0.00258
Co1 0.00552 -0.00291 -0.00017
Co2 -0.00076 0.00506 -0.00095
Co3 0.00361 -0.00239 -0.00116
Co4 0.00062 0.00177 -0.00059
Rb1 0.00117 0.00040 -0.00097
Rb2 0.00063 0.00091 0.00141
Rb3 0.00034 -0.00071 0.00075
Rb4 -0.00184 -0.00117 -0.00163
Cs1 -0.00018 0.00190 -0.00143
Cs2 -0.00055 -0.00131 0.00025
Cs3 -0.00428 -0.00982 0.02268
Cs4 0.00068 -0.00119 0.00135
Tl1 -0.00228 0.00062 0.00200
Tl2 0.00049 0.00055 -0.00189
Tl3 -0.00304 -0.00415 0.00101
Tl4 -0.00235 0.00604 -0.00099

Cs4 moved by 0.01500 -0.00004 0.00000; energy -128232.610646
Cl1 -0.00015 0.00015 0.00179
Cl2 -0.00264 -0.00297 -0.00058
Cl3 0.00061 -0.00153 -0.00033
Cl4 0.00991 0.00359 0.00067
Cl5 -0.00066 -0.00075 0.00163
Cl6 0.00362 0.00281 0.00060
Cl7 0.00088 -0.00015 -0.00151
Cl8 -0.00057 0.00075 0.00140
Cl9 -0.00061 -0.00133 -0.00079
Cl10 0.00022 0.00171 -0.00005
Cl11 0.00157 0.00086 -0.00132
Cl12 0.00266 0.00046 -0.00317
Cl13 0.00185 -0.00015 -0.00225
Cl14 -0.00190 -0.00287 0.00031
Cl15 0.00009 -0.00046 -0.00139
Cl16 0.00031 0.00090 -0.00186
Cl17 -0.00078 0.00011 0.00189
Cl18 0.00317 0.00210 0.00049
Cl19 0.00055 0.00065 -0.00115
Cl20 0.00152 -0.00022 -0.00035
Cl21 0.00062 -0.00092 0.00007
Cl22 -0.00049 0.00075 -0.00104
Cl23 -0.00175 0.00122 -0.00182
Cl24 -0.00037 -0.00076 0.00030
Co1 0.00414 -0.00354 0.00490
Co2 0.00199 0.00578 -0.00143
Co3 -0.00165 -0.00581 0.00150
Co4 -0.00037 0.00345 -0.00142
Rb1 0.00111 -0.00042 0.00032
Rb2 0.00017 -0.00053 0.00073
Rb3 0.00073 0.00111 0.00027
Rb4 0.00125 0.00009 -0.00205
Cs1 -0.00015 0.00167 -0.00051
Cs2 -0.00064 0.00034 0.00270
Cs3 0.00316 -0.00114 -0.00105
Cs4 -0.02374 -0.00244 0.00251
Tl1 -0.00191 0.00058 0.00100
Tl2 0.00083 -0.00161 0.00067
Tl3 -0.00195 -0.00256 -0.00076
Tl4 -0.00063 0.00107 0.00111

Cs4 moved by -0.01500 0.00004 0.00000; energy -128232.610642
Cl1 0.00069 0.00067 0.00148
Cl2 -0.00086 -0.00047 -0.00065
Cl3 0.00084 -0.00047 -0.00012
Cl4 -0.01085 -0.00281 0.00045
Cl5 -0.00071 -0.00097 0.00083
Cl6 -0.00050 0.00227 -0.00067
Cl7 -0.00161 0.00230 0.00140
Cl8 0.00339 -0.00097 0.00157
Cl9 -0.00055 -0.00102 -0.00030
Cl10 0.00029 0.00182 -0.00015
Cl11 -0.00334 -0.00143 -0.00043
Cl12 -0.00159 -0.00120 0.00154
Cl13 -0.00160 0.00155 0.00311
Cl14 -0.00232 -0.00271 -0.00035
Cl15 0.00135 -0.00158 -0.00253
Cl16 0.00032 0.00051 -0.00193
Cl17 -0.00052 0.00013 0.00199
Cl18 0.00121 0.00166 0.00036
Cl19 0.00032 0.00002 -0.00118
Cl20 0.00094 0.00074 -0.00100
Cl21 -0.00090 0.00049 0.00041
Cl22 0.00001 -0.00010 -0.00125
Cl23 0.00087 0.00058 -0.00034
Cl24 0.00048 -0.00021 0.00045
Co1 -0.00163 -0.00309 -0.00593
Co2 -0.00337 0.00186 -0.00151
Co3 0.00338 -0.00190 0.00071
Co4 -0.00028 0.00309 0.00196
Rb1 0.00094 0.00030 0.00069
Rb2 0.00027 0.00095 0.00082
Rb3 0.00049 -0.00170 -0.00036
Rb4 -0.00279 0.00041 -0.00024
Cs1 0.00030 0.00112 -0.00054
Cs2 -0.00041 -0.00173 -0.00128
Cs3 -0.00398 0.00194 0.00077
Cs4 0.02436 0.00174 -0.00184
Tl1 -0.00201 -0.00142 0.00263
Tl2 -0.00035 -0.00055 -0.00061
Tl3 0.00117 0.00023 0.00176
Tl4 -0.00145 -0.00006 0.00026

Cs4 moved by -0.00460 0.01428 -0.00002; energy -128232.610636
Cl1 0.00015 0.00010 0.00192
Cl2 -0.00182 -0.00076 -0.00068
Cl3 0.00022 -0.00145 -0.00028
Cl4 -0.00038 0.00109 0.00023
Cl5 -0.00070 -0.00087 0.00080
Cl6 0.00096 0.00367 -0.00047
Cl7 -0.00141 0.00180 -0.00051
Cl8 0.00310 -0.00076 0.00143
Cl9 -0.00070 -0.00171 -0.00147
Cl10 0.00000 0.00099 -0.00091
Cl11 0.00040 0.00234 -0.00182
Cl12 -0.00004 0.00065 0.00011
Cl13 -0.00114 0.00190 0.00280
Cl14 -0.00201 -0.00283 0.00020
Cl15 0.00171 -0.00158 -0.00269
Cl16 0.00057 0.00041 -0.00061
Cl17 -0.00078 -0.00097 0.00269
Cl18 0.00235 0.00354 0.00019
Cl19 0.00187 -0.00134 -0.00157
Cl20 0.00088 -0.00002 -0.00060
Cl21 -0.00110 0.00484 -0.00035
Cl22 -0.00009 0.00662 0.00020
Cl23 0.00012 0.00112 -0.00107
Cl24 0.00009 -0.00094 0.00043
Co1 -0.00008 -0.00602 -0.00108
Co2 -0.00183 0.00393 -0.00196
Co3 -0.00107 -0.00050 -0.00136
Co4 -0.00051 0.00329 0.00154
Rb1 0.00060 0.00046 0.00120
Rb2 -0.00040 0.00201 0.00031
Rb3 0.00191 0.00094 0.00043
Rb4 -0.00148 -0.00036 -0.00084
Cs1 0.00065 0.00161 -0.00107
Cs2 0.00049 -0.00144 0.00179
Cs3 -0.00298 0.00071 0.00050
Cs4 0.00528 -0.02413 -0.00432
Tl1 -0.00114 -0.00004 0.00061
Tl2 -0.00052 -0.00053 -0.00071
Tl3 -0.00065 -0.00132 0.00543
Tl4 -0.00052 0.00558 0.00157

Cs4 moved by 0.00460 -0.01428 0.00002; energy -128232.610650
Cl1 0.00038 0.00072 0.00135
Cl2 -0.00180 -0.00272 -0.00057
Cl3 0.00123 -0.00054 -0.00016
Cl4 0.00016 -0.00007 0.00096
Cl5 -0.00066 -0.00085 0.00165
Cl6 0.00213 0.00142 0.00037
Cl7 0.00071 0.00034 0.00038
Cl8 -0.00026 0.00056 0.00154
Cl9 -0.00046 -0.00064 0.00037
Cl10 0.00051 0.00255 0.00072
Cl11 -0.00223 -0.00306 0.00018
Cl12 0.00109 -0.00139 -0.00166
Cl13 0.00138 -0.00053 -0.00196
Cl14 -0.00221 -0.00275 -0.00023
Cl15 -0.00027 -0.00046 -0.00123
Cl16 0.00006 0.00101 -0.00319
Cl17 -0.00053 0.00119 0.00119
Cl18 0.00203 0.00025 0.00064
Cl19 -0.00101 0.00201 -0.00076
Cl20 0.00158 0.00053 -0.00075
Cl21 0.00089 -0.00562 0.00072
Cl22 -0.00031 -0.00545 -0.00236
Cl23 -0.00099 0.00069 -0.00110
Cl24 0.00002 -0.00004 0.00032
Co1 0.00262 -0.00064 0.00018
Co2 0.00043 0.00368 -0.00098
Co3 0.00282 -0.00724 0.00362
Co4 -0.00014 0.00325 -0.00101
Rb1 0.00145 -0.00058 -0.00018
Rb2 0.00083 -0.00158 0.00123
Rb3 -0.00070 -0.00152 -0.00052
Rb4 -0.00005 0.00085 -0.00148
Cs1 -0.00050 0.00117 0.00002
Cs2 -0.00154 0.00004 -0.00038
Cs3 0.00215 0.00014 -0.00076
Cs4 -0.00536 0.02319 0.00472
Tl1 -0.00277 -0.00080 0.00302
Tl2 0.00100 -0.00163 0.00077
Tl3 -0.00014 -0.00097 -0.00449
Tl4 -0.00154 -0.00452 -0.00019

Cs4 moved by -0.00284 -0.00775 0.01252; energy -128232.610652
Cl1 0.00057 0.00068 0.00167
Cl2 -0.00148 -0.00188 0.00006
Cl3 0.00093 -0.00054 -0.00014
Cl4 -0.00277 -0.00094 0.00197
Cl5 -0.00078 -0.00124 0.00013
Cl6 0.00172 0.00175 0.00117
Cl7 -0.00085 0.00017 -0.00048
Cl8 0.00158 -0.00021 0.00191
Cl9 -0.00059 -0.00102 -0.00047
Cl10 0.00034 0.00186 -0.00015
Cl11 -0.00341 -0.00349 0.00148
Cl12 -0.00272 -0.00249 0.00390
Cl13 -0.00254 0.00220 0.00537
Cl14 -0.00184 -0.00197 -0.00097
Cl15 0.00164 -0.00190 -0.00266
Cl16 0.00007 0.00121 -0.00375
Cl17 -0.00062 0.00057 0.00205
Cl18 0.00151 0.00064 0.00120
Cl19 -0.00074 0.00157 -0.00059
Cl20 0.00105 0.00114 -0.00184
Cl21 -0.00015 -0.00197 0.00145
Cl22 -0.00015 -0.00164 -0.00157
Cl23 -0.00073 0.00078 -0.00119
Cl24 0.00019 0.00013 0.00049
Co1 0.00454 -0.00090 -0.00124
Co2 -0.00108 0.00314 -0.00153
Co3 0.00370 -0.00767 0.00360
Co4 -0.00079 0.00263 0.00358
Rb1 0.00084 0.00038 0.00079
Rb2 0.00049 -0.00078 0.00073
Rb3 0.00019 -0.00094 -0.00091
Rb4 -0.00191 0.00069 -0.00098
Cs1 -0.00030 0.00060 0.00089
Cs2 0.00069 0.00093 0.00137
Cs3 -0.00098 0.00124 -0.00111
Cs4 0.00756 0.00981 -0.02022
Tl1 -0.00297 -0.00228 0.00332
Tl2 0.00113 -0.00164 0.00110
Tl3 -0.00037 0.00338 0.00134
Tl4 -0.00099 -0.00200 0.00023

Cs4 moved by 0.00284 0.00775 -0.01252; energy -128232.610639
Cl1 -0.00004 0.00013 0.00159
Cl2 -0.00213 -0.00159 -0.00131
Cl3 0.00051 -0.00146 -0.00031
Cl4 0.00252 0.00197 -0.00080
Cl5 -0.00058 -0.00048 0.00234
Cl6 0.00137 0.00332 -0.00125
Cl7 0.00015 0.00199 0.00036
Cl8 0.00122 0.00001 0.00107
Cl9 -0.00057 -0.00133 -0.00062
Cl10 0.00016 0.00167 -0.00005
Cl11 0.00153 0.00262 -0.00307
Cl12 0.00393 0.00173 -0.00574
Cl13 0.00267 -0.00072 -0.00429
Cl14 -0.00237 -0.00361 0.00093
Cl15 -0.00020 -0.00015 -0.00127
Cl16 0.00055 0.00022 -0.00005
Cl17 -0.00068 -0.00034 0.00183
Cl18 0.00283 0.00319 -0.00042
Cl19 0.00160 -0.00089 -0.00173
Cl20 0.00140 -0.00062 0.00050
Cl21 -0.00012 0.00155 -0.00097
Cl22 -0.00032 0.00236 -0.00068
Cl23 -0.00015 0.00102 -0.00100
Cl24 -0.00008 -0.00111 0.00027
Co1 -0.00202 -0.00577 0.00034
Co2 -0.00031 0.00447 -0.00140
Co3 -0.00191 -0.00009 -0.00137
Co4 0.00014 0.00392 -0.00302
Rb1 0.00120 -0.00050 0.00021
Rb2 -0.00006 0.00120 0.00082
Rb3 0.00103 0.00037 0.00082
Rb4 0.00037 -0.00018 -0.00134
Cs1 0.00045 0.00218 -0.00194
Cs2 -0.00174 -0.00232 0.00002
Cs3 0.00011 -0.00039 0.00086
Cs4 -0.00739 -0.01059 0.02061
Tl1 -0.00093 0.00146 0.00031
Tl2 -0.00065 -0.00052 -0.00104
Tl3 -0.00044 -0.00574 -0.00035
Tl4 -0.00108 0.00301 0.00114

Tl1 moved by 0.01500 -0.00004 0.00000; energy -128232.610640
Cl1 0.00986 0.00370 0.00134
Cl2 -0.00069 -0.00050 -0.00153
Cl3 0.00267 -0.00240 -0.00182
Cl4 -0.00036 0.00037 0.00060
Cl5 -0.00080 -0.00105 0.00077
Cl6 0.00152 0.00245 0.00032
Cl7 -0.00068 0.00074 -0.00008
Cl8 -0.00023 0.00036 0.00012
Cl9 -0.00067 -0.00070 0.00014
Cl10 -0.00056 0.00152 0.00009
Cl11 -0.00028 -0.00056 -0.00076
Cl12 0.00050 -0.00151 -0.00104
Cl13 0.00068 0.00122 0.00005
Cl14 -0.00005 -0.00082 -0.00088
Cl15 0.00076 -0.00021 -0.00186
Cl16 0.00205 -0.00062 -0.00376
Cl17 0.00048 -0.00005 0.00366
Cl18 -0.00056 0.00032 0.00023
Cl19 -0.00058 0.00096 -0.00036
Cl20 0.00651 0.00306 -0.00173
Cl21 -0.00047 -0.00051 0.00048
Cl22 0.00010 0.00101 0.00060
Cl23 -0.00203 0.00191 -0.00114
Cl24 0.00010 -0.00033 0.00091
Co1 0.00327 -0.00219 -0.00031
Co2 -0.00009 0.00213 0.00620
Co3 0.00075 -0.00341 -0.00113
Co4 -0.00557 -0.00186 0.00157
Rb1 0.00116 -0.00059 0.00042
Rb2 0.00429 -0.00026 -0.00046
Rb3 0.00023 0.00154 0.00062
Rb4 -0.00016 -0.00036 -0.00032
Cs1 0.00031 0.00320 0.00159
Cs2 -0.00072 -0.00034 0.00055
Cs3 -0.00051 -0.00045 -0.00030
Cs4 0.00010 0.00038 -0.00039
Tl1 -0.02272 -0.00367 0.00219
Tl2 0.00410 -0.00226 -0.00268
Tl3 0.00075 -0.00021 0.00087
Tl4 -0.00248 -0.00005 -0.00276

Tl1 moved by -0.01500 0.00004 0.00000; energy -128232.610702
Cl1 -0.00856 -0.00268 0.00205
Cl2 -0.00288 -0.00298 0.00030
Cl3 -0.00121 0.00040 0.00136
Cl4 0.00011 0.00065 0.00059
Cl5 -0.00056 -0.00067 0.00168
Cl6 0.00151 0.00268 -0.00049
Cl7 -0.00003 0.00142 -0.00004
Cl8 0.00304 -0.00057 0.00282
Cl9 -0.00049 -0.00165 -0.00123
Cl10 0.00106 0.00200 -0.00028
Cl11 -0.00150 0.00002 -0.00101
Cl12 0.00055 0.00074 -0.00053
Cl13 -0.00044 0.00016 0.00075
Cl14 -0.00436 -0.00469 0.00073
Cl15 0.00068 -0.00184 -0.00207
Cl16 -0.00139 0.00202 -0.00012
Cl17 -0.00178 0.00029 0.00025
Cl18 0.00499 0.00345 0.00067
Cl19 0.00145 -0.00030 -0.00198
Cl20 -0.00408 -0.00246 0.00034
Cl21 0.00019 0.00006 0.00002
Cl22 -0.00060 -0.00034 -0.00287
Cl23 0.00116 -0.00010 -0.00103
Cl24 0.00001 -0.00064 -0.00014
Co1 -0.00075 -0.00448 -0.00062
Co2 -0.00133 0.00545 -0.00903
Co3 0.00100 -0.00432 0.00338
Co4 0.00500 0.00840 -0.00101
Rb1 0.00089 0.00047 0.00060
Rb2 -0.00386 0.00070 0.00203
Rb3 0.00098 -0.00211 -0.00070
Rb4 -0.00138 0.00086 -0.00200
Cs1 -0.00015 -0.00042 -0.00265
Cs2 -0.00033 -0.00106 0.00087
Cs3 -0.00035 0.00128 0.00004
Cs4 0.00000 -0.00135 0.00095
Tl1 0.01815 0.00249 0.00147
Tl2 -0.00361 0.00009 0.00269
Tl3 -0.00153 -0.00208 0.00011
Tl4 0.00040 0.00109 0.00410

Tl1 moved by -0.00460 0.01428 -0.00002; energy -128232.610680
Cl1 0.00132 0.00214 0.00211
Cl2 -0.00081 -0.00183 0.00138
Cl3 -0.00076 0.00018 -0.00033
Cl4 -0.00013 0.00002 0.00101
Cl5 -0.00082 -0.00142 0.00046
Cl6 0.00172 0.00317 -0.00004
Cl7 -0.00089 0.00031 -0.00020
Cl8 0.00218 -0.00002 0.00178
Cl9 -0.00051 -0.00138 -0.00087
Cl10 0.00032 0.00154 -0.00014
Cl11 -0.00170 0.00003 -0.00136
Cl12 -0.00063 -0.00453 -0.00180
Cl13 0.00049 -0.00018 0.00223
Cl14 -0.00329 -0.00026 -0.00105
Cl15 0.00301 -0.00337 -0.00251
Cl16 0.00016 0.00329 -0.00246
Cl17 -0.00210 0.00592 -0.00074
Cl18 0.00213 0.00227 0.00048
Cl19 0.00226 -0.00055 -0.00269
Cl20 0.00474 0.00634 -0.00318
Cl21 -0.00020 -0.00128 0.00089
Cl22 -0.00001 0.00254 -0.00116
Cl23 0.00139 0.00008 -0.00112
Cl24 -0.00042 -0.00171 -0.00098
Co1 0.00001 -0.00260 -0.00110
Co2 -0.00229 0.00178 -0.00379
Co3 0.00084 -0.00547 0.00463
Co4 -0.00507 0.00877 -0.00403
Rb1 0.00059 0.00109 0.00098
Rb2 -0.00194 -0.00026 0.00150
Rb3 0.00248 0.00078 0.00105
Rb4 -0.00146 0.00082 -0.00192
Cs1 0.00155 0.00074 0.00065
Cs2 0.00046 0.00004 -0.00048
Cs3 -0.00099 0.00248 -0.00028
Cs4 0.00098 -0.00006 -0.00101
Tl1 0.00136 -0.01999 0.00379
Tl2 -0.00222 -0.00211 0.00091
Tl3 -0.00036 0.00400 0.00153
Tl4 -0.00137 -0.00128 0.00788

Tl1 moved by 0.00460 -0.01428 0.00002; energy -128232.610679
Cl1 -0.00077 -0.00133 0.00117
Cl2 -0.00281 -0.00169 -0.00262
Cl3 0.00219 -0.00216 -0.00011
Cl4 -0.00013 0.00099 0.00018
Cl5 -0.00054 -0.00030 0.00201
Cl6 0.00130 0.00196 -0.00012
Cl7 0.00019 0.00184 0.00009
Cl8 0.00064 -0.00019 0.00121
Cl9 -0.00065 -0.00098 -0.00022
Cl10 0.00019 0.00200 -0.00006
Cl11 -0.00007 -0.00058 -0.00041
Cl12 0.00170 0.00379 0.00025
Cl13 -0.00023 0.00156 -0.00142
Cl14 -0.00102 -0.00524 0.00092
Cl15 -0.00156 0.00133 -0.00142
Cl16 0.00052 -0.00189 -0.00145
Cl17 0.00069 -0.00533 0.00475
Cl18 0.00227 0.00146 0.00042
Cl19 -0.00138 0.00123 0.00036
Cl20 -0.00212 -0.00540 0.00158
Cl21 -0.00006 0.00086 -0.00041
Cl22 -0.00047 -0.00183 -0.00110
Cl23 -0.00229 0.00172 -0.00106
Cl24 0.00053 0.00073 0.00172
Co1 0.00254 -0.00403 0.00016
Co2 0.00089 0.00588 0.00080
Co3 0.00091 -0.00225 -0.00240
Co4 0.00439 -0.00220 0.00450
Rb1 0.00146 -0.00121 0.00002
Rb2 0.00236 0.00066 0.00006
Rb3 -0.00124 -0.00137 -0.00113
Rb4 -0.00007 -0.00032 -0.00039
Cs1 -0.00140 0.00206 -0.00169
Cs2 -0.00151 -0.00143 0.00189
Cs3 0.00014 -0.00164 0.00003
Cs4 -0.00089 -0.00090 0.00157
Tl1 -0.00521 0.01834 0.00016
Tl2 0.00269 -0.00003 -0.00083
Tl3 -0.00045 -0.00638 -0.00057
Tl4 -0.00069 0.00227 -0.00644

Tl1 moved by -0.00284 -0.00775 0.01252; energy -128232.610694
Cl1 -0.00396 -0.00164 0.00304
Cl2 -0.00366 -0.00113 -0.00274
Cl3 0.00035 -0.00197 -0.00099
Cl4 -0.00015 0.00082 0.00057
Cl5 -0.00065 -0.00053 0.00146
Cl6 0.00220 0.00321 -0.00115
Cl7 0.00013 0.00181 0.00015
Cl8 0.00086 -0.00024 0.00129
Cl9 -0.00057 -0.00159 -0.00173
Cl10 0.00045 0.00243 0.00009
Cl11 -0.00125 -0.00022 -0.00190
Cl12 0.00125 0.00267 0.00052
Cl13 -0.00030 0.00175 -0.00188
Cl14 -0.00124 -0.00516 0.00304
Cl15 -0.00135 0.00087 -0.00108
Cl16 -0.00113 0.00204 0.00254
Cl17 -0.00010 -0.00294 0.00226
Cl18 0.00352 0.00217 0.00135
Cl19 0.00148 -0.00065 -0.00211
Cl20 -0.00458 -0.00610 0.00398
Cl21 0.00000 0.00038 0.00014
Cl22 0.00000 -0.00205 -0.00357
Cl23 -0.00055 0.00081 -0.00050
Cl24 0.00009 -0.00072 0.00007
Co1 0.00120 -0.00425 -0.00052
Co2 0.00313 0.00581 -0.00088
Co3 0.00010 -0.00415 0.00474
Co4 0.00638 -0.00209 0.00382
Rb1 0.00087 0.00027 0.00100
Rb2 -0.00054 0.00101 -0.00009
Rb3 0.00030 -0.00051 -0.00141
Rb4 -0.00010 -0.00022 -0.00020
Cs1 0.00090 0.00282 -0.00059
Cs2 -0.00139 -0.00208 0.00275
Cs3 -0.00023 -0.00047 -0.00024
Cs4 -0.00118 -0.00231 0.00178
Tl1 0.00373 0.01243 -0.01461
Tl2 -0.00195 -0.00009 -0.00080
Tl3 -0.00050 -0.00489 -0.00041
Tl4 -0.00154 0.00470 0.00281

Tl1 moved by 0.00284 0.00775 -0.01252; energy -128232.610626
Cl1 0.00451 0.00244 0.00026
Cl2 0.00002 -0.00237 0.00149
Cl3 0.00108 -0.00003 0.00054
Cl4 -0.00011 0.00019 0.00062
Cl5 -0.00071 -0.00119 0.00100
Cl6 0.00082 0.00193 0.00099
Cl7 -0.00083 0.00033 -0.00027
Cl8 0.00195 0.00003 0.00170
Cl9 -0.00059 -0.00077 0.00061
Cl10 0.00005 0.00111 -0.00029
Cl11 -0.00052 -0.00032 0.00014
Cl12 -0.00019 -0.00341 -0.00207
Cl13 0.00057 -0.00037 0.00268
Cl14 -0.00307 -0.00033 -0.00318
Cl15 0.00281 -0.00293 -0.00286
Cl16 0.00187 -0.00073 -0.00659
Cl17 -0.00121 0.00315 0.00168
Cl18 0.00089 0.00157 -0.00044
Cl19 -0.00060 0.00131 -0.00022
Cl20 0.00730 0.00732 -0.00569
Cl21 -0.00027 -0.00080 0.00035
Cl22 -0.00049 0.00267 0.00128
Cl23 -0.00032 0.00097 -0.00168
Cl24 0.00002 -0.00024 0.00069
Co1 0.00133 -0.00238 -0.00042
Co2 -0.00449 0.00187 -0.00211
Co3 0.00165 -0.00360 -0.00252
Co4 -0.00713 0.00867 -0.00330
Rb1 0.00117 -0.00038 0.00001
Rb2 0.00097 -0.00059 0.00163
Rb3 0.00091 -0.00008 0.00133
Rb4 -0.00142 0.00072 -0.00210
Cs1 -0.00074 -0.00003 -0.00044
Cs2 0.00035 0.00069 -0.00134
Cs3 -0.00062 0.00129 -0.00002
Cs4 0.00125 0.00131 -0.00122
Tl1 -0.00786 -0.01394 0.01893
Tl2 0.00242 -0.00207 0.00089
Tl3 -0.00029 0.00256 0.00139
Tl4 -0.00051 -0.00360 -0.00147

Tl2 moved by 0.01500 -0.00004 0.00000; energy -128232.610666
Cl1 0.00220 -0.00103 -0.00079
Cl2 -0.00179 -0.00181 -0.00026
Cl3 -0.00016 -0.00040 0.00052
Cl4 0.00038 0.00093 0.00040
Cl5 -0.00097 -0.00117 0.00159
Cl6 0.00273 0.00381 -0.00095
Cl7 -0.00023 0.00173 0.00001
Cl8 0.00201 -0.00041 0.00159
Cl9 0.00035 -0.00132 0.00073
Cl10 0.00016 0.00030 -0.00048
Cl11 -0.00251 0.00013 -0.00219
Cl12 -0.00012 -0.00070 -0.00069
Cl13 -0.00013 0.00053 0.00044
Cl14 -0.00497 -0.00430 -0.00020
Cl15 0.00033 -0.00140 -0.00201
Cl16 0.01072 0.00411 -0.00203
Cl17 -0.00073 0.00059 0.00257
Cl18 0.00365 0.00411 -0.00038
Cl19 0.00219 -0.00093 -0.00266
Cl20 -0.00039 0.00124 -0.00073
Cl21 -0.00025 -0.00035 -0.00034
Cl22 -0.00024 0.00037 -0.00071
Cl23 0.00462 0.00326 -0.00189
Cl24 0.00047 0.00037 0.00205
Co1 -0.00369 -0.00785 0.00036
Co2 -0.00075 0.00422 -0.00358
Co3 0.00165 -0.00549 0.00872
Co4 0.00177 0.00451 0.00025
Rb1 0.00079 0.00169 0.00111
Rb2 0.00038 0.00180 0.00284
Rb3 0.00074 -0.00079 -0.00013
Rb4 -0.00075 0.00097 -0.00183
Cs1 0.00418 0.00072 -0.00178
Cs2 -0.00062 -0.00148 0.00055
Cs3 -0.00058 0.00076 -0.00025
Cs4 0.00063 -0.00109 0.00111
Tl1 0.00189 -0.00175 -0.00073
Tl2 -0.02122 -0.00400 0.00086
Tl3 0.00080 0.00031 0.00110
Tl4 -0.00252 -0.00016 -0.00219

Tl2 moved by -0.01500 0.00004 0.00000; energy -128232.610655
Cl1 -0.00168 0.00187 0.00416
Cl2 -0.00183 -0.00168 -0.00099
Cl3 0.00159 -0.00159 -0.00096
Cl4 -0.00063 0.00008 0.00079
Cl5 -0.00038 -0.00053 0.00086
Cl6 0.00025 0.00131 0.00077
Cl7 -0.00047 0.00043 -0.00012
Cl8 0.00082 0.00020 0.00139
Cl9 -0.00151 -0.00103 -0.00185
Cl10 0.00036 0.00327 0.00030
Cl11 0.00075 -0.00068 0.00045
Cl12 0.00119 -0.00001 -0.00087
Cl13 0.00038 0.00085 0.00036
Cl14 0.00075 -0.00130 0.00017
Cl15 0.00112 -0.00066 -0.00193
Cl16 -0.01094 -0.00293 -0.00192
Cl17 -0.00057 -0.00037 0.00131
Cl18 0.00090 -0.00040 0.00137
Cl19 -0.00134 0.00161 0.00034
Cl20 0.00284 -0.00073 -0.00062
Cl21 -0.00001 -0.00007 0.00084
Cl22 -0.00025 0.00029 -0.00159
Cl23 -0.00548 -0.00154 -0.00026
Cl24 -0.00035 -0.00134 -0.00130
Co1 0.00616 0.00120 -0.00132
Co2 -0.00065 0.00343 0.00061
Co3 0.00011 -0.00219 -0.00661
Co4 -0.00241 0.00206 0.00029
Rb1 0.00126 -0.00183 -0.00010
Rb2 0.00004 -0.00137 -0.00128
Rb3 0.00048 0.00021 0.00004
Rb4 -0.00078 -0.00047 -0.00048
Cs1 -0.00402 0.00204 0.00071
Cs2 -0.00042 0.00009 0.00087
Cs3 -0.00027 0.00008 -0.00001
Cs4 -0.00054 0.00012 -0.00054
Tl1 -0.00582 0.00092 0.00442
Tl2 0.02249 0.00216 -0.00076
Tl3 -0.00161 -0.00268 -0.00014
Tl4 0.00047 0.00120 0.00360

Tl2 moved by -0.00460 0.01428 -0.00002; energy -128232.610675
Cl1 -0.00004 0.00328 0.00180
Cl2 -0.00162 -0.00120 -0.00054
Cl3 0.00254 -0.00194 -0.00170
Cl4 0.00021 -0.00032 0.00229
Cl5 -0.00082 -0.00218 0.00206
Cl6 0.00260 0.00278 0.00189
Cl7 0.00190 -0.00135 -0.00071
Cl8 0.00054 0.00025 0.00105
Cl9 -0.00146 0.00411 -0.00306
Cl10 -0.00089 -0.00196 -0.00118
Cl11 -0.00015 -0.00014 -0.00070
Cl12 0.00055 -0.00067 -0.00082
Cl13 0.00013 0.00026 0.00085
Cl14 -0.00225 -0.00234 -0.00002
Cl15 0.00007 -0.00180 -0.00213
Cl16 0.00048 0.00228 -0.00162
Cl17 -0.00055 -0.00005 0.00158
Cl18 0.00186 0.00388 -0.00013
Cl19 -0.00095 0.00141 -0.00132
Cl20 0.00303 -0.00044 -0.00071
Cl21 -0.00030 -0.00090 -0.00077
Cl22 -0.00065 -0.00086 -0.00244
Cl23 0.00254 0.00499 -0.00238
Cl24 0.00036 0.00160 0.00027
Co1 -0.00341 0.00183 -0.00449
Co2 -0.00082 0.00221 0.00195
Co3 -0.00078 -0.00612 -0.00074
Co4 -0.00150 0.00394 -0.00034
Rb1 0.00279 0.00102 0.00148
Rb2 0.00162 -0.00053 0.00191
Rb3 0.00010 0.00087 0.00051
Rb4 0.00010 0.00047 -0.00244
Cs1 -0.00213 0.00101 0.00017
Cs2 -0.00120 0.00136 0.00046
Cs3 0.00055 0.00113 -0.00123
Cs4 -0.00063 0.00009 -0.00048
Tl1 -0.00425 -0.00142 0.00261
Tl2 0.00394 -0.01840 -0.00051
Tl3 0.00000 0.00497 0.00194
Tl4 -0.00149 -0.00114 0.00767

Tl2 moved by 0.00460 -0.01428 0.00002; energy -128232.610704
Cl1 0.00053 -0.00244 0.00160
Cl2 -0.00200 -0.00229 -0.00071
Cl3 -0.00111 -0.00005 0.00126
Cl4 -0.00047 0.00134 -0.00110
Cl5 -0.00055 0.00045 0.00040
Cl6 0.00042 0.00238 -0.00207
Cl7 -0.00262 0.00350 0.00059
Cl8 0.00228 -0.00046 0.00193
Cl9 0.00038 -0.00680 0.00185
Cl10 0.00140 0.00556 0.00099
Cl11 -0.00163 -0.00040 -0.00107
Cl12 0.00052 -0.00006 -0.00074
Cl13 0.00012 0.00112 -0.00005
Cl14 -0.00195 -0.00322 -0.00001
Cl15 0.00137 -0.00024 -0.00180
Cl16 0.00013 -0.00086 -0.00219
Cl17 -0.00075 0.00028 0.00230
Cl18 0.00263 -0.00021 0.00111
Cl19 0.00184 -0.00076 -0.00102
Cl20 -0.00055 0.00096 -0.00064
Cl21 0.00003 0.00046 0.00126
Cl22 0.00018 0.00154 0.00017
Cl23 -0.00356 -0.00355 0.00041
Cl24 -0.00025 -0.00261 0.00047
Co1 0.00598 -0.00850 0.00362
Co2 -0.00057 0.00543 -0.00491
Co3 0.00252 -0.00163 0.00302
Co4 0.00084 0.00257 0.00088
Rb1 -0.00076 -0.00113 -0.00048
Rb2 -0.00119 0.00093 -0.00036
Rb3 0.00112 -0.00145 -0.00058
Rb4 -0.00162 0.00002 0.00013
Cs1 0.00230 0.00179 -0.00122
Cs2 0.00016 -0.00276 0.00094
Cs3 -0.00140 -0.00029 0.00097
Cs4 0.00072 -0.00106 0.00105
Tl1 0.00035 0.00056 0.00101
Tl2 -0.00350 0.01689 0.00030
Tl3 -0.00077 -0.00724 -0.00095
Tl4 -0.00057 0.00223 -0.00636

Tl2 moved by -0.00284 -0.00775 0.01252; energy -128232.610682
Cl1 -0.00128 0.00210 0.00650
Cl2 -0.00110 -0.00102 -0.00171
Cl3 0.00183 -0.00199 -0.00122
Cl4 -0.00046 0.00160 -0.00164
Cl5 -0.00051 -0.00012 0.00083
Cl6 -0.00055 0.00304 -0.00228
Cl7 -0.00245 0.00309 0.00096
Cl8 0.00103 -0.00008 0.00042
Cl9 -0.00020 -0.00399 -0.00027
Cl10 0.00105 0.00489 0.00137
Cl11 -0.00148 -0.00042 -0.00107
Cl12 0.00074 0.00022 -0.00054
Cl13 0.00009 0.00097 0.00031
Cl14 -0.00078 -0.00265 0.00092
Cl15 0.00134 -0.00030 -0.00179
Cl16 -0.00381 -0.00129 -0.00047
Cl17 -0.00061 -0.00032 0.00087
Cl18 0.00249 0.00007 0.00299
Cl19 0.00014 -0.00063 -0.00181
Cl20 0.00114 0.00011 -0.00007
Cl21 -0.00011 0.00012 0.00081
Cl22 -0.00022 0.00011 -0.00145
Cl23 -0.00594 -0.00441 0.00286
Cl24 0.00021 -0.00297 -0.00199
Co1 0.00759 -0.00873 0.00305
Co2 -0.00163 0.00340 0.00234
Co3 0.00476 -0.00157 0.00161
Co4 -0.00045 0.00242 0.00033
Rb1 0.00071 -0.00027 -0.00069
Rb2 0.00113 0.00169 0.00076
Rb3 0.00045 0.00009 0.00042
Rb4 -0.00187 -0.00129 0.00031
Cs1 -0.00075 0.00225 -0.00146
Cs2 -0.00024 -0.00163 0.00064
Cs3 -0.00130 -0.00091 0.00183
Cs4 0.00073 -0.00106 0.00130
Tl1 -0.00432 0.00063 0.00096
Tl2 0.00678 0.00973 -0.01589
Tl3 -0.00074 -0.00553 -0.00069
Tl4 -0.00143 0.00468 0.00267

Tl2 moved by 0.00284 0.00775 -0.01252; energy -128232.610670
Cl1 0.00171 -0.00117 -0.00297
Cl2 -0.00251 -0.00248 0.00046
Cl3 -0.00039 0.00000 0.00077
Cl4 0.00019 -0.00058 0.00283
Cl5 -0.00085 -0.00160 0.00163
Cl6 0.00360 0.00212 0.00211
Cl7 0.00173 -0.00092 -0.00106
Cl8 0.00178 -0.00013 0.00256
Cl9 -0.00096 0.00164 -0.00088
Cl10 -0.00054 -0.00134 -0.00157
Cl11 -0.00029 -0.00013 -0.00070
Cl12 0.00032 -0.00095 -0.00101
Cl13 0.00016 0.00041 0.00049
Cl14 -0.00343 -0.00292 -0.00095
Cl15 0.00011 -0.00174 -0.00215
Cl16 0.00442 0.00272 -0.00336
Cl17 -0.00069 0.00056 0.00303
Cl18 0.00202 0.00360 -0.00199
Cl19 0.00073 0.00131 -0.00052
Cl20 0.00130 0.00043 -0.00128
Cl21 -0.00016 -0.00055 -0.00032
Cl22 -0.00027 0.00055 -0.00084
Cl23 0.00483 0.00561 -0.00473
Cl24 -0.00009 0.00205 0.00275
Co1 -0.00497 0.00204 -0.00395
Co2 0.00023 0.00426 -0.00528
Co3 -0.00306 -0.00620 0.00066
Co4 -0.00019 0.00410 0.00023
Rb1 0.00134 0.00016 0.00169
Rb2 -0.00070 -0.00127 0.00078
Rb3 0.00077 -0.00068 -0.00051
Rb4 0.00035 0.00180 -0.00262
Cs1 0.00090 0.00054 0.00041
Cs2 -0.00081 0.00025 0.00077
Cs3 0.00044 0.00174 -0.00209
Cs4 -0.00065 0.00009 -0.00074
Tl1 0.00040 -0.00148 0.00265
Tl2 -0.00609 -0.01134 0.01531
Tl3 -0.00005 0.00320 0.00166
Tl4 -0.00065 -0.00371 -0.00126

Tl3 moved by 0.01500 -0.00004 0.00000; energy -128232.610274
Cl1 -0.00071 -0.00002 0.00192
Cl2 -0.00206 -0.00221 -0.00108
Cl3 0.00058 -0.00131 0.00006
Cl4 -0.00183 0.00083 0.00494
Cl5 0.00390 -0.00052 0.00142
Cl6 0.00124 0.00204 -0.00061
Cl7 0.01252 0.00459 0.00420
Cl8 0.00191 0.00002 0.00135
Cl9 -0.00110 -0.00087 -0.00251
Cl10 0.01127 0.02101 0.00509
Cl11 -0.00051 -0.00011 -0.00089
Cl12 0.01139 0.01917 0.00421
Cl13 -0.00150 0.00120 0.00503
Cl14 -0.00035 0.00140 0.00000
Cl15 0.02060 0.00176 0.00191
Cl16 -0.00062 0.00030 -0.00164
Cl17 -0.00121 0.00052 -0.00034
Cl18 0.00387 0.00578 0.00071
Cl19 0.00047 -0.00012 -0.00079
Cl20 -0.00383 0.00124 -0.00143
Cl21 0.00441 0.00046 -0.00087
Cl22 -0.00037 0.00055 -0.00171
Cl23 -0.00542 0.00157 -0.00177
Cl24 -0.00015 -0.00052 -0.00023
Co1 0.00883 -0.01641 -0.00825
Co2 -0.00035 0.00396 -0.00197
Co3 0.00117 -0.00366 0.00060
Co4 0.00703 -0.01087 -0.00721
Rb1 0.00305 0.00314 -0.00334
Rb2 -0.00130 -0.00090 0.00094
Rb3 0.00279 0.00263 -0.00351
Rb4 -0.00231 -0.00043 -0.00182
Cs1 -0.00162 0.00002 -0.00035
Cs2 0.00275 0.00109 0.00535
Cs3 0.00242 0.00236 0.00490
Cs4 -0.00150 -0.00127 -0.00053
Tl1 -0.00082 -0.00004 0.00222
Tl2 0.00144 -0.00028 0.00038
Tl3 -0.07308 -0.03621 -0.00898
Tl4 -0.00100 0.00011 0.00463

Tl3 moved by -0.01500 0.00004 0.00000; energy -128232.610288
Cl1 0.00123 0.00083 0.00134
Cl2 -0.00157 -0.00128 -0.00016
Cl3 0.00085 -0.00066 -0.00051
Cl4 0.00160 0.00017 -0.00380
Cl5 -0.00527 -0.00131 0.00148
Cl6 0.00180 0.00309 0.00044
Cl7 -0.01494 -0.00198 -0.00425
Cl8 0.00092 -0.00024 0.00159
Cl9 -0.00005 -0.00151 0.00145
Cl10 -0.01055 -0.01766 -0.00534
Cl11 -0.00128 -0.00041 -0.00084
Cl12 -0.01053 -0.01966 -0.00570
Cl13 0.00173 0.00020 -0.00417
Cl14 -0.00386 -0.00691 -0.00003
Cl15 -0.01705 -0.00423 -0.00587
Cl16 0.00126 0.00111 -0.00215
Cl17 -0.00010 -0.00027 0.00419
Cl18 0.00055 -0.00209 0.00018
Cl19 0.00042 0.00076 -0.00154
Cl20 0.00626 -0.00067 0.00006
Cl21 -0.00466 -0.00077 0.00091
Cl22 -0.00011 0.00013 -0.00056
Cl23 0.00457 0.00019 -0.00039
Cl24 0.00026 -0.00046 0.00098
Co1 -0.00641 0.00994 0.00741
Co2 -0.00103 0.00366 -0.00094
Co3 0.00056 -0.00404 0.00161
Co4 -0.00758 0.01723 0.00766
Rb1 -0.00102 -0.00322 0.00430
Rb2 0.00171 0.00135 0.00062
Rb3 -0.00156 -0.00324 0.00348
Rb4 0.00075 0.00096 -0.00047
Cs1 0.00180 0.00274 -0.00070
Cs2 -0.00377 -0.00251 -0.00399
Cs3 -0.00330 -0.00150 -0.00510
Cs4 0.00162 0.00027 0.00107
Tl1 -0.00310 -0.00085 0.00143
Tl2 -0.00096 -0.00183 -0.00033
Tl3 0.07186 0.03378 0.00991
Tl4 -0.00107 0.00093 -0.00326

Tl3 moved by -0.00460 0.01428 -0.00002; energy -128232.609849
Cl1 -0.00109 -0.00109 0.00312
Cl2 -0.00241 -0.00209 -0.00105
Cl3 0.00094 -0.00113 0.00039
Cl4 0.00098 0.00079 -0.00251
Cl5 -0.00152 0.00796 -0.01542
Cl6 0.00061 0.00206 -0.00079
Cl7 -0.00712 0.00344 -0.00164
Cl8 0.00080 -0.00050 0.00268
Cl9 0.00013 -0.00209 0.00048
Cl10 0.01542 0.05514 0.01251
Cl11 -0.00165 -0.00052 0.00032
Cl12 0.01725 0.05485 0.01152
Cl13 0.00120 0.00097 -0.00281
Cl14 -0.00043 -0.00653 0.00014
Cl15 -0.00641 0.00148 -0.00322
Cl16 -0.00117 -0.00079 -0.00060
Cl17 0.00006 -0.00068 0.00315
Cl18 0.00335 -0.00173 0.00050
Cl19 0.00072 0.00008 -0.00060
Cl20 0.00182 -0.00129 0.00032
Cl21 -0.00084 0.00953 -0.01792
Cl22 -0.00016 -0.00027 -0.00103
Cl23 0.00019 -0.00087 -0.00004
Cl24 0.00027 -0.00099 0.00054
Co1 -0.00322 0.00289 0.00390
Co2 -0.00049 0.00495 -0.00358
Co3 0.00129 -0.00279 -0.00082
Co4 -0.00485 0.00878 0.00419
Rb1 0.00295 -0.00200 -0.00011
Rb2 -0.00091 0.00466 -0.00276
Rb3 0.00236 -0.00236 -0.00043
Rb4 -0.00158 -0.00032 0.00344
Cs1 -0.00132 0.00641 -0.00432
Cs2 -0.00043 -0.00433 0.00081
Cs3 -0.00030 -0.00320 0.00009
Cs4 -0.00080 -0.00086 0.00505
Tl1 -0.00140 0.00492 0.00105
Tl2 0.00131 0.00524 -0.00066
Tl3 -0.01183 -0.13935 0.00792
Tl4 -0.00173 0.00161 -0.00187

Tl3 moved by 0.00460 -0.01428 0.00002; energy -128232.609879
Cl1 0.00163 0.00191 0.00012
Cl2 -0.00121 -0.00140 -0.00021
Cl3 0.00049 -0.00085 -0.00085
Cl4 -0.00123 0.00022 0.00369
Cl5 0.00021 -0.00993 0.01796
Cl6 0.00242 0.00308 0.00063
Cl7 0.00594 -0.00124 0.00156
Cl8 0.00203 0.00029 0.00027
Cl9 -0.00128 -0.00027 -0.00157
Cl10 -0.01629 -0.05453 -0.01373
Cl11 -0.00013 -0.00002 -0.00206
Cl12 -0.01482 -0.05271 -0.01214
Cl13 -0.00096 0.00041 0.00361
Cl14 -0.00381 0.00097 -0.00016
Cl15 0.00825 -0.00351 -0.00074
Cl16 0.00180 0.00220 -0.00318
Cl17 -0.00137 0.00091 0.00073
Cl18 0.00108 0.00547 0.00039
Cl19 0.00016 0.00058 -0.00173
Cl20 0.00064 0.00181 -0.00168
Cl21 0.00050 -0.00970 0.01838
Cl22 -0.00032 0.00094 -0.00126
Cl23 -0.00107 0.00267 -0.00214
Cl24 -0.00016 0.00002 0.00022
Co1 0.00571 -0.00954 -0.00482
Co2 -0.00090 0.00267 0.00067
Co3 0.00045 -0.00493 0.00301
Co4 0.00425 -0.00223 -0.00366
Rb1 -0.00093 0.00187 0.00111
Rb2 0.00135 -0.00426 0.00436
Rb3 -0.00112 0.00179 0.00036
Rb4 0.00005 0.00083 -0.00577
Cs1 0.00147 -0.00360 0.00322
Cs2 -0.00059 0.00294 0.00060
Cs3 -0.00058 0.00402 -0.00035
Cs4 0.00089 -0.00013 -0.00448
Tl1 -0.00251 -0.00578 0.00259
Tl2 -0.00083 -0.00739 0.00072
Tl3 0.01113 0.13699 -0.00693
Tl4 -0.00034 -0.00057 0.00324

Tl3 moved by -0.00284 -0.00775 0.01252; energy -128232.609478
Cl1 0.00129 0.00186 0.00050
Cl2 -0.00243 -0.00268 -0.00171
Cl3 -0.00089 0.00083 -0.00227
Cl4 0.00024 -0.00046 0.00051
Cl5 -0.00236 -0.02037 0.07228
Cl6 0.00112 0.00172 -0.00076
Cl7 -0.00186 -0.00093 0.00242
Cl8 0.00258 0.00043 -0.00200
Cl9 -0.00120 -0.00022 -0.00090
Cl10 -0.00746 -0.02130 -0.00111
Cl11 0.00019 -0.00002 -0.00427
Cl12 -0.00747 -0.02391 -0.00134
Cl13 0.00076 -0.00033 0.00036
Cl14 -0.00317 -0.00251 0.00057
Cl15 -0.00191 -0.00292 0.00043
Cl16 0.00126 0.00194 -0.00296
Cl17 -0.00141 0.00106 0.00167
Cl18 0.00140 0.00197 0.00086
Cl19 -0.00128 0.00205 -0.00348
Cl20 0.00257 0.00033 -0.00028
Cl21 -0.00239 -0.02290 0.07857
Cl22 -0.00069 0.00078 -0.00169
Cl23 0.00089 0.00106 -0.00080
Cl24 -0.00043 -0.00003 -0.00019
Co1 0.00030 -0.00152 -0.00001
Co2 -0.00008 0.00289 0.00315
Co3 0.00140 -0.00431 0.00530
Co4 -0.00119 0.00551 0.00042
Rb1 -0.00492 -0.00248 0.00245
Rb2 0.00177 -0.00584 0.00195
Rb3 -0.00534 -0.00224 0.00184
Rb4 -0.00086 0.00492 -0.00016
Cs1 0.00175 -0.00458 0.00056
Cs2 0.00287 0.00204 0.00029
Cs3 0.00292 0.00344 -0.00048
Cs4 0.00002 0.00401 0.00106
Tl1 -0.00235 -0.00247 0.00189
Tl2 -0.00024 -0.00334 0.00012
Tl3 0.02381 0.09026 -0.15506
Tl4 0.00278 -0.00175 0.00226

Tl3 moved by 0.00284 0.00775 -0.01252; energy -128232.609447
Cl1 -0.00075 -0.00103 0.00278
Cl2 -0.00118 -0.00080 0.00047
Cl3 0.00235 -0.00282 0.00184
Cl4 -0.00049 0.00147 0.00071
Cl5 0.00083 0.01955 -0.07482
Cl6 0.00190 0.00340 0.00058
Cl7 0.00130 0.00306 -0.00255
Cl8 0.00024 -0.00064 0.00499
Cl9 0.00004 -0.00214 -0.00021
Cl10 0.00794 0.02472 0.00055
Cl11 -0.00196 -0.00053 0.00250
Cl12 0.00859 0.02336 0.00016
Cl13 -0.00052 0.00172 0.00042
Cl14 -0.00105 -0.00308 -0.00061
Cl15 0.00318 0.00087 -0.00434
Cl16 -0.00064 -0.00053 -0.00085
Cl17 0.00010 -0.00083 0.00222
Cl18 0.00303 0.00179 0.00004
Cl19 0.00214 -0.00139 0.00113
Cl20 -0.00011 0.00018 -0.00107
Cl21 0.00221 0.02139 -0.07288
Cl22 0.00021 -0.00011 -0.00059
Cl23 -0.00177 0.00075 -0.00137
Cl24 0.00055 -0.00095 0.00095
Co1 0.00223 -0.00515 -0.00096
Co2 -0.00131 0.00472 -0.00611
Co3 0.00034 -0.00338 -0.00305
Co4 0.00054 0.00106 0.00016
Rb1 0.00702 0.00237 -0.00145
Rb2 -0.00132 0.00621 -0.00041
Rb3 0.00650 0.00165 -0.00192
Rb4 -0.00067 -0.00444 -0.00215
Cs1 -0.00162 0.00741 -0.00160
Cs2 -0.00392 -0.00346 0.00115
Cs3 -0.00377 -0.00259 0.00019
Cs4 0.00007 -0.00497 -0.00051
Tl1 -0.00157 0.00160 0.00174
Tl2 0.00073 0.00121 -0.00005
Tl3 -0.02453 -0.09247 0.15582
Tl4 -0.00485 0.00279 -0.00089

Tl4 moved by 0.01500 -0.00004 0.00000; energy -128232.610188
Cl1 -0.00076 0.00099 0.00626
Cl2 0.00024 0.00234 -0.00026
Cl3 0.01971 0.00044 0.00483
Cl4 -0.00070 -0.00007 0.00125
Cl5 -0.00125 -0.00034 -0.00095
Cl6 0.00389 0.00659 0.00042
Cl7 -0.00055 0.00081 0.00027
Cl8 -0.00428 0.00061 0.00079
Cl9 0.00383 -0.00045 -0.00169
Cl10 0.00021 0.00178 -0.00071
Cl11 -0.00666 0.00068 -0.00149
Cl12 0.00045 -0.00009 -0.00144
Cl13 -0.00041 0.00019 0.00091
Cl14 -0.00225 -0.00336 -0.00023
Cl15 0.00057 -0.00135 -0.00165
Cl16 -0.00057 0.00133 0.00273
Cl17 0.00385 0.00045 0.00236
Cl18 0.00200 0.00139 0.00014
Cl19 0.01990 0.00184 0.00434
Cl20 0.00174 0.00038 -0.00087
Cl21 -0.00063 0.00033 -0.00205
Cl22 0.01266 0.02466 0.00494
Cl23 0.00001 0.00106 -0.00123
Cl24 0.01313 0.02416 0.00646
Co1 0.00157 -0.00303 -0.00134
Co2 0.00718 -0.00940 -0.01000
Co3 0.00793 -0.01702 -0.00781
Co4 0.00001 0.00359 -0.00044
Rb1 0.00374 0.00322 -0.00328
Rb2 0.00287 0.00202 0.00524
Rb3 0.00334 0.00301 -0.00390
Rb4 -0.00031 0.00116 -0.00059
Cs1 0.00285 0.00305 0.00411
Cs2 -0.00241 -0.00206 0.00095
Cs3 -0.00243 -0.00114 0.00007
Cs4 0.00045 0.00018 0.00084
Tl1 -0.00342 -0.00122 0.00037
Tl2 -0.00124 -0.00206 -0.00140
Tl3 -0.00036 -0.00189 0.00462
Tl4 -0.08390 -0.04280 -0.01055

Tl4 moved by -0.01500 0.00004 0.00000; energy -128232.610218
Cl1 0.00129 -0.00016 -0.00293
Cl2 -0.00384 -0.00577 -0.00098
Cl3 -0.01628 -0.00301 -0.00530
Cl4 0.00045 0.00108 -0.00006
Cl5 -0.00012 -0.00136 0.00337
Cl6 -0.00087 -0.00152 -0.00060
Cl7 -0.00013 0.00131 -0.00039
Cl8 0.00707 -0.00078 0.00218
Cl9 -0.00496 -0.00179 0.00016
Cl10 0.00030 0.00176 0.00053
Cl11 0.00491 -0.00125 -0.00026
Cl12 0.00060 -0.00065 -0.00013
Cl13 0.00065 0.00119 -0.00012
Cl14 -0.00198 -0.00223 0.00020
Cl15 0.00085 -0.00067 -0.00228
Cl16 0.00121 0.00007 -0.00659
Cl17 -0.00515 -0.00032 0.00195
Cl18 0.00243 0.00236 0.00076
Cl19 -0.02119 -0.00059 -0.00669
Cl20 0.00074 0.00012 -0.00051
Cl21 0.00036 -0.00079 0.00259
Cl22 -0.01293 -0.02437 -0.00732
Cl23 -0.00090 0.00076 -0.00092
Cl24 -0.01322 -0.02471 -0.00559
Co1 0.00093 -0.00360 0.00039
Co2 -0.00848 0.01687 0.00696
Co3 -0.00627 0.00946 0.01015
Co4 -0.00064 0.00293 0.00100
Rb1 -0.00168 -0.00338 0.00434
Rb2 -0.00241 -0.00163 -0.00374
Rb3 -0.00214 -0.00355 0.00377
Rb4 -0.00121 -0.00069 -0.00172
Cs1 -0.00272 -0.00024 -0.00511
Cs2 0.00134 0.00069 0.00046
Cs3 0.00161 0.00194 -0.00033
Cs4 -0.00037 -0.00113 -0.00028
Tl1 -0.00054 0.00041 0.00330
Tl2 0.00176 -0.00014 0.00143
Tl3 -0.00043 -0.00044 -0.00365
Tl4 0.08195 0.04379 0.01195

Tl4 moved by -0.00460 0.01428 -0.00002; energy -128232.609866
Cl1 0.00103 0.00043 -0.00198
Cl2 -0.00101 -0.00550 -0.00104
Cl3 -0.00775 0.00203 -0.00227
Cl4 -0.00143 -0.00129 0.00265
Cl5 -0.00018 -0.00134 0.00289
Cl6 0.00253 -0.00118 -0.00067
Cl7 -0.00027 0.00107 0.00069
Cl8 0.00208 -0.00058 0.00167
Cl9 -0.00129 0.00666 -0.01362
Cl10 0.00051 0.00127 0.00013
Cl11 -0.00002 -0.00095 -0.00066
Cl12 0.00081 -0.00077 -0.00056
Cl13 -0.00101 -0.00095 0.00213
Cl14 -0.00292 -0.00285 -0.00062
Cl15 0.00075 -0.00095 -0.00122
Cl16 0.00102 0.00074 -0.00548
Cl17 -0.00168 0.00748 -0.01011
Cl18 0.00124 0.00145 -0.00033
Cl19 -0.00921 0.00376 -0.00325
Cl20 0.00069 0.00051 0.00019
Cl21 0.00036 -0.00082 0.00182
Cl22 0.01909 0.05661 0.01083
Cl23 -0.00097 0.00106 -0.00009
Cl24 0.02096 0.05729 0.01282
Co1 0.00182 -0.00215 -0.00255
Co2 -0.00465 0.00981 0.00367
Co3 -0.00318 0.00188 0.00640
Co4 0.00010 0.00418 -0.00167
Rb1 0.00287 -0.00239 -0.00049
Rb2 0.00065 -0.00334 0.00120
Rb3 0.00243 -0.00272 -0.00105
Rb4 -0.00039 0.00507 -0.00088
Cs1 0.00031 -0.00216 -0.00013
Cs2 -0.00189 0.00410 -0.00321
Cs3 -0.00186 0.00534 -0.00425
Cs4 0.00047 0.00453 0.00061
Tl1 -0.00207 -0.00211 0.00566
Tl2 0.00006 -0.00270 0.00392
Tl3 -0.00079 0.00002 -0.00286
Tl4 -0.01721 -0.14054 0.00173

Tl4 moved by 0.00460 -0.01428 0.00002; energy -128232.609841
Cl1 -0.00049 0.00038 0.00526
Cl2 -0.00262 0.00203 -0.00020
Cl3 0.00974 -0.00407 0.00179
Cl4 0.00117 0.00229 -0.00145
Cl5 -0.00119 -0.00038 -0.00044
Cl6 0.00051 0.00630 0.00049
Cl7 -0.00042 0.00107 -0.00080
Cl8 0.00074 0.00037 0.00131
Cl9 0.00010 -0.00878 0.01233
Cl10 -0.00001 0.00226 -0.00033
Cl11 -0.00175 0.00040 -0.00111
Cl12 0.00025 0.00004 -0.00099
Cl13 0.00127 0.00234 -0.00135
Cl14 -0.00129 -0.00274 0.00058
Cl15 0.00067 -0.00109 -0.00272
Cl16 -0.00039 0.00068 0.00168
Cl17 0.00042 -0.00748 0.01419
Cl18 0.00318 0.00231 0.00124
Cl19 0.00955 -0.00306 0.00094
Cl20 0.00177 0.00001 -0.00156
Cl21 -0.00063 0.00039 -0.00131
Cl22 -0.02114 -0.05880 -0.01401
Cl23 0.00009 0.00074 -0.00207
Cl24 -0.01929 -0.05550 -0.01119
Co1 0.00071 -0.00449 0.00158
Co2 0.00330 -0.00218 -0.00662
Co3 0.00488 -0.00960 -0.00417
Co4 -0.00075 0.00235 0.00225
Rb1 -0.00081 0.00228 0.00151
Rb2 -0.00020 0.00377 0.00035
Rb3 -0.00123 0.00213 0.00096
Rb4 -0.00113 -0.00457 -0.00142
Cs1 -0.00019 0.00494 -0.00092
Cs2 0.00084 -0.00552 0.00466
Cs3 0.00101 -0.00448 0.00395
Cs4 -0.00039 -0.00551 -0.00005
Tl1 -0.00187 0.00130 -0.00202
Tl2 0.00044 0.00051 -0.00386
Tl3 0.00000 -0.00235 0.00383
Tl4 0.01515 0.14168 -0.00033

Tl4 moved by -0.00284 -0.00775 0.01252; energy -128232.609560
Cl1 0.00150 -0.00046 0.00072
Cl2 -0.00255 -0.00128 0.00002
Cl3 -0.00079 -0.00270 0.00205
Cl4 0.00078 0.00205 -0.00088
Cl5 -0.00121 -0.00028 0.00082
Cl6 0.00060 0.00302 0.00062
Cl7 -0.00172 0.00273 -0.00205
Cl8 0.00283 -0.00022 0.00199
Cl9 -0.00286 -0.01997 0.06987
Cl10 -0.00040 0.00172 -0.00067
Cl11 0.00044 -0.00040 -0.00037
Cl12 -0.00011 -0.00022 -0.00136
Cl13 0.00098 0.00218 -0.00106
Cl14 -0.00273 -0.00375 -0.00130
Cl15 -0.00071 0.00065 -0.00401
Cl16 0.00147 -0.00028 -0.00285
Cl17 -0.00149 -0.01718 0.06648
Cl18 0.00172 0.00120 -0.00039
Cl19 -0.00111 -0.00128 0.00127
Cl20 0.00252 0.00033 -0.00392
Cl21 -0.00078 0.00046 -0.00025
Cl22 -0.01021 -0.02640 -0.00368
Cl23 0.00078 0.00095 -0.00447
Cl24 -0.00994 -0.02643 -0.00167
Co1 0.00172 -0.00436 0.00410
Co2 -0.00190 0.00510 -0.00108
Co3 -0.00011 -0.00254 0.00125
Co4 0.00006 0.00221 0.00503
Rb1 -0.00501 -0.00232 0.00230
Rb2 0.00332 0.00312 0.00015
Rb3 -0.00538 -0.00241 0.00181
Rb4 -0.00081 -0.00186 -0.00131
Cs1 0.00332 0.00434 -0.00091
Cs2 0.00119 -0.00678 0.00204
Cs3 0.00131 -0.00574 0.00125
Cs4 0.00002 -0.00256 0.00008
Tl1 -0.00424 0.00614 0.00506
Tl2 -0.00153 0.00553 0.00317
Tl3 0.00310 -0.00273 0.00242
Tl4 0.02793 0.09040 -0.14027

Tl4 moved by 0.00284 0.00775 -0.01252; energy -128232.609546
Cl1 -0.00097 0.00128 0.00252
Cl2 -0.00106 -0.00222 -0.00128
Cl3 0.00205 0.00073 -0.00251
Cl4 -0.00105 -0.00104 0.00206
Cl5 -0.00015 -0.00144 0.00165
Cl6 0.00242 0.00213 -0.00078
Cl7 0.00101 -0.00058 0.00193
Cl8 -0.00001 0.00001 0.00099
Cl9 0.00176 0.01695 -0.06622
Cl10 0.00091 0.00180 0.00048
Cl11 -0.00221 -0.00015 -0.00140
Cl12 0.00117 -0.00051 -0.00020
Cl13 -0.00073 -0.00079 0.00188
Cl14 -0.00147 -0.00182 0.00128
Cl15 0.00216 -0.00270 0.00009
Cl16 -0.00084 0.00169 -0.00092
Cl17 0.00004 0.01798 -0.06723
Cl18 0.00269 0.00254 0.00129
Cl19 0.00219 0.00193 -0.00359
Cl20 -0.00006 0.00021 0.00258
Cl21 0.00052 -0.00089 0.00074
Cl22 0.00965 0.02684 0.00094
Cl23 -0.00166 0.00084 0.00228
Cl24 0.01013 0.02569 0.00288
Co1 0.00081 -0.00227 -0.00502
Co2 0.00049 0.00257 -0.00182
Co3 0.00187 -0.00522 0.00092
Co4 -0.00071 0.00432 -0.00450
Rb1 0.00699 0.00218 -0.00129
Rb2 -0.00289 -0.00272 0.00143
Rb3 0.00665 0.00184 -0.00189
Rb4 -0.00072 0.00234 -0.00101
Cs1 -0.00316 -0.00154 -0.00017
Cs2 -0.00222 0.00535 -0.00064
Cs3 -0.00217 0.00662 -0.00150
Cs4 0.00007 0.00160 0.00049
Tl1 0.00033 -0.00701 -0.00142
Tl2 0.00201 -0.00766 -0.00311
Tl3 -0.00389 0.00040 -0.00145
Tl4 -0.02992 -0.08927 0.14153
```

The force constants are Φ(iα, jβ) = −ΔF(jβ)/Δu(iα), with the forces at rest taken off. In the first cell the force on Cl1 changes by -0.02852 eV/Å along its shift, so its spring that way is 0.02852/0.015 = 1.901 eV/Å² from this one sense. The two senses are averaged, and symmetry supplies the other atoms.

An exact Φ is symmetric, and each row sums to zero over the atoms, since moving the whole crystal costs nothing. The raw one is asymmetric by 0.00044 eV/Å² in root mean square and 0.0046 at most, and its sums miss zero by up to 0.00024. Both faults were taken out. That repair, weighted by the masses and applied to a mode's eigenvector, measures the mode's noise, which is taken as no less than the root-mean-square asymmetry divided by the mode's mean mass, weighted by the squared displacements. For the lowest mode its size is 4.36e-05 eV/Å²/amu, which is worth 521.47 × √4.36e-05 = 3.4 cm⁻¹. A mode whose frequency is under its own noise can't be told from zero.

Each site's own block of Φ gives the springs that hold it when all other atoms stand still, and the frequencies at which it would rattle alone:

| Site | Atoms | Principal springs (eV/Å²) | Lone frequencies (cm⁻¹) |
| --- | --- | --- | --- |
| Cl1 | 1 | 1.52 1.89 7.72 | 108 120 243 |
| Cl2 | 1 | 0.77 1.76 8.92 | 77 116 262 |
| Cl3 | 1 | 1.59 2.58 7.44 | 110 141 239 |
| Cl4 | 1 | 1.61 2.25 8.59 | 111 131 257 |
| Cl5 | 1 | 1.72 2.40 6.97 | 115 136 231 |
| Cl6 | 1 | 0.85 1.78 8.82 | 81 117 260 |
| Cl7 | 1 | 1.50 2.39 7.13 | 107 135 234 |
| Cl8 | 1 | 0.94 1.72 9.32 | 85 115 267 |
| Cl9 | 1 | 1.68 2.34 6.71 | 114 134 227 |
| Cl10 | 1 | 1.05 1.52 6.21 | 90 108 218 |
| Cl11 | 1 | 0.95 1.80 9.23 | 85 118 266 |
| Cl12 | 1 | 1.32 1.87 6.03 | 101 120 215 |
| Cl13 | 1 | 1.52 2.02 8.76 | 108 125 259 |
| Cl14 | 1 | 0.90 1.69 8.94 | 83 114 262 |
| Cl15 | 1 | 1.74 2.66 7.94 | 116 143 247 |
| Cl16 | 1 | 1.51 2.06 7.76 | 107 126 244 |
| Cl17 | 1 | 1.62 2.14 6.75 | 111 128 228 |
| Cl18 | 1 | 1.04 1.68 8.71 | 89 114 259 |
| Cl19 | 1 | 1.58 2.77 7.50 | 110 146 240 |
| Cl20 | 1 | 1.00 2.29 8.67 | 88 133 258 |
| Cl21 | 1 | 1.68 2.29 7.13 | 114 132 234 |
| Cl22 | 1 | 0.92 1.50 7.29 | 84 107 236 |
| Cl23 | 1 | 0.96 2.12 8.98 | 86 127 262 |
| Cl24 | 1 | 0.93 1.62 6.86 | 84 111 229 |
| Co1 | 1 | 7.04 10.78 10.97 | 180 223 225 |
| Co2 | 1 | 6.85 10.04 11.60 | 178 215 231 |
| Co3 | 1 | 7.12 9.88 11.68 | 181 214 232 |
| Co4 | 1 | 7.40 10.51 11.32 | 185 220 229 |
| Rb1 | 1 | 0.91 1.52 2.43 | 54 70 88 |
| Rb2 | 1 | 1.14 1.38 2.07 | 60 66 81 |
| Rb3 | 1 | 0.94 1.56 2.32 | 55 70 86 |
| Rb4 | 1 | 0.84 1.33 1.63 | 52 65 72 |
| Cs1 | 1 | 1.65 1.83 2.52 | 58 61 72 |
| Cs2 | 1 | 1.63 1.98 2.63 | 58 64 73 |
| Cs3 | 1 | 1.62 2.07 2.89 | 58 65 77 |
| Cs4 | 1 | 1.32 1.75 2.01 | 52 60 64 |
| Tl1 | 1 | 1.13 1.27 1.63 | 39 41 47 |
| Tl2 | 1 | 1.14 1.25 1.61 | 39 41 46 |
| Tl3 | 1 | 3.92 11.30 12.43 | 72 123 129 |
| Tl4 | 1 | 4.19 11.31 12.39 | 75 123 128 |

#### The modes

Dividing Φ by the square roots of the two masses gives the dynamical matrix, whose eigenvalues are the squared frequencies. Three are the crystal's rigid translations, which leaves 117 optical modes. The matrix was first split by the point group's representations, so that each mode has a label however close two frequencies lie. By symmetry the optical modes are 117A, allowed in both Raman and infrared spectra.

For the highest mode the eigenvalue is 0.4183 eV/Å²/amu, and 521.47 × √0.4183 = 337.3 cm⁻¹. These are transverse frequencies, without the field of a long polar wave. The number of atoms that take part is the inverse of the sum of the squares of their shares of the kinetic energy.

| Mode | cm⁻¹ | THz | Symmetry | Allowed in | Atoms taking part | Kinetic energy and motion |
| --- | --- | --- | --- | --- | --- | --- |
| 1 | 24.2 | 0.73 | A | Raman and infrared | 9.3 | Tl 41%, Cl 27%, Cs 15% |
| 2 | 26.7 | 0.80 | A | Raman and infrared | 5.3 | Tl 65%, Cl 15% |
| 3 | 28.6 | 0.86 | A | Raman and infrared | 7.5 | Tl 51%, Cl 18%, Rb 17% |
| 4 | 29.8 | 0.89 | A | Raman and infrared | 3.4 | Tl 66%, Cl 18% |
| 5 | 31.2 | 0.94 | A | Raman and infrared | 5.1 | Tl 59%, Rb 16% |
| 6 | 32.1 | 0.96 | A | Raman and infrared | 11.1 | Tl 44%, Cl 24%, Rb 23% |
| 7 | 34.4 | 1.03 | A | Raman and infrared | 9.1 | Tl 55%, Cl 19%, Cs 16% |
| 8 | 34.8 | 1.04 | A | Raman and infrared | 8.6 | Tl 49%, Cl 25%, Cs 16% |
| 9 | 35.8 | 1.07 | A | Raman and infrared | 6.9 | Tl 45%, Rb 27% |
| 10 | 37.2 | 1.11 | A | Raman and infrared | 18.6 | Cs 28%, Cl 27%, Tl 20% |
| 11 | 38.7 | 1.16 | A | Raman and infrared | 10.6 | Cs 34%, Cl 27%, Rb 18% |
| 12 | 40.5 | 1.22 | A | Raman and infrared | 13.0 | Cs 34%, Tl 25%, Rb 21% |
| 13 | 41.0 | 1.23 | A | Raman and infrared | 15.6 | Tl 34%, Cl 26%, Rb 21% |
| 14 | 42.7 | 1.28 | A | Raman and infrared | 8.6 | Cs 45%, Cl 27% |
| 15 | 43.6 | 1.31 | A | Raman and infrared | 9.5 | Rb 40%, Cl 25%, Cs 22% |
| 16 | 44.0 | 1.32 | A | Raman and infrared | 11.0 | Tl 35%, Rb 24%, Cs 21% |
| 17 | 45.7 | 1.37 | A | Raman and infrared | 13.5 | Cs 36%, Cl 28%, Rb 18% |
| 18 | 46.4 | 1.39 | A | Raman and infrared | 12.0 | Rb 38%, Tl 24%, Cl 20% |
| 19 | 47.4 | 1.42 | A | Raman and infrared | 17.0 | Cl 31%, Cs 29%, Rb 25% |
| 20 | 48.9 | 1.47 | A | Raman and infrared | 18.7 | Cl 33%, Cs 28%, Rb 25% |
| 21 | 51.5 | 1.54 | A | Raman and infrared | 15.8 | Cl 48%, Cs 23% |
| 22 | 52.0 | 1.56 | A | Raman and infrared | 16.4 | Cl 32%, Cs 27%, Rb 21% |
| 23 | 53.3 | 1.60 | A | Raman and infrared | 13.6 | Rb 34%, Cl 23%, Cs 22% |
| 24 | 54.0 | 1.62 | A | Raman and infrared | 15.2 | Cs 31%, Rb 29%, Cl 23% |
| 25 | 54.7 | 1.64 | A | Raman and infrared | 12.4 | Cs 43%, Cl 23%, Rb 18% |
| 26 | 56.1 | 1.68 | A | Raman and infrared | 14.2 | Cl 42%, Cs 27% |
| 27 | 56.7 | 1.70 | A | Raman and infrared | 18.8 | Cl 32%, Cs 25%, Rb 18% |
| 28 | 59.6 | 1.79 | A | Raman and infrared | 14.7 | Rb 32%, Cl 29%, Cs 26% |
| 29 | 60.7 | 1.82 | A | Raman and infrared | 8.9 | Cs 53%, Cl 20% |
| 30 | 63.0 | 1.89 | A | Raman and infrared | 17.9 | Cl 39%, Cs 25%, Rb 20% |
| 31 | 63.6 | 1.91 | A | Raman and infrared | 12.6 | Rb 29%, Cl 24%, Cs 24% |
| 32 | 64.4 | 1.93 | A | Raman and infrared | 16.8 | Rb 31%, Cl 30%, Cs 25% |
| 33 | 65.2 | 1.96 | A | Raman and infrared | 13.2 | Cs 33%, Cl 24%, Tl 21% |
| 34 | 66.6 | 2.00 | A | Raman and infrared | 20.5 | Cl 45%, Cs 25%, Rb 18% |
| 35 | 67.1 | 2.01 | A | Raman and infrared | 22.8 | Cl 37%, Rb 18%, Co 17% |
| 36 | 69.0 | 2.07 | A | Raman and infrared | 20.4 | Cl 49%, Rb 26% |
| 37 | 69.5 | 2.08 | A | Raman and infrared | 16.5 | Cl 38%, Cs 28%, Rb 25% |
| 38 | 72.0 | 2.16 | A | Raman and infrared | 13.0 | Cl 45%, Rb 33%, Cs 16% |
| 39 | 72.7 | 2.18 | A | Raman and infrared | 18.6 | Cl 35%, Cs 26%, Rb 24% |
| 40 | 73.8 | 2.21 | A | Raman and infrared | 9.9 | Cl 68% |
| 41 | 74.4 | 2.23 | A | Raman and infrared | 19.4 | Cl 47%, Cs 21%, Rb 21% |
| 42 | 76.4 | 2.29 | A | Raman and infrared | 24.9 | Cl 47%, Cs 18% |
| 43 | 77.5 | 2.32 | A | Raman and infrared | 22.3 | Cl 58%, Co 19%, Rb 15% |
| 44 | 81.4 | 2.44 | A | Raman and infrared | 21.7 | Cl 66%, Rb 19% |
| 45 | 82.4 | 2.47 | A | Raman and infrared | 15.9 | Cl 45%, Rb 34% |
| 46 | 83.5 | 2.50 | A | Raman and infrared | 13.6 | Cl 65%, Co 15% |
| 47 | 84.3 | 2.53 | A | Raman and infrared | 20.8 | Cl 71% |
| 48 | 85.7 | 2.57 | A | Raman and infrared | 19.4 | Cl 59%, Co 17% |
| 49 | 86.9 | 2.60 | A | Raman and infrared | 21.8 | Cl 71% |
| 50 | 86.9 | 2.61 | A | Raman and infrared | 22.4 | Cl 64% |
| 51 | 88.4 | 2.65 | A | Raman and infrared | 15.9 | Cl 65% |
| 52 | 90.5 | 2.71 | A | Raman and infrared | 20.7 | Cl 53%, Co 17%, Rb 16% |
| 53 | 92.4 | 2.77 | A | Raman and infrared | 18.3 | Cl 69% |
| 54 | 94.1 | 2.82 | A | Raman and infrared | 17.5 | Cl 79% |
| 55 | 94.4 | 2.83 | A | Raman and infrared | 21.9 | Cl 56%, Rb 18%, Co 16% |
| 56 | 96.0 | 2.88 | A | Raman and infrared | 22.2 | Cl 69% |
| 57 | 96.7 | 2.90 | A | Raman and infrared | 22.0 | Cl 72% |
| 58 | 97.0 | 2.91 | A | Raman and infrared | 18.2 | Cl 72% |
| 59 | 99.3 | 2.98 | A | Raman and infrared | 13.4 | Cl 71%, Rb 18% |
| 60 | 101.2 | 3.03 | A | Raman and infrared | 15.0 | Cl 77% |
| 61 | 102.0 | 3.06 | A | Raman and infrared | 20.9 | Cl 75% |
| 62 | 104.0 | 3.12 | A | Raman and infrared | 4.0 | Cl 80% |
| 63 | 105.6 | 3.17 | A | Raman and infrared | 19.2 | Cl 78% |
| 64 | 108.1 | 3.24 | A | Raman and infrared | 16.0 | Cl 90% |
| 65 | 111.0 | 3.33 | A | Raman and infrared | 12.8 | Cl 84% |
| 66 | 112.2 | 3.36 | A | Raman and infrared | 19.6 | Cl 80% |
| 67 | 115.8 | 3.47 | A | Raman and infrared | 16.7 | Cl 86% |
| 68 | 118.2 | 3.54 | A | Raman and infrared | 12.8 | Cl 85% |
| 69 | 119.3 | 3.58 | A | Raman and infrared | 13.6 | Cl 86% |
| 70 | 120.0 | 3.60 | A | Raman and infrared | 8.9 | Cl 83% |
| 71 | 121.9 | 3.65 | A | Raman and infrared | 6.4 | Cl 82% |
| 72 | 125.7 | 3.77 | A | Raman and infrared | 6.9 | Cl 86%; bends CoCl₄ groups |
| 73 | 127.4 | 3.82 | A | Raman and infrared | 14.3 | Cl 90% |
| 74 | 128.0 | 3.84 | A | Raman and infrared | 10.8 | Cl 92%; bends CoCl₄ groups |
| 75 | 129.8 | 3.89 | A | Raman and infrared | 10.2 | Cl 86%; bends CoCl₄ groups |
| 76 | 130.5 | 3.91 | A | Raman and infrared | 13.1 | Cl 92%; bends CoCl₄ groups |
| 77 | 132.6 | 3.97 | A | Raman and infrared | 8.8 | Cl 86%; bends CoCl₄ groups |
| 78 | 135.7 | 4.07 | A | Raman and infrared | 12.0 | Cl 86%; bends CoCl₄ groups |
| 79 | 137.4 | 4.12 | A | Raman and infrared | 16.3 | Cl 77%; bends CoCl₄ groups |
| 80 | 138.3 | 4.14 | A | Raman and infrared | 9.1 | Cl 86% |
| 81 | 139.5 | 4.18 | A | Raman and infrared | 12.0 | Cl 89% |
| 82 | 141.3 | 4.24 | A | Raman and infrared | 13.6 | Cl 85% |
| 83 | 141.5 | 4.24 | A | Raman and infrared | 8.0 | Cl 86% |
| 84 | 146.2 | 4.38 | A | Raman and infrared | 14.0 | Cl 83%; bends CoCl₄ groups |
| 85 | 147.3 | 4.42 | A | Raman and infrared | 11.6 | Cl 88% |
| 86 | 148.5 | 4.45 | A | Raman and infrared | 11.9 | Cl 86%; bends CoCl₄ groups |
| 87 | 150.0 | 4.50 | A | Raman and infrared | 17.1 | Cl 86%; bends CoCl₄ groups |
| 88 | 150.5 | 4.51 | A | Raman and infrared | 15.8 | Cl 88%; bends CoCl₄ groups |
| 89 | 152.8 | 4.58 | A | Raman and infrared | 10.0 | Cl 94% |
| 90 | 154.6 | 4.64 | A | Raman and infrared | 7.9 | Cl 90%; bends CoCl₄ groups |
| 91 | 156.1 | 4.68 | A | Raman and infrared | 11.4 | Cl 90% |
| 92 | 159.4 | 4.78 | A | Raman and infrared | 6.5 | Cl 90%; bends CoCl₄ groups |
| 93 | 162.2 | 4.86 | A | Raman and infrared | 4.0 | Cl 87% |
| 94 | 187.9 | 5.63 | A | Raman and infrared | 5.4 | Cl 99%; stretches Tl–Cl |
| 95 | 193.5 | 5.80 | A | Raman and infrared | 5.4 | Cl 99%; stretches Tl–Cl |
| 96 | 243.0 | 7.28 | A | Raman and infrared | 6.0 | Cl 89%; stretches Tl–Cl |
| 97 | 245.4 | 7.36 | A | Raman and infrared | 8.8 | Cl 88%; stretches Tl–Cl |
| 98 | 247.8 | 7.43 | A | Raman and infrared | 3.7 | Cl 84%; stretches Tl–Cl |
| 99 | 254.4 | 7.63 | A | Raman and infrared | 3.9 | Cl 83%, Tl 16%; stretches Tl–Cl |
| 100 | 261.8 | 7.85 | A | Raman and infrared | 6.0 | Cl 79%; stretches Tl–Cl |
| 101 | 263.5 | 7.90 | A | Raman and infrared | 3.3 | Cl 83%, Tl 17%; stretches Tl–Cl |
| 102 | 267.0 | 8.00 | A | Raman and infrared | 3.7 | Cl 82%, Co 18%; stretches Co–Cl |
| 103 | 270.9 | 8.12 | A | Raman and infrared | 6.8 | Cl 79%, Co 17%; stretches Co–Cl out of phase |
| 104 | 279.1 | 8.37 | A | Raman and infrared | 10.8 | Cl 96%; stretches Co–Cl |
| 105 | 280.3 | 8.40 | A | Raman and infrared | 9.7 | Cl 88%; stretches Co–Cl |
| 106 | 281.5 | 8.44 | A | Raman and infrared | 5.6 | Cl 90%; stretches Co–Cl |
| 107 | 284.4 | 8.53 | A | Raman and infrared | 7.8 | Cl 75%, Co 25%; stretches Co–Cl out of phase |
| 108 | 288.3 | 8.64 | A | Raman and infrared | 6.7 | Cl 83%, Co 16%; stretches Co–Cl |
| 109 | 293.7 | 8.80 | A | Raman and infrared | 7.6 | Cl 79%, Co 21%; stretches Co–Cl |
| 110 | 308.4 | 9.25 | A | Raman and infrared | 6.1 | Cl 59%, Co 41%; stretches Co–Cl out of phase |
| 111 | 313.1 | 9.39 | A | Raman and infrared | 9.3 | Cl 61%, Co 39%; stretches Co–Cl out of phase |
| 112 | 319.3 | 9.57 | A | Raman and infrared | 6.4 | Cl 56%, Co 44%; stretches Co–Cl out of phase |
| 113 | 322.4 | 9.67 | A | Raman and infrared | 4.3 | Cl 58%, Co 42%; stretches Co–Cl out of phase |
| 114 | 326.6 | 9.79 | A | Raman and infrared | 3.5 | Cl 58%, Co 41%; stretches Co–Cl out of phase |
| 115 | 330.6 | 9.91 | A | Raman and infrared | 6.4 | Cl 58%, Co 42%; stretches Co–Cl out of phase |
| 116 | 333.5 | 10.00 | A | Raman and infrared | 5.6 | Cl 57%, Co 43%; stretches Co–Cl out of phase |
| 117 | 337.3 | 10.11 | A | Raman and infrared | 6.1 | Cl 57%, Co 43%; stretches Co–Cl out of phase |

The eigenvectors of the lowest and highest modes follow, weighted by mass and of unit length, with one partner of any degenerate set:

| Atom | 24 cm⁻¹ (A) | 27 cm⁻¹ (A) | 29 cm⁻¹ (A) | 334 cm⁻¹ (A) | 337 cm⁻¹ (A) |
| --- | --- | --- | --- | --- | --- |
| Cl1 | 0.147 0.013 0.042 | -0.082 -0.058 0.005 | -0.037 -0.056 -0.019 | 0.002 0.001 -0.009 | 0.004 0.014 -0.020 |
| Cl2 | 0.092 0.028 0.007 | 0.079 -0.058 0.100 | -0.055 0.016 0.049 | 0.110 0.160 -0.012 | 0.170 0.251 -0.032 |
| Cl3 | 0.021 0.033 -0.011 | 0.022 -0.002 -0.011 | 0.070 0.045 -0.001 | 0.017 -0.046 -0.026 | 0.017 -0.018 -0.012 |
| Cl4 | -0.100 -0.027 -0.079 | 0.070 0.001 -0.017 | -0.047 -0.009 0.007 | 0.001 0.033 -0.060 | 0.003 -0.028 0.080 |
| Cl5 | 0.024 0.012 -0.002 | 0.065 -0.018 -0.004 | 0.039 0.078 0.034 | 0.003 0.000 -0.008 | 0.003 0.003 -0.005 |
| Cl6 | -0.139 0.001 -0.061 | -0.011 -0.071 0.041 | -0.045 0.018 0.057 | 0.129 0.181 -0.011 | -0.187 -0.264 0.026 |
| Cl7 | -0.009 -0.011 -0.034 | 0.086 0.052 -0.021 | 0.043 0.106 0.022 | -0.001 0.003 -0.001 | 0.004 -0.002 0.001 |
| Cl8 | 0.088 -0.004 0.058 | 0.040 0.014 -0.017 | -0.017 -0.055 -0.030 | 0.447 -0.068 0.161 | 0.370 -0.057 0.133 |
| Cl9 | -0.007 -0.033 -0.006 | -0.018 -0.026 -0.037 | 0.029 0.027 0.005 | -0.008 -0.004 0.008 | -0.002 0.001 -0.003 |
| Cl10 | 0.084 -0.036 -0.069 | 0.042 0.014 0.042 | 0.003 0.106 0.069 | -0.001 -0.001 -0.004 | 0.007 0.014 0.006 |
| Cl11 | -0.103 -0.025 -0.055 | -0.022 -0.039 -0.030 | -0.024 -0.035 -0.044 | 0.419 -0.061 0.154 | -0.392 0.060 -0.146 |
| Cl12 | -0.039 -0.015 0.014 | 0.066 0.017 -0.003 | 0.011 0.108 0.081 | 0.000 -0.006 -0.002 | -0.007 -0.011 -0.004 |
| Cl13 | 0.087 -0.014 0.072 | 0.096 0.041 -0.015 | -0.018 -0.047 0.041 | 0.002 0.055 -0.138 | -0.004 0.031 -0.104 |
| Cl14 | 0.167 -0.041 0.114 | 0.023 0.049 -0.066 | -0.054 0.037 0.052 | 0.064 0.099 -0.013 | 0.026 0.038 -0.012 |
| Cl15 | 0.014 -0.021 0.031 | 0.077 0.023 -0.004 | 0.057 0.087 0.014 | -0.006 0.013 0.007 | -0.005 0.003 0.001 |
| Cl16 | -0.101 0.029 -0.027 | -0.110 -0.030 0.006 | -0.026 -0.093 -0.075 | 0.001 -0.005 0.000 | -0.002 -0.004 -0.003 |
| Cl17 | 0.008 0.047 0.028 | -0.001 0.034 -0.027 | 0.050 -0.068 -0.009 | -0.007 -0.002 0.005 | 0.001 -0.001 0.003 |
| Cl18 | -0.124 -0.008 -0.058 | 0.042 0.044 0.008 | -0.059 0.060 0.028 | 0.004 0.012 0.006 | -0.011 -0.017 0.008 |
| Cl19 | -0.037 -0.036 0.021 | 0.003 -0.045 -0.002 | 0.068 0.057 -0.056 | 0.005 -0.029 -0.016 | -0.011 0.007 0.005 |
| Cl20 | 0.112 0.030 0.074 | 0.046 -0.026 0.000 | -0.010 -0.085 -0.006 | -0.018 0.004 -0.010 | -0.045 0.008 -0.013 |
| Cl21 | -0.033 -0.036 -0.021 | 0.067 0.016 0.006 | 0.015 0.077 0.023 | 0.003 0.003 -0.011 | -0.004 -0.004 0.008 |
| Cl22 | 0.071 -0.006 -0.048 | 0.090 -0.020 -0.109 | -0.016 0.002 0.102 | -0.027 -0.025 -0.002 | -0.019 -0.014 -0.002 |
| Cl23 | -0.097 -0.012 -0.068 | 0.049 -0.020 -0.008 | -0.036 0.013 -0.005 | -0.025 0.004 -0.012 | 0.062 -0.012 0.021 |
| Cl24 | -0.092 0.029 0.079 | 0.011 -0.016 -0.026 | 0.005 0.019 0.018 | -0.022 -0.011 -0.001 | 0.016 0.010 0.001 |
| Co1 | -0.121 -0.037 -0.110 | 0.081 0.042 -0.009 | -0.056 0.065 0.037 | 0.010 -0.034 0.048 | -0.035 0.041 -0.074 |
| Co2 | 0.122 0.044 0.066 | 0.025 -0.035 0.030 | -0.031 -0.020 -0.006 | -0.439 -0.041 -0.080 | -0.415 -0.128 -0.052 |
| Co3 | -0.135 -0.028 -0.067 | -0.045 -0.077 -0.009 | -0.030 -0.014 -0.061 | -0.429 -0.068 -0.093 | 0.442 0.137 0.088 |
| Co4 | 0.130 -0.008 0.105 | 0.089 0.037 -0.029 | -0.022 0.012 0.082 | -0.036 -0.118 0.109 | 0.013 -0.059 0.088 |
| Rb1 | 0.011 0.011 0.123 | 0.021 0.015 -0.001 | 0.114 -0.076 -0.284 | 0.000 0.003 0.004 | 0.003 0.004 0.005 |
| Rb2 | 0.115 -0.032 -0.005 | -0.069 0.027 -0.065 | -0.042 0.070 0.029 | 0.003 0.005 -0.008 | 0.004 0.004 -0.006 |
| Rb3 | -0.017 -0.006 -0.062 | 0.073 -0.022 -0.100 | 0.032 -0.026 -0.219 | 0.000 0.001 0.005 | -0.003 -0.004 -0.005 |
| Rb4 | 0.177 0.044 -0.043 | 0.205 -0.081 0.059 | -0.056 0.024 0.071 | -0.002 -0.009 0.001 | -0.017 -0.005 0.001 |
| Cs1 | -0.098 -0.007 0.051 | -0.128 -0.046 0.028 | -0.075 0.097 0.067 | 0.002 0.004 -0.006 | -0.003 -0.003 0.005 |
| Cs2 | 0.119 -0.020 -0.079 | 0.159 -0.034 0.023 | 0.000 0.006 0.203 | 0.004 -0.001 -0.002 | 0.003 0.001 -0.002 |
| Cs3 | -0.173 0.037 0.047 | 0.130 0.027 0.030 | -0.026 -0.040 0.160 | 0.002 -0.002 -0.002 | -0.002 -0.001 0.002 |
| Cs4 | -0.279 0.020 -0.080 | 0.156 -0.076 0.010 | -0.157 0.067 0.078 | -0.001 -0.006 0.001 | 0.012 0.004 0.000 |
| Tl1 | 0.422 -0.008 0.296 | -0.500 0.159 0.171 | 0.051 -0.512 -0.229 | -0.001 0.001 0.002 | 0.001 -0.001 0.002 |
| Tl2 | -0.265 0.065 -0.246 | -0.538 0.054 -0.031 | -0.141 -0.023 -0.158 | 0.002 0.000 0.003 | -0.002 0.001 -0.003 |
| Tl3 | 0.016 -0.063 -0.033 | 0.200 0.040 0.009 | 0.155 0.259 0.085 | 0.000 0.000 0.009 | 0.000 -0.001 -0.002 |
| Tl4 | -0.021 0.030 0.027 | 0.049 -0.040 -0.065 | 0.210 -0.017 -0.024 | 0.017 0.014 -0.002 | 0.001 0.001 0.000 |

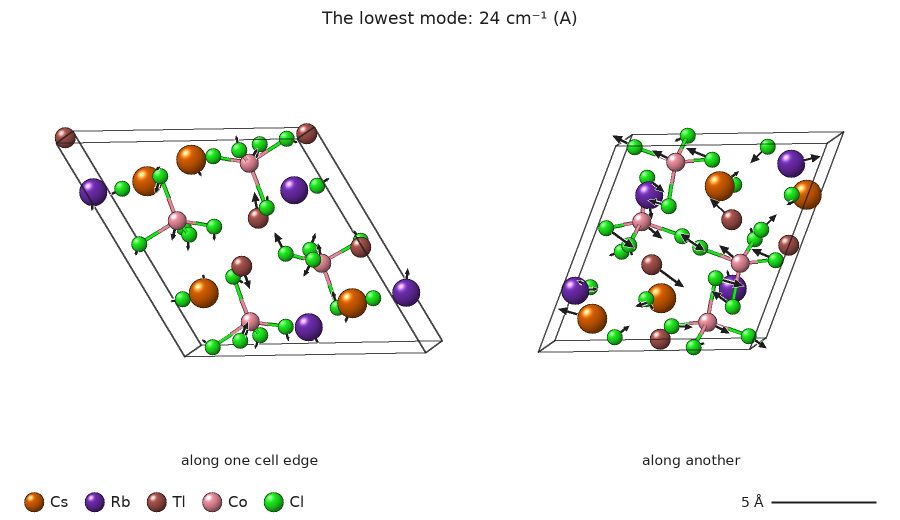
The lowest mode of ordering F1-258 (P1), at 24 cm⁻¹ (A). Its kinetic energy and motion: Tl 41%, Cl 27%, Cs 15%. The arrows give the atoms' displacements, much enlarged and seen along two edges of the cell. Those under 15% of the largest are left out.

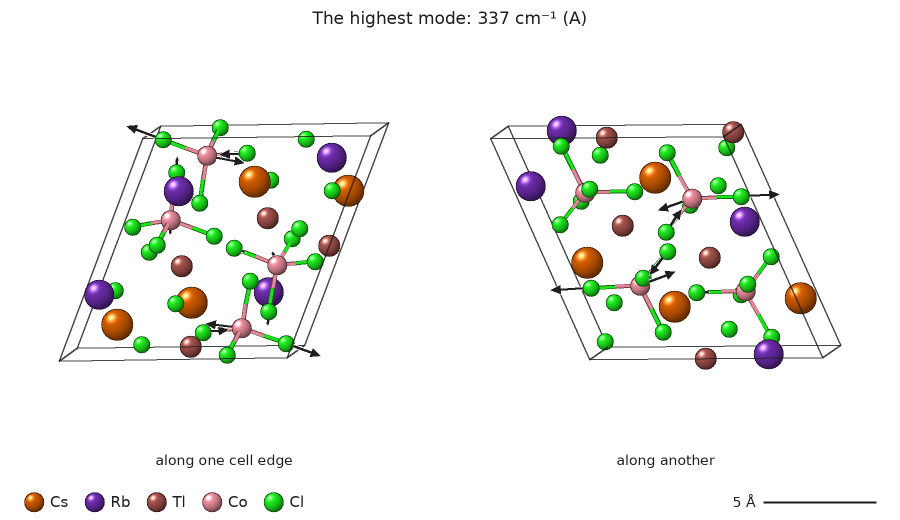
The highest mode of ordering F1-258 (P1), at 337 cm⁻¹ (A). Its kinetic energy and motion: Cl 57%, Co 43%; stretches Co–Cl out of phase. The arrows give the atoms' displacements, much enlarged and seen along two edges of the cell. Those under 15% of the largest are left out.

#### Convergence and error bars

To test the settings, a mode was frozen in, by 0.03 Å for the atom that moves most, in both senses. The table has its normal coordinate Q in Å √amu, and the returned forces projected on it, in eV/(Å √amu). The frequency is 521.47 times the root of (F₋ − F₊)/2Q.

| Mode | k-mesh | Cutoff (eV) | Q | F₊ | F₋ | cm⁻¹ |
| --- | --- | --- | --- | --- | --- | --- |
| 56 cm⁻¹ (A) | 3×3×3 | 500 | 0.48044 | -0.005400 | 0.005689 | 56.02 |
| 56 cm⁻¹ (A) | 4×4×4 | 500 | 0.48044 | -0.005400 | 0.005690 | 56.02 |
| 56 cm⁻¹ (A) | 3×3×3 | 650 | 0.48044 | -0.005390 | 0.005699 | 56.02 |
| 337 cm⁻¹ (A) | 3×3×3 | 500 | 0.42308 | -0.171743 | 0.184290 | 338.26 |
| 337 cm⁻¹ (A) | 4×4×4 | 500 | 0.42308 | -0.171743 | 0.184290 | 338.26 |
| 337 cm⁻¹ (A) | 3×3×3 | 650 | 0.42308 | -0.171681 | 0.184230 | 338.20 |

So the mode at 56 cm⁻¹ (A) moves by 0.00 for the finer mesh, 0.00 for the higher cutoff, 0.11 for freezing the mode in place of single atoms and 0.14 for the noise in the force constants, which add in quadrature to ±0.2 cm⁻¹.

So the mode at 337 cm⁻¹ (A) moves by 0.00 for the finer mesh, 0.06 for the higher cutoff, 0.98 for freezing the mode in place of single atoms and 0.03 for the noise in the force constants, which add in quadrature to ±1.0 cm⁻¹.

The error bars are numerical, and rounded up. They leave out the functional's own error, which is usually the larger, and all effects of temperature.

#### Against the learned potential

The search kept no frequencies for this cell, so they can't be compared.

```
Our DFT code, r²SCAN+rVV10+U with spin, the search for a lower electronic state: 40 atoms (P1 at rest), 2×2×2 k-points, 500 eV, 46 s on one NVIDIA GB200 GPU
Our DFT code, r²SCAN+rVV10+U with spin, a relaxation of the cell and the atoms: 40 atoms (P1 at rest), 3×3×3 k-points, 500 eV, 3.4 min on one NVIDIA GB200 GPU
Our DFT code, r²SCAN+rVV10+U with spin, the forces and stress at rest: 40 atoms (P1 at rest), 3×3×3 k-points, 500 eV, 16 s on one NVIDIA GB200 GPU
Our DFT code, r²SCAN+rVV10+U with spin, the forces of a displaced cell: 40 atoms (P1 at rest), 3×3×3 k-points, 500 eV, 16 s (median of 240 runs) on one NVIDIA GB200 GPU
Our DFT code, r²SCAN+rVV10+U with spin, the forces of a frozen mode: 40 atoms (P1 at rest), 3×3×3 k-points, 500 eV, 21 s (median of 4 runs) on one NVIDIA GB200 GPU
Our DFT code, r²SCAN+rVV10+U with spin, the forces of a frozen mode: 40 atoms (P1 at rest), 4×4×4 k-points, 500 eV, 42 s (median of 4 runs) on one NVIDIA GB200 GPU
Our DFT code, r²SCAN+rVV10+U with spin, the forces of a frozen mode: 40 atoms (P1 at rest), 3×3×3 k-points, 650 eV, 31 s (median of 4 runs) on one NVIDIA GB200 GPU
Our DFT code, r²SCAN+rVV10+U with spin, the search for a lower electronic state: 40 atoms (P-1 at rest), 2×2×2 k-points, 500 eV, 53 s on one NVIDIA H100 GPU
Our DFT code, r²SCAN+rVV10+U with spin, a relaxation of the cell and the atoms: 40 atoms (P-1 at rest), 3×3×3 k-points, 500 eV, 5.0 min on one NVIDIA H100 GPU
Our DFT code, r²SCAN+rVV10+U with spin, the forces and stress at rest: 40 atoms (P-1 at rest), 3×3×3 k-points, 500 eV, 25 s on one NVIDIA H100 GPU
Our DFT code, r²SCAN+rVV10+U with spin, the forces of a displaced cell: 40 atoms (P-1 at rest), 3×3×3 k-points, 500 eV, 25 s (median of 120 runs) on one NVIDIA H100 GPU
Our DFT code, r²SCAN+rVV10+U with spin, the forces of a frozen mode: 40 atoms (P-1 at rest), 3×3×3 k-points, 500 eV, 29 s (median of 4 runs) on one NVIDIA H100 GPU
Our DFT code, r²SCAN+rVV10+U with spin, the forces of a frozen mode: 40 atoms (P-1 at rest), 4×4×4 k-points, 500 eV, 53 s (median of 4 runs) on one NVIDIA H100 GPU
Our DFT code, r²SCAN+rVV10+U with spin, the forces of a frozen mode: 40 atoms (P-1 at rest), 3×3×3 k-points, 650 eV, 45 s (median of 4 runs) on one NVIDIA H100 GPU
Our DFT code, r²SCAN+rVV10+U with spin, the search for a lower electronic state: 40 atoms (P1 at rest), 2×2×2 k-points, 500 eV, 37 s on one NVIDIA GB200 GPU
Our DFT code, r²SCAN+rVV10+U with spin, a relaxation of the cell and the atoms: 40 atoms (P1 at rest), 3×3×3 k-points, 500 eV, 138 s on one NVIDIA GB200 GPU
Our DFT code, r²SCAN+rVV10+U with spin, the forces and stress at rest: 40 atoms (P1 at rest), 3×3×3 k-points, 500 eV, 17 s on one NVIDIA GB200 GPU
Our DFT code, r²SCAN+rVV10+U with spin, the forces of a displaced cell: 40 atoms (P1 at rest), 3×3×3 k-points, 500 eV, 18 s (median of 240 runs) on one NVIDIA GB200 GPU
Our DFT code, r²SCAN+rVV10+U with spin, the forces of a frozen mode: 40 atoms (P1 at rest), 3×3×3 k-points, 500 eV, 21 s (median of 4 runs) on one NVIDIA GB200 GPU
Our DFT code, r²SCAN+rVV10+U with spin, the forces of a frozen mode: 40 atoms (P1 at rest), 4×4×4 k-points, 500 eV, 41 s (median of 4 runs) on one NVIDIA GB200 GPU
Our DFT code, r²SCAN+rVV10+U with spin, the forces of a frozen mode: 40 atoms (P1 at rest), 3×3×3 k-points, 650 eV, 33 s (median of 4 runs) on one NVIDIA GB200 GPU
```

### Limits

Only Γ was calculated, so these modes say nothing of distortions that enlarge the cell. They are harmonic, at 0 K.

## Permittivity and Born charges: polymorph F1 of CsRbTlCoCl6

Polymorph F1 of CsRbTlCoCl6 has several orderings, and each that is calculated stands for those nearest to it. At 300 K, ordering F1-64 (P1) stands for 39%, ordering F1-1 (P-1) stands for 28% and ordering F1-258 (P1) stands for 26% of the polymorph. Orderings that stand for the other 7% weren't taken further.

### Ordering F1-64 (P1)

#### The electrons' response

A steady field polarises the electrons while the nuclei stay where they are. Density-functional perturbation theory gives that response, local fields included, here in HSE06 in our DFT code, starting from a mesh of 2×2×2 k-points. The cell is the one that was relaxed for the vibrations, in r²SCAN+rVV10 with a Hubbard U of 4.25 eV on Co, and the axes are its Cartesian ones. The gap in this run is 2.81 eV.

It printed the following, with the sites numbered from 0 in the order Cl1, Cl2, Cl3, Cl4, Cl5, Cl6, Cl7, Cl8, Cl9, Cl10, Cl11, Cl12, Cl13, Cl14, Cl15, Cl16, Cl17, Cl18, Cl19, Cl20, Cl21, Cl22, Cl23, Cl24, Co1, Co2, Co3, Co4, Tl1, Tl2, Tl3, Tl4, Rb1, Rb2, Rb3, Rb4, Cs1, Cs2, Cs3, Cs4.

```
  ε∞ (high-frequency dielectric tensor):
        2.912942     0.003234     0.001298
        0.003223     2.963443    -0.023385
        0.001294    -0.023367     2.994689
  Born effective charges Z* (e; rows j = field, columns β = displacement):
    site 0:
        -0.97813   -0.06377    0.09096
        -0.09797   -0.85807    0.14685
         0.01800    0.18215   -1.51157
    site 1:
        -1.01615   -0.25733    0.02628
        -0.32793   -1.34224    0.07597
        -0.02842    0.00040   -0.90928
    site 2:
        -1.67915    0.53110    0.20105
         0.52177   -1.08591   -0.18069
         0.13789   -0.13453   -0.87387
    site 3:
        -1.26282   -0.13574   -0.11476
        -0.14072   -0.78946    0.11426
        -0.21897    0.10165   -1.49834
    site 4:
        -1.04524   -0.14426    0.06782
        -0.09429   -0.86628    0.17376
         0.10439    0.17406   -1.44189
    site 5:
        -1.05741   -0.10017   -0.13220
        -0.22933   -1.38280    0.14558
        -0.10879    0.10310   -0.97601
    site 6:
        -1.57572    0.49503    0.18595
         0.53042   -1.08599   -0.19147
         0.13140   -0.15321   -0.91784
    site 7:
        -1.52936    0.10787   -0.29728
         0.06945   -0.85381    0.02299
        -0.28944    0.00536   -1.16109
    site 8:
        -1.01945   -0.14201    0.01669
        -0.08826   -0.88081    0.05751
         0.06669    0.14064   -1.39255
    site 9:
        -0.88007   -0.27952   -0.11447
        -0.22673   -1.63564   -0.27578
        -0.07409   -0.15659   -0.97841
    site 10:
        -1.32813    0.09682   -0.14837
         0.08020   -1.18953    0.33010
        -0.15223    0.26746   -1.01267
    site 11:
        -0.86804   -0.22398   -0.05174
        -0.21321   -1.51835   -0.21584
        -0.04113   -0.21919   -1.08121
    site 12:
        -0.80287    0.05080    0.20473
         0.03301   -1.15530   -0.04510
         0.11771    0.07113   -1.75749
    site 13:
        -0.98262   -0.24986    0.02303
        -0.33454   -1.36939    0.06351
         0.01750    0.04698   -0.92360
    site 14:
        -1.55846    0.49621    0.27620
         0.55048   -1.21581   -0.10384
         0.28183   -0.08094   -1.07562
    site 15:
        -0.88408    0.01460    0.13593
         0.01032   -1.22877    0.18175
         0.07808    0.17747   -1.38674
    site 16:
        -0.85197   -0.07782   -0.00523
        -0.02680   -0.97752    0.20528
         0.01260    0.12324   -1.41222
    site 17:
        -0.98734   -0.22934    0.00277
        -0.31448   -1.35824    0.10749
        -0.02282    0.02730   -0.95316
    site 18:
        -1.56191    0.50783    0.25947
         0.59581   -1.24654   -0.10028
         0.20615   -0.03984   -0.98174
    site 19:
        -1.44395    0.13789   -0.18827
         0.13127   -0.88646    0.13072
        -0.21421    0.10709   -1.02788
    site 20:
        -0.84453   -0.01129    0.02706
         0.02141   -1.03411    0.05085
         0.07076    0.01445   -1.54620
    site 21:
        -0.88781   -0.27830   -0.07927
        -0.22956   -1.64364   -0.24101
        -0.04211   -0.16340   -0.99577
    site 22:
        -1.54193    0.08863   -0.26548
         0.02984   -0.85082    0.06575
        -0.25695    0.04973   -1.14680
    site 23:
        -0.90954   -0.26602   -0.08901
        -0.21083   -1.63320   -0.23006
        -0.05293   -0.13336   -0.98307
    site 24:
         1.88971   -0.29955    0.01387
        -0.00883    1.70624   -0.08818
         0.11006   -0.10732    1.90669
    site 25:
         1.97485   -0.30387   -0.13275
        -0.03605    1.72506   -0.14514
         0.08714   -0.15864    1.83868
    site 26:
         1.77139   -0.35334   -0.13495
        -0.23915    1.98768   -0.26756
         0.04356   -0.25884    1.72795
    site 27:
         1.87546   -0.23461   -0.14059
        -0.09561    1.83130   -0.12959
         0.01123   -0.20046    1.82900
    site 28:
         1.57413    0.33192    0.13415
         0.23051    1.99357    0.04132
        -0.13869   -0.04752    1.61733
    site 29:
         1.52887   -0.08753    0.10179
         0.02291    1.75303    0.06063
         0.18106    0.19936    1.88828
    site 30:
         3.34464    0.13261   -0.03430
        -0.24136    3.09977    0.06502
        -0.15842    0.01798    3.27639
    site 31:
         3.42687    0.17971    0.03695
        -0.19225    3.21599    0.02993
        -0.10021   -0.03209    3.11859
    site 32:
         1.29699    0.10935    0.01976
         0.07899    1.28244   -0.00306
         0.04740   -0.05349    1.26106
    site 33:
         1.24422    0.23900    0.02652
         0.19575    1.32587   -0.06250
        -0.13312   -0.10030    1.19677
    site 34:
         1.28847    0.12898    0.03829
         0.08637    1.27086    0.01105
         0.09051   -0.04022    1.25615
    site 35:
         1.20321   -0.06291    0.00173
        -0.01834    1.34585    0.06480
         0.01254    0.10883    1.35750
    site 36:
         1.27524    0.14792    0.00400
         0.09725    1.36540   -0.01139
         0.05310   -0.05183    1.37235
    site 37:
         1.24669   -0.05931   -0.00496
         0.01522    1.41014    0.09599
         0.02605    0.14820    1.47490
    site 38:
         1.22843   -0.08673    0.06189
        -0.01985    1.43310    0.06695
         0.07307    0.11939    1.45332
    site 39:
         1.32754    0.15099   -0.02325
         0.08510    1.34239   -0.01658
         0.05380   -0.05419    1.37007
  Z* charge neutrality: 5.740e-4 e pre-enforcement
```

The principal values of the electronic permittivity ε∞ are 2.913, 2.951 and 3.007, with a mean of 2.957. Their square roots, 1.707, 1.718 and 1.734, are the refractive indices well below the gap and above the vibrations.

The log of the vibrations tells of the spins and the U.

With spin, this code has no perturbation theory for an electric field in r²SCAN, so that is in the hybrid HSE06, without a U, on the same structure and in the same spin order.

#### Born charges

A Born charge Z*(αβ) is the dipole along α that appears for each Å that the atom moves along β, which is also the force along β in a field along α. The charges have to sum to zero over the cell. Our DFT code's raw ones missed that by 0.00057 e, which it took off itself. The printed tensors come to the following in e, for one atom of each site:

| Site | Atoms | Mean | Principal values of the symmetric part |
| --- | --- | --- | --- |
| Cl1 | 1 | -1.116 | -1.56 -0.99 -0.79 |
| Cl2 | 1 | -1.089 | -1.52 -0.91 -0.84 |
| Cl3 | 1 | -1.213 | -2.03 -0.86 -0.75 |
| Cl4 | 1 | -1.184 | -1.59 -1.24 -0.72 |
| Cl5 | 1 | -1.118 | -1.52 -1.05 -0.78 |
| Cl6 | 1 | -1.139 | -1.46 -1.13 -0.82 |
| Cl7 | 1 | -1.193 | -1.95 -0.90 -0.74 |
| Cl8 | 1 | -1.181 | -1.70 -1.00 -0.84 |
| Cl9 | 1 | -1.098 | -1.42 -1.06 -0.81 |
| Cl10 | 1 | -1.165 | -1.78 -0.92 -0.80 |
| Cl11 | 1 | -1.177 | -1.54 -1.21 -0.78 |
| Cl12 | 1 | -1.156 | -1.67 -1.00 -0.80 |
| Cl13 | 1 | -1.239 | -1.78 -1.16 -0.77 |
| Cl14 | 1 | -1.092 | -1.53 -0.92 -0.82 |
| Cl15 | 1 | -1.283 | -2.02 -1.03 -0.80 |
| Cl16 | 1 | -1.167 | -1.52 -1.13 -0.86 |
| Cl17 | 1 | -1.081 | -1.47 -0.95 -0.83 |
| Cl18 | 1 | -1.100 | -1.51 -0.96 -0.83 |
| Cl19 | 1 | -1.263 | -2.03 -0.98 -0.78 |
| Cl20 | 1 | -1.119 | -1.57 -0.97 -0.82 |
| Cl21 | 1 | -1.142 | -1.55 -1.03 -0.84 |
| Cl22 | 1 | -1.176 | -1.78 -0.94 -0.81 |
| Cl23 | 1 | -1.180 | -1.68 -1.02 -0.84 |
| Cl24 | 1 | -1.175 | -1.75 -0.94 -0.84 |
| Co1 | 1 | 1.834 | 1.61 1.84 2.05 |
| Co2 | 1 | 1.846 | 1.56 1.90 2.07 |
| Co3 | 1 | 1.829 | 1.43 1.79 2.27 |
| Co4 | 1 | 1.845 | 1.57 1.92 2.05 |
| Tl1 | 1 | 1.728 | 1.43 1.62 2.13 |
| Tl2 | 1 | 1.723 | 1.46 1.72 1.99 |
| Tl3 | 1 | 3.240 | 3.09 3.21 3.43 |
| Tl4 | 1 | 3.254 | 3.12 3.22 3.43 |
| Rb1 | 1 | 1.280 | 1.17 1.28 1.38 |
| Rb2 | 1 | 1.256 | 1.06 1.17 1.53 |
| Rb3 | 1 | 1.272 | 1.14 1.27 1.40 |
| Rb4 | 1 | 1.302 | 1.19 1.28 1.44 |
| Cs1 | 1 | 1.338 | 1.18 1.38 1.45 |
| Cs2 | 1 | 1.377 | 1.24 1.32 1.57 |
| Cs3 | 1 | 1.372 | 1.18 1.39 1.54 |
| Cs4 | 1 | 1.347 | 1.21 1.37 1.46 |

The mean Born charges are -1.16 on Cl (nominally -1), +1.84 on Co (nominally +3), +2.49 on Tl (nominally +1), +1.28 on Rb (nominally +1) and +1.36 on Cs (nominally +1). A Born charge differs from the ion's own charge because electrons shift along the bonds as their lengths change. The nominal charges are only those assumed for the formula, and needn't be the ions' own.

#### The lattice's part

In a slow field the ions move too, along the modes that were calculated for the vibrations at Γ. A mode with the mass-weighted eigenvector e has the dipole p(α) = Σ Z*(αβ) e(β)/√m, summed over the atoms, and adds 4π(e²/4πε₀) p(α) p(β)/(V ω²) to the permittivity, where e²/4πε₀ = 14.400 eV Å.

For the mode that adds most, at 24 cm⁻¹ (A), |p|² is 0.01480 e²/amu, ω² is 0.00207 eV/Å²/amu and V is 1192.97 Å³. So it adds 4π × 14.400 × 0.01480/(1192.97 × 0.00207) = 1.082 to the trace, or 0.361 to the mean. All the real modes that carry a dipole follow.

| cm⁻¹ | Symmetry | Dipole p (e/√amu) | Δε xx | yy | zz | yz | xz | xy | Mean |
| --- | --- | --- | --- | --- | --- | --- | --- | --- | --- |
| 23.7 | A | -0.0306 0.0771 0.0890 | 0.069 | 0.435 | 0.579 | 0.502 | -0.199 | -0.173 | 0.361 |
| 25.2 | A | 0.0094 -0.0072 0.0615 | 0.006 | 0.003 | 0.245 | -0.029 | 0.038 | -0.004 | 0.085 |
| 29.6 | A | 0.0444 0.0004 -0.0173 | 0.092 | 0.000 | 0.014 | 0.000 | -0.036 | 0.001 | 0.035 |
| 31.1 | A | 0.0285 0.0044 -0.0172 | 0.035 | 0.001 | 0.013 | -0.003 | -0.021 | 0.005 | 0.016 |
| 32.7 | A | 0.0256 0.0648 0.0529 | 0.025 | 0.162 | 0.108 | 0.132 | 0.052 | 0.064 | 0.099 |
| 34.0 | A | 0.0205 -0.0448 0.0488 | 0.015 | 0.072 | 0.085 | -0.078 | 0.036 | -0.033 | 0.057 |
| 35.1 | A | 0.0799 -0.0251 -0.0341 | 0.214 | 0.021 | 0.039 | 0.029 | -0.091 | -0.067 | 0.091 |
| 35.9 | A | 0.0142 0.0208 0.0839 | 0.006 | 0.014 | 0.225 | 0.056 | 0.038 | 0.009 | 0.082 |
| 38.8 | A | -0.0021 0.0303 0.0094 | 0.000 | 0.025 | 0.002 | 0.008 | -0.001 | -0.002 | 0.009 |
| 39.5 | A | 0.0698 -0.0238 0.0538 | 0.128 | 0.015 | 0.076 | -0.034 | 0.099 | -0.044 | 0.073 |
| 40.4 | A | -0.0117 -0.0298 0.0239 | 0.003 | 0.022 | 0.014 | -0.018 | -0.007 | 0.009 | 0.013 |
| 40.8 | A | 0.0527 0.0108 -0.0133 | 0.069 | 0.003 | 0.004 | -0.004 | -0.017 | 0.014 | 0.025 |
| 42.8 | A | 0.0930 0.0018 -0.0115 | 0.195 | 0.000 | 0.003 | 0.000 | -0.024 | 0.004 | 0.066 |
| 44.2 | A | -0.0627 0.0187 0.0118 | 0.083 | 0.007 | 0.003 | 0.005 | -0.016 | -0.025 | 0.031 |
| 45.0 | A | -0.0434 -0.0755 0.0595 | 0.038 | 0.116 | 0.072 | -0.092 | -0.053 | 0.067 | 0.076 |
| 45.6 | A | 0.0232 -0.0766 -0.0512 | 0.011 | 0.116 | 0.052 | 0.078 | -0.024 | -0.035 | 0.060 |
| 46.6 | A | -0.0099 -0.0453 -0.0279 | 0.002 | 0.039 | 0.015 | 0.024 | 0.005 | 0.009 | 0.019 |
| 47.5 | A | 0.0050 -0.0129 0.0618 | 0.000 | 0.003 | 0.070 | -0.015 | 0.006 | -0.001 | 0.024 |
| 49.3 | A | -0.0803 0.0253 0.0341 | 0.110 | 0.011 | 0.020 | 0.015 | -0.047 | -0.035 | 0.047 |
| 50.9 | A | -0.0231 -0.0207 0.0075 | 0.008 | 0.007 | 0.001 | -0.002 | -0.003 | 0.008 | 0.005 |
| 53.3 | A | 0.0145 -0.0412 0.0451 | 0.003 | 0.025 | 0.029 | -0.027 | 0.009 | -0.009 | 0.019 |
| 53.7 | A | -0.0527 0.0017 -0.0323 | 0.040 | 0.000 | 0.015 | -0.001 | 0.024 | -0.001 | 0.018 |
| 55.8 | A | -0.0024 0.0227 -0.0394 | 0.000 | 0.007 | 0.021 | -0.012 | 0.001 | -0.001 | 0.009 |
| 56.3 | A | -0.0980 0.1245 -0.0287 | 0.125 | 0.202 | 0.011 | -0.047 | 0.037 | -0.159 | 0.113 |
| 57.9 | A | -0.0990 0.1019 -0.0297 | 0.121 | 0.128 | 0.011 | -0.037 | 0.036 | -0.124 | 0.087 |
| 58.3 | A | 0.0002 0.0647 -0.1773 | 0.000 | 0.051 | 0.382 | -0.139 | 0.000 | 0.000 | 0.144 |
| 60.7 | A | 0.0504 0.0145 0.0085 | 0.028 | 0.002 | 0.001 | 0.001 | 0.005 | 0.008 | 0.011 |
| 61.5 | A | 0.0769 -0.1499 0.0247 | 0.064 | 0.245 | 0.007 | -0.040 | 0.021 | -0.126 | 0.105 |
| 61.9 | A | 0.0346 -0.0460 -0.0315 | 0.013 | 0.023 | 0.011 | 0.016 | -0.012 | -0.017 | 0.015 |
| 63.6 | A | -0.0228 -0.1102 0.0343 | 0.005 | 0.124 | 0.012 | -0.039 | -0.008 | 0.026 | 0.047 |
| 65.0 | A | 0.1421 -0.0618 0.0168 | 0.197 | 0.037 | 0.003 | -0.010 | 0.023 | -0.086 | 0.079 |
| 67.2 | A | -0.0091 -0.0054 -0.0438 | 0.001 | 0.000 | 0.018 | 0.002 | 0.004 | 0.000 | 0.006 |
| 67.7 | A | -0.1027 0.0185 0.0332 | 0.095 | 0.003 | 0.010 | 0.006 | -0.031 | -0.017 | 0.036 |
| 68.8 | A | -0.0332 0.0490 0.0042 | 0.010 | 0.021 | 0.000 | 0.002 | -0.001 | -0.014 | 0.010 |
| 69.8 | A | -0.2052 0.0123 -0.0870 | 0.357 | 0.001 | 0.064 | -0.009 | 0.151 | -0.021 | 0.141 |
| 71.9 | A | 0.0829 0.0298 -0.1471 | 0.055 | 0.007 | 0.173 | -0.035 | -0.097 | 0.020 | 0.078 |
| 72.1 | A | 0.0819 0.0108 0.1629 | 0.053 | 0.001 | 0.210 | 0.014 | 0.106 | 0.007 | 0.088 |
| 73.5 | A | -0.0521 -0.0237 0.0132 | 0.021 | 0.004 | 0.001 | -0.002 | -0.005 | 0.009 | 0.009 |
| 74.1 | A | -0.2425 -0.1932 -0.0312 | 0.442 | 0.281 | 0.007 | 0.045 | 0.057 | 0.352 | 0.243 |
| 75.4 | A | 0.0185 -0.0117 0.0685 | 0.002 | 0.001 | 0.034 | -0.006 | 0.009 | -0.002 | 0.013 |
| 76.3 | A | -0.0382 -0.0123 0.0241 | 0.010 | 0.001 | 0.004 | -0.002 | -0.007 | 0.003 | 0.005 |
| 76.7 | A | -0.0164 -0.0805 0.0431 | 0.002 | 0.045 | 0.013 | -0.024 | -0.005 | 0.009 | 0.020 |
| 77.6 | A | 0.0152 0.1175 -0.0756 | 0.002 | 0.095 | 0.039 | -0.061 | -0.008 | 0.012 | 0.045 |
| 79.7 | A | 0.0581 -0.0167 -0.0246 | 0.022 | 0.002 | 0.004 | 0.003 | -0.009 | -0.006 | 0.009 |
| 81.9 | A | 0.0090 0.1450 -0.0125 | 0.001 | 0.129 | 0.001 | -0.011 | -0.001 | 0.008 | 0.044 |
| 82.5 | A | 0.0892 0.0042 -0.0352 | 0.048 | 0.000 | 0.008 | -0.001 | -0.019 | 0.002 | 0.019 |
| 85.1 | A | 0.2838 -0.1242 -0.2857 | 0.459 | 0.088 | 0.465 | 0.202 | -0.462 | -0.201 | 0.337 |
| 86.7 | A | 0.0611 0.1105 -0.0472 | 0.021 | 0.067 | 0.012 | -0.029 | -0.016 | 0.037 | 0.033 |
| 88.5 | A | 0.1298 -0.0139 0.0527 | 0.089 | 0.001 | 0.015 | -0.004 | 0.036 | -0.010 | 0.035 |
| 89.6 | A | -0.0408 0.1154 -0.0108 | 0.009 | 0.068 | 0.001 | -0.006 | 0.002 | -0.024 | 0.026 |
| 90.0 | A | 0.0426 0.1005 -0.0987 | 0.009 | 0.051 | 0.050 | -0.051 | -0.021 | 0.022 | 0.037 |
| 91.0 | A | 0.0110 0.0679 -0.0800 | 0.001 | 0.023 | 0.032 | -0.027 | -0.004 | 0.004 | 0.018 |
| 91.8 | A | 0.1029 -0.0601 0.0147 | 0.052 | 0.018 | 0.001 | -0.004 | 0.007 | -0.030 | 0.023 |
| 93.3 | A | -0.0395 0.0325 -0.0175 | 0.007 | 0.005 | 0.001 | -0.003 | 0.003 | -0.006 | 0.005 |
| 94.7 | A | 0.0208 -0.0121 -0.0471 | 0.002 | 0.001 | 0.010 | 0.003 | -0.005 | -0.001 | 0.004 |
| 96.4 | A | -0.0728 0.0454 0.0828 | 0.024 | 0.009 | 0.030 | 0.017 | -0.027 | -0.015 | 0.021 |
| 97.8 | A | -0.0438 0.0420 -0.0501 | 0.008 | 0.008 | 0.011 | -0.009 | 0.009 | -0.008 | 0.009 |
| 98.8 | A | -0.0596 0.0535 0.0761 | 0.015 | 0.012 | 0.024 | 0.017 | -0.019 | -0.013 | 0.017 |
| 101.2 | A | 0.1039 -0.0906 -0.0638 | 0.043 | 0.033 | 0.016 | 0.023 | -0.027 | -0.038 | 0.031 |
| 102.8 | A | -0.0979 0.0981 0.0580 | 0.037 | 0.038 | 0.013 | 0.022 | -0.022 | -0.037 | 0.029 |
| 103.8 | A | -0.1133 0.0175 0.0207 | 0.049 | 0.001 | 0.002 | 0.001 | -0.009 | -0.008 | 0.017 |
| 104.4 | A | 0.1656 -0.0717 -0.0406 | 0.104 | 0.019 | 0.006 | 0.011 | -0.025 | -0.045 | 0.043 |
| 106.1 | A | -0.0100 -0.0320 0.0015 | 0.000 | 0.004 | 0.000 | 0.000 | 0.000 | 0.001 | 0.001 |
| 107.6 | A | 0.1904 -0.0096 -0.1101 | 0.129 | 0.000 | 0.043 | 0.004 | -0.075 | -0.007 | 0.058 |
| 110.6 | A | 0.1779 -0.1450 0.2261 | 0.107 | 0.071 | 0.172 | -0.111 | 0.136 | -0.087 | 0.117 |
| 111.7 | A | -0.0021 -0.0245 -0.0646 | 0.000 | 0.002 | 0.014 | 0.005 | 0.000 | 0.000 | 0.005 |
| 112.6 | A | 0.0233 -0.1154 -0.0430 | 0.002 | 0.043 | 0.006 | 0.016 | -0.003 | -0.009 | 0.017 |
| 115.1 | A | 0.0486 -0.2335 -0.1461 | 0.007 | 0.170 | 0.066 | 0.106 | -0.022 | -0.035 | 0.081 |
| 118.8 | A | 0.0103 -0.0749 0.2936 | 0.000 | 0.016 | 0.252 | -0.064 | 0.009 | -0.002 | 0.090 |
| 119.2 | A | 0.2175 -0.1733 -0.0293 | 0.137 | 0.087 | 0.002 | 0.015 | -0.019 | -0.109 | 0.076 |
| 121.3 | A | 0.2510 -0.1495 0.1302 | 0.177 | 0.063 | 0.048 | -0.055 | 0.092 | -0.105 | 0.096 |
| 123.4 | A | 0.0791 -0.0924 0.0991 | 0.017 | 0.023 | 0.027 | -0.025 | 0.021 | -0.020 | 0.022 |
| 124.3 | A | -0.0419 -0.0910 -0.0255 | 0.005 | 0.022 | 0.002 | 0.006 | 0.003 | 0.010 | 0.009 |
| 127.4 | A | 0.0602 0.3638 0.0436 | 0.009 | 0.337 | 0.005 | 0.040 | 0.007 | 0.056 | 0.117 |
| 131.3 | A | 0.0849 0.0616 0.1047 | 0.017 | 0.009 | 0.026 | 0.015 | 0.021 | 0.013 | 0.018 |
| 132.1 | A | 0.0437 0.0180 -0.0129 | 0.005 | 0.001 | 0.000 | -0.001 | -0.001 | 0.002 | 0.002 |
| 133.3 | A | -0.0346 0.0912 -0.0995 | 0.003 | 0.019 | 0.023 | -0.021 | 0.008 | -0.007 | 0.015 |
| 134.6 | A | 0.0387 -0.0008 -0.2289 | 0.003 | 0.000 | 0.119 | 0.000 | -0.020 | 0.000 | 0.041 |
| 135.3 | A | -0.1171 -0.1973 -0.1606 | 0.031 | 0.088 | 0.058 | 0.071 | 0.042 | 0.052 | 0.059 |
| 136.9 | A | -0.0731 -0.0415 0.0000 | 0.012 | 0.004 | 0.000 | 0.000 | 0.000 | 0.007 | 0.005 |
| 141.2 | A | 0.0564 0.0453 -0.0046 | 0.007 | 0.004 | 0.000 | 0.000 | -0.001 | 0.005 | 0.004 |
| 141.6 | A | 0.0288 -0.0114 0.1160 | 0.002 | 0.000 | 0.028 | -0.003 | 0.007 | -0.001 | 0.010 |
| 142.9 | A | -0.0198 -0.0368 0.1419 | 0.001 | 0.003 | 0.041 | -0.011 | -0.006 | 0.001 | 0.015 |
| 144.5 | A | -0.1761 -0.1323 0.1630 | 0.061 | 0.035 | 0.052 | -0.043 | -0.057 | 0.046 | 0.049 |
| 148.0 | A | -0.0509 -0.0760 0.0333 | 0.005 | 0.011 | 0.002 | -0.005 | -0.003 | 0.007 | 0.006 |
| 149.2 | A | 0.0970 0.0586 -0.0085 | 0.017 | 0.006 | 0.000 | -0.001 | -0.002 | 0.011 | 0.008 |
| 150.2 | A | -0.0149 -0.0205 0.1363 | 0.000 | 0.001 | 0.034 | -0.005 | -0.004 | 0.001 | 0.012 |
| 152.9 | A | -0.2722 -0.0872 -0.0992 | 0.131 | 0.013 | 0.017 | 0.015 | 0.048 | 0.042 | 0.054 |
| 154.2 | A | 0.0798 0.0078 0.0204 | 0.011 | 0.000 | 0.001 | 0.000 | 0.003 | 0.001 | 0.004 |
| 154.9 | A | 0.0581 0.0241 -0.0157 | 0.006 | 0.001 | 0.000 | -0.001 | -0.002 | 0.002 | 0.002 |
| 157.0 | A | -0.0726 -0.0158 -0.0363 | 0.009 | 0.000 | 0.002 | 0.001 | 0.004 | 0.002 | 0.004 |
| 158.3 | A | -0.0885 -0.0010 -0.0514 | 0.013 | 0.000 | 0.004 | 0.000 | 0.007 | 0.000 | 0.006 |
| 159.5 | A | 0.2001 -0.0055 0.1111 | 0.065 | 0.000 | 0.020 | -0.001 | 0.036 | -0.002 | 0.028 |
| 183.9 | A | 0.0228 0.0035 0.0288 | 0.001 | 0.000 | 0.001 | 0.000 | 0.001 | 0.000 | 0.001 |
| 195.4 | A | 0.0146 0.0254 0.0263 | 0.000 | 0.001 | 0.001 | 0.001 | 0.000 | 0.000 | 0.001 |
| 234.1 | A | 0.1152 0.4183 0.0782 | 0.010 | 0.132 | 0.005 | 0.025 | 0.007 | 0.036 | 0.049 |
| 242.3 | A | 0.0418 0.1131 0.0473 | 0.001 | 0.009 | 0.002 | 0.004 | 0.001 | 0.003 | 0.004 |
| 245.5 | A | 0.0490 0.0936 -0.0866 | 0.002 | 0.006 | 0.005 | -0.006 | -0.003 | 0.003 | 0.004 |
| 256.2 | A | 0.0077 0.4411 0.0864 | 0.000 | 0.122 | 0.005 | 0.024 | 0.000 | 0.002 | 0.042 |
| 263.6 | A | 0.2886 -0.1996 -0.3731 | 0.049 | 0.024 | 0.083 | 0.044 | -0.064 | -0.034 | 0.052 |
| 264.3 | A | -0.1659 0.1044 0.0064 | 0.016 | 0.006 | 0.000 | 0.000 | -0.001 | -0.010 | 0.008 |
| 268.0 | A | 0.0129 -0.1152 -0.5064 | 0.000 | 0.008 | 0.147 | 0.033 | -0.004 | -0.001 | 0.052 |
| 271.2 | A | 0.0410 0.0816 -0.1822 | 0.001 | 0.004 | 0.019 | -0.008 | -0.004 | 0.002 | 0.008 |
| 275.0 | A | -0.0065 -0.0132 0.0673 | 0.000 | 0.000 | 0.002 | 0.000 | 0.000 | 0.000 | 0.001 |
| 278.4 | A | 0.0124 0.0218 0.0337 | 0.000 | 0.000 | 0.001 | 0.000 | 0.000 | 0.000 | 0.000 |
| 284.1 | A | 0.0135 0.0096 -0.0499 | 0.000 | 0.000 | 0.001 | 0.000 | 0.000 | 0.000 | 0.000 |
| 285.4 | A | -0.0475 -0.1856 -0.1801 | 0.001 | 0.017 | 0.016 | 0.017 | 0.004 | 0.004 | 0.012 |
| 286.3 | A | 0.0658 0.1931 0.1553 | 0.002 | 0.019 | 0.012 | 0.015 | 0.005 | 0.006 | 0.011 |
| 289.4 | A | -0.0115 -0.0172 0.0032 | 0.000 | 0.000 | 0.000 | 0.000 | 0.000 | 0.000 | 0.000 |
| 307.5 | A | 0.2752 -0.3631 0.3489 | 0.033 | 0.058 | 0.053 | -0.055 | 0.042 | -0.044 | 0.048 |
| 308.8 | A | -0.0622 0.2961 -0.2745 | 0.002 | 0.038 | 0.033 | -0.035 | 0.007 | -0.008 | 0.024 |
| 315.6 | A | -0.0627 0.1893 -0.2307 | 0.002 | 0.015 | 0.022 | -0.018 | 0.006 | -0.005 | 0.013 |
| 322.4 | A | 0.1916 -0.0956 0.0451 | 0.015 | 0.004 | 0.001 | -0.002 | 0.003 | -0.007 | 0.006 |
| 323.8 | A | -0.3152 -0.1975 0.0778 | 0.039 | 0.015 | 0.002 | -0.006 | -0.010 | 0.024 | 0.019 |
| 327.4 | A | -0.5215 -0.1927 0.0584 | 0.105 | 0.014 | 0.001 | -0.004 | -0.012 | 0.039 | 0.040 |
| 328.0 | A | -0.2027 0.0095 -0.0440 | 0.016 | 0.000 | 0.001 | 0.000 | 0.003 | -0.001 | 0.006 |
| 331.8 | A | -0.1025 0.0212 -0.0185 | 0.004 | 0.000 | 0.000 | 0.000 | 0.001 | -0.001 | 0.001 |

With ε∞, the static permittivity is:

```
 7.955  -0.839  -0.345
-0.839   7.439   0.277
-0.345   0.277   7.891
```

Its principal values are 6.82, 7.67 and 8.79, with a mean of 7.76, of which the lattice gives 62%. It is the value at fixed cell shape, harmonic and at 0 K.

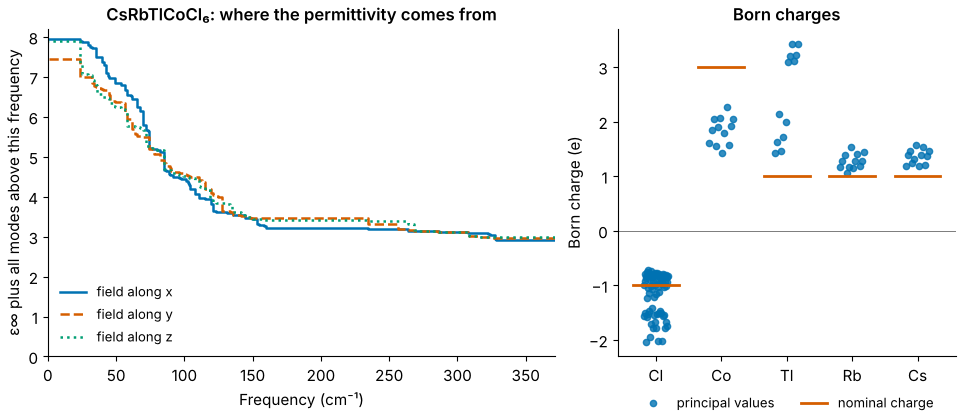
Left: the diagonal entries of the permittivity of ordering F1-64 (P1), as ε∞ plus what each real polar mode adds, summed from the highest mode down, so that they reach the static values at zero frequency. Right: the three principal values of the Born charge of each site, by element.

#### Longitudinal modes

A long longitudinal wave of polarisation carries its own field, which stiffens it. For a wave along the unit vector q, the dynamical matrix gains 4π(e²/4πε₀) (q·p)(q·p)′/(V q·ε∞·q) between any two polar modes. The table has the polar modes' frequencies in cm⁻¹, in order, without that field and for waves along each axis. A row needn't be one mode throughout, since the field mixes them.

| No field | q along x | q along y | q along z |
| --- | --- | --- | --- |
| 23.7 | 23.8 | 24.4 | 24.3 |
| 25.2 | 25.2 | 25.2 | 25.8 |
| 29.6 | 29.8 | 29.6 | 29.7 |
| 31.1 | 31.1 | 31.1 | 31.1 |
| 32.7 | 32.7 | 33.0 | 32.9 |
| 34.0 | 34.0 | 34.2 | 34.1 |
| 35.1 | 35.5 | 35.2 | 35.2 |
| 35.9 | 36.0 | 36.0 | 36.6 |
| 38.8 | 38.8 | 38.9 | 38.8 |
| 39.5 | 39.8 | 39.6 | 39.8 |
| 40.4 | 40.4 | 40.5 | 40.5 |
| 40.8 | 41.0 | 40.8 | 40.8 |
| 42.8 | 43.2 | 42.8 | 42.8 |
| 44.2 | 44.4 | 44.2 | 44.2 |
| 45.0 | 45.1 | 45.2 | 45.1 |
| 45.6 | 45.7 | 46.0 | 45.8 |
| 46.6 | 46.6 | 46.8 | 46.7 |
| 47.5 | 47.5 | 47.5 | 47.8 |
| 49.3 | 49.6 | 49.3 | 49.3 |
| 50.9 | 50.9 | 50.9 | 50.9 |
| 53.3 | 53.3 | 53.4 | 53.4 |
| 53.7 | 53.8 | 53.7 | 53.8 |
| 55.8 | 55.8 | 55.8 | 55.9 |
| 56.3 | 56.6 | 56.7 | 56.3 |
| 57.9 | 58.3 | 58.1 | 57.9 |
| 58.3 | 58.3 | 58.7 | 59.8 |
| 60.7 | 60.8 | 60.7 | 60.7 |
| 61.5 | 61.7 | 61.8 | 61.5 |
| 61.9 | 62.0 | 62.5 | 62.0 |
| 63.6 | 63.7 | 64.4 | 63.7 |
| 65.0 | 65.5 | 65.5 | 65.0 |
| 67.2 | 67.2 | 67.2 | 67.3 |
| 67.7 | 67.9 | 67.7 | 67.7 |
| 68.8 | 68.8 | 68.9 | 68.8 |
| 69.8 | 70.8 | 69.8 | 69.9 |
| 71.9 | 72.0 | 71.9 | 72.0 |
| 72.1 | 72.4 | 72.1 | 73.4 |
| 73.5 | 73.5 | 73.5 | 73.8 |
| 74.1 | 75.4 | 75.3 | 74.2 |
| 75.4 | 76.2 | 75.4 | 75.7 |
| 76.3 | 76.7 | 76.3 | 76.4 |
| 76.7 | 77.3 | 77.0 | 76.8 |
| 77.6 | 77.7 | 78.5 | 77.9 |
| 79.7 | 79.9 | 79.7 | 79.7 |
| 81.9 | 81.9 | 82.5 | 81.9 |
| 82.5 | 82.7 | 82.8 | 82.5 |
| 85.1 | 86.6 | 85.7 | 86.6 |
| 86.7 | 87.6 | 87.4 | 88.0 |
| 88.5 | 89.5 | 88.5 | 88.8 |
| 89.6 | 89.9 | 89.8 | 89.6 |
| 90.0 | 90.7 | 90.6 | 90.5 |
| 91.0 | 91.0 | 91.5 | 91.8 |
| 91.8 | 92.9 | 92.5 | 92.1 |
| 93.3 | 93.7 | 93.4 | 93.3 |
| 94.7 | 94.7 | 94.7 | 94.8 |
| 96.4 | 96.7 | 96.5 | 96.8 |
| 97.8 | 97.9 | 97.9 | 98.0 |
| 98.8 | 99.0 | 99.0 | 99.2 |
| 101.2 | 101.5 | 101.4 | 101.3 |
| 102.8 | 103.0 | 103.2 | 103.0 |
| 103.8 | 103.9 | 103.8 | 103.8 |
| 104.4 | 105.6 | 104.7 | 104.5 |
| 106.1 | 106.1 | 106.1 | 106.1 |
| 107.6 | 109.0 | 107.6 | 107.9 |
| 110.6 | 111.7 | 111.0 | 111.5 |
| 111.7 | 112.5 | 111.7 | 112.2 |
| 112.6 | 113.0 | 112.9 | 112.8 |
| 115.1 | 115.2 | 116.5 | 115.7 |
| 118.8 | 118.8 | 118.9 | 119.2 |
| 119.2 | 120.0 | 120.0 | 120.7 |
| 121.3 | 123.2 | 122.1 | 122.8 |
| 123.4 | 124.3 | 123.6 | 124.3 |
| 124.3 | 126.8 | 124.6 | 125.4 |
| 127.4 | 128.6 | 131.1 | 127.5 |
| 131.3 | 131.8 | 132.1 | 131.6 |
| 132.1 | 132.4 | 132.4 | 132.1 |
| 133.3 | 133.4 | 133.9 | 133.4 |
| 134.6 | 134.6 | 134.6 | 135.0 |
| 135.3 | 136.1 | 136.8 | 136.9 |
| 136.9 | 137.6 | 140.4 | 138.6 |
| 141.2 | 141.3 | 141.5 | 141.2 |
| 141.6 | 141.6 | 141.8 | 142.0 |
| 142.9 | 142.9 | 143.0 | 143.6 |
| 144.5 | 145.9 | 146.6 | 147.4 |
| 148.0 | 148.1 | 148.7 | 148.2 |
| 149.2 | 149.6 | 150.0 | 149.2 |
| 150.2 | 150.2 | 150.5 | 151.8 |
| 152.9 | 154.1 | 154.1 | 154.1 |
| 154.2 | 154.8 | 154.3 | 154.7 |
| 154.9 | 156.2 | 155.1 | 155.1 |
| 157.0 | 157.4 | 157.1 | 157.2 |
| 158.3 | 158.6 | 158.3 | 158.5 |
| 159.5 | 167.4 | 159.5 | 161.4 |
| 183.9 | 184.0 | 183.9 | 184.0 |
| 195.4 | 195.4 | 195.4 | 195.4 |
| 234.1 | 234.5 | 237.8 | 234.3 |
| 242.3 | 242.3 | 242.7 | 242.3 |
| 245.5 | 245.6 | 245.7 | 245.6 |
| 256.2 | 256.2 | 260.3 | 256.3 |
| 263.6 | 264.1 | 264.1 | 264.3 |
| 264.3 | 266.7 | 266.0 | 264.8 |
| 268.0 | 268.0 | 268.9 | 270.7 |
| 271.2 | 271.2 | 271.6 | 274.7 |
| 275.0 | 275.0 | 275.0 | 276.9 |
| 278.4 | 278.4 | 278.4 | 278.5 |
| 284.1 | 284.1 | 284.1 | 284.1 |
| 285.4 | 285.5 | 285.8 | 285.9 |
| 286.3 | 286.4 | 287.9 | 288.1 |
| 289.4 | 289.4 | 289.4 | 289.4 |
| 307.5 | 308.5 | 308.2 | 308.2 |
| 308.8 | 309.1 | 312.7 | 312.5 |
| 315.6 | 315.7 | 317.5 | 319.2 |
| 322.4 | 322.6 | 322.6 | 322.5 |
| 323.8 | 324.6 | 325.1 | 324.2 |
| 327.4 | 327.9 | 328.0 | 327.6 |
| 328.0 | 331.6 | 330.0 | 328.2 |
| 331.8 | 339.2 | 331.9 | 331.8 |

The Lyddane–Sachs–Teller relation checks the bookkeeping: the product of the squared frequencies with the field, over that without it, has to equal ε(0)/ε∞ along q. Along x the product is 2.731, and 7.955/2.913 = 2.731. Along y the product is 2.510, and 7.439/2.963 = 2.510. Along z the product is 2.635, and 7.891/2.995 = 2.635.

Over all directions the highest polar vibration reaches 340 cm⁻¹, against 332 without the field.

#### Error bars

The response was calculated again on the same structure on a mesh of 3×3×3, to see how much rests on the k-points. That run printed:

```
  ε∞ (high-frequency dielectric tensor):
        2.916514     0.003022     0.000892
        0.003011     2.967337    -0.023136
        0.000888    -0.023118     2.997478
  Born effective charges Z* (e; rows j = field, columns β = displacement):
    site 0:
        -0.97816   -0.06377    0.09099
        -0.09805   -0.85806    0.14696
         0.01793    0.18213   -1.51164
    site 1:
        -1.01615   -0.25719    0.02625
        -0.32793   -1.34220    0.07598
        -0.02849    0.00036   -0.90932
    site 2:
        -1.67909    0.53072    0.20088
         0.52105   -1.08560   -0.18053
         0.13763   -0.13435   -0.87384
    site 3:
        -1.26272   -0.13574   -0.11478
        -0.14100   -0.78952    0.11424
        -0.21915    0.10160   -1.49846
    site 4:
        -1.04525   -0.14440    0.06748
        -0.09421   -0.86632    0.17365
         0.10431    0.17412   -1.44152
    site 5:
        -1.05743   -0.10000   -0.13227
        -0.22914   -1.38288    0.14575
        -0.10882    0.10293   -0.97609
    site 6:
        -1.57552    0.49465    0.18580
         0.53026   -1.08576   -0.19142
         0.13121   -0.15305   -0.91789
    site 7:
        -1.52922    0.10803   -0.29709
         0.06933   -0.85374    0.02306
        -0.28945    0.00535   -1.16117
    site 8:
        -1.01952   -0.14213    0.01627
        -0.08812   -0.88073    0.05605
         0.06667    0.14074   -1.39258
    site 9:
        -0.88008   -0.27963   -0.11447
        -0.22652   -1.63544   -0.27586
        -0.07404   -0.15657   -0.97854
    site 10:
        -1.32801    0.09708   -0.14823
         0.08016   -1.19017    0.33048
        -0.15218    0.26735   -1.01272
    site 11:
        -0.86801   -0.22381   -0.05164
        -0.21296   -1.51814   -0.21594
        -0.04100   -0.21908   -1.08131
    site 12:
        -0.80281    0.05082    0.20474
         0.03299   -1.15514   -0.04504
         0.11759    0.07124   -1.75744
    site 13:
        -0.98264   -0.24970    0.02303
        -0.33449   -1.36945    0.06358
         0.01748    0.04690   -0.92369
    site 14:
        -1.55814    0.49576    0.27602
         0.55059   -1.21561   -0.10370
         0.28167   -0.08088   -1.07566
    site 15:
        -0.88405    0.01459    0.13591
         0.01034   -1.22885    0.18190
         0.07797    0.17750   -1.38681
    site 16:
        -0.85201   -0.07800   -0.00522
        -0.02685   -0.97804    0.20626
         0.01257    0.12305   -1.41150
    site 17:
        -0.98733   -0.22915    0.00270
        -0.31452   -1.35826    0.10743
        -0.02286    0.02724   -0.95323
    site 18:
        -1.56156    0.50738    0.25933
         0.59640   -1.24672   -0.10030
         0.20611   -0.03980   -0.98180
    site 19:
        -1.44382    0.13803   -0.18807
         0.13123   -0.88659    0.13089
        -0.21423    0.10706   -1.02800
    site 20:
        -0.84468   -0.01141    0.02695
         0.02152   -1.03446    0.05028
         0.07076    0.01422   -1.54604
    site 21:
        -0.88771   -0.27801   -0.07921
        -0.22869   -1.64190   -0.24060
        -0.04193   -0.16295   -0.99575
    site 22:
        -1.54184    0.08884   -0.26536
         0.02982   -0.85090    0.06575
        -0.25691    0.04969   -1.14694
    site 23:
        -0.90953   -0.26609   -0.08898
        -0.21080   -1.63357   -0.23024
        -0.05293   -0.13352   -0.98316
    site 24:
         1.88930   -0.29956    0.01409
        -0.00869    1.70605   -0.08794
         0.11030   -0.10733    1.90680
    site 25:
         1.97447   -0.30382   -0.13268
        -0.03586    1.72472   -0.14527
         0.08736   -0.15869    1.83858
    site 26:
         1.77095   -0.35332   -0.13487
        -0.23956    1.98809   -0.26777
         0.04383   -0.25874    1.72797
    site 27:
         1.87500   -0.23452   -0.14059
        -0.09558    1.83123   -0.12984
         0.01153   -0.20038    1.82897
    site 28:
         1.57413    0.33210    0.13441
         0.23040    1.99349    0.04145
        -0.13871   -0.04759    1.61716
    site 29:
         1.52893   -0.08808    0.10180
         0.02259    1.75283    0.06017
         0.18101    0.19942    1.88848
    site 30:
         3.34450    0.13300   -0.03416
        -0.24174    3.09945    0.06556
        -0.15826    0.01783    3.27637
    site 31:
         3.42671    0.18016    0.03707
        -0.19254    3.21570    0.03013
        -0.10009   -0.03223    3.11836
    site 32:
         1.29707    0.10938    0.01980
         0.07911    1.28256   -0.00309
         0.04741   -0.05353    1.26111
    site 33:
         1.24430    0.23924    0.02660
         0.19598    1.32604   -0.06247
        -0.13311   -0.10033    1.19670
    site 34:
         1.28856    0.12903    0.03831
         0.08638    1.27078    0.01105
         0.09051   -0.04029    1.25618
    site 35:
         1.20322   -0.06303    0.00167
        -0.01827    1.34585    0.06471
         0.01252    0.10891    1.35751
    site 36:
         1.27524    0.14797    0.00397
         0.09721    1.36543   -0.01143
         0.05305   -0.05182    1.37239
    site 37:
         1.24679   -0.05957   -0.00505
         0.01507    1.41008    0.09587
         0.02599    0.14819    1.47500
    site 38:
         1.22850   -0.08692    0.06189
        -0.01997    1.43322    0.06685
         0.07301    0.11946    1.45344
    site 39:
         1.32759    0.15110   -0.02328
         0.08504    1.34254   -0.01658
         0.05375   -0.05415    1.37009
  Z* charge neutrality: 5.669e-4 e pre-enforcement
```

Its mean ε∞ is 2.9604, and its Born charges differ from the first run's by at most 0.002 e.

The mean of ε∞ is 2.96 ± 0.01. Worked out again, it changes by 0.003 with the field's response from the other k-mesh.

The mean static permittivity is 7.76 ± 0.03. Worked out again, it changes by 0.023 with every frequency raised by 0.02%, as the tests moved the first frozen mode, with its noise added in quadrature; by 0.004 with the field's response from the other k-mesh. In quadrature those give 0.024.

The error bars are numerical, and rounded up. They leave out the functional's own error, which is usually the larger, and all effects of temperature.

### Ordering F1-1 (P-1)

#### The electrons' response

A steady field polarises the electrons while the nuclei stay where they are. Density-functional perturbation theory gives that response, local fields included, here in HSE06 in our DFT code, starting from a mesh of 2×2×2 k-points. The cell is the one that was relaxed for the vibrations, in r²SCAN+rVV10 with a Hubbard U of 4.25 eV on Co, and the axes are its Cartesian ones. The gap in this run is 3.03 eV.

It printed the following, with the sites numbered from 0 in the order Cl1, Cl2, Cl3, Cl4, Cl5, Cl6, Cl7, Cl8, Cl9, Cl10, Cl11, Cl12, Cl13, Cl14, Cl15, Cl16, Cl17, Cl18, Cl19, Cl20, Cl21, Cl22, Cl23, Cl24, Co1, Co2, Co3, Co4, Rb1, Rb2, Rb3, Rb4, Cs1, Cs2, Cs3, Cs4, Tl1, Tl2, Tl3, Tl4.

```
  ε∞ (high-frequency dielectric tensor):
        2.894855    -0.018923     0.003951
       -0.018917     2.949946    -0.014028
        0.003938    -0.014004     2.997651
  Born effective charges Z* (e; rows j = field, columns β = displacement):
    site 0:
        -0.91320   -0.05159    0.12332
        -0.07089   -0.89707    0.21617
         0.06667    0.21375   -1.47659
    site 1:
        -1.10402   -0.08926   -0.16155
        -0.21737   -1.34953    0.14254
        -0.13719    0.11153   -0.97935
    site 2:
        -1.60795    0.52139    0.21717
         0.59884   -1.13441   -0.21640
         0.16260   -0.14174   -0.87218
    site 3:
        -1.27061   -0.09413    0.05549
        -0.04454   -0.75393   -0.03288
        -0.07588    0.06052   -1.78203
    site 4:
        -0.84742    0.00587    0.02274
         0.02651   -1.01638    0.00080
         0.06857   -0.01486   -1.58349
    site 5:
        -1.10402   -0.08926   -0.16155
        -0.21737   -1.34953    0.14254
        -0.13719    0.11153   -0.97935
    site 6:
        -1.52871    0.51184    0.21915
         0.56950   -1.13749   -0.25563
         0.22274   -0.24435   -0.99947
    site 7:
        -1.33721    0.07844   -0.15332
         0.04529   -1.13679    0.32452
        -0.13733    0.28062   -1.00466
    site 8:
        -0.82580   -0.05285   -0.03809
         0.00054   -0.97652    0.11128
        -0.01279    0.10593   -1.42596
    site 9:
        -0.85575   -0.23351   -0.06409
        -0.20653   -1.54080   -0.23063
        -0.05421   -0.21868   -1.08691
    site 10:
        -1.33721    0.07844   -0.15332
         0.04529   -1.13679    0.32452
        -0.13733    0.28062   -1.00466
    site 11:
        -0.85575   -0.23351   -0.06409
        -0.20653   -1.54080   -0.23063
        -0.05421   -0.21868   -1.08691
    site 12:
        -1.27061   -0.09413    0.05549
        -0.04454   -0.75393   -0.03288
        -0.07588    0.06052   -1.78203
    site 13:
        -0.96966   -0.22692    0.02049
        -0.29578   -1.34717    0.12600
         0.01798    0.08719   -0.94537
    site 14:
        -1.52871    0.51184    0.21915
         0.56950   -1.13749   -0.25563
         0.22274   -0.24435   -0.99947
    site 15:
        -0.91320   -0.05159    0.12332
        -0.07089   -0.89707    0.21617
         0.06667    0.21375   -1.47659
    site 16:
        -0.82580   -0.05285   -0.03809
         0.00054   -0.97652    0.11128
        -0.01279    0.10593   -1.42596
    site 17:
        -0.96966   -0.22692    0.02049
        -0.29578   -1.34717    0.12600
         0.01798    0.08719   -0.94537
    site 18:
        -1.60795    0.52139    0.21717
         0.59884   -1.13441   -0.21640
         0.16260   -0.14174   -0.87218
    site 19:
        -1.48264    0.10328   -0.18953
         0.06555   -0.85296    0.12774
        -0.17985    0.11716   -1.04637
    site 20:
        -0.84742    0.00587    0.02274
         0.02651   -1.01638    0.00080
         0.06857   -0.01486   -1.58349
    site 21:
        -0.87242   -0.23453   -0.08805
        -0.20548   -1.66682   -0.20635
        -0.04982   -0.09905   -0.95305
    site 22:
        -1.48264    0.10328   -0.18953
         0.06555   -0.85296    0.12774
        -0.17985    0.11716   -1.04637
    site 23:
        -0.87242   -0.23453   -0.08805
        -0.20548   -1.66682   -0.20635
        -0.04982   -0.09905   -0.95305
    site 24:
         1.84201   -0.25984   -0.03767
        -0.05452    1.72834   -0.05106
         0.03000   -0.15362    1.96268
    site 25:
         1.77344   -0.36231   -0.15559
        -0.19605    1.84876   -0.18449
         0.02861   -0.22490    1.80041
    site 26:
         1.77344   -0.36231   -0.15559
        -0.19605    1.84876   -0.18449
         0.02861   -0.22490    1.80041
    site 27:
         1.84201   -0.25984   -0.03767
        -0.05451    1.72834   -0.05106
         0.03000   -0.15362    1.96268
    site 28:
         1.23404    0.21544    0.03520
         0.17898    1.33352   -0.03797
        -0.13252   -0.05644    1.20183
    site 29:
         1.25360    0.11505    0.00701
         0.08886    1.32840   -0.00829
         0.05262   -0.04496    1.28280
    site 30:
         1.25360    0.11505    0.00701
         0.08886    1.32840   -0.00829
         0.05262   -0.04496    1.28280
    site 31:
         1.23404    0.21544    0.03520
         0.17898    1.33352   -0.03797
        -0.13252   -0.05644    1.20183
    site 32:
         1.34093    0.17121    0.01605
         0.09757    1.34347    0.00335
         0.09504   -0.03121    1.33175
    site 33:
         1.24269   -0.08332    0.04140
        -0.01622    1.42578    0.03394
         0.04293    0.09603    1.47854
    site 34:
         1.24269   -0.08332    0.04140
        -0.01622    1.42578    0.03394
         0.04293    0.09603    1.47854
    site 35:
         1.34093    0.17121    0.01605
         0.09757    1.34347    0.00335
         0.09504   -0.03121    1.33175
    site 36:
         1.61110   -0.13778    0.02459
        -0.06312    1.62475   -0.01433
         0.05906    0.13589    1.83747
    site 37:
         1.61110   -0.13778    0.02459
        -0.06312    1.62475   -0.01433
         0.05906    0.13589    1.83747
    site 38:
         3.26018    0.06558    0.05406
        -0.34207    3.03350    0.24922
        -0.10492    0.11626    3.42335
    site 39:
         3.37497    0.14146    0.15650
        -0.26024    3.32021    0.05417
        -0.02957   -0.07388    3.09656
  Z* charge neutrality: 4.969e-4 e pre-enforcement
```

The principal values of the electronic permittivity ε∞ are 2.889, 2.951 and 3.002, with a mean of 2.947. Their square roots, 1.700, 1.718 and 1.733, are the refractive indices well below the gap and above the vibrations.

The log of the vibrations tells of the spins and the U.

With spin, this code has no perturbation theory for an electric field in r²SCAN, so that is in the hybrid HSE06, without a U, on the same structure and in the same spin order.

#### Born charges

A Born charge Z*(αβ) is the dipole along α that appears for each Å that the atom moves along β, which is also the force along β in a field along α. The charges have to sum to zero over the cell. Our DFT code's raw ones missed that by 0.0005 e, which it took off itself. The printed tensors come to the following in e, for one atom of each site:

| Site | Atoms | Mean | Principal values of the symmetric part |
| --- | --- | --- | --- |
| Cl1 | 2 | -1.096 | -1.57 -0.90 -0.82 |
| Cl2 | 2 | -1.144 | -1.43 -1.19 -0.81 |
| Cl3 | 2 | -1.205 | -2.04 -0.84 -0.74 |
| Cl4 | 2 | -1.269 | -1.78 -1.28 -0.74 |
| Cl5 | 2 | -1.149 | -1.59 -1.02 -0.84 |
| Cl7 | 2 | -1.222 | -2.01 -0.93 -0.73 |
| Cl8 | 2 | -1.160 | -1.50 -1.22 -0.75 |
| Cl9 | 2 | -1.076 | -1.45 -0.96 -0.82 |
| Cl10 | 2 | -1.161 | -1.69 -1.00 -0.79 |
| Cl14 | 2 | -1.087 | -1.50 -0.94 -0.83 |
| Cl20 | 2 | -1.127 | -1.57 -1.02 -0.79 |
| Cl22 | 2 | -1.164 | -1.76 -0.93 -0.81 |
| Co1 | 2 | 1.844 | 1.60 1.91 2.02 |
| Co2 | 2 | 1.808 | 1.43 1.85 2.14 |
| Rb1 | 2 | 1.256 | 1.08 1.19 1.50 |
| Rb2 | 2 | 1.288 | 1.17 1.30 1.40 |
| Cs1 | 2 | 1.339 | 1.19 1.34 1.48 |
| Cs2 | 2 | 1.382 | 1.22 1.41 1.52 |
| Tl1 | 2 | 1.691 | 1.50 1.72 1.85 |
| Tl3 | 1 | 3.239 | 2.92 3.28 3.52 |
| Tl4 | 1 | 3.264 | 3.08 3.29 3.42 |

The mean Born charges are -1.16 on Cl (nominally -1), +1.83 on Co (nominally +3), +1.27 on Rb (nominally +1), +1.36 on Cs (nominally +1) and +2.47 on Tl (nominally +1). A Born charge differs from the ion's own charge because electrons shift along the bonds as their lengths change. The nominal charges are only those assumed for the formula, and needn't be the ions' own.

#### The lattice's part

In a slow field the ions move too, along the modes that were calculated for the vibrations at Γ. A mode with the mass-weighted eigenvector e has the dipole p(α) = Σ Z*(αβ) e(β)/√m, summed over the atoms, and adds 4π(e²/4πε₀) p(α) p(β)/(V ω²) to the permittivity, where e²/4πε₀ = 14.400 eV Å.

For the mode that adds most, at 28 cm⁻¹ (Au), |p|² is 0.02048 e²/amu, ω² is 0.00281 eV/Å²/amu and V is 1197.83 Å³. So it adds 4π × 14.400 × 0.02048/(1197.83 × 0.00281) = 1.101 to the trace, or 0.367 to the mean. All the real modes that carry a dipole follow.

| cm⁻¹ | Symmetry | Dipole p (e/√amu) | Δε xx | yy | zz | yz | xz | xy | Mean |
| --- | --- | --- | --- | --- | --- | --- | --- | --- | --- |
| 27.6 | Au | 0.0557 -0.1021 -0.0834 | 0.167 | 0.560 | 0.374 | 0.458 | -0.250 | -0.306 | 0.367 |
| 28.0 | Au | -0.0345 -0.0404 0.0216 | 0.062 | 0.085 | 0.024 | -0.046 | -0.039 | 0.073 | 0.057 |
| 33.5 | Au | -0.0076 -0.0285 0.0625 | 0.002 | 0.030 | 0.143 | -0.065 | -0.017 | 0.008 | 0.058 |
| 35.6 | Au | -0.0900 0.0523 0.1148 | 0.262 | 0.089 | 0.426 | 0.194 | -0.334 | -0.152 | 0.259 |
| 37.3 | Au | 0.0229 -0.0039 -0.1108 | 0.016 | 0.000 | 0.363 | 0.013 | -0.075 | -0.003 | 0.126 |
| 40.0 | Au | -0.0200 -0.0286 0.0781 | 0.010 | 0.021 | 0.157 | -0.057 | -0.040 | 0.015 | 0.063 |
| 42.1 | Au | 0.0850 -0.0609 0.0082 | 0.168 | 0.086 | 0.002 | -0.012 | 0.016 | -0.120 | 0.085 |
| 45.4 | Au | 0.0580 -0.0559 -0.0367 | 0.067 | 0.062 | 0.027 | 0.041 | -0.042 | -0.065 | 0.052 |
| 45.5 | Au | 0.0122 0.0948 -0.1153 | 0.003 | 0.178 | 0.264 | -0.217 | -0.028 | 0.023 | 0.148 |
| 49.2 | Au | -0.0740 0.0374 -0.0731 | 0.093 | 0.024 | 0.091 | -0.046 | 0.092 | -0.047 | 0.069 |
| 52.7 | Au | 0.0659 -0.0389 0.1175 | 0.064 | 0.022 | 0.204 | -0.068 | 0.114 | -0.038 | 0.097 |
| 54.3 | Au | 0.0572 -0.0888 -0.0134 | 0.046 | 0.110 | 0.003 | 0.017 | -0.011 | -0.071 | 0.053 |
| 56.8 | Au | -0.0945 0.0510 -0.1134 | 0.114 | 0.033 | 0.164 | -0.074 | 0.136 | -0.061 | 0.103 |
| 60.0 | Au | 0.1268 -0.1272 -0.0019 | 0.184 | 0.185 | 0.000 | 0.003 | -0.003 | -0.184 | 0.123 |
| 61.4 | Au | -0.0243 -0.1094 0.0251 | 0.006 | 0.130 | 0.007 | -0.030 | -0.007 | 0.029 | 0.048 |
| 63.0 | Au | -0.0771 -0.0281 0.0753 | 0.062 | 0.008 | 0.059 | -0.022 | -0.060 | 0.022 | 0.043 |
| 64.7 | Au | 0.2545 0.0086 -0.0389 | 0.636 | 0.001 | 0.015 | -0.003 | -0.097 | 0.022 | 0.217 |
| 67.0 | Au | -0.1783 0.0296 -0.0806 | 0.291 | 0.008 | 0.059 | -0.022 | 0.131 | -0.048 | 0.119 |
| 70.2 | Au | -0.1815 0.0117 0.0068 | 0.274 | 0.001 | 0.000 | 0.001 | -0.010 | -0.018 | 0.092 |
| 73.6 | Au | -0.1728 -0.1458 -0.1779 | 0.227 | 0.161 | 0.240 | 0.197 | 0.233 | 0.191 | 0.209 |
| 74.8 | Au | 0.0532 0.1015 -0.0771 | 0.021 | 0.076 | 0.044 | -0.057 | -0.030 | 0.040 | 0.047 |
| 77.4 | Au | 0.0167 0.0151 0.0260 | 0.002 | 0.002 | 0.005 | 0.003 | 0.003 | 0.002 | 0.003 |
| 85.9 | Au | 0.2568 -0.1144 -0.2651 | 0.367 | 0.073 | 0.391 | 0.169 | -0.378 | -0.163 | 0.277 |
| 86.4 | Au | 0.0575 0.1543 -0.2470 | 0.018 | 0.131 | 0.335 | -0.210 | -0.078 | 0.049 | 0.162 |
| 88.6 | Au | 0.1073 -0.1384 -0.0502 | 0.060 | 0.100 | 0.013 | 0.036 | -0.028 | -0.078 | 0.058 |
| 89.1 | Au | 0.0029 0.1786 -0.0934 | 0.000 | 0.165 | 0.045 | -0.086 | -0.001 | 0.003 | 0.070 |
| 94.6 | Au | 0.0984 -0.1446 -0.0155 | 0.045 | 0.096 | 0.001 | 0.010 | -0.007 | -0.065 | 0.047 |
| 96.6 | Au | 0.0195 0.0298 -0.0349 | 0.002 | 0.004 | 0.005 | -0.005 | -0.003 | 0.003 | 0.004 |
| 99.2 | Au | 0.0015 -0.0173 0.0191 | 0.000 | 0.001 | 0.002 | -0.001 | 0.000 | 0.000 | 0.001 |
| 100.9 | Au | -0.0266 0.0173 0.1327 | 0.003 | 0.001 | 0.071 | 0.009 | -0.014 | -0.002 | 0.025 |
| 104.7 | Au | -0.0124 0.0207 -0.0861 | 0.001 | 0.002 | 0.028 | -0.007 | 0.004 | -0.001 | 0.010 |
| 104.9 | Au | -0.0732 0.1477 0.0792 | 0.020 | 0.081 | 0.023 | 0.044 | -0.022 | -0.040 | 0.042 |
| 108.7 | Au | -0.0858 0.0426 0.2017 | 0.026 | 0.006 | 0.141 | 0.030 | -0.060 | -0.013 | 0.058 |
| 112.6 | Au | -0.0477 0.1580 -0.0671 | 0.007 | 0.081 | 0.015 | -0.034 | 0.010 | -0.024 | 0.034 |
| 115.1 | Au | -0.3740 0.2813 0.0991 | 0.434 | 0.245 | 0.030 | 0.086 | -0.115 | -0.326 | 0.236 |
| 118.5 | Au | -0.2749 0.1066 -0.1368 | 0.221 | 0.033 | 0.055 | -0.043 | 0.110 | -0.086 | 0.103 |
| 120.6 | Au | -0.1728 0.2026 -0.3376 | 0.084 | 0.116 | 0.322 | -0.193 | 0.165 | -0.099 | 0.174 |
| 125.4 | Au | -0.1005 -0.0154 0.0101 | 0.026 | 0.001 | 0.000 | 0.000 | -0.003 | 0.004 | 0.009 |
| 129.7 | Au | -0.1537 -0.2772 -0.2410 | 0.058 | 0.188 | 0.142 | 0.163 | 0.090 | 0.104 | 0.129 |
| 131.9 | Au | 0.0260 -0.1955 -0.1368 | 0.002 | 0.090 | 0.044 | 0.063 | -0.008 | -0.012 | 0.045 |
| 134.9 | Au | -0.1815 -0.1070 -0.0327 | 0.074 | 0.026 | 0.002 | 0.008 | 0.013 | 0.044 | 0.034 |
| 140.0 | Au | 0.1918 0.3060 -0.1201 | 0.077 | 0.196 | 0.030 | -0.077 | -0.048 | 0.123 | 0.101 |
| 140.8 | Au | 0.0290 0.1271 -0.2692 | 0.002 | 0.033 | 0.150 | -0.071 | -0.016 | 0.008 | 0.062 |
| 147.8 | Au | -0.0629 -0.0198 0.0322 | 0.007 | 0.001 | 0.002 | -0.001 | -0.004 | 0.002 | 0.003 |
| 150.1 | Au | -0.0669 -0.0403 0.1261 | 0.008 | 0.003 | 0.029 | -0.009 | -0.015 | 0.005 | 0.013 |
| 152.5 | Au | 0.0441 -0.0326 0.0085 | 0.003 | 0.002 | 0.000 | 0.000 | 0.001 | -0.003 | 0.002 |
| 154.6 | Au | 0.2695 0.0625 0.1365 | 0.125 | 0.007 | 0.032 | 0.015 | 0.063 | 0.029 | 0.055 |
| 155.8 | Au | -0.2539 -0.0511 -0.0624 | 0.109 | 0.004 | 0.007 | 0.005 | 0.027 | 0.022 | 0.040 |
| 239.9 | Au | -0.1090 -0.4146 -0.0460 | 0.008 | 0.123 | 0.002 | 0.014 | 0.004 | 0.032 | 0.044 |
| 257.9 | Au | 0.0035 0.1941 -0.3077 | 0.000 | 0.023 | 0.059 | -0.037 | -0.001 | 0.000 | 0.027 |
| 261.0 | Au | 0.1739 -0.3823 -0.3794 | 0.018 | 0.088 | 0.087 | 0.088 | -0.040 | -0.040 | 0.064 |
| 263.6 | Au | 0.0273 -0.1226 -0.4795 | 0.000 | 0.009 | 0.136 | 0.035 | -0.008 | -0.002 | 0.048 |
| 269.5 | Au | 0.2695 0.1257 -0.0692 | 0.041 | 0.009 | 0.003 | -0.005 | -0.011 | 0.019 | 0.018 |
| 272.8 | Au | -0.0987 0.2539 0.1655 | 0.005 | 0.036 | 0.015 | 0.023 | -0.009 | -0.014 | 0.019 |
| 278.7 | Au | -0.0615 -0.0477 -0.1942 | 0.002 | 0.001 | 0.020 | 0.005 | 0.006 | 0.002 | 0.008 |
| 287.9 | Au | -0.0579 -0.2659 -0.2240 | 0.002 | 0.035 | 0.025 | 0.030 | 0.006 | 0.008 | 0.021 |
| 307.6 | Au | -0.2346 0.4542 -0.3680 | 0.024 | 0.090 | 0.059 | -0.073 | 0.037 | -0.046 | 0.057 |
| 318.5 | Au | -0.0185 -0.1814 0.2566 | 0.000 | 0.013 | 0.027 | -0.019 | -0.002 | 0.001 | 0.013 |
| 325.3 | Au | 0.3839 -0.1451 0.1363 | 0.057 | 0.008 | 0.007 | -0.008 | 0.020 | -0.022 | 0.024 |
| 327.3 | Au | -0.5442 -0.2825 0.1373 | 0.114 | 0.031 | 0.007 | -0.015 | -0.029 | 0.059 | 0.050 |

With ε∞, the static permittivity is:

```
 7.722  -1.227  -0.656
-1.227   6.975   0.132
-0.656   0.132   8.029
```

Its principal values are 6.02, 7.69 and 9.01, with a mean of 7.58, of which the lattice gives 61%. It is the value at fixed cell shape, harmonic and at 0 K.

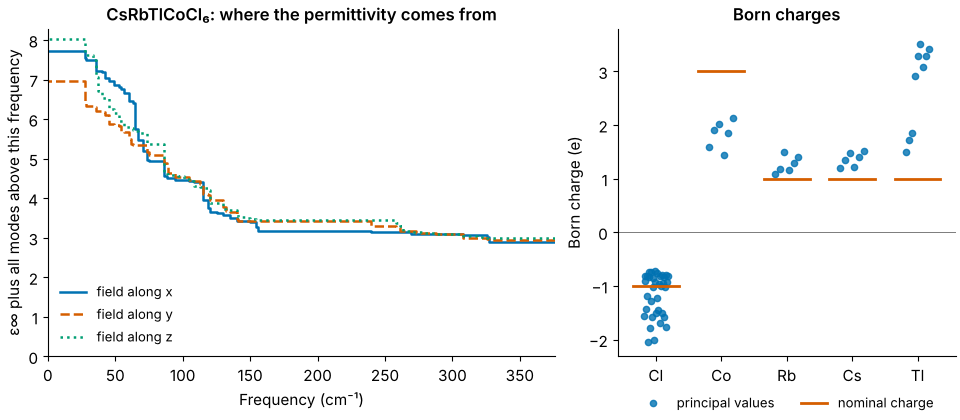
Left: the diagonal entries of the permittivity of ordering F1-1 (P-1), as ε∞ plus what each real polar mode adds, summed from the highest mode down, so that they reach the static values at zero frequency. Right: the three principal values of the Born charge of each site, by element.

#### Longitudinal modes

A long longitudinal wave of polarisation carries its own field, which stiffens it. For a wave along the unit vector q, the dynamical matrix gains 4π(e²/4πε₀) (q·p)(q·p)′/(V q·ε∞·q) between any two polar modes. The table has the polar modes' frequencies in cm⁻¹, in order, without that field and for waves along each axis. A row needn't be one mode throughout, since the field mixes them.

| No field | q along x | q along y | q along z |
| --- | --- | --- | --- |
| 27.6 | 27.8 | 27.9 | 27.9 |
| 28.0 | 28.2 | 28.9 | 28.2 |
| 33.5 | 33.5 | 33.6 | 33.7 |
| 35.6 | 36.1 | 35.9 | 36.2 |
| 37.3 | 37.3 | 37.3 | 38.3 |
| 40.0 | 40.0 | 40.0 | 40.6 |
| 42.1 | 42.5 | 42.3 | 42.1 |
| 45.4 | 45.5 | 45.5 | 45.5 |
| 45.5 | 45.6 | 46.3 | 46.5 |
| 49.2 | 49.5 | 49.3 | 49.6 |
| 52.7 | 52.9 | 52.8 | 53.5 |
| 54.3 | 54.4 | 54.7 | 54.3 |
| 56.8 | 57.1 | 57.0 | 57.7 |
| 60.0 | 60.4 | 60.5 | 60.0 |
| 61.4 | 61.4 | 62.4 | 61.4 |
| 63.0 | 63.1 | 63.1 | 63.3 |
| 64.7 | 65.9 | 64.7 | 64.7 |
| 67.0 | 68.5 | 67.1 | 67.3 |
| 70.2 | 71.9 | 70.2 | 70.2 |
| 73.6 | 74.7 | 74.2 | 74.4 |
| 74.8 | 76.8 | 75.7 | 75.5 |
| 77.4 | 77.4 | 77.4 | 77.4 |
| 85.9 | 86.4 | 86.1 | 86.2 |
| 86.4 | 88.0 | 87.1 | 88.5 |
| 88.6 | 89.1 | 88.8 | 88.9 |
| 89.1 | 91.0 | 91.3 | 92.5 |
| 94.6 | 95.4 | 95.8 | 94.6 |
| 96.6 | 96.6 | 96.7 | 96.7 |
| 99.2 | 99.2 | 99.2 | 99.2 |
| 100.9 | 101.0 | 100.9 | 101.6 |
| 104.7 | 104.7 | 104.7 | 104.8 |
| 104.9 | 105.1 | 105.6 | 105.3 |
| 108.7 | 108.9 | 108.8 | 110.2 |
| 112.6 | 112.6 | 113.0 | 112.8 |
| 115.1 | 117.0 | 117.2 | 115.4 |
| 118.5 | 120.1 | 118.9 | 118.8 |
| 120.6 | 124.5 | 122.7 | 124.9 |
| 125.4 | 127.1 | 125.4 | 125.4 |
| 129.7 | 131.4 | 131.0 | 131.2 |
| 131.9 | 132.0 | 133.9 | 134.3 |
| 134.9 | 136.9 | 135.8 | 135.1 |
| 140.0 | 140.7 | 140.6 | 140.1 |
| 140.8 | 143.2 | 147.7 | 146.5 |
| 147.8 | 148.0 | 149.3 | 148.0 |
| 150.1 | 150.2 | 150.9 | 151.7 |
| 152.5 | 152.5 | 152.7 | 152.5 |
| 154.6 | 155.2 | 155.0 | 155.5 |
| 155.8 | 167.3 | 156.4 | 158.1 |
| 239.9 | 240.2 | 243.5 | 239.9 |
| 257.9 | 257.9 | 258.3 | 258.5 |
| 261.0 | 261.6 | 263.1 | 261.9 |
| 263.6 | 263.6 | 265.4 | 269.2 |
| 269.5 | 271.2 | 269.9 | 270.7 |
| 272.8 | 273.3 | 275.2 | 274.7 |
| 278.7 | 278.8 | 278.8 | 280.6 |
| 287.9 | 287.9 | 289.9 | 289.9 |
| 307.6 | 308.6 | 312.7 | 311.3 |
| 318.5 | 318.5 | 319.7 | 321.0 |
| 325.3 | 325.9 | 325.6 | 325.9 |
| 327.3 | 338.5 | 331.4 | 328.6 |

The Lyddane–Sachs–Teller relation checks the bookkeeping: the product of the squared frequencies with the field, over that without it, has to equal ε(0)/ε∞ along q. Along x the product is 2.667, and 7.722/2.895 = 2.667. Along y the product is 2.364, and 6.975/2.950 = 2.364. Along z the product is 2.678, and 8.029/2.998 = 2.678.

Over all directions the highest polar vibration reaches 339 cm⁻¹, against 327 without the field.

#### Error bars

The response was calculated again on the same structure on a mesh of 3×3×3, to see how much rests on the k-points. That run printed:

```
  ε∞ (high-frequency dielectric tensor):
        2.898465    -0.018982     0.003598
       -0.018976     2.954569    -0.013500
        0.003585    -0.013476     3.000253
  Born effective charges Z* (e; rows j = field, columns β = displacement):
    site 0:
        -0.91321   -0.05158    0.12331
        -0.07088   -0.89713    0.21634
         0.06661    0.21373   -1.47666
    site 1:
        -1.10401   -0.08906   -0.16164
        -0.21720   -1.34949    0.14271
        -0.13722    0.11141   -0.97941
    site 2:
        -1.60779    0.52103    0.21701
         0.59883   -1.13449   -0.21637
         0.16256   -0.14165   -0.87219
    site 3:
        -1.27041   -0.09409    0.05551
        -0.04475   -0.75388   -0.03285
        -0.07603    0.06057   -1.78198
    site 4:
        -0.84757    0.00577    0.02257
         0.02671   -1.01680    0.00028
         0.06854   -0.01509   -1.58343
    site 5:
        -1.10401   -0.08906   -0.16164
        -0.21720   -1.34949    0.14271
        -0.13722    0.11141   -0.97941
    site 6:
        -1.52848    0.51141    0.21895
         0.56944   -1.13728   -0.25560
         0.22267   -0.24421   -0.99950
    site 7:
        -1.33703    0.07868   -0.15321
         0.04515   -1.13722    0.32488
        -0.13732    0.28059   -1.00471
    site 8:
        -0.82581   -0.05298   -0.03825
         0.00062   -0.97695    0.11104
        -0.01296    0.10587   -1.42570
    site 9:
        -0.85573   -0.23350   -0.06407
        -0.20627   -1.54051   -0.23086
        -0.05410   -0.21859   -1.08709
    site 10:
        -1.33703    0.07868   -0.15321
         0.04515   -1.13722    0.32488
        -0.13732    0.28059   -1.00471
    site 11:
        -0.85573   -0.23350   -0.06407
        -0.20627   -1.54051   -0.23086
        -0.05410   -0.21859   -1.08709
    site 12:
        -1.27041   -0.09409    0.05551
        -0.04475   -0.75388   -0.03285
        -0.07603    0.06057   -1.78198
    site 13:
        -0.96965   -0.22675    0.02043
        -0.29577   -1.34718    0.12603
         0.01796    0.08712   -0.94543
    site 14:
        -1.52848    0.51141    0.21895
         0.56944   -1.13728   -0.25560
         0.22267   -0.24421   -0.99950
    site 15:
        -0.91321   -0.05158    0.12331
        -0.07088   -0.89713    0.21634
         0.06661    0.21373   -1.47666
    site 16:
        -0.82581   -0.05298   -0.03825
         0.00062   -0.97695    0.11104
        -0.01296    0.10587   -1.42570
    site 17:
        -0.96965   -0.22675    0.02043
        -0.29577   -1.34718    0.12603
         0.01796    0.08712   -0.94543
    site 18:
        -1.60779    0.52103    0.21701
         0.59883   -1.13449   -0.21637
         0.16256   -0.14165   -0.87219
    site 19:
        -1.48252    0.10347   -0.18940
         0.06551   -0.85303    0.12779
        -0.17984    0.11714   -1.04652
    site 20:
        -0.84757    0.00577    0.02257
         0.02671   -1.01680    0.00028
         0.06854   -0.01509   -1.58343
    site 21:
        -0.87240   -0.23446   -0.08805
        -0.20501   -1.66557   -0.20616
        -0.04975   -0.09881   -0.95307
    site 22:
        -1.48252    0.10347   -0.18940
         0.06551   -0.85303    0.12779
        -0.17984    0.11714   -1.04652
    site 23:
        -0.87240   -0.23446   -0.08805
        -0.20501   -1.66557   -0.20616
        -0.04975   -0.09881   -0.95307
    site 24:
         1.84157   -0.25980   -0.03752
        -0.05442    1.72816   -0.05099
         0.03028   -0.15363    1.96276
    site 25:
         1.77302   -0.36230   -0.15553
        -0.19630    1.84890   -0.18472
         0.02885   -0.22488    1.80041
    site 26:
         1.77302   -0.36230   -0.15553
        -0.19630    1.84890   -0.18472
         0.02885   -0.22488    1.80041
    site 27:
         1.84157   -0.25980   -0.03752
        -0.05442    1.72816   -0.05099
         0.03028   -0.15363    1.96276
    site 28:
         1.23409    0.21561    0.03530
         0.17911    1.33363   -0.03791
        -0.13254   -0.05648    1.20178
    site 29:
         1.25361    0.11509    0.00701
         0.08891    1.32856   -0.00835
         0.05260   -0.04495    1.28285
    site 30:
         1.25361    0.11509    0.00701
         0.08891    1.32856   -0.00835
         0.05260   -0.04495    1.28285
    site 31:
         1.23409    0.21561    0.03530
         0.17911    1.33363   -0.03791
        -0.13254   -0.05648    1.20178
    site 32:
         1.34100    0.17132    0.01607
         0.09749    1.34350    0.00340
         0.09500   -0.03122    1.33177
    site 33:
         1.24278   -0.08353    0.04139
        -0.01640    1.42582    0.03378
         0.04284    0.09607    1.47864
    site 34:
         1.24278   -0.08353    0.04139
        -0.01640    1.42582    0.03378
         0.04284    0.09607    1.47864
    site 35:
         1.34100    0.17132    0.01607
         0.09749    1.34350    0.00340
         0.09500   -0.03122    1.33177
    site 36:
         1.61113   -0.13821    0.02459
        -0.06323    1.62443   -0.01484
         0.05899    0.13597    1.83757
    site 37:
         1.61113   -0.13821    0.02459
        -0.06323    1.62443   -0.01484
         0.05899    0.13597    1.83757
    site 38:
         3.26005    0.06589    0.05437
        -0.34250    3.03303    0.25038
        -0.10484    0.11610    3.42358
    site 39:
         3.37475    0.14188    0.15667
        -0.26055    3.32001    0.05445
        -0.02943   -0.07402    3.09629
  Z* charge neutrality: 5.048e-4 e pre-enforcement
```

Its mean ε∞ is 2.9511, and its Born charges differ from the first run's by at most 0.002 e.

The mean of ε∞ is 2.95 ± 0.01. Worked out again, it changes by 0.004 with the field's response from the other k-mesh.

The mean static permittivity is 7.58 ± 0.03. Worked out again, it changes by 0.020 with every frequency raised by 0.03%, as the tests moved the first frozen mode, with its noise added in quadrature; by 0.004 with the field's response from the other k-mesh. In quadrature those give 0.020.

The error bars are numerical, and rounded up. They leave out the functional's own error, which is usually the larger, and all effects of temperature.

### Ordering F1-258 (P1)

#### The electrons' response

A steady field polarises the electrons while the nuclei stay where they are. Density-functional perturbation theory gives that response, local fields included, here in HSE06 in our DFT code, starting from a mesh of 2×2×2 k-points. The cell is the one that was relaxed for the vibrations, in r²SCAN+rVV10 with a Hubbard U of 4.25 eV on Co, and the axes are its Cartesian ones. The gap in this run is 3.06 eV.

It printed the following, with the sites numbered from 0 in the order Cl1, Cl2, Cl3, Cl4, Cl5, Cl6, Cl7, Cl8, Cl9, Cl10, Cl11, Cl12, Cl13, Cl14, Cl15, Cl16, Cl17, Cl18, Cl19, Cl20, Cl21, Cl22, Cl23, Cl24, Co1, Co2, Co3, Co4, Rb1, Rb2, Rb3, Rb4, Cs1, Cs2, Cs3, Cs4, Tl1, Tl2, Tl3, Tl4.

```
  ε∞ (high-frequency dielectric tensor):
        2.893943    -0.013882    -0.004680
       -0.013880     2.962061    -0.016910
       -0.004680    -0.016886     2.982550
  Born effective charges Z* (e; rows j = field, columns β = displacement):
    site 0:
        -1.26404   -0.06775    0.15068
        -0.02031   -0.77087   -0.03313
         0.03680    0.03956   -1.71591
    site 1:
        -0.99788   -0.25571    0.03696
        -0.32154   -1.42401    0.09847
         0.01269    0.05608   -0.93966
    site 2:
        -1.53147    0.51535    0.25242
         0.58018   -1.12057   -0.26213
         0.23748   -0.23123   -0.99906
    site 3:
        -0.99656   -0.05963    0.16849
        -0.08460   -0.88429    0.23036
         0.08066    0.19678   -1.43720
    site 4:
        -0.87144   -0.06998   -0.08681
        -0.03156   -0.97410    0.16498
        -0.03909    0.12450   -1.40187
    site 5:
        -0.98840   -0.23459    0.01350
        -0.30438   -1.41590    0.09228
        -0.00394    0.07149   -0.95813
    site 6:
        -1.55377    0.55132    0.27067
         0.58550   -1.18432   -0.27216
         0.19365   -0.19066   -0.91772
    site 7:
        -1.46536    0.05807   -0.23086
         0.01923   -0.77557    0.10291
        -0.21543    0.09927   -1.05980
    site 8:
        -0.85768    0.02581    0.01036
         0.04779   -1.07921   -0.07492
         0.03364   -0.07448   -1.58579
    site 9:
        -0.84412   -0.24431   -0.11568
        -0.20222   -1.69097   -0.24153
        -0.07322   -0.13370   -0.91265
    site 10:
        -1.44685    0.04125   -0.22587
         0.00052   -0.80675    0.14392
        -0.21550    0.12712   -1.06867
    site 11:
        -0.85224   -0.19176   -0.11024
        -0.15601   -1.63393   -0.20161
        -0.07179   -0.11112   -0.97832
    site 12:
        -0.93859   -0.03096    0.15369
        -0.05502   -0.86070    0.21119
         0.07379    0.19067   -1.49825
    site 13:
        -1.13690   -0.12212   -0.11847
        -0.23213   -1.39083    0.13563
        -0.10403    0.10349   -0.89849
    site 14:
        -1.56088    0.49969    0.21966
         0.56711   -1.14643   -0.24387
         0.16479   -0.16870   -0.89195
    site 15:
        -1.30470   -0.08919    0.12779
        -0.05517   -0.76590   -0.04043
         0.01314    0.02959   -1.70361
    site 16:
        -0.82540    0.05438    0.04328
         0.08093   -1.07065   -0.04174
         0.05583   -0.09731   -1.60413
    site 17:
        -1.12387   -0.12500   -0.13091
        -0.22707   -1.37856    0.12318
        -0.12351    0.09976   -0.93412
    site 18:
        -1.51658    0.48191    0.24217
         0.57380   -1.10889   -0.25578
         0.22956   -0.22022   -0.98714
    site 19:
        -1.28932    0.02392   -0.13751
         0.00191   -1.17366    0.38670
        -0.10296    0.34052   -1.04254
    site 20:
        -0.87182   -0.07607   -0.07775
        -0.03911   -0.95993    0.09369
        -0.00882    0.14659   -1.38962
    site 21:
        -0.84641   -0.20461   -0.06993
        -0.18648   -1.58797   -0.17242
        -0.05089   -0.13768   -1.00623
    site 22:
        -1.30968    0.03771   -0.15178
         0.00857   -1.16733    0.37408
        -0.11840    0.31705   -1.04818
    site 23:
        -0.85232   -0.20129   -0.08486
        -0.16938   -1.52878   -0.15708
        -0.06671   -0.11075   -1.00946
    site 24:
         1.76615   -0.30219   -0.15557
        -0.17349    1.87356   -0.16398
         0.05206   -0.16648    1.79665
    site 25:
         1.87011   -0.20763   -0.08230
        -0.00620    1.70939   -0.02889
         0.04742   -0.14413    1.94059
    site 26:
         1.83129   -0.19408   -0.05734
         0.03109    1.68388    0.01652
         0.08017   -0.10697    1.92740
    site 27:
         1.70542   -0.32001   -0.16225
        -0.16001    1.87333   -0.20685
         0.04563   -0.21004    1.82166
    site 28:
         1.26440    0.21314    0.01634
         0.19074    1.31491   -0.05267
        -0.14640   -0.07092    1.20803
    site 29:
         1.29978    0.13178    0.00605
         0.05936    1.29285    0.02719
         0.08991   -0.02207    1.25593
    site 30:
         1.25566    0.20553    0.02540
         0.17891    1.31491   -0.04498
        -0.13751   -0.06414    1.19916
    site 31:
         1.24113   -0.02731    0.01611
         0.00664    1.36405    0.04643
        -0.00306    0.11808    1.40345
    site 32:
         1.33652    0.13571    0.01754
         0.05987    1.34648    0.01911
         0.09503   -0.02340    1.33584
    site 33:
         1.26229    0.10509    0.00902
         0.05090    1.41282   -0.04612
         0.05859   -0.07804    1.33661
    site 34:
         1.26802    0.10184    0.02164
         0.05411    1.40731   -0.03268
         0.05708   -0.07116    1.34712
    site 35:
         1.27885   -0.02758    0.01496
         0.02057    1.42254    0.03295
        -0.00870    0.08023    1.46869
    site 36:
         1.62992   -0.16804   -0.02095
        -0.09111    1.72670   -0.02362
        -0.02376    0.16457    1.71914
    site 37:
         1.61703   -0.12084   -0.01192
        -0.02807    1.78972   -0.01494
         0.00688    0.18386    1.74217
    site 38:
         3.32425    0.08847    0.18109
        -0.24947    3.32767    0.10721
        -0.02789   -0.04371    3.11322
    site 39:
         3.29547    0.06967    0.03317
        -0.32439    3.03998    0.20476
        -0.12319   -0.01230    3.37284
  Z* charge neutrality: 4.617e-4 e pre-enforcement
```

The principal values of the electronic permittivity ε∞ are 2.891, 2.956 and 2.992, with a mean of 2.946. Their square roots, 1.700, 1.719 and 1.730, are the refractive indices well below the gap and above the vibrations.

The log of the vibrations tells of the spins and the U.

With spin, this code has no perturbation theory for an electric field in r²SCAN, so that is in the hybrid HSE06, without a U, on the same structure and in the same spin order.

#### Born charges

A Born charge Z*(αβ) is the dipole along α that appears for each Å that the atom moves along β, which is also the force along β in a field along α. The charges have to sum to zero over the cell. Our DFT code's raw ones missed that by 0.00046 e, which it took off itself. The printed tensors come to the following in e, for one atom of each site:

| Site | Atoms | Mean | Principal values of the symmetric part |
| --- | --- | --- | --- |
| Cl1 | 1 | -1.250 | -1.73 -1.25 -0.77 |
| Cl2 | 1 | -1.121 | -1.58 -0.93 -0.85 |
| Cl3 | 1 | -1.217 | -2.03 -0.91 -0.72 |
| Cl4 | 1 | -1.106 | -1.55 -0.97 -0.81 |
| Cl5 | 1 | -1.082 | -1.45 -0.97 -0.83 |
| Cl6 | 1 | -1.121 | -1.56 -0.96 -0.85 |
| Cl7 | 1 | -1.219 | -2.06 -0.85 -0.74 |
| Cl8 | 1 | -1.100 | -1.57 -0.99 -0.74 |
| Cl9 | 1 | -1.174 | -1.60 -1.07 -0.85 |
| Cl10 | 1 | -1.149 | -1.79 -0.89 -0.77 |
| Cl11 | 1 | -1.107 | -1.56 -1.02 -0.74 |
| Cl12 | 1 | -1.155 | -1.71 -0.96 -0.79 |
| Cl13 | 1 | -1.099 | -1.58 -0.92 -0.80 |
| Cl14 | 1 | -1.142 | -1.49 -1.14 -0.80 |
| Cl15 | 1 | -1.200 | -1.99 -0.87 -0.74 |
| Cl16 | 1 | -1.258 | -1.72 -1.30 -0.76 |
| Cl17 | 1 | -1.167 | -1.62 -1.08 -0.81 |
| Cl18 | 1 | -1.146 | -1.47 -1.15 -0.81 |
| Cl19 | 1 | -1.204 | -1.99 -0.90 -0.72 |
| Cl20 | 1 | -1.169 | -1.51 -1.27 -0.73 |
| Cl21 | 1 | -1.074 | -1.42 -0.97 -0.83 |
| Cl22 | 1 | -1.147 | -1.68 -0.97 -0.80 |
| Cl23 | 1 | -1.175 | -1.51 -1.27 -0.74 |
| Cl24 | 1 | -1.130 | -1.61 -0.98 -0.80 |
| Co1 | 1 | 1.812 | 1.50 1.84 2.10 |
| Co2 | 1 | 1.840 | 1.63 1.91 1.97 |
| Co3 | 1 | 1.814 | 1.64 1.86 1.94 |
| Co4 | 1 | 1.800 | 1.45 1.83 2.12 |
| Rb1 | 1 | 1.262 | 1.09 1.18 1.52 |
| Rb2 | 1 | 1.283 | 1.19 1.26 1.40 |
| Rb3 | 1 | 1.257 | 1.09 1.18 1.50 |
| Rb4 | 1 | 1.336 | 1.24 1.30 1.47 |
| Cs1 | 1 | 1.340 | 1.23 1.34 1.45 |
| Cs2 | 1 | 1.337 | 1.20 1.34 1.46 |
| Cs3 | 1 | 1.341 | 1.21 1.36 1.45 |
| Cs4 | 1 | 1.390 | 1.28 1.38 1.51 |
| Tl1 | 1 | 1.692 | 1.54 1.68 1.85 |
| Tl2 | 1 | 1.716 | 1.58 1.70 1.87 |
| Tl3 | 1 | 3.255 | 3.08 3.28 3.41 |
| Tl4 | 1 | 3.236 | 2.97 3.29 3.45 |

The mean Born charges are -1.15 on Cl (nominally -1), +1.82 on Co (nominally +3), +1.28 on Rb (nominally +1), +1.35 on Cs (nominally +1) and +2.47 on Tl (nominally +1). A Born charge differs from the ion's own charge because electrons shift along the bonds as their lengths change. The nominal charges are only those assumed for the formula, and needn't be the ions' own.

#### The lattice's part

In a slow field the ions move too, along the modes that were calculated for the vibrations at Γ. A mode with the mass-weighted eigenvector e has the dipole p(α) = Σ Z*(αβ) e(β)/√m, summed over the atoms, and adds 4π(e²/4πε₀) p(α) p(β)/(V ω²) to the permittivity, where e²/4πε₀ = 14.400 eV Å.

For the mode that adds most, at 56 cm⁻¹ (A), |p|² is 0.06018 e²/amu, ω² is 0.01159 eV/Å²/amu and V is 1200.70 Å³. So it adds 4π × 14.400 × 0.06018/(1200.70 × 0.01159) = 0.783 to the trace, or 0.261 to the mean. All the real modes that carry a dipole follow.

| cm⁻¹ | Symmetry | Dipole p (e/√amu) | Δε xx | yy | zz | yz | xz | xy | Mean |
| --- | --- | --- | --- | --- | --- | --- | --- | --- | --- |
| 24.2 | A | -0.0018 0.0161 -0.0054 | 0.000 | 0.018 | 0.002 | -0.006 | 0.001 | -0.002 | 0.007 |
| 26.7 | A | -0.0841 0.0227 0.0358 | 0.407 | 0.030 | 0.074 | 0.047 | -0.173 | -0.110 | 0.170 |
| 28.6 | A | 0.0325 -0.0726 -0.0833 | 0.053 | 0.263 | 0.347 | 0.302 | -0.135 | -0.118 | 0.221 |
| 29.8 | A | 0.0194 -0.0465 -0.0157 | 0.017 | 0.100 | 0.011 | 0.034 | -0.014 | -0.041 | 0.043 |
| 31.2 | A | 0.0037 0.0115 -0.0125 | 0.001 | 0.006 | 0.007 | -0.006 | -0.002 | 0.002 | 0.004 |
| 32.1 | A | 0.0326 0.0015 -0.0036 | 0.042 | 0.000 | 0.001 | 0.000 | -0.005 | 0.002 | 0.014 |
| 34.4 | A | -0.0549 -0.0170 0.1193 | 0.104 | 0.010 | 0.492 | -0.070 | -0.226 | 0.032 | 0.202 |
| 34.8 | A | 0.0498 -0.0491 -0.0631 | 0.084 | 0.082 | 0.135 | 0.105 | -0.107 | -0.083 | 0.100 |
| 35.8 | A | 0.0027 0.0061 -0.0476 | 0.000 | 0.001 | 0.073 | -0.009 | -0.004 | 0.001 | 0.025 |
| 37.2 | A | -0.0030 0.0012 -0.0086 | 0.000 | 0.000 | 0.002 | 0.000 | 0.001 | 0.000 | 0.001 |
| 38.7 | A | -0.0325 0.0278 -0.0424 | 0.029 | 0.021 | 0.049 | -0.032 | 0.038 | -0.025 | 0.033 |
| 40.5 | A | 0.0098 0.0131 -0.0458 | 0.002 | 0.004 | 0.052 | -0.015 | -0.011 | 0.003 | 0.020 |
| 41.0 | A | 0.0679 -0.0199 0.0073 | 0.112 | 0.010 | 0.001 | -0.004 | 0.012 | -0.033 | 0.041 |
| 42.7 | A | 0.0135 -0.0193 -0.0036 | 0.004 | 0.008 | 0.000 | 0.002 | -0.001 | -0.006 | 0.004 |
| 43.6 | A | 0.0286 -0.0219 0.0183 | 0.018 | 0.010 | 0.007 | -0.009 | 0.011 | -0.013 | 0.012 |
| 44.0 | A | -0.0294 -0.0293 0.0776 | 0.018 | 0.018 | 0.128 | -0.048 | -0.048 | 0.018 | 0.055 |
| 45.7 | A | 0.0303 -0.0335 -0.0124 | 0.018 | 0.022 | 0.003 | 0.008 | -0.007 | -0.020 | 0.014 |
| 46.4 | A | -0.0600 0.0499 -0.0130 | 0.069 | 0.048 | 0.003 | -0.012 | 0.015 | -0.057 | 0.040 |
| 47.4 | A | -0.0966 0.0900 -0.0818 | 0.170 | 0.148 | 0.122 | -0.134 | 0.144 | -0.158 | 0.147 |
| 48.9 | A | 0.0763 0.0390 0.0190 | 0.100 | 0.026 | 0.006 | 0.013 | 0.025 | 0.051 | 0.044 |
| 51.5 | A | 0.1713 -0.0756 0.0843 | 0.454 | 0.088 | 0.110 | -0.099 | 0.223 | -0.200 | 0.217 |
| 52.0 | A | 0.0297 0.0451 0.0103 | 0.013 | 0.031 | 0.002 | 0.007 | 0.005 | 0.020 | 0.015 |
| 53.3 | A | -0.0561 -0.0211 -0.0356 | 0.045 | 0.006 | 0.018 | 0.011 | 0.029 | 0.017 | 0.023 |
| 54.0 | A | 0.0115 -0.0121 -0.0127 | 0.002 | 0.002 | 0.002 | 0.002 | -0.002 | -0.002 | 0.002 |
| 54.7 | A | 0.0205 -0.0059 -0.0212 | 0.006 | 0.000 | 0.006 | 0.002 | -0.006 | -0.002 | 0.004 |
| 56.1 | A | -0.2012 0.1010 -0.0975 | 0.526 | 0.133 | 0.124 | -0.128 | 0.255 | -0.264 | 0.261 |
| 56.7 | A | -0.1124 -0.0048 -0.1736 | 0.161 | 0.000 | 0.385 | 0.011 | 0.249 | 0.007 | 0.182 |
| 59.6 | A | 0.1669 0.0569 -0.0179 | 0.321 | 0.037 | 0.004 | -0.012 | -0.035 | 0.109 | 0.121 |
| 60.7 | A | 0.0838 0.0848 0.0258 | 0.078 | 0.080 | 0.007 | 0.024 | 0.024 | 0.079 | 0.055 |
| 63.0 | A | 0.0004 0.0119 0.0263 | 0.000 | 0.001 | 0.007 | 0.003 | 0.000 | 0.000 | 0.003 |
| 63.6 | A | 0.0149 0.1136 0.0153 | 0.002 | 0.131 | 0.002 | 0.018 | 0.002 | 0.017 | 0.045 |
| 64.4 | A | 0.0328 0.0210 0.0353 | 0.011 | 0.004 | 0.012 | 0.007 | 0.011 | 0.007 | 0.009 |
| 65.2 | A | 0.0111 -0.0366 0.0235 | 0.001 | 0.013 | 0.005 | -0.008 | 0.003 | -0.004 | 0.006 |
| 66.6 | A | 0.0369 0.0559 -0.0143 | 0.013 | 0.029 | 0.002 | -0.007 | -0.005 | 0.019 | 0.014 |
| 67.1 | A | -0.0138 0.0780 -0.0002 | 0.002 | 0.055 | 0.000 | 0.000 | 0.000 | -0.010 | 0.019 |
| 69.0 | A | -0.0388 -0.0034 -0.0417 | 0.013 | 0.000 | 0.015 | 0.001 | 0.014 | 0.001 | 0.009 |
| 69.5 | A | 0.0237 0.1262 0.1538 | 0.005 | 0.135 | 0.201 | 0.165 | 0.031 | 0.025 | 0.114 |
| 72.0 | A | -0.0415 -0.0663 -0.0920 | 0.014 | 0.035 | 0.067 | 0.048 | 0.030 | 0.022 | 0.038 |
| 72.7 | A | 0.1105 0.0435 -0.0678 | 0.095 | 0.015 | 0.036 | -0.023 | -0.058 | 0.037 | 0.048 |
| 73.8 | A | 0.0190 -0.0026 -0.0010 | 0.003 | 0.000 | 0.000 | 0.000 | 0.000 | 0.000 | 0.001 |
| 74.4 | A | -0.0178 0.0732 0.0831 | 0.002 | 0.040 | 0.051 | 0.045 | -0.011 | -0.010 | 0.031 |
| 76.4 | A | 0.0257 -0.0653 0.0440 | 0.005 | 0.030 | 0.014 | -0.020 | 0.008 | -0.012 | 0.016 |
| 77.5 | A | -0.0271 -0.0017 -0.0111 | 0.005 | 0.000 | 0.001 | 0.000 | 0.002 | 0.000 | 0.002 |
| 81.4 | A | 0.0241 -0.0237 0.0639 | 0.004 | 0.003 | 0.025 | -0.009 | 0.010 | -0.004 | 0.011 |
| 82.4 | A | -0.0990 -0.2148 0.1857 | 0.059 | 0.279 | 0.208 | -0.241 | -0.111 | 0.128 | 0.182 |
| 83.5 | A | -0.1251 0.0823 0.0525 | 0.092 | 0.040 | 0.016 | 0.025 | -0.039 | -0.060 | 0.049 |
| 84.3 | A | 0.1290 -0.0123 -0.0882 | 0.096 | 0.001 | 0.045 | 0.006 | -0.066 | -0.009 | 0.047 |
| 85.7 | A | -0.2061 0.0600 0.2064 | 0.237 | 0.020 | 0.238 | 0.069 | -0.237 | -0.069 | 0.165 |
| 86.9 | A | -0.0887 0.0360 0.1123 | 0.043 | 0.007 | 0.069 | 0.022 | -0.054 | -0.017 | 0.039 |
| 86.9 | A | 0.0624 -0.0748 0.0048 | 0.021 | 0.030 | 0.000 | -0.002 | 0.002 | -0.025 | 0.017 |
| 88.4 | A | 0.0300 -0.0822 -0.0568 | 0.005 | 0.035 | 0.017 | 0.024 | -0.009 | -0.013 | 0.019 |
| 90.5 | A | -0.0029 -0.0044 -0.0201 | 0.000 | 0.000 | 0.002 | 0.000 | 0.000 | 0.000 | 0.001 |
| 92.4 | A | 0.0262 0.0132 -0.0242 | 0.003 | 0.001 | 0.003 | -0.002 | -0.003 | 0.002 | 0.002 |
| 94.1 | A | -0.0196 -0.0030 -0.0689 | 0.002 | 0.000 | 0.022 | 0.001 | 0.006 | 0.000 | 0.008 |
| 94.4 | A | -0.0685 0.0607 0.0313 | 0.022 | 0.017 | 0.005 | 0.009 | -0.010 | -0.019 | 0.014 |
| 96.0 | A | -0.0238 -0.0538 0.1142 | 0.003 | 0.013 | 0.058 | -0.027 | -0.012 | 0.006 | 0.024 |
| 96.7 | A | -0.1088 0.1162 0.0209 | 0.052 | 0.059 | 0.002 | 0.011 | -0.010 | -0.055 | 0.038 |
| 97.0 | A | -0.1024 0.1409 0.1666 | 0.046 | 0.086 | 0.121 | 0.102 | -0.074 | -0.063 | 0.084 |
| 99.3 | A | -0.0143 -0.0260 0.1068 | 0.001 | 0.003 | 0.047 | -0.012 | -0.006 | 0.002 | 0.017 |
| 101.2 | A | 0.0760 -0.0299 -0.1186 | 0.023 | 0.004 | 0.056 | 0.014 | -0.036 | -0.009 | 0.028 |
| 102.0 | A | -0.0015 0.0246 -0.0780 | 0.000 | 0.002 | 0.024 | -0.008 | 0.000 | 0.000 | 0.009 |
| 104.0 | A | -0.0910 0.0925 -0.0152 | 0.031 | 0.032 | 0.001 | -0.005 | 0.005 | -0.032 | 0.022 |
| 105.6 | A | -0.0360 0.0508 0.0368 | 0.005 | 0.009 | 0.005 | 0.007 | -0.005 | -0.007 | 0.006 |
| 108.1 | A | -0.0026 -0.0068 -0.0189 | 0.000 | 0.000 | 0.001 | 0.000 | 0.000 | 0.000 | 0.000 |
| 111.0 | A | 0.0469 0.1008 -0.0404 | 0.007 | 0.034 | 0.005 | -0.014 | -0.006 | 0.016 | 0.016 |
| 112.2 | A | -0.1929 0.1664 0.2099 | 0.121 | 0.090 | 0.143 | 0.114 | -0.132 | -0.104 | 0.118 |
| 115.8 | A | 0.0587 -0.1359 0.0421 | 0.011 | 0.056 | 0.005 | -0.017 | 0.008 | -0.024 | 0.024 |
| 118.2 | A | 0.2273 -0.1587 0.0725 | 0.151 | 0.074 | 0.015 | -0.034 | 0.048 | -0.106 | 0.080 |
| 119.3 | A | -0.2598 0.2222 0.0244 | 0.194 | 0.142 | 0.002 | 0.016 | -0.018 | -0.166 | 0.113 |
| 120.0 | A | -0.1588 0.1561 -0.1887 | 0.072 | 0.069 | 0.101 | -0.084 | 0.085 | -0.071 | 0.081 |
| 121.9 | A | -0.0940 0.1922 -0.2217 | 0.024 | 0.102 | 0.136 | -0.118 | 0.057 | -0.050 | 0.087 |
| 125.7 | A | -0.1502 0.0193 -0.1063 | 0.059 | 0.001 | 0.029 | -0.005 | 0.041 | -0.008 | 0.030 |
| 127.4 | A | 0.1202 -0.0216 0.0622 | 0.037 | 0.001 | 0.010 | -0.003 | 0.019 | -0.007 | 0.016 |
| 128.0 | A | 0.0193 -0.0979 -0.0236 | 0.001 | 0.024 | 0.001 | 0.006 | -0.001 | -0.005 | 0.009 |
| 129.8 | A | 0.0064 0.0229 0.0690 | 0.000 | 0.001 | 0.012 | 0.004 | 0.001 | 0.000 | 0.004 |
| 130.5 | A | -0.0763 -0.1444 -0.1922 | 0.014 | 0.050 | 0.089 | 0.067 | 0.035 | 0.027 | 0.051 |
| 132.6 | A | 0.0165 -0.2386 -0.1722 | 0.001 | 0.133 | 0.069 | 0.096 | -0.007 | -0.009 | 0.068 |
| 135.7 | A | 0.0223 -0.0295 0.0464 | 0.001 | 0.002 | 0.005 | -0.003 | 0.002 | -0.001 | 0.003 |
| 137.4 | A | -0.0175 -0.1709 0.2515 | 0.001 | 0.063 | 0.137 | -0.093 | -0.010 | 0.006 | 0.067 |
| 138.3 | A | -0.0957 -0.1202 -0.0561 | 0.020 | 0.031 | 0.007 | 0.014 | 0.012 | 0.025 | 0.019 |
| 139.5 | A | 0.0194 0.0779 0.0516 | 0.001 | 0.013 | 0.006 | 0.008 | 0.002 | 0.003 | 0.006 |
| 141.3 | A | 0.2162 0.1314 -0.0404 | 0.096 | 0.035 | 0.003 | -0.011 | -0.018 | 0.058 | 0.045 |
| 141.5 | A | -0.2695 -0.2217 -0.0130 | 0.149 | 0.101 | 0.000 | 0.006 | 0.007 | 0.122 | 0.083 |
| 146.2 | A | 0.1056 0.0123 -0.0300 | 0.021 | 0.000 | 0.002 | -0.001 | -0.006 | 0.002 | 0.008 |
| 147.3 | A | 0.0061 0.0430 -0.0128 | 0.000 | 0.004 | 0.000 | -0.001 | 0.000 | 0.000 | 0.001 |
| 148.5 | A | 0.0590 0.0965 -0.1272 | 0.006 | 0.017 | 0.030 | -0.023 | -0.014 | 0.011 | 0.018 |
| 150.0 | A | 0.0901 0.0986 -0.0595 | 0.015 | 0.018 | 0.006 | -0.011 | -0.010 | 0.016 | 0.013 |
| 150.5 | A | -0.0425 -0.1057 0.1512 | 0.003 | 0.020 | 0.041 | -0.029 | -0.012 | 0.008 | 0.022 |
| 152.8 | A | -0.0481 -0.0015 -0.0150 | 0.004 | 0.000 | 0.000 | 0.000 | 0.001 | 0.000 | 0.001 |
| 154.6 | A | 0.1780 0.0251 0.0641 | 0.054 | 0.001 | 0.007 | 0.003 | 0.020 | 0.008 | 0.021 |
| 156.1 | A | 0.1921 0.0732 0.0532 | 0.062 | 0.009 | 0.005 | 0.007 | 0.017 | 0.024 | 0.025 |
| 159.4 | A | 0.0191 0.0093 0.0320 | 0.001 | 0.000 | 0.002 | 0.000 | 0.001 | 0.000 | 0.001 |
| 162.2 | A | 0.2197 0.0130 0.1094 | 0.075 | 0.000 | 0.019 | 0.002 | 0.037 | 0.004 | 0.031 |
| 187.9 | A | -0.0173 0.0136 -0.0083 | 0.000 | 0.000 | 0.000 | 0.000 | 0.000 | 0.000 | 0.000 |
| 193.5 | A | 0.0006 -0.0053 0.0121 | 0.000 | 0.000 | 0.000 | 0.000 | 0.000 | 0.000 | 0.000 |
| 243.0 | A | 0.0755 0.1631 0.0038 | 0.004 | 0.018 | 0.000 | 0.000 | 0.000 | 0.009 | 0.007 |
| 245.4 | A | 0.0309 0.0747 0.0118 | 0.001 | 0.004 | 0.000 | 0.001 | 0.000 | 0.002 | 0.002 |
| 247.8 | A | 0.0639 0.3927 0.0898 | 0.003 | 0.103 | 0.005 | 0.024 | 0.004 | 0.017 | 0.037 |
| 254.4 | A | 0.0485 0.2051 -0.3231 | 0.001 | 0.027 | 0.066 | -0.042 | -0.010 | 0.006 | 0.031 |
| 261.8 | A | 0.0172 0.3922 0.2908 | 0.000 | 0.092 | 0.051 | 0.068 | 0.003 | 0.004 | 0.048 |
| 263.5 | A | 0.0542 -0.0088 0.3425 | 0.002 | 0.000 | 0.069 | -0.002 | 0.011 | 0.000 | 0.024 |
| 267.0 | A | -0.2938 0.2565 0.3180 | 0.050 | 0.038 | 0.058 | 0.047 | -0.054 | -0.043 | 0.049 |
| 270.9 | A | 0.1819 -0.0315 -0.1536 | 0.018 | 0.001 | 0.013 | 0.003 | -0.016 | -0.003 | 0.011 |
| 279.1 | A | 0.0552 -0.0277 -0.0625 | 0.002 | 0.000 | 0.002 | 0.001 | -0.002 | -0.001 | 0.001 |
| 280.3 | A | -0.0289 -0.1059 -0.2113 | 0.000 | 0.006 | 0.023 | 0.012 | 0.003 | 0.002 | 0.010 |
| 281.5 | A | 0.0768 -0.0238 0.0230 | 0.003 | 0.000 | 0.000 | 0.000 | 0.001 | -0.001 | 0.001 |
| 284.4 | A | -0.0349 0.0067 0.0541 | 0.001 | 0.000 | 0.001 | 0.000 | -0.001 | 0.000 | 0.001 |
| 288.3 | A | 0.0104 -0.2823 -0.2510 | 0.000 | 0.039 | 0.031 | 0.035 | -0.001 | -0.001 | 0.023 |
| 293.7 | A | -0.0220 0.0615 0.0499 | 0.000 | 0.002 | 0.001 | 0.001 | -0.001 | -0.001 | 0.001 |
| 308.4 | A | 0.0604 -0.4202 0.3556 | 0.002 | 0.076 | 0.054 | -0.064 | 0.009 | -0.011 | 0.044 |
| 313.1 | A | 0.0659 -0.0720 0.0422 | 0.002 | 0.002 | 0.001 | -0.001 | 0.001 | -0.002 | 0.002 |
| 319.3 | A | 0.1504 0.3182 -0.2931 | 0.009 | 0.041 | 0.035 | -0.037 | -0.018 | 0.019 | 0.028 |
| 322.4 | A | -0.3699 0.0806 -0.1594 | 0.054 | 0.003 | 0.010 | -0.005 | 0.023 | -0.012 | 0.022 |
| 326.6 | A | 0.2282 -0.0371 0.0769 | 0.020 | 0.001 | 0.002 | -0.001 | 0.007 | -0.003 | 0.008 |
| 330.6 | A | 0.0961 -0.0509 0.0742 | 0.003 | 0.001 | 0.002 | -0.001 | 0.003 | -0.002 | 0.002 |
| 333.5 | A | -0.4933 -0.1572 -0.0155 | 0.090 | 0.009 | 0.000 | 0.001 | 0.003 | 0.029 | 0.033 |
| 337.3 | A | -0.0052 -0.0024 0.0319 | 0.000 | 0.000 | 0.000 | 0.000 | 0.000 | 0.000 | 0.000 |

With ε∞, the static permittivity is:

```
 8.127  -1.172  -0.242
-1.172   6.851   0.113
-0.242   0.113   7.849
```

Its principal values are 6.15, 7.78 and 8.89, with a mean of 7.61, of which the lattice gives 61%. It is the value at fixed cell shape, harmonic and at 0 K.

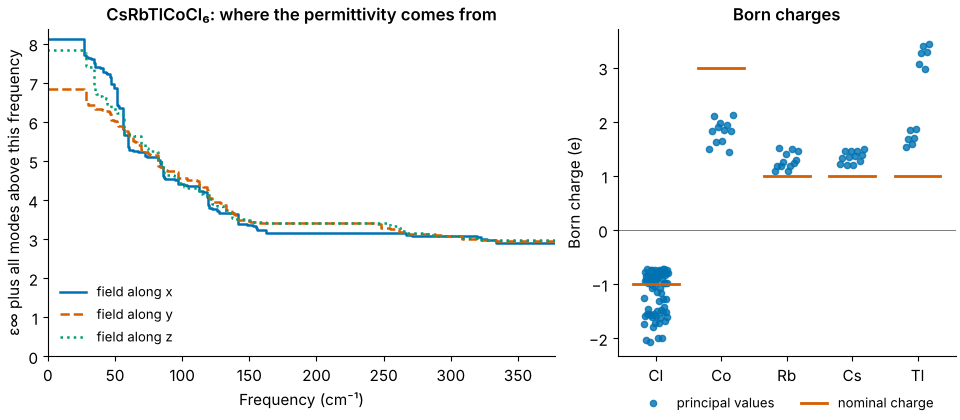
Left: the diagonal entries of the permittivity of ordering F1-258 (P1), as ε∞ plus what each real polar mode adds, summed from the highest mode down, so that they reach the static values at zero frequency. Right: the three principal values of the Born charge of each site, by element.

#### Longitudinal modes

A long longitudinal wave of polarisation carries its own field, which stiffens it. For a wave along the unit vector q, the dynamical matrix gains 4π(e²/4πε₀) (q·p)(q·p)′/(V q·ε∞·q) between any two polar modes. The table has the polar modes' frequencies in cm⁻¹, in order, without that field and for waves along each axis. A row needn't be one mode throughout, since the field mixes them.

| No field | q along x | q along y | q along z |
| --- | --- | --- | --- |
| 24.2 | 24.2 | 24.2 | 24.2 |
| 26.7 | 27.3 | 26.8 | 26.8 |
| 28.6 | 28.8 | 29.1 | 29.1 |
| 29.8 | 29.9 | 30.1 | 29.9 |
| 31.2 | 31.2 | 31.2 | 31.2 |
| 32.1 | 32.2 | 32.1 | 32.1 |
| 34.4 | 34.5 | 34.4 | 34.7 |
| 34.8 | 35.0 | 35.0 | 35.5 |
| 35.8 | 35.8 | 35.8 | 36.3 |
| 37.2 | 37.2 | 37.2 | 37.2 |
| 38.7 | 38.8 | 38.8 | 38.9 |
| 40.5 | 40.5 | 40.5 | 40.7 |
| 41.0 | 41.2 | 41.0 | 41.0 |
| 42.7 | 42.7 | 42.7 | 42.7 |
| 43.6 | 43.6 | 43.6 | 43.6 |
| 44.0 | 44.0 | 44.0 | 44.3 |
| 45.7 | 45.7 | 45.7 | 45.7 |
| 46.4 | 46.5 | 46.5 | 46.4 |
| 47.4 | 47.7 | 47.9 | 47.8 |
| 48.9 | 49.1 | 49.1 | 49.0 |
| 51.5 | 51.9 | 51.7 | 51.8 |
| 52.0 | 52.5 | 52.2 | 52.0 |
| 53.3 | 53.5 | 53.3 | 53.3 |
| 54.0 | 54.0 | 54.0 | 54.0 |
| 54.7 | 54.7 | 54.7 | 54.7 |
| 56.1 | 56.5 | 56.6 | 56.2 |
| 56.7 | 58.1 | 56.7 | 58.7 |
| 59.6 | 60.5 | 59.8 | 59.7 |
| 60.7 | 63.0 | 61.1 | 60.8 |
| 63.0 | 63.3 | 63.0 | 63.0 |
| 63.6 | 63.7 | 64.1 | 63.6 |
| 64.4 | 64.7 | 64.5 | 64.5 |
| 65.2 | 65.2 | 65.3 | 65.2 |
| 66.6 | 66.8 | 66.7 | 66.7 |
| 67.1 | 67.1 | 67.4 | 67.1 |
| 69.0 | 69.1 | 69.0 | 69.0 |
| 69.5 | 69.5 | 70.3 | 70.3 |
| 72.0 | 72.0 | 72.2 | 72.3 |
| 72.7 | 73.4 | 72.8 | 73.0 |
| 73.8 | 73.9 | 73.8 | 73.8 |
| 74.4 | 74.4 | 74.7 | 74.8 |
| 76.4 | 76.4 | 76.6 | 76.5 |
| 77.5 | 77.5 | 77.5 | 77.5 |
| 81.4 | 81.4 | 81.4 | 81.5 |
| 82.4 | 82.5 | 83.3 | 83.1 |
| 83.5 | 83.7 | 84.3 | 83.6 |
| 84.3 | 84.7 | 84.6 | 84.5 |
| 85.7 | 86.6 | 85.9 | 86.5 |
| 86.9 | 86.9 | 86.9 | 86.9 |
| 86.9 | 88.3 | 87.3 | 88.1 |
| 88.4 | 89.7 | 88.9 | 89.5 |
| 90.5 | 90.5 | 90.5 | 90.5 |
| 92.4 | 92.4 | 92.4 | 92.4 |
| 94.1 | 94.1 | 94.1 | 94.3 |
| 94.4 | 94.6 | 94.5 | 94.5 |
| 96.0 | 96.0 | 96.1 | 96.3 |
| 96.7 | 96.9 | 96.8 | 96.7 |
| 97.0 | 98.1 | 98.4 | 98.2 |
| 99.3 | 99.3 | 99.4 | 100.0 |
| 101.2 | 101.5 | 101.2 | 101.7 |
| 102.0 | 102.0 | 102.0 | 103.1 |
| 104.0 | 104.3 | 104.3 | 104.0 |
| 105.6 | 105.7 | 105.7 | 105.7 |
| 108.1 | 108.1 | 108.1 | 108.1 |
| 111.0 | 111.1 | 111.2 | 111.0 |
| 112.2 | 113.1 | 112.9 | 113.8 |
| 115.8 | 115.9 | 116.2 | 115.9 |
| 118.2 | 118.6 | 118.5 | 118.3 |
| 119.3 | 119.8 | 119.8 | 119.3 |
| 120.0 | 121.6 | 121.0 | 120.6 |
| 121.9 | 123.9 | 124.7 | 124.1 |
| 125.7 | 126.7 | 125.8 | 126.3 |
| 127.4 | 128.0 | 127.4 | 127.6 |
| 128.0 | 129.3 | 128.3 | 128.0 |
| 129.8 | 129.8 | 129.8 | 129.8 |
| 130.5 | 131.3 | 130.9 | 131.5 |
| 132.6 | 132.6 | 134.7 | 134.2 |
| 135.7 | 135.7 | 135.7 | 135.7 |
| 137.4 | 137.4 | 137.9 | 138.2 |
| 138.3 | 138.4 | 139.0 | 139.4 |
| 139.5 | 139.5 | 139.8 | 141.2 |
| 141.3 | 141.4 | 141.3 | 141.5 |
| 141.5 | 145.4 | 146.2 | 143.4 |
| 146.2 | 147.3 | 146.5 | 146.3 |
| 147.3 | 147.7 | 147.5 | 147.3 |
| 148.5 | 148.8 | 149.1 | 149.1 |
| 150.0 | 150.4 | 150.3 | 150.1 |
| 150.5 | 151.0 | 152.8 | 152.8 |
| 152.8 | 152.9 | 154.0 | 153.4 |
| 154.6 | 155.3 | 154.8 | 155.3 |
| 156.1 | 159.1 | 157.6 | 156.8 |
| 159.4 | 159.5 | 159.4 | 159.5 |
| 162.2 | 170.4 | 162.3 | 163.5 |
| 187.9 | 188.0 | 188.0 | 188.0 |
| 193.5 | 193.5 | 193.5 | 193.5 |
| 243.0 | 243.1 | 243.3 | 243.0 |
| 245.4 | 245.4 | 245.4 | 245.4 |
| 247.8 | 247.9 | 250.4 | 247.9 |
| 254.4 | 254.5 | 255.4 | 255.8 |
| 261.8 | 261.8 | 263.5 | 262.3 |
| 263.5 | 263.5 | 264.6 | 265.2 |
| 267.0 | 268.7 | 270.5 | 269.9 |
| 270.9 | 272.3 | 271.2 | 273.4 |
| 279.1 | 279.2 | 279.1 | 279.2 |
| 280.3 | 280.4 | 280.7 | 281.5 |
| 281.5 | 281.7 | 281.5 | 282.0 |
| 284.4 | 284.4 | 284.4 | 284.5 |
| 288.3 | 288.3 | 290.6 | 290.7 |
| 293.7 | 293.7 | 293.8 | 293.8 |
| 308.4 | 308.5 | 312.1 | 311.5 |
| 313.1 | 313.2 | 313.5 | 313.2 |
| 319.3 | 319.5 | 322.1 | 321.3 |
| 322.4 | 324.2 | 324.3 | 324.7 |
| 326.6 | 327.6 | 326.7 | 327.2 |
| 330.6 | 330.7 | 330.7 | 331.0 |
| 333.5 | 337.3 | 334.8 | 333.5 |
| 337.3 | 342.3 | 337.3 | 337.3 |

The Lyddane–Sachs–Teller relation checks the bookkeeping: the product of the squared frequencies with the field, over that without it, has to equal ε(0)/ε∞ along q. Along x the product is 2.808, and 8.127/2.894 = 2.808. Along y the product is 2.313, and 6.851/2.962 = 2.313. Along z the product is 2.632, and 7.849/2.983 = 2.632.

Over all directions the highest polar vibration reaches 343 cm⁻¹, against 337 without the field.

#### Error bars

The response was calculated again on the same structure on a mesh of 3×2×2, to see how much rests on the k-points. That run printed:

```
  ε∞ (high-frequency dielectric tensor):
        2.897093    -0.013659    -0.004476
       -0.013657     2.963428    -0.016416
       -0.004476    -0.016392     2.983153
  Born effective charges Z* (e; rows j = field, columns β = displacement):
    site 0:
        -1.26405   -0.06770    0.15070
        -0.02040   -0.77083   -0.03312
         0.03673    0.03958   -1.71590
    site 1:
        -0.99785   -0.25560    0.03692
        -0.32156   -1.42404    0.09848
         0.01269    0.05607   -0.93968
    site 2:
        -1.53129    0.51499    0.25224
         0.58004   -1.12041   -0.26211
         0.23744   -0.23118   -0.99908
    site 3:
        -0.99658   -0.05963    0.16851
        -0.08459   -0.88430    0.23040
         0.08065    0.19677   -1.43720
    site 4:
        -0.87150   -0.07008   -0.08688
        -0.03151   -0.97425    0.16501
        -0.03914    0.12442   -1.40180
    site 5:
        -0.98841   -0.23448    0.01345
        -0.30439   -1.41594    0.09228
        -0.00394    0.07148   -0.95816
    site 6:
        -1.55359    0.55101    0.27057
         0.58546   -1.18428   -0.27217
         0.19366   -0.19067   -0.91774
    site 7:
        -1.46527    0.05825   -0.23076
         0.01916   -0.77558    0.10289
        -0.21547    0.09926   -1.05985
    site 8:
        -0.85789    0.02570    0.01015
         0.04791   -1.07943   -0.07522
         0.03364   -0.07458   -1.58594
    site 9:
        -0.84413   -0.24417   -0.11565
        -0.20211   -1.69052   -0.24156
        -0.07318   -0.13334   -0.91263
    site 10:
        -1.44673    0.04141   -0.22578
         0.00046   -0.80676    0.14389
        -0.21553    0.12711   -1.06872
    site 11:
        -0.85221   -0.19176   -0.11028
        -0.15590   -1.63359   -0.20159
        -0.07176   -0.11088   -0.97828
    site 12:
        -0.93860   -0.03095    0.15374
        -0.05502   -0.86072    0.21125
         0.07378    0.19066   -1.49824
    site 13:
        -1.13675   -0.12200   -0.11855
        -0.23209   -1.39084    0.13568
        -0.10399    0.10349   -0.89848
    site 14:
        -1.56073    0.49940    0.21955
         0.56703   -1.14637   -0.24386
         0.16477   -0.16870   -0.89196
    site 15:
        -1.30460   -0.08911    0.12778
        -0.05523   -0.76585   -0.04045
         0.01309    0.02961   -1.70361
    site 16:
        -0.82551    0.05431    0.04314
         0.08108   -1.07083   -0.04188
         0.05586   -0.09740   -1.60418
    site 17:
        -1.12378   -0.12482   -0.13096
        -0.22704   -1.37859    0.12323
        -0.12348    0.09975   -0.93411
    site 18:
        -1.51647    0.48157    0.24199
         0.57370   -1.10873   -0.25575
         0.22953   -0.22017   -0.98717
    site 19:
        -1.28922    0.02404   -0.13741
         0.00187   -1.17375    0.38677
        -0.10300    0.34046   -1.04249
    site 20:
        -0.87190   -0.07615   -0.07792
        -0.03904   -0.96009    0.09351
        -0.00884    0.14650   -1.38971
    site 21:
        -0.84632   -0.20477   -0.07001
        -0.18633   -1.58789   -0.17249
        -0.05082   -0.13761   -1.00626
    site 22:
        -1.30956    0.03789   -0.15167
         0.00853   -1.16744    0.37414
        -0.11843    0.31697   -1.04814
    site 23:
        -0.85221   -0.20136   -0.08494
        -0.16925   -1.52880   -0.15716
        -0.06664   -0.11074   -1.00950
    site 24:
         1.76577   -0.30220   -0.15559
        -0.17349    1.87359   -0.16402
         0.05206   -0.16645    1.79665
    site 25:
         1.86980   -0.20761   -0.08212
        -0.00609    1.70931   -0.02886
         0.04748   -0.14416    1.94065
    site 26:
         1.83101   -0.19410   -0.05716
         0.03120    1.68381    0.01659
         0.08023   -0.10699    1.92749
    site 27:
         1.70509   -0.31994   -0.16229
        -0.16002    1.87335   -0.20693
         0.04563   -0.21002    1.82162
    site 28:
         1.26446    0.21330    0.01643
         0.19077    1.31493   -0.05268
        -0.14638   -0.07090    1.20803
    site 29:
         1.29983    0.13188    0.00606
         0.05933    1.29285    0.02721
         0.08990   -0.02208    1.25594
    site 30:
         1.25570    0.20570    0.02549
         0.17893    1.31493   -0.04498
        -0.13750   -0.06413    1.19916
    site 31:
         1.24114   -0.02743    0.01611
         0.00663    1.36407    0.04643
        -0.00306    0.11809    1.40345
    site 32:
         1.33655    0.13580    0.01756
         0.05984    1.34649    0.01914
         0.09501   -0.02339    1.33585
    site 33:
         1.26233    0.10514    0.00905
         0.05090    1.41287   -0.04614
         0.05859   -0.07800    1.33660
    site 34:
         1.26806    0.10188    0.02168
         0.05411    1.40736   -0.03269
         0.05708   -0.07113    1.34712
    site 35:
         1.27888   -0.02768    0.01496
         0.02055    1.42258    0.03294
        -0.00870    0.08024    1.46868
    site 36:
         1.63002   -0.16827   -0.02099
        -0.09112    1.72662   -0.02367
        -0.02375    0.16450    1.71909
    site 37:
         1.61714   -0.12116   -0.01194
        -0.02807    1.78962   -0.01493
         0.00689    0.18377    1.74215
    site 38:
         3.32405    0.08869    0.18129
        -0.24963    3.32763    0.10727
        -0.02788   -0.04380    3.11323
    site 39:
         3.29531    0.07001    0.03355
        -0.32461    3.03986    0.20517
        -0.12323   -0.01241    3.37311
  Z* charge neutrality: 4.664e-4 e pre-enforcement
```

Its mean ε∞ is 2.9479, and its Born charges differ from the first run's by at most 0.001 e.

The mean of ε∞ is 2.95 ± 0.01. Worked out again, it changes by 0.002 with the field's response from the other k-mesh.

The mean static permittivity is 7.61 ± 0.04. Worked out again, it changes by 0.037 with every frequency raised by 0.20%, as the tests moved the first frozen mode, with its noise added in quadrature; by 0.002 with the field's response from the other k-mesh. In quadrature those give 0.037.

The error bars are numerical, and rounded up. They leave out the functional's own error, which is usually the larger, and all effects of temperature.

Weighted over these orderings, which stand for 93% of the polymorph, the mean of ε∞ is 2.95 ± 0.01, with a spread among them of 0.01, and that of the static permittivity is 7.7 ± 0.1, with a spread among them of 0.1.

```
Our DFT code, HSE06 with spin, ε∞ and the Born charges: 40 atoms (P1 at rest), 2×2×2 k-points, 500 eV, 5.5 min on one NVIDIA GB200 GPU
Our DFT code, HSE06 with spin, ε∞ and the Born charges on the finer mesh: 40 atoms (P1 at rest), 3×3×3 k-points, 500 eV, 15.9 min on one NVIDIA GB200 GPU
Our DFT code, HSE06 with spin, ε∞ and the Born charges: 40 atoms (P-1 at rest), 2×2×2 k-points, 500 eV, 8.2 min on one NVIDIA H100 GPU
Our DFT code, HSE06 with spin, ε∞ and the Born charges on the finer mesh: 40 atoms (P-1 at rest), 3×3×3 k-points, 500 eV, 23.3 min on one NVIDIA H100 GPU
Our DFT code, HSE06 with spin, ε∞ and the Born charges: 40 atoms (P1 at rest), 2×2×2 k-points, 500 eV, 5.4 min on one NVIDIA GB200 GPU
Our DFT code, HSE06 with spin, ε∞ and the Born charges on the finer mesh: 40 atoms (P1 at rest), 3×2×2 k-points, 500 eV, 6.6 min on one NVIDIA GB200 GPU
```

### Limits

The static value is harmonic, at 0 K and fixed cell shape, and leaves out any conduction by ions or electrons.

## Infrared spectrum and reflectivity: polymorph F1 of CsRbTlCoCl6

Polymorph F1 of CsRbTlCoCl6 has several orderings, and each that is calculated stands for those nearest to it. At 300 K, ordering F1-64 (P1) stands for 39%, ordering F1-1 (P-1) stands for 28% and ordering F1-258 (P1) stands for 26% of the polymorph. Orderings that stand for the other 7% weren't taken further.

### Ordering F1-64 (P1)

#### The lines

A vibration absorbs infrared light if it moves charge. Its dipole p is the sum over the atoms of the Born charge times the mass-weighted eigenvector over the root of the mass. The modes are from r²SCAN+rVV10 with a Hubbard U of 4.25 eV on Co and the Born charges from HSE06, both in our DFT code. A line's strength, averaged over directions, is 974.88 |p|² in km/mol of cells, with p in e/√amu. For the strongest, at 308 cm⁻¹ (A), that is 974.88 × 0.32934 = 321.1 km/mol, or 80.3 for each of the cell's 4 formula units.

The log of the vibrations tells of the spins and the U.

| cm⁻¹ | µm | Symmetry | Strength (km/mol per formula unit) | Share of all (%) | Share along x, y, z (%) | Kinetic energy and motion |
| --- | --- | --- | --- | --- | --- | --- |
| 23.7 | 421.1 | A | 3.61 | 0.3 | 6 40 53 | Tl 80% |
| 25.2 | 396.4 | A | 0.955 | 0.1 | 2 1 96 | Tl 76% |
| 29.6 | 337.3 | A | 0.553 | 0.0 | 87 0 13 | Tl 80% |
| 31.1 | 321.7 | A | 0.275 | 0.0 | 72 2 26 | Cl 32%, Cs 27%, Rb 18% |
| 32.7 | 306.0 | A | 1.87 | 0.2 | 9 55 37 | Tl 70% |
| 34.0 | 294.3 | A | 1.17 | 0.1 | 9 42 50 | Tl 60%, Cs 18% |
| 35.1 | 284.9 | A | 1.99 | 0.2 | 78 8 14 | Cs 35%, Tl 30%, Cl 22% |
| 35.9 | 278.2 | A | 1.87 | 0.2 | 3 6 92 | Tl 57%, Cl 19% |
| 38.8 | 257.4 | A | 0.246 | 0.0 | 0 91 9 | Cs 33%, Tl 28%, Cl 21% |
| 39.5 | 252.9 | A | 2.03 | 0.2 | 58 7 35 | Tl 36%, Cl 24%, Cs 18% |
| 40.4 | 247.5 | A | 0.389 | 0.0 | 9 56 36 | Cs 41%, Tl 30%, Cl 20% |
| 40.8 | 244.9 | A | 0.747 | 0.1 | 90 4 6 | Cs 38%, Tl 26%, Cl 17% |
| 42.8 | 233.7 | A | 2.14 | 0.2 | 98 0 2 | Cs 28%, Rb 23%, Cl 22% |
| 44.2 | 226.3 | A | 1.08 | 0.1 | 89 8 3 | Rb 35%, Cs 31%, Cl 18% |
| 45.0 | 222.4 | A | 2.71 | 0.2 | 17 51 32 | Tl 31%, Cl 25%, Rb 22% |
| 45.6 | 219.1 | A | 2.20 | 0.2 | 6 65 29 | Cs 45%, Tl 18%, Cl 18% |
| 46.6 | 214.4 | A | 0.715 | 0.1 | 3 70 27 | Rb 31%, Cs 31%, Cl 23% |
| 47.5 | 210.5 | A | 0.979 | 0.1 | 1 4 95 | Cs 36%, Cl 24%, Rb 20% |
| 49.3 | 203.0 | A | 2.01 | 0.2 | 78 8 14 | Rb 39%, Cs 25%, Cl 19% |
| 50.9 | 196.6 | A | 0.247 | 0.0 | 52 42 6 | Rb 36%, Cs 28%, Cl 27% |
| 53.3 | 187.5 | A | 0.961 | 0.1 | 5 43 52 | Cl 33%, Rb 27%, Cs 25% |
| 53.7 | 186.1 | A | 0.931 | 0.1 | 73 0 27 | Cs 31%, Rb 27%, Cl 26% |
| 55.8 | 179.1 | A | 0.505 | 0.0 | 0 25 75 | Rb 40%, Cl 23%, Cs 23% |
| 56.3 | 177.7 | A | 6.32 | 0.6 | 37 60 3 | Cl 31%, Cs 30%, Tl 17% |
| 57.9 | 172.9 | A | 5.14 | 0.5 | 47 49 4 | Cl 39%, Rb 25%, Cs 16% |
| 58.3 | 171.6 | A | 8.68 | 0.8 | 0 12 88 | Cs 39%, Rb 26%, Cl 20% |
| 60.7 | 164.7 | A | 0.689 | 0.1 | 90 7 3 | Cl 36%, Rb 24%, Cs 22% |
| 61.5 | 162.6 | A | 7.07 | 0.6 | 20 78 2 | Cl 35%, Rb 30%, Cs 17% |
| 61.9 | 161.6 | A | 1.05 | 0.1 | 28 49 23 | Cs 39%, Cl 25%, Rb 17% |
| 63.6 | 157.1 | A | 3.38 | 0.3 | 4 88 9 | Cs 32%, Cl 30%, Rb 20% |
| 65.0 | 153.9 | A | 5.92 | 0.5 | 83 16 1 | Cl 51%, Rb 23% |
| 67.2 | 148.7 | A | 0.495 | 0.0 | 4 1 94 | Cl 54%, Cs 19% |
| 67.7 | 147.7 | A | 2.92 | 0.3 | 88 3 9 | Cs 33%, Cl 33%, Rb 23% |
| 68.8 | 145.4 | A | 0.859 | 0.1 | 31 68 0 | Cl 35%, Rb 27%, Cs 16% |
| 69.8 | 143.3 | A | 12.1 | 1.1 | 84 0 15 | Cl 53%, Rb 17%, Cs 15% |
| 71.9 | 139.1 | A | 7.17 | 0.6 | 23 3 74 | Rb 48%, Cl 25% |
| 72.1 | 138.6 | A | 8.13 | 0.7 | 20 0 80 | Cl 46%, Rb 23% |
| 73.5 | 136.1 | A | 0.840 | 0.1 | 79 16 5 | Cl 67% |
| 74.1 | 135.0 | A | 23.7 | 2.1 | 61 38 1 | Cl 39%, Cs 28%, Rb 15% |
| 75.4 | 132.6 | A | 1.26 | 0.1 | 7 3 91 | Cl 56%, Rb 19%, Cs 15% |
| 76.3 | 131.0 | A | 0.534 | 0.0 | 67 7 26 | Cl 52%, Rb 31% |
| 76.7 | 130.3 | A | 2.10 | 0.2 | 3 75 22 | Cl 47%, Rb 25% |
| 77.6 | 128.9 | A | 4.82 | 0.4 | 1 70 29 | Cl 53%, Rb 18%, Cs 17% |
| 79.7 | 125.5 | A | 1.04 | 0.1 | 79 7 14 | Cl 57%, Co 22% |
| 81.9 | 122.1 | A | 5.18 | 0.5 | 0 99 1 | Cl 70% |
| 82.5 | 121.2 | A | 2.25 | 0.2 | 86 0 13 | Cl 70% |
| 85.1 | 117.5 | A | 43.3 | 3.9 | 45 9 46 | Cl 59% |
| 86.7 | 115.4 | A | 4.43 | 0.4 | 21 67 12 | Cl 72% |
| 88.5 | 113.1 | A | 4.83 | 0.4 | 85 1 14 | Cl 54%, Rb 20%, Co 18% |
| 89.6 | 111.6 | A | 3.68 | 0.3 | 11 88 1 | Cl 67% |
| 90.0 | 111.1 | A | 5.28 | 0.5 | 8 47 45 | Cl 56%, Rb 24% |
| 91.0 | 109.9 | A | 2.71 | 0.2 | 1 41 58 | Cl 69% |
| 91.8 | 108.9 | A | 3.51 | 0.3 | 73 25 2 | Cl 67% |
| 93.3 | 107.2 | A | 0.713 | 0.1 | 53 36 10 | Cl 61% |
| 94.7 | 105.6 | A | 0.682 | 0.1 | 15 5 79 | Cl 74% |
| 96.4 | 103.7 | A | 3.47 | 0.3 | 37 15 48 | Cl 75%, Co 16% |
| 97.8 | 102.2 | A | 1.51 | 0.1 | 31 28 41 | Cl 78% |
| 98.8 | 101.2 | A | 2.98 | 0.3 | 29 23 47 | Cl 66%, Rb 15% |
| 101.2 | 98.9 | A | 5.62 | 0.5 | 47 36 18 | Cl 74% |
| 102.8 | 97.2 | A | 5.50 | 0.5 | 42 43 15 | Cl 79% |
| 103.8 | 96.4 | A | 3.31 | 0.3 | 95 2 3 | Cl 82% |
| 104.4 | 95.8 | A | 8.34 | 0.8 | 80 15 5 | Cl 78% |
| 106.1 | 94.3 | A | 0.275 | 0.0 | 9 91 0 | Cl 89% |
| 107.6 | 92.9 | A | 11.8 | 1.1 | 75 0 25 | Cl 77% |
| 110.6 | 90.4 | A | 25.3 | 2.3 | 30 20 49 | Cl 79% |
| 111.7 | 89.5 | A | 1.16 | 0.1 | 0 13 87 | Cl 83% |
| 112.6 | 88.8 | A | 3.83 | 0.3 | 3 85 12 | Cl 83% |
| 115.1 | 86.9 | A | 19.1 | 1.7 | 3 70 27 | Cl 85% |
| 118.8 | 84.2 | A | 22.4 | 2.0 | 0 6 94 | Cl 85% |
| 119.2 | 83.9 | A | 19.1 | 1.7 | 61 38 1 | Cl 85% |
| 121.3 | 82.4 | A | 24.9 | 2.3 | 62 22 17 | Cl 85% |
| 123.4 | 81.0 | A | 6.00 | 0.5 | 25 35 40 | Cl 82% |
| 124.3 | 80.4 | A | 2.60 | 0.2 | 16 77 6 | Cl 85% |
| 127.4 | 78.5 | A | 33.6 | 3.0 | 3 96 1 | Cl 78%, Co 17% |
| 131.3 | 76.1 | A | 5.35 | 0.5 | 33 17 50 | Cl 90% |
| 132.1 | 75.7 | A | 0.586 | 0.1 | 80 13 7 | Cl 88% |
| 133.3 | 75.0 | A | 4.73 | 0.4 | 6 43 51 | Cl 86% |
| 134.6 | 74.3 | A | 13.1 | 1.2 | 3 0 97 | Cl 82% |
| 135.3 | 73.9 | A | 19.1 | 1.7 | 17 50 33 | Cl 84% |
| 136.9 | 73.1 | A | 1.72 | 0.2 | 76 24 0 | Cl 86% |
| 141.2 | 70.8 | A | 1.28 | 0.1 | 61 39 0 | Cl 90% |
| 141.6 | 70.6 | A | 3.52 | 0.3 | 6 1 93 | Cl 91% |
| 142.9 | 70.0 | A | 5.33 | 0.5 | 2 6 92 | Cl 90% |
| 144.5 | 69.2 | A | 18.3 | 1.7 | 41 23 35 | Cl 85% |
| 148.0 | 67.6 | A | 2.31 | 0.2 | 27 61 12 | Cl 88% |
| 149.2 | 67.0 | A | 3.15 | 0.3 | 73 27 1 | Cl 93% |
| 150.2 | 66.6 | A | 4.68 | 0.4 | 1 2 97 | Cl 88% |
| 152.9 | 65.4 | A | 22.3 | 2.0 | 81 8 11 | Cl 88% |
| 154.2 | 64.8 | A | 1.67 | 0.2 | 93 1 6 | Cl 84% |
| 154.9 | 64.6 | A | 1.02 | 0.1 | 80 14 6 | Cl 84% |
| 157.0 | 63.7 | A | 1.67 | 0.2 | 77 4 19 | Cl 91% |
| 158.3 | 63.2 | A | 2.55 | 0.2 | 75 0 25 | Cl 89% |
| 159.5 | 62.7 | A | 12.8 | 1.2 | 76 0 24 | Cl 91% |
| 183.9 | 54.4 | A | 0.333 | 0.0 | 38 1 61 | Cl 98% |
| 195.4 | 51.2 | A | 0.378 | 0.0 | 14 42 45 | Cl 99% |
| 234.1 | 42.7 | A | 47.4 | 4.3 | 7 90 3 | Cl 83%, Tl 16% |
| 242.3 | 41.3 | A | 4.09 | 0.4 | 10 76 13 | Cl 89% |
| 245.5 | 40.7 | A | 4.55 | 0.4 | 13 47 40 | Cl 87% |
| 256.2 | 39.0 | A | 49.3 | 4.4 | 0 96 4 | Cl 81% |
| 263.6 | 37.9 | A | 63.9 | 5.8 | 32 15 53 | Cl 79%, Co 17%; stretches Co–Cl |
| 264.3 | 37.8 | A | 9.37 | 0.8 | 72 28 0 | Cl 80%; stretches Co–Cl |
| 268.0 | 37.3 | A | 65.8 | 5.9 | 0 5 95 | Cl 82% |
| 271.2 | 36.9 | A | 10.1 | 0.9 | 4 16 80 | Cl 80% |
| 275.0 | 36.4 | A | 1.16 | 0.1 | 1 4 95 | Cl 92%; stretches Co–Cl |
| 278.4 | 35.9 | A | 0.429 | 0.0 | 9 27 64 | Cl 92%; stretches Co–Cl |
| 284.1 | 35.2 | A | 0.673 | 0.1 | 7 3 90 | Cl 87%; stretches Co–Cl |
| 285.4 | 35.0 | A | 16.8 | 1.5 | 3 50 47 | Cl 86%; stretches Co–Cl |
| 286.3 | 34.9 | A | 16.0 | 1.4 | 7 57 37 | Cl 84%, Co 15%; stretches Co–Cl |
| 289.4 | 34.6 | A | 0.107 | 0.0 | 30 68 2 | Cl 83%, Co 17%; stretches Co–Cl |
| 307.5 | 32.5 | A | 80.3 | 7.2 | 23 40 37 | Cl 58%, Co 41%; stretches Co–Cl |
| 308.8 | 32.4 | A | 40.7 | 3.7 | 2 53 45 | Cl 59%, Co 41%; stretches Co–Cl |
| 315.6 | 31.7 | A | 22.7 | 2.0 | 4 39 57 | Cl 56%, Co 44%; stretches Co–Cl |
| 322.4 | 31.0 | A | 11.7 | 1.1 | 77 19 4 | Cl 59%, Co 41%; stretches Co–Cl |
| 323.8 | 30.9 | A | 35.2 | 3.2 | 69 27 4 | Cl 58%, Co 42%; stretches Co–Cl |
| 327.4 | 30.5 | A | 76.1 | 6.9 | 87 12 1 | Cl 56%, Co 44%; stretches Co–Cl |
| 328.0 | 30.5 | A | 10.5 | 0.9 | 95 0 4 | Cl 57%, Co 43%; stretches Co–Cl |
| 331.8 | 30.1 | A | 2.75 | 0.2 | 93 4 3 | Cl 56%, Co 43%; stretches Co–Cl |

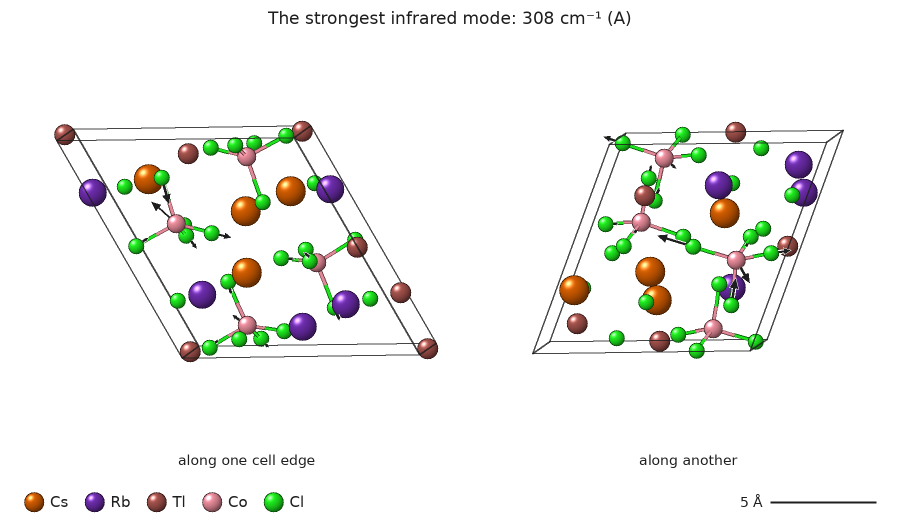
The strongest infrared mode of ordering F1-64 (P1), at 308 cm⁻¹ (A). Its kinetic energy and motion: Cl 58%, Co 41%; stretches Co–Cl. The arrows give the atoms' displacements, much enlarged and seen along two edges of the cell. Those under 15% of the largest are left out.

#### The spectrum

A line's oscillator tensor is S(αβ) = 4π(e²/4πε₀) p(α) p(β)/V, with e²/4πε₀ = 14.400 eV Å and V = 1192.97 Å³, times 521.47² to put it in cm⁻². With ε∞, from the permittivity's run, in the last row:

| cm⁻¹ | S xx | yy | zz | yz | xz | xy |
| --- | --- | --- | --- | --- | --- | --- |
| 23.7 | 39 | 245 | 326 | 283 | -112 | -97 |
| 25.2 | 4 | 2 | 156 | -18 | 24 | -3 |
| 29.6 | 81 | 0 | 12 | 0 | -32 | 1 |
| 31.1 | 34 | 1 | 12 | -3 | -20 | 5 |
| 32.7 | 27 | 173 | 115 | 141 | 56 | 68 |
| 34.0 | 17 | 83 | 98 | -90 | 41 | -38 |
| 35.1 | 264 | 26 | 48 | 35 | -112 | -83 |
| 35.9 | 8 | 18 | 290 | 72 | 49 | 12 |
| 38.8 | 0 | 38 | 4 | 12 | -1 | -3 |
| 39.5 | 201 | 23 | 119 | -53 | 155 | -69 |
| 40.4 | 6 | 37 | 24 | -29 | -12 | 14 |
| 40.8 | 114 | 5 | 7 | -6 | -29 | 23 |
| 42.8 | 357 | 0 | 5 | -1 | -44 | 7 |
| 44.2 | 162 | 14 | 6 | 9 | -31 | -48 |
| 45.0 | 78 | 235 | 146 | -185 | -106 | 135 |
| 45.6 | 22 | 242 | 108 | 162 | -49 | -73 |
| 46.6 | 4 | 85 | 32 | 52 | 11 | 19 |
| 47.5 | 1 | 7 | 158 | -33 | 13 | -3 |
| 49.3 | 266 | 26 | 48 | 36 | -113 | -84 |
| 50.9 | 22 | 18 | 2 | -6 | -7 | 20 |
| 53.3 | 9 | 70 | 84 | -77 | 27 | -25 |
| 53.7 | 114 | 0 | 43 | -2 | 70 | -4 |
| 55.8 | 0 | 21 | 64 | -37 | 4 | -2 |
| 56.3 | 396 | 639 | 34 | -147 | 116 | -503 |
| 57.9 | 404 | 428 | 36 | -125 | 121 | -416 |
| 58.3 | 0 | 173 | 1296 | -473 | -2 | 1 |
| 60.7 | 105 | 9 | 3 | 5 | 18 | 30 |
| 61.5 | 244 | 927 | 25 | -153 | 78 | -475 |
| 61.9 | 49 | 87 | 41 | 60 | -45 | -66 |
| 63.6 | 21 | 501 | 49 | -156 | -32 | 104 |
| 65.0 | 832 | 157 | 12 | -43 | 98 | -362 |
| 67.2 | 3 | 1 | 79 | 10 | 16 | 2 |
| 67.7 | 435 | 14 | 45 | 25 | -141 | -78 |
| 68.8 | 45 | 99 | 1 | 8 | -6 | -67 |
| 69.8 | 1736 | 6 | 313 | -44 | 737 | -104 |
| 71.9 | 284 | 37 | 892 | -181 | -503 | 102 |
| 72.1 | 277 | 5 | 1095 | 72 | 551 | 36 |
| 73.5 | 112 | 23 | 7 | -13 | -28 | 51 |
| 74.1 | 2426 | 1540 | 40 | 248 | 312 | 1933 |
| 75.4 | 14 | 6 | 194 | -33 | 52 | -9 |
| 76.3 | 60 | 6 | 24 | -12 | -38 | 19 |
| 76.7 | 11 | 268 | 77 | -143 | -29 | 54 |
| 77.6 | 10 | 570 | 236 | -366 | -47 | 74 |
| 79.7 | 139 | 11 | 25 | 17 | -59 | -40 |
| 81.9 | 3 | 867 | 6 | -75 | -5 | 54 |
| 82.5 | 328 | 1 | 51 | -6 | -130 | 15 |
| 85.1 | 3322 | 636 | 3366 | 1463 | -3344 | -1454 |
| 86.7 | 154 | 504 | 92 | -215 | -119 | 279 |
| 88.5 | 695 | 8 | 114 | -30 | 282 | -74 |
| 89.6 | 69 | 549 | 5 | -51 | 18 | -194 |
| 90.0 | 75 | 417 | 401 | -409 | -173 | 177 |
| 91.0 | 5 | 190 | 264 | -224 | -36 | 31 |
| 91.8 | 436 | 149 | 9 | -36 | 62 | -255 |
| 93.3 | 64 | 44 | 13 | -24 | 29 | -53 |
| 94.7 | 18 | 6 | 91 | 24 | -40 | -10 |
| 96.4 | 219 | 85 | 283 | 155 | -249 | -137 |
| 97.8 | 79 | 73 | 104 | -87 | 91 | -76 |
| 98.8 | 147 | 118 | 239 | 168 | -187 | -132 |
| 101.2 | 445 | 338 | 168 | 238 | -273 | -388 |
| 102.8 | 395 | 397 | 139 | 235 | -234 | -396 |
| 103.8 | 530 | 13 | 18 | 15 | -97 | -82 |
| 104.4 | 1131 | 212 | 68 | 120 | -277 | -490 |
| 106.1 | 4 | 42 | 0 | -2 | -1 | 13 |
| 107.6 | 1496 | 4 | 500 | 44 | -865 | -75 |
| 110.6 | 1305 | 867 | 2108 | -1352 | 1659 | -1064 |
| 111.7 | 0 | 25 | 172 | 65 | 5 | 2 |
| 112.6 | 22 | 549 | 76 | 205 | -41 | -111 |
| 115.1 | 98 | 2249 | 880 | 1407 | -293 | -468 |
| 118.8 | 4 | 231 | 3556 | -907 | 124 | -32 |
| 119.2 | 1952 | 1239 | 35 | 210 | -263 | -1555 |
| 121.3 | 2599 | 921 | 699 | -803 | 1348 | -1547 |
| 123.4 | 258 | 352 | 405 | -378 | 323 | -301 |
| 124.3 | 72 | 341 | 27 | 96 | 44 | 157 |
| 127.4 | 150 | 5459 | 78 | 654 | 108 | 904 |
| 131.3 | 297 | 157 | 452 | 266 | 367 | 216 |
| 132.1 | 79 | 13 | 7 | -10 | -23 | 32 |
| 133.3 | 49 | 343 | 408 | -374 | 142 | -130 |
| 134.6 | 62 | 0 | 2160 | 8 | -365 | -1 |
| 135.3 | 566 | 1605 | 1064 | 1307 | 776 | 953 |
| 136.9 | 221 | 71 | 0 | 0 | 0 | 125 |
| 141.2 | 131 | 85 | 1 | -9 | -11 | 105 |
| 141.6 | 34 | 5 | 555 | -54 | 138 | -13 |
| 142.9 | 16 | 56 | 830 | -215 | -116 | 30 |
| 144.5 | 1279 | 722 | 1095 | -889 | -1184 | 961 |
| 148.0 | 107 | 238 | 46 | -104 | -70 | 160 |
| 149.2 | 388 | 142 | 3 | -21 | -34 | 235 |
| 150.2 | 9 | 17 | 766 | -115 | -83 | 13 |
| 152.9 | 3056 | 313 | 406 | 357 | 1114 | 979 |
| 154.2 | 263 | 3 | 17 | 7 | 67 | 26 |
| 154.9 | 139 | 24 | 10 | -16 | -38 | 58 |
| 157.0 | 218 | 10 | 54 | 24 | 109 | 47 |
| 158.3 | 323 | 0 | 109 | 2 | 188 | 4 |
| 159.5 | 1652 | 1 | 509 | -25 | 917 | -45 |
| 183.9 | 22 | 1 | 34 | 4 | 27 | 3 |
| 195.4 | 9 | 27 | 29 | 28 | 16 | 15 |
| 234.1 | 547 | 7218 | 252 | 1349 | 371 | 1988 |
| 242.3 | 72 | 527 | 92 | 221 | 82 | 195 |
| 245.5 | 99 | 361 | 310 | -334 | -175 | 189 |
| 256.2 | 2 | 8026 | 308 | 1571 | 27 | 140 |
| 263.6 | 3436 | 1643 | 5741 | 3071 | -4442 | -2376 |
| 264.3 | 1135 | 449 | 2 | 27 | -44 | -714 |
| 268.0 | 7 | 547 | 10576 | 2406 | -269 | -61 |
| 271.2 | 69 | 274 | 1369 | -613 | -308 | 138 |
| 275.0 | 2 | 7 | 187 | -37 | -18 | 4 |
| 278.4 | 6 | 20 | 47 | 30 | 17 | 11 |
| 284.1 | 7 | 4 | 103 | -20 | -28 | 5 |
| 285.4 | 93 | 1421 | 1337 | 1378 | 353 | 363 |
| 286.3 | 179 | 1539 | 995 | 1237 | 421 | 524 |
| 289.4 | 5 | 12 | 0 | -2 | -2 | 8 |
| 307.5 | 3123 | 5439 | 5022 | -5226 | 3961 | -4122 |
| 308.8 | 160 | 3617 | 3107 | -3352 | 704 | -760 |
| 315.6 | 162 | 1478 | 2195 | -1801 | 597 | -490 |
| 322.4 | 1514 | 377 | 84 | -178 | 356 | -756 |
| 323.8 | 4098 | 1608 | 250 | -634 | -1012 | 2567 |
| 327.4 | 11216 | 1531 | 141 | -464 | -1257 | 4144 |
| 328.0 | 1695 | 4 | 80 | -17 | 368 | -80 |
| 331.8 | 433 | 18 | 14 | -16 | 78 | -89 |
| ε∞ | 2.913 | 2.963 | 2.995 | -0.023 | 0.001 | 0.003 |

Each line is a damped oscillator, which adds S/(ω₀² − ω² − iγω) to ε∞. A harmonic calculation gives no γ, so for drawing and tabulating the curves it is set to 3 cm⁻¹ plus 2% of ω₀, which is a setting and not a result. The peaks' heights rest on that, and their areas don't. With the complex index N = √ε, the reflectivity at normal incidence is |(N − 1)/(N + 1)|² and the absorption coefficient is 4πω Im N, with ω in cm⁻¹. Where a line is strong enough for its longitudinal frequency to lie well above it compared with the damping, the real part of the permittivity along its polarisation is negative over much of the range between the two, so light of that polarisation is strongly reflected there (a reststrahlen band), with a peak reflectivity that depends on the assumed damping. The permittivity has off-diagonal entries, which mix the polarisations, so these curves from its diagonal are approximate.

| cm⁻¹ | ε xx (real, imaginary) | ε yy (real, imaginary) | ε zz (real, imaginary) | Reflectivity along x, y, z (%) | Mean absorption (cm⁻¹) |
| --- | --- | --- | --- | --- | --- |
| 4 | 7.98, 0.02 | 7.47, 0.03 | 7.93, 0.04 | 22.8 21.5 22.6 | 0.262 |
| 8 | 8.05, 0.05 | 7.55, 0.06 | 8.06, 0.08 | 22.9 21.8 22.9 | 1.15 |
| 12 | 8.17, 0.08 | 7.72, 0.11 | 8.31, 0.16 | 23.2 22.2 23.5 | 3.12 |
| 16 | 8.38, 0.13 | 8.04, 0.22 | 8.79, 0.33 | 23.7 22.9 24.6 | 7.89 |
| 20 | 8.74, 0.26 | 8.72, 0.66 | 9.88, 1.03 | 24.5 24.5 26.9 | 26.8 |
| 24 | 8.92, 0.79 | 7.33, 3.09 | 8.25, 5.29 | 24.9 23.6 28.5 | 158 |
| 28 | 9.56, 0.97 | 7.31, 0.84 | 6.60, 1.60 | 26.3 21.4 20.2 | 72.7 |
| 32 | 9.59, 1.71 | 8.22, 2.05 | 8.19, 2.35 | 26.7 24.2 24.4 | 139 |
| 36 | 8.70, 2.73 | 6.99, 1.42 | 6.35, 3.61 | 25.8 20.9 22.8 | 213 |
| 40 | 9.23, 3.49 | 7.80, 1.41 | 6.23, 2.01 | 27.5 22.8 19.8 | 203 |
| 44 | 7.25, 3.93 | 8.79, 2.72 | 7.39, 2.06 | 24.8 25.9 22.5 | 283 |
| 48 | 7.98, 2.38 | 6.84, 2.05 | 6.47, 2.20 | 24.1 21.2 20.6 | 248 |
| 52 | 8.63, 2.14 | 8.70, 1.89 | 7.75, 1.70 | 25.1 25.1 22.9 | 215 |
| 56 | 9.61, 3.99 | 9.42, 5.30 | 9.02, 3.71 | 28.6 30.0 27.4 | 486 |
| 60 | 9.07, 3.79 | 7.07, 5.53 | 4.47, 4.11 | 27.6 27.6 21.3 | 625 |
| 64 | 10.38, 5.41 | 3.94, 4.94 | 6.35, 2.01 | 31.3 23.5 20.1 | 616 |
| 68 | 10.18, 8.09 | 5.38, 2.46 | 8.49, 3.25 | 34.6 18.5 26.0 | 642 |
| 72 | 6.31, 10.04 | 7.70, 4.00 | 6.03, 7.77 | 36.2 25.7 31.6 | 1130 |
| 76 | 0.80, 6.87 | 4.41, 5.47 | 4.24, 3.79 | 33.7 25.3 20.0 | 1191 |
| 80 | 4.78, 4.21 | 4.47, 3.91 | 6.18, 3.01 | 21.9 20.7 21.3 | 783 |
| 84 | 6.20, 9.18 | 4.26, 4.29 | 7.45, 8.09 | 34.5 21.6 32.8 | 1351 |
| 88 | -0.05, 6.56 | 3.53, 4.17 | 1.08, 5.11 | 35.4 20.8 27.4 | 1563 |
| 92 | 0.95, 3.66 | 2.29, 3.04 | 1.92, 2.85 | 21.7 15.9 15.1 | 1129 |
| 96 | 2.90, 2.69 | 3.73, 1.76 | 3.43, 2.32 | 14.5 12.8 13.8 | 710 |
| 100 | 4.55, 3.55 | 4.78, 2.18 | 3.96, 2.14 | 19.7 16.5 14.4 | 749 |
| 104 | 3.75, 6.03 | 4.73, 2.46 | 5.08, 2.18 | 27.0 17.1 17.3 | 1009 |
| 108 | 1.97, 5.74 | 6.13, 2.51 | 6.31, 3.94 | 27.6 20.3 23.3 | 1212 |
| 112 | 0.96, 3.94 | 6.38, 4.73 | 4.01, 5.30 | 23.0 25.1 24.7 | 1537 |
| 116 | 3.20, 3.45 | 4.29, 5.99 | 4.51, 5.49 | 17.9 26.8 25.4 | 1578 |
| 120 | 1.93, 6.90 | 3.77, 5.81 | 0.72, 6.87 | 31.4 26.3 33.9 | 2330 |
| 124 | -1.37, 3.80 | 4.10, 6.11 | 0.33, 3.24 | 37.1 27.2 22.8 | 2146 |
| 128 | 0.16, 1.88 | -0.41, 8.83 | 2.26, 2.26 | 17.6 41.1 11.9 | 2018 |
| 132 | 1.23, 1.84 | -0.97, 4.10 | 3.50, 4.00 | 10.1 34.4 20.1 | 1804 |
| 136 | 1.42, 1.97 | -1.15, 3.51 | 0.31, 4.81 | 10.5 35.1 29.0 | 2146 |
| 140 | 2.11, 1.61 | -0.36, 1.71 | 1.05, 2.90 | 8.4 24.5 17.3 | 1499 |
| 144 | 2.48, 2.56 | 0.35, 1.75 | 0.38, 3.38 | 13.5 14.8 23.1 | 1695 |
| 148 | 2.50, 2.54 | 0.39, 1.30 | 0.32, 2.04 | 13.4 11.5 16.8 | 1460 |
| 152 | 2.34, 4.32 | 0.68, 0.93 | 0.35, 1.73 | 21.7 5.9 14.7 | 1569 |
| 156 | 0.10, 3.44 | 0.90, 0.54 | 0.66, 1.12 | 25.1 1.9 7.4 | 1393 |
| 160 | -0.70, 2.82 | 1.31, 0.31 | 0.74, 1.01 | 30.0 0.9 6.0 | 1328 |
| 164 | -0.51, 1.07 | 1.64, 0.22 | 1.00, 0.46 | 30.5 1.7 1.2 | 844 |
| 168 | 0.24, 0.52 | 1.91, 0.17 | 1.40, 0.27 | 10.5 2.6 1.0 | 411 |
| 172 | 0.73, 0.32 | 2.12, 0.15 | 1.69, 0.20 | 1.4 3.5 1.8 | 223 |
| 176 | 1.08, 0.23 | 2.31, 0.13 | 1.92, 0.16 | 0.3 4.3 2.7 | 156 |
| 180 | 1.35, 0.18 | 2.48, 0.12 | 2.12, 0.14 | 0.7 5.0 3.5 | 126 |
| 184 | 1.55, 0.16 | 2.63, 0.12 | 2.27, 0.14 | 1.3 5.7 4.1 | 115 |
| 188 | 1.72, 0.13 | 2.78, 0.12 | 2.40, 0.12 | 1.9 6.3 4.7 | 97.0 |
| 192 | 1.87, 0.11 | 2.92, 0.13 | 2.53, 0.11 | 2.5 6.9 5.2 | 90.8 |
| 196 | 2.00, 0.10 | 3.05, 0.14 | 2.64, 0.12 | 3.0 7.4 5.7 | 92.0 |
| 200 | 2.12, 0.09 | 3.19, 0.14 | 2.75, 0.10 | 3.5 8.0 6.2 | 83.8 |
| 204 | 2.23, 0.08 | 3.35, 0.15 | 2.87, 0.10 | 3.9 8.6 6.6 | 83.1 |
| 208 | 2.34, 0.08 | 3.53, 0.17 | 2.98, 0.10 | 4.4 9.3 7.1 | 87.6 |
| 212 | 2.44, 0.08 | 3.73, 0.21 | 3.09, 0.10 | 4.8 10.1 7.6 | 97.0 |
| 216 | 2.54, 0.08 | 3.97, 0.27 | 3.21, 0.11 | 5.2 11.1 8.1 | 114 |
| 220 | 2.64, 0.09 | 4.29, 0.39 | 3.34, 0.12 | 5.7 12.3 8.6 | 144 |
| 224 | 2.75, 0.11 | 4.74, 0.64 | 3.47, 0.14 | 6.1 14.0 9.1 | 206 |
| 228 | 2.87, 0.17 | 5.36, 1.30 | 3.63, 0.19 | 6.7 16.6 9.8 | 361 |
| 232 | 2.96, 0.33 | 5.43, 3.30 | 3.79, 0.29 | 7.2 20.5 10.4 | 824 |
| 236 | 2.81, 0.36 | 2.39, 3.56 | 3.87, 0.34 | 6.6 18.3 10.7 | 1154 |
| 240 | 2.91, 0.25 | 2.40, 1.78 | 4.09, 0.38 | 6.9 9.7 11.6 | 713 |
| 244 | 3.03, 0.25 | 2.97, 1.41 | 4.31, 0.53 | 7.4 9.6 12.4 | 611 |
| 248 | 3.16, 0.26 | 3.62, 1.40 | 4.55, 0.61 | 7.9 11.5 13.3 | 600 |
| 252 | 3.38, 0.32 | 4.39, 2.34 | 5.05, 0.81 | 8.8 16.0 15.1 | 852 |
| 256 | 3.67, 0.54 | 2.98, 4.33 | 5.68, 1.40 | 10.2 21.3 17.6 | 1610 |
| 260 | 3.92, 1.23 | 1.22, 2.83 | 6.40, 2.77 | 12.1 16.4 21.3 | 1969 |
| 264 | 2.83, 2.16 | 1.25, 2.11 | 5.42, 5.38 | 12.1 11.9 25.7 | 2691 |
| 268 | 1.99, 1.13 | 1.28, 1.39 | 2.14, 6.50 | 5.8 6.9 29.8 | 2774 |
| 272 | 2.26, 0.55 | 1.62, 0.91 | -0.19, 3.77 | 4.7 4.0 28.1 | 2203 |
| 276 | 2.54, 0.34 | 2.09, 0.69 | 0.42, 1.87 | 5.5 4.4 14.9 | 1400 |
| 280 | 2.79, 0.29 | 2.56, 0.80 | 1.28, 1.30 | 6.4 6.4 6.2 | 1002 |
| 284 | 2.97, 0.32 | 2.70, 1.33 | 1.71, 1.46 | 7.2 8.6 7.2 | 1196 |
| 288 | 3.09, 0.32 | 2.10, 1.29 | 1.46, 1.26 | 7.7 6.8 5.9 | 1208 |
| 292 | 3.28, 0.31 | 2.31, 0.80 | 1.81, 0.80 | 8.5 5.5 4.0 | 778 |
| 296 | 3.54, 0.37 | 2.80, 0.74 | 2.34, 0.74 | 9.5 7.2 5.5 | 693 |
| 300 | 3.85, 0.56 | 3.34, 1.06 | 2.89, 1.01 | 10.8 9.8 8.1 | 908 |
| 304 | 4.12, 1.05 | 3.74, 2.10 | 3.28, 1.94 | 12.4 13.8 12.2 | 1647 |
| 308 | 3.74, 1.60 | 2.36, 3.47 | 2.07, 3.18 | 12.4 17.9 16.7 | 2958 |
| 312 | 3.65, 1.30 | 0.98, 2.36 | 0.83, 2.23 | 11.4 14.4 14.3 | 2747 |
| 316 | 4.23, 1.51 | 1.05, 1.62 | 0.68, 1.58 | 13.6 9.1 10.8 | 2311 |
| 320 | 4.78, 2.64 | 1.28, 1.30 | 0.74, 0.93 | 17.6 6.3 5.4 | 2112 |
| 324 | 3.90, 4.65 | 1.23, 1.37 | 1.00, 0.61 | 22.6 6.9 2.0 | 2563 |
| 328 | 0.86, 5.17 | 0.92, 1.09 | 1.18, 0.42 | 28.2 5.7 1.0 | 2984 |
| 332 | -0.59, 2.78 | 0.97, 0.60 | 1.36, 0.27 | 28.8 2.0 0.9 | 2389 |
| 336 | -0.13, 1.33 | 1.21, 0.34 | 1.52, 0.19 | 20.1 0.8 1.2 | 1527 |
| 340 | 0.42, 0.73 | 1.41, 0.22 | 1.65, 0.14 | 7.3 0.9 1.6 | 865 |
| 344 | 0.83, 0.46 | 1.56, 0.16 | 1.76, 0.11 | 1.6 1.3 2.0 | 505 |
| 348 | 1.11, 0.31 | 1.68, 0.13 | 1.85, 0.09 | 0.6 1.7 2.4 | 334 |
| 352 | 1.33, 0.23 | 1.78, 0.10 | 1.93, 0.08 | 0.7 2.1 2.7 | 243 |
| 356 | 1.49, 0.18 | 1.86, 0.08 | 1.99, 0.07 | 1.1 2.4 2.9 | 188 |
| 360 | 1.62, 0.14 | 1.93, 0.07 | 2.05, 0.06 | 1.5 2.7 3.2 | 151 |
| 364 | 1.73, 0.11 | 1.99, 0.06 | 2.10, 0.05 | 1.9 2.9 3.4 | 125 |
| 368 | 1.82, 0.09 | 2.04, 0.05 | 2.14, 0.04 | 2.2 3.1 3.6 | 106 |
| 372 | 1.89, 0.08 | 2.09, 0.05 | 2.18, 0.04 | 2.5 3.3 3.7 | 92.0 |
| 376 | 1.96, 0.07 | 2.13, 0.04 | 2.22, 0.04 | 2.8 3.5 3.9 | 80.6 |
| 380 | 2.01, 0.06 | 2.17, 0.04 | 2.25, 0.03 | 3.0 3.7 4.0 | 71.5 |
| 384 | 2.06, 0.05 | 2.20, 0.03 | 2.28, 0.03 | 3.2 3.8 4.1 | 64.1 |
| 388 | 2.10, 0.05 | 2.24, 0.03 | 2.31, 0.03 | 3.4 3.9 4.3 | 57.9 |
| 392 | 2.14, 0.04 | 2.26, 0.03 | 2.34, 0.03 | 3.6 4.1 4.4 | 52.7 |
| 396 | 2.18, 0.04 | 2.29, 0.03 | 2.36, 0.02 | 3.7 4.2 4.5 | 48.3 |

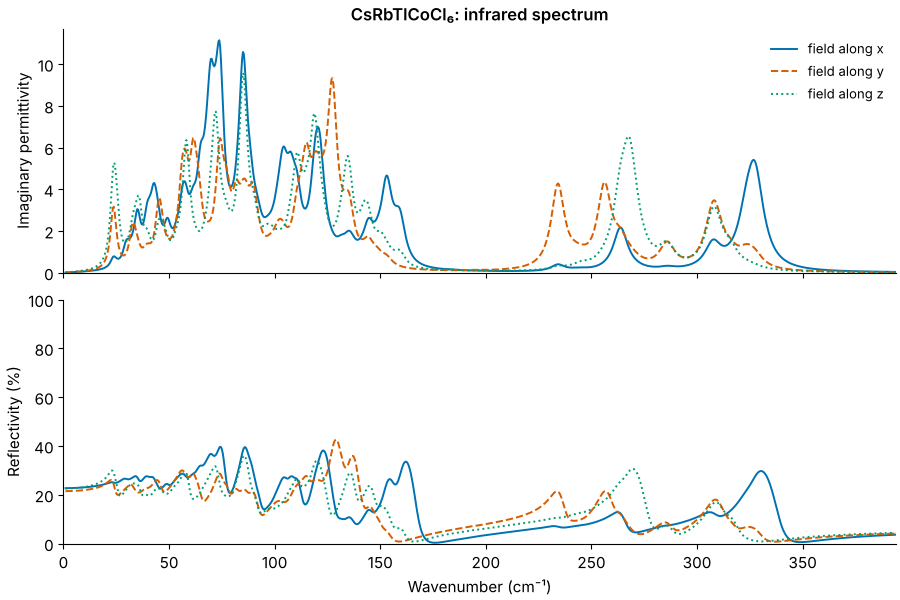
The imaginary permittivity (top) and the reflectivity at normal incidence (bottom) of ordering F1-64 (P1), for light polarised along each Cartesian axis. Each line has an assumed width of 3 cm⁻¹ plus 2% of its frequency.

Without damping, the widest bands of negative permittivity are 160–167 cm⁻¹ along x; 136–140 cm⁻¹ along y; 271–274 cm⁻¹ along z.

#### Error bars

The whole strength is 1107 ± 1 km/mol per formula unit. Worked out again, it changes by 0.1 with the field's response from the other k-mesh.

The error bars are numerical, and rounded up. They leave out the functional's own error, which is usually the larger, and all effects of temperature.

### Ordering F1-1 (P-1)

#### The lines

A vibration absorbs infrared light if it moves charge. Its dipole p is the sum over the atoms of the Born charge times the mass-weighted eigenvector over the root of the mass. The modes are from r²SCAN+rVV10 with a Hubbard U of 4.25 eV on Co and the Born charges from HSE06, both in our DFT code. A line's strength, averaged over directions, is 974.88 |p|² in km/mol of cells, with p in e/√amu. For the strongest, at 308 cm⁻¹ (Au), that is 974.88 × 0.39680 = 386.8 km/mol, or 96.7 for each of the cell's 4 formula units.

The log of the vibrations tells of the spins and the U.

| cm⁻¹ | µm | Symmetry | Strength (km/mol per formula unit) | Share of all (%) | Share along x, y, z (%) | Kinetic energy and motion |
| --- | --- | --- | --- | --- | --- | --- |
| 27.6 | 361.8 | Au | 4.99 | 0.5 | 15 51 34 | Tl 68% |
| 28.0 | 357.2 | Au | 0.801 | 0.1 | 36 50 14 | Tl 59%, Cl 18%, Rb 15% |
| 33.5 | 298.3 | Au | 1.16 | 0.1 | 1 17 82 | Tl 64%, Cs 18% |
| 35.6 | 280.6 | Au | 5.85 | 0.5 | 34 11 55 | Tl 42%, Cl 30% |
| 37.3 | 268.4 | Au | 3.12 | 0.3 | 4 0 96 | Tl 50%, Cs 23% |
| 40.0 | 250.2 | Au | 1.78 | 0.2 | 5 11 83 | Tl 53%, Cl 25%, Cs 16% |
| 42.1 | 237.6 | Au | 2.68 | 0.2 | 66 34 1 | Tl 28%, Rb 27%, Cs 22% |
| 45.4 | 220.0 | Au | 1.91 | 0.2 | 43 40 17 | Cs 55%, Tl 20% |
| 45.5 | 219.7 | Au | 5.47 | 0.5 | 1 40 59 | Rb 37%, Tl 34%, Cl 22% |
| 49.2 | 203.2 | Au | 2.98 | 0.3 | 45 11 44 | Rb 46%, Cl 23%, Cs 18% |
| 52.7 | 189.7 | Au | 4.79 | 0.4 | 22 8 70 | Rb 27%, Cl 26%, Tl 22% |
| 54.3 | 184.3 | Au | 2.76 | 0.3 | 29 70 2 | Rb 36%, Cs 21%, Cl 21% |
| 56.8 | 176.0 | Au | 5.94 | 0.5 | 37 11 53 | Cl 38%, Cs 21%, Tl 15% |
| 60.0 | 166.7 | Au | 7.86 | 0.7 | 50 50 0 | Cs 38%, Tl 19%, Rb 19% |
| 61.4 | 163.0 | Au | 3.21 | 0.3 | 4 91 5 | Cl 35%, Cs 32% |
| 63.0 | 158.8 | Au | 3.02 | 0.3 | 48 6 46 | Cs 25%, Rb 25%, Cl 23% |
| 64.7 | 154.7 | Au | 16.2 | 1.5 | 98 0 2 | Cl 36%, Cs 27%, Rb 21% |
| 67.0 | 149.2 | Au | 9.54 | 0.9 | 81 2 17 | Cl 55% |
| 70.2 | 142.4 | Au | 8.07 | 0.7 | 99 0 0 | Cl 50%, Co 19% |
| 73.6 | 135.9 | Au | 20.2 | 1.8 | 36 26 38 | Cl 34%, Rb 24%, Cs 24% |
| 74.8 | 133.6 | Au | 4.65 | 0.4 | 15 54 31 | Cl 30%, Cs 25%, Rb 20% |
| 77.4 | 129.3 | Au | 0.288 | 0.0 | 24 19 57 | Cl 30%, Rb 28%, Cs 20% |
| 85.9 | 116.4 | Au | 36.4 | 3.3 | 44 9 47 | Cl 59% |
| 86.4 | 115.7 | Au | 21.5 | 2.0 | 4 27 69 | Cl 48%, Rb 29% |
| 88.6 | 112.9 | Au | 8.09 | 0.7 | 35 58 8 | Cl 71% |
| 89.1 | 112.2 | Au | 9.90 | 0.9 | 0 79 21 | Cl 56%, Co 19%, Rb 18% |
| 94.6 | 105.8 | Au | 7.52 | 0.7 | 31 68 1 | Cl 63%, Co 22% |
| 96.6 | 103.5 | Au | 0.606 | 0.1 | 15 36 49 | Cl 74% |
| 99.2 | 100.8 | Au | 0.163 | 0.0 | 0 45 55 | Cl 78% |
| 100.9 | 99.1 | Au | 4.54 | 0.4 | 4 2 95 | Cl 81% |
| 104.7 | 95.5 | Au | 1.95 | 0.2 | 2 5 93 | Cl 84% |
| 104.9 | 95.3 | Au | 8.15 | 0.7 | 16 65 19 | Cl 75% |
| 108.7 | 92.0 | Au | 12.2 | 1.1 | 15 4 82 | Cl 75%, Tl 15% |
| 112.6 | 88.8 | Au | 7.74 | 0.7 | 7 79 14 | Cl 83% |
| 115.1 | 86.9 | Au | 55.8 | 5.1 | 61 35 4 | Cl 77% |
| 118.5 | 84.4 | Au | 25.7 | 2.3 | 72 11 18 | Cl 85% |
| 120.6 | 82.9 | Au | 45.1 | 4.1 | 16 22 62 | Cl 85% |
| 125.4 | 79.8 | Au | 2.55 | 0.2 | 97 2 1 | Cl 86% |
| 129.7 | 77.1 | Au | 38.6 | 3.5 | 15 48 37 | Cl 86% |
| 131.9 | 75.8 | Au | 14.0 | 1.3 | 1 66 32 | Cl 86% |
| 134.9 | 74.1 | Au | 11.1 | 1.0 | 72 25 2 | Cl 85% |
| 140.0 | 71.5 | Au | 35.3 | 3.2 | 25 65 10 | Cl 84% |
| 140.8 | 71.0 | Au | 21.8 | 2.0 | 1 18 81 | Cl 80% |
| 147.8 | 67.7 | Au | 1.31 | 0.1 | 73 7 19 | Cl 86% |
| 150.1 | 66.6 | Au | 5.36 | 0.5 | 20 7 72 | Cl 87% |
| 152.5 | 65.6 | Au | 0.751 | 0.1 | 63 35 2 | Cl 81% |
| 154.6 | 64.7 | Au | 23.2 | 2.1 | 76 4 20 | Cl 87% |
| 155.8 | 64.2 | Au | 17.3 | 1.6 | 91 4 5 | Cl 91% |
| 239.9 | 41.7 | Au | 45.3 | 4.1 | 6 92 1 | Cl 81%, Tl 18% |
| 257.9 | 38.8 | Au | 32.3 | 2.9 | 0 28 72 | Cl 83%, Tl 16% |
| 261.0 | 38.3 | Au | 78.1 | 7.1 | 9 46 45 | Cl 75%, Co 22%; stretches Co–Cl |
| 263.6 | 37.9 | Au | 59.9 | 5.4 | 0 6 94 | Cl 82%, Tl 16% |
| 269.5 | 37.1 | Au | 22.7 | 2.1 | 78 17 5 | Cl 82% |
| 272.8 | 36.7 | Au | 24.8 | 2.2 | 10 63 27 | Cl 82%; stretches Co–Cl |
| 278.7 | 35.9 | Au | 10.7 | 1.0 | 9 5 86 | Cl 87%; stretches Co–Cl |
| 287.9 | 34.7 | Au | 30.3 | 2.8 | 3 57 40 | Cl 83%, Co 16%; stretches Co–Cl |
| 307.6 | 32.5 | Au | 96.7 | 8.8 | 14 52 34 | Cl 60%, Co 40%; stretches Co–Cl |
| 318.5 | 31.4 | Au | 24.1 | 2.2 | 0 33 66 | Cl 56%, Co 44%; stretches Co–Cl |
| 325.3 | 30.7 | Au | 45.6 | 4.1 | 79 11 10 | Cl 59%, Co 41%; stretches Co–Cl |
| 327.3 | 30.6 | Au | 96.2 | 8.7 | 75 20 5 | Cl 55%, Co 44%; stretches Co–Cl |

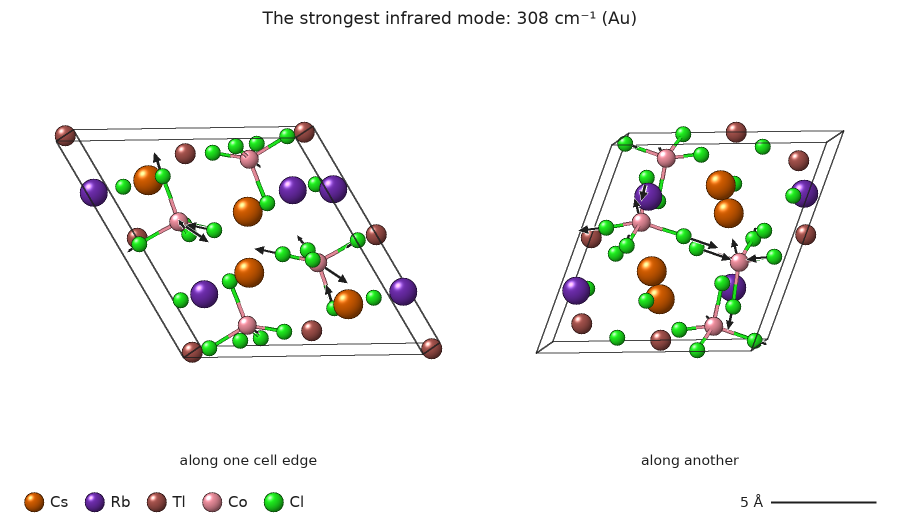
The strongest infrared mode of ordering F1-1 (P-1), at 308 cm⁻¹ (Au). Its kinetic energy and motion: Cl 60%, Co 40%; stretches Co–Cl. The arrows give the atoms' displacements, much enlarged and seen along two edges of the cell. Those under 15% of the largest are left out.

#### The spectrum

A line's oscillator tensor is S(αβ) = 4π(e²/4πε₀) p(α) p(β)/V, with e²/4πε₀ = 14.400 eV Å and V = 1197.83 Å³, times 521.47² to put it in cm⁻². With ε∞, from the permittivity's run, in the last row:

| cm⁻¹ | S xx | yy | zz | yz | xz | xy |
| --- | --- | --- | --- | --- | --- | --- |
| 27.6 | 127 | 428 | 286 | 350 | -191 | -234 |
| 28.0 | 49 | 67 | 19 | -36 | -31 | 57 |
| 33.5 | 2 | 33 | 160 | -73 | -20 | 9 |
| 35.6 | 333 | 113 | 541 | 247 | -425 | -194 |
| 37.3 | 22 | 1 | 505 | 18 | -104 | -4 |
| 40.0 | 16 | 34 | 251 | -92 | -64 | 24 |
| 42.1 | 297 | 152 | 3 | -20 | 29 | -213 |
| 45.4 | 138 | 129 | 55 | 84 | -87 | -133 |
| 45.5 | 6 | 369 | 546 | -449 | -58 | 48 |
| 49.2 | 225 | 58 | 219 | -112 | 222 | -114 |
| 52.7 | 178 | 62 | 567 | -188 | 318 | -105 |
| 54.3 | 134 | 324 | 7 | 49 | -32 | -209 |
| 56.8 | 367 | 107 | 528 | -237 | 440 | -198 |
| 60.0 | 661 | 665 | 0 | 10 | -10 | -663 |
| 61.4 | 24 | 491 | 26 | -113 | -25 | 109 |
| 63.0 | 244 | 32 | 233 | -87 | -238 | 89 |
| 64.7 | 2661 | 3 | 62 | -14 | -407 | 90 |
| 67.0 | 1306 | 36 | 267 | -98 | 590 | -217 |
| 70.2 | 1353 | 6 | 2 | 3 | -51 | -87 |
| 73.6 | 1227 | 873 | 1300 | 1066 | 1263 | 1035 |
| 74.8 | 116 | 424 | 244 | -322 | -169 | 222 |
| 77.4 | 11 | 9 | 28 | 16 | 18 | 10 |
| 85.9 | 2708 | 538 | 2886 | 1246 | -2796 | -1207 |
| 86.4 | 136 | 978 | 2506 | -1565 | -584 | 365 |
| 88.6 | 473 | 787 | 103 | 285 | -221 | -610 |
| 89.1 | 0 | 1310 | 358 | -685 | -11 | 21 |
| 94.6 | 398 | 859 | 10 | 92 | -63 | -585 |
| 96.6 | 16 | 36 | 50 | -43 | -28 | 24 |
| 99.2 | 0 | 12 | 15 | -14 | 1 | -1 |
| 100.9 | 29 | 12 | 724 | 94 | -145 | -19 |
| 104.7 | 6 | 18 | 305 | -73 | 44 | -11 |
| 104.9 | 220 | 896 | 257 | 480 | -238 | -444 |
| 108.7 | 303 | 75 | 1671 | 353 | -711 | -150 |
| 112.6 | 94 | 1025 | 185 | -436 | 132 | -310 |
| 115.1 | 5745 | 3250 | 403 | 1145 | -1522 | -4321 |
| 118.5 | 3104 | 467 | 769 | -599 | 1545 | -1203 |
| 120.6 | 1226 | 1686 | 4683 | -2810 | 2396 | -1438 |
| 125.4 | 415 | 10 | 4 | -6 | -42 | 64 |
| 129.7 | 970 | 3157 | 2386 | 2745 | 1521 | 1750 |
| 131.9 | 28 | 1571 | 769 | 1099 | -146 | -209 |
| 134.9 | 1353 | 470 | 44 | 144 | 243 | 797 |
| 140.0 | 1511 | 3846 | 593 | -1510 | -946 | 2411 |
| 140.8 | 34 | 663 | 2976 | -1405 | -320 | 151 |
| 147.8 | 163 | 16 | 43 | -26 | -83 | 51 |
| 150.1 | 184 | 67 | 653 | -209 | -347 | 111 |
| 152.5 | 80 | 44 | 3 | -11 | 15 | -59 |
| 154.6 | 2984 | 161 | 765 | 350 | 1511 | 692 |
| 155.8 | 2648 | 107 | 160 | 131 | 651 | 533 |
| 239.9 | 488 | 7061 | 87 | 783 | 206 | 1857 |
| 257.9 | 1 | 1548 | 3890 | -2454 | -44 | 28 |
| 261.0 | 1243 | 6005 | 5914 | 5960 | -2711 | -2732 |
| 263.6 | 31 | 618 | 9444 | 2415 | -537 | -137 |
| 269.5 | 2983 | 649 | 197 | -357 | -766 | 1391 |
| 272.8 | 400 | 2647 | 1125 | 1726 | -671 | -1029 |
| 278.7 | 155 | 94 | 1549 | 381 | 490 | 121 |
| 287.9 | 138 | 2905 | 2061 | 2447 | 533 | 633 |
| 307.6 | 2261 | 8476 | 5563 | -6867 | 3547 | -4378 |
| 318.5 | 14 | 1351 | 2704 | -1911 | -194 | 137 |
| 325.3 | 6056 | 864 | 763 | -812 | 2150 | -2288 |
| 327.3 | 12167 | 3277 | 774 | -1593 | -3070 | 6315 |
| ε∞ | 2.895 | 2.950 | 2.998 | -0.014 | 0.004 | -0.019 |

Each line is a damped oscillator, which adds S/(ω₀² − ω² − iγω) to ε∞. A harmonic calculation gives no γ, so for drawing and tabulating the curves it is set to 3 cm⁻¹ plus 2% of ω₀, which is a setting and not a result. The peaks' heights rest on that, and their areas don't. With the complex index N = √ε, the reflectivity at normal incidence is |(N − 1)/(N + 1)|² and the absorption coefficient is 4πω Im N, with ω in cm⁻¹. Where a line is strong enough for its longitudinal frequency to lie well above it compared with the damping, the real part of the permittivity along its polarisation is negative over much of the range between the two, so light of that polarisation is strongly reflected there (a reststrahlen band), with a peak reflectivity that depends on the assumed damping. The permittivity has off-diagonal entries, which mix the polarisations, so these curves from its diagonal are approximate.

| cm⁻¹ | ε xx (real, imaginary) | ε yy (real, imaginary) | ε zz (real, imaginary) | Reflectivity along x, y, z (%) | Mean absorption (cm⁻¹) |
| --- | --- | --- | --- | --- | --- |
| 4 | 7.74, 0.02 | 7.00, 0.02 | 8.06, 0.03 | 22.2 20.4 22.9 | 0.229 |
| 8 | 7.81, 0.05 | 7.07, 0.05 | 8.16, 0.07 | 22.4 20.6 23.2 | 0.982 |
| 12 | 7.93, 0.08 | 7.22, 0.09 | 8.34, 0.11 | 22.6 20.9 23.6 | 2.51 |
| 16 | 8.12, 0.12 | 7.46, 0.16 | 8.64, 0.19 | 23.1 21.5 24.2 | 5.54 |
| 20 | 8.43, 0.21 | 7.93, 0.33 | 9.16, 0.35 | 23.8 22.7 25.4 | 12.7 |
| 24 | 9.02, 0.52 | 8.97, 1.08 | 10.19, 0.93 | 25.1 25.2 27.5 | 41.5 |
| 28 | 8.46, 2.03 | 6.24, 5.00 | 9.19, 3.62 | 24.7 25.5 27.6 | 219 |
| 32 | 8.97, 1.06 | 5.95, 1.24 | 10.55, 2.77 | 25.1 18.1 29.0 | 114 |
| 36 | 8.25, 3.03 | 6.34, 1.48 | 8.36, 7.64 | 25.3 19.4 32.5 | 306 |
| 40 | 8.76, 1.85 | 7.25, 1.39 | 4.92, 4.17 | 25.2 21.5 21.9 | 241 |
| 44 | 8.20, 2.15 | 7.35, 2.66 | 7.01, 3.42 | 24.3 23.1 23.6 | 274 |
| 48 | 9.06, 2.11 | 5.61, 1.85 | 5.56, 3.11 | 25.9 18.0 20.3 | 275 |
| 52 | 9.78, 2.57 | 6.96, 1.79 | 6.17, 3.78 | 27.6 21.2 22.8 | 321 |
| 56 | 10.75, 3.76 | 6.64, 2.48 | 5.36, 3.34 | 30.1 21.4 20.4 | 405 |
| 60 | 11.42, 6.19 | 6.20, 4.67 | 5.21, 1.79 | 33.4 24.8 16.9 | 542 |
| 64 | 10.81, 12.79 | 4.19, 1.94 | 6.01, 2.07 | 41.0 14.5 19.3 | 698 |
| 68 | 2.39, 9.81 | 5.85, 1.26 | 6.58, 2.08 | 37.9 17.9 20.7 | 747 |
| 72 | 1.33, 7.26 | 7.32, 2.83 | 8.28, 3.77 | 33.5 23.3 26.3 | 872 |
| 76 | 0.44, 3.75 | 4.53, 2.82 | 5.17, 3.41 | 24.4 17.6 20.3 | 840 |
| 80 | 3.65, 2.24 | 6.25, 1.55 | 7.89, 2.59 | 14.0 19.3 24.1 | 444 |
| 84 | 6.34, 5.16 | 8.46, 3.43 | 11.06, 8.00 | 26.0 26.1 35.1 | 941 |
| 88 | 0.31, 5.67 | 5.23, 7.26 | -1.24, 9.53 | 31.7 30.3 44.3 | 1965 |
| 92 | 1.60, 2.20 | 2.60, 3.64 | 0.33, 2.77 | 11.7 18.6 20.6 | 1089 |
| 96 | 2.60, 1.69 | 2.78, 2.62 | 2.90, 1.72 | 9.7 14.1 10.5 | 686 |
| 100 | 4.07, 1.19 | 4.36, 1.52 | 4.41, 2.54 | 12.5 14.0 16.6 | 517 |
| 104 | 5.55, 1.64 | 5.59, 2.57 | 4.62, 2.92 | 17.5 19.2 18.0 | 664 |
| 108 | 7.04, 2.56 | 5.81, 2.43 | 4.67, 4.21 | 22.3 19.4 21.8 | 845 |
| 112 | 9.41, 5.61 | 7.36, 4.89 | 4.05, 3.05 | 30.4 26.7 17.4 | 1150 |
| 116 | 3.27, 11.96 | 3.12, 7.00 | 5.75, 4.01 | 41.1 30.2 22.6 | 2156 |
| 120 | -2.04, 8.15 | 2.41, 5.16 | 3.88, 8.69 | 45.0 24.9 34.0 | 2636 |
| 124 | -1.19, 3.52 | 2.78, 3.08 | 0.19, 4.17 | 35.4 16.1 27.3 | 1976 |
| 128 | 0.56, 2.80 | 4.82, 5.07 | 2.42, 4.16 | 19.3 24.4 20.9 | 1721 |
| 132 | 1.01, 2.70 | 0.97, 6.02 | 0.25, 4.05 | 16.4 30.7 26.5 | 2182 |
| 136 | 0.90, 3.02 | 1.46, 4.08 | 1.52, 2.58 | 18.6 22.1 14.1 | 1776 |
| 140 | 0.73, 2.98 | 0.03, 6.38 | 1.45, 4.85 | 19.2 34.7 25.4 | 2468 |
| 144 | 1.01, 1.61 | -1.84, 2.47 | -0.75, 2.45 | 9.2 44.3 30.3 | 2125 |
| 148 | 2.34, 1.79 | -0.44, 1.09 | 0.48, 1.56 | 9.7 28.3 12.3 | 1368 |
| 152 | 3.32, 3.59 | 0.39, 0.79 | 0.66, 1.54 | 18.5 8.2 10.6 | 1330 |
| 156 | -0.72, 5.65 | 0.73, 0.64 | 0.40, 1.29 | 36.0 3.3 11.3 | 1847 |
| 160 | -1.58, 1.90 | 1.11, 0.35 | 0.76, 0.54 | 44.4 0.7 2.4 | 1261 |
| 164 | -0.49, 0.79 | 1.48, 0.24 | 1.23, 0.31 | 34.6 1.2 0.7 | 741 |
| 168 | 0.21, 0.44 | 1.76, 0.19 | 1.57, 0.22 | 11.6 2.1 1.4 | 376 |
| 172 | 0.67, 0.30 | 1.99, 0.16 | 1.83, 0.17 | 1.7 3.0 2.3 | 213 |
| 176 | 1.00, 0.22 | 2.18, 0.14 | 2.04, 0.14 | 0.3 3.7 3.1 | 150 |
| 180 | 1.26, 0.17 | 2.35, 0.12 | 2.21, 0.13 | 0.5 4.5 3.9 | 119 |
| 184 | 1.46, 0.14 | 2.50, 0.11 | 2.37, 0.11 | 1.0 5.1 4.5 | 100 |
| 188 | 1.64, 0.12 | 2.64, 0.11 | 2.51, 0.10 | 1.6 5.7 5.1 | 88.7 |
| 192 | 1.79, 0.10 | 2.78, 0.11 | 2.64, 0.10 | 2.1 6.3 5.7 | 81.5 |
| 196 | 1.92, 0.09 | 2.91, 0.11 | 2.77, 0.10 | 2.6 6.8 6.2 | 77.4 |
| 200 | 2.03, 0.08 | 3.04, 0.11 | 2.88, 0.10 | 3.1 7.3 6.7 | 75.7 |
| 204 | 2.14, 0.08 | 3.17, 0.12 | 3.00, 0.10 | 3.6 7.9 7.2 | 76.2 |
| 208 | 2.24, 0.08 | 3.31, 0.13 | 3.12, 0.10 | 4.0 8.5 7.7 | 79.1 |
| 212 | 2.34, 0.07 | 3.46, 0.15 | 3.24, 0.11 | 4.4 9.1 8.2 | 84.8 |
| 216 | 2.43, 0.07 | 3.64, 0.18 | 3.36, 0.12 | 4.8 9.8 8.7 | 94.3 |
| 220 | 2.52, 0.08 | 3.85, 0.23 | 3.50, 0.14 | 5.1 10.6 9.2 | 110 |
| 224 | 2.61, 0.08 | 4.11, 0.32 | 3.65, 0.16 | 5.5 11.6 9.8 | 135 |
| 228 | 2.71, 0.10 | 4.47, 0.48 | 3.83, 0.19 | 6.0 13.0 10.5 | 182 |
| 232 | 2.81, 0.13 | 4.98, 0.88 | 4.03, 0.23 | 6.4 15.0 11.3 | 284 |
| 236 | 2.93, 0.22 | 5.51, 2.08 | 4.28, 0.31 | 6.9 18.1 12.2 | 565 |
| 240 | 2.88, 0.36 | 3.67, 3.99 | 4.56, 0.43 | 6.9 20.2 13.2 | 1146 |
| 244 | 2.87, 0.24 | 2.16, 2.08 | 4.95, 0.57 | 6.7 10.9 14.6 | 865 |
| 248 | 3.03, 0.20 | 2.91, 1.18 | 5.55, 0.89 | 7.4 8.7 16.7 | 611 |
| 252 | 3.22, 0.26 | 3.74, 1.24 | 6.39, 1.68 | 8.2 11.5 19.8 | 756 |
| 256 | 3.44, 0.44 | 4.38, 2.20 | 7.07, 3.79 | 9.2 15.6 24.3 | 1413 |
| 260 | 3.47, 0.86 | 3.37, 3.78 | 5.28, 6.73 | 9.9 19.2 29.0 | 2644 |
| 264 | 3.29, 0.97 | 1.55, 2.81 | 0.80, 6.85 | 9.5 15.4 33.6 | 3233 |
| 268 | 3.19, 1.48 | 1.90, 1.89 | -0.37, 3.42 | 10.4 9.8 28.3 | 2703 |
| 272 | 2.28, 1.31 | 1.89, 2.00 | 0.47, 2.15 | 7.3 10.3 16.2 | 2286 |
| 276 | 2.26, 0.68 | 1.60, 1.36 | 0.96, 1.68 | 5.0 6.5 9.8 | 1641 |
| 280 | 2.49, 0.42 | 2.08, 0.95 | 1.14, 1.44 | 5.3 5.3 7.5 | 1226 |
| 284 | 2.71, 0.31 | 2.56, 1.12 | 1.53, 1.19 | 6.1 7.4 5.4 | 1056 |
| 288 | 2.90, 0.30 | 2.30, 1.56 | 1.53, 1.32 | 6.9 8.5 6.3 | 1293 |
| 292 | 3.08, 0.28 | 2.11, 1.04 | 1.55, 0.88 | 7.6 5.8 3.7 | 939 |
| 296 | 3.31, 0.32 | 2.59, 0.83 | 2.00, 0.69 | 8.6 6.6 4.1 | 723 |
| 300 | 3.58, 0.45 | 3.16, 1.10 | 2.48, 0.84 | 9.7 9.3 6.2 | 861 |
| 304 | 3.83, 0.79 | 3.52, 2.12 | 2.81, 1.50 | 11.0 13.3 9.5 | 1498 |
| 308 | 3.64, 1.20 | 2.01, 3.26 | 1.92, 2.28 | 11.1 17.1 11.9 | 2571 |
| 312 | 3.66, 1.02 | 0.98, 1.94 | 1.34, 1.50 | 10.8 11.6 7.5 | 2110 |
| 316 | 4.22, 1.22 | 1.38, 1.34 | 1.58, 1.34 | 13.0 6.4 6.4 | 1734 |
| 320 | 4.89, 2.19 | 1.54, 1.28 | 1.25, 1.32 | 16.8 6.0 6.4 | 2006 |
| 324 | 4.49, 4.58 | 1.64, 1.44 | 1.21, 0.99 | 22.7 7.0 4.2 | 2609 |
| 328 | 0.80, 5.32 | 1.03, 1.51 | 1.12, 0.76 | 29.0 8.4 2.8 | 3413 |
| 332 | -0.57, 2.64 | 0.85, 0.81 | 1.23, 0.42 | 28.4 3.9 1.1 | 2600 |
| 336 | -0.02, 1.25 | 1.10, 0.43 | 1.42, 0.25 | 17.8 1.0 1.0 | 1551 |
| 340 | 0.52, 0.69 | 1.33, 0.27 | 1.58, 0.17 | 5.6 0.8 1.4 | 853 |
| 344 | 0.91, 0.44 | 1.50, 0.19 | 1.71, 0.13 | 1.3 1.2 1.8 | 502 |
| 348 | 1.18, 0.30 | 1.64, 0.14 | 1.81, 0.10 | 0.6 1.6 2.2 | 335 |
| 352 | 1.39, 0.22 | 1.74, 0.11 | 1.89, 0.08 | 0.9 1.9 2.5 | 244 |
| 356 | 1.54, 0.17 | 1.83, 0.09 | 1.96, 0.07 | 1.3 2.3 2.8 | 188 |
| 360 | 1.66, 0.13 | 1.90, 0.08 | 2.02, 0.06 | 1.7 2.6 3.0 | 151 |
| 364 | 1.77, 0.11 | 1.97, 0.07 | 2.07, 0.05 | 2.0 2.8 3.3 | 126 |
| 368 | 1.85, 0.09 | 2.02, 0.06 | 2.12, 0.05 | 2.4 3.1 3.4 | 106 |
| 372 | 1.92, 0.08 | 2.07, 0.05 | 2.16, 0.04 | 2.6 3.3 3.6 | 91.9 |
| 376 | 1.98, 0.06 | 2.12, 0.04 | 2.20, 0.04 | 2.9 3.4 3.8 | 80.5 |
| 380 | 2.04, 0.06 | 2.16, 0.04 | 2.23, 0.03 | 3.1 3.6 3.9 | 71.3 |
| 384 | 2.08, 0.05 | 2.19, 0.04 | 2.27, 0.03 | 3.3 3.8 4.1 | 63.9 |
| 388 | 2.12, 0.04 | 2.22, 0.03 | 2.29, 0.03 | 3.5 3.9 4.2 | 57.7 |
| 392 | 2.16, 0.04 | 2.25, 0.03 | 2.32, 0.03 | 3.6 4.0 4.3 | 52.5 |
| 396 | 2.19, 0.04 | 2.28, 0.03 | 2.35, 0.02 | 3.8 4.1 4.4 | 48.0 |

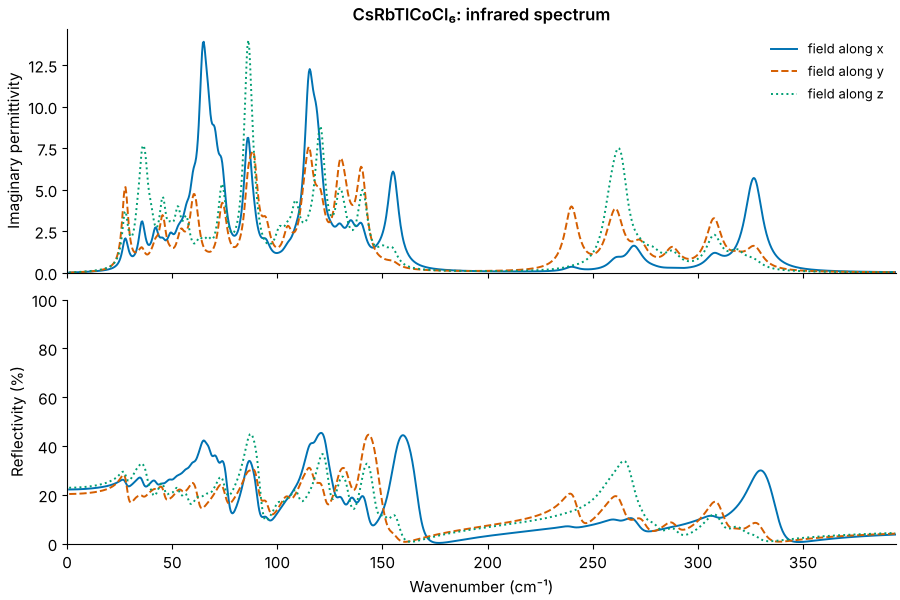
The imaginary permittivity (top) and the reflectivity at normal incidence (bottom) of ordering F1-1 (P-1), for light polarised along each Cartesian axis. Each line has an assumed width of 3 cm⁻¹ plus 2% of its frequency.

Without damping, the widest bands of negative permittivity are 156–167 cm⁻¹ along x; 141–147 cm⁻¹ along y; 87–92 cm⁻¹ along z.

#### Error bars

The whole strength is 1100 ± 1 km/mol per formula unit. Worked out again, it changes by 0.1 with the field's response from the other k-mesh.

The error bars are numerical, and rounded up. They leave out the functional's own error, which is usually the larger, and all effects of temperature.

### Ordering F1-258 (P1)

#### The lines

A vibration absorbs infrared light if it moves charge. Its dipole p is the sum over the atoms of the Born charge times the mass-weighted eigenvector over the root of the mass. The modes are from r²SCAN+rVV10 with a Hubbard U of 4.25 eV on Co and the Born charges from HSE06, both in our DFT code. A line's strength, averaged over directions, is 974.88 |p|² in km/mol of cells, with p in e/√amu. For the strongest, at 308 cm⁻¹ (A), that is 974.88 × 0.30666 = 299.0 km/mol, or 74.7 for each of the cell's 4 formula units.

The log of the vibrations tells of the spins and the U.

| cm⁻¹ | µm | Symmetry | Strength (km/mol per formula unit) | Share of all (%) | Share along x, y, z (%) | Kinetic energy and motion |
| --- | --- | --- | --- | --- | --- | --- |
| 24.2 | 413.5 | A | 0.0714 | 0.0 | 1 89 10 | Tl 41%, Cl 27%, Cs 15% |
| 26.7 | 374.3 | A | 2.16 | 0.2 | 80 6 14 | Tl 65%, Cl 15% |
| 28.6 | 349.0 | A | 3.23 | 0.3 | 8 40 52 | Tl 51%, Cl 18%, Rb 17% |
| 29.8 | 335.2 | A | 0.679 | 0.1 | 13 78 9 | Tl 66%, Cl 18% |
| 31.2 | 320.3 | A | 0.0737 | 0.0 | 5 44 51 | Tl 59%, Rb 16% |
| 32.1 | 311.3 | A | 0.262 | 0.0 | 99 0 1 | Tl 44%, Cl 24%, Rb 23% |
| 34.4 | 290.4 | A | 4.28 | 0.4 | 17 2 81 | Tl 55%, Cl 19%, Cs 16% |
| 34.8 | 287.6 | A | 2.16 | 0.2 | 28 27 45 | Tl 49%, Cl 25%, Cs 16% |
| 35.8 | 279.5 | A | 0.564 | 0.1 | 0 2 98 | Tl 45%, Rb 27% |
| 37.2 | 269.0 | A | 0.0206 | 0.0 | 10 2 88 | Cs 28%, Cl 27%, Tl 20% |
| 38.7 | 258.3 | A | 0.885 | 0.1 | 29 21 50 | Cs 34%, Cl 27%, Rb 18% |
| 40.5 | 246.7 | A | 0.577 | 0.1 | 4 7 89 | Cs 34%, Tl 25%, Rb 21% |
| 41.0 | 244.0 | A | 1.23 | 0.1 | 91 8 1 | Tl 34%, Cl 26%, Rb 21% |
| 42.7 | 234.3 | A | 0.139 | 0.0 | 32 66 2 | Cs 45%, Cl 27% |
| 43.6 | 229.4 | A | 0.397 | 0.0 | 50 29 20 | Rb 40%, Cl 25%, Cs 22% |
| 44.0 | 227.5 | A | 1.89 | 0.2 | 11 11 78 | Tl 35%, Rb 24%, Cs 21% |
| 45.7 | 219.0 | A | 0.534 | 0.0 | 42 51 7 | Cs 36%, Cl 28%, Rb 18% |
| 46.4 | 215.6 | A | 1.53 | 0.1 | 57 40 3 | Rb 38%, Tl 24%, Cl 20% |
| 47.4 | 210.9 | A | 5.88 | 0.5 | 39 34 28 | Cl 31%, Cs 29%, Rb 25% |
| 48.9 | 204.3 | A | 1.88 | 0.2 | 76 20 5 | Cl 33%, Cs 28%, Rb 25% |
| 51.5 | 194.2 | A | 10.3 | 0.9 | 70 14 17 | Cl 48%, Cs 23% |
| 52.0 | 192.4 | A | 0.737 | 0.1 | 29 67 4 | Cl 32%, Cs 27%, Rb 21% |
| 53.3 | 187.6 | A | 1.19 | 0.1 | 65 9 26 | Rb 34%, Cl 23%, Cs 22% |
| 54.0 | 185.2 | A | 0.107 | 0.0 | 30 33 37 | Cs 31%, Rb 29%, Cl 23% |
| 54.7 | 182.8 | A | 0.221 | 0.0 | 47 4 50 | Cs 43%, Cl 23%, Rb 18% |
| 56.1 | 178.2 | A | 14.7 | 1.3 | 67 17 16 | Cl 42%, Cs 27% |
| 56.7 | 176.5 | A | 10.4 | 1.0 | 30 0 70 | Cl 32%, Cs 25%, Rb 18% |
| 59.6 | 167.7 | A | 7.66 | 0.7 | 89 10 1 | Rb 32%, Cl 29%, Cs 26% |
| 60.7 | 164.6 | A | 3.63 | 0.3 | 47 48 4 | Cs 53%, Cl 20% |
| 63.0 | 158.8 | A | 0.203 | 0.0 | 0 17 83 | Cl 39%, Cs 25%, Rb 20% |
| 63.6 | 157.3 | A | 3.26 | 0.3 | 2 97 2 | Rb 29%, Cl 24%, Cs 24% |
| 64.4 | 155.2 | A | 0.673 | 0.1 | 39 16 45 | Rb 31%, Cl 30%, Cs 25% |
| 65.2 | 153.3 | A | 0.491 | 0.0 | 6 67 27 | Cs 33%, Cl 24%, Tl 21% |
| 66.6 | 150.0 | A | 1.14 | 0.1 | 29 67 4 | Cl 45%, Cs 25%, Rb 18% |
| 67.1 | 149.0 | A | 1.53 | 0.1 | 3 97 0 | Cl 37%, Rb 18%, Co 17% |
| 69.0 | 145.0 | A | 0.792 | 0.1 | 46 0 53 | Cl 49%, Rb 26% |
| 69.5 | 144.0 | A | 9.79 | 0.9 | 1 40 59 | Cl 38%, Cs 28%, Rb 25% |
| 72.0 | 138.9 | A | 3.55 | 0.3 | 12 30 58 | Cl 45%, Rb 33%, Cs 16% |
| 72.7 | 137.5 | A | 4.55 | 0.4 | 65 10 25 | Cl 35%, Cs 26%, Rb 24% |
| 73.8 | 135.4 | A | 0.0895 | 0.0 | 98 2 0 | Cl 68% |
| 74.4 | 134.4 | A | 3.06 | 0.3 | 3 43 55 | Cl 47%, Cs 21%, Rb 21% |
| 76.4 | 130.9 | A | 1.67 | 0.2 | 10 62 28 | Cl 47%, Cs 18% |
| 77.5 | 129.1 | A | 0.209 | 0.0 | 85 0 14 | Cl 58%, Co 19%, Rb 15% |
| 81.4 | 122.9 | A | 1.28 | 0.1 | 11 11 78 | Cl 66%, Rb 19% |
| 82.4 | 121.4 | A | 22.0 | 2.0 | 11 51 38 | Cl 45%, Rb 34% |
| 83.5 | 119.8 | A | 6.13 | 0.6 | 62 27 11 | Cl 65%, Co 15% |
| 84.3 | 118.6 | A | 5.99 | 0.5 | 68 1 32 | Cl 71% |
| 85.7 | 116.7 | A | 21.6 | 2.0 | 48 4 48 | Cl 59%, Co 17% |
| 86.9 | 115.1 | A | 5.31 | 0.5 | 36 6 58 | Cl 71% |
| 86.9 | 115.0 | A | 2.32 | 0.2 | 41 59 0 | Cl 64% |
| 88.4 | 113.2 | A | 2.65 | 0.2 | 8 62 30 | Cl 65% |
| 90.5 | 110.5 | A | 0.105 | 0.0 | 2 4 94 | Cl 53%, Co 17%, Rb 16% |
| 92.4 | 108.2 | A | 0.352 | 0.0 | 47 12 41 | Cl 69% |
| 94.1 | 106.2 | A | 1.25 | 0.1 | 8 0 92 | Cl 79% |
| 94.4 | 105.9 | A | 2.28 | 0.2 | 50 39 10 | Cl 56%, Rb 18%, Co 16% |
| 96.0 | 104.1 | A | 4.02 | 0.4 | 3 18 79 | Cl 69% |
| 96.7 | 103.4 | A | 6.28 | 0.6 | 46 52 2 | Cl 72% |
| 97.0 | 103.1 | A | 14.2 | 1.3 | 18 34 48 | Cl 72% |
| 99.3 | 100.7 | A | 2.99 | 0.3 | 2 6 93 | Cl 71%, Rb 18% |
| 101.2 | 98.9 | A | 5.05 | 0.5 | 28 4 68 | Cl 77% |
| 102.0 | 98.1 | A | 1.63 | 0.1 | 0 9 91 | Cl 75% |
| 104.0 | 96.2 | A | 4.16 | 0.4 | 48 50 1 | Cl 80% |
| 105.6 | 94.7 | A | 1.27 | 0.1 | 25 49 26 | Cl 78% |
| 108.1 | 92.5 | A | 0.0994 | 0.0 | 2 11 87 | Cl 90% |
| 111.0 | 90.1 | A | 3.41 | 0.3 | 16 73 12 | Cl 84% |
| 112.2 | 89.1 | A | 26.6 | 2.4 | 34 25 40 | Cl 80% |
| 115.8 | 86.3 | A | 5.77 | 0.5 | 15 78 7 | Cl 86% |
| 118.2 | 84.6 | A | 20.0 | 1.8 | 63 31 6 | Cl 85% |
| 119.3 | 83.8 | A | 28.6 | 2.6 | 57 42 1 | Cl 86% |
| 120.0 | 83.3 | A | 20.8 | 1.9 | 30 29 42 | Cl 83% |
| 121.9 | 82.0 | A | 23.1 | 2.1 | 9 39 52 | Cl 82% |
| 125.7 | 79.5 | A | 8.35 | 0.8 | 66 1 33 | Cl 86%; bends CoCl₄ groups |
| 127.4 | 78.5 | A | 4.58 | 0.4 | 77 2 21 | Cl 90% |
| 128.0 | 78.1 | A | 2.56 | 0.2 | 4 91 5 | Cl 92%; bends CoCl₄ groups |
| 129.8 | 77.1 | A | 1.30 | 0.1 | 1 10 89 | Cl 86%; bends CoCl₄ groups |
| 130.5 | 76.6 | A | 15.5 | 1.4 | 9 33 58 | Cl 92%; bends CoCl₄ groups |
| 132.6 | 75.4 | A | 21.2 | 1.9 | 0 66 34 | Cl 86%; bends CoCl₄ groups |
| 135.7 | 73.7 | A | 0.859 | 0.1 | 14 25 61 | Cl 86%; bends CoCl₄ groups |
| 137.4 | 72.8 | A | 22.6 | 2.1 | 0 31 68 | Cl 77%; bends CoCl₄ groups |
| 138.3 | 72.3 | A | 6.52 | 0.6 | 34 54 12 | Cl 86% |
| 139.5 | 71.7 | A | 2.22 | 0.2 | 4 67 29 | Cl 89% |
| 141.3 | 70.8 | A | 16.0 | 1.5 | 71 26 2 | Cl 85% |
| 141.5 | 70.7 | A | 29.7 | 2.7 | 60 40 0 | Cl 86% |
| 146.2 | 68.4 | A | 2.97 | 0.3 | 91 1 7 | Cl 83%; bends CoCl₄ groups |
| 147.3 | 67.9 | A | 0.501 | 0.0 | 2 90 8 | Cl 88% |
| 148.5 | 67.4 | A | 7.06 | 0.6 | 12 32 56 | Cl 86%; bends CoCl₄ groups |
| 150.0 | 66.7 | A | 5.21 | 0.5 | 38 45 17 | Cl 86%; bends CoCl₄ groups |
| 150.5 | 66.4 | A | 8.74 | 0.8 | 5 31 64 | Cl 88%; bends CoCl₄ groups |
| 152.8 | 65.4 | A | 0.619 | 0.1 | 91 0 9 | Cl 94% |
| 154.6 | 64.7 | A | 8.87 | 0.8 | 87 2 11 | Cl 90%; bends CoCl₄ groups |
| 156.1 | 64.1 | A | 11.0 | 1.0 | 82 12 6 | Cl 90% |
| 159.4 | 62.7 | A | 0.360 | 0.0 | 25 6 69 | Cl 90%; bends CoCl₄ groups |
| 162.2 | 61.6 | A | 14.7 | 1.3 | 80 0 20 | Cl 87% |
| 187.9 | 53.2 | A | 0.134 | 0.0 | 54 33 12 | Cl 99%; stretches Tl–Cl |
| 193.5 | 51.7 | A | 0.0424 | 0.0 | 0 16 83 | Cl 99%; stretches Tl–Cl |
| 243.0 | 41.2 | A | 7.88 | 0.7 | 18 82 0 | Cl 89%; stretches Tl–Cl |
| 245.4 | 40.8 | A | 1.62 | 0.1 | 14 84 2 | Cl 88%; stretches Tl–Cl |
| 247.8 | 40.4 | A | 40.6 | 3.7 | 2 93 5 | Cl 84%; stretches Tl–Cl |
| 254.4 | 39.3 | A | 36.3 | 3.3 | 2 28 70 | Cl 83%, Tl 16%; stretches Tl–Cl |
| 261.8 | 38.2 | A | 58.2 | 5.3 | 0 64 35 | Cl 79%; stretches Tl–Cl |
| 263.5 | 38.0 | A | 29.3 | 2.7 | 2 0 97 | Cl 83%, Tl 17%; stretches Tl–Cl |
| 267.0 | 37.5 | A | 61.7 | 5.6 | 34 26 40 | Cl 82%, Co 18%; stretches Co–Cl |
| 270.9 | 36.9 | A | 14.1 | 1.3 | 57 2 41 | Cl 79%, Co 17%; stretches Co–Cl out of phase |
| 279.1 | 35.8 | A | 1.88 | 0.2 | 39 10 51 | Cl 96%; stretches Co–Cl |
| 280.3 | 35.7 | A | 13.8 | 1.3 | 1 20 79 | Cl 88%; stretches Co–Cl |
| 281.5 | 35.5 | A | 1.70 | 0.2 | 84 8 8 | Cl 90%; stretches Co–Cl |
| 284.4 | 35.2 | A | 1.02 | 0.1 | 29 1 70 | Cl 75%, Co 25%; stretches Co–Cl out of phase |
| 288.3 | 34.7 | A | 34.8 | 3.2 | 0 56 44 | Cl 83%, Co 16%; stretches Co–Cl |
| 293.7 | 34.1 | A | 1.65 | 0.1 | 7 56 37 | Cl 79%, Co 21%; stretches Co–Cl |
| 308.4 | 32.4 | A | 74.7 | 6.8 | 1 58 41 | Cl 59%, Co 41%; stretches Co–Cl out of phase |
| 313.1 | 31.9 | A | 2.76 | 0.3 | 38 46 16 | Cl 61%, Co 39%; stretches Co–Cl out of phase |
| 319.3 | 31.3 | A | 51.1 | 4.7 | 11 48 41 | Cl 56%, Co 44%; stretches Co–Cl out of phase |
| 322.4 | 31.0 | A | 41.1 | 3.7 | 81 4 15 | Cl 58%, Co 42%; stretches Co–Cl out of phase |
| 326.6 | 30.6 | A | 14.5 | 1.3 | 88 2 10 | Cl 58%, Co 41%; stretches Co–Cl out of phase |
| 330.6 | 30.2 | A | 4.22 | 0.4 | 53 15 32 | Cl 58%, Co 42%; stretches Co–Cl out of phase |
| 333.5 | 30.0 | A | 65.4 | 6.0 | 91 9 0 | Cl 57%, Co 43%; stretches Co–Cl out of phase |
| 337.3 | 29.6 | A | 0.256 | 0.0 | 3 1 97 | Cl 57%, Co 43%; stretches Co–Cl out of phase |

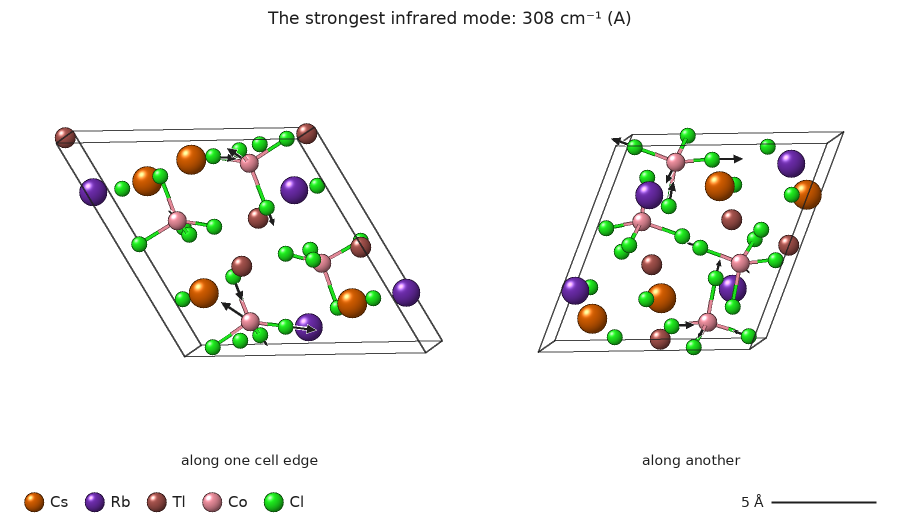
The strongest infrared mode of ordering F1-258 (P1), at 308 cm⁻¹ (A). Its kinetic energy and motion: Cl 59%, Co 41%; stretches Co–Cl out of phase. The arrows give the atoms' displacements, much enlarged and seen along two edges of the cell. Those under 15% of the largest are left out.

#### The spectrum

A line's oscillator tensor is S(αβ) = 4π(e²/4πε₀) p(α) p(β)/V, with e²/4πε₀ = 14.400 eV Å and V = 1200.70 Å³, times 521.47² to put it in cm⁻². With ε∞, from the permittivity's run, in the last row:

| cm⁻¹ | S xx | yy | zz | yz | xz | xy |
| --- | --- | --- | --- | --- | --- | --- |
| 24.2 | 0 | 11 | 1 | -4 | 0 | -1 |
| 26.7 | 290 | 21 | 53 | 33 | -123 | -78 |
| 28.6 | 43 | 216 | 285 | 248 | -111 | -97 |
| 29.8 | 15 | 89 | 10 | 30 | -12 | -37 |
| 31.2 | 1 | 5 | 6 | -6 | -2 | 2 |
| 32.1 | 43 | 0 | 1 | 0 | -5 | 2 |
| 34.4 | 123 | 12 | 584 | -83 | -268 | 38 |
| 34.8 | 102 | 99 | 163 | 127 | -129 | -100 |
| 35.8 | 0 | 2 | 93 | -12 | -5 | 1 |
| 37.2 | 0 | 0 | 3 | 0 | 1 | 0 |
| 38.7 | 43 | 32 | 74 | -48 | 57 | -37 |
| 40.5 | 4 | 7 | 86 | -25 | -18 | 5 |
| 41.0 | 189 | 16 | 2 | -6 | 20 | -55 |
| 42.7 | 7 | 15 | 1 | 3 | -2 | -11 |
| 43.6 | 34 | 20 | 14 | -16 | 21 | -26 |
| 44.0 | 35 | 35 | 247 | -93 | -93 | 35 |
| 45.7 | 38 | 46 | 6 | 17 | -15 | -42 |
| 46.4 | 148 | 102 | 7 | -27 | 32 | -123 |
| 47.4 | 382 | 332 | 274 | -302 | 324 | -356 |
| 48.9 | 239 | 62 | 15 | 30 | 60 | 122 |
| 51.5 | 1203 | 234 | 292 | -261 | 592 | -531 |
| 52.0 | 36 | 83 | 4 | 19 | 13 | 55 |
| 53.3 | 129 | 18 | 52 | 31 | 82 | 49 |
| 54.0 | 5 | 6 | 7 | 6 | -6 | -6 |
| 54.7 | 17 | 1 | 18 | 5 | -18 | -5 |
| 56.1 | 1658 | 418 | 390 | -404 | 804 | -833 |
| 56.7 | 518 | 1 | 1235 | 34 | 800 | 22 |
| 59.6 | 1142 | 133 | 13 | -42 | -123 | 389 |
| 60.7 | 288 | 295 | 27 | 90 | 89 | 291 |
| 63.0 | 0 | 6 | 28 | 13 | 0 | 0 |
| 63.6 | 9 | 529 | 10 | 71 | 9 | 69 |
| 64.4 | 44 | 18 | 51 | 30 | 47 | 28 |
| 65.2 | 5 | 55 | 23 | -35 | 11 | -17 |
| 66.6 | 56 | 128 | 8 | -33 | -22 | 85 |
| 67.1 | 8 | 249 | 0 | -1 | 0 | -44 |
| 69.0 | 62 | 0 | 71 | 6 | 66 | 5 |
| 69.5 | 23 | 653 | 970 | 796 | 150 | 123 |
| 72.0 | 71 | 180 | 347 | 250 | 156 | 113 |
| 72.7 | 500 | 78 | 188 | -121 | -307 | 197 |
| 73.8 | 15 | 0 | 0 | 0 | -1 | -2 |
| 74.4 | 13 | 219 | 283 | 249 | -60 | -53 |
| 76.4 | 27 | 175 | 80 | -118 | 46 | -69 |
| 77.5 | 30 | 0 | 5 | 1 | 12 | 2 |
| 81.4 | 24 | 23 | 168 | -62 | 63 | -23 |
| 82.4 | 402 | 1891 | 1413 | -1634 | -754 | 872 |
| 83.5 | 641 | 277 | 113 | 177 | -269 | -422 |
| 84.3 | 682 | 6 | 319 | 44 | -467 | -65 |
| 85.7 | 1740 | 147 | 1746 | 507 | -1743 | -506 |
| 86.9 | 323 | 53 | 517 | 166 | -408 | -131 |
| 86.9 | 160 | 230 | 1 | -15 | 12 | -191 |
| 88.4 | 37 | 277 | 132 | 191 | -70 | -101 |
| 90.5 | 0 | 1 | 17 | 4 | 2 | 1 |
| 92.4 | 28 | 7 | 24 | -13 | -26 | 14 |
| 94.1 | 16 | 0 | 194 | 9 | 55 | 2 |
| 94.4 | 192 | 151 | 40 | 78 | -88 | -171 |
| 96.0 | 23 | 119 | 535 | -252 | -111 | 52 |
| 96.7 | 485 | 554 | 18 | 99 | -93 | -518 |
| 97.0 | 430 | 814 | 1137 | 962 | -699 | -591 |
| 99.3 | 8 | 28 | 467 | -114 | -63 | 15 |
| 101.2 | 237 | 37 | 576 | 145 | -369 | -93 |
| 102.0 | 0 | 25 | 249 | -79 | 5 | -1 |
| 104.0 | 339 | 351 | 9 | -57 | 56 | -345 |
| 105.6 | 53 | 106 | 55 | 76 | -54 | -75 |
| 108.1 | 0 | 2 | 15 | 5 | 2 | 1 |
| 111.0 | 90 | 417 | 67 | -167 | -78 | 194 |
| 112.2 | 1525 | 1135 | 1806 | 1431 | -1660 | -1316 |
| 115.8 | 141 | 757 | 73 | -235 | 101 | -327 |
| 118.2 | 2118 | 1032 | 215 | -471 | 675 | -1478 |
| 119.3 | 2765 | 2024 | 24 | 222 | -260 | -2366 |
| 120.0 | 1034 | 999 | 1459 | -1207 | 1228 | -1016 |
| 121.9 | 362 | 1514 | 2015 | -1746 | 854 | -740 |
| 125.7 | 925 | 15 | 463 | -84 | 654 | -119 |
| 127.4 | 593 | 19 | 159 | -55 | 307 | -107 |
| 128.0 | 15 | 393 | 23 | 95 | -19 | -77 |
| 129.8 | 2 | 21 | 195 | 65 | 18 | 6 |
| 130.5 | 239 | 855 | 1513 | 1137 | 601 | 452 |
| 132.6 | 11 | 2333 | 1216 | 1684 | -117 | -162 |
| 135.7 | 20 | 36 | 88 | -56 | 42 | -27 |
| 137.4 | 13 | 1196 | 2592 | -1761 | -180 | 123 |
| 138.3 | 376 | 592 | 129 | 276 | 220 | 471 |
| 139.5 | 15 | 249 | 109 | 165 | 41 | 62 |
| 141.3 | 1915 | 708 | 67 | -217 | -358 | 1164 |
| 141.5 | 2976 | 2015 | 7 | 118 | 144 | 2449 |
| 146.2 | 457 | 6 | 37 | -15 | -130 | 53 |
| 147.3 | 2 | 76 | 7 | -23 | -3 | 11 |
| 148.5 | 143 | 381 | 663 | -503 | -307 | 233 |
| 150.0 | 332 | 398 | 145 | -240 | -219 | 364 |
| 150.5 | 74 | 458 | 937 | -655 | -263 | 184 |
| 152.8 | 95 | 0 | 9 | 1 | 30 | 3 |
| 154.6 | 1298 | 26 | 168 | 66 | 467 | 183 |
| 156.1 | 1512 | 220 | 116 | 160 | 419 | 577 |
| 159.4 | 15 | 4 | 42 | 12 | 25 | 7 |
| 162.2 | 1979 | 7 | 491 | 58 | 986 | 117 |
| 187.9 | 12 | 8 | 3 | -5 | 6 | -10 |
| 193.5 | 0 | 1 | 6 | -3 | 0 | 0 |
| 243.0 | 234 | 1091 | 1 | 25 | 12 | 505 |
| 245.4 | 39 | 228 | 6 | 36 | 15 | 94 |
| 247.8 | 167 | 6321 | 331 | 1446 | 235 | 1029 |
| 254.4 | 96 | 1723 | 4277 | -2715 | -642 | 408 |
| 261.8 | 12 | 6303 | 3466 | 4674 | 205 | 277 |
| 263.5 | 120 | 3 | 4807 | -123 | 761 | -20 |
| 267.0 | 3537 | 2697 | 4145 | 3344 | -3829 | -3089 |
| 270.9 | 1357 | 41 | 966 | 198 | -1145 | -235 |
| 279.1 | 125 | 31 | 160 | 71 | -141 | -63 |
| 280.3 | 34 | 460 | 1829 | 917 | 250 | 125 |
| 281.5 | 242 | 23 | 22 | -22 | 72 | -75 |
| 284.4 | 50 | 2 | 120 | 15 | -77 | -10 |
| 288.3 | 4 | 3265 | 2582 | 2904 | -107 | -121 |
| 293.7 | 20 | 155 | 102 | 126 | -45 | -55 |
| 308.4 | 150 | 7235 | 5182 | -6123 | 881 | -1041 |
| 313.1 | 178 | 212 | 73 | -124 | 114 | -195 |
| 319.3 | 927 | 4150 | 3521 | -3823 | -1807 | 1962 |
| 322.4 | 5608 | 266 | 1041 | -526 | 2416 | -1221 |
| 326.6 | 2135 | 56 | 242 | -117 | 719 | -347 |
| 330.6 | 379 | 106 | 226 | -155 | 292 | -200 |
| 333.5 | 9973 | 1013 | 10 | 100 | 312 | 3178 |
| 337.3 | 1 | 0 | 42 | -3 | -7 | 1 |
| ε∞ | 2.894 | 2.962 | 2.983 | -0.017 | -0.005 | -0.014 |

Each line is a damped oscillator, which adds S/(ω₀² − ω² − iγω) to ε∞. A harmonic calculation gives no γ, so for drawing and tabulating the curves it is set to 3 cm⁻¹ plus 2% of ω₀, which is a setting and not a result. The peaks' heights rest on that, and their areas don't. With the complex index N = √ε, the reflectivity at normal incidence is |(N − 1)/(N + 1)|² and the absorption coefficient is 4πω Im N, with ω in cm⁻¹. Where a line is strong enough for its longitudinal frequency to lie well above it compared with the damping, the real part of the permittivity along its polarisation is negative over much of the range between the two, so light of that polarisation is strongly reflected there (a reststrahlen band), with a peak reflectivity that depends on the assumed damping. The permittivity has off-diagonal entries, which mix the polarisations, so these curves from its diagonal are approximate.

| cm⁻¹ | ε xx (real, imaginary) | ε yy (real, imaginary) | ε zz (real, imaginary) | Reflectivity along x, y, z (%) | Mean absorption (cm⁻¹) |
| --- | --- | --- | --- | --- | --- |
| 4 | 8.16, 0.03 | 6.87, 0.02 | 7.88, 0.03 | 23.2 20.0 22.5 | 0.232 |
| 8 | 8.25, 0.06 | 6.93, 0.04 | 7.97, 0.06 | 23.4 20.2 22.7 | 0.994 |
| 12 | 8.42, 0.11 | 7.03, 0.07 | 8.14, 0.11 | 23.8 20.5 23.1 | 2.54 |
| 16 | 8.72, 0.19 | 7.21, 0.11 | 8.42, 0.18 | 24.4 20.9 23.8 | 5.60 |
| 20 | 9.24, 0.37 | 7.52, 0.22 | 8.91, 0.33 | 25.5 21.7 24.8 | 13.0 |
| 24 | 10.31, 1.24 | 8.07, 0.65 | 9.87, 0.85 | 27.8 23.1 26.9 | 44.5 |
| 28 | 7.99, 2.82 | 8.16, 2.67 | 10.08, 3.55 | 24.5 24.7 28.9 | 176 |
| 32 | 8.88, 1.79 | 6.30, 1.31 | 9.80, 3.25 | 25.4 19.1 28.2 | 144 |
| 36 | 8.36, 1.99 | 6.50, 1.11 | 4.92, 4.89 | 24.5 19.5 24.0 | 236 |
| 40 | 9.82, 2.31 | 7.27, 0.94 | 6.30, 2.31 | 27.5 21.3 20.4 | 166 |
| 44 | 10.78, 2.93 | 8.11, 1.70 | 7.05, 2.83 | 29.5 23.7 22.7 | 232 |
| 48 | 10.90, 6.08 | 6.84, 3.14 | 6.98, 2.84 | 32.7 22.8 22.6 | 402 |
| 52 | 8.33, 9.25 | 6.56, 2.73 | 7.78, 3.42 | 35.2 21.6 24.9 | 557 |
| 56 | 6.19, 12.25 | 6.79, 3.02 | 7.13, 7.41 | 40.0 22.5 31.3 | 883 |
| 60 | 0.12, 8.38 | 6.93, 3.11 | 3.66, 2.68 | 38.9 22.9 15.5 | 822 |
| 64 | 1.08, 2.69 | 6.08, 3.78 | 5.92, 1.89 | 16.1 22.6 18.8 | 555 |
| 68 | 3.44, 1.86 | 5.79, 3.77 | 7.64, 3.66 | 12.3 22.2 25.0 | 535 |
| 72 | 4.61, 2.72 | 4.88, 2.98 | 5.22, 4.22 | 17.5 18.7 22.4 | 639 |
| 76 | 4.93, 1.86 | 5.52, 2.43 | 5.54, 2.75 | 16.2 18.8 19.5 | 473 |
| 80 | 7.24, 2.83 | 7.36, 3.59 | 8.17, 3.99 | 23.1 24.5 26.4 | 616 |
| 84 | 6.05, 7.83 | 3.14, 5.16 | 5.50, 7.76 | 31.7 24.3 31.5 | 1410 |
| 88 | 0.44, 4.76 | 3.28, 2.85 | 1.08, 5.12 | 28.3 15.6 27.4 | 1343 |
| 92 | 2.74, 2.15 | 4.69, 1.86 | 3.56, 2.78 | 11.9 15.6 15.7 | 664 |
| 96 | 3.68, 3.06 | 5.18, 3.76 | 4.27, 4.97 | 16.9 21.2 23.8 | 1042 |
| 100 | 3.43, 2.13 | 3.82, 2.20 | 2.23, 4.15 | 13.2 14.3 21.0 | 925 |
| 104 | 4.26, 2.03 | 4.98, 2.04 | 2.32, 2.24 | 14.9 16.7 11.9 | 698 |
| 108 | 5.67, 2.04 | 6.21, 2.12 | 4.21, 1.99 | 18.5 19.9 14.7 | 595 |
| 112 | 6.33, 4.49 | 6.58, 4.35 | 4.33, 4.24 | 24.5 24.6 21.5 | 1212 |
| 116 | 6.89, 5.88 | 6.69, 5.56 | 4.15, 3.12 | 28.1 27.2 17.8 | 1344 |
| 120 | 0.91, 9.31 | 2.90, 8.34 | 4.25, 5.64 | 39.1 34.0 25.8 | 2495 |
| 124 | 0.12, 4.34 | 0.89, 4.21 | 1.60, 4.25 | 28.3 24.4 22.5 | 2062 |
| 128 | 0.38, 3.20 | 3.14, 3.65 | 2.78, 3.77 | 22.3 18.6 19.1 | 1654 |
| 132 | 1.68, 1.98 | 2.59, 5.54 | 1.64, 4.87 | 10.3 26.1 25.0 | 1841 |
| 136 | 3.59, 2.45 | 1.80, 4.60 | 1.24, 4.57 | 14.6 23.6 24.8 | 1816 |
| 140 | 3.80, 5.89 | 0.71, 5.25 | -0.77, 2.96 | 26.5 29.0 31.0 | 2443 |
| 144 | -0.62, 4.38 | -1.12, 3.12 | 0.50, 1.53 | 32.6 34.7 11.9 | 2306 |
| 148 | 0.42, 2.60 | -0.01, 2.17 | 1.25, 2.09 | 19.1 20.8 11.7 | 1777 |
| 152 | 1.39, 2.72 | -0.22, 1.56 | 0.34, 1.80 | 15.2 22.1 15.2 | 1735 |
| 156 | 0.32, 3.69 | 0.32, 0.89 | 0.68, 1.01 | 24.8 10.0 6.4 | 1552 |
| 160 | 0.12, 2.58 | 0.79, 0.47 | 1.15, 0.80 | 21.3 1.9 3.0 | 1152 |
| 164 | -0.85, 2.04 | 1.23, 0.30 | 1.11, 0.65 | 32.1 0.7 2.1 | 1145 |
| 168 | -0.28, 0.79 | 1.57, 0.22 | 1.43, 0.31 | 26.9 1.4 1.2 | 678 |
| 172 | 0.35, 0.42 | 1.83, 0.18 | 1.73, 0.20 | 7.2 2.3 2.0 | 330 |
| 176 | 0.78, 0.28 | 2.05, 0.15 | 1.97, 0.16 | 1.0 3.2 2.9 | 196 |
| 180 | 1.09, 0.21 | 2.23, 0.13 | 2.16, 0.13 | 0.3 4.0 3.6 | 142 |
| 184 | 1.33, 0.17 | 2.40, 0.12 | 2.32, 0.12 | 0.6 4.7 4.3 | 116 |
| 188 | 1.52, 0.14 | 2.54, 0.12 | 2.46, 0.11 | 1.2 5.3 4.9 | 103 |
| 192 | 1.69, 0.12 | 2.68, 0.11 | 2.59, 0.10 | 1.7 5.9 5.5 | 90.2 |
| 196 | 1.83, 0.10 | 2.81, 0.11 | 2.71, 0.10 | 2.3 6.4 6.0 | 82.3 |
| 200 | 1.96, 0.09 | 2.94, 0.11 | 2.83, 0.10 | 2.8 6.9 6.5 | 77.9 |
| 204 | 2.07, 0.08 | 3.07, 0.11 | 2.94, 0.10 | 3.3 7.5 6.9 | 76.6 |
| 208 | 2.18, 0.08 | 3.20, 0.12 | 3.05, 0.10 | 3.7 8.0 7.4 | 77.6 |
| 212 | 2.27, 0.08 | 3.34, 0.13 | 3.17, 0.11 | 4.1 8.6 7.9 | 81.0 |
| 216 | 2.37, 0.07 | 3.49, 0.15 | 3.29, 0.12 | 4.5 9.2 8.4 | 87.2 |
| 220 | 2.46, 0.08 | 3.66, 0.18 | 3.42, 0.13 | 4.9 9.9 8.9 | 97.1 |
| 224 | 2.55, 0.08 | 3.87, 0.22 | 3.57, 0.15 | 5.3 10.7 9.5 | 112 |
| 228 | 2.64, 0.09 | 4.11, 0.29 | 3.73, 0.18 | 5.7 11.6 10.1 | 137 |
| 232 | 2.74, 0.10 | 4.44, 0.41 | 3.93, 0.22 | 6.1 12.8 10.9 | 178 |
| 236 | 2.85, 0.13 | 4.88, 0.67 | 4.17, 0.29 | 6.6 14.5 11.8 | 256 |
| 240 | 2.96, 0.20 | 5.45, 1.32 | 4.49, 0.41 | 7.1 16.8 13.0 | 439 |
| 244 | 2.99, 0.30 | 5.57, 2.69 | 4.91, 0.67 | 7.3 19.4 14.5 | 809 |
| 248 | 3.03, 0.30 | 3.89, 4.08 | 5.37, 1.20 | 7.4 20.7 16.5 | 1329 |
| 252 | 3.16, 0.30 | 2.93, 2.83 | 5.73, 2.34 | 7.9 15.1 19.1 | 1392 |
| 256 | 3.35, 0.38 | 3.18, 2.60 | 4.77, 3.23 | 8.8 14.5 19.1 | 1598 |
| 260 | 3.64, 0.62 | 3.31, 3.51 | 4.81, 4.03 | 10.1 18.2 21.4 | 2056 |
| 264 | 3.79, 1.36 | 1.48, 3.51 | 2.65, 5.22 | 11.9 19.3 24.9 | 2971 |
| 268 | 2.74, 2.02 | 0.84, 2.39 | 0.78, 3.90 | 11.3 15.2 23.5 | 3097 |
| 272 | 1.99, 1.31 | 1.14, 1.26 | 0.71, 2.21 | 6.7 6.2 14.9 | 2131 |
| 276 | 2.11, 0.68 | 1.79, 0.88 | 1.44, 1.53 | 4.5 4.3 7.6 | 1303 |
| 280 | 2.34, 0.50 | 2.26, 0.93 | 1.73, 1.66 | 4.9 5.8 8.4 | 1225 |
| 284 | 2.46, 0.36 | 2.60, 1.14 | 1.77, 1.47 | 5.2 7.6 7.3 | 1163 |
| 288 | 2.64, 0.26 | 2.36, 1.69 | 1.70, 1.61 | 5.8 9.2 8.1 | 1410 |
| 292 | 2.83, 0.23 | 1.95, 1.20 | 1.52, 1.09 | 6.6 6.1 4.9 | 1103 |
| 296 | 3.01, 0.23 | 2.33, 0.86 | 1.92, 0.76 | 7.3 5.8 4.1 | 760 |
| 300 | 3.21, 0.26 | 2.87, 0.96 | 2.42, 0.80 | 8.1 8.0 5.9 | 761 |
| 304 | 3.44, 0.34 | 3.35, 1.66 | 2.84, 1.28 | 9.1 11.5 8.8 | 1154 |
| 308 | 3.70, 0.50 | 2.56, 2.93 | 2.35, 2.19 | 10.2 15.3 11.6 | 2068 |
| 312 | 4.01, 0.75 | 1.34, 2.20 | 1.57, 1.69 | 11.6 12.2 8.6 | 2065 |
| 316 | 4.38, 1.29 | 1.53, 1.81 | 1.79, 1.53 | 13.7 9.4 7.7 | 1965 |
| 320 | 4.36, 2.42 | 1.02, 1.91 | 1.32, 1.79 | 16.1 11.2 9.6 | 2666 |
| 324 | 3.23, 3.05 | 0.76, 1.13 | 0.88, 1.19 | 16.3 6.8 6.6 | 2547 |
| 328 | 2.73, 2.94 | 1.06, 0.72 | 1.01, 0.69 | 15.4 2.6 2.5 | 2005 |
| 332 | 2.06, 3.66 | 1.24, 0.65 | 1.20, 0.43 | 19.0 2.2 1.1 | 2102 |
| 336 | 0.17, 2.86 | 1.23, 0.49 | 1.39, 0.28 | 22.2 1.4 1.0 | 2105 |
| 340 | 0.17, 1.35 | 1.37, 0.28 | 1.54, 0.19 | 14.9 1.0 1.3 | 1383 |
| 344 | 0.64, 0.71 | 1.53, 0.19 | 1.67, 0.14 | 4.6 1.3 1.7 | 762 |
| 348 | 1.00, 0.43 | 1.66, 0.14 | 1.78, 0.11 | 1.1 1.6 2.1 | 446 |
| 352 | 1.26, 0.29 | 1.76, 0.11 | 1.87, 0.09 | 0.7 2.0 2.4 | 298 |
| 356 | 1.45, 0.21 | 1.85, 0.09 | 1.94, 0.07 | 1.0 2.3 2.7 | 218 |
| 360 | 1.60, 0.16 | 1.92, 0.07 | 2.00, 0.06 | 1.5 2.6 3.0 | 170 |
| 364 | 1.72, 0.13 | 1.98, 0.06 | 2.06, 0.06 | 1.9 2.9 3.2 | 137 |
| 368 | 1.81, 0.10 | 2.04, 0.06 | 2.11, 0.05 | 2.2 3.1 3.4 | 114 |
| 372 | 1.89, 0.08 | 2.08, 0.05 | 2.15, 0.04 | 2.5 3.3 3.6 | 97.6 |
| 376 | 1.96, 0.07 | 2.13, 0.04 | 2.19, 0.04 | 2.8 3.5 3.7 | 84.6 |
| 380 | 2.02, 0.06 | 2.17, 0.04 | 2.22, 0.04 | 3.0 3.6 3.9 | 74.5 |
| 384 | 2.07, 0.05 | 2.20, 0.04 | 2.26, 0.03 | 3.2 3.8 4.0 | 66.3 |
| 388 | 2.11, 0.05 | 2.23, 0.03 | 2.29, 0.03 | 3.4 3.9 4.2 | 59.6 |
| 392 | 2.15, 0.04 | 2.26, 0.03 | 2.31, 0.03 | 3.6 4.1 4.3 | 54.0 |
| 396 | 2.19, 0.04 | 2.29, 0.03 | 2.34, 0.02 | 3.7 4.2 4.4 | 49.2 |

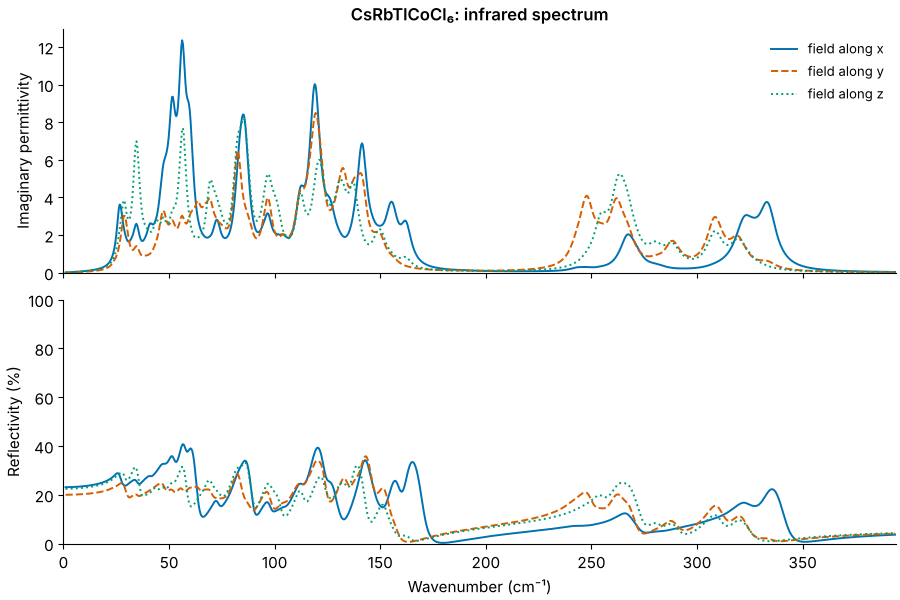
The imaginary permittivity (top) and the reflectivity at normal incidence (bottom) of ordering F1-258 (P1), for light polarised along each Cartesian axis. Each line has an assumed width of 3 cm⁻¹ plus 2% of its frequency.

Without damping, the widest bands of negative permittivity are 334–342 cm⁻¹ along x; 142–146 cm⁻¹ along y; 151–153 cm⁻¹ along z.

#### Error bars

The whole strength is 1098 ± 1 km/mol per formula unit. Worked out again, it changes by 0.1 with the field's response from the other k-mesh.

The error bars are numerical, and rounded up. They leave out the functional's own error, which is usually the larger, and all effects of temperature.

### The polymorph's average

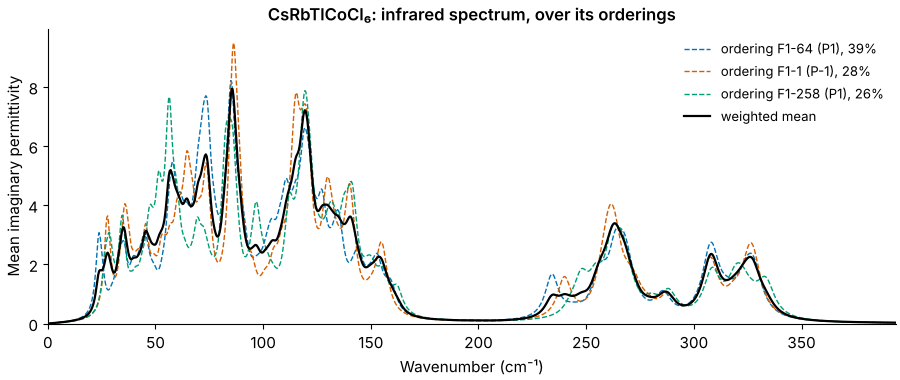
The infrared spectrum of each ordering that was calculated, with the share of the polymorph that it stands for at 300 K, and their mean, weighted by those shares alone. Real disorder would also widen the lines.

### Limits

Widths are assumed. Overtones, combinations, free carriers and the shifts that a powder's grains cause are left out.

## Phonon polaritons: polymorph F1 of CsRbTlCoCl6

### Ordering F1-64 (P1)

It stands for 39% of the polymorph at 300 K. Its modes are its own, so what follows isn't averaged with other orderings.

The modes are from r²SCAN+rVV10 with a Hubbard U of 4.25 eV on Co, and the response to a field from HSE06, in our DFT code. The log of the vibrations tells of the spins and the U.

Light and a polar vibration of the same frequency mix into a phonon polariton. Its wave vector is k = 2πν√ε(ν), where ε(ν) is ε∞ plus each mode's S/(ν₀² − ν²). The strengths S follow from the Born charges and the modes, and are printed in the log of the infrared spectrum.

With ε∞ of 2.913, 2.963 and 2.995 along x, y and z, and without damping, these give the following. A dash marks a negative permittivity, at which no wave travels. Only the diagonal is used, which is approximate in a crystal of this low symmetry.

| cm⁻¹ | ε xx | ε yy | ε zz | k/2π along x, y, z's fields (cm⁻¹) |
| --- | --- | --- | --- | --- |
| 5.4 | 8.00 | 7.49 | 7.96 | 15 15 15 |
| 10.4 | 8.12 | 7.65 | 8.19 | 30 29 30 |
| 15.4 | 8.35 | 8.00 | 8.73 | 45 44 46 |
| 20.4 | 8.85 | 9.15 | 10.54 | 61 62 66 |
| 25.4 | 8.38 | 4.65 | -13.39 | 74 55 – |
| 30.4 | 8.82 | 8.64 | 8.14 | 90 89 87 |
| 35.4 | -2.92 | 5.37 | 10.87 | – 82 117 |
| 40.4 | -89.57 | -644.74 | -414.01 | – – – |
| 45.4 | 4.53 | 13.43 | 8.98 | 97 166 136 |
| 50.4 | 6.72 | 8.11 | 6.70 | 131 144 130 |
| 55.4 | 13.43 | 16.59 | 11.47 | 203 226 188 |
| 60.4 | 13.10 | 12.19 | 2.32 | 219 211 92 |
| 65.4 | -3.91 | -0.68 | 7.21 | – – 176 |
| 70.4 | -8.58 | 7.29 | 10.95 | – 190 233 |
| 75.4 | 30.21 | 16.33 | 539.04 | 414 305 1751 |
| 80.4 | 5.00 | 6.46 | 6.82 | 180 204 210 |
| 85.4 | -60.77 | -6.68 | -60.94 | – – – |
| 90.4 | -1.54 | -4.37 | -2.00 | – – – |
| 95.4 | 3.26 | 3.66 | 3.93 | 172 183 189 |
| 100.4 | 7.98 | 6.98 | 4.53 | 284 265 214 |
| 105.4 | -1.45 | 4.14 | 6.14 | – 214 261 |
| 110.4 | 31.36 | 28.77 | 56.54 | 618 592 830 |
| 115.4 | 2.26 | -22.75 | -5.17 | 174 – – |
| 120.4 | 6.82 | 3.92 | -3.81 | 314 238 – |
| 125.4 | -2.25 | 9.38 | 0.00 | – 384 – |
| 130.4 | 2.11 | -3.93 | 5.91 | 190 – 317 |
| 135.4 | -18.92 | -59.40 | -46.75 | – – – |
| 140.4 | 3.07 | -0.01 | 3.13 | 246 – 248 |
| 145.4 | -1.89 | -2.15 | -4.50 | – – – |
| 150.4 | 3.94 | -0.16 | -11.53 | 298 – – |
| 155.4 | -2.93 | 0.38 | 0.24 | – 96 77 |
| 160.4 | -6.82 | 1.29 | -1.12 | – 182 – |
| 165.4 | -0.51 | 1.72 | 1.05 | – 217 170 |
| 170.4 | 0.49 | 2.03 | 1.56 | 119 243 213 |
| 175.4 | 1.01 | 2.28 | 1.88 | 176 265 241 |
| 180.4 | 1.36 | 2.49 | 2.14 | 211 285 264 |
| 185.4 | 1.57 | 2.68 | 2.25 | 232 304 278 |
| 190.4 | 1.81 | 2.87 | 2.48 | 256 323 300 |
| 195.4 | 4.79 | 11.51 | 11.73 | 428 663 669 |
| 200.4 | 2.13 | 3.21 | 2.76 | 292 359 333 |
| 205.4 | 2.27 | 3.42 | 2.91 | 309 380 350 |
| 210.4 | 2.40 | 3.66 | 3.05 | 326 403 367 |
| 215.4 | 2.52 | 3.97 | 3.20 | 342 429 385 |
| 220.4 | 2.66 | 4.42 | 3.36 | 359 463 404 |
| 225.4 | 2.81 | 5.23 | 3.55 | 378 516 424 |
| 230.4 | 3.11 | 7.81 | 3.82 | 406 644 451 |
| 235.4 | 2.00 | -8.22 | 3.50 | 333 – 441 |
| 240.4 | 2.96 | 2.39 | 4.26 | 414 372 496 |
| 245.4 | 4.99 | 10.10 | 10.48 | 548 780 795 |
| 250.4 | 3.32 | 4.91 | 4.94 | 456 555 556 |
| 255.4 | 3.83 | 22.65 | 6.74 | 500 1215 663 |
| 260.4 | 5.47 | 0.18 | 9.13 | 609 112 787 |
| 265.4 | -2.62 | -0.97 | 5.04 | – – 596 |
| 270.4 | 1.92 | 1.56 | -3.22 | 375 337 – |
| 275.4 | 2.41 | 1.90 | -1.47 | 428 380 – |
| 280.4 | 2.81 | 2.92 | 1.38 | 470 479 330 |
| 285.4 | 6.82 | 58.53 | 53.28 | 746 2183 2083 |
| 290.4 | 3.16 | 1.61 | 1.19 | 516 369 317 |
| 295.4 | 3.56 | 2.76 | 2.29 | 557 491 447 |
| 300.4 | 4.13 | 3.90 | 3.40 | 610 594 554 |
| 305.4 | 6.19 | 8.18 | 7.33 | 760 874 827 |
| 310.4 | 2.32 | -3.93 | -3.42 | 473 – – |
| 315.4 | 5.58 | 10.77 | 15.35 | 745 1035 1236 |
| 320.4 | 7.84 | 1.76 | 0.42 | 897 425 208 |
| 325.4 | 7.18 | 0.52 | 0.83 | 872 235 297 |
| 330.4 | -5.33 | 0.17 | 1.13 | – 138 352 |
| 335.4 | -1.11 | 1.03 | 1.45 | – 340 404 |
| 340.4 | 0.23 | 1.37 | 1.64 | 162 399 436 |
| 345.4 | 0.84 | 1.58 | 1.78 | 316 434 461 |
| 350.4 | 1.20 | 1.73 | 1.89 | 384 460 482 |
| 355.4 | 1.44 | 1.84 | 1.98 | 426 482 500 |
| 360.4 | 1.61 | 1.93 | 2.05 | 458 501 516 |
| 365.4 | 1.75 | 2.00 | 2.11 | 483 517 531 |
| 370.4 | 1.85 | 2.07 | 2.17 | 504 533 545 |
| 375.4 | 1.94 | 2.12 | 2.21 | 523 547 558 |
| 380.4 | 2.01 | 2.17 | 2.25 | 540 560 571 |
| 385.4 | 2.07 | 2.21 | 2.29 | 555 573 584 |
| 390.4 | 2.13 | 2.25 | 2.33 | 569 586 596 |
| 395.4 | 2.17 | 2.29 | 2.36 | 583 598 607 |
| 400.4 | 2.21 | 2.32 | 2.39 | 596 610 618 |
| 405.4 | 2.25 | 2.35 | 2.41 | 608 621 630 |
| 410.4 | 2.28 | 2.37 | 2.44 | 620 632 641 |
| 415.4 | 2.31 | 2.40 | 2.46 | 632 643 651 |
| 420.4 | 2.34 | 2.42 | 2.48 | 643 654 662 |

Where some of the whole tensor's principal values are negative and others positive the crystal is hyperbolic, and guides light on cones. These are the ranges over which the number of negative values stays the same, leaving out those narrower than 3 cm⁻¹:

| From (cm⁻¹) | To (cm⁻¹) | Signs |
| --- | --- | --- |
| 160 | 168 | one principal value negative |
| 234 | 238 | one principal value negative |
| 256 | 261 | one principal value negative |
| 264 | 268 | one principal value negative |
| 268 | 271 | one principal value negative |
| 272 | 275 | one principal value negative |
| 275 | 278 | one principal value negative |
| 286 | 294 | one principal value negative |
| 309 | 314 | one principal value negative |
| 316 | 321 | one principal value negative |
| 332 | 340 | one principal value negative |

A flat face binds a surface polariton near where ε rises through −1, and a small sphere resonates where it rises through −2. Taking each axis as if it were isotropic, and leaving out crossings that lie within 1 cm⁻¹ of a mode with strength along that axis:

| Axis | ε = −1 (cm⁻¹) | ε = −2 (cm⁻¹) |
| --- | --- | --- |
| x | 109, 126, 146, 156, 164, 266, 336 | 109, 126, 162, 266, 334 |
| y | 116, 139, 146, 237, 260, 265, 287, 312, 317 | 116, 138, 237, 259, 311 |
| z | 60, 138, 147, 151, 287, 312, 318 | 60, 138, 146, 274, 311, 317 |

With a break of under 0.5 cm⁻¹ taken as none, the widest band in which ε is under −1 is 327.4–335.7 cm⁻¹ along x, 127.4–132.2 cm⁻¹ along y and 134.6–138.0 cm⁻¹ along z. Such a band can end within 1 cm⁻¹ of a mode, and so at a crossing that the table leaves out.

Along y the end at 132.2 cm⁻¹ is only a weak mode's break. With breaks of under 2 cm⁻¹ passed over, as a little damping would close them, the band goes on to 145.9 cm⁻¹.

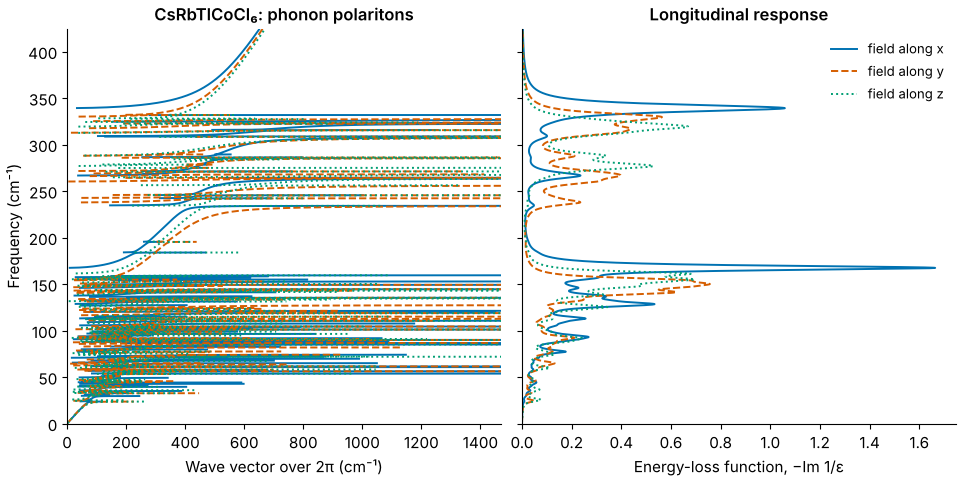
Left: the dispersion of light in ordering F1-64 (P1), without damping, for a field along each Cartesian axis. No wave travels where a curve is missing. Right: the energy-loss function with the assumed widths, which peaks at the longitudinal frequencies.

The widest ranges over which it is hyperbolic without a break, on a grid with steps of 0.07 cm⁻¹, are 327–340, 137–148 and 160–168 cm⁻¹.

### Ordering F1-1 (P-1)

It stands for 28% of the polymorph at 300 K. Its modes are its own, so what follows isn't averaged with other orderings.

The modes are from r²SCAN+rVV10 with a Hubbard U of 4.25 eV on Co, and the response to a field from HSE06, in our DFT code. The log of the vibrations tells of the spins and the U.

Light and a polar vibration of the same frequency mix into a phonon polariton. Its wave vector is k = 2πν√ε(ν), where ε(ν) is ε∞ plus each mode's S/(ν₀² − ν²). The strengths S follow from the Born charges and the modes, and are printed in the log of the infrared spectrum.

With ε∞ of 2.895, 2.950 and 2.998 along x, y and z, and without damping, these give the following. A dash marks a negative permittivity, at which no wave travels. Only the diagonal is used, which is approximate in a crystal of this low symmetry.

| cm⁻¹ | ε xx | ε yy | ε zz | k/2π along x, y, z's fields (cm⁻¹) |
| --- | --- | --- | --- | --- |
| 5.4 | 7.76 | 7.02 | 8.09 | 15 14 15 |
| 10.4 | 7.87 | 7.15 | 8.26 | 29 28 30 |
| 15.4 | 8.09 | 7.43 | 8.59 | 44 42 45 |
| 20.4 | 8.50 | 8.06 | 9.28 | 59 58 62 |
| 25.4 | 9.83 | 10.98 | 11.69 | 80 84 87 |
| 30.4 | 8.11 | 4.28 | 9.20 | 87 63 92 |
| 35.4 | 28.85 | 13.01 | 43.17 | 190 128 233 |
| 40.4 | 9.52 | 7.10 | -2.51 | 125 108 – |
| 45.4 | 41.11 | 69.40 | 68.15 | 291 378 375 |
| 50.4 | 8.22 | 6.18 | 5.53 | 145 125 118 |
| 55.4 | 11.36 | 5.17 | 6.78 | 187 126 144 |
| 60.4 | 0.19 | -3.57 | 5.54 | 26 – 142 |
| 65.4 | -15.06 | 4.55 | 6.21 | – 139 163 |
| 70.4 | -58.92 | 7.31 | 8.46 | – 190 205 |
| 75.4 | -4.31 | -2.05 | -0.40 | – – – |
| 80.4 | 4.19 | 6.61 | 8.83 | 165 207 239 |
| 85.4 | 33.24 | 19.56 | 49.94 | 492 378 604 |
| 90.4 | -0.98 | -4.04 | -4.09 | – – – |
| 95.4 | 0.17 | -2.17 | 2.59 | 40 – 154 |
| 100.4 | 4.52 | 4.69 | 11.04 | 213 217 334 |
| 105.4 | 4.20 | -3.09 | 1.19 | 216 – 115 |
| 110.4 | 9.24 | 8.72 | 0.63 | 336 326 87 |
| 115.4 | -74.05 | -42.04 | 0.77 | – – 101 |
| 120.4 | 18.11 | 36.67 | 100.62 | 512 729 1208 |
| 125.4 | -86.01 | 2.25 | -0.06 | – 188 – |
| 130.4 | -4.04 | -10.34 | -9.73 | – – – |
| 135.4 | -9.34 | -2.58 | 0.78 | – – 119 |
| 140.4 | -11.04 | -24.31 | 25.41 | – – 708 |
| 145.4 | 1.56 | -2.04 | -0.86 | 182 – – |
| 150.4 | 2.39 | -0.56 | -5.46 | 232 – – |
| 155.4 | 12.11 | 0.96 | -1.04 | 541 152 – |
| 160.4 | -2.40 | 1.08 | 0.65 | – 167 130 |
| 165.4 | -0.37 | 1.56 | 1.32 | – 207 190 |
| 170.4 | 0.45 | 1.89 | 1.71 | 114 234 223 |
| 175.4 | 0.93 | 2.15 | 2.00 | 169 257 248 |
| 180.4 | 1.27 | 2.36 | 2.22 | 203 277 269 |
| 185.4 | 1.52 | 2.55 | 2.42 | 229 296 288 |
| 190.4 | 1.72 | 2.72 | 2.59 | 250 314 306 |
| 195.4 | 1.90 | 2.89 | 2.75 | 269 332 324 |
| 200.4 | 2.04 | 3.05 | 2.90 | 286 350 341 |
| 205.4 | 2.18 | 3.22 | 3.04 | 303 369 358 |
| 210.4 | 2.30 | 3.41 | 3.19 | 319 388 376 |
| 215.4 | 2.41 | 3.63 | 3.35 | 335 410 394 |
| 220.4 | 2.53 | 3.90 | 3.52 | 350 435 414 |
| 225.4 | 2.65 | 4.30 | 3.72 | 367 467 435 |
| 230.4 | 2.79 | 4.98 | 3.97 | 385 514 459 |
| 235.4 | 3.02 | 6.90 | 4.29 | 409 618 488 |
| 240.4 | 0.92 | -24.87 | 4.31 | 231 – 499 |
| 245.4 | 2.88 | 1.56 | 5.28 | 416 307 564 |
| 250.4 | 3.17 | 3.49 | 6.52 | 446 468 639 |
| 255.4 | 3.59 | 5.96 | 10.51 | 484 624 828 |
| 260.4 | 7.73 | 22.70 | 26.27 | 724 1241 1335 |
| 265.4 | 3.77 | 0.06 | -9.60 | 515 63 – |
| 270.4 | -3.38 | 1.98 | -0.44 | – 381 – |
| 275.4 | 1.76 | 0.16 | 0.63 | 365 109 218 |
| 280.4 | 2.29 | 2.03 | -0.26 | 425 400 – |
| 285.4 | 2.83 | 4.12 | 2.57 | 480 580 458 |
| 290.4 | 2.94 | 0.59 | 0.38 | 498 223 178 |
| 295.4 | 3.31 | 2.47 | 1.87 | 538 464 404 |
| 300.4 | 3.78 | 3.72 | 2.85 | 584 579 507 |
| 305.4 | 5.23 | 8.30 | 6.00 | 698 880 748 |
| 310.4 | 2.71 | -2.51 | -0.91 | 511 – – |
| 315.4 | 4.39 | 1.40 | 2.23 | 661 374 471 |
| 320.4 | 6.70 | 0.82 | -0.64 | 829 290 – |
| 325.4 | -66.05 | -7.46 | -8.34 | – – – |
| 330.4 | -5.48 | -0.48 | 0.72 | – – 280 |
| 335.4 | -0.88 | 0.85 | 1.30 | – 309 383 |
| 340.4 | 0.34 | 1.28 | 1.56 | 199 385 425 |
| 345.4 | 0.92 | 1.52 | 1.73 | 331 426 454 |
| 350.4 | 1.26 | 1.68 | 1.85 | 394 455 476 |
| 355.4 | 1.49 | 1.81 | 1.94 | 434 478 495 |
| 360.4 | 1.66 | 1.90 | 2.02 | 464 497 512 |
| 365.4 | 1.78 | 1.98 | 2.09 | 488 515 528 |
| 370.4 | 1.89 | 2.05 | 2.14 | 509 530 542 |
| 375.4 | 1.97 | 2.11 | 2.19 | 527 545 556 |
| 380.4 | 2.04 | 2.16 | 2.24 | 543 559 569 |
| 385.4 | 2.09 | 2.20 | 2.27 | 558 572 581 |
| 390.4 | 2.14 | 2.24 | 2.31 | 572 584 593 |
| 395.4 | 2.19 | 2.28 | 2.34 | 585 596 605 |
| 400.4 | 2.23 | 2.31 | 2.37 | 597 608 616 |
| 405.4 | 2.26 | 2.34 | 2.40 | 610 620 628 |
| 410.4 | 2.29 | 2.36 | 2.42 | 621 631 639 |
| 415.4 | 2.32 | 2.39 | 2.44 | 633 642 650 |
| 420.4 | 2.35 | 2.41 | 2.47 | 644 653 660 |

Where some of the whole tensor's principal values are negative and others positive the crystal is hyperbolic, and guides light on cones. These are the ranges over which the number of negative values stays the same, leaving out those narrower than 3 cm⁻¹:

| From (cm⁻¹) | To (cm⁻¹) | Signs |
| --- | --- | --- |
| 77 | 80 | one principal value negative |
| 91 | 96 | one principal value negative |
| 115 | 118 | one principal value negative |
| 121 | 124 | two negative |
| 126 | 130 | one principal value negative |
| 141 | 145 | two negative |
| 156 | 168 | one principal value negative |
| 240 | 244 | one principal value negative |
| 264 | 269 | one principal value negative |
| 273 | 277 | one principal value negative |
| 288 | 296 | one principal value negative |
| 308 | 314 | one principal value negative |
| 327 | 332 | two negative |
| 332 | 339 | one principal value negative |

A flat face binds a surface polariton near where ε rises through −1, and a small sphere resonates where it rises through −2. Taking each axis as if it were isotropic, and leaving out crossings that lie within 1 cm⁻¹ of a mode with strength along that axis:

| Axis | ε = −1 (cm⁻¹) | ε = −2 (cm⁻¹) |
| --- | --- | --- |
| x | 66, 68, 72, 76, 90, 117, 124, 127, 137, 142, 163, 271, 335 | 66, 68, 72, 76, 90, 117, 124, 131, 136, 161, 271, 333 |
| y | 91, 96, 117, 122, 134, 243, 265, 274, 289, 311, 330 | 91, 117, 122, 131, 133, 145, 242, 274, 289, 311, 329 |
| z | 92, 110, 124, 134, 145, 151, 274, 280, 289, 310, 320 | 91, 110, 124, 133, 144, 268, 310, 320 |

With a break of under 0.5 cm⁻¹ taken as none, the widest band in which ε is under −1 is 327.3–335.1 cm⁻¹ along x, 140.0–147.0 cm⁻¹ along y and 86.0–91.8 cm⁻¹ along z. Such a band can end within 1 cm⁻¹ of a mode, and so at a crossing that the table leaves out.

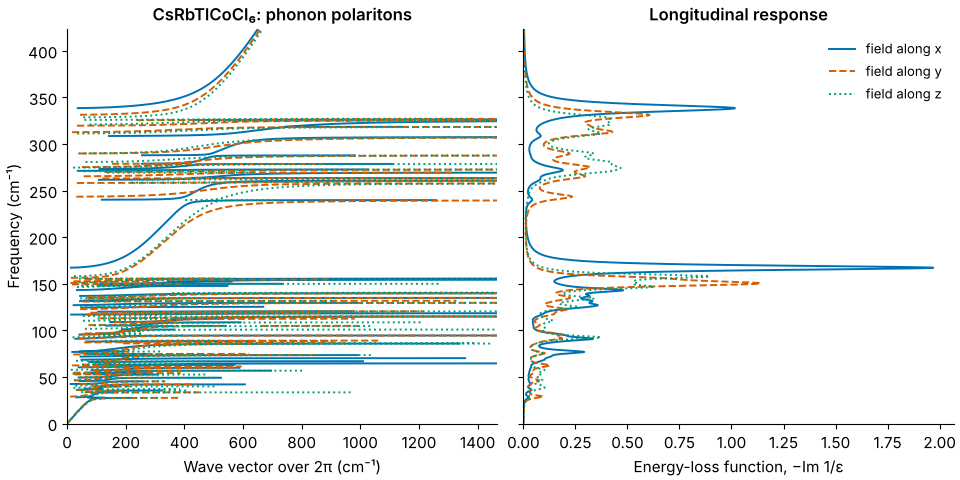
Left: the dispersion of light in ordering F1-1 (P-1), without damping, for a field along each Cartesian axis. No wave travels where a curve is missing. Right: the energy-loss function with the assumed widths, which peaks at the longitudinal frequencies.

The widest ranges over which it is hyperbolic without a break, on a grid with steps of 0.07 cm⁻¹, are 115–141, 150–168 and 325–339 cm⁻¹.

### Ordering F1-258 (P1)

It stands for 26% of the polymorph at 300 K. Its modes are its own, so what follows isn't averaged with other orderings.

The modes are from r²SCAN+rVV10 with a Hubbard U of 4.25 eV on Co, and the response to a field from HSE06, in our DFT code. The log of the vibrations tells of the spins and the U.

Light and a polar vibration of the same frequency mix into a phonon polariton. Its wave vector is k = 2πν√ε(ν), where ε(ν) is ε∞ plus each mode's S/(ν₀² − ν²). The strengths S follow from the Born charges and the modes, and are printed in the log of the infrared spectrum.

With ε∞ of 2.894, 2.962 and 2.983 along x, y and z, and without damping, these give the following. A dash marks a negative permittivity, at which no wave travels. Only the diagonal is used, which is approximate in a crystal of this low symmetry.

| cm⁻¹ | ε xx | ε yy | ε zz | k/2π along x, y, z's fields (cm⁻¹) |
| --- | --- | --- | --- | --- |
| 5.4 | 8.18 | 6.88 | 7.90 | 15 14 15 |
| 10.4 | 8.35 | 6.98 | 8.06 | 30 27 30 |
| 15.4 | 8.67 | 7.18 | 8.38 | 45 41 45 |
| 20.4 | 9.38 | 7.60 | 9.03 | 62 56 61 |
| 25.4 | 13.32 | 8.71 | 11.21 | 93 75 85 |
| 30.4 | 7.79 | 2.72 | 7.54 | 85 50 83 |
| 35.4 | 4.88 | 4.39 | -1.25 | 78 74 – |
| 40.4 | 13.77 | 8.31 | 14.30 | 150 116 153 |
| 45.4 | 15.30 | 11.67 | 6.76 | 178 155 118 |
| 50.4 | 18.23 | 8.21 | 9.66 | 215 144 157 |
| 55.4 | 27.76 | 11.39 | 18.24 | 292 187 237 |
| 60.4 | -5.45 | 12.96 | 3.70 | – 217 116 |
| 65.4 | 1.47 | 3.64 | 5.65 | 79 125 156 |
| 70.4 | 4.92 | 1.08 | 0.64 | 156 73 56 |
| 75.4 | 4.28 | 5.00 | 3.79 | 156 169 147 |
| 80.4 | 9.32 | 11.09 | 12.19 | 245 268 281 |
| 85.4 | 33.27 | 4.86 | 35.73 | 493 188 510 |
| 90.4 | 1.08 | 3.43 | 3.14 | 94 167 160 |
| 95.4 | 5.35 | 9.14 | 10.67 | 221 288 312 |
| 100.4 | 4.62 | 3.60 | 3.57 | 216 191 190 |
| 105.4 | 4.78 | 6.45 | 3.74 | 230 268 204 |
| 110.4 | 10.02 | 11.97 | 8.49 | 349 382 322 |
| 115.4 | 9.86 | 15.00 | 4.20 | 362 447 237 |
| 120.4 | -21.19 | -12.76 | -6.91 | – – – |
| 125.4 | 11.40 | 1.46 | 6.95 | 423 151 331 |
| 130.4 | 10.15 | 40.12 | 63.85 | 415 826 1042 |
| 135.4 | 4.24 | 2.67 | 4.79 | 279 221 296 |
| 140.4 | 18.44 | 6.46 | -2.56 | 603 357 – |
| 145.4 | 0.12 | -1.22 | 1.42 | 51 – 173 |
| 150.4 | 0.05 | 6.15 | 19.61 | 35 373 666 |
| 155.4 | 2.32 | 0.92 | 0.24 | 237 149 76 |
| 160.4 | 1.98 | 0.72 | 1.56 | 226 136 200 |
| 165.4 | -1.82 | 1.32 | 0.93 | – 190 159 |
| 170.4 | -0.01 | 1.71 | 1.58 | – 223 214 |
| 175.4 | 0.68 | 2.01 | 1.92 | 144 249 243 |
| 180.4 | 1.10 | 2.25 | 2.17 | 189 270 266 |
| 185.4 | 1.40 | 2.45 | 2.37 | 219 290 285 |
| 190.4 | 1.61 | 2.62 | 2.54 | 241 308 303 |
| 195.4 | 1.80 | 2.79 | 2.68 | 262 326 320 |
| 200.4 | 1.97 | 2.95 | 2.84 | 281 344 338 |
| 205.4 | 2.11 | 3.12 | 2.98 | 298 363 355 |
| 210.4 | 2.24 | 3.29 | 3.13 | 315 382 372 |
| 215.4 | 2.35 | 3.48 | 3.28 | 330 402 390 |
| 220.4 | 2.47 | 3.70 | 3.45 | 346 424 409 |
| 225.4 | 2.58 | 3.98 | 3.64 | 362 449 430 |
| 230.4 | 2.71 | 4.36 | 3.87 | 379 481 453 |
| 235.4 | 2.85 | 4.99 | 4.17 | 398 526 481 |
| 240.4 | 3.13 | 6.59 | 4.62 | 425 617 517 |
| 245.4 | 1.26 | -1.28 | 5.25 | 275 – 562 |
| 250.4 | 3.04 | 0.00 | 6.70 | 436 18 648 |
| 255.4 | 3.21 | 0.10 | -2.58 | 457 79 – |
| 260.4 | 4.04 | 10.88 | 10.81 | 523 859 856 |
| 265.4 | 7.29 | 2.02 | 1.13 | 717 378 282 |
| 270.4 | 6.15 | -0.08 | 2.41 | 670 – 420 |
| 275.4 | 1.72 | 1.61 | 1.20 | 361 350 301 |
| 280.4 | 1.50 | -10.96 | -51.55 | 343 – – |
| 285.4 | 2.34 | 3.90 | 2.37 | 437 564 440 |
| 290.4 | 2.74 | -0.23 | -0.34 | 481 – – |
| 295.4 | 2.98 | 1.99 | 1.63 | 510 417 377 |
| 300.4 | 3.27 | 3.23 | 2.67 | 543 540 491 |
| 305.4 | 3.66 | 6.05 | 4.81 | 584 751 669 |
| 310.4 | 4.01 | -3.25 | -1.76 | 622 – – |
| 315.4 | 4.92 | 1.88 | 2.27 | 699 432 475 |
| 320.4 | 6.94 | -4.62 | -2.93 | 844 – – |
| 325.4 | 3.79 | 0.43 | 0.44 | 634 213 216 |
| 330.4 | 7.58 | 2.10 | 2.40 | 910 479 512 |
| 335.4 | -6.75 | 0.46 | 1.28 | – 226 380 |
| 340.4 | -0.58 | 1.28 | 1.51 | – 386 418 |
| 345.4 | 0.56 | 1.54 | 1.69 | 259 429 449 |
| 350.4 | 1.08 | 1.71 | 1.82 | 364 458 473 |
| 355.4 | 1.38 | 1.83 | 1.92 | 418 480 493 |
| 360.4 | 1.59 | 1.92 | 2.00 | 454 499 510 |
| 365.4 | 1.74 | 2.00 | 2.07 | 482 516 526 |
| 370.4 | 1.85 | 2.06 | 2.13 | 504 532 541 |
| 375.4 | 1.94 | 2.12 | 2.18 | 523 546 554 |
| 380.4 | 2.02 | 2.17 | 2.23 | 540 560 567 |
| 385.4 | 2.08 | 2.21 | 2.27 | 556 573 580 |
| 390.4 | 2.13 | 2.25 | 2.30 | 570 585 592 |
| 395.4 | 2.18 | 2.28 | 2.33 | 584 598 604 |
| 400.4 | 2.22 | 2.32 | 2.36 | 597 609 615 |
| 405.4 | 2.26 | 2.34 | 2.39 | 609 621 627 |
| 410.4 | 2.29 | 2.37 | 2.41 | 621 632 638 |
| 415.4 | 2.32 | 2.39 | 2.44 | 632 643 648 |
| 420.4 | 2.34 | 2.42 | 2.46 | 644 654 659 |
| 425.4 | 2.37 | 2.44 | 2.48 | 654 664 670 |

Where some of the whole tensor's principal values are negative and others positive the crystal is hyperbolic, and guides light on cones. These are the ranges over which the number of negative values stays the same, leaving out those narrower than 3 cm⁻¹:

| From (cm⁻¹) | To (cm⁻¹) | Signs |
| --- | --- | --- |
| 112 | 116 | one principal value negative |
| 162 | 171 | one principal value negative |
| 254 | 258 | one principal value negative |
| 267 | 271 | one principal value negative |
| 271 | 276 | one principal value negative |
| 288 | 293 | one principal value negative |
| 294 | 298 | one principal value negative |
| 309 | 312 | one principal value negative |
| 319 | 322 | one principal value negative |
| 334 | 337 | one principal value negative |
| 337 | 343 | one principal value negative |

A flat face binds a surface polariton near where ε rises through −1, and a small sphere resonates where it rises through −2. Taking each axis as if it were isotropic, and leaving out crossings that lie within 1 cm⁻¹ of a mode with strength along that axis:

| Axis | ε = −1 (cm⁻¹) | ε = −2 (cm⁻¹) |
| --- | --- | --- |
| x | 58, 124, 145, 167, 268, 324, 339 | 58, 123, 145, 158, 165, 268, 324 |
| y | 98, 124, 134, 153, 250, 269, 290, 311 | 124, 134, 145, 152, 250, 269, 290, 311, 321 |
| z | 58, 98, 114, 124, 134, 256, 265, 270, 272, 290, 311, 321, 324 | 58, 113, 124, 134, 255, 265, 269, 290, 310, 321 |

With a break of under 0.5 cm⁻¹ taken as none, the widest band in which ε is under −1 is 333.5–339.4 cm⁻¹ along x, 141.3–145.6 cm⁻¹ along y and 137.4–142.2 cm⁻¹ along z. Such a band can end within 1 cm⁻¹ of a mode, and so at a crossing that the table leaves out.

Along y the end at 145.6 cm⁻¹ is only a weak mode's break. With breaks of under 2 cm⁻¹ passed over, as a little damping would close them, the band goes on to 156.6 cm⁻¹.

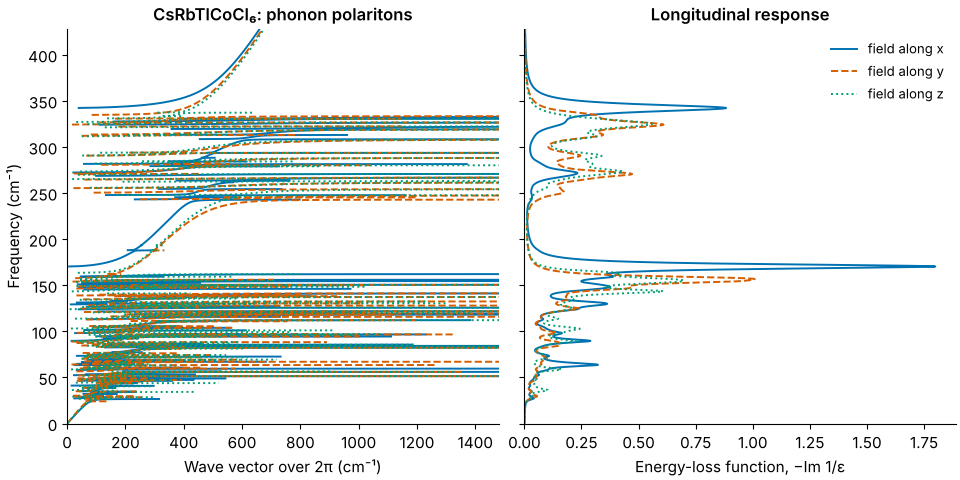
Left: the dispersion of light in ordering F1-258 (P1), without damping, for a field along each Cartesian axis. No wave travels where a curve is missing. Right: the energy-loss function with the assumed widths, which peaks at the longitudinal frequencies.

The widest ranges over which it is hyperbolic without a break, on a grid with steps of 0.07 cm⁻¹, are 127–141, 151–160 and 334–343 cm⁻¹.

## Raman spectrum: polymorph F1 of CsRbTlCoCl6

Polymorph F1 of CsRbTlCoCl6 has several orderings, and each that is calculated stands for those nearest to it. At 300 K, ordering F1-64 (P1) stands for 39%, ordering F1-1 (P-1) stands for 28% and ordering F1-258 (P1) stands for 26% of the polymorph. Orderings that stand for the other 7% weren't taken further.

### Ordering F1-64 (P1)

#### The Raman tensors

A vibration scatters light if it changes the polarisability. The modes are from r²SCAN+rVV10 with a Hubbard U of 4.25 eV on Co. Each allowed mode was frozen in, by 0.03 Å for the atom that moves most and in both senses, and ε∞ was calculated for both in HSE06, in our DFT code, on a mesh of 2×2×2 k-points. The slope of the polarisability is V/4π times that of ε∞, and was averaged over the symmetry. This took the place of third-order perturbation theory, which was used only without spin.

The log of the vibrations tells of the spins and the U.

Our DFT code returned these values of ε∞, as xx, yy, zz, yz, xz and xy, with the normal coordinate Q in Å √amu:

| cm⁻¹ | Symmetry | Q | At +Q | At −Q |
| --- | --- | --- | --- | --- |
| 23.7 | A | 0.6451 | 2.913511 2.965376 2.994742 -0.023077 0.001782 0.003908 | 2.912432 2.961512 2.994648 -0.023697 0.000809 0.002586 |
| 25.2 | A | 0.7073 | 2.912519 2.963217 2.994956 -0.023649 0.001184 0.003558 | 2.913396 2.963671 2.994433 -0.023130 0.001393 0.002895 |
| 29.6 | A | 0.5851 | 2.913039 2.961601 2.994782 -0.023728 0.001451 0.002590 | 2.912841 2.965298 2.994626 -0.023042 0.001125 0.003895 |
| 31.1 | A | 0.6590 | 2.913103 2.963265 2.995106 -0.023290 0.001293 0.002203 | 2.912842 2.963636 2.994409 -0.023493 0.001258 0.004249 |
| 32.7 | A | 0.7645 | 2.912608 2.965453 2.994734 -0.023135 0.001534 0.003955 | 2.913322 2.961471 2.994659 -0.023672 0.001019 0.002517 |
| 34.0 | A | 0.6692 | 2.912389 2.962587 2.994221 -0.023700 0.001520 0.002367 | 2.913501 2.964315 2.995169 -0.023041 0.001069 0.004103 |
| 35.1 | A | 0.9084 | 2.912700 2.964692 2.995092 -0.023618 0.001470 0.003347 | 2.913197 2.962224 2.994433 -0.023208 0.001141 0.003137 |
| 35.9 | A | 0.9243 | 2.912628 2.964646 2.995069 -0.023645 0.001351 0.002828 | 2.913236 2.962239 2.994382 -0.023167 0.001209 0.003619 |
| 38.8 | A | 0.7626 | 2.912671 2.962765 2.994571 -0.023888 0.001502 0.003790 | 2.913272 2.964192 2.994909 -0.022913 0.001077 0.002703 |
| 39.5 | A | 1.0071 | 2.912641 2.963828 2.994901 -0.022958 0.001582 0.003268 | 2.913267 2.963067 2.994604 -0.023823 0.001009 0.003150 |
| 40.4 | A | 0.8399 | 2.912366 2.963339 2.995369 -0.023933 0.001901 0.003834 | 2.913566 2.963573 2.994069 -0.022853 0.000690 0.002633 |
| 40.8 | A | 0.7163 | 2.913537 2.963777 2.994895 -0.023089 0.001188 0.003751 | 2.912367 2.963106 2.994555 -0.023678 0.001411 0.002698 |
| 42.8 | A | 0.7863 | 2.913874 2.964083 2.994708 -0.022947 0.000780 0.004177 | 2.912055 2.962856 2.994703 -0.023838 0.001823 0.002301 |
| 44.2 | A | 0.6897 | 2.912929 2.963672 2.994721 -0.022974 0.001226 0.003357 | 2.912985 2.963216 2.994727 -0.023800 0.001382 0.003089 |
| 45.0 | A | 0.6926 | 2.913198 2.963793 2.994484 -0.023545 0.001231 0.003606 | 2.912745 2.963108 2.994972 -0.023243 0.001384 0.002842 |
| 45.6 | A | 0.8032 | 2.913657 2.963774 2.995262 -0.023187 0.001249 0.003147 | 2.912270 2.963171 2.994263 -0.023587 0.001377 0.003336 |
| 46.6 | A | 0.5924 | 2.913802 2.963673 2.994222 -0.022729 0.000982 0.002847 | 2.912111 2.963255 2.995214 -0.024054 0.001614 0.003620 |
| 47.5 | A | 0.9176 | 2.912700 2.964595 2.994681 -0.023238 0.000946 0.003780 | 2.913304 2.962373 2.994889 -0.023560 0.001650 0.002688 |
| 49.3 | A | 0.6127 | 2.913242 2.962842 2.994334 -0.023827 0.001619 0.003358 | 2.912672 2.964079 2.995106 -0.022961 0.000976 0.003100 |
| 50.9 | A | 0.7371 | 2.913132 2.963421 2.994878 -0.022731 0.001333 0.003525 | 2.912777 2.963521 2.994621 -0.024039 0.001295 0.002953 |
| 53.3 | A | 0.6963 | 2.913442 2.963712 2.994119 -0.023335 0.000961 0.003306 | 2.912571 2.963235 2.995380 -0.023441 0.001593 0.003162 |
| 53.7 | A | 0.6164 | 2.912155 2.963485 2.994431 -0.023291 0.001815 0.003602 | 2.913786 2.963437 2.995017 -0.023494 0.000769 0.002867 |
| 55.8 | A | 0.6983 | 2.913566 2.963160 2.994988 -0.023122 0.001397 0.003525 | 2.912347 2.963806 2.994430 -0.023670 0.001226 0.002934 |
| 56.3 | A | 0.7909 | 2.913418 2.963664 2.994969 -0.022833 0.000221 0.002810 | 2.912586 2.963290 2.994575 -0.023971 0.002326 0.003616 |
| 57.9 | A | 0.4706 | 2.913725 2.962858 2.994800 -0.023737 0.001602 0.002767 | 2.912171 2.964031 2.994618 -0.023043 0.000994 0.003690 |
| 58.3 | A | 0.8203 | 2.912616 2.964194 2.994275 -0.022593 0.001148 0.002849 | 2.913311 2.962729 2.995159 -0.024182 0.001448 0.003598 |
| 60.7 | A | 0.6028 | 2.912401 2.963387 2.995183 -0.023259 0.001629 0.003034 | 2.913551 2.963573 2.994288 -0.023503 0.000963 0.003414 |
| 61.5 | A | 0.7386 | 2.912632 2.963482 2.995167 -0.023568 0.001475 0.003018 | 2.913284 2.963477 2.994283 -0.023247 0.001147 0.003475 |
| 61.9 | A | 0.9138 | 2.913353 2.962296 2.995225 -0.023253 0.002009 0.003390 | 2.912552 2.964646 2.994266 -0.023534 0.000585 0.003078 |
| 63.6 | A | 0.7756 | 2.913438 2.961678 2.994229 -0.023391 0.001332 0.002579 | 2.912601 2.965342 2.995284 -0.023361 0.001230 0.003893 |
| 65.0 | A | 0.4955 | 2.913310 2.962687 2.994617 -0.023458 0.001320 0.003085 | 2.912556 2.964222 2.994802 -0.023323 0.001301 0.003351 |
| 67.2 | A | 0.5725 | 2.911881 2.963286 2.994039 -0.023390 0.000514 0.003446 | 2.914049 2.963636 2.995463 -0.023390 0.002106 0.003029 |
| 67.7 | A | 0.6460 | 2.912650 2.963733 2.993242 -0.024151 0.000865 0.003795 | 2.913322 2.963194 2.996259 -0.022659 0.001727 0.002639 |
| 68.8 | A | 0.7156 | 2.913737 2.962570 2.995143 -0.023027 0.001792 0.003775 | 2.912184 2.964364 2.994308 -0.023758 0.000801 0.002692 |
| 69.8 | A | 0.4365 | 2.912232 2.963046 2.995457 -0.022964 0.001993 0.003808 | 2.913686 2.963841 2.993934 -0.023804 0.000623 0.002653 |
| 71.9 | A | 0.6667 | 2.913236 2.964384 2.994085 -0.024294 0.001019 0.003356 | 2.912713 2.962500 2.995327 -0.022480 0.001575 0.003117 |
| 72.1 | A | 0.5529 | 2.912617 2.963752 2.995471 -0.023330 0.001898 0.003612 | 2.913321 2.963154 2.993970 -0.023456 0.000693 0.002855 |
| 73.5 | A | 0.5984 | 2.912589 2.963463 2.995298 -0.023685 0.000804 0.002688 | 2.913355 2.963455 2.994221 -0.023124 0.001812 0.003750 |
| 74.1 | A | 0.6938 | 2.912696 2.963581 2.994732 -0.023391 0.000790 0.004120 | 2.913188 2.963372 2.994703 -0.023396 0.001813 0.002330 |
| 75.4 | A | 0.4717 | 2.912853 2.963914 2.993695 -0.023471 0.000636 0.002750 | 2.913053 2.963015 2.995741 -0.023305 0.001961 0.003713 |
| 76.3 | A | 0.5639 | 2.914043 2.963686 2.994570 -0.023726 0.000524 0.002768 | 2.911931 2.963256 2.994897 -0.023045 0.002071 0.003713 |
| 76.7 | A | 0.6668 | 2.912541 2.964782 2.992383 -0.024339 -0.000540 0.002430 | 2.913379 2.962126 2.997119 -0.022404 0.003139 0.004031 |
| 77.6 | A | 0.6562 | 2.912124 2.964906 2.994123 -0.024094 0.000057 0.003213 | 2.913820 2.962072 2.995376 -0.022671 0.002514 0.003249 |
| 79.7 | A | 0.4918 | 2.913234 2.961551 2.995283 -0.022821 0.002231 0.004537 | 2.912678 2.965336 2.994201 -0.023945 0.000363 0.001910 |
| 81.9 | A | 0.5539 | 2.914046 2.962247 2.994811 -0.022626 0.000785 0.003659 | 2.912017 2.964701 2.994800 -0.024166 0.001744 0.002776 |
| 82.5 | A | 0.5153 | 2.914152 2.963068 2.993496 -0.021708 0.000802 0.003501 | 2.911763 2.963944 2.995970 -0.025105 0.001787 0.003007 |
| 85.1 | A | 0.5982 | 2.912489 2.963586 2.994542 -0.023754 0.001501 0.002785 | 2.913456 2.963412 2.994915 -0.023027 0.001146 0.003707 |
| 86.7 | A | 0.6118 | 2.911768 2.964422 2.994867 -0.023552 0.001189 0.001573 | 2.914310 2.962623 2.994863 -0.023345 0.001336 0.004930 |
| 88.5 | A | 0.6773 | 2.912685 2.963987 2.994726 -0.023610 0.001684 0.003616 | 2.913387 2.963012 2.995031 -0.023180 0.000902 0.002849 |
| 89.6 | A | 0.5809 | 2.915256 2.961899 2.996211 -0.023145 0.002238 0.004956 | 2.910780 2.965103 2.993361 -0.023659 0.000370 0.001505 |
| 90.0 | A | 0.5747 | 2.912107 2.963419 2.994793 -0.023518 0.000680 0.003190 | 2.913848 2.963502 2.994749 -0.023271 0.001910 0.003219 |
| 91.0 | A | 0.6184 | 2.912945 2.964642 2.994767 -0.023290 0.001349 0.002996 | 2.913058 2.962361 2.994844 -0.023469 0.001222 0.003451 |
| 91.8 | A | 0.4485 | 2.914104 2.962976 2.995372 -0.023090 0.001121 0.004228 | 2.911828 2.963958 2.994174 -0.023713 0.001467 0.002233 |
| 93.3 | A | 0.5010 | 2.912712 2.963373 2.995000 -0.022460 0.002361 0.003071 | 2.913187 2.963530 2.994461 -0.024322 0.000250 0.003411 |
| 94.7 | A | 0.5463 | 2.914356 2.963219 2.994629 -0.022980 0.002508 0.003780 | 2.911686 2.963806 2.994987 -0.023847 0.000059 0.002686 |
| 96.4 | A | 0.5335 | 2.911809 2.964812 2.993757 -0.023456 0.001501 0.001405 | 2.914300 2.962195 2.995884 -0.023335 0.001068 0.005023 |
| 97.8 | A | 0.4580 | 2.912963 2.963338 2.994911 -0.023169 0.000919 0.003525 | 2.913093 2.963619 2.994577 -0.023621 0.001670 0.002921 |
| 98.8 | A | 0.6518 | 2.914241 2.961739 2.994776 -0.024268 -0.000684 0.004629 | 2.911870 2.965338 2.995001 -0.022539 0.003244 0.001793 |
| 101.2 | A | 0.3762 | 2.914778 2.962089 2.994082 -0.023811 0.000965 0.004396 | 2.911215 2.964822 2.995382 -0.022978 0.001624 0.002032 |
| 102.8 | A | 0.4286 | 2.913752 2.963530 2.995056 -0.023419 0.001548 0.003383 | 2.912244 2.963441 2.994442 -0.023381 0.001065 0.003058 |
| 103.8 | A | 0.5074 | 2.913894 2.960637 2.997219 -0.022080 -0.000850 0.004687 | 2.912148 2.966419 2.992379 -0.024718 0.003414 0.001776 |
| 104.4 | A | 0.4277 | 2.912784 2.962334 2.996506 -0.021672 0.000127 0.003249 | 2.913251 2.964648 2.993017 -0.025116 0.002464 0.003192 |
| 106.1 | A | 0.5035 | 2.911399 2.965844 2.993765 -0.024875 0.004250 0.002180 | 2.914569 2.961192 2.995730 -0.021891 -0.001639 0.004295 |
| 107.6 | A | 0.5368 | 2.912798 2.963084 2.995161 -0.024091 0.000454 0.003714 | 2.913337 2.963911 2.994517 -0.022693 0.002117 0.002722 |
| 110.6 | A | 0.3890 | 2.912781 2.964051 2.994733 -0.024021 0.001164 0.003167 | 2.913245 2.962921 2.994895 -0.022774 0.001391 0.003284 |
| 111.7 | A | 0.4834 | 2.913096 2.963928 2.994588 -0.024252 0.000543 0.002847 | 2.912818 2.963046 2.994895 -0.022539 0.002066 0.003616 |
| 112.6 | A | 0.4615 | 2.914190 2.961783 2.995804 -0.021685 0.001369 0.003310 | 2.911804 2.965332 2.993726 -0.025090 0.001246 0.003153 |
| 115.1 | A | 0.4430 | 2.913198 2.964183 2.994191 -0.023196 0.002019 0.003072 | 2.912758 2.962826 2.995274 -0.023578 0.000565 0.003389 |
| 118.8 | A | 0.3181 | 2.912362 2.963507 2.995199 -0.023550 0.000380 0.003274 | 2.913614 2.963426 2.994398 -0.023271 0.002193 0.003174 |
| 119.2 | A | 0.3938 | 2.911727 2.963872 2.995930 -0.023167 -0.000805 0.003344 | 2.914241 2.963115 2.993700 -0.023589 0.003375 0.003137 |
| 121.3 | A | 0.3152 | 2.913628 2.964010 2.993952 -0.023581 0.002182 0.002819 | 2.912306 2.962955 2.995621 -0.023200 0.000379 0.003654 |
| 123.4 | A | 0.3168 | 2.913668 2.963392 2.994780 -0.023063 0.001234 0.003097 | 2.912239 2.963551 2.994733 -0.023725 0.001338 0.003380 |
| 124.3 | A | 0.4699 | 2.914365 2.963367 2.993617 -0.024050 0.002073 0.002715 | 2.911668 2.963698 2.996215 -0.022784 0.000459 0.003766 |
| 127.4 | A | 0.4910 | 2.913847 2.962656 2.995257 -0.022692 0.000817 0.003108 | 2.912206 2.964541 2.994360 -0.024121 0.001795 0.003352 |
| 131.3 | A | 0.4809 | 2.910100 2.964876 2.996496 -0.023631 0.003995 0.004788 | 2.915896 2.962113 2.992984 -0.023127 -0.001380 0.001692 |
| 132.1 | A | 0.3569 | 2.913703 2.963018 2.994144 -0.023399 0.000421 0.002599 | 2.912263 2.963938 2.995315 -0.023370 0.002183 0.003867 |
| 133.3 | A | 0.5081 | 2.914550 2.963967 2.994797 -0.022988 -0.000465 0.003178 | 2.911514 2.963137 2.994855 -0.023774 0.003048 0.003232 |
| 134.6 | A | 0.4643 | 2.912147 2.962948 2.995591 -0.023802 0.002258 0.003115 | 2.913864 2.964095 2.993987 -0.022952 0.000323 0.003350 |
| 135.3 | A | 0.4472 | 2.912770 2.964315 2.994899 -0.023110 0.001655 0.003514 | 2.913296 2.962749 2.994633 -0.023649 0.000926 0.002976 |
| 136.9 | A | 0.3762 | 2.911946 2.962735 2.995790 -0.023636 0.002316 0.003151 | 2.914092 2.964300 2.993697 -0.023112 0.000293 0.003323 |
| 141.2 | A | 0.4820 | 2.911435 2.963475 2.994549 -0.025657 0.003815 0.003189 | 2.914589 2.963534 2.995093 -0.021137 -0.001180 0.003298 |
| 141.6 | A | 0.5083 | 2.912515 2.963196 2.992743 -0.026674 0.002207 0.002726 | 2.913541 2.963831 2.996848 -0.020079 0.000366 0.003752 |
| 142.9 | A | 0.4363 | 2.914199 2.964108 2.992454 -0.023787 -0.000700 0.003148 | 2.911815 2.962916 2.997086 -0.022953 0.003300 0.003312 |
| 144.5 | A | 0.4051 | 2.912526 2.963494 2.996778 -0.022227 0.002524 0.003120 | 2.913442 2.963502 2.992728 -0.024544 0.000091 0.003360 |
| 148.0 | A | 0.4569 | 2.913552 2.963092 2.995063 -0.022849 -0.000467 0.003157 | 2.912486 2.964036 2.994607 -0.023968 0.003076 0.003312 |
| 149.2 | A | 0.3143 | 2.912855 2.963413 2.996758 -0.021347 0.001572 0.003695 | 2.913142 2.963576 2.992680 -0.025407 0.001020 0.002776 |
| 150.2 | A | 0.5099 | 2.913199 2.963343 2.994977 -0.023358 0.001510 0.004124 | 2.912788 2.963715 2.994630 -0.023455 0.001170 0.002380 |
| 152.9 | A | 0.4317 | 2.912776 2.963938 2.995030 -0.023677 0.001717 0.003971 | 2.913182 2.963032 2.994549 -0.023123 0.000937 0.002525 |
| 154.2 | A | 0.4142 | 2.912715 2.961885 2.995407 -0.022577 0.002311 0.002253 | 2.913207 2.965093 2.994092 -0.024185 0.000306 0.004231 |
| 154.9 | A | 0.4721 | 2.914451 2.965580 2.993786 -0.024766 -0.000258 0.006064 | 2.911612 2.961554 2.995811 -0.022001 0.002845 0.000398 |
| 157.0 | A | 0.4074 | 2.912993 2.964885 2.993821 -0.024027 0.001220 0.004200 | 2.912983 2.962128 2.995677 -0.022715 0.001402 0.002274 |
| 158.3 | A | 0.3317 | 2.912768 2.962865 2.994284 -0.023410 0.001452 0.001992 | 2.913141 2.964085 2.995200 -0.023370 0.001188 0.004483 |
| 159.5 | A | 0.3424 | 2.913185 2.963668 2.994751 -0.023685 0.001376 0.003138 | 2.912714 2.963251 2.994756 -0.023117 0.001270 0.003355 |
| 183.9 | A | 0.3072 | 2.911432 2.959390 2.995450 -0.024251 0.001659 0.001769 | 2.914234 2.967298 2.993560 -0.022477 0.000978 0.004720 |
| 195.4 | A | 0.3413 | 2.912886 2.964925 2.992047 -0.022478 0.000766 0.004458 | 2.912676 2.961625 2.996865 -0.024298 0.001898 0.002021 |
| 234.1 | A | 0.2706 | 2.911425 2.964014 2.992450 -0.022781 0.001234 0.003902 | 2.914438 2.962971 2.996888 -0.023954 0.001378 0.002626 |
| 242.3 | A | 0.3461 | 2.922660 2.974607 3.007465 -0.024230 0.002452 0.005182 | 2.903546 2.952949 2.982586 -0.022614 0.000240 0.001447 |
| 245.5 | A | 0.3540 | 2.917013 2.966800 2.999750 -0.023696 0.001731 0.003526 | 2.909039 2.960370 2.990156 -0.023129 0.000899 0.003057 |
| 256.2 | A | 0.3151 | 2.911633 2.963255 2.993481 -0.022891 0.000996 0.002822 | 2.914266 2.963745 2.995909 -0.023804 0.001614 0.003675 |
| 263.6 | A | 0.3207 | 2.912147 2.963156 2.993355 -0.023270 0.001187 0.003099 | 2.913887 2.963902 2.996148 -0.023461 0.001384 0.003306 |
| 264.3 | A | 0.3479 | 2.913014 2.963016 2.994697 -0.023310 0.000872 0.002848 | 2.913085 2.964077 2.994804 -0.023456 0.001691 0.003510 |
| 268.0 | A | 0.4462 | 2.912700 2.964144 2.994553 -0.023250 0.001508 0.003371 | 2.913246 2.962870 2.995290 -0.023681 0.001117 0.003055 |
| 271.2 | A | 0.3587 | 2.912801 2.960676 2.992984 -0.023614 0.001919 0.003474 | 2.913088 2.966288 2.996752 -0.023254 0.000659 0.002994 |
| 275.0 | A | 0.4140 | 2.912075 2.960489 2.992935 -0.023186 0.001107 0.002674 | 2.915380 2.967843 2.997680 -0.023483 0.001162 0.003308 |
| 278.4 | A | 0.4449 | 2.904397 2.950790 2.979598 -0.023031 0.002792 0.004525 | 2.923246 2.977672 3.011642 -0.023667 -0.000571 0.001375 |
| 284.1 | A | 0.5153 | 2.912061 2.963222 2.992903 -0.024271 0.001364 0.003329 | 2.914475 2.964254 2.997370 -0.022655 0.001176 0.003092 |
| 285.4 | A | 0.3559 | 2.912486 2.961993 2.993384 -0.024122 0.001376 0.003391 | 2.913656 2.965252 2.996505 -0.022764 0.001189 0.003080 |
| 286.3 | A | 0.3667 | 2.911545 2.962687 2.993829 -0.023616 0.001655 0.003251 | 2.914609 2.964511 2.996167 -0.023277 0.000964 0.003226 |
| 289.4 | A | 0.4486 | 2.918046 2.972015 3.002372 -0.021633 0.001194 0.005023 | 2.908214 2.955508 2.987605 -0.025302 0.001392 0.001542 |
| 307.5 | A | 0.3479 | 2.913418 2.966070 2.997944 -0.023073 0.000709 0.003390 | 2.912784 2.960921 2.991658 -0.023667 0.001899 0.003100 |
| 308.8 | A | 0.4263 | 2.914961 2.967693 2.997797 -0.024065 0.000601 0.003698 | 2.911333 2.959393 2.991896 -0.022651 0.001937 0.002821 |
| 315.6 | A | 0.4533 | 2.912942 2.964727 2.995292 -0.022611 0.000761 0.003119 | 2.913224 2.962470 2.994452 -0.024188 0.001839 0.003401 |
| 322.4 | A | 0.2788 | 2.913872 2.964977 2.994873 -0.023649 0.000906 0.004120 | 2.912287 2.962083 2.994648 -0.023175 0.001762 0.002298 |
| 323.8 | A | 0.4452 | 2.913580 2.964966 2.995680 -0.023134 0.001214 0.003265 | 2.912836 2.962350 2.994181 -0.023708 0.001426 0.003199 |
| 327.4 | A | 0.4188 | 2.913181 2.963758 2.994996 -0.023603 0.001352 0.002952 | 2.913150 2.963473 2.994659 -0.023239 0.001357 0.003505 |
| 328.0 | A | 0.3534 | 2.913133 2.964329 2.996199 -0.022739 0.000969 0.002999 | 2.913086 2.962840 2.993378 -0.024082 0.001699 0.003463 |
| 331.8 | A | 0.4269 | 2.913635 2.963782 2.995459 -0.023204 0.000945 0.003359 | 2.912673 2.963565 2.994151 -0.023654 0.001722 0.003192 |

So the Raman tensors, in Å²/√amu, are as follows, with one for each partner of a degenerate mode.

| cm⁻¹ | Symmetry | xx | yy | zz | yz | xz | xy |
| --- | --- | --- | --- | --- | --- | --- | --- |
| 23.7 | A | 0.079 | 0.284 | 0.007 | 0.046 | 0.072 | 0.097 |
| 25.2 | A | -0.059 | -0.030 | 0.035 | -0.035 | -0.014 | 0.045 |
| 29.6 | A | 0.016 | -0.300 | 0.013 | -0.056 | 0.026 | -0.106 |
| 31.1 | A | 0.019 | -0.027 | 0.050 | 0.015 | 0.003 | -0.147 |
| 32.7 | A | -0.044 | 0.247 | 0.005 | 0.033 | 0.032 | 0.089 |
| 34.0 | A | -0.079 | -0.123 | -0.067 | -0.047 | 0.032 | -0.123 |
| 35.1 | A | -0.026 | 0.129 | 0.034 | -0.021 | 0.017 | 0.011 |
| 35.9 | A | -0.031 | 0.124 | 0.035 | -0.025 | 0.007 | -0.041 |
| 38.8 | A | -0.037 | -0.089 | -0.021 | -0.061 | 0.026 | 0.068 |
| 39.5 | A | -0.030 | 0.036 | 0.014 | 0.041 | 0.027 | 0.006 |
| 40.4 | A | -0.068 | -0.013 | 0.073 | -0.061 | 0.068 | 0.068 |
| 40.8 | A | 0.078 | 0.044 | 0.023 | 0.039 | -0.015 | 0.070 |
| 42.8 | A | 0.110 | 0.074 | 0.000 | 0.054 | -0.063 | 0.113 |
| 44.2 | A | -0.004 | 0.031 | 0.000 | 0.057 | -0.011 | 0.018 |
| 45.0 | A | 0.031 | 0.047 | -0.033 | -0.021 | -0.011 | 0.052 |
| 45.6 | A | 0.082 | 0.036 | 0.059 | 0.024 | -0.008 | -0.011 |
| 46.6 | A | 0.135 | 0.033 | -0.079 | 0.106 | -0.051 | -0.062 |
| 47.5 | A | -0.031 | 0.115 | -0.011 | 0.017 | -0.036 | 0.056 |
| 49.3 | A | 0.044 | -0.096 | -0.060 | -0.067 | 0.050 | 0.020 |
| 50.9 | A | 0.023 | -0.006 | 0.017 | 0.084 | 0.002 | 0.037 |
| 53.3 | A | 0.059 | 0.033 | -0.086 | 0.007 | -0.043 | 0.010 |
| 53.7 | A | -0.126 | 0.004 | -0.045 | 0.016 | 0.081 | 0.056 |
| 55.8 | A | 0.083 | -0.044 | 0.038 | 0.037 | 0.012 | 0.040 |
| 56.3 | A | 0.050 | 0.022 | 0.024 | 0.068 | -0.126 | -0.048 |
| 57.9 | A | 0.157 | -0.118 | 0.018 | -0.070 | 0.061 | -0.093 |
| 58.3 | A | -0.040 | 0.085 | -0.051 | 0.092 | -0.017 | -0.043 |
| 60.7 | A | -0.091 | -0.015 | 0.070 | 0.019 | 0.052 | -0.030 |
| 61.5 | A | -0.042 | 0.000 | 0.057 | -0.021 | 0.021 | -0.029 |
| 61.9 | A | 0.042 | -0.122 | 0.050 | 0.015 | 0.074 | 0.016 |
| 63.6 | A | 0.051 | -0.224 | -0.065 | -0.002 | 0.006 | -0.080 |
| 65.0 | A | 0.072 | -0.147 | -0.018 | -0.013 | 0.002 | -0.026 |
| 67.2 | A | -0.180 | -0.029 | -0.118 | 0.000 | -0.132 | 0.035 |
| 67.7 | A | -0.049 | 0.040 | -0.222 | -0.110 | -0.063 | 0.085 |
| 68.8 | A | 0.103 | -0.119 | 0.055 | 0.049 | 0.066 | 0.072 |
| 69.8 | A | -0.158 | -0.086 | 0.166 | 0.091 | 0.149 | 0.126 |
| 71.9 | A | 0.037 | 0.134 | -0.088 | -0.129 | -0.040 | 0.017 |
| 72.1 | A | -0.060 | 0.051 | 0.129 | 0.011 | 0.103 | 0.065 |
| 73.5 | A | -0.061 | 0.001 | 0.085 | -0.045 | -0.080 | -0.084 |
| 74.1 | A | -0.034 | 0.014 | 0.002 | 0.000 | -0.070 | 0.122 |
| 75.4 | A | -0.020 | 0.090 | -0.206 | -0.017 | -0.133 | -0.097 |
| 76.3 | A | 0.178 | 0.036 | -0.028 | -0.057 | -0.130 | -0.080 |
| 76.7 | A | -0.060 | 0.189 | -0.337 | -0.138 | -0.262 | -0.114 |
| 77.6 | A | -0.123 | 0.205 | -0.091 | -0.103 | -0.178 | -0.003 |
| 79.7 | A | 0.054 | -0.365 | 0.104 | 0.108 | 0.180 | 0.254 |
| 81.9 | A | 0.174 | -0.210 | 0.001 | 0.132 | -0.082 | 0.076 |
| 82.5 | A | 0.220 | -0.081 | -0.228 | 0.313 | -0.091 | 0.046 |
| 85.1 | A | -0.077 | 0.014 | -0.030 | -0.058 | 0.028 | -0.073 |
| 86.7 | A | -0.197 | 0.140 | 0.000 | -0.016 | -0.011 | -0.260 |
| 88.5 | A | -0.049 | 0.068 | -0.021 | -0.030 | 0.055 | 0.054 |
| 89.6 | A | 0.366 | -0.262 | 0.233 | 0.042 | 0.153 | 0.282 |
| 90.0 | A | -0.144 | -0.007 | 0.004 | -0.020 | -0.102 | -0.002 |
| 91.0 | A | -0.009 | 0.175 | -0.006 | 0.014 | 0.010 | -0.035 |
| 91.8 | A | 0.241 | -0.104 | 0.127 | 0.066 | -0.037 | 0.211 |
| 93.3 | A | -0.045 | -0.015 | 0.051 | 0.176 | 0.200 | -0.032 |
| 94.7 | A | 0.232 | -0.051 | -0.031 | 0.075 | 0.213 | 0.095 |
| 96.4 | A | -0.222 | 0.233 | -0.189 | -0.011 | 0.038 | -0.322 |
| 97.8 | A | -0.013 | -0.029 | 0.035 | 0.047 | -0.078 | 0.062 |
| 98.8 | A | 0.173 | -0.262 | -0.016 | -0.126 | -0.286 | 0.206 |
| 101.2 | A | 0.450 | -0.345 | -0.164 | -0.105 | -0.083 | 0.298 |
| 102.8 | A | 0.167 | 0.010 | 0.068 | -0.004 | 0.053 | 0.036 |
| 103.8 | A | 0.163 | -0.541 | 0.453 | 0.247 | -0.399 | 0.272 |
| 104.4 | A | -0.052 | -0.257 | 0.387 | 0.382 | -0.259 | 0.006 |
| 106.1 | A | -0.299 | 0.439 | -0.185 | -0.281 | 0.555 | -0.199 |
| 107.6 | A | -0.048 | -0.073 | 0.057 | -0.124 | -0.147 | 0.088 |
| 110.6 | A | -0.057 | 0.138 | -0.020 | -0.152 | -0.028 | -0.014 |
| 111.7 | A | 0.027 | 0.087 | -0.030 | -0.168 | -0.150 | -0.075 |
| 112.6 | A | 0.245 | -0.365 | 0.214 | 0.350 | 0.013 | 0.016 |
| 115.1 | A | 0.047 | 0.145 | -0.116 | 0.041 | 0.156 | -0.034 |
| 118.8 | A | -0.187 | 0.012 | 0.120 | -0.042 | -0.271 | 0.015 |
| 119.2 | A | -0.303 | 0.091 | 0.269 | 0.051 | -0.504 | 0.025 |
| 121.3 | A | 0.199 | 0.159 | -0.251 | -0.058 | 0.271 | -0.126 |
| 123.4 | A | 0.214 | -0.024 | 0.007 | 0.099 | -0.015 | -0.043 |
| 124.3 | A | 0.272 | -0.033 | -0.262 | -0.128 | 0.163 | -0.106 |
| 127.4 | A | 0.159 | -0.182 | 0.087 | 0.138 | -0.094 | -0.024 |
| 131.3 | A | -0.572 | 0.273 | 0.347 | -0.050 | 0.530 | 0.307 |
| 132.1 | A | 0.192 | -0.122 | -0.156 | -0.004 | -0.234 | -0.168 |
| 133.3 | A | 0.284 | 0.078 | -0.005 | 0.073 | -0.328 | -0.005 |
| 134.6 | A | -0.176 | -0.117 | 0.164 | -0.087 | 0.198 | -0.024 |
| 135.3 | A | -0.056 | 0.166 | 0.028 | 0.057 | 0.077 | 0.057 |
| 136.9 | A | -0.271 | -0.197 | 0.264 | -0.066 | 0.255 | -0.022 |
| 141.2 | A | -0.311 | -0.006 | -0.054 | -0.445 | 0.492 | -0.011 |
| 141.6 | A | -0.096 | -0.059 | -0.383 | -0.616 | 0.172 | -0.096 |
| 142.9 | A | 0.259 | 0.130 | -0.504 | -0.091 | -0.435 | -0.018 |
| 144.5 | A | -0.107 | -0.001 | 0.475 | 0.272 | 0.285 | -0.028 |
| 148.0 | A | 0.111 | -0.098 | 0.047 | 0.116 | -0.368 | -0.016 |
| 149.2 | A | -0.043 | -0.025 | 0.616 | 0.613 | 0.083 | 0.139 |
| 150.2 | A | 0.038 | -0.035 | 0.032 | 0.009 | 0.032 | 0.162 |
| 152.9 | A | -0.045 | 0.100 | 0.053 | -0.061 | 0.086 | 0.159 |
| 154.2 | A | -0.056 | -0.368 | 0.151 | 0.184 | 0.230 | -0.227 |
| 154.9 | A | 0.285 | 0.405 | -0.204 | -0.278 | -0.312 | 0.570 |
| 157.0 | A | 0.001 | 0.321 | -0.216 | -0.153 | -0.021 | 0.225 |
| 158.3 | A | -0.053 | -0.175 | -0.131 | -0.006 | 0.038 | -0.356 |
| 159.5 | A | 0.065 | 0.058 | -0.001 | -0.079 | 0.015 | -0.030 |
| 183.9 | A | -0.433 | -1.222 | 0.292 | -0.274 | 0.105 | -0.456 |
| 195.4 | A | 0.029 | 0.459 | -0.670 | 0.253 | -0.157 | 0.339 |
| 234.1 | A | -0.529 | 0.183 | -0.779 | 0.206 | -0.025 | 0.224 |
| 242.3 | A | 2.622 | 2.971 | 3.412 | -0.221 | 0.303 | 0.513 |
| 245.5 | A | 1.069 | 0.862 | 1.286 | -0.076 | 0.112 | 0.063 |
| 256.2 | A | -0.397 | -0.074 | -0.366 | 0.137 | -0.093 | -0.129 |
| 263.6 | A | -0.258 | -0.110 | -0.413 | 0.028 | -0.029 | -0.031 |
| 264.3 | A | -0.010 | -0.145 | -0.015 | 0.020 | -0.112 | -0.090 |
| 268.0 | A | -0.058 | 0.136 | -0.078 | 0.046 | 0.042 | 0.034 |
| 271.2 | A | -0.038 | -0.743 | -0.499 | -0.048 | 0.167 | 0.064 |
| 275.0 | A | -0.379 | -0.843 | -0.544 | 0.034 | -0.006 | -0.073 |
| 278.4 | A | -2.011 | -2.868 | -3.418 | 0.068 | 0.359 | 0.336 |
| 284.1 | A | -0.222 | -0.095 | -0.411 | -0.149 | 0.017 | 0.022 |
| 285.4 | A | -0.156 | -0.435 | -0.416 | -0.181 | 0.025 | 0.041 |
| 286.3 | A | -0.397 | -0.236 | -0.303 | -0.044 | 0.089 | 0.003 |
| 289.4 | A | 1.040 | 1.747 | 1.563 | 0.388 | -0.021 | 0.368 |
| 307.5 | A | 0.087 | 0.703 | 0.858 | 0.081 | -0.162 | 0.040 |
| 308.8 | A | 0.404 | 0.924 | 0.657 | -0.158 | -0.149 | 0.099 |
| 315.6 | A | -0.030 | 0.236 | 0.088 | 0.164 | -0.113 | -0.029 |
| 322.4 | A | 0.270 | 0.493 | 0.038 | -0.081 | -0.146 | 0.310 |
| 323.8 | A | 0.079 | 0.279 | 0.160 | 0.061 | -0.023 | 0.007 |
| 327.4 | A | 0.004 | 0.032 | 0.038 | -0.041 | -0.001 | -0.063 |
| 328.0 | A | 0.006 | 0.200 | 0.379 | 0.180 | -0.097 | -0.063 |
| 331.8 | A | 0.107 | 0.024 | 0.145 | 0.050 | -0.086 | 0.018 |

#### The lines of a powder

A powder sees only a tensor's mean a and its anisotropy γ, summed in squares over any partners. The activity, here for each primitive cell, is 45a² + 7γ², and the depolarisation ratio is 3γ²/(45a² + 4γ²), which is 0.75 unless the mode keeps the whole symmetry. For the strongest line, at 242 cm⁻¹ (A), a² = 9.0097 and γ² = 1.6822 Å⁴/amu, so 45a² + 7γ² = 417.21. A line's area is the activity times (ν₀ − ν)⁴ (n + 1)/ν, where ν₀ is the laser's 18,797 cm⁻¹ and n is the mode's occupation, here 0.455 at 300 K. These modes include polar ones. Light that is sent straight back makes a wave along its own path, whose field mixes those modes and moves some of their scattering to other frequencies. So the waves were found for 300 directions, and each one's scattering was shared among the modes that it is made of, with a weight of 1/(1 + (Δ/15 cm⁻¹)⁴) for its distance Δ from each. That usually lowers a polar line's activity, and mixing can raise it. The depolarisation ratios are those of the plain tensors. For this line the activity that is seen becomes 393.03. As the share of the light that is sent straight back, this line's is 137 × 10⁻⁹ per cm and steradian.

| cm⁻¹ | Symmetry | a² | γ² | Activity (Å⁴/amu) | Activity seen | Depolarisation | Area (strongest = 100) | Kinetic energy and motion |
| --- | --- | --- | --- | --- | --- | --- | --- | --- |
| 23.7 | A | 0.0153 | 0.112 | 1.47 | 1.28 | 0.30 | 22.2 | Tl 80% |
| 25.2 | A | 0.0003 | 0.0171 | 0.135 | 0.213 | 0.62 | 3.3 | Tl 76% |
| 29.6 | A | 0.0082 | 0.144 | 1.37 | 1.42 | 0.46 | 16.0 | Tl 80% |
| 31.1 | A | 0.0002 | 0.0704 | 0.501 | 0.534 | 0.73 | 5.5 | Cl 32%, Cs 27%, Rb 18% |
| 32.7 | A | 0.0048 | 0.103 | 0.940 | 0.996 | 0.49 | 9.3 | Tl 70% |
| 34.0 | A | 0.0080 | 0.0578 | 0.765 | 0.739 | 0.29 | 6.4 | Tl 60%, Cs 18% |
| 35.1 | A | 0.0021 | 0.0209 | 0.241 | 0.238 | 0.35 | 1.9 | Cs 35%, Tl 30%, Cl 22% |
| 35.9 | A | 0.0018 | 0.0250 | 0.257 | 0.253 | 0.41 | 2.0 | Tl 57%, Cl 19% |
| 38.8 | A | 0.0024 | 0.0306 | 0.323 | 0.324 | 0.40 | 2.2 | Cs 33%, Tl 28%, Cl 21% |
| 39.5 | A | 0 | 0.0106 | 0.0761 | 0.0959 | 0.71 | 0.6 | Tl 36%, Cl 24%, Cs 18% |
| 40.4 | A | 0 | 0.0543 | 0.380 | 0.365 | 0.75 | 2.3 | Cs 41%, Tl 30%, Cl 20% |
| 40.8 | A | 0.0023 | 0.0221 | 0.259 | 0.225 | 0.34 | 1.4 | Cs 38%, Tl 26%, Cl 17% |
| 42.8 | A | 0.0038 | 0.0684 | 0.649 | 0.647 | 0.46 | 3.6 | Cs 28%, Rb 23%, Cl 22% |
| 44.2 | A | 0.0001 | 0.0122 | 0.0891 | 0.0739 | 0.70 | 0.4 | Rb 35%, Cs 31%, Cl 18% |
| 45.0 | A | 0.0002 | 0.0153 | 0.117 | 0.146 | 0.65 | 0.7 | Tl 31%, Cl 25%, Rb 22% |
| 45.6 | A | 0.0035 | 0.0038 | 0.183 | 0.165 | 0.07 | 0.8 | Cs 45%, Tl 18%, Cl 18% |
| 46.6 | A | 0.0009 | 0.0877 | 0.654 | 0.637 | 0.67 | 3.0 | Rb 31%, Cs 31%, Cl 23% |
| 47.5 | A | 0.0006 | 0.0332 | 0.259 | 0.321 | 0.62 | 1.5 | Cs 36%, Cl 24%, Rb 20% |
| 49.3 | A | 0.0014 | 0.0380 | 0.328 | 0.313 | 0.53 | 1.3 | Rb 39%, Cs 25%, Cl 19% |
| 50.9 | A | 0.0001 | 0.0261 | 0.188 | 0.186 | 0.71 | 0.7 | Rb 36%, Cs 28%, Cl 27% |
| 53.3 | A | 0 | 0.0240 | 0.168 | 0.174 | 0.75 | 0.6 | Cl 33%, Rb 27%, Cs 25% |
| 53.7 | A | 0.0031 | 0.0426 | 0.438 | 0.449 | 0.41 | 1.6 | Cs 31%, Rb 27%, Cl 26% |
| 55.8 | A | 0.0007 | 0.0218 | 0.182 | 0.189 | 0.56 | 0.6 | Rb 40%, Cl 23%, Cs 23% |
| 56.3 | A | 0.0010 | 0.0696 | 0.534 | 0.483 | 0.64 | 1.6 | Cl 31%, Cs 30%, Tl 17% |
| 57.9 | A | 0.0004 | 0.109 | 0.778 | 0.727 | 0.72 | 2.3 | Cl 39%, Rb 25%, Cs 16% |
| 58.3 | A | 0 | 0.0490 | 0.343 | 0.447 | 0.75 | 1.4 | Cs 39%, Rb 26%, Cl 20% |
| 60.7 | A | 0.0001 | 0.0315 | 0.227 | 0.215 | 0.72 | 0.6 | Cl 36%, Rb 24%, Cs 22% |
| 61.5 | A | 0 | 0.0126 | 0.0891 | 0.187 | 0.73 | 0.5 | Cl 35%, Rb 30%, Cs 17% |
| 61.9 | A | 0.0001 | 0.0460 | 0.327 | 0.279 | 0.73 | 0.8 | Cs 39%, Cl 25%, Rb 17% |
| 63.6 | A | 0.0063 | 0.0769 | 0.821 | 0.757 | 0.39 | 2.0 | Cs 32%, Cl 30%, Rb 20% |
| 65.0 | A | 0.0010 | 0.0389 | 0.315 | 0.353 | 0.59 | 0.9 | Cl 51%, Rb 23% |
| 67.2 | A | 0.0119 | 0.0731 | 1.05 | 1.06 | 0.27 | 2.5 | Cl 54%, Cs 19% |
| 67.7 | A | 0.0060 | 0.123 | 1.13 | 1.29 | 0.49 | 3.0 | Cs 33%, Cl 33%, Rb 23% |
| 68.8 | A | 0.0002 | 0.0765 | 0.543 | 0.465 | 0.73 | 1.1 | Cl 35%, Rb 27%, Cs 16% |
| 69.8 | A | 0.0007 | 0.226 | 1.61 | 1.38 | 0.72 | 3.1 | Cl 53%, Rb 17%, Cs 15% |
| 71.9 | A | 0.0008 | 0.0930 | 0.685 | 0.764 | 0.69 | 1.6 | Rb 48%, Cl 25% |
| 72.1 | A | 0.0016 | 0.0723 | 0.578 | 0.654 | 0.60 | 1.4 | Cl 46%, Rb 23% |
| 73.5 | A | 0.0001 | 0.0626 | 0.441 | 0.420 | 0.74 | 0.8 | Cl 67% |
| 74.1 | A | 0 | 0.0615 | 0.432 | 0.930 | 0.75 | 1.8 | Cl 39%, Cs 28%, Rb 15% |
| 75.4 | A | 0.0020 | 0.150 | 1.14 | 0.994 | 0.65 | 1.9 | Cl 56%, Rb 19%, Cs 15% |
| 76.3 | A | 0.0039 | 0.113 | 0.965 | 0.969 | 0.54 | 1.8 | Cl 52%, Rb 31% |
| 76.7 | A | 0.0048 | 0.510 | 3.78 | 3.63 | 0.68 | 6.7 | Cl 47%, Rb 25% |
| 77.6 | A | 0 | 0.225 | 1.57 | 1.65 | 0.75 | 3.0 | Cl 53%, Rb 18%, Cs 17% |
| 79.7 | A | 0.0048 | 0.525 | 3.89 | 3.54 | 0.68 | 6.1 | Cl 57%, Co 22% |
| 81.9 | A | 0.0001 | 0.201 | 1.41 | 1.55 | 0.74 | 2.6 | Cl 70% |
| 82.5 | A | 0.0009 | 0.481 | 3.41 | 3.03 | 0.74 | 4.9 | Cl 70% |
| 85.1 | A | 0.0010 | 0.0345 | 0.285 | 1.06 | 0.57 | 1.6 | Cl 59% |
| 86.7 | A | 0.0004 | 0.291 | 2.05 | 1.76 | 0.74 | 2.6 | Cl 72% |
| 88.5 | A | 0 | 0.0317 | 0.222 | 0.658 | 0.75 | 0.9 | Cl 54%, Rb 20%, Co 18% |
| 89.6 | A | 0.0126 | 0.642 | 5.06 | 3.56 | 0.61 | 5.0 | Cl 67% |
| 90.0 | A | 0.0024 | 0.0525 | 0.476 | 1.51 | 0.50 | 2.1 | Cl 56%, Rb 24% |
| 91.0 | A | 0.0029 | 0.0378 | 0.393 | 1.07 | 0.40 | 1.5 | Cl 69% |
| 91.8 | A | 0.0077 | 0.243 | 2.05 | 1.67 | 0.55 | 2.2 | Cl 67% |
| 93.3 | A | 0 | 0.224 | 1.57 | 1.50 | 0.75 | 1.9 | Cl 61% |
| 94.7 | A | 0.0025 | 0.255 | 1.90 | 1.42 | 0.68 | 1.8 | Cl 74% |
| 96.4 | A | 0.0035 | 0.508 | 3.72 | 3.40 | 0.70 | 4.2 | Cl 75%, Co 16% |
| 97.8 | A | 0 | 0.0397 | 0.278 | 0.445 | 0.75 | 0.5 | Cl 78% |
| 98.8 | A | 0.0012 | 0.563 | 4.00 | 4.09 | 0.73 | 4.8 | Cl 66%, Rb 15% |
| 101.2 | A | 0.0004 | 0.841 | 5.90 | 5.70 | 0.75 | 6.4 | Cl 74% |
| 102.8 | A | 0.0067 | 0.0315 | 0.520 | 0.945 | 0.22 | 1.0 | Cl 79% |
| 103.8 | A | 0.0006 | 1.67 | 11.7 | 12.9 | 0.75 | 13.9 | Cl 82% |
| 104.4 | A | 0.0007 | 0.965 | 6.79 | 5.04 | 0.74 | 5.3 | Cl 78% |
| 106.1 | A | 0.0002 | 1.75 | 12.3 | 12.1 | 0.75 | 12.5 | Cl 89% |
| 107.6 | A | 0.0005 | 0.148 | 1.06 | 1.19 | 0.73 | 1.2 | Cl 77% |
| 110.6 | A | 0.0004 | 0.104 | 0.750 | 1.27 | 0.72 | 1.2 | Cl 79% |
| 111.7 | A | 0.0008 | 0.179 | 1.29 | 1.55 | 0.72 | 1.5 | Cl 83% |
| 112.6 | A | 0.0010 | 0.723 | 5.11 | 4.05 | 0.74 | 3.8 | Cl 83% |
| 115.1 | A | 0.0007 | 0.134 | 0.965 | 1.44 | 0.71 | 1.3 | Cl 85% |
| 118.8 | A | 0.0003 | 0.298 | 2.10 | 3.15 | 0.74 | 2.7 | Cl 85% |
| 119.2 | A | 0.0004 | 1.03 | 7.22 | 5.74 | 0.75 | 4.8 | Cl 85% |
| 121.3 | A | 0.0013 | 0.465 | 3.31 | 3.71 | 0.73 | 3.0 | Cl 85% |
| 123.4 | A | 0.0043 | 0.0859 | 0.796 | 1.03 | 0.48 | 0.8 | Cl 82% |
| 124.3 | A | 0.0001 | 0.379 | 2.66 | 2.26 | 0.75 | 1.8 | Cl 85% |
| 127.4 | A | 0.0004 | 0.182 | 1.30 | 2.90 | 0.73 | 2.2 | Cl 78%, Co 17% |
| 131.3 | A | 0.0002 | 1.91 | 13.4 | 9.58 | 0.75 | 6.8 | Cl 90% |
| 132.1 | A | 0.0008 | 0.360 | 2.56 | 3.42 | 0.73 | 2.4 | Cl 88% |
| 133.3 | A | 0.0141 | 0.406 | 3.47 | 3.71 | 0.54 | 2.6 | Cl 86% |
| 134.6 | A | 0.0018 | 0.241 | 1.77 | 2.24 | 0.69 | 1.5 | Cl 82% |
| 135.3 | A | 0.0021 | 0.0752 | 0.623 | 2.57 | 0.57 | 1.7 | Cl 84% |
| 136.9 | A | 0.0046 | 0.462 | 3.44 | 2.95 | 0.67 | 1.9 | Cl 86% |
| 141.2 | A | 0.0152 | 1.40 | 10.5 | 8.36 | 0.67 | 5.2 | Cl 90% |
| 141.6 | A | 0.0322 | 1.35 | 10.9 | 9.49 | 0.59 | 5.9 | Cl 91% |
| 142.9 | A | 0.0015 | 1.09 | 7.72 | 9.53 | 0.74 | 5.8 | Cl 90% |
| 144.5 | A | 0.0149 | 0.756 | 5.96 | 6.27 | 0.61 | 3.8 | Cl 85% |
| 148.0 | A | 0.0004 | 0.482 | 3.39 | 4.91 | 0.74 | 2.8 | Cl 88% |
| 149.2 | A | 0.0334 | 1.63 | 12.9 | 8.47 | 0.61 | 4.8 | Cl 93% |
| 150.2 | A | 0.0001 | 0.0873 | 0.618 | 2.34 | 0.74 | 1.3 | Cl 88% |
| 152.9 | A | 0.0013 | 0.125 | 0.934 | 2.46 | 0.67 | 1.3 | Cl 88% |
| 154.2 | A | 0.0083 | 0.619 | 4.70 | 4.03 | 0.65 | 2.2 | Cl 84% |
| 154.9 | A | 0.0263 | 1.81 | 13.9 | 12.6 | 0.64 | 6.7 | Cl 84% |
| 157.0 | A | 0.0013 | 0.442 | 3.15 | 3.43 | 0.73 | 1.8 | Cl 91% |
| 158.3 | A | 0.0143 | 0.397 | 3.42 | 2.66 | 0.53 | 1.4 | Cl 89% |
| 159.5 | A | 0.0017 | 0.0258 | 0.256 | 0.904 | 0.43 | 0.5 | Cl 91% |
| 183.9 | A | 0.206 | 2.60 | 27.5 | 27.6 | 0.40 | 11.0 | Cl 98% |
| 195.4 | A | 0.0037 | 1.59 | 11.3 | 11.2 | 0.73 | 4.0 | Cl 99% |
| 234.1 | A | 0.140 | 1.03 | 13.5 | 29.2 | 0.30 | 7.8 | Cl 83%, Tl 16% |
| 242.3 | A | 9.01 | 1.68 | 417 | 393 | 0.01 | 100.0 | Cl 89% |
| 245.5 | A | 1.15 | 0.202 | 53.2 | 60.8 | 0.01 | 15.2 | Cl 87% |
| 256.2 | A | 0.0777 | 0.228 | 5.09 | 4.81 | 0.15 | 1.1 | Cl 81% |
| 263.6 | A | 0.0678 | 0.0766 | 3.59 | 4.06 | 0.07 | 0.9 | Cl 79%, Co 17%; stretches Co–Cl |
| 264.3 | A | 0.0032 | 0.0806 | 0.707 | 1.71 | 0.52 | 0.4 | Cl 80%; stretches Co–Cl |
| 268.0 | A | 0 | 0.0567 | 0.397 | 8.20 | 0.75 | 1.8 | Cl 82% |
| 271.2 | A | 0.182 | 0.487 | 11.6 | 10.5 | 0.14 | 2.2 | Cl 80% |
| 275.0 | A | 0.347 | 0.186 | 16.9 | 16.6 | 0.03 | 3.5 | Cl 92%; stretches Co–Cl |
| 278.4 | A | 7.65 | 2.25 | 360 | 345 | 0.02 | 70.6 | Cl 92%; stretches Co–Cl |
| 284.1 | A | 0.0590 | 0.145 | 3.67 | 3.67 | 0.13 | 0.7 | Cl 87%; stretches Co–Cl |
| 285.4 | A | 0.113 | 0.178 | 6.31 | 9.82 | 0.09 | 1.9 | Cl 86%; stretches Co–Cl |
| 286.3 | A | 0.0972 | 0.0493 | 4.72 | 5.51 | 0.03 | 1.1 | Cl 84%, Co 15%; stretches Co–Cl |
| 289.4 | A | 2.10 | 1.26 | 103 | 102 | 0.04 | 19.7 | Cl 83%, Co 17%; stretches Co–Cl |
| 307.5 | A | 0.301 | 0.603 | 17.8 | 18.7 | 0.11 | 3.3 | Cl 58%, Co 41%; stretches Co–Cl |
| 308.8 | A | 0.438 | 0.374 | 22.3 | 21.5 | 0.05 | 3.8 | Cl 59%, Co 41%; stretches Co–Cl |
| 315.6 | A | 0.0097 | 0.175 | 1.66 | 2.10 | 0.46 | 0.4 | Cl 56%, Co 44%; stretches Co–Cl |
| 322.4 | A | 0.0712 | 0.527 | 6.89 | 5.92 | 0.30 | 1.0 | Cl 59%, Co 41%; stretches Co–Cl |
| 323.8 | A | 0.0298 | 0.0432 | 1.64 | 1.52 | 0.09 | 0.2 | Cl 58%, Co 42%; stretches Co–Cl |
| 327.4 | A | 0.0006 | 0.0179 | 0.153 | 1.04 | 0.54 | 0.2 | Cl 56%, Co 44%; stretches Co–Cl |
| 328.0 | A | 0.0381 | 0.242 | 3.41 | 2.56 | 0.27 | 0.4 | Cl 57%, Co 43%; stretches Co–Cl |
| 331.8 | A | 0.0085 | 0.0423 | 0.678 | 0.584 | 0.23 | 0.1 | Cl 56%, Co 43%; stretches Co–Cl |

The Raman tensors are static ones, which hold for a laser well below the crystal's electronic transitions. On its k-mesh, r²SCAN+rVV10+U gives 2.31 eV for both the gap and the smallest direct gap. The HSE06 run for the field gives a gap of 2.81 eV on its own mesh. The laser's 2.33 eV lies within the range of these gaps, so the light may be absorbed, and the scattering may be resonant or nearly so.

These gaps are only a guide to where absorption starts, since semilocal functionals tend to make gaps too small, a k-mesh can miss the band edges, and excitons are left out. The modes' frequencies and symmetries don't depend on the laser, but the strengths are those of scattering far from resonance, and a spectrum measured with this laser may have different ones.

A band gap doesn't give the energies of any transitions within the d shell of Co, which can lie below it. One near the laser's energy could change the lines' strengths.

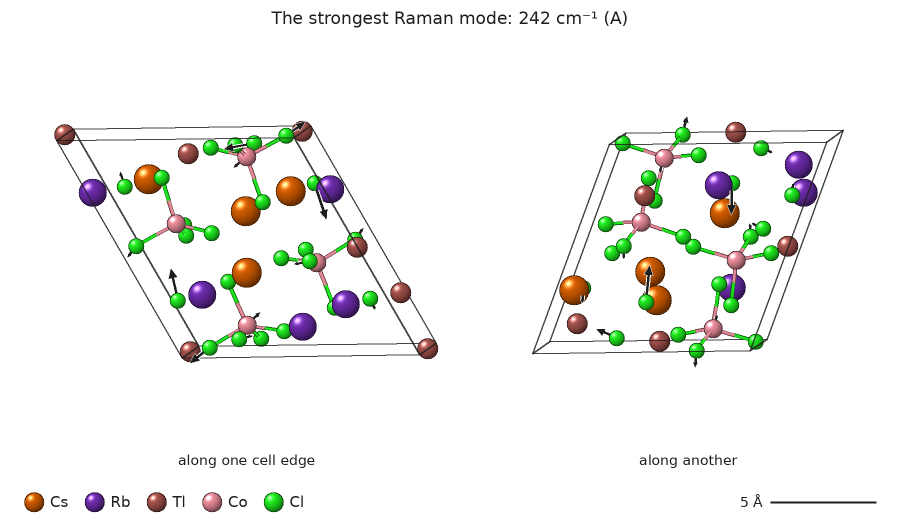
The strongest Raman mode of ordering F1-64 (P1), at 242 cm⁻¹ (A). Its kinetic energy and motion: Cl 89%. The arrows give the atoms' displacements, much enlarged and seen along two edges of the cell. Those under 15% of the largest are left out.

With each line a Lorentzian of 6 cm⁻¹, an assumed width, the spectrum's peaks are as follows, in % of the tallest.

| cm⁻¹ | Height |
| --- | --- |
| 24 | 29.4 |
| 31 | 33.2 |
| 58 | 10.4 |
| 77 | 22.2 |
| 90 | 18.6 |
| 104 | 34.7 |
| 119 | 14.4 |
| 132 | 16.7 |
| 142 | 21.6 |
| 148 | 15.3 |
| 154 | 14.7 |
| 184 | 11.3 |
| 195 | 5.3 |
| 242 | 100.0 |
| 278 | 69.4 |
| 289 | 25.0 |
| 308 | 7.8 |
| 322 | 2.3 |

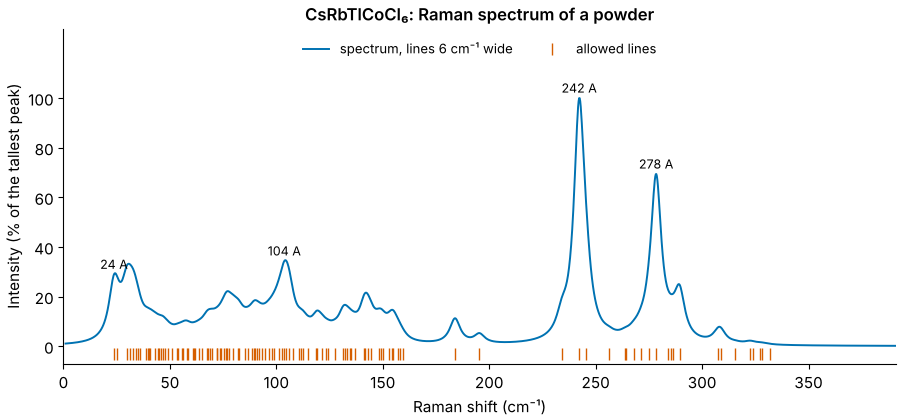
The Stokes Raman spectrum of a powder of ordering F1-64 (P1), for a laser at 532 nm and 300 K, with resonance left out, with an assumed width of 6 cm⁻¹. The ticks mark every real line that symmetry allows.

#### Error bars

Strong modes were repeated from a mesh of 3×3×2, which returned:

| cm⁻¹ | Symmetry | Q | At +Q | At −Q |
| --- | --- | --- | --- | --- |
| 242.3 | A | 0.3461 | 2.926162 2.978498 3.009116 -0.023555 0.002350 0.004997 | 2.906796 2.956272 2.984079 -0.022022 0.000121 0.001190 |
| 278.4 | A | 0.4449 | 2.907570 2.954077 2.981049 -0.022439 0.002680 0.004299 | 2.926865 2.981627 3.013352 -0.022990 -0.000682 0.001145 |

For the mode at 242 cm⁻¹ (A), the tensor above, which is averaged over the symmetry, has a summed square of 28.15 Å⁴/amu. Times (8πQ/V)², with V = 1192.97 Å³, that is 0.001496 for the change in ε∞. The repeat gives 0.00154, which differs by 3%, rounded up. For the mode at 278 cm⁻¹ (A), the tensor above, which is averaged over the symmetry, has a summed square of 24.45 Å⁴/amu. Times (8πQ/V)², with V = 1192.97 Å³, that is 0.002148 for the change in ε∞. The repeat gives 0.002218, which differs by 4%, rounded up. The areas are uncertain by about as much.

The error bars are numerical, and rounded up. They leave out the functional's own error, which is usually the larger, and all effects of temperature.

### Ordering F1-1 (P-1)

#### The Raman tensors

A vibration scatters light if it changes the polarisability. The modes are from r²SCAN+rVV10 with a Hubbard U of 4.25 eV on Co. Each allowed mode was frozen in, by 0.03 Å for the atom that moves most and in both senses, and ε∞ was calculated for both in HSE06, in our DFT code, on a mesh of 2×2×2 k-points. The slope of the polarisability is V/4π times that of ε∞, and was averaged over the symmetry. This took the place of third-order perturbation theory, which was used only without spin.

The log of the vibrations tells of the spins and the U.

Our DFT code returned these values of ε∞, as xx, yy, zz, yz, xz and xy, with the normal coordinate Q in Å √amu:

| cm⁻¹ | Symmetry | Q | At +Q | At −Q |
| --- | --- | --- | --- | --- |
| 25.1 | Ag | 0.7329 | 2.895676 2.952060 2.998125 -0.013699 0.004408 -0.018508 | 2.894093 2.947869 2.997162 -0.014330 0.003490 -0.019327 |
| 27.4 | Ag | 0.8161 | 2.895346 2.954510 2.997762 -0.013470 0.003789 -0.016810 | 2.894500 2.945479 2.997707 -0.014646 0.004036 -0.021018 |
| 32.8 | Ag | 0.6996 | 2.893666 2.952042 2.997956 -0.013971 0.003977 -0.019246 | 2.896059 2.947882 2.997308 -0.014129 0.003888 -0.018634 |
| 35.2 | Ag | 0.8497 | 2.894809 2.950765 2.999217 -0.013560 0.003504 -0.018566 | 2.895048 2.949196 2.996380 -0.014492 0.004329 -0.019322 |
| 37.2 | Ag | 0.9991 | 2.894900 2.950453 2.997313 -0.014619 0.003842 -0.018788 | 2.894996 2.949567 2.998104 -0.013464 0.004033 -0.019082 |
| 40.4 | Ag | 0.5671 | 2.895049 2.950057 2.997571 -0.013813 0.003443 -0.019704 | 2.894673 2.949850 2.997774 -0.014242 0.004455 -0.018151 |
| 43.6 | Ag | 0.8316 | 2.895390 2.949467 2.997887 -0.013408 0.004051 -0.019292 | 2.894392 2.950423 2.997580 -0.014667 0.003855 -0.018579 |
| 44.8 | Ag | 0.7156 | 2.894213 2.950180 2.998315 -0.014526 0.004226 -0.018903 | 2.895571 2.949812 2.997067 -0.013546 0.003690 -0.018928 |
| 48.2 | Ag | 0.6267 | 2.895701 2.950790 2.998365 -0.013863 0.004011 -0.019061 | 2.894076 2.949139 2.997067 -0.014221 0.003883 -0.018780 |
| 51.7 | Ag | 0.8910 | 2.896554 2.949786 2.998198 -0.013744 0.004562 -0.018697 | 2.893241 2.950180 2.997165 -0.014321 0.003407 -0.019189 |
| 54.3 | Ag | 0.8614 | 2.894443 2.951662 2.996694 -0.013495 0.004271 -0.017482 | 2.895390 2.948412 2.998843 -0.014538 0.003546 -0.020430 |
| 55.4 | Ag | 0.5785 | 2.894130 2.949729 2.997724 -0.014364 0.004829 -0.018906 | 2.895710 2.950284 2.997702 -0.013712 0.003002 -0.018937 |
| 58.4 | Ag | 0.7622 | 2.894014 2.949754 2.998150 -0.014029 0.004351 -0.019538 | 2.895716 2.950140 2.997283 -0.014038 0.003595 -0.018333 |
| 62.2 | Ag | 0.8202 | 2.894986 2.948806 2.996410 -0.014964 0.004227 -0.018827 | 2.894812 2.951214 2.998936 -0.013067 0.003669 -0.018978 |
| 65.1 | Ag | 0.7857 | 2.895368 2.949417 2.997173 -0.013371 0.004008 -0.018332 | 2.894416 2.950547 2.998265 -0.014696 0.003955 -0.019541 |
| 66.2 | Ag | 0.7415 | 2.893917 2.950934 2.998166 -0.013325 0.003501 -0.019334 | 2.895890 2.948966 2.997228 -0.014746 0.004381 -0.018545 |
| 70.9 | Ag | 0.5006 | 2.895724 2.949280 2.998607 -0.013786 0.004622 -0.019854 | 2.893939 2.950634 2.996767 -0.014303 0.003295 -0.018021 |
| 73.2 | Ag | 0.5228 | 2.895902 2.950647 2.998108 -0.014556 0.003901 -0.019218 | 2.893860 2.949270 2.997271 -0.013505 0.003980 -0.018603 |
| 75.3 | Ag | 0.4907 | 2.894801 2.949813 2.998435 -0.014076 0.004442 -0.017622 | 2.894919 2.950115 2.996934 -0.013979 0.003445 -0.020218 |
| 75.7 | Ag | 0.7878 | 2.893808 2.951701 2.997422 -0.013799 0.003121 -0.019964 | 2.895969 2.948363 2.998063 -0.014280 0.004808 -0.017916 |
| 77.5 | Ag | 0.3727 | 2.894589 2.950843 2.997087 -0.014959 0.003545 -0.019841 | 2.895158 2.949040 2.998267 -0.013085 0.004343 -0.018008 |
| 83.2 | Ag | 0.7815 | 2.895678 2.950601 2.997926 -0.015253 0.004525 -0.017963 | 2.894124 2.949534 2.997642 -0.012765 0.003416 -0.019863 |
| 84.6 | Ag | 0.5717 | 2.895663 2.949122 2.997596 -0.012727 0.003568 -0.019402 | 2.894158 2.950800 2.997848 -0.015356 0.004340 -0.018456 |
| 88.1 | Ag | 0.5705 | 2.892285 2.950763 2.997843 -0.014262 0.003765 -0.020258 | 2.897602 2.949185 2.997552 -0.013791 0.004148 -0.017656 |
| 89.1 | Ag | 0.6997 | 2.894516 2.951030 2.997332 -0.013988 0.002763 -0.018924 | 2.895392 2.949007 2.998252 -0.014078 0.005077 -0.018966 |
| 90.9 | Ag | 0.6000 | 2.893506 2.951016 2.997368 -0.014320 0.002212 -0.019913 | 2.896330 2.948974 2.998123 -0.013758 0.005705 -0.017955 |
| 94.0 | Ag | 0.8464 | 2.894007 2.949188 2.997635 -0.012742 0.004763 -0.018181 | 2.895994 2.950770 2.998209 -0.015439 0.003200 -0.019659 |
| 96.3 | Ag | 0.5225 | 2.894537 2.949652 2.998865 -0.013178 0.004042 -0.018027 | 2.895319 2.950240 2.996565 -0.014884 0.003899 -0.019843 |
| 98.2 | Ag | 0.6331 | 2.893248 2.951785 2.999820 -0.011975 0.004222 -0.021064 | 2.896604 2.948234 2.995731 -0.016125 0.003717 -0.016844 |
| 104.4 | Ag | 0.3930 | 2.892571 2.951697 2.997511 -0.014408 0.004744 -0.020086 | 2.897305 2.948245 2.997935 -0.013669 0.003160 -0.017785 |
| 107.2 | Ag | 0.5757 | 2.896199 2.945778 3.001837 -0.009997 -0.000175 -0.017762 | 2.893652 2.954326 2.993572 -0.018079 0.008053 -0.020132 |
| 112.4 | Ag | 0.5835 | 2.894156 2.950416 2.996308 -0.013274 0.004271 -0.017770 | 2.895532 2.949553 2.999133 -0.014809 0.003652 -0.020056 |
| 117.6 | Ag | 0.4605 | 2.894992 2.949994 2.997288 -0.015132 0.004662 -0.018377 | 2.894885 2.950073 2.998320 -0.012916 0.003205 -0.019441 |
| 118.7 | Ag | 0.5547 | 2.890916 2.950962 3.001364 -0.013718 -0.000641 -0.018394 | 2.898902 2.949073 2.994482 -0.014366 0.008532 -0.019388 |
| 126.0 | Ag | 0.6349 | 2.892378 2.951462 2.997953 -0.015310 0.003137 -0.018660 | 2.897430 2.948804 2.997656 -0.012725 0.004699 -0.019204 |
| 129.6 | Ag | 0.6279 | 2.898386 2.948760 2.995958 -0.013967 0.000384 -0.020813 | 2.891406 2.951234 2.999450 -0.014118 0.007546 -0.016970 |
| 131.4 | Ag | 0.4339 | 2.893628 2.951736 2.997762 -0.014821 0.005042 -0.018329 | 2.896185 2.948350 2.997680 -0.013231 0.002887 -0.019570 |
| 137.3 | Ag | 0.5530 | 2.893788 2.949238 2.999101 -0.013333 0.005058 -0.019170 | 2.896007 2.950625 2.996259 -0.014747 0.002823 -0.018618 |
| 138.9 | Ag | 0.5221 | 2.892885 2.949882 2.997109 -0.018434 0.007286 -0.018956 | 2.896972 2.950219 2.998807 -0.009653 0.000659 -0.018928 |
| 141.2 | Ag | 0.5667 | 2.893912 2.949304 2.997880 -0.015066 0.005966 -0.018681 | 2.895921 2.950783 2.997688 -0.012956 0.001969 -0.019144 |
| 143.7 | Ag | 0.4226 | 2.894459 2.949233 3.000129 -0.012459 0.005927 -0.018873 | 2.895396 2.950775 2.995308 -0.015553 0.001957 -0.018983 |
| 150.6 | Ag | 0.3770 | 2.894595 2.949938 2.995307 -0.016620 0.003585 -0.019809 | 2.895248 2.950118 3.000040 -0.011395 0.004320 -0.018027 |
| 153.4 | Ag | 0.5414 | 2.894003 2.949456 3.000171 -0.013076 0.004838 -0.020504 | 2.895962 2.950696 2.995580 -0.014946 0.003068 -0.017442 |
| 155.7 | Ag | 0.6172 | 2.896376 2.952959 2.997311 -0.015196 0.002870 -0.013338 | 2.893543 2.947349 2.998220 -0.012943 0.005105 -0.024390 |
| 157.0 | Ag | 0.4897 | 2.894459 2.950281 2.997300 -0.014918 0.004206 -0.019756 | 2.895411 2.949734 2.998200 -0.013151 0.003756 -0.018059 |
| 183.8 | Ag | 0.3284 | 2.893112 2.943946 2.999034 -0.014900 0.004072 -0.020943 | 2.896339 2.955750 2.995845 -0.013101 0.003857 -0.016861 |
| 196.9 | Ag | 0.3650 | 2.894790 2.949434 2.999753 -0.014786 0.004689 -0.020062 | 2.894576 2.950085 2.995025 -0.013353 0.003264 -0.017767 |
| 242.5 | Ag | 0.3474 | 2.885782 2.937030 2.985611 -0.013586 0.002850 -0.020731 | 2.904350 2.963846 3.010608 -0.014536 0.005132 -0.016918 |
| 247.6 | Ag | 0.4608 | 2.889144 2.944790 2.990829 -0.013454 0.002920 -0.019264 | 2.900817 2.955540 3.005197 -0.014680 0.005092 -0.018409 |
| 276.6 | Ag | 0.4517 | 2.898237 2.952455 3.002805 -0.013844 0.003312 -0.020655 | 2.893247 2.948988 2.993800 -0.013962 0.004150 -0.017913 |
| 279.6 | Ag | 0.4246 | 2.903413 2.964861 3.012326 -0.013121 0.002116 -0.020321 | 2.887672 2.936673 2.984330 -0.014774 0.005512 -0.017930 |
| 280.5 | Ag | 0.3707 | 2.892899 2.949150 2.996758 -0.015110 0.004350 -0.019688 | 2.897074 2.951158 2.999437 -0.013036 0.003516 -0.018223 |
| 291.8 | Ag | 0.4176 | 2.899262 2.957797 3.004213 -0.012895 0.003659 -0.017244 | 2.890701 2.942730 2.991648 -0.015308 0.004228 -0.020457 |
| 309.6 | Ag | 0.4219 | 2.897545 2.956281 3.002584 -0.014730 0.003145 -0.018368 | 2.892698 2.943818 2.993025 -0.013308 0.004752 -0.019447 |
| 325.0 | Ag | 0.5011 | 2.893936 2.947077 2.996092 -0.013956 0.005685 -0.020174 | 2.896363 2.953472 2.999564 -0.014262 0.002386 -0.017712 |
| 327.0 | Ag | 0.5400 | 2.894040 2.947437 2.998510 -0.014809 0.005022 -0.020052 | 2.896622 2.953074 2.997570 -0.013372 0.002942 -0.017846 |
| 335.9 | Ag | 0.3742 | 2.894795 2.951089 2.997887 -0.014459 0.004313 -0.018584 | 2.895229 2.949239 2.997592 -0.013717 0.003580 -0.019112 |

So the Raman tensors, in Å²/√amu, are as follows, with one for each partner of a degenerate mode.

| cm⁻¹ | Symmetry | xx | yy | zz | yz | xz | xy |
| --- | --- | --- | --- | --- | --- | --- | --- |
| 25.1 | Ag | 0.103 | 0.273 | 0.063 | 0.041 | 0.060 | 0.053 |
| 27.4 | Ag | 0.049 | 0.527 | 0.003 | 0.069 | -0.014 | 0.246 |
| 32.8 | Ag | -0.163 | 0.283 | 0.044 | 0.011 | 0.006 | -0.042 |
| 35.2 | Ag | -0.013 | 0.088 | 0.159 | 0.052 | -0.047 | 0.043 |
| 37.2 | Ag | -0.005 | 0.042 | -0.038 | -0.055 | -0.009 | 0.014 |
| 40.4 | Ag | 0.032 | 0.017 | -0.017 | 0.036 | -0.085 | -0.131 |
| 43.6 | Ag | 0.057 | -0.055 | 0.018 | 0.072 | 0.011 | -0.041 |
| 44.8 | Ag | -0.090 | 0.025 | 0.083 | -0.065 | 0.036 | 0.002 |
| 48.2 | Ag | 0.124 | 0.126 | 0.099 | 0.027 | 0.010 | -0.022 |
| 51.7 | Ag | 0.177 | -0.021 | 0.055 | 0.031 | 0.062 | 0.027 |
| 54.3 | Ag | -0.052 | 0.180 | -0.119 | 0.058 | 0.040 | 0.163 |
| 55.4 | Ag | -0.130 | -0.046 | 0.002 | -0.054 | 0.150 | 0.003 |
| 58.4 | Ag | -0.106 | -0.024 | 0.054 | 0.001 | 0.047 | -0.075 |
| 62.2 | Ag | 0.010 | -0.140 | -0.147 | -0.110 | 0.033 | 0.009 |
| 65.1 | Ag | 0.058 | -0.069 | -0.066 | 0.080 | 0.003 | 0.074 |
| 66.2 | Ag | -0.127 | 0.126 | 0.060 | 0.091 | -0.057 | -0.050 |
| 70.9 | Ag | 0.170 | -0.129 | 0.175 | 0.049 | 0.127 | -0.175 |
| 73.2 | Ag | 0.186 | 0.126 | 0.076 | -0.096 | -0.007 | -0.057 |
| 75.3 | Ag | -0.011 | -0.029 | 0.146 | -0.009 | 0.097 | 0.252 |
| 75.7 | Ag | -0.131 | 0.202 | -0.039 | 0.029 | -0.102 | -0.124 |
| 77.5 | Ag | -0.073 | 0.231 | -0.151 | -0.240 | -0.101 | -0.235 |
| 83.2 | Ag | 0.095 | 0.065 | 0.017 | -0.152 | 0.068 | 0.116 |
| 84.6 | Ag | 0.125 | -0.140 | -0.021 | 0.219 | -0.064 | -0.079 |
| 88.1 | Ag | -0.444 | 0.132 | 0.024 | -0.039 | -0.032 | -0.217 |
| 89.1 | Ag | -0.060 | 0.138 | -0.063 | 0.006 | -0.158 | 0.003 |
| 90.9 | Ag | -0.224 | 0.162 | -0.060 | -0.045 | -0.277 | -0.156 |
| 94.0 | Ag | -0.112 | -0.089 | -0.032 | 0.152 | 0.088 | 0.084 |
| 96.3 | Ag | -0.071 | -0.054 | 0.210 | 0.156 | 0.013 | 0.166 |
| 98.2 | Ag | -0.253 | 0.267 | 0.308 | 0.313 | 0.038 | -0.318 |
| 104.4 | Ag | -0.574 | 0.419 | -0.051 | -0.090 | 0.192 | -0.279 |
| 107.2 | Ag | 0.211 | -0.708 | 0.684 | 0.669 | -0.681 | 0.196 |
| 112.4 | Ag | -0.112 | 0.070 | -0.231 | 0.125 | 0.051 | 0.187 |
| 117.6 | Ag | 0.011 | -0.008 | -0.107 | -0.229 | 0.151 | 0.110 |
| 118.7 | Ag | -0.686 | 0.162 | 0.591 | 0.056 | -0.789 | 0.086 |
| 126.0 | Ag | -0.379 | 0.200 | 0.022 | -0.194 | -0.118 | 0.041 |
| 129.6 | Ag | 0.530 | -0.188 | -0.265 | 0.012 | -0.543 | -0.292 |
| 131.4 | Ag | -0.281 | 0.372 | 0.009 | -0.175 | 0.237 | 0.136 |
| 137.3 | Ag | -0.191 | -0.120 | 0.245 | 0.122 | 0.193 | -0.048 |
| 138.9 | Ag | -0.373 | -0.031 | -0.155 | -0.801 | 0.605 | -0.002 |
| 141.2 | Ag | -0.169 | -0.124 | 0.016 | -0.177 | 0.336 | 0.040 |
| 143.7 | Ag | -0.106 | -0.174 | 0.544 | 0.349 | 0.447 | 0.013 |
| 150.6 | Ag | -0.083 | -0.023 | -0.598 | -0.660 | -0.092 | -0.226 |
| 153.4 | Ag | -0.172 | -0.109 | 0.404 | 0.164 | 0.155 | -0.269 |
| 155.7 | Ag | 0.219 | 0.433 | -0.070 | -0.174 | -0.173 | 0.854 |
| 157.0 | Ag | -0.093 | 0.053 | -0.088 | -0.172 | 0.044 | -0.166 |
| 183.8 | Ag | -0.468 | -1.713 | 0.463 | -0.261 | 0.030 | -0.592 |
| 196.9 | Ag | 0.028 | -0.085 | 0.617 | -0.187 | 0.185 | -0.299 |
| 242.5 | Ag | -2.547 | -3.678 | -3.429 | 0.130 | -0.314 | -0.522 |
| 247.6 | Ag | -1.207 | -1.112 | -1.486 | 0.126 | -0.225 | -0.088 |
| 276.6 | Ag | 0.526 | 0.366 | 0.950 | 0.013 | -0.088 | -0.290 |
| 279.6 | Ag | 1.767 | 3.164 | 3.142 | 0.185 | -0.381 | -0.268 |
| 280.5 | Ag | -0.537 | -0.258 | -0.344 | -0.266 | 0.107 | -0.188 |
| 291.8 | Ag | 0.977 | 1.719 | 1.434 | 0.275 | -0.064 | 0.366 |
| 309.6 | Ag | 0.548 | 1.408 | 1.080 | -0.161 | -0.182 | 0.122 |
| 325.0 | Ag | -0.231 | -0.608 | -0.330 | 0.030 | 0.314 | -0.234 |
| 327.0 | Ag | -0.228 | -0.498 | 0.083 | -0.127 | 0.184 | -0.195 |
| 335.9 | Ag | -0.055 | 0.236 | 0.038 | -0.095 | 0.093 | 0.068 |

#### The lines of a powder

A powder sees only a tensor's mean a and its anisotropy γ, summed in squares over any partners. The activity, here for each primitive cell, is 45a² + 7γ², and the depolarisation ratio is 3γ²/(45a² + 4γ²), which is 0.75 unless the mode keeps the whole symmetry. For the strongest line, at 243 cm⁻¹ (Ag), a² = 10.3565 and γ² = 2.2248 Å⁴/amu, so 45a² + 7γ² = 481.62. A line's area is the activity times (ν₀ − ν)⁴ (n + 1)/ν, where ν₀ is the laser's 18,797 cm⁻¹ and n is the mode's occupation, here 0.455 at 300 K. As the share of the light that is sent straight back, this line's is 167 × 10⁻⁹ per cm and steradian.

| cm⁻¹ | Symmetry | a² | γ² | Activity (Å⁴/amu) | Depolarisation | Area (strongest = 100) | Kinetic energy and motion |
| --- | --- | --- | --- | --- | --- | --- | --- |
| 25.1 | Ag | 0.0213 | 0.0614 | 1.39 | 0.15 | 17.7 | Tl 68% |
| 27.4 | Ag | 0.0374 | 0.449 | 4.82 | 0.39 | 51.7 | Tl 42%, Cl 27%, Cs 18% |
| 32.8 | Ag | 0.0030 | 0.155 | 1.22 | 0.62 | 9.3 | Tl 75% |
| 35.2 | Ag | 0.0061 | 0.0427 | 0.572 | 0.29 | 3.8 | Tl 36%, Rb 29%, Cl 26% |
| 37.2 | Ag | 0 | 0.0148 | 0.104 | 0.75 | 0.6 | Cs 38%, Rb 23%, Cl 22% |
| 40.4 | Ag | 0.0001 | 0.0786 | 0.555 | 0.74 | 2.8 | Rb 62%, Cl 19% |
| 43.6 | Ag | 0 | 0.0307 | 0.217 | 0.74 | 1.0 | Cs 52%, Rb 22%, Cl 20% |
| 44.8 | Ag | 0 | 0.0400 | 0.282 | 0.74 | 1.2 | Cs 65%, Cl 21% |
| 48.2 | Ag | 0.0134 | 0.0046 | 0.637 | 0.02 | 2.3 | Rb 43%, Cl 23%, Cs 17% |
| 51.7 | Ag | 0.0050 | 0.0463 | 0.548 | 0.34 | 1.7 | Cs 48%, Cl 31% |
| 54.3 | Ag | 0 | 0.168 | 1.18 | 0.75 | 3.4 | Cs 35%, Cl 29%, Rb 26% |
| 55.4 | Ag | 0.0034 | 0.0898 | 0.780 | 0.53 | 2.2 | Cl 41%, Cs 33%, Rb 16% |
| 58.4 | Ag | 0.0006 | 0.0431 | 0.331 | 0.64 | 0.8 | Cl 38%, Rb 30% |
| 62.2 | Ag | 0.0085 | 0.0633 | 0.826 | 0.30 | 1.9 | Cs 59%, Cl 17% |
| 65.1 | Ag | 0.0007 | 0.0513 | 0.389 | 0.66 | 0.8 | Cl 40%, Rb 26%, Cs 16% |
| 66.2 | Ag | 0.0004 | 0.0941 | 0.677 | 0.72 | 1.4 | Rb 36%, Cs 30%, Cl 25% |
| 70.9 | Ag | 0.0052 | 0.238 | 1.90 | 0.60 | 3.3 | Cl 58%, Co 17%, Cs 16% |
| 73.2 | Ag | 0.0167 | 0.0464 | 1.08 | 0.15 | 1.8 | Cl 49%, Rb 23%, Cs 17% |
| 75.3 | Ag | 0.0012 | 0.247 | 1.78 | 0.71 | 2.8 | Cl 58%, Rb 33% |
| 75.7 | Ag | 0.0001 | 0.168 | 1.18 | 0.74 | 1.8 | Cl 57%, Co 17%, Cs 16% |
| 77.5 | Ag | 0 | 0.491 | 3.44 | 0.75 | 5.1 | Cl 84% |
| 83.2 | Ag | 0.0035 | 0.128 | 1.05 | 0.57 | 1.4 | Cl 70% |
| 84.6 | Ag | 0.0001 | 0.228 | 1.60 | 0.74 | 2.0 | Cl 74% |
| 88.1 | Ag | 0.0092 | 0.431 | 3.43 | 0.60 | 4.0 | Cl 70%, Rb 16% |
| 89.1 | Ag | 0 | 0.114 | 0.801 | 0.75 | 0.9 | Cl 60%, Co 20% |
| 90.9 | Ag | 0.0017 | 0.422 | 3.03 | 0.72 | 3.4 | Cl 62% |
| 94.0 | Ag | 0.0060 | 0.118 | 1.10 | 0.48 | 1.2 | Cl 53%, Rb 28% |
| 96.3 | Ag | 0.0008 | 0.230 | 1.64 | 0.72 | 1.6 | Cl 70% |
| 98.2 | Ag | 0.0116 | 0.893 | 6.77 | 0.65 | 6.6 | Cl 66%, Rb 17% |
| 104.4 | Ag | 0.0048 | 1.11 | 7.97 | 0.72 | 6.9 | Cl 88% |
| 107.2 | Ag | 0.0039 | 4.35 | 30.6 | 0.74 | 25.3 | Cl 95% |
| 112.4 | Ag | 0.0083 | 0.229 | 1.97 | 0.53 | 1.5 | Cl 79% |
| 117.6 | Ag | 0.0012 | 0.275 | 1.98 | 0.71 | 1.4 | Cl 79% |
| 118.7 | Ag | 0.0005 | 3.17 | 22.2 | 0.75 | 15.3 | Cl 86% |
| 126.0 | Ag | 0.0028 | 0.424 | 3.09 | 0.70 | 1.9 | Cl 84% |
| 129.6 | Ag | 0.0007 | 1.72 | 12.1 | 0.75 | 7.1 | Cl 94% |
| 131.4 | Ag | 0.0011 | 0.637 | 4.51 | 0.74 | 2.6 | Cl 86% |
| 137.3 | Ag | 0.0005 | 0.328 | 2.32 | 0.74 | 1.2 | Cl 91% |
| 138.9 | Ag | 0.0347 | 3.11 | 23.4 | 0.67 | 12.2 | Cl 93% |
| 141.2 | Ag | 0.0085 | 0.465 | 3.64 | 0.62 | 1.9 | Cl 87% |
| 143.7 | Ag | 0.0078 | 1.44 | 10.4 | 0.71 | 5.1 | Cl 89% |
| 150.6 | Ag | 0.0550 | 1.79 | 15.0 | 0.56 | 6.8 | Cl 94% |
| 153.4 | Ag | 0.0017 | 0.671 | 4.77 | 0.73 | 2.1 | Cl 84% |
| 155.7 | Ag | 0.0376 | 2.56 | 19.6 | 0.64 | 8.4 | Cl 88% |
| 157.0 | Ag | 0.0018 | 0.198 | 1.47 | 0.68 | 0.6 | Cl 93% |
| 183.8 | Ag | 0.328 | 4.83 | 48.6 | 0.43 | 15.8 | Cl 99% |
| 196.9 | Ag | 0.0349 | 0.903 | 7.89 | 0.52 | 2.3 | Cl 99% |
| 242.5 | Ag | 10.4 | 2.22 | 482 | 0.01 | 100.0 | Cl 93% |
| 247.6 | Ag | 1.61 | 0.336 | 74.8 | 0.01 | 15.0 | Cl 85% |
| 276.6 | Ag | 0.377 | 0.549 | 20.8 | 0.09 | 3.5 | Cl 96%; stretches Co–Cl |
| 279.6 | Ag | 7.24 | 2.68 | 345 | 0.02 | 57.3 | Cl 90%; stretches Co–Cl |
| 280.5 | Ag | 0.144 | 0.414 | 9.39 | 0.15 | 1.6 | Cl 81%, Co 19%; stretches Co–Cl |
| 291.8 | Ag | 1.90 | 1.06 | 92.7 | 0.04 | 14.4 | Cl 79%, Co 21%; stretches Co–Cl |
| 309.6 | Ag | 1.02 | 0.788 | 51.6 | 0.05 | 7.3 | Cl 61%, Co 39%; stretches Co–Cl |
| 325.0 | Ag | 0.152 | 0.577 | 10.9 | 0.19 | 1.4 | Cl 58%, Co 42%; stretches Co–Cl |
| 327.0 | Ag | 0.0459 | 0.517 | 5.68 | 0.38 | 0.7 | Cl 58%, Co 42%; stretches Co–Cl |
| 335.9 | Ag | 0.0053 | 0.133 | 1.17 | 0.52 | 0.1 | Cl 58%, Co 42%; stretches Co–Cl |

The Raman tensors are static ones, which hold for a laser well below the crystal's electronic transitions. On its k-mesh, r²SCAN+rVV10+U gives a gap of 2.56 eV and a smallest direct gap of 2.60 eV. The HSE06 run for the field gives a gap of 3.03 eV on its own mesh. The laser's 2.33 eV is 0.23 eV below the smallest calculated gap, where the approach to resonance can already strengthen some lines more than others.

These gaps are only a guide to where absorption starts, since semilocal functionals tend to make gaps too small, a k-mesh can miss the band edges, and excitons are left out. The modes' frequencies and symmetries don't depend on the laser, but the strengths are those of scattering far from resonance, and a spectrum measured with this laser may have different ones.

A band gap doesn't give the energies of any transitions within the d shell of Co, which can lie below it. One near the laser's energy could change the lines' strengths.

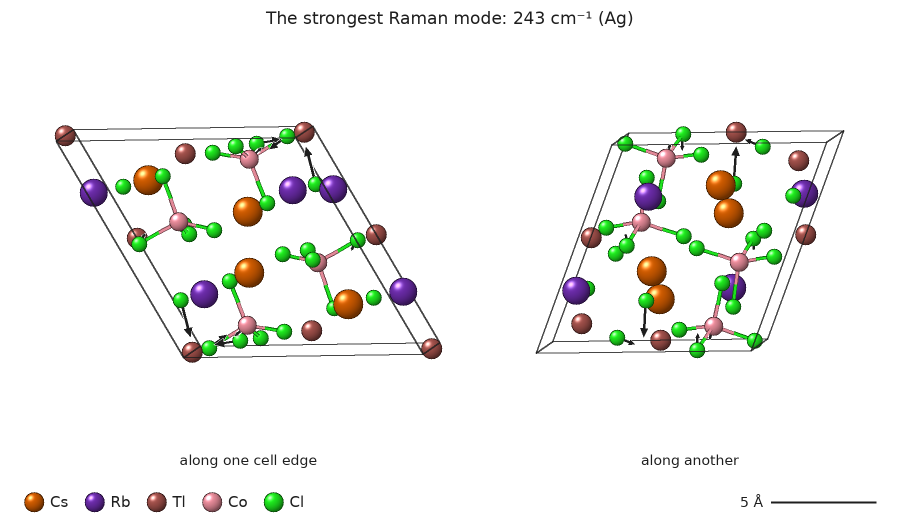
The strongest Raman mode of ordering F1-1 (P-1), at 243 cm⁻¹ (Ag). Its kinetic energy and motion: Cl 93%. The arrows give the atoms' displacements, much enlarged and seen along two edges of the cell. Those under 15% of the largest are left out.

With each line a Lorentzian of 6 cm⁻¹, an assumed width, the spectrum's peaks are as follows, in % of the tallest.

| cm⁻¹ | Height |
| --- | --- |
| 27 | 63.7 |
| 48 | 7.5 |
| 54 | 9.1 |
| 76 | 12.3 |
| 89 | 11.1 |
| 98 | 13.7 |
| 107 | 31.2 |
| 118 | 19.9 |
| 130 | 13.4 |
| 139 | 18.0 |
| 151 | 12.6 |
| 155 | 13.4 |
| 184 | 16.0 |
| 197 | 3.8 |
| 242 | 100.0 |
| 280 | 59.5 |
| 292 | 17.9 |
| 310 | 8.4 |
| 325 | 2.7 |

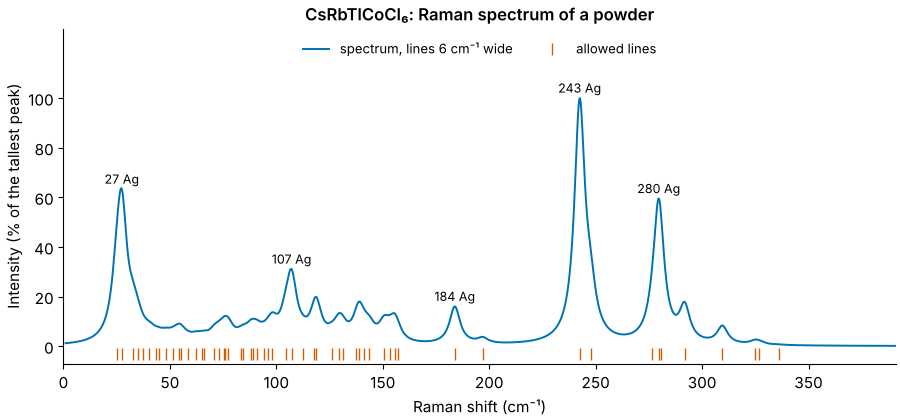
The Stokes Raman spectrum of a powder of ordering F1-1 (P-1), for a laser at 532 nm and 300 K, with resonance left out, with an assumed width of 6 cm⁻¹. The ticks mark every real line that symmetry allows.

#### Error bars

Strong modes were repeated from a mesh of 3×3×2, which returned:

| cm⁻¹ | Symmetry | Q | At +Q | At −Q |
| --- | --- | --- | --- | --- |
| 242.5 | Ag | 0.3474 | 2.889084 2.941000 2.987102 -0.012866 0.002776 -0.020858 | 2.907921 2.968750 3.012275 -0.013687 0.005065 -0.016928 |
| 107.2 | Ag | 0.5757 | 2.899645 2.950176 3.003438 -0.009190 -0.000252 -0.017844 | 2.897062 2.958729 2.995118 -0.017325 0.007987 -0.020199 |

For the mode at 243 cm⁻¹ (Ag), the tensor above, which is averaged over the symmetry, has a summed square of 32.55 Å⁴/amu. Times (8πQ/V)², with V = 1197.83 Å³, that is 0.00173 for the change in ε∞. The repeat gives 0.001801, which differs by 5%, rounded up. For the mode at 107 cm⁻¹ (Ag), the tensor above, which is averaged over the symmetry, has a summed square of 2.913 Å⁴/amu. Times (8πQ/V)², with V = 1197.83 Å³, that is 0.000425 for the change in ε∞. The repeat gives 0.0004281, which differs by 1%, rounded up. The areas are uncertain by about as much.

The error bars are numerical, and rounded up. They leave out the functional's own error, which is usually the larger, and all effects of temperature.

### Ordering F1-258 (P1)

#### The Raman tensors

A vibration scatters light if it changes the polarisability. The modes are from r²SCAN+rVV10 with a Hubbard U of 4.25 eV on Co. Each allowed mode was frozen in, by 0.03 Å for the atom that moves most and in both senses, and ε∞ was calculated for both in HSE06, in our DFT code, on a mesh of 2×2×2 k-points. The slope of the polarisability is V/4π times that of ε∞, and was averaged over the symmetry. This took the place of third-order perturbation theory, which was used only without spin.

The log of the vibrations tells of the spins and the U.

Our DFT code returned these values of ε∞, as xx, yy, zz, yz, xz and xy, with the normal coordinate Q in Å √amu:

| cm⁻¹ | Symmetry | Q | At +Q | At −Q |
| --- | --- | --- | --- | --- |
| 24.2 | A | 0.8320 | 2.893544 2.960668 2.983316 -0.016987 -0.004020 -0.014743 | 2.894441 2.963408 2.981780 -0.016860 -0.005322 -0.012993 |
| 26.7 | A | 0.7777 | 2.893952 2.961310 2.982718 -0.016802 -0.004732 -0.013800 | 2.893921 2.962761 2.982477 -0.017024 -0.004604 -0.013944 |
| 28.6 | A | 0.7612 | 2.894190 2.963344 2.982882 -0.016741 -0.004623 -0.013337 | 2.893735 2.960968 2.982262 -0.017088 -0.004759 -0.014365 |
| 29.8 | A | 0.5937 | 2.893487 2.959034 2.982152 -0.016969 -0.004709 -0.015164 | 2.894433 2.965178 2.983026 -0.016862 -0.004670 -0.012549 |
| 31.2 | A | 0.7029 | 2.894493 2.962737 2.983310 -0.016570 -0.004665 -0.013119 | 2.893429 2.961372 2.981823 -0.017224 -0.004691 -0.014658 |
| 32.1 | A | 0.7894 | 2.894250 2.962522 2.982483 -0.016402 -0.004930 -0.013631 | 2.893644 2.961591 2.982674 -0.017439 -0.004382 -0.014151 |
| 34.4 | A | 0.8595 | 2.893853 2.962136 2.982728 -0.017162 -0.004641 -0.013583 | 2.894054 2.961980 2.982481 -0.016631 -0.004739 -0.014141 |
| 34.8 | A | 0.7840 | 2.893911 2.962204 2.982649 -0.016884 -0.004738 -0.013724 | 2.893959 2.961943 2.982526 -0.016955 -0.004610 -0.014004 |
| 35.8 | A | 0.7894 | 2.894439 2.959924 2.982154 -0.017558 -0.004249 -0.013780 | 2.893484 2.964225 2.982952 -0.016321 -0.005143 -0.014008 |
| 37.2 | A | 0.9637 | 2.894590 2.961857 2.982463 -0.017279 -0.004817 -0.014275 | 2.893416 2.962423 2.982773 -0.016554 -0.004530 -0.013498 |
| 38.7 | A | 0.6898 | 2.893109 2.961745 2.982421 -0.016892 -0.004532 -0.014858 | 2.894816 2.962389 2.982739 -0.016926 -0.004812 -0.012909 |
| 40.5 | A | 0.8886 | 2.893285 2.961976 2.982301 -0.017222 -0.004519 -0.013865 | 2.894655 2.962184 2.982911 -0.016628 -0.004816 -0.013902 |
| 41.0 | A | 0.7690 | 2.894284 2.962190 2.982674 -0.017034 -0.005021 -0.013242 | 2.893649 2.961953 2.982520 -0.016801 -0.004338 -0.014527 |
| 42.7 | A | 0.6492 | 2.895269 2.961602 2.982880 -0.016456 -0.004778 -0.014248 | 2.892665 2.962540 2.982278 -0.017379 -0.004572 -0.013521 |
| 43.6 | A | 0.5622 | 2.894506 2.962070 2.982187 -0.016473 -0.004855 -0.014018 | 2.893407 2.962056 2.982947 -0.017357 -0.004489 -0.013756 |
| 44.0 | A | 0.8036 | 2.893854 2.962230 2.982516 -0.017068 -0.004641 -0.013906 | 2.894070 2.961935 2.982626 -0.016773 -0.004703 -0.013855 |
| 45.7 | A | 0.7760 | 2.893941 2.961193 2.982284 -0.017083 -0.004811 -0.013521 | 2.893994 2.963016 2.982935 -0.016741 -0.004522 -0.014226 |
| 46.4 | A | 0.7098 | 2.893630 2.961273 2.981752 -0.017315 -0.004591 -0.013616 | 2.894305 2.962903 2.983499 -0.016537 -0.004766 -0.014127 |
| 47.4 | A | 0.6800 | 2.893437 2.962775 2.982800 -0.016827 -0.004521 -0.014347 | 2.894460 2.961367 2.982403 -0.017023 -0.004800 -0.013413 |
| 48.9 | A | 0.7105 | 2.894312 2.961376 2.982526 -0.016885 -0.004669 -0.013773 | 2.893630 2.962833 2.982657 -0.016946 -0.004662 -0.014007 |
| 51.5 | A | 0.4989 | 2.893362 2.961800 2.982250 -0.016865 -0.004825 -0.013671 | 2.894525 2.962350 2.982884 -0.016970 -0.004510 -0.014099 |
| 52.0 | A | 0.6802 | 2.894013 2.961216 2.982482 -0.016896 -0.004720 -0.013736 | 2.893896 2.962959 2.982687 -0.016931 -0.004614 -0.014033 |
| 53.3 | A | 0.7653 | 2.894151 2.961746 2.983238 -0.016583 -0.004460 -0.014105 | 2.893787 2.962441 2.981976 -0.017259 -0.004916 -0.013667 |
| 54.0 | A | 0.8902 | 2.893439 2.962885 2.981445 -0.017112 -0.004257 -0.012880 | 2.894524 2.961339 2.983834 -0.016728 -0.005142 -0.014925 |
| 54.7 | A | 0.8173 | 2.893876 2.962421 2.983085 -0.016732 -0.003045 -0.013700 | 2.894071 2.961789 2.982116 -0.017072 -0.006336 -0.014030 |
| 56.1 | A | 0.4804 | 2.893564 2.962551 2.982255 -0.016892 -0.004696 -0.013648 | 2.894317 2.961583 2.982897 -0.016935 -0.004637 -0.014118 |
| 56.7 | A | 0.6867 | 2.894342 2.962011 2.982845 -0.016774 -0.005158 -0.014197 | 2.893556 2.962099 2.982315 -0.017063 -0.004193 -0.013593 |
| 59.6 | A | 0.6646 | 2.894321 2.961998 2.982243 -0.016945 -0.004651 -0.013876 | 2.893580 2.962166 2.982919 -0.016887 -0.004697 -0.013922 |
| 60.7 | A | 0.7080 | 2.893333 2.963248 2.983015 -0.016422 -0.005047 -0.014210 | 2.894599 2.960922 2.982134 -0.017423 -0.004331 -0.013591 |
| 63.0 | A | 0.7000 | 2.894411 2.962218 2.984580 -0.016202 -0.004084 -0.014618 | 2.893483 2.961912 2.980614 -0.017635 -0.005244 -0.013141 |
| 63.6 | A | 0.6665 | 2.894496 2.961491 2.982695 -0.016983 -0.004856 -0.013569 | 2.893429 2.962685 2.982486 -0.016860 -0.004539 -0.014221 |
| 64.4 | A | 0.7644 | 2.895351 2.962081 2.983546 -0.017009 -0.004884 -0.013746 | 2.892695 2.962109 2.981681 -0.016822 -0.004505 -0.013986 |
| 65.2 | A | 0.8610 | 2.894515 2.962181 2.982982 -0.016779 -0.004457 -0.013517 | 2.893488 2.962167 2.982316 -0.017058 -0.004948 -0.014237 |
| 66.6 | A | 0.6950 | 2.894118 2.962300 2.982096 -0.016936 -0.005039 -0.013587 | 2.893873 2.961876 2.983191 -0.016848 -0.004346 -0.014182 |
| 67.1 | A | 0.8677 | 2.893210 2.961897 2.981843 -0.016989 -0.004419 -0.013934 | 2.894804 2.962300 2.983425 -0.016809 -0.004940 -0.013826 |
| 69.0 | A | 0.5646 | 2.893857 2.961911 2.982562 -0.016729 -0.004707 -0.013920 | 2.894065 2.962249 2.982625 -0.017066 -0.004672 -0.013847 |
| 69.5 | A | 0.6220 | 2.894304 2.961347 2.982542 -0.016502 -0.004353 -0.014301 | 2.893639 2.962810 2.982663 -0.017331 -0.005021 -0.013468 |
| 72.0 | A | 0.5082 | 2.894514 2.961436 2.982928 -0.016282 -0.004765 -0.013691 | 2.893420 2.962705 2.982281 -0.017542 -0.004607 -0.014082 |
| 72.7 | A | 0.7828 | 2.894267 2.962413 2.982961 -0.017723 -0.004310 -0.013984 | 2.893753 2.961683 2.982328 -0.016092 -0.005032 -0.013784 |
| 73.8 | A | 0.3815 | 2.893805 2.960881 2.982855 -0.015751 -0.004368 -0.013004 | 2.894094 2.963260 2.982314 -0.018061 -0.004999 -0.014751 |
| 74.4 | A | 0.6379 | 2.895478 2.960592 2.983923 -0.016349 -0.004380 -0.012415 | 2.892497 2.963605 2.981387 -0.017469 -0.005033 -0.015357 |
| 76.4 | A | 0.7396 | 2.894012 2.962046 2.982391 -0.017222 -0.004617 -0.014189 | 2.893973 2.962165 2.982924 -0.016621 -0.004766 -0.013536 |
| 77.5 | A | 0.7264 | 2.894067 2.960384 2.983985 -0.016270 -0.003729 -0.014063 | 2.893910 2.963901 2.981351 -0.017609 -0.005624 -0.013672 |
| 81.4 | A | 0.6109 | 2.893207 2.963046 2.982191 -0.016619 -0.004931 -0.013739 | 2.894760 2.961231 2.983061 -0.017155 -0.004415 -0.014019 |
| 82.4 | A | 0.5503 | 2.893394 2.962462 2.982903 -0.017014 -0.004266 -0.013755 | 2.894499 2.961653 2.982272 -0.016803 -0.005096 -0.014053 |
| 83.5 | A | 0.4255 | 2.893140 2.962572 2.982782 -0.016785 -0.004615 -0.013993 | 2.894800 2.961613 2.982392 -0.017049 -0.004741 -0.013770 |
| 84.3 | A | 0.5446 | 2.894358 2.962920 2.982859 -0.016836 -0.005615 -0.013364 | 2.893577 2.961289 2.982449 -0.016987 -0.003758 -0.014406 |
| 85.7 | A | 0.4967 | 2.894710 2.962182 2.982175 -0.017184 -0.005679 -0.013475 | 2.893191 2.961986 2.983049 -0.016630 -0.003694 -0.014289 |
| 86.9 | A | 0.5306 | 2.894736 2.962327 2.982444 -0.016757 -0.004800 -0.014620 | 2.893229 2.961854 2.982802 -0.017095 -0.004571 -0.013135 |
| 86.9 | A | 0.6076 | 2.894304 2.961320 2.981425 -0.016475 -0.004888 -0.014298 | 2.893636 2.962895 2.983756 -0.017353 -0.004474 -0.013439 |
| 88.4 | A | 0.4381 | 2.895675 2.961389 2.982420 -0.016952 -0.005069 -0.013511 | 2.892285 2.962769 2.982765 -0.016894 -0.004269 -0.014259 |
| 90.5 | A | 0.5328 | 2.895538 2.960594 2.983372 -0.016775 -0.003714 -0.012784 | 2.892476 2.963593 2.981877 -0.017069 -0.005626 -0.014994 |
| 92.4 | A | 0.4837 | 2.893792 2.961192 2.982591 -0.017724 -0.005140 -0.014060 | 2.894247 2.962970 2.982664 -0.016136 -0.004201 -0.013717 |
| 94.1 | A | 0.5040 | 2.895063 2.961068 2.982719 -0.017159 -0.004454 -0.013285 | 2.892928 2.963174 2.982596 -0.016676 -0.004919 -0.014466 |
| 94.4 | A | 0.6269 | 2.894346 2.963001 2.982647 -0.017059 -0.005392 -0.014673 | 2.893701 2.961217 2.982647 -0.016752 -0.003962 -0.013109 |
| 96.0 | A | 0.5668 | 2.894464 2.961759 2.982200 -0.017163 -0.004678 -0.013903 | 2.893494 2.962462 2.983050 -0.016669 -0.004669 -0.013860 |
| 96.7 | A | 0.6339 | 2.892421 2.963699 2.983213 -0.016055 -0.004571 -0.014304 | 2.895631 2.960591 2.982245 -0.017740 -0.004831 -0.013486 |
| 97.0 | A | 0.5330 | 2.894109 2.962263 2.982764 -0.016707 -0.004716 -0.013964 | 2.893970 2.962030 2.982524 -0.017118 -0.004659 -0.013817 |
| 99.3 | A | 0.4349 | 2.893639 2.962512 2.982932 -0.016881 -0.004539 -0.014089 | 2.894242 2.961699 2.982252 -0.016961 -0.004807 -0.013647 |
| 101.2 | A | 0.4611 | 2.891695 2.964453 2.983393 -0.015546 -0.004848 -0.015655 | 2.896369 2.959792 2.981862 -0.018293 -0.004503 -0.012136 |
| 102.0 | A | 0.5737 | 2.895111 2.961722 2.981880 -0.017892 -0.004501 -0.013095 | 2.892938 2.962565 2.983404 -0.015935 -0.004785 -0.014702 |
| 104.0 | A | 0.2570 | 2.894460 2.961868 2.982222 -0.017187 -0.004471 -0.013767 | 2.893510 2.962291 2.982937 -0.016637 -0.004888 -0.014008 |
| 105.6 | A | 0.5682 | 2.894945 2.960828 2.982195 -0.015197 -0.005126 -0.012405 | 2.893004 2.963371 2.982999 -0.018645 -0.004202 -0.015374 |
| 108.1 | A | 0.4820 | 2.892113 2.965739 2.979481 -0.019400 -0.002192 -0.014766 | 2.895845 2.958510 2.985698 -0.014415 -0.007168 -0.012988 |
| 111.0 | A | 0.4236 | 2.894337 2.962556 2.981550 -0.017608 -0.003320 -0.014180 | 2.893696 2.961734 2.983800 -0.016253 -0.005998 -0.013604 |
| 112.2 | A | 0.5428 | 2.893764 2.963548 2.981427 -0.017843 -0.003785 -0.014264 | 2.894303 2.960808 2.983908 -0.016006 -0.005628 -0.013465 |
| 115.8 | A | 0.4953 | 2.894513 2.962153 2.982444 -0.017080 -0.004528 -0.013763 | 2.893556 2.962256 2.982910 -0.016715 -0.004815 -0.014004 |
| 118.2 | A | 0.4497 | 2.896172 2.962216 2.978974 -0.018091 -0.000775 -0.014367 | 2.891815 2.962050 2.986525 -0.015747 -0.008578 -0.013361 |
| 119.3 | A | 0.4473 | 2.895176 2.961645 2.981689 -0.017428 -0.003533 -0.013896 | 2.892846 2.962629 2.983776 -0.016412 -0.005828 -0.013852 |
| 120.0 | A | 0.3347 | 2.895469 2.962081 2.981432 -0.016729 -0.003756 -0.014051 | 2.892490 2.962131 2.983892 -0.017101 -0.005625 -0.013693 |
| 121.9 | A | 0.3042 | 2.894154 2.961610 2.982363 -0.017002 -0.004502 -0.013660 | 2.893816 2.962566 2.982921 -0.016839 -0.004865 -0.014109 |
| 125.7 | A | 0.3140 | 2.893058 2.962801 2.982329 -0.017896 -0.005035 -0.013900 | 2.894864 2.961388 2.982823 -0.015924 -0.004332 -0.013848 |
| 127.4 | A | 0.4147 | 2.892437 2.963005 2.983934 -0.017138 -0.004860 -0.013677 | 2.895515 2.961272 2.981562 -0.016731 -0.004532 -0.014071 |
| 128.0 | A | 0.3862 | 2.894170 2.962111 2.982208 -0.017461 -0.006287 -0.014403 | 2.893750 2.962091 2.982996 -0.016343 -0.003066 -0.013348 |
| 129.8 | A | 0.3767 | 2.893835 2.962324 2.982275 -0.017150 -0.004935 -0.014143 | 2.894121 2.961888 2.982936 -0.016648 -0.004430 -0.013622 |
| 130.5 | A | 0.4429 | 2.892145 2.963225 2.982979 -0.017237 -0.002830 -0.013149 | 2.895815 2.961029 2.982229 -0.016571 -0.006534 -0.014611 |
| 132.6 | A | 0.3397 | 2.895328 2.961378 2.982150 -0.016359 -0.005150 -0.014178 | 2.892599 2.962843 2.983058 -0.017453 -0.004207 -0.013596 |
| 135.7 | A | 0.4127 | 2.893322 2.961855 2.982715 -0.017745 -0.003023 -0.014113 | 2.894683 2.962347 2.982514 -0.016069 -0.006292 -0.013638 |
| 137.4 | A | 0.4945 | 2.893695 2.962574 2.982270 -0.017312 -0.004471 -0.013974 | 2.894281 2.961731 2.983105 -0.016532 -0.004908 -0.013784 |
| 138.3 | A | 0.3758 | 2.894027 2.962520 2.981899 -0.016642 -0.005053 -0.013507 | 2.894004 2.961746 2.983326 -0.017150 -0.004324 -0.014264 |
| 139.5 | A | 0.4052 | 2.893027 2.962423 2.983368 -0.016367 -0.003910 -0.013252 | 2.894984 2.961840 2.981872 -0.017424 -0.005470 -0.014508 |
| 141.3 | A | 0.4141 | 2.892480 2.962242 2.982017 -0.019498 -0.002560 -0.013855 | 2.895562 2.962047 2.983235 -0.014307 -0.006770 -0.013903 |
| 141.5 | A | 0.3398 | 2.892967 2.962030 2.982374 -0.018642 -0.002808 -0.014180 | 2.895060 2.962258 2.982808 -0.015154 -0.006536 -0.013578 |
| 146.2 | A | 0.4658 | 2.893711 2.962519 2.981633 -0.017998 -0.005333 -0.014618 | 2.894350 2.961818 2.983643 -0.015802 -0.004042 -0.013157 |
| 147.3 | A | 0.4133 | 2.893380 2.963088 2.980543 -0.019676 -0.004991 -0.013968 | 2.894680 2.961248 2.984746 -0.014114 -0.004389 -0.013805 |
| 148.5 | A | 0.4166 | 2.893905 2.962092 2.982683 -0.016557 -0.004621 -0.013552 | 2.894063 2.962158 2.982545 -0.017267 -0.004745 -0.014195 |
| 150.0 | A | 0.5032 | 2.894282 2.962351 2.982568 -0.017069 -0.004319 -0.012541 | 2.893887 2.962065 2.982740 -0.016684 -0.005030 -0.015225 |
| 150.5 | A | 0.4727 | 2.894696 2.962446 2.982173 -0.017500 -0.004841 -0.013204 | 2.893402 2.961953 2.983182 -0.016300 -0.004504 -0.014550 |
| 152.8 | A | 0.3770 | 2.893810 2.961301 2.985089 -0.014735 -0.002700 -0.013879 | 2.894219 2.962966 2.980128 -0.019061 -0.006643 -0.013869 |
| 154.6 | A | 0.3383 | 2.894843 2.963020 2.982258 -0.017672 -0.005295 -0.011909 | 2.893076 2.961179 2.982934 -0.016165 -0.004034 -0.015819 |
| 156.1 | A | 0.3734 | 2.893599 2.960620 2.982560 -0.016450 -0.004383 -0.015918 | 2.894328 2.963598 2.982658 -0.017396 -0.004931 -0.011812 |
| 159.4 | A | 0.3020 | 2.894225 2.961988 2.982836 -0.016985 -0.004556 -0.012673 | 2.893659 2.962164 2.982317 -0.016840 -0.004781 -0.015064 |
| 162.2 | A | 0.2567 | 2.893849 2.962569 2.982786 -0.016856 -0.004431 -0.013723 | 2.894018 2.961564 2.982377 -0.016983 -0.004895 -0.014019 |
| 187.9 | A | 0.3416 | 2.894850 2.968344 2.980489 -0.015698 -0.005015 -0.012244 | 2.892750 2.955531 2.984142 -0.018083 -0.004324 -0.015495 |
| 193.5 | A | 0.3737 | 2.894267 2.960831 2.980933 -0.017156 -0.004890 -0.013277 | 2.893226 2.962934 2.983603 -0.016698 -0.004423 -0.014471 |
| 243.0 | A | 0.3239 | 2.885849 2.950629 2.971110 -0.016389 -0.005542 -0.014768 | 2.902278 2.974143 2.994548 -0.017475 -0.003756 -0.012920 |
| 245.4 | A | 0.4081 | 2.899278 2.966898 2.989573 -0.017178 -0.004341 -0.013925 | 2.888853 2.957614 2.976334 -0.016701 -0.005021 -0.013726 |
| 247.8 | A | 0.2587 | 2.895570 2.966406 2.985099 -0.016880 -0.004329 -0.013224 | 2.892336 2.958090 2.980102 -0.016903 -0.005017 -0.014448 |
| 254.4 | A | 0.2958 | 2.894293 2.962593 2.983035 -0.016849 -0.004676 -0.013776 | 2.893554 2.961524 2.982268 -0.016978 -0.004672 -0.013990 |
| 261.8 | A | 0.3327 | 2.894670 2.963637 2.983534 -0.016807 -0.004482 -0.013728 | 2.893258 2.960650 2.981578 -0.017012 -0.004907 -0.014044 |
| 263.5 | A | 0.2852 | 2.893736 2.962089 2.982450 -0.016832 -0.004789 -0.013797 | 2.894127 2.961993 2.982903 -0.017080 -0.004553 -0.013994 |
| 267.0 | A | 0.2548 | 2.892329 2.957694 2.979361 -0.016944 -0.004581 -0.014023 | 2.895785 2.966794 2.985946 -0.016839 -0.004829 -0.013808 |
| 270.9 | A | 0.3342 | 2.892590 2.959129 2.979766 -0.016898 -0.004220 -0.013796 | 2.895489 2.965260 2.985514 -0.016865 -0.005220 -0.014031 |
| 279.1 | A | 0.4498 | 2.896388 2.962604 2.986990 -0.016914 -0.005659 -0.015153 | 2.893081 2.962760 2.979120 -0.016676 -0.004162 -0.013313 |
| 280.3 | A | 0.4067 | 2.890733 2.956151 2.976488 -0.017319 -0.003667 -0.012967 | 2.897805 2.968568 2.989457 -0.016504 -0.005862 -0.015011 |
| 281.5 | A | 0.2940 | 2.891915 2.956759 2.977545 -0.016888 -0.003976 -0.012621 | 2.896455 2.967892 2.988002 -0.016902 -0.005493 -0.015342 |
| 284.4 | A | 0.3457 | 2.889701 2.957266 2.977189 -0.018185 -0.003140 -0.013407 | 2.898438 2.967208 2.988713 -0.015693 -0.006299 -0.014405 |
| 288.3 | A | 0.3727 | 2.894922 2.963121 2.983499 -0.017006 -0.004749 -0.013449 | 2.893266 2.961347 2.981913 -0.016941 -0.004633 -0.014290 |
| 293.7 | A | 0.3585 | 2.898647 2.970304 2.988768 -0.016344 -0.005352 -0.012602 | 2.889441 2.954325 2.976758 -0.017604 -0.004008 -0.015073 |
| 308.4 | A | 0.3770 | 2.894201 2.963081 2.983494 -0.017046 -0.004699 -0.013705 | 2.893967 2.961219 2.981792 -0.016738 -0.004674 -0.013985 |
| 313.1 | A | 0.4425 | 2.892663 2.956897 2.978329 -0.015946 -0.004156 -0.014592 | 2.895745 2.967504 2.987083 -0.017859 -0.005223 -0.013089 |
| 319.3 | A | 0.4396 | 2.894491 2.962963 2.983221 -0.017105 -0.004595 -0.013752 | 2.893692 2.961529 2.982167 -0.016798 -0.004758 -0.013911 |
| 322.4 | A | 0.3063 | 2.894016 2.962686 2.982525 -0.016989 -0.005312 -0.013695 | 2.894185 2.961612 2.982739 -0.016880 -0.004004 -0.014115 |
| 326.6 | A | 0.2804 | 2.894430 2.963454 2.982906 -0.016931 -0.005630 -0.013203 | 2.893747 2.960856 2.982343 -0.016941 -0.003667 -0.014602 |
| 330.6 | A | 0.3869 | 2.893138 2.961607 2.982824 -0.017381 -0.004871 -0.013983 | 2.895018 2.962975 2.982559 -0.016551 -0.004531 -0.013636 |
| 333.5 | A | 0.3722 | 2.894332 2.962271 2.983015 -0.016871 -0.004690 -0.014017 | 2.894071 2.962056 2.982314 -0.017002 -0.004551 -0.013789 |
| 337.3 | A | 0.4231 | 2.895750 2.962113 2.984101 -0.017244 -0.004956 -0.013640 | 2.892744 2.962363 2.981284 -0.016665 -0.004268 -0.014124 |

So the Raman tensors, in Å²/√amu, are as follows, with one for each partner of a degenerate mode.

| cm⁻¹ | Symmetry | xx | yy | zz | yz | xz | xy |
| --- | --- | --- | --- | --- | --- | --- | --- |
| 24.2 | A | -0.052 | -0.157 | 0.088 | -0.007 | 0.075 | -0.100 |
| 26.7 | A | 0.002 | -0.089 | 0.015 | 0.014 | -0.008 | 0.009 |
| 28.6 | A | 0.029 | 0.149 | 0.039 | 0.022 | 0.009 | 0.065 |
| 29.8 | A | -0.076 | -0.494 | -0.070 | -0.009 | -0.003 | -0.210 |
| 31.2 | A | 0.072 | 0.093 | 0.101 | 0.044 | 0.002 | 0.105 |
| 32.1 | A | 0.037 | 0.056 | -0.012 | 0.063 | -0.033 | 0.032 |
| 34.4 | A | -0.011 | 0.009 | 0.014 | -0.030 | 0.005 | 0.031 |
| 34.8 | A | -0.003 | 0.016 | 0.007 | 0.004 | -0.008 | 0.017 |
| 35.8 | A | 0.058 | -0.260 | -0.048 | -0.075 | 0.054 | 0.014 |
| 37.2 | A | 0.058 | -0.028 | -0.015 | -0.036 | -0.014 | -0.038 |
| 38.7 | A | -0.118 | -0.045 | -0.022 | 0.002 | 0.019 | -0.135 |
| 40.5 | A | -0.074 | -0.011 | -0.033 | -0.032 | 0.016 | 0.002 |
| 41.0 | A | 0.039 | 0.015 | 0.010 | -0.014 | -0.042 | 0.080 |
| 42.7 | A | 0.192 | -0.069 | 0.044 | 0.068 | -0.015 | -0.054 |
| 43.6 | A | 0.093 | 0.001 | -0.065 | 0.075 | -0.031 | -0.022 |
| 44.0 | A | -0.013 | 0.018 | -0.007 | -0.018 | 0.004 | -0.003 |
| 45.7 | A | -0.003 | -0.112 | -0.040 | -0.021 | -0.018 | 0.043 |
| 46.4 | A | -0.045 | -0.110 | -0.118 | -0.052 | 0.012 | 0.034 |
| 47.4 | A | -0.072 | 0.099 | 0.028 | 0.014 | 0.020 | -0.066 |
| 48.9 | A | 0.046 | -0.098 | -0.009 | 0.004 | -0.001 | 0.016 |
| 51.5 | A | -0.111 | -0.053 | -0.061 | 0.010 | -0.030 | 0.041 |
| 52.0 | A | 0.008 | -0.122 | -0.014 | 0.002 | -0.007 | 0.021 |
| 53.3 | A | 0.023 | -0.043 | 0.079 | 0.042 | 0.028 | -0.027 |
| 54.0 | A | -0.058 | 0.083 | -0.128 | -0.021 | 0.048 | 0.110 |
| 54.7 | A | -0.011 | 0.037 | 0.057 | 0.020 | 0.192 | 0.019 |
| 56.1 | A | -0.075 | 0.096 | -0.064 | 0.004 | -0.006 | 0.047 |
| 56.7 | A | 0.055 | -0.006 | 0.037 | 0.020 | -0.067 | -0.042 |
| 59.6 | A | 0.053 | -0.012 | -0.049 | -0.004 | 0.003 | 0.003 |
| 60.7 | A | -0.085 | 0.157 | 0.059 | 0.068 | -0.048 | -0.042 |
| 63.0 | A | 0.063 | 0.021 | 0.271 | 0.098 | 0.079 | -0.101 |
| 63.6 | A | 0.076 | -0.086 | 0.015 | -0.009 | -0.023 | 0.047 |
| 64.4 | A | 0.166 | -0.002 | 0.117 | -0.012 | -0.024 | 0.015 |
| 65.2 | A | 0.057 | 0.001 | 0.037 | 0.015 | 0.027 | 0.040 |
| 66.6 | A | 0.017 | 0.029 | -0.075 | -0.006 | -0.048 | 0.041 |
| 67.1 | A | -0.088 | -0.022 | -0.087 | -0.010 | 0.029 | -0.006 |
| 69.0 | A | -0.018 | -0.029 | -0.005 | 0.029 | -0.003 | -0.006 |
| 69.5 | A | 0.051 | -0.112 | -0.009 | 0.064 | 0.051 | -0.064 |
| 72.0 | A | 0.103 | -0.119 | 0.061 | 0.118 | -0.015 | 0.037 |
| 72.7 | A | 0.031 | 0.045 | 0.039 | -0.100 | 0.044 | -0.012 |
| 73.8 | A | -0.036 | -0.298 | 0.068 | 0.289 | 0.079 | 0.219 |
| 74.4 | A | 0.223 | -0.226 | 0.190 | 0.084 | 0.049 | 0.220 |
| 76.4 | A | 0.003 | -0.008 | -0.034 | -0.039 | 0.010 | -0.042 |
| 77.5 | A | 0.010 | -0.231 | 0.173 | 0.088 | 0.125 | -0.026 |
| 81.4 | A | -0.121 | 0.142 | -0.068 | 0.042 | -0.040 | 0.022 |
| 82.4 | A | -0.096 | 0.070 | 0.055 | -0.018 | 0.072 | 0.026 |
| 83.5 | A | -0.186 | 0.108 | 0.044 | 0.030 | 0.014 | -0.025 |
| 84.3 | A | 0.069 | 0.143 | 0.036 | 0.013 | -0.163 | 0.091 |
| 85.7 | A | 0.146 | 0.019 | -0.084 | -0.053 | -0.191 | 0.078 |
| 86.9 | A | 0.136 | 0.043 | -0.032 | 0.031 | -0.021 | -0.134 |
| 86.9 | A | 0.053 | -0.124 | -0.183 | 0.069 | -0.033 | -0.068 |
| 88.4 | A | 0.370 | -0.150 | -0.038 | -0.006 | -0.087 | 0.082 |
| 90.5 | A | 0.275 | -0.269 | 0.134 | 0.026 | 0.171 | 0.198 |
| 92.4 | A | -0.045 | -0.176 | -0.007 | -0.157 | -0.093 | -0.034 |
| 94.1 | A | 0.202 | -0.200 | 0.012 | -0.046 | 0.044 | 0.112 |
| 94.4 | A | 0.049 | 0.136 | 0.000 | -0.023 | -0.109 | -0.119 |
| 96.0 | A | 0.082 | -0.059 | -0.072 | -0.042 | -0.001 | -0.004 |
| 96.7 | A | -0.242 | 0.234 | 0.073 | 0.127 | 0.020 | -0.062 |
| 97.0 | A | 0.012 | 0.021 | 0.022 | 0.037 | -0.005 | -0.013 |
| 99.3 | A | -0.066 | 0.089 | 0.075 | 0.009 | 0.029 | -0.049 |
| 101.2 | A | -0.484 | 0.483 | 0.159 | 0.285 | -0.036 | -0.365 |
| 102.0 | A | 0.181 | -0.070 | -0.127 | -0.163 | 0.024 | 0.134 |
| 104.0 | A | 0.177 | -0.079 | -0.133 | -0.102 | 0.078 | 0.045 |
| 105.6 | A | 0.163 | -0.214 | -0.068 | 0.290 | -0.078 | 0.250 |
| 108.1 | A | -0.370 | 0.717 | -0.616 | -0.494 | 0.493 | -0.176 |
| 111.0 | A | 0.072 | 0.093 | -0.254 | -0.153 | 0.302 | -0.065 |
| 112.2 | A | -0.047 | 0.241 | -0.218 | -0.162 | 0.162 | -0.070 |
| 115.8 | A | 0.092 | -0.010 | -0.045 | -0.035 | 0.028 | 0.023 |
| 118.2 | A | 0.463 | 0.018 | -0.802 | -0.249 | 0.829 | -0.107 |
| 119.3 | A | 0.249 | -0.105 | -0.223 | -0.108 | 0.245 | -0.005 |
| 120.0 | A | 0.425 | -0.007 | -0.351 | 0.053 | 0.267 | -0.051 |
| 121.9 | A | 0.053 | -0.150 | -0.088 | -0.026 | 0.057 | 0.071 |
| 125.7 | A | -0.275 | 0.215 | -0.075 | -0.300 | -0.107 | -0.008 |
| 127.4 | A | -0.355 | 0.200 | 0.273 | -0.047 | -0.038 | 0.045 |
| 128.0 | A | 0.052 | 0.002 | -0.097 | -0.137 | -0.398 | -0.131 |
| 129.8 | A | -0.036 | 0.055 | -0.084 | -0.064 | -0.064 | -0.066 |
| 130.5 | A | -0.396 | 0.237 | 0.081 | -0.072 | 0.400 | 0.158 |
| 132.6 | A | 0.384 | -0.206 | -0.128 | 0.154 | -0.133 | -0.082 |
| 135.7 | A | -0.158 | -0.057 | 0.023 | -0.194 | 0.378 | -0.055 |
| 137.4 | A | -0.057 | 0.081 | -0.081 | -0.075 | 0.042 | -0.018 |
| 138.3 | A | 0.003 | 0.098 | -0.181 | 0.065 | -0.093 | 0.096 |
| 139.5 | A | -0.231 | 0.069 | 0.176 | 0.125 | 0.184 | 0.148 |
| 141.3 | A | -0.356 | 0.022 | -0.141 | -0.599 | 0.486 | 0.005 |
| 141.5 | A | -0.294 | -0.032 | -0.061 | -0.490 | 0.524 | -0.085 |
| 146.2 | A | -0.066 | 0.072 | -0.206 | -0.225 | -0.133 | -0.150 |
| 147.3 | A | -0.150 | 0.213 | -0.486 | -0.643 | -0.070 | -0.019 |
| 148.5 | A | -0.018 | -0.008 | 0.016 | 0.081 | 0.014 | 0.074 |
| 150.0 | A | 0.038 | 0.027 | -0.016 | -0.036 | 0.068 | 0.255 |
| 150.5 | A | 0.131 | 0.050 | -0.102 | -0.121 | -0.034 | 0.136 |
| 152.8 | A | -0.052 | -0.211 | 0.629 | 0.548 | 0.500 | -0.001 |
| 154.6 | A | 0.250 | 0.260 | -0.095 | -0.213 | -0.178 | 0.552 |
| 156.1 | A | -0.093 | -0.381 | -0.013 | 0.121 | 0.070 | -0.525 |
| 159.4 | A | 0.090 | -0.028 | 0.082 | -0.023 | 0.035 | 0.378 |
| 162.2 | A | -0.031 | 0.187 | 0.076 | 0.024 | 0.086 | 0.055 |
| 187.9 | A | 0.294 | 1.792 | -0.511 | 0.334 | -0.097 | 0.455 |
| 193.5 | A | 0.133 | -0.269 | -0.341 | -0.059 | -0.060 | 0.153 |
| 243.0 | A | -2.423 | -3.469 | -3.457 | 0.160 | -0.264 | -0.273 |
| 245.4 | A | 1.220 | 1.087 | 1.550 | -0.056 | 0.080 | -0.023 |
| 247.8 | A | 0.597 | 1.536 | 0.923 | 0.004 | 0.127 | 0.226 |
| 254.4 | A | 0.119 | 0.173 | 0.124 | 0.021 | -0.001 | 0.035 |
| 261.8 | A | 0.203 | 0.429 | 0.281 | 0.030 | 0.061 | 0.045 |
| 263.5 | A | -0.066 | 0.016 | -0.076 | 0.042 | -0.040 | 0.033 |
| 267.0 | A | -0.648 | -1.707 | -1.235 | -0.020 | 0.047 | -0.040 |
| 270.9 | A | -0.414 | -0.877 | -0.822 | -0.005 | 0.143 | 0.034 |
| 279.1 | A | 0.351 | -0.017 | 0.836 | -0.025 | -0.159 | -0.196 |
| 280.3 | A | -0.831 | -1.459 | -1.524 | -0.096 | 0.258 | 0.240 |
| 281.5 | A | -0.738 | -1.809 | -1.699 | 0.002 | 0.246 | 0.442 |
| 284.4 | A | -1.208 | -1.374 | -1.593 | -0.344 | 0.437 | 0.138 |
| 288.3 | A | 0.212 | 0.227 | 0.203 | -0.008 | -0.015 | 0.108 |
| 293.7 | A | 1.227 | 2.129 | 1.600 | 0.168 | -0.179 | 0.329 |
| 308.4 | A | 0.030 | 0.236 | 0.216 | -0.039 | -0.003 | 0.035 |
| 313.1 | A | -0.333 | -1.145 | -0.945 | 0.208 | 0.115 | -0.162 |
| 319.3 | A | 0.087 | 0.156 | 0.115 | -0.033 | 0.018 | 0.017 |
| 322.4 | A | -0.026 | 0.168 | -0.033 | -0.017 | -0.204 | 0.065 |
| 326.6 | A | 0.116 | 0.443 | 0.096 | 0.002 | -0.334 | 0.238 |
| 330.6 | A | -0.232 | -0.169 | 0.033 | -0.102 | -0.042 | -0.043 |
| 333.5 | A | 0.033 | 0.028 | 0.090 | 0.017 | -0.018 | -0.029 |
| 337.3 | A | 0.339 | -0.028 | 0.318 | -0.065 | -0.078 | 0.055 |

#### The lines of a powder

A powder sees only a tensor's mean a and its anisotropy γ, summed in squares over any partners. The activity, here for each primitive cell, is 45a² + 7γ², and the depolarisation ratio is 3γ²/(45a² + 4γ²), which is 0.75 unless the mode keeps the whole symmetry. For the strongest line, at 243 cm⁻¹ (A), a² = 9.7126 and γ² = 1.5886 Å⁴/amu, so 45a² + 7γ² = 448.19. A line's area is the activity times (ν₀ − ν)⁴ (n + 1)/ν, where ν₀ is the laser's 18,797 cm⁻¹ and n is the mode's occupation, here 0.453 at 300 K. These modes include polar ones. Light that is sent straight back makes a wave along its own path, whose field mixes those modes and moves some of their scattering to other frequencies. So the waves were found for 300 directions, and each one's scattering was shared among the modes that it is made of, with a weight of 1/(1 + (Δ/15 cm⁻¹)⁴) for its distance Δ from each. That usually lowers a polar line's activity, and mixing can raise it. The depolarisation ratios are those of the plain tensors. For this line the activity that is seen becomes 470.69. As the share of the light that is sent straight back, this line's is 162 × 10⁻⁹ per cm and steradian.

| cm⁻¹ | Symmetry | a² | γ² | Activity (Å⁴/amu) | Activity seen | Depolarisation | Area (strongest = 100) | Kinetic energy and motion |
| --- | --- | --- | --- | --- | --- | --- | --- | --- |
| 24.2 | A | 0.0016 | 0.0927 | 0.722 | 0.723 | 0.63 | 10.2 | Tl 41%, Cl 27%, Cs 15% |
| 26.7 | A | 0.0006 | 0.0106 | 0.100 | 0.143 | 0.46 | 1.7 | Tl 65%, Cl 15% |
| 28.6 | A | 0.0052 | 0.0275 | 0.427 | 1.09 | 0.24 | 11.0 | Tl 51%, Cl 18%, Rb 17% |
| 29.8 | A | 0.0456 | 0.310 | 4.23 | 3.50 | 0.28 | 32.8 | Tl 66%, Cl 18% |
| 31.2 | A | 0.0079 | 0.0394 | 0.630 | 0.650 | 0.23 | 5.6 | Tl 59%, Rb 16% |
| 32.1 | A | 0.0007 | 0.0218 | 0.186 | 0.182 | 0.54 | 1.5 | Tl 44%, Cl 24%, Rb 23% |
| 34.4 | A | 0 | 0.0061 | 0.0434 | 0.192 | 0.73 | 1.4 | Tl 55%, Cl 19%, Cs 16% |
| 34.8 | A | 0 | 0.0014 | 0.0117 | 0.100 | 0.54 | 0.7 | Tl 49%, Cl 25%, Cs 16% |
| 35.8 | A | 0.0070 | 0.105 | 1.05 | 0.829 | 0.43 | 5.5 | Tl 45%, Rb 27% |
| 37.2 | A | 0 | 0.0154 | 0.109 | 0.114 | 0.74 | 0.7 | Cs 28%, Cl 27%, Tl 20% |
| 38.7 | A | 0.0038 | 0.0634 | 0.615 | 0.568 | 0.45 | 3.2 | Cs 34%, Cl 27%, Rb 18% |
| 40.5 | A | 0.0015 | 0.0069 | 0.117 | 0.123 | 0.21 | 0.6 | Cs 34%, Tl 25%, Rb 21% |
| 41.0 | A | 0.0005 | 0.0259 | 0.202 | 0.213 | 0.63 | 1.1 | Tl 34%, Cl 26%, Rb 21% |
| 42.7 | A | 0.0031 | 0.0744 | 0.660 | 0.652 | 0.51 | 3.1 | Cs 45%, Cl 27% |
| 43.6 | A | 0.0001 | 0.0402 | 0.286 | 0.287 | 0.73 | 1.3 | Rb 40%, Cl 25%, Cs 22% |
| 44.0 | A | 0 | 0.0018 | 0.0123 | 0.0232 | 0.75 | 0.1 | Tl 35%, Rb 24%, Cs 21% |
| 45.7 | A | 0.0027 | 0.0172 | 0.241 | 0.259 | 0.27 | 1.1 | Cs 36%, Cl 28%, Rb 18% |
| 46.4 | A | 0.0083 | 0.0169 | 0.490 | 0.515 | 0.12 | 2.1 | Rb 38%, Tl 24%, Cl 20% |
| 47.4 | A | 0.0003 | 0.0367 | 0.272 | 0.242 | 0.68 | 0.9 | Cl 31%, Cs 29%, Rb 25% |
| 48.9 | A | 0.0004 | 0.0166 | 0.135 | 0.127 | 0.59 | 0.5 | Cl 33%, Cs 28%, Rb 25% |
| 51.5 | A | 0.0056 | 0.0111 | 0.330 | 0.293 | 0.11 | 1.0 | Cl 48%, Cs 23% |
| 52.0 | A | 0.0018 | 0.0161 | 0.195 | 0.213 | 0.33 | 0.7 | Cl 32%, Cs 27%, Rb 21% |
| 53.3 | A | 0.0004 | 0.0212 | 0.166 | 0.182 | 0.63 | 0.6 | Rb 34%, Cl 23%, Cs 22% |
| 54.0 | A | 0.0012 | 0.0789 | 0.606 | 0.618 | 0.64 | 1.9 | Cs 31%, Rb 29%, Cl 23% |
| 54.7 | A | 0.0008 | 0.117 | 0.853 | 0.833 | 0.70 | 2.4 | Cs 43%, Cl 23%, Rb 18% |
| 56.1 | A | 0.0002 | 0.0342 | 0.249 | 0.270 | 0.70 | 0.8 | Cl 42%, Cs 27% |
| 56.7 | A | 0.0008 | 0.0230 | 0.197 | 0.233 | 0.54 | 0.6 | Cl 32%, Cs 25%, Rb 18% |
| 59.6 | A | 0 | 0.0081 | 0.0570 | 0.200 | 0.74 | 0.5 | Rb 32%, Cl 29%, Cs 26% |
| 60.7 | A | 0.0019 | 0.0706 | 0.580 | 0.497 | 0.58 | 1.2 | Cs 53%, Cl 20% |
| 63.0 | A | 0.0140 | 0.132 | 1.55 | 1.49 | 0.34 | 3.3 | Cl 39%, Cs 25%, Rb 20% |
| 63.6 | A | 0 | 0.0284 | 0.199 | 0.214 | 0.75 | 0.5 | Rb 29%, Cl 24%, Cs 24% |
| 64.4 | A | 0.0088 | 0.0250 | 0.570 | 0.512 | 0.15 | 1.1 | Rb 31%, Cl 30%, Cs 25% |
| 65.2 | A | 0.0010 | 0.0102 | 0.116 | 0.132 | 0.36 | 0.3 | Cs 33%, Cl 24%, Tl 21% |
| 66.6 | A | 0.0001 | 0.0217 | 0.156 | 0.169 | 0.71 | 0.3 | Cl 45%, Cs 25%, Rb 18% |
| 67.1 | A | 0.0043 | 0.0071 | 0.244 | 0.239 | 0.10 | 0.5 | Cl 37%, Rb 18%, Co 17% |
| 69.0 | A | 0.0003 | 0.0030 | 0.0342 | 0.0806 | 0.36 | 0.2 | Cl 49%, Rb 26% |
| 69.5 | A | 0.0006 | 0.0528 | 0.395 | 0.489 | 0.67 | 0.9 | Cl 38%, Cs 28%, Rb 25% |
| 72.0 | A | 0.0002 | 0.0886 | 0.630 | 0.711 | 0.73 | 1.2 | Cl 45%, Rb 33%, Cs 16% |
| 72.7 | A | 0.0015 | 0.0361 | 0.319 | 0.651 | 0.52 | 1.1 | Cl 35%, Cs 26%, Rb 24% |
| 73.8 | A | 0.0079 | 0.520 | 3.99 | 3.74 | 0.64 | 6.3 | Cl 68% |
| 74.4 | A | 0.0039 | 0.362 | 2.71 | 2.34 | 0.67 | 3.9 | Cl 47%, Cs 21%, Rb 21% |
| 76.4 | A | 0.0002 | 0.0112 | 0.0863 | 0.150 | 0.64 | 0.2 | Cl 47%, Cs 18% |
| 77.5 | A | 0.0003 | 0.196 | 1.38 | 1.36 | 0.74 | 2.1 | Cl 58%, Co 19%, Rb 15% |
| 81.4 | A | 0.0003 | 0.0697 | 0.500 | 0.463 | 0.72 | 0.6 | Cl 66%, Rb 19% |
| 82.4 | A | 0.0001 | 0.0439 | 0.311 | 0.543 | 0.73 | 0.7 | Cl 45%, Rb 34% |
| 83.5 | A | 0.0001 | 0.0769 | 0.544 | 0.658 | 0.74 | 0.9 | Cl 65%, Co 15% |
| 84.3 | A | 0.0068 | 0.114 | 1.11 | 1.24 | 0.45 | 1.6 | Cl 71% |
| 85.7 | A | 0.0007 | 0.176 | 1.27 | 1.20 | 0.72 | 1.5 | Cl 59%, Co 17% |
| 86.9 | A | 0.0024 | 0.0790 | 0.659 | 0.934 | 0.56 | 1.2 | Cl 71% |
| 86.9 | A | 0.0072 | 0.0763 | 0.858 | 0.849 | 0.36 | 1.1 | Cl 64% |
| 88.4 | A | 0.0037 | 0.267 | 2.04 | 1.47 | 0.65 | 1.8 | Cl 65% |
| 90.5 | A | 0.0022 | 0.447 | 3.22 | 2.96 | 0.71 | 3.4 | Cl 53%, Co 17%, Rb 16% |
| 92.4 | A | 0.0058 | 0.126 | 1.14 | 1.11 | 0.50 | 1.2 | Cl 69% |
| 94.1 | A | 0 | 0.171 | 1.20 | 1.20 | 0.75 | 1.3 | Cl 79% |
| 94.4 | A | 0.0038 | 0.0941 | 0.830 | 0.965 | 0.52 | 1.0 | Cl 56%, Rb 18%, Co 16% |
| 96.0 | A | 0.0003 | 0.0270 | 0.201 | 0.298 | 0.67 | 0.3 | Cl 69% |
| 96.7 | A | 0.0005 | 0.237 | 1.68 | 1.35 | 0.73 | 1.4 | Cl 72% |
| 97.0 | A | 0.0003 | 0.0047 | 0.0483 | 0.962 | 0.42 | 1.0 | Cl 72% |
| 99.3 | A | 0.0011 | 0.0320 | 0.272 | 1.10 | 0.55 | 1.1 | Cl 71%, Rb 18% |
| 101.2 | A | 0.0027 | 1.37 | 9.73 | 7.27 | 0.73 | 6.8 | Cl 77% |
| 102.0 | A | 0 | 0.216 | 1.51 | 2.23 | 0.75 | 2.1 | Cl 75% |
| 104.0 | A | 0.0001 | 0.137 | 0.967 | 1.01 | 0.74 | 0.9 | Cl 80% |
| 105.6 | A | 0.0016 | 0.566 | 4.03 | 4.01 | 0.73 | 3.5 | Cl 78% |
| 108.1 | A | 0.0081 | 3.06 | 21.8 | 22.1 | 0.73 | 18.5 | Cl 90% |
| 111.0 | A | 0.0009 | 0.470 | 3.33 | 3.12 | 0.73 | 2.5 | Cl 84% |
| 112.2 | A | 0.0001 | 0.334 | 2.34 | 2.46 | 0.75 | 1.9 | Cl 80% |
| 115.8 | A | 0.0002 | 0.0229 | 0.167 | 0.381 | 0.70 | 0.3 | Cl 86% |
| 118.2 | A | 0.0115 | 3.52 | 25.1 | 24.0 | 0.72 | 17.1 | Cl 85% |
| 119.3 | A | 0.0007 | 0.397 | 2.81 | 4.93 | 0.74 | 3.5 | Cl 86% |
| 120.0 | A | 0.0005 | 0.684 | 4.81 | 3.48 | 0.74 | 2.4 | Cl 83% |
| 121.9 | A | 0.0038 | 0.0592 | 0.585 | 1.13 | 0.44 | 0.8 | Cl 82% |
| 125.7 | A | 0.0020 | 0.487 | 3.50 | 2.84 | 0.72 | 1.8 | Cl 86%; bends CoCl₄ groups |
| 127.4 | A | 0.0016 | 0.370 | 2.66 | 2.84 | 0.72 | 1.8 | Cl 90% |
| 128.0 | A | 0.0002 | 0.600 | 4.21 | 4.28 | 0.75 | 2.7 | Cl 92%; bends CoCl₄ groups |
| 129.8 | A | 0.0005 | 0.0525 | 0.389 | 0.739 | 0.68 | 0.4 | Cl 86%; bends CoCl₄ groups |
| 130.5 | A | 0.0007 | 0.896 | 6.30 | 5.59 | 0.74 | 3.3 | Cl 92%; bends CoCl₄ groups |
| 132.6 | A | 0.0003 | 0.452 | 3.18 | 2.97 | 0.74 | 1.7 | Cl 86%; bends CoCl₄ groups |
| 135.7 | A | 0.0041 | 0.577 | 4.22 | 3.78 | 0.69 | 2.1 | Cl 86%; bends CoCl₄ groups |
| 137.4 | A | 0.0003 | 0.0463 | 0.340 | 1.07 | 0.69 | 0.6 | Cl 77%; bends CoCl₄ groups |
| 138.3 | A | 0.0007 | 0.127 | 0.919 | 0.976 | 0.71 | 0.5 | Cl 86% |
| 139.5 | A | 0 | 0.348 | 2.43 | 2.42 | 0.75 | 1.3 | Cl 89% |
| 141.3 | A | 0.0249 | 1.89 | 14.4 | 16.8 | 0.65 | 8.8 | Cl 85% |
| 141.5 | A | 0.0167 | 1.63 | 12.2 | 10.2 | 0.67 | 5.3 | Cl 86% |
| 146.2 | A | 0.0044 | 0.330 | 2.51 | 2.48 | 0.65 | 1.2 | Cl 83%; bends CoCl₄ groups |
| 147.3 | A | 0.0199 | 1.62 | 12.3 | 10.6 | 0.66 | 5.1 | Cl 88% |
| 148.5 | A | 0 | 0.0377 | 0.264 | 1.34 | 0.75 | 0.6 | Cl 86%; bends CoCl₄ groups |
| 150.0 | A | 0.0003 | 0.215 | 1.52 | 1.84 | 0.74 | 0.9 | Cl 86%; bends CoCl₄ groups |
| 150.5 | A | 0.0007 | 0.145 | 1.04 | 1.78 | 0.71 | 0.8 | Cl 88%; bends CoCl₄ groups |
| 152.8 | A | 0.0149 | 2.25 | 16.4 | 13.8 | 0.70 | 6.3 | Cl 94% |
| 154.6 | A | 0.0190 | 1.27 | 9.74 | 10.9 | 0.64 | 4.9 | Cl 90%; bends CoCl₄ groups |
| 156.1 | A | 0.0263 | 0.999 | 8.18 | 7.37 | 0.58 | 3.2 | Cl 90% |
| 159.4 | A | 0.0023 | 0.448 | 3.24 | 2.97 | 0.71 | 1.3 | Cl 90%; bends CoCl₄ groups |
| 162.2 | A | 0.0060 | 0.0689 | 0.751 | 0.970 | 0.38 | 0.4 | Cl 87% |
| 187.9 | A | 0.276 | 5.08 | 48.0 | 48.0 | 0.47 | 15.5 | Cl 99%; stretches Tl–Cl |
| 193.5 | A | 0.0253 | 0.287 | 3.15 | 3.16 | 0.38 | 1.0 | Cl 99%; stretches Tl–Cl |
| 243.0 | A | 9.71 | 1.59 | 448 | 471 | 0.01 | 100.0 | Cl 89%; stretches Tl–Cl |
| 245.4 | A | 1.65 | 0.200 | 75.8 | 61.1 | 0.01 | 12.8 | Cl 88%; stretches Tl–Cl |
| 247.8 | A | 1.04 | 0.883 | 52.9 | 44.4 | 0.05 | 9.1 | Cl 84%; stretches Tl–Cl |
| 254.4 | A | 0.0192 | 0.0075 | 0.917 | 1.97 | 0.03 | 0.4 | Cl 83%, Tl 16%; stretches Tl–Cl |
| 261.8 | A | 0.0925 | 0.0595 | 4.58 | 10.9 | 0.04 | 2.1 | Cl 79%; stretches Tl–Cl |
| 263.5 | A | 0.0017 | 0.0208 | 0.224 | 10.1 | 0.39 | 1.9 | Cl 83%, Tl 17%; stretches Tl–Cl |
| 267.0 | A | 1.43 | 0.856 | 70.4 | 49.2 | 0.04 | 9.0 | Cl 82%, Co 18%; stretches Co–Cl |
| 270.9 | A | 0.496 | 0.256 | 24.1 | 31.9 | 0.03 | 5.7 | Cl 79%, Co 17%; stretches Co–Cl out of phase |
| 279.1 | A | 0.152 | 0.741 | 12.0 | 18.4 | 0.23 | 3.2 | Cl 96%; stretches Co–Cl |
| 280.3 | A | 1.62 | 0.839 | 78.6 | 79.2 | 0.03 | 13.5 | Cl 88%; stretches Co–Cl |
| 281.5 | A | 2.00 | 1.81 | 103 | 90.7 | 0.06 | 15.3 | Cl 90%; stretches Co–Cl |
| 284.4 | A | 1.94 | 1.10 | 94.8 | 90.2 | 0.04 | 15.0 | Cl 75%, Co 25%; stretches Co–Cl out of phase |
| 288.3 | A | 0.0459 | 0.0361 | 2.32 | 13.8 | 0.05 | 2.2 | Cl 83%, Co 16%; stretches Co–Cl |
| 293.7 | A | 2.73 | 1.12 | 131 | 119 | 0.03 | 18.8 | Cl 79%, Co 21%; stretches Co–Cl |
| 308.4 | A | 0.0257 | 0.0471 | 1.49 | 5.06 | 0.11 | 0.7 | Cl 59%, Co 41%; stretches Co–Cl out of phase |
| 313.1 | A | 0.652 | 0.786 | 34.9 | 30.7 | 0.07 | 4.4 | Cl 61%, Co 39%; stretches Co–Cl out of phase |
| 319.3 | A | 0.0142 | 0.0088 | 0.699 | 1.39 | 0.04 | 0.2 | Cl 56%, Co 44%; stretches Co–Cl out of phase |
| 322.4 | A | 0.0013 | 0.177 | 1.30 | 2.67 | 0.69 | 0.4 | Cl 58%, Co 42%; stretches Co–Cl out of phase |
| 326.6 | A | 0.0476 | 0.619 | 6.48 | 4.82 | 0.40 | 0.7 | Cl 58%, Co 41%; stretches Co–Cl out of phase |
| 330.6 | A | 0.0151 | 0.0996 | 1.38 | 1.29 | 0.28 | 0.2 | Cl 58%, Co 42%; stretches Co–Cl out of phase |
| 333.5 | A | 0.0025 | 0.0079 | 0.170 | 0.500 | 0.16 | 0.1 | Cl 57%, Co 43%; stretches Co–Cl out of phase |
| 337.3 | A | 0.0440 | 0.168 | 3.15 | 3.00 | 0.19 | 0.4 | Cl 57%, Co 43%; stretches Co–Cl out of phase |

The Raman tensors are static ones, which hold for a laser well below the crystal's electronic transitions. On its k-mesh, r²SCAN+rVV10+U gives a gap of 2.56 eV and a smallest direct gap of 2.60 eV. The HSE06 run for the field gives a gap of 3.06 eV on its own mesh. The laser's 2.33 eV is 0.23 eV below the smallest calculated gap, where the approach to resonance can already strengthen some lines more than others.

These gaps are only a guide to where absorption starts, since semilocal functionals tend to make gaps too small, a k-mesh can miss the band edges, and excitons are left out. The modes' frequencies and symmetries don't depend on the laser, but the strengths are those of scattering far from resonance, and a spectrum measured with this laser may have different ones.

A band gap doesn't give the energies of any transitions within the d shell of Co, which can lie below it. One near the laser's energy could change the lines' strengths.

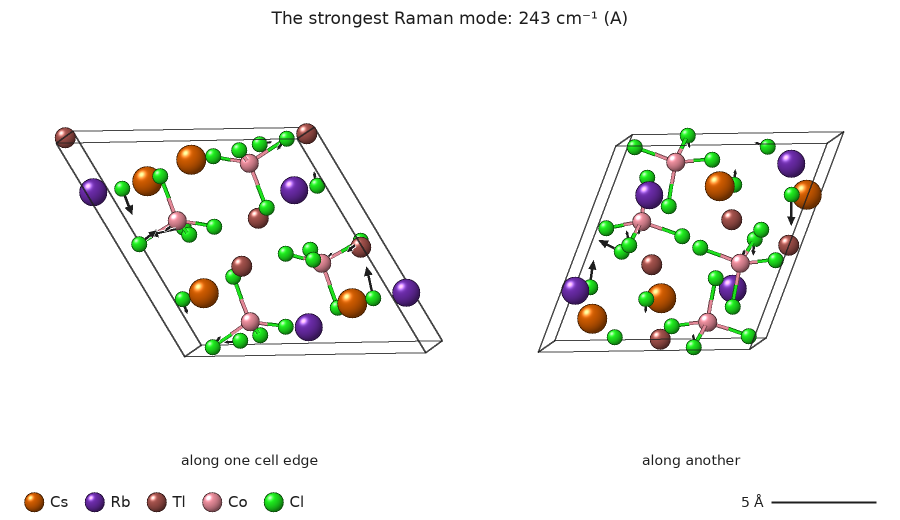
The strongest Raman mode of ordering F1-258 (P1), at 243 cm⁻¹ (A). Its kinetic energy and motion: Cl 89%; stretches Tl–Cl. The arrows give the atoms' displacements, much enlarged and seen along two edges of the cell. Those under 15% of the largest are left out.

With each line a Lorentzian of 6 cm⁻¹, an assumed width, the spectrum's peaks are as follows, in % of the tallest.

| cm⁻¹ | Height |
| --- | --- |
| 30 | 48.4 |
| 54 | 9.4 |
| 63 | 8.8 |
| 74 | 14.3 |
| 90 | 10.6 |
| 102 | 16.4 |
| 108 | 24.9 |
| 118 | 24.6 |
| 128 | 12.0 |
| 141 | 18.1 |
| 147 | 13.2 |
| 154 | 14.8 |
| 188 | 14.9 |
| 243 | 100.0 |
| 267 | 15.1 |
| 281 | 36.0 |
| 294 | 21.0 |
| 313 | 5.4 |
| 326 | 1.6 |
| 336 | 0.9 |

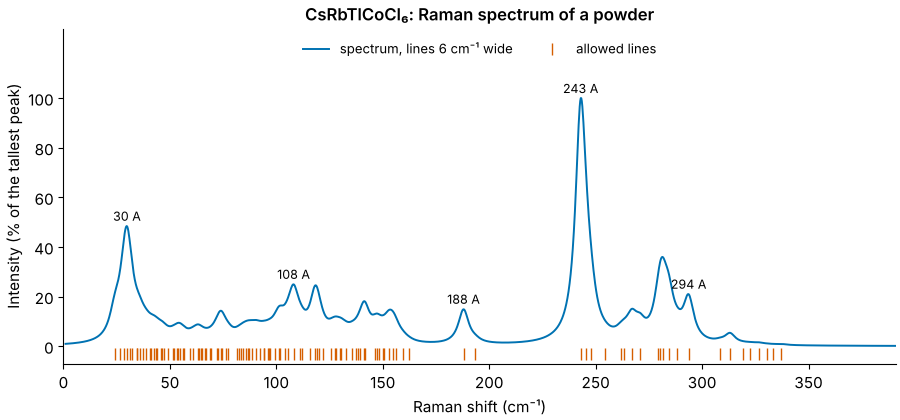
The Stokes Raman spectrum of a powder of ordering F1-258 (P1), for a laser at 532 nm and 300 K, with resonance left out, with an assumed width of 6 cm⁻¹. The ticks mark every real line that symmetry allows.

#### Error bars

Strong modes were repeated from a mesh of 3×3×2, which returned:

| cm⁻¹ | Symmetry | Q | At +Q | At −Q |
| --- | --- | --- | --- | --- |
| 243.0 | A | 0.3239 | 2.889181 2.954982 2.972610 -0.015692 -0.005566 -0.014730 | 2.905829 2.979310 2.996199 -0.016680 -0.003787 -0.012846 |
| 293.7 | A | 0.3585 | 2.902166 2.975255 2.990384 -0.015572 -0.005379 -0.012538 | 2.892802 2.958864 2.978289 -0.016886 -0.004035 -0.015027 |

For the mode at 243 cm⁻¹ (A), the tensor above, which is averaged over the symmetry, has a summed square of 30.2 Å⁴/amu. Times (8πQ/V)², with V = 1200.70 Å³, that is 0.001388 for the change in ε∞. The repeat gives 0.001441, which differs by 4%, rounded up. For the mode at 294 cm⁻¹ (A), the tensor above, which is averaged over the symmetry, has a summed square of 8.936 Å⁴/amu. Times (8πQ/V)², with V = 1200.70 Å³, that is 0.0005033 for the change in ε∞. The repeat gives 0.0005221, which differs by 4%, rounded up. The areas are uncertain by about as much.

The error bars are numerical, and rounded up. They leave out the functional's own error, which is usually the larger, and all effects of temperature.

### The polymorph's average

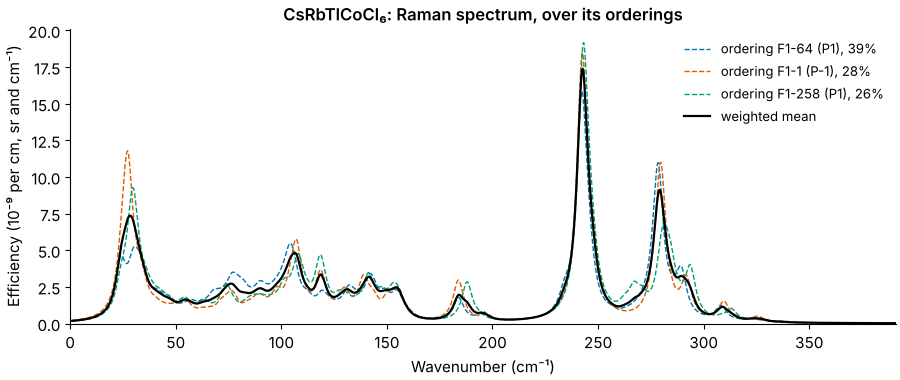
The Raman spectrum of each ordering that was calculated, with the share of the polymorph that it stands for at 300 K, and their mean, weighted by those shares alone. Real disorder would also widen the lines.

```
Our DFT code, HSE06 with spin, ε∞ of a frozen mode: 40 atoms (P1 at rest), 2×2×2 k-points, 500 eV, 5.4 min (median of 4 runs) on one NVIDIA GB200 GPU
Our DFT code, HSE06 with spin, ε∞ of a frozen mode, from a finer mesh: 40 atoms (P1 at rest), 3×3×2 k-points, 500 eV, 9.8 min (median of 4 runs) on one NVIDIA GB200 GPU
Our DFT code, HSE06 with spin, ε∞ of a frozen mode: 40 atoms (P-1 at rest), 2×2×2 k-points, 500 eV, 8.3 min (median of 114 runs) on one NVIDIA H100 GPU
Our DFT code, HSE06 with spin, ε∞ of a frozen mode, from a finer mesh: 40 atoms (P-1 at rest), 3×3×2 k-points, 500 eV, 16.1 min (median of 4 runs) on one NVIDIA H100 GPU
Our DFT code, HSE06 with spin, ε∞ of a frozen mode: 40 atoms (P1 at rest), 2×2×2 k-points, 500 eV, 5.3 min (median of 4 runs) on one NVIDIA GB200 GPU
Our DFT code, HSE06 with spin, ε∞ of a frozen mode, from a finer mesh: 40 atoms (P1 at rest), 3×3×2 k-points, 500 eV, 9.3 min (median of 4 runs) on one NVIDIA GB200 GPU
```

### Limits

The polarisability is the static one. Widths are assumed, and overtones and longitudinal lines are left out.

## Raman spectra of a single crystal: polymorph F1 of CsRbTlCoCl6

### Ordering F1-64 (P1)

It stands for 39% of the polymorph at 300 K. Its modes are its own, so what follows isn't averaged with other orderings.

The modes are from r²SCAN+rVV10 with a Hubbard U of 4.25 eV on Co, and the response to a field from HSE06, in our DFT code. The log of the vibrations tells of the spins and the U.

A single crystal shows a mode's Raman tensor entry by entry. With the laser polarised along i and the analyser along j, a line's area goes as the square of the entry ij, summed over a degenerate mode's partners, times (ν₀ − ν)⁴ (n + 1)/ν, as in a powder. The tensors are those calculated for the Raman spectrum, in the Cartesian axes of the relaxed cell, and are printed in its log.

The largest area is that of the mode at 242 cm⁻¹ (A) in the geometry zz, where the squared entry is 11.6449 Å⁴/amu. With that as 100, at 532 nm and 300 K, the areas are:

| cm⁻¹ | Symmetry | xx | yy | zz | yz | xz | xy |
| --- | --- | --- | --- | --- | --- | --- | --- |
| 23.7 | A | 3.7 | 47.4 | 0.0 | 1.2 | 3.0 | 5.5 |
| 25.2 | A | 1.8 | 0.5 | 0.6 | 0.6 | 0.1 | 1.0 |
| 29.6 | A | 0.1 | 34.3 | 0.1 | 1.2 | 0.3 | 4.3 |
| 31.1 | A | 0.1 | 0.2 | 0.9 | 0.1 | 0.0 | 7.6 |
| 32.7 | A | 0.6 | 19.3 | 0.0 | 0.4 | 0.3 | 2.5 |
| 34.0 | A | 1.8 | 4.4 | 1.3 | 0.6 | 0.3 | 4.4 |
| 35.1 | A | 0.2 | 4.6 | 0.3 | 0.1 | 0.1 | 0.0 |
| 35.9 | A | 0.3 | 4.0 | 0.3 | 0.2 | 0.0 | 0.4 |
| 38.8 | A | 0.3 | 1.8 | 0.1 | 0.8 | 0.2 | 1.0 |
| 39.5 | A | 0.2 | 0.3 | 0.0 | 0.4 | 0.2 | 0.0 |
| 40.4 | A | 1.0 | 0.0 | 1.1 | 0.8 | 1.0 | 1.0 |
| 40.8 | A | 1.2 | 0.4 | 0.1 | 0.3 | 0.0 | 1.0 |
| 42.8 | A | 2.3 | 1.0 | 0.0 | 0.5 | 0.7 | 2.4 |
| 44.2 | A | 0.0 | 0.2 | 0.0 | 0.6 | 0.0 | 0.1 |
| 45.0 | A | 0.2 | 0.4 | 0.2 | 0.1 | 0.0 | 0.5 |
| 45.6 | A | 1.1 | 0.2 | 0.6 | 0.1 | 0.0 | 0.0 |
| 46.6 | A | 2.9 | 0.2 | 1.0 | 1.8 | 0.4 | 0.6 |
| 47.5 | A | 0.2 | 2.0 | 0.0 | 0.0 | 0.2 | 0.5 |
| 49.3 | A | 0.3 | 1.3 | 0.5 | 0.6 | 0.4 | 0.1 |
| 50.9 | A | 0.1 | 0.0 | 0.0 | 1.0 | 0.0 | 0.2 |
| 53.3 | A | 0.4 | 0.1 | 0.9 | 0.0 | 0.2 | 0.0 |
| 53.7 | A | 1.9 | 0.0 | 0.2 | 0.0 | 0.8 | 0.4 |
| 55.8 | A | 0.8 | 0.2 | 0.2 | 0.2 | 0.0 | 0.2 |
| 56.3 | A | 0.3 | 0.1 | 0.1 | 0.5 | 1.8 | 0.3 |
| 57.9 | A | 2.6 | 1.5 | 0.0 | 0.5 | 0.4 | 0.9 |
| 58.3 | A | 0.2 | 0.8 | 0.3 | 0.9 | 0.0 | 0.2 |
| 60.7 | A | 0.8 | 0.0 | 0.5 | 0.0 | 0.3 | 0.1 |
| 61.5 | A | 0.2 | 0.0 | 0.3 | 0.0 | 0.0 | 0.1 |
| 61.9 | A | 0.2 | 1.4 | 0.2 | 0.0 | 0.5 | 0.0 |
| 63.6 | A | 0.2 | 4.5 | 0.4 | 0.0 | 0.0 | 0.6 |
| 65.0 | A | 0.4 | 1.8 | 0.0 | 0.0 | 0.0 | 0.1 |
| 67.2 | A | 2.6 | 0.1 | 1.1 | 0.0 | 1.4 | 0.1 |
| 67.7 | A | 0.2 | 0.1 | 3.9 | 1.0 | 0.3 | 0.6 |
| 68.8 | A | 0.8 | 1.1 | 0.2 | 0.2 | 0.3 | 0.4 |
| 69.8 | A | 1.9 | 0.6 | 2.1 | 0.6 | 1.7 | 1.2 |
| 71.9 | A | 0.1 | 1.3 | 0.6 | 1.2 | 0.1 | 0.0 |
| 72.1 | A | 0.3 | 0.2 | 1.2 | 0.0 | 0.8 | 0.3 |
| 73.5 | A | 0.3 | 0.0 | 0.5 | 0.1 | 0.4 | 0.5 |
| 74.1 | A | 0.1 | 0.0 | 0.0 | 0.0 | 0.3 | 1.0 |
| 75.4 | A | 0.0 | 0.5 | 2.7 | 0.0 | 1.2 | 0.6 |
| 76.3 | A | 2.0 | 0.1 | 0.0 | 0.2 | 1.1 | 0.4 |
| 76.7 | A | 0.2 | 2.2 | 7.1 | 1.2 | 4.3 | 0.8 |
| 77.6 | A | 0.9 | 2.6 | 0.5 | 0.7 | 1.9 | 0.0 |
| 79.7 | A | 0.2 | 7.8 | 0.6 | 0.7 | 1.9 | 3.8 |
| 81.9 | A | 1.7 | 2.5 | 0.0 | 1.0 | 0.4 | 0.3 |
| 82.5 | A | 2.7 | 0.4 | 2.8 | 5.4 | 0.5 | 0.1 |
| 85.1 | A | 0.3 | 0.0 | 0.0 | 0.2 | 0.0 | 0.3 |
| 86.7 | A | 2.0 | 1.0 | 0.0 | 0.0 | 0.0 | 3.4 |
| 88.5 | A | 0.1 | 0.2 | 0.0 | 0.0 | 0.1 | 0.1 |
| 89.6 | A | 6.3 | 3.2 | 2.6 | 0.1 | 1.1 | 3.8 |
| 90.0 | A | 1.0 | 0.0 | 0.0 | 0.0 | 0.5 | 0.0 |
| 91.0 | A | 0.0 | 1.4 | 0.0 | 0.0 | 0.0 | 0.1 |
| 91.8 | A | 2.6 | 0.5 | 0.7 | 0.2 | 0.1 | 2.0 |
| 93.3 | A | 0.1 | 0.0 | 0.1 | 1.4 | 1.8 | 0.0 |
| 94.7 | A | 2.3 | 0.1 | 0.0 | 0.2 | 1.9 | 0.4 |
| 96.4 | A | 2.0 | 2.2 | 1.5 | 0.0 | 0.1 | 4.3 |
| 97.8 | A | 0.0 | 0.0 | 0.0 | 0.1 | 0.2 | 0.2 |
| 98.8 | A | 1.2 | 2.7 | 0.0 | 0.6 | 3.2 | 1.7 |
| 101.2 | A | 7.7 | 4.5 | 1.0 | 0.4 | 0.3 | 3.4 |
| 102.8 | A | 1.0 | 0.0 | 0.2 | 0.0 | 0.1 | 0.0 |
| 103.8 | A | 1.0 | 10.6 | 7.4 | 2.2 | 5.8 | 2.7 |
| 104.4 | A | 0.1 | 2.4 | 5.4 | 5.2 | 2.4 | 0.0 |
| 106.1 | A | 3.1 | 6.7 | 1.2 | 2.8 | 10.7 | 1.4 |
| 107.6 | A | 0.1 | 0.2 | 0.1 | 0.5 | 0.7 | 0.3 |
| 110.6 | A | 0.1 | 0.6 | 0.0 | 0.7 | 0.0 | 0.0 |
| 111.7 | A | 0.0 | 0.2 | 0.0 | 0.9 | 0.7 | 0.2 |
| 112.6 | A | 1.9 | 4.2 | 1.4 | 3.8 | 0.0 | 0.0 |
| 115.1 | A | 0.1 | 0.6 | 0.4 | 0.1 | 0.7 | 0.0 |
| 118.8 | A | 1.0 | 0.0 | 0.4 | 0.0 | 2.1 | 0.0 |
| 119.2 | A | 2.6 | 0.2 | 2.0 | 0.1 | 7.2 | 0.0 |
| 121.3 | A | 1.1 | 0.7 | 1.7 | 0.1 | 2.0 | 0.4 |
| 123.4 | A | 1.2 | 0.0 | 0.0 | 0.3 | 0.0 | 0.0 |
| 124.3 | A | 1.9 | 0.0 | 1.8 | 0.4 | 0.7 | 0.3 |
| 127.4 | A | 0.6 | 0.8 | 0.2 | 0.5 | 0.2 | 0.0 |
| 131.3 | A | 7.8 | 1.8 | 2.9 | 0.1 | 6.7 | 2.2 |
| 132.1 | A | 0.9 | 0.4 | 0.6 | 0.0 | 1.3 | 0.7 |
| 133.3 | A | 1.9 | 0.1 | 0.0 | 0.1 | 2.5 | 0.0 |
| 134.6 | A | 0.7 | 0.3 | 0.6 | 0.2 | 0.9 | 0.0 |
| 135.3 | A | 0.1 | 0.6 | 0.0 | 0.1 | 0.1 | 0.1 |
| 136.9 | A | 1.6 | 0.9 | 1.5 | 0.1 | 1.4 | 0.0 |
| 141.2 | A | 2.0 | 0.0 | 0.1 | 4.2 | 5.1 | 0.0 |
| 141.6 | A | 0.2 | 0.1 | 3.1 | 7.9 | 0.6 | 0.2 |
| 142.9 | A | 1.4 | 0.3 | 5.2 | 0.2 | 3.9 | 0.0 |
| 144.5 | A | 0.2 | 0.0 | 4.6 | 1.5 | 1.6 | 0.0 |
| 148.0 | A | 0.2 | 0.2 | 0.0 | 0.3 | 2.6 | 0.0 |
| 149.2 | A | 0.0 | 0.0 | 7.3 | 7.2 | 0.1 | 0.4 |
| 150.2 | A | 0.0 | 0.0 | 0.0 | 0.0 | 0.0 | 0.5 |
| 152.9 | A | 0.0 | 0.2 | 0.1 | 0.1 | 0.1 | 0.5 |
| 154.2 | A | 0.1 | 2.4 | 0.4 | 0.6 | 1.0 | 0.9 |
| 154.9 | A | 1.5 | 2.9 | 0.7 | 1.4 | 1.7 | 5.8 |
| 157.0 | A | 0.0 | 1.8 | 0.8 | 0.4 | 0.0 | 0.9 |
| 158.3 | A | 0.0 | 0.5 | 0.3 | 0.0 | 0.0 | 2.2 |
| 159.5 | A | 0.1 | 0.1 | 0.0 | 0.1 | 0.0 | 0.0 |
| 183.9 | A | 2.5 | 20.1 | 1.1 | 1.0 | 0.1 | 2.8 |
| 195.4 | A | 0.0 | 2.6 | 5.5 | 0.8 | 0.3 | 1.4 |
| 234.1 | A | 2.5 | 0.3 | 5.5 | 0.4 | 0.0 | 0.5 |
| 242.3 | A | 59.0 | 75.8 | 100.0 | 0.4 | 0.8 | 2.3 |
| 245.5 | A | 9.6 | 6.3 | 13.9 | 0.0 | 0.1 | 0.0 |
| 256.2 | A | 1.2 | 0.0 | 1.1 | 0.1 | 0.1 | 0.1 |
| 263.6 | A | 0.5 | 0.1 | 1.3 | 0.0 | 0.0 | 0.0 |
| 264.3 | A | 0.0 | 0.2 | 0.0 | 0.0 | 0.1 | 0.1 |
| 268.0 | A | 0.0 | 0.1 | 0.0 | 0.0 | 0.0 | 0.0 |
| 271.2 | A | 0.0 | 4.0 | 1.8 | 0.0 | 0.2 | 0.0 |
| 275.0 | A | 1.0 | 5.0 | 2.1 | 0.0 | 0.0 | 0.0 |
| 278.4 | A | 28.0 | 56.9 | 80.8 | 0.0 | 0.9 | 0.8 |
| 284.1 | A | 0.3 | 0.1 | 1.1 | 0.1 | 0.0 | 0.0 |
| 285.4 | A | 0.2 | 1.3 | 1.2 | 0.2 | 0.0 | 0.0 |
| 286.3 | A | 1.0 | 0.4 | 0.6 | 0.0 | 0.1 | 0.0 |
| 289.4 | A | 7.1 | 19.9 | 15.9 | 1.0 | 0.0 | 0.9 |
| 307.5 | A | 0.0 | 2.9 | 4.4 | 0.0 | 0.2 | 0.0 |
| 308.8 | A | 1.0 | 5.0 | 2.6 | 0.1 | 0.1 | 0.1 |
| 315.6 | A | 0.0 | 0.3 | 0.0 | 0.2 | 0.1 | 0.0 |
| 322.4 | A | 0.4 | 1.3 | 0.0 | 0.0 | 0.1 | 0.5 |
| 323.8 | A | 0.0 | 0.4 | 0.1 | 0.0 | 0.0 | 0.0 |
| 327.4 | A | 0.0 | 0.0 | 0.0 | 0.0 | 0.0 | 0.0 |
| 328.0 | A | 0.0 | 0.2 | 0.8 | 0.2 | 0.1 | 0.0 |
| 331.8 | A | 0.1 | 0.0 | 0.1 | 0.0 | 0.0 | 0.0 |

The polar modes' values are for transverse waves, and a geometry that makes a longitudinal or an oblique wave would shift them.

The Raman tensors are static ones, which hold for a laser well below the crystal's electronic transitions. On its k-mesh, r²SCAN+rVV10+U gives 2.31 eV for both the gap and the smallest direct gap. The HSE06 run for the field gives a gap of 2.81 eV on its own mesh. The laser's 2.33 eV lies within the range of these gaps, so the light may be absorbed, and the scattering may be resonant or nearly so.

These gaps are only a guide to where absorption starts, since semilocal functionals tend to make gaps too small, a k-mesh can miss the band edges, and excitons are left out. The modes' frequencies and symmetries don't depend on the laser, but the strengths are those of scattering far from resonance, and a spectrum measured with this laser may have different ones.

A band gap doesn't give the energies of any transitions within the d shell of Co, which can lie below it. One near the laser's energy could change the lines' strengths.

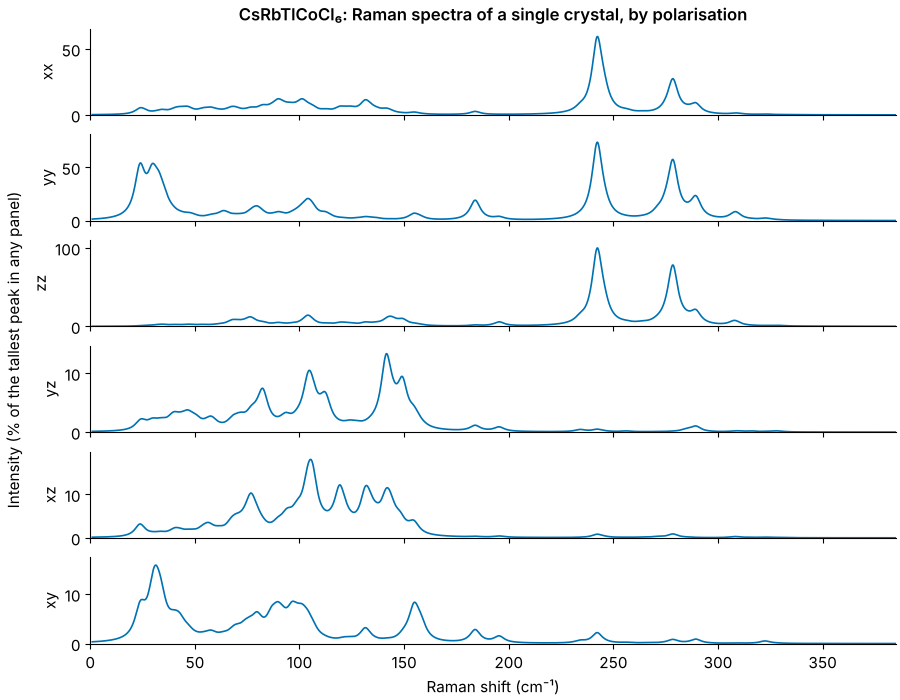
The Raman spectra of a single crystal of ordering F1-64 (P1) at 532 nm and 300 K, with resonance left out. Each panel's two letters are the Cartesian axes along which the incoming and the scattered light are polarised, and each has its own scale. Lines are drawn 6 cm⁻¹ wide.

### Ordering F1-1 (P-1)

It stands for 28% of the polymorph at 300 K. Its modes are its own, so what follows isn't averaged with other orderings.

The modes are from r²SCAN+rVV10 with a Hubbard U of 4.25 eV on Co, and the response to a field from HSE06, in our DFT code. The log of the vibrations tells of the spins and the U.

A single crystal shows a mode's Raman tensor entry by entry. With the laser polarised along i and the analyser along j, a line's area goes as the square of the entry ij, summed over a degenerate mode's partners, times (ν₀ − ν)⁴ (n + 1)/ν, as in a powder. The tensors are those calculated for the Raman spectrum, in the Cartesian axes of the relaxed cell, and are printed in its log.

The largest area is that of the mode at 27 cm⁻¹ (Ag) in the geometry yy, where the squared entry is 0.2781 Å⁴/amu. With that as 100, at 532 nm and 300 K, the areas are:

| cm⁻¹ | Symmetry | xx | yy | zz | yz | xz | xy |
| --- | --- | --- | --- | --- | --- | --- | --- |
| 25.1 | Ag | 4.5 | 31.7 | 1.7 | 0.7 | 1.5 | 1.2 |
| 27.4 | Ag | 0.9 | 100.0 | 0.0 | 1.7 | 0.1 | 21.7 |
| 32.8 | Ag | 6.7 | 20.4 | 0.5 | 0.0 | 0.0 | 0.4 |
| 35.2 | Ag | 0.0 | 1.7 | 5.6 | 0.6 | 0.5 | 0.4 |
| 37.2 | Ag | 0.0 | 0.4 | 0.3 | 0.6 | 0.0 | 0.0 |
| 40.4 | Ag | 0.2 | 0.1 | 0.0 | 0.2 | 1.2 | 2.9 |
| 43.6 | Ag | 0.5 | 0.4 | 0.0 | 0.8 | 0.0 | 0.2 |
| 44.8 | Ag | 1.1 | 0.1 | 1.0 | 0.6 | 0.2 | 0.0 |
| 48.2 | Ag | 1.9 | 1.9 | 1.2 | 0.1 | 0.0 | 0.1 |
| 51.7 | Ag | 3.3 | 0.0 | 0.3 | 0.1 | 0.4 | 0.1 |
| 54.3 | Ag | 0.3 | 3.1 | 1.4 | 0.3 | 0.2 | 2.6 |
| 55.4 | Ag | 1.6 | 0.2 | 0.0 | 0.3 | 2.1 | 0.0 |
| 58.4 | Ag | 1.0 | 0.0 | 0.2 | 0.0 | 0.2 | 0.5 |
| 62.2 | Ag | 0.0 | 1.5 | 1.6 | 0.9 | 0.1 | 0.0 |
| 65.1 | Ag | 0.2 | 0.3 | 0.3 | 0.4 | 0.0 | 0.4 |
| 66.2 | Ag | 1.1 | 1.1 | 0.2 | 0.6 | 0.2 | 0.2 |
| 70.9 | Ag | 1.7 | 1.0 | 1.8 | 0.1 | 0.9 | 1.8 |
| 73.2 | Ag | 1.9 | 0.9 | 0.3 | 0.5 | 0.0 | 0.2 |
| 75.3 | Ag | 0.0 | 0.0 | 1.1 | 0.0 | 0.5 | 3.3 |
| 75.7 | Ag | 0.9 | 2.1 | 0.1 | 0.0 | 0.5 | 0.8 |
| 77.5 | Ag | 0.3 | 2.7 | 1.1 | 2.9 | 0.5 | 2.8 |
| 83.2 | Ag | 0.4 | 0.2 | 0.0 | 1.0 | 0.2 | 0.6 |
| 84.6 | Ag | 0.7 | 0.8 | 0.0 | 2.0 | 0.2 | 0.3 |
| 88.1 | Ag | 7.8 | 0.7 | 0.0 | 0.1 | 0.0 | 1.9 |
| 89.1 | Ag | 0.1 | 0.7 | 0.2 | 0.0 | 1.0 | 0.0 |
| 90.9 | Ag | 1.9 | 1.0 | 0.1 | 0.1 | 2.9 | 0.9 |
| 94.0 | Ag | 0.4 | 0.3 | 0.0 | 0.8 | 0.3 | 0.2 |
| 96.3 | Ag | 0.2 | 0.1 | 1.5 | 0.8 | 0.0 | 0.9 |
| 98.2 | Ag | 2.1 | 2.3 | 3.1 | 3.2 | 0.0 | 3.3 |
| 104.4 | Ag | 9.6 | 5.1 | 0.1 | 0.2 | 1.1 | 2.3 |
| 107.2 | Ag | 1.2 | 13.9 | 13.0 | 12.4 | 12.9 | 1.1 |
| 112.4 | Ag | 0.3 | 0.1 | 1.4 | 0.4 | 0.1 | 0.9 |
| 117.6 | Ag | 0.0 | 0.0 | 0.3 | 1.2 | 0.5 | 0.3 |
| 118.7 | Ag | 10.9 | 0.6 | 8.1 | 0.1 | 14.4 | 0.2 |
| 126.0 | Ag | 3.0 | 0.8 | 0.0 | 0.8 | 0.3 | 0.0 |
| 129.6 | Ag | 5.6 | 0.7 | 1.4 | 0.0 | 5.9 | 1.7 |
| 131.4 | Ag | 1.5 | 2.7 | 0.0 | 0.6 | 1.1 | 0.4 |
| 137.3 | Ag | 0.7 | 0.3 | 1.1 | 0.3 | 0.7 | 0.0 |
| 138.9 | Ag | 2.4 | 0.0 | 0.4 | 11.3 | 6.4 | 0.0 |
| 141.2 | Ag | 0.5 | 0.3 | 0.0 | 0.5 | 1.9 | 0.0 |
| 143.7 | Ag | 0.2 | 0.5 | 4.9 | 2.0 | 3.3 | 0.0 |
| 150.6 | Ag | 0.1 | 0.0 | 5.5 | 6.7 | 0.1 | 0.8 |
| 153.4 | Ag | 0.4 | 0.2 | 2.4 | 0.4 | 0.4 | 1.1 |
| 155.7 | Ag | 0.7 | 2.7 | 0.1 | 0.4 | 0.4 | 10.5 |
| 157.0 | Ag | 0.1 | 0.0 | 0.1 | 0.4 | 0.0 | 0.4 |
| 183.8 | Ag | 2.4 | 32.0 | 2.3 | 0.7 | 0.0 | 3.8 |
| 196.9 | Ag | 0.0 | 0.1 | 3.7 | 0.3 | 0.3 | 0.9 |
| 242.5 | Ag | 45.2 | 94.2 | 81.8 | 0.1 | 0.7 | 1.9 |
| 247.6 | Ag | 9.8 | 8.3 | 14.9 | 0.1 | 0.3 | 0.1 |
| 276.6 | Ag | 1.6 | 0.8 | 5.1 | 0.0 | 0.0 | 0.5 |
| 279.6 | Ag | 17.4 | 55.8 | 55.0 | 0.2 | 0.8 | 0.4 |
| 280.5 | Ag | 1.6 | 0.4 | 0.7 | 0.4 | 0.1 | 0.2 |
| 291.8 | Ag | 5.0 | 15.4 | 10.7 | 0.4 | 0.0 | 0.7 |
| 309.6 | Ag | 1.4 | 9.5 | 5.6 | 0.1 | 0.2 | 0.1 |
| 325.0 | Ag | 0.2 | 1.6 | 0.5 | 0.0 | 0.4 | 0.2 |
| 327.0 | Ag | 0.2 | 1.1 | 0.0 | 0.1 | 0.1 | 0.2 |
| 335.9 | Ag | 0.0 | 0.2 | 0.0 | 0.0 | 0.0 | 0.0 |

The Raman tensors are static ones, which hold for a laser well below the crystal's electronic transitions. On its k-mesh, r²SCAN+rVV10+U gives a gap of 2.56 eV and a smallest direct gap of 2.60 eV. The HSE06 run for the field gives a gap of 3.03 eV on its own mesh. The laser's 2.33 eV is 0.23 eV below the smallest calculated gap, where the approach to resonance can already strengthen some lines more than others.

These gaps are only a guide to where absorption starts, since semilocal functionals tend to make gaps too small, a k-mesh can miss the band edges, and excitons are left out. The modes' frequencies and symmetries don't depend on the laser, but the strengths are those of scattering far from resonance, and a spectrum measured with this laser may have different ones.

A band gap doesn't give the energies of any transitions within the d shell of Co, which can lie below it. One near the laser's energy could change the lines' strengths.

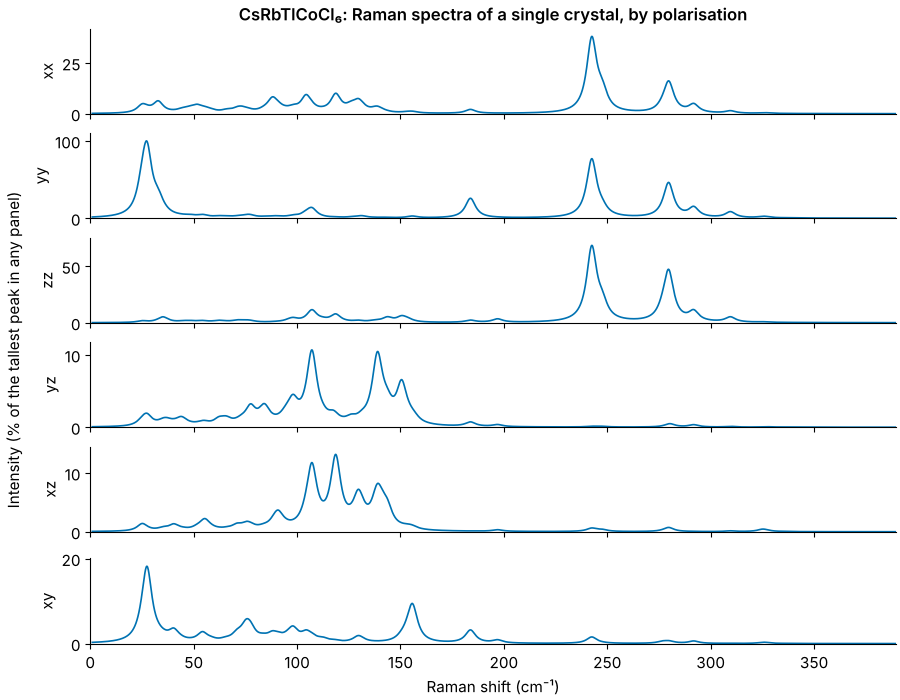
The Raman spectra of a single crystal of ordering F1-1 (P-1) at 532 nm and 300 K, with resonance left out. Each panel's two letters are the Cartesian axes along which the incoming and the scattered light are polarised, and each has its own scale. Lines are drawn 6 cm⁻¹ wide.

### Ordering F1-258 (P1)

It stands for 26% of the polymorph at 300 K. Its modes are its own, so what follows isn't averaged with other orderings.

The modes are from r²SCAN+rVV10 with a Hubbard U of 4.25 eV on Co, and the response to a field from HSE06, in our DFT code. The log of the vibrations tells of the spins and the U.

A single crystal shows a mode's Raman tensor entry by entry. With the laser polarised along i and the analyser along j, a line's area goes as the square of the entry ij, summed over a degenerate mode's partners, times (ν₀ − ν)⁴ (n + 1)/ν, as in a powder. The tensors are those calculated for the Raman spectrum, in the Cartesian axes of the relaxed cell, and are printed in its log.

The largest area is that of the mode at 243 cm⁻¹ (A) in the geometry yy, where the squared entry is 12.0313 Å⁴/amu. With that as 100, at 532 nm and 300 K, the areas are:

| cm⁻¹ | Symmetry | xx | yy | zz | yz | xz | xy |
| --- | --- | --- | --- | --- | --- | --- | --- |
| 24.2 | A | 1.5 | 13.6 | 4.3 | 0.0 | 3.1 | 5.6 |
| 26.7 | A | 0.0 | 3.6 | 0.1 | 0.1 | 0.0 | 0.0 |
| 28.6 | A | 0.3 | 8.8 | 0.6 | 0.2 | 0.0 | 1.6 |
| 29.8 | A | 2.1 | 89.4 | 1.8 | 0.0 | 0.0 | 16.2 |
| 31.2 | A | 1.8 | 2.9 | 3.4 | 0.7 | 0.0 | 3.7 |
| 32.1 | A | 0.4 | 1.0 | 0.0 | 1.2 | 0.3 | 0.3 |
| 34.4 | A | 0.0 | 0.0 | 0.1 | 0.2 | 0.0 | 0.3 |
| 34.8 | A | 0.0 | 0.1 | 0.0 | 0.0 | 0.0 | 0.1 |
| 35.8 | A | 0.9 | 17.4 | 0.6 | 1.4 | 0.8 | 0.0 |
| 37.2 | A | 0.8 | 0.2 | 0.1 | 0.3 | 0.0 | 0.4 |
| 38.7 | A | 3.1 | 0.4 | 0.1 | 0.0 | 0.1 | 4.0 |
| 40.5 | A | 1.1 | 0.0 | 0.2 | 0.2 | 0.1 | 0.0 |
| 41.0 | A | 0.3 | 0.0 | 0.0 | 0.0 | 0.4 | 1.3 |
| 42.7 | A | 6.7 | 0.9 | 0.4 | 0.8 | 0.0 | 0.5 |
| 43.6 | A | 1.5 | 0.0 | 0.7 | 1.0 | 0.2 | 0.1 |
| 44.0 | A | 0.0 | 0.1 | 0.0 | 0.1 | 0.0 | 0.0 |
| 45.7 | A | 0.0 | 2.0 | 0.3 | 0.1 | 0.1 | 0.3 |
| 46.4 | A | 0.3 | 1.9 | 2.2 | 0.4 | 0.0 | 0.2 |
| 47.4 | A | 0.8 | 1.5 | 0.1 | 0.0 | 0.1 | 0.6 |
| 48.9 | A | 0.3 | 1.4 | 0.0 | 0.0 | 0.0 | 0.0 |
| 51.5 | A | 1.6 | 0.4 | 0.5 | 0.0 | 0.1 | 0.2 |
| 52.0 | A | 0.0 | 1.9 | 0.0 | 0.0 | 0.0 | 0.1 |
| 53.3 | A | 0.1 | 0.2 | 0.7 | 0.2 | 0.1 | 0.1 |
| 54.0 | A | 0.4 | 0.8 | 1.9 | 0.1 | 0.3 | 1.4 |
| 54.7 | A | 0.0 | 0.2 | 0.4 | 0.0 | 4.2 | 0.0 |
| 56.1 | A | 0.6 | 1.0 | 0.4 | 0.0 | 0.0 | 0.2 |
| 56.7 | A | 0.3 | 0.0 | 0.1 | 0.0 | 0.5 | 0.2 |
| 59.6 | A | 0.3 | 0.0 | 0.2 | 0.0 | 0.0 | 0.0 |
| 60.7 | A | 0.7 | 2.3 | 0.3 | 0.4 | 0.2 | 0.2 |
| 63.0 | A | 0.4 | 0.0 | 6.4 | 0.8 | 0.6 | 0.9 |
| 63.6 | A | 0.5 | 0.6 | 0.0 | 0.0 | 0.0 | 0.2 |
| 64.4 | A | 2.3 | 0.0 | 1.1 | 0.0 | 0.0 | 0.0 |
| 65.2 | A | 0.3 | 0.0 | 0.1 | 0.0 | 0.1 | 0.1 |
| 66.6 | A | 0.0 | 0.1 | 0.4 | 0.0 | 0.2 | 0.1 |
| 67.1 | A | 0.6 | 0.0 | 0.6 | 0.0 | 0.1 | 0.0 |
| 69.0 | A | 0.0 | 0.1 | 0.0 | 0.1 | 0.0 | 0.0 |
| 69.5 | A | 0.2 | 0.9 | 0.0 | 0.3 | 0.2 | 0.3 |
| 72.0 | A | 0.7 | 1.0 | 0.3 | 1.0 | 0.0 | 0.1 |
| 72.7 | A | 0.1 | 0.1 | 0.1 | 0.7 | 0.1 | 0.0 |
| 73.8 | A | 0.1 | 5.8 | 0.3 | 5.5 | 0.4 | 3.1 |
| 74.4 | A | 3.2 | 3.3 | 2.3 | 0.5 | 0.2 | 3.1 |
| 76.4 | A | 0.0 | 0.0 | 0.1 | 0.1 | 0.0 | 0.1 |
| 77.5 | A | 0.0 | 3.2 | 1.8 | 0.5 | 0.9 | 0.0 |
| 81.4 | A | 0.8 | 1.1 | 0.3 | 0.1 | 0.1 | 0.0 |
| 82.4 | A | 0.5 | 0.3 | 0.2 | 0.0 | 0.3 | 0.0 |
| 83.5 | A | 1.8 | 0.6 | 0.1 | 0.0 | 0.0 | 0.0 |
| 84.3 | A | 0.2 | 1.1 | 0.1 | 0.0 | 1.4 | 0.4 |
| 85.7 | A | 1.1 | 0.0 | 0.4 | 0.1 | 1.8 | 0.3 |
| 86.9 | A | 0.9 | 0.1 | 0.1 | 0.0 | 0.0 | 0.9 |
| 86.9 | A | 0.1 | 0.7 | 1.6 | 0.2 | 0.1 | 0.2 |
| 88.4 | A | 6.4 | 1.1 | 0.1 | 0.0 | 0.4 | 0.3 |
| 90.5 | A | 3.4 | 3.3 | 0.8 | 0.0 | 1.3 | 1.8 |
| 92.4 | A | 0.1 | 1.3 | 0.0 | 1.1 | 0.4 | 0.0 |
| 94.1 | A | 1.7 | 1.7 | 0.0 | 0.1 | 0.1 | 0.5 |
| 94.4 | A | 0.1 | 0.8 | 0.0 | 0.0 | 0.5 | 0.6 |
| 96.0 | A | 0.3 | 0.1 | 0.2 | 0.1 | 0.0 | 0.0 |
| 96.7 | A | 2.3 | 2.2 | 0.2 | 0.6 | 0.0 | 0.2 |
| 97.0 | A | 0.0 | 0.0 | 0.0 | 0.1 | 0.0 | 0.0 |
| 99.3 | A | 0.2 | 0.3 | 0.2 | 0.0 | 0.0 | 0.1 |
| 101.2 | A | 8.6 | 8.6 | 0.9 | 3.0 | 0.0 | 4.9 |
| 102.0 | A | 1.2 | 0.2 | 0.6 | 1.0 | 0.0 | 0.7 |
| 104.0 | A | 1.1 | 0.2 | 0.6 | 0.4 | 0.2 | 0.1 |
| 105.6 | A | 0.9 | 1.6 | 0.2 | 2.9 | 0.2 | 2.1 |
| 108.1 | A | 4.5 | 16.8 | 12.4 | 8.0 | 8.0 | 1.0 |
| 111.0 | A | 0.2 | 0.3 | 2.0 | 0.7 | 2.8 | 0.1 |
| 112.2 | A | 0.1 | 1.8 | 1.5 | 0.8 | 0.8 | 0.2 |
| 115.8 | A | 0.2 | 0.0 | 0.1 | 0.0 | 0.0 | 0.0 |
| 118.2 | A | 6.0 | 0.0 | 18.0 | 1.7 | 19.2 | 0.3 |
| 119.3 | A | 1.7 | 0.3 | 1.4 | 0.3 | 1.7 | 0.0 |
| 120.0 | A | 4.9 | 0.0 | 3.4 | 0.1 | 1.9 | 0.1 |
| 121.9 | A | 0.1 | 0.6 | 0.2 | 0.0 | 0.1 | 0.1 |
| 125.7 | A | 1.9 | 1.2 | 0.1 | 2.3 | 0.3 | 0.0 |
| 127.4 | A | 3.1 | 1.0 | 1.8 | 0.1 | 0.0 | 0.1 |
| 128.0 | A | 0.1 | 0.0 | 0.2 | 0.5 | 3.8 | 0.4 |
| 129.8 | A | 0.0 | 0.1 | 0.2 | 0.1 | 0.1 | 0.1 |
| 130.5 | A | 3.7 | 1.3 | 0.2 | 0.1 | 3.7 | 0.6 |
| 132.6 | A | 3.4 | 1.0 | 0.4 | 0.5 | 0.4 | 0.2 |
| 135.7 | A | 0.5 | 0.1 | 0.0 | 0.8 | 3.1 | 0.1 |
| 137.4 | A | 0.1 | 0.1 | 0.1 | 0.1 | 0.0 | 0.0 |
| 138.3 | A | 0.0 | 0.2 | 0.7 | 0.1 | 0.2 | 0.2 |
| 139.5 | A | 1.1 | 0.1 | 0.6 | 0.3 | 0.7 | 0.5 |
| 141.3 | A | 2.6 | 0.0 | 0.4 | 7.3 | 4.8 | 0.0 |
| 141.5 | A | 1.8 | 0.0 | 0.1 | 4.9 | 5.6 | 0.1 |
| 146.2 | A | 0.1 | 0.1 | 0.8 | 1.0 | 0.3 | 0.4 |
| 147.3 | A | 0.4 | 0.9 | 4.5 | 7.9 | 0.1 | 0.0 |
| 148.5 | A | 0.0 | 0.0 | 0.0 | 0.1 | 0.0 | 0.1 |
| 150.0 | A | 0.0 | 0.0 | 0.0 | 0.0 | 0.1 | 1.2 |
| 150.5 | A | 0.3 | 0.0 | 0.2 | 0.3 | 0.0 | 0.3 |
| 152.8 | A | 0.0 | 0.8 | 7.1 | 5.4 | 4.5 | 0.0 |
| 154.6 | A | 1.1 | 1.2 | 0.2 | 0.8 | 0.6 | 5.3 |
| 156.1 | A | 0.1 | 2.5 | 0.0 | 0.3 | 0.1 | 4.8 |
| 159.4 | A | 0.1 | 0.0 | 0.1 | 0.0 | 0.0 | 2.4 |
| 162.2 | A | 0.0 | 0.6 | 0.1 | 0.0 | 0.1 | 0.0 |
| 187.9 | A | 1.1 | 40.5 | 3.3 | 1.4 | 0.1 | 2.6 |
| 193.5 | A | 0.2 | 0.9 | 1.4 | 0.0 | 0.0 | 0.3 |
| 243.0 | A | 48.8 | 100.0 | 99.4 | 0.2 | 0.6 | 0.6 |
| 245.4 | A | 12.2 | 9.7 | 19.7 | 0.0 | 0.1 | 0.0 |
| 247.8 | A | 2.9 | 19.0 | 6.9 | 0.0 | 0.1 | 0.4 |
| 254.4 | A | 0.1 | 0.2 | 0.1 | 0.0 | 0.0 | 0.0 |
| 261.8 | A | 0.3 | 1.4 | 0.6 | 0.0 | 0.0 | 0.0 |
| 263.5 | A | 0.0 | 0.0 | 0.0 | 0.0 | 0.0 | 0.0 |
| 267.0 | A | 3.0 | 20.9 | 10.9 | 0.0 | 0.0 | 0.0 |
| 270.9 | A | 1.2 | 5.4 | 4.7 | 0.0 | 0.1 | 0.0 |
| 279.1 | A | 0.8 | 0.0 | 4.7 | 0.0 | 0.2 | 0.3 |
| 280.3 | A | 4.6 | 14.2 | 15.4 | 0.1 | 0.4 | 0.4 |
| 281.5 | A | 3.6 | 21.6 | 19.1 | 0.0 | 0.4 | 1.3 |
| 284.4 | A | 9.5 | 12.3 | 16.5 | 0.8 | 1.2 | 0.1 |
| 288.3 | A | 0.3 | 0.3 | 0.3 | 0.0 | 0.0 | 0.1 |
| 293.7 | A | 9.3 | 28.1 | 15.9 | 0.2 | 0.2 | 0.7 |
| 308.4 | A | 0.0 | 0.3 | 0.3 | 0.0 | 0.0 | 0.0 |
| 313.1 | A | 0.6 | 7.4 | 5.0 | 0.2 | 0.1 | 0.1 |
| 319.3 | A | 0.0 | 0.1 | 0.1 | 0.0 | 0.0 | 0.0 |
| 322.4 | A | 0.0 | 0.2 | 0.0 | 0.0 | 0.2 | 0.0 |
| 326.6 | A | 0.1 | 1.0 | 0.0 | 0.0 | 0.6 | 0.3 |
| 330.6 | A | 0.3 | 0.1 | 0.0 | 0.1 | 0.0 | 0.0 |
| 333.5 | A | 0.0 | 0.0 | 0.0 | 0.0 | 0.0 | 0.0 |
| 337.3 | A | 0.6 | 0.0 | 0.5 | 0.0 | 0.0 | 0.0 |

The polar modes' values are for transverse waves, and a geometry that makes a longitudinal or an oblique wave would shift them.

The Raman tensors are static ones, which hold for a laser well below the crystal's electronic transitions. On its k-mesh, r²SCAN+rVV10+U gives a gap of 2.56 eV and a smallest direct gap of 2.60 eV. The HSE06 run for the field gives a gap of 3.06 eV on its own mesh. The laser's 2.33 eV is 0.23 eV below the smallest calculated gap, where the approach to resonance can already strengthen some lines more than others.

These gaps are only a guide to where absorption starts, since semilocal functionals tend to make gaps too small, a k-mesh can miss the band edges, and excitons are left out. The modes' frequencies and symmetries don't depend on the laser, but the strengths are those of scattering far from resonance, and a spectrum measured with this laser may have different ones.

A band gap doesn't give the energies of any transitions within the d shell of Co, which can lie below it. One near the laser's energy could change the lines' strengths.

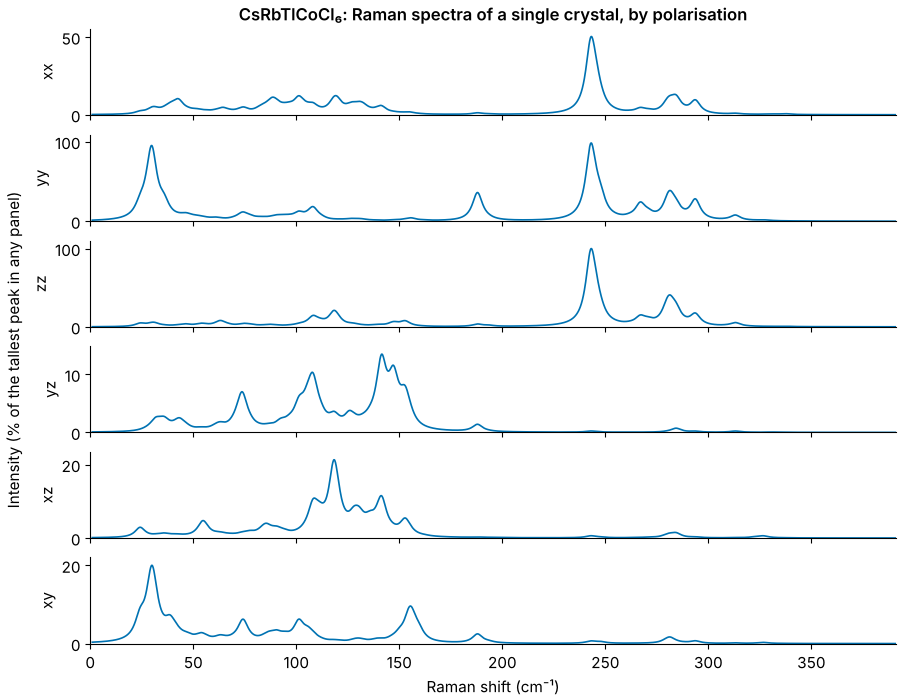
The Raman spectra of a single crystal of ordering F1-258 (P1) at 532 nm and 300 K, with resonance left out. Each panel's two letters are the Cartesian axes along which the incoming and the scattered light are polarised, and each has its own scale. Lines are drawn 6 cm⁻¹ wide.
